# Simulated properties of K2AgPb3AuO6, polymorph F3 (part 2 of 4)

The nominal charges in K2AgPb3AuO6 are K +1, Ag +1, Pb +2, Au +3 and O -2. A structure search gave the polymorphs and their orderings their names. “The learned potential” is the interatomic potential of that search. Our DFT code, like VASP, is a plane-wave DFT code. These logs supplement a report on the compound, whose other calculations supply the inputs that aren't derived here.

F3-20, an ordering of polymorph F3, as relaxed in r²SCAN+rVV10 with no U, in fractional coordinates:
P1; a 5.954, b 6.950, c 23.105, α 85.3, β 83.7, γ 85.4
K 0.622 0.760 0.877
K 0.122 0.753 0.876
K 0.874 0.245 0.624
K 0.371 0.251 0.625
K 0.120 0.759 0.376
K 0.620 0.762 0.376
K 0.369 0.269 0.128
K 0.872 0.261 0.126
Ag 0.997 0.010 0.001
Ag 0.247 0.504 0.750
Ag 0.621 0.262 0.376
Ag 0.868 0.762 0.127
Pb 0.720 0.228 0.787
Pb 0.524 0.286 0.966
Pb 0.247 0.004 0.751
Pb 0.959 0.728 0.539
Pb 0.774 0.780 0.715
Pb 0.496 0.508 0.500
Pb 0.201 0.232 0.289
Pb 0.041 0.289 0.462
Pb 0.746 0.012 0.251
Pb 0.461 0.730 0.038
Pb 0.290 0.793 0.214
Pb 0.996 0.510 0.002
Au 0.121 0.256 0.876
Au 0.375 0.749 0.627
Au 0.496 0.008 0.500
Au 0.746 0.512 0.251
O 0.890 0.435 0.919
O 0.353 0.078 0.834
O 0.824 0.788 0.978
O 0.420 0.726 0.775
O 0.342 0.590 0.962
O 0.902 0.924 0.791
O 0.142 0.928 0.668
O 0.608 0.571 0.584
O 0.074 0.282 0.726
O 0.664 0.224 0.524
O 0.592 0.084 0.711
O 0.151 0.427 0.540
O 0.379 0.443 0.419
O 0.863 0.079 0.333
O 0.327 0.792 0.477
O 0.912 0.728 0.275
O 0.841 0.587 0.461
O 0.401 0.933 0.292
O 0.629 0.945 0.170
O 0.108 0.583 0.083
O 0.579 0.296 0.228
O 0.168 0.230 0.026
O 0.091 0.091 0.211
O 0.650 0.430 0.042
K has 6 O at 2.62–2.83 Å; Ag has 2 O at 2.05–2.07 Å; Pb has 4 or 6 O at 2.17–2.59 Å; Au has 2 O at 2.01–2.02 Å.
By those neighbours, the K polyhedra share faces with one another and form chains; no two Ag share an anion; the Pb polyhedra share edges with one another and form chains; no two Au share an anion. All the bonds between cations and anions together form a three-dimensional network.

F3-1, one ordering of polymorph F3, as relaxed in r²SCAN+rVV10 with no U, in fractional coordinates:
P1; a 5.955, b 6.991, c 22.958, α 85.7, β 83.8, γ 85.6
K 0.622 0.757 0.876
K 0.122 0.758 0.876
K 0.872 0.258 0.626
K 0.372 0.258 0.626
K 0.122 0.759 0.376
K 0.622 0.758 0.376
K 0.372 0.259 0.126
K 0.872 0.258 0.126
Ag 0.122 0.258 0.876
Ag 0.372 0.758 0.626
Ag 0.622 0.258 0.376
Ag 0.872 0.758 0.126
Pb 0.703 0.227 0.789
Pb 0.541 0.288 0.963
Pb 0.247 0.008 0.751
Pb 0.953 0.727 0.539
Pb 0.791 0.789 0.713
Pb 0.497 0.508 0.501
Pb 0.203 0.227 0.289
Pb 0.042 0.289 0.463
Pb 0.747 0.008 0.251
Pb 0.453 0.727 0.038
Pb 0.292 0.789 0.213
Pb 0.997 0.508 0.001
Au 0.997 0.008 0.001
Au 0.247 0.508 0.751
Au 0.498 0.008 0.501
Au 0.747 0.508 0.251
O 0.880 0.439 0.919
O 0.364 0.076 0.833
O 0.832 0.790 0.977
O 0.411 0.725 0.774
O 0.343 0.585 0.960
O 0.901 0.931 0.791
O 0.130 0.940 0.669
O 0.614 0.576 0.583
O 0.083 0.290 0.727
O 0.662 0.226 0.524
O 0.593 0.085 0.710
O 0.152 0.431 0.541
O 0.381 0.440 0.419
O 0.864 0.076 0.333
O 0.333 0.791 0.477
O 0.912 0.726 0.274
O 0.843 0.586 0.461
O 0.401 0.931 0.291
O 0.630 0.940 0.169
O 0.114 0.576 0.083
O 0.583 0.290 0.227
O 0.161 0.225 0.024
O 0.093 0.085 0.211
O 0.651 0.430 0.041
K has 6 O at 2.63–2.80 Å; Ag has 2 O at 2.07 Å; Pb has 4 or 6 O at 2.17–2.58 Å; Au has 2 O at 2.01 Å.
By those neighbours, the K polyhedra share faces with one another and form chains; no two Ag share an anion; the Pb polyhedra share edges with one another and form chains; no two Au share an anion. All the bonds between cations and anions together form a three-dimensional network.

F3-38, an ordering of polymorph F3, as relaxed in r²SCAN+rVV10 with no U, in fractional coordinates:
P1; a 5.950, b 6.946, c 23.115, α 85.3, β 83.7, γ 85.5
K 0.622 0.759 0.876
K 0.122 0.759 0.876
K 0.872 0.250 0.625
K 0.372 0.243 0.624
K 0.121 0.759 0.376
K 0.621 0.758 0.376
K 0.370 0.270 0.127
K 0.871 0.269 0.127
Ag 0.996 0.013 0.002
Ag 0.122 0.259 0.876
Ag 0.248 0.502 0.750
Ag 0.621 0.258 0.376
Pb 0.712 0.224 0.787
Pb 0.532 0.292 0.965
Pb 0.247 0.003 0.751
Pb 0.960 0.727 0.538
Pb 0.775 0.778 0.716
Pb 0.497 0.506 0.501
Pb 0.203 0.230 0.289
Pb 0.040 0.287 0.462
Pb 0.747 0.011 0.252
Pb 0.469 0.737 0.037
Pb 0.284 0.790 0.214
Pb 0.997 0.513 0.001
Au 0.371 0.745 0.627
Au 0.497 0.007 0.500
Au 0.747 0.510 0.252
Au 0.869 0.769 0.125
O 0.884 0.439 0.920
O 0.360 0.079 0.832
O 0.825 0.793 0.977
O 0.418 0.723 0.776
O 0.342 0.593 0.961
O 0.901 0.924 0.791
O 0.139 0.925 0.669
O 0.606 0.568 0.584
O 0.077 0.280 0.726
O 0.666 0.222 0.523
O 0.593 0.081 0.710
O 0.151 0.425 0.540
O 0.380 0.441 0.419
O 0.863 0.076 0.333
O 0.327 0.790 0.477
O 0.916 0.726 0.275
O 0.841 0.586 0.461
O 0.402 0.931 0.291
O 0.635 0.947 0.168
O 0.102 0.589 0.084
O 0.579 0.294 0.228
O 0.168 0.235 0.026
O 0.092 0.091 0.212
O 0.651 0.433 0.041
K has 6 O at 2.62–2.83 Å; Ag has 2 O at 2.05–2.06 Å; Pb has 4 or 6 O at 2.17–2.58 Å; Au has 2 O at 2.01–2.02 Å.
By those neighbours, the K polyhedra share faces with one another and form chains; no two Ag share an anion; the Pb polyhedra share edges with one another and form chains; no two Au share an anion. All the bonds between cations and anions together form a three-dimensional network.

A calculation below may use another cell or other axes, or relax the structure again.

## Infrared spectrum and reflectivity: polymorph F3 of K2AgPb3AuO6

Polymorph F3 of K2AgPb3AuO6 has several orderings, and each that is calculated stands for those nearest to it. At 300 K, ordering F3-20 (P1) stands for 52%, ordering F3-1 (P-1) stands for 33% and ordering F3-38 (P1) stands for 15% of the polymorph.

### Ordering F3-20 (P1)

#### The lines

A vibration absorbs infrared light if it moves charge. Its dipole p is the sum over the atoms of the Born charge times the mass-weighted eigenvector over the root of the mass. The modes are from r²SCAN+rVV10 and the Born charges from r²SCAN, both in our DFT code. A line's strength, averaged over directions, is 974.88 |p|² in km/mol of cells, with p in e/√amu. For the strongest, at 341 cm⁻¹ (A), that is 974.88 × 3.66866 = 3576.5 km/mol, or 894.1 for each of the cell's 4 formula units.

| cm⁻¹ | µm | Symmetry | Strength (km/mol per formula unit) | Share of all (%) | Share along x, y, z (%) | Kinetic energy and motion |
| --- | --- | --- | --- | --- | --- | --- |
| 21.7 | 460.6 | A | 0.0176 | 0.0 | 58 0 42 | Pb 65% |
| 21.8 | 458.8 | A | 0.0021 | 0.0 | 52 39 9 | Pb 65% |
| 24.9 | 400.9 | A | 0.0122 | 0.0 | 86 3 10 | Pb 60%, Au 18% |
| 25.4 | 393.6 | A | 0.0060 | 0.0 | 88 0 12 | Pb 62% |
| 28.4 | 352.1 | A | 0.0720 | 0.0 | 91 2 7 | Pb 58%, K 25% |
| 31.9 | 313.4 | A | 0.0040 | 0.0 | 79 2 18 | Pb 81% |
| 36.5 | 274.2 | A | 4.90 | 0.1 | 79 12 9 | Au 42%, K 39% |
| 38.9 | 256.9 | A | 2.64 | 0.0 | 80 0 19 | K 41%, Ag 36% |
| 39.3 | 254.5 | A | 3.64 | 0.1 | 75 19 5 | K 40%, Au 35% |
| 39.4 | 253.8 | A | 1.15 | 0.0 | 81 8 11 | Pb 67% |
| 40.9 | 244.6 | A | 1.83 | 0.0 | 66 0 34 | K 39%, Ag 37% |
| 42.6 | 234.6 | A | 2.41 | 0.0 | 92 1 6 | Pb 62%, Au 18% |
| 42.7 | 234.2 | A | 0.101 | 0.0 | 96 0 4 | Pb 63%, Au 18% |
| 44.5 | 224.8 | A | 1.01 | 0.0 | 98 2 0 | Pb 60% |
| 45.1 | 221.8 | A | 0.219 | 0.0 | 99 0 0 | Pb 60%, K 17% |
| 53.8 | 185.9 | A | 109 | 1.6 | 93 1 6 | Pb 52%, Au 22% |
| 56.5 | 176.9 | A | 1.14 | 0.0 | 5 45 50 | Au 47%, Pb 25%, Ag 17% |
| 58.2 | 171.9 | A | 0.361 | 0.0 | 62 22 16 | Au 49%, Pb 37% |
| 59.5 | 168.1 | A | 0.0476 | 0.0 | 90 1 9 | Pb 65%, Au 17% |
| 59.9 | 166.9 | A | 0.0520 | 0.0 | 94 5 1 | Pb 91% |
| 62.5 | 160.1 | A | 0.803 | 0.0 | 35 59 5 | Au 61%, Pb 17% |
| 64.4 | 155.4 | A | 20.4 | 0.3 | 82 5 13 | Pb 43%, Au 40% |
| 65.1 | 153.5 | A | 2.05 | 0.0 | 22 61 17 | Pb 37%, Au 34%, K 17% |
| 66.7 | 149.9 | A | 13.9 | 0.2 | 97 0 3 | Pb 45%, Ag 26%, Au 25% |
| 68.9 | 145.1 | A | 0.183 | 0.0 | 33 32 35 | Pb 44%, Au 27%, Ag 22% |
| 69.3 | 144.3 | A | 0.379 | 0.0 | 1 44 55 | Pb 47%, Au 23%, Ag 20% |
| 70.4 | 142.0 | A | 1.16 | 0.0 | 99 1 0 | Pb 59%, Ag 31% |
| 70.9 | 141.1 | A | 19.3 | 0.3 | 99 0 0 | Pb 74% |
| 71.4 | 140.1 | A | 5.86 | 0.1 | 99 1 0 | Pb 61%, Ag 23% |
| 72.0 | 138.8 | A | 0.250 | 0.0 | 80 13 7 | Pb 78%, Ag 15% |
| 73.0 | 136.9 | A | 0.0300 | 0.0 | 0 31 69 | Pb 77% |
| 74.4 | 134.4 | A | 24.3 | 0.3 | 98 0 2 | Pb 45%, Ag 37% |
| 76.2 | 131.2 | A | 9.65 | 0.1 | 12 71 17 | Pb 51%, Ag 21%, Au 20% |
| 77.1 | 129.7 | A | 3.45 | 0.0 | 91 7 3 | Ag 53%, Pb 29% |
| 79.3 | 126.0 | A | 0.886 | 0.0 | 94 1 5 | Pb 44%, Au 36% |
| 79.6 | 125.7 | A | 3.22 | 0.0 | 90 8 2 | Pb 39%, Au 23%, K 21% |
| 80.9 | 123.6 | A | 0.0193 | 0.0 | 94 3 3 | Pb 37%, Au 25%, Ag 18% |
| 81.9 | 122.1 | A | 2.25 | 0.0 | 84 2 14 | Ag 48%, Pb 21%, K 20% |
| 84.3 | 118.6 | A | 0.149 | 0.0 | 23 8 70 | Pb 47%, Ag 35% |
| 84.8 | 117.9 | A | 0.314 | 0.0 | 81 19 0 | Ag 36%, Pb 24%, K 23% |
| 85.0 | 117.7 | A | 0.503 | 0.0 | 33 48 18 | Ag 37%, Pb 26%, K 23% |
| 85.6 | 116.8 | A | 1.02 | 0.0 | 61 5 34 | Pb 32%, Au 26%, Ag 21% |
| 87.1 | 114.8 | A | 0.226 | 0.0 | 0 49 51 | Pb 35%, Ag 25%, Au 20% |
| 87.8 | 113.8 | A | 0.660 | 0.0 | 22 14 64 | Pb 40%, Ag 20%, Au 18% |
| 95.0 | 105.2 | A | 0.0139 | 0.0 | 0 0 100 | K 76% |
| 97.4 | 102.6 | A | 3.11 | 0.0 | 76 4 19 | K 76% |
| 97.9 | 102.1 | A | 0.381 | 0.0 | 64 1 35 | K 73%, Pb 16% |
| 98.8 | 101.2 | A | 1.26 | 0.0 | 82 10 7 | K 69%, Pb 19% |
| 103.0 | 97.1 | A | 0.0697 | 0.0 | 28 62 9 | K 53%, Au 17% |
| 105.5 | 94.8 | A | 0.110 | 0.0 | 0 73 27 | Pb 80% |
| 109.6 | 91.3 | A | 1.93 | 0.0 | 16 22 62 | K 55%, Pb 22% |
| 109.8 | 91.1 | A | 0.805 | 0.0 | 25 72 3 | K 55%, Pb 24% |
| 110.8 | 90.3 | A | 24.4 | 0.3 | 0 78 21 | K 68% |
| 116.4 | 85.9 | A | 0.0451 | 0.0 | 15 13 72 | Pb 78% |
| 118.8 | 84.1 | A | 0.573 | 0.0 | 60 11 30 | Pb 58%, K 25% |
| 119.3 | 83.8 | A | 3.36 | 0.0 | 100 0 0 | Pb 64%, K 20% |
| 123.0 | 81.3 | A | 16.8 | 0.2 | 97 0 3 | Pb 66% |
| 123.4 | 81.0 | A | 29.5 | 0.4 | 96 0 4 | Pb 49%, Au 24% |
| 124.0 | 80.6 | A | 0.0917 | 0.0 | 18 26 56 | Pb 44%, Au 25%, K 23% |
| 127.2 | 78.6 | A | 15.3 | 0.2 | 89 10 0 | Pb 31%, Ag 25%, Au 23% |
| 130.8 | 76.4 | A | 0.864 | 0.0 | 22 75 3 | Ag 38%, K 25%, Pb 19% |
| 141.0 | 70.9 | A | 1.04 | 0.0 | 10 13 77 | Pb 81% |
| 141.7 | 70.6 | A | 2.38 | 0.0 | 1 15 84 | Pb 79% |
| 143.3 | 69.8 | A | 0.813 | 0.0 | 70 7 23 | Pb 79% |
| 143.8 | 69.6 | A | 0.300 | 0.0 | 67 28 5 | Pb 83% |
| 148.5 | 67.3 | A | 1.61 | 0.0 | 0 84 16 | Pb 63%, Au 18% |
| 153.0 | 65.3 | A | 7.89 | 0.1 | 7 86 7 | Pb 45%, Ag 21% |
| 153.9 | 65.0 | A | 9.70 | 0.1 | 13 81 6 | Pb 36%, K 27%, Ag 25% |
| 156.0 | 64.1 | A | 31.2 | 0.4 | 62 0 38 | K 69%, Pb 19% |
| 157.4 | 63.5 | A | 23.3 | 0.3 | 0 80 20 | K 40%, Pb 30%, Ag 20% |
| 159.2 | 62.8 | A | 28.0 | 0.4 | 71 11 18 | K 84% |
| 160.6 | 62.3 | A | 10.6 | 0.2 | 11 53 36 | K 75%, Pb 15% |
| 161.8 | 61.8 | A | 7.83 | 0.1 | 4 85 11 | K 74%, Pb 15% |
| 175.3 | 57.0 | A | 0.790 | 0.0 | 30 15 54 | O 96% |
| 181.9 | 55.0 | A | 0.0251 | 0.0 | 6 64 30 | O 92% |
| 185.1 | 54.0 | A | 15.9 | 0.2 | 63 14 23 | O 92% |
| 203.5 | 49.1 | A | 0.947 | 0.0 | 54 20 26 | O 85% |
| 206.3 | 48.5 | A | 1.18 | 0.0 | 38 20 42 | K 91% |
| 212.3 | 47.1 | A | 5.62 | 0.1 | 0 40 60 | K 85% |
| 213.5 | 46.8 | A | 11.3 | 0.2 | 39 4 57 | K 79% |
| 215.4 | 46.4 | A | 76.2 | 1.1 | 14 19 67 | K 80% |
| 226.0 | 44.3 | A | 134 | 1.9 | 99 0 0 | K 88% |
| 226.6 | 44.1 | A | 0.144 | 0.0 | 1 99 0 | K 89% |
| 226.8 | 44.1 | A | 2.04 | 0.0 | 81 0 19 | K 91% |
| 227.5 | 43.9 | A | 0.116 | 0.0 | 96 0 3 | K 95% |
| 240.0 | 41.7 | A | 2.10 | 0.0 | 78 11 11 | O 93% |
| 261.2 | 38.3 | A | 301 | 4.3 | 79 4 17 | O 89% |
| 266.4 | 37.5 | A | 436 | 6.3 | 80 5 15 | O 90% |
| 268.7 | 37.2 | A | 502 | 7.2 | 82 4 14 | O 90% |
| 278.1 | 36.0 | A | 0.858 | 0.0 | 40 49 11 | O 96% |
| 284.8 | 35.1 | A | 21.3 | 0.3 | 92 1 6 | O 96% |
| 286.7 | 34.9 | A | 6.28 | 0.1 | 96 1 3 | O 97% |
| 288.5 | 34.7 | A | 2.95 | 0.0 | 51 8 41 | O 98% |
| 291.2 | 34.3 | A | 1.38 | 0.0 | 33 47 20 | O 97% |
| 292.0 | 34.2 | A | 0.276 | 0.0 | 50 2 48 | O 99% |
| 295.2 | 33.9 | A | 3.78 | 0.1 | 5 42 53 | O 97% |
| 296.9 | 33.7 | A | 4.17 | 0.1 | 0 54 46 | O 97% |
| 300.7 | 33.3 | A | 1.10 | 0.0 | 77 19 4 | O 98% |
| 305.5 | 32.7 | A | 7.14 | 0.1 | 73 2 25 | O 97% |
| 308.1 | 32.5 | A | 0.523 | 0.0 | 21 61 18 | O 97% |
| 312.7 | 32.0 | A | 0.854 | 0.0 | 66 1 33 | O 98% |
| 318.5 | 31.4 | A | 10.4 | 0.1 | 18 7 75 | O 98% |
| 319.9 | 31.3 | A | 1.21 | 0.0 | 6 30 64 | O 98% |
| 321.1 | 31.1 | A | 1.95 | 0.0 | 5 39 56 | O 99% |
| 324.6 | 30.8 | A | 0.263 | 0.0 | 98 0 2 | O 97% |
| 340.9 | 29.3 | A | 894 | 12.8 | 40 14 45 | O 91% |
| 343.9 | 29.1 | A | 26.3 | 0.4 | 70 0 30 | O 96% |
| 344.3 | 29.0 | A | 5.16 | 0.1 | 59 17 24 | O 97% |
| 345.6 | 28.9 | A | 4.03 | 0.1 | 29 48 23 | O 99% |
| 352.2 | 28.4 | A | 3.63 | 0.1 | 19 81 0 | O 91% |
| 356.1 | 28.1 | A | 571 | 8.2 | 1 76 24 | O 95% |
| 356.5 | 28.1 | A | 401 | 5.7 | 2 72 26 | O 95% |
| 357.1 | 28.0 | A | 675 | 9.7 | 0 82 18 | O 95% |
| 357.7 | 28.0 | A | 71.9 | 1.0 | 1 71 28 | O 97% |
| 366.6 | 27.3 | A | 1.83 | 0.0 | 62 28 10 | O 96% |
| 370.3 | 27.0 | A | 19.0 | 0.3 | 11 60 30 | O 93% |
| 373.1 | 26.8 | A | 80.3 | 1.2 | 37 36 27 | O 92% |
| 375.7 | 26.6 | A | 510 | 7.3 | 90 3 8 | O 91% |
| 379.8 | 26.3 | A | 28.7 | 0.4 | 99 0 1 | O 93% |
| 383.4 | 26.1 | A | 95.1 | 1.4 | 89 11 0 | O 94% |
| 384.7 | 26.0 | A | 14.9 | 0.2 | 76 2 22 | O 95% |
| 393.6 | 25.4 | A | 194 | 2.8 | 40 18 42 | O 90% |
| 397.2 | 25.2 | A | 1.70 | 0.0 | 0 84 16 | O 95% |
| 398.5 | 25.1 | A | 38.9 | 0.6 | 51 19 30 | O 95% |
| 401.3 | 24.9 | A | 0.0385 | 0.0 | 44 56 0 | O 94% |
| 402.2 | 24.9 | A | 4.87 | 0.1 | 40 44 16 | O 98% |
| 407.3 | 24.6 | A | 2.68 | 0.0 | 44 5 51 | O 93% |
| 412.2 | 24.3 | A | 59.8 | 0.9 | 3 43 54 | O 93% |
| 414.4 | 24.1 | A | 1.47 | 0.0 | 12 47 41 | O 93% |
| 419.3 | 23.8 | A | 35.1 | 0.5 | 9 89 3 | O 93% |
| 420.5 | 23.8 | A | 3.84 | 0.1 | 42 32 26 | O 91% |
| 421.3 | 23.7 | A | 3.72 | 0.1 | 7 41 52 | O 92% |
| 422.7 | 23.7 | A | 24.7 | 0.4 | 1 83 16 | O 92% |
| 449.4 | 22.3 | A | 0.0255 | 0.0 | 70 1 29 | O 99% |
| 451.8 | 22.1 | A | 0.0324 | 0.0 | 5 37 58 | O 99% |
| 452.7 | 22.1 | A | 0.366 | 0.0 | 25 49 26 | O 99% |
| 455.9 | 21.9 | A | 0.0556 | 0.0 | 13 31 56 | O 99% |
| 463.0 | 21.6 | A | 0.104 | 0.0 | 47 6 48 | O 98%; stretches Ag–O |
| 468.5 | 21.3 | A | 0.158 | 0.0 | 8 22 70 | O 99% |
| 478.7 | 20.9 | A | 0.0984 | 0.0 | 1 88 11 | O 98%; stretches Ag–O |
| 497.6 | 20.1 | A | 0.678 | 0.0 | 4 29 67 | O 96%; stretches Ag–O |
| 507.0 | 19.7 | A | 541 | 7.8 | 0 82 18 | O 86%; stretches Ag–O |
| 516.0 | 19.4 | A | 200 | 2.9 | 0 70 30 | O 87%; stretches Ag–O |
| 524.3 | 19.1 | A | 35.2 | 0.5 | 5 41 53 | O 88%; stretches Ag–O |
| 540.3 | 18.5 | A | 57.4 | 0.8 | 0 77 23 | O 94%; stretches Au–O |
| 550.1 | 18.2 | A | 34.5 | 0.5 | 47 0 53 | O 91%; stretches Ag–O |
| 571.7 | 17.5 | A | 95.6 | 1.4 | 73 4 22 | O 93%; stretches Au–O |
| 572.9 | 17.5 | A | 145 | 2.1 | 67 21 12 | O 92%; stretches Au–O |
| 575.4 | 17.4 | A | 59.6 | 0.9 | 2 69 29 | O 92%; stretches Au–O |
| 578.2 | 17.3 | A | 4.79 | 0.1 | 19 47 34 | O 96%; stretches Au–O |
| 579.6 | 17.3 | A | 2.04 | 0.0 | 9 64 27 | O 99%; stretches Au–O |
| 584.0 | 17.1 | A | 10.9 | 0.2 | 78 13 10 | O 98%; stretches Au–O |
| 584.7 | 17.1 | A | 0.296 | 0.0 | 72 26 2 | O 99%; stretches Au–O |

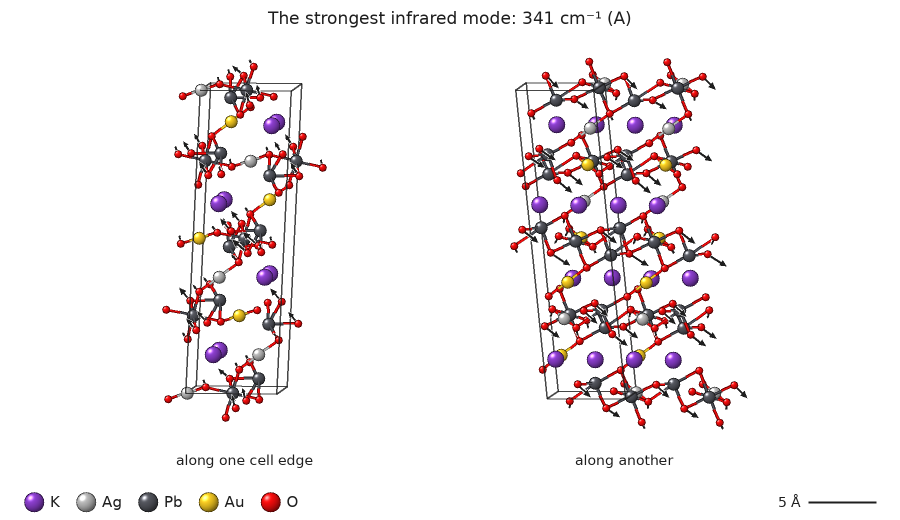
The strongest infrared mode of ordering F3-20 (P1), at 341 cm⁻¹ (A). Its kinetic energy and motion: O 91%. The arrows give the atoms' displacements, much enlarged and seen along two edges of the cell. Those under 15% of the largest are left out.

#### The spectrum

A line's oscillator tensor is S(αβ) = 4π(e²/4πε₀) p(α) p(β)/V, with e²/4πε₀ = 14.400 eV Å and V = 942.15 Å³, times 521.47² to put it in cm⁻². With ε∞, from the permittivity's run, in the last row:

| cm⁻¹ | S xx | yy | zz | yz | xz | xy |
| --- | --- | --- | --- | --- | --- | --- |
| 21.7 | 2 | 0 | 2 | 0 | -2 | 0 |
| 21.8 | 0 | 0 | 0 | 0 | 0 | 0 |
| 24.9 | 2 | 0 | 0 | 0 | -1 | 0 |
| 25.4 | 1 | 0 | 0 | 0 | 0 | 0 |
| 28.4 | 14 | 0 | 1 | -1 | -4 | 2 |
| 31.9 | 1 | 0 | 0 | 0 | 0 | 0 |
| 36.5 | 834 | 122 | 93 | -107 | -279 | 319 |
| 38.9 | 455 | 2 | 108 | -16 | -222 | 33 |
| 39.3 | 589 | 151 | 41 | -79 | -155 | 298 |
| 39.4 | 199 | 19 | 28 | -23 | -75 | 61 |
| 40.9 | 259 | 0 | 133 | -8 | -186 | 11 |
| 42.6 | 476 | 8 | 32 | -16 | -124 | 60 |
| 42.7 | 21 | 0 | 1 | 0 | 4 | 0 |
| 44.5 | 212 | 4 | 0 | -1 | 7 | -28 |
| 45.1 | 47 | 0 | 0 | 0 | -3 | -2 |
| 53.8 | 21705 | 303 | 1315 | -631 | -5342 | 2564 |
| 56.5 | 12 | 109 | 122 | 115 | 38 | 36 |
| 58.2 | 48 | 17 | 12 | -14 | -24 | 29 |
| 59.5 | 9 | 0 | 1 | 0 | -3 | 1 |
| 59.9 | 10 | 1 | 0 | 0 | 1 | 2 |
| 62.5 | 61 | 102 | 9 | 30 | -23 | -79 |
| 64.4 | 3563 | 236 | 567 | -366 | 1421 | -917 |
| 65.1 | 95 | 269 | 76 | 143 | 85 | 160 |
| 66.7 | 2890 | 8 | 90 | -27 | 510 | -151 |
| 68.9 | 13 | 13 | 14 | 13 | -13 | -13 |
| 69.3 | 1 | 36 | 45 | 40 | 6 | 5 |
| 70.4 | 247 | 2 | 0 | 0 | -1 | -21 |
| 70.9 | 4119 | 10 | 16 | 13 | -258 | -200 |
| 71.4 | 1249 | 7 | 0 | -1 | -20 | 92 |
| 72.0 | 43 | 7 | 4 | 5 | 13 | 17 |
| 73.0 | 0 | 2 | 4 | 3 | 0 | 0 |
| 74.4 | 5091 | 0 | 115 | 6 | -766 | -37 |
| 76.2 | 248 | 1469 | 351 | 719 | 295 | 603 |
| 77.1 | 671 | 50 | 19 | 31 | -114 | -183 |
| 79.3 | 178 | 3 | 9 | -5 | 40 | -22 |
| 79.6 | 623 | 54 | 11 | 25 | 84 | 184 |
| 80.9 | 4 | 0 | 0 | 0 | -1 | -1 |
| 81.9 | 405 | 12 | 67 | 28 | -164 | -69 |
| 84.3 | 7 | 2 | 22 | 7 | -13 | -4 |
| 84.8 | 54 | 13 | 0 | 0 | 1 | 26 |
| 85.0 | 36 | 52 | 20 | -32 | -27 | 43 |
| 85.6 | 133 | 11 | 75 | -28 | 100 | -38 |
| 87.1 | 0 | 24 | 25 | -24 | 1 | -1 |
| 87.8 | 32 | 20 | 90 | -42 | 53 | -25 |
| 95.0 | 0 | 0 | 3 | 0 | 0 | 0 |
| 97.4 | 509 | 30 | 128 | -62 | 255 | -123 |
| 97.9 | 52 | 1 | 29 | -5 | 39 | -7 |
| 98.8 | 222 | 28 | 20 | -24 | 66 | -79 |
| 103.0 | 4 | 9 | 1 | -4 | 2 | -6 |
| 105.5 | 0 | 17 | 6 | 10 | 1 | 1 |
| 109.6 | 66 | 89 | 258 | 151 | 131 | 77 |
| 109.8 | 43 | 123 | 6 | -27 | 16 | -73 |
| 110.8 | 6 | 4099 | 1117 | 2140 | -82 | -157 |
| 116.4 | 1 | 1 | 7 | 3 | 3 | 1 |
| 118.8 | 73 | 13 | 37 | -22 | 52 | -31 |
| 119.3 | 720 | 1 | 0 | 0 | 8 | -23 |
| 123.0 | 3493 | 6 | 100 | -25 | -591 | 148 |
| 123.4 | 6048 | 29 | 252 | -86 | -1235 | 419 |
| 124.0 | 4 | 5 | 11 | -7 | 6 | -4 |
| 127.2 | 2929 | 335 | 13 | -65 | -194 | 990 |
| 130.8 | 40 | 138 | 6 | -29 | 16 | -75 |
| 141.0 | 23 | 29 | 170 | -70 | -62 | 26 |
| 141.7 | 6 | 76 | 430 | -180 | 49 | -21 |
| 143.3 | 123 | 12 | 39 | 22 | 70 | 39 |
| 143.8 | 43 | 18 | 3 | -8 | 12 | -28 |
| 148.5 | 0 | 290 | 55 | 127 | -1 | -1 |
| 153.0 | 121 | 1453 | 115 | 409 | -118 | -420 |
| 153.9 | 279 | 1681 | 118 | 445 | -181 | -685 |
| 156.0 | 4123 | 28 | 2537 | -268 | 3234 | -341 |
| 157.4 | 19 | 3988 | 991 | 1988 | -138 | -277 |
| 159.2 | 4263 | 643 | 1090 | -837 | 2155 | -1655 |
| 160.6 | 252 | 1207 | 815 | 992 | 454 | 552 |
| 161.8 | 61 | 1426 | 190 | 521 | -108 | -295 |
| 175.3 | 51 | 26 | 92 | -49 | -69 | 37 |
| 181.9 | 0 | 3 | 2 | 2 | -1 | -1 |
| 185.1 | 2161 | 471 | 778 | -605 | -1296 | 1009 |
| 203.5 | 110 | 40 | 53 | -46 | -76 | 66 |
| 206.3 | 96 | 51 | 105 | -73 | -101 | 70 |
| 212.3 | 2 | 481 | 721 | -589 | -34 | 27 |
| 213.5 | 936 | 99 | 1392 | -372 | -1142 | 305 |
| 215.4 | 2341 | 3077 | 10908 | -5793 | -5053 | 2684 |
| 226.0 | 28548 | 62 | 127 | -89 | -1907 | 1335 |
| 226.6 | 0 | 30 | 0 | -1 | 0 | -3 |
| 226.8 | 355 | 0 | 82 | -4 | -170 | 9 |
| 227.5 | 24 | 0 | 1 | 0 | 4 | 2 |
| 240.0 | 350 | 51 | 49 | -50 | -131 | 134 |
| 261.2 | 50932 | 2568 | 11022 | -5321 | -23694 | 11437 |
| 266.4 | 75124 | 4661 | 13701 | -7991 | -32082 | 18713 |
| 268.7 | 87980 | 4386 | 15220 | -8170 | -36593 | 19643 |
| 278.1 | 74 | 90 | 20 | -42 | -39 | 82 |
| 284.8 | 4225 | 65 | 283 | -135 | -1094 | 523 |
| 286.7 | 1293 | 11 | 41 | -21 | -230 | 118 |
| 288.5 | 322 | 48 | 262 | 113 | -291 | -125 |
| 291.2 | 99 | 138 | 59 | 90 | -76 | -117 |
| 292.0 | 30 | 1 | 28 | 5 | -29 | -5 |
| 295.2 | 37 | 342 | 432 | 384 | 126 | 112 |
| 296.9 | 0 | 480 | 413 | 445 | 5 | 6 |
| 300.7 | 181 | 46 | 9 | -20 | -40 | 91 |
| 305.5 | 1115 | 27 | 389 | -102 | -658 | 173 |
| 308.1 | 24 | 68 | 20 | -37 | 22 | -40 |
| 312.7 | 120 | 2 | 60 | 12 | -85 | -17 |
| 318.5 | 397 | 165 | 1666 | 525 | 814 | 256 |
| 319.9 | 16 | 77 | 167 | 113 | 52 | 35 |
| 321.1 | 21 | 163 | 235 | 196 | 70 | 58 |
| 324.6 | 55 | 0 | 1 | 0 | 7 | -1 |
| 340.9 | 77491 | 27658 | 86458 | -48900 | 81852 | -46295 |
| 343.9 | 3925 | 1 | 1703 | 31 | 2585 | 48 |
| 344.3 | 655 | 183 | 268 | -222 | 419 | -346 |
| 345.6 | 253 | 415 | 196 | 285 | 222 | 324 |
| 352.2 | 150 | 627 | 1 | 22 | -11 | -307 |
| 356.1 | 746 | 92856 | 28758 | 51675 | -4632 | -8323 |
| 356.5 | 1939 | 61872 | 22080 | 36962 | 6544 | 10954 |
| 357.1 | 13 | 118051 | 26480 | 55911 | -594 | -1255 |
| 357.7 | 219 | 10863 | 4318 | 6848 | 973 | 1543 |
| 366.6 | 242 | 110 | 40 | -66 | -98 | 163 |
| 370.3 | 438 | 2427 | 1200 | 1707 | -725 | -1031 |
| 373.1 | 6328 | 6246 | 4624 | 5374 | -5409 | -6287 |
| 375.7 | 97993 | 3075 | 8208 | -5024 | -28361 | 17360 |
| 379.8 | 6066 | 2 | 77 | 11 | -682 | -101 |
| 383.4 | 18116 | 2249 | 11 | 160 | 454 | 6383 |
| 384.7 | 2418 | 77 | 702 | 232 | 1303 | 431 |
| 393.6 | 16800 | 7302 | 17561 | -11324 | 17176 | -11076 |
| 397.2 | 1 | 306 | 58 | 133 | -8 | -17 |
| 398.5 | 4258 | 1614 | 2464 | -1994 | 3239 | -2621 |
| 401.3 | 4 | 5 | 0 | 0 | 0 | -4 |
| 402.2 | 419 | 460 | 164 | -274 | 262 | -439 |
| 407.3 | 251 | 30 | 294 | -93 | 272 | -86 |
| 412.2 | 427 | 5499 | 6886 | 6154 | 1714 | 1532 |
| 414.4 | 37 | 149 | 128 | 138 | 69 | 75 |
| 419.3 | 661 | 6653 | 203 | 1163 | -366 | -2097 |
| 420.5 | 346 | 259 | 218 | -238 | 274 | -299 |
| 421.3 | 59 | 325 | 414 | 367 | 156 | 138 |
| 422.7 | 33 | 4418 | 849 | 1936 | 168 | 383 |
| 449.4 | 4 | 0 | 2 | 0 | 2 | 0 |
| 451.8 | 0 | 3 | 4 | 3 | -1 | -1 |
| 452.7 | 20 | 39 | 20 | 28 | -20 | -28 |
| 455.9 | 2 | 4 | 7 | 5 | 3 | 2 |
| 463.0 | 10 | 1 | 11 | -4 | 11 | -4 |
| 468.5 | 3 | 7 | 23 | 13 | 8 | 5 |
| 478.7 | 0 | 19 | 2 | 7 | 1 | 2 |
| 497.6 | 6 | 42 | 97 | -64 | 25 | -16 |
| 507.0 | 34 | 95064 | 20795 | 44462 | 842 | 1801 |
| 516.0 | 97 | 29875 | 12843 | 19588 | -1119 | -1706 |
| 524.3 | 396 | 3119 | 4020 | 3541 | -1262 | -1111 |
| 540.3 | 57 | 9441 | 2806 | 5147 | -399 | -732 |
| 550.1 | 3489 | 4 | 3901 | -129 | -3689 | 122 |
| 571.7 | 15064 | 917 | 4516 | -2035 | -8248 | 3716 |
| 572.9 | 20800 | 6394 | 3773 | -4912 | -8859 | 11533 |
| 575.4 | 311 | 8802 | 3658 | 5674 | -1066 | -1654 |
| 578.2 | 194 | 481 | 352 | 412 | -262 | -306 |
| 579.6 | 39 | 279 | 119 | 182 | -68 | -104 |
| 584.0 | 1818 | 294 | 223 | -256 | -636 | 730 |
| 584.7 | 45 | 17 | 1 | -5 | -8 | 27 |
| ε∞ | 5.638 | 5.274 | 4.797 | 0.353 | 0.120 | -0.060 |

Each line is a damped oscillator, which adds S/(ω₀² − ω² − iγω) to ε∞. A harmonic calculation gives no γ, so for drawing and tabulating the curves it is set to 3 cm⁻¹ plus 2% of ω₀, which is a setting and not a result. The peaks' heights rest on that, and their areas don't. With the complex index N = √ε, the reflectivity at normal incidence is |(N − 1)/(N + 1)|² and the absorption coefficient is 4πω Im N, with ω in cm⁻¹. Where a line is strong enough for its longitudinal frequency to lie well above it compared with the damping, the real part of the permittivity along its polarisation is negative over much of the range between the two, so light of that polarisation is strongly reflected there (a reststrahlen band), with a peak reflectivity that depends on the assumed damping. The permittivity has off-diagonal entries, which mix the polarisations, so these curves from its diagonal are approximate.

| cm⁻¹ | ε xx (real, imaginary) | ε yy (real, imaginary) | ε zz (real, imaginary) | Reflectivity along x, y, z (%) | Mean absorption (cm⁻¹) |
| --- | --- | --- | --- | --- | --- |
| 8 | 26.58, 0.17 | 10.54, 0.01 | 9.19, 0.02 | 45.6 28.0 25.4 | 0.729 |
| 16 | 27.66, 0.41 | 10.62, 0.03 | 9.30, 0.04 | 46.3 28.1 25.6 | 3.41 |
| 24 | 29.96, 0.91 | 10.79, 0.07 | 9.52, 0.10 | 47.8 28.4 26.1 | 11.1 |
| 32 | 35.39, 2.74 | 11.25, 0.26 | 10.11, 0.31 | 50.8 29.2 27.2 | 42.7 |
| 40 | 32.90, 13.38 | 10.13, 1.31 | 9.43, 2.07 | 51.5 27.5 26.6 | 282 |
| 48 | 49.67, 13.04 | 10.98, 0.37 | 10.40, 0.92 | 57.3 28.8 27.9 | 224 |
| 56 | -24.58, 47.18 | 10.54, 1.37 | 6.24, 3.48 | 75.5 28.2 22.3 | 1670 |
| 64 | 12.24, 23.50 | 11.02, 2.20 | 8.05, 2.78 | 51.5 29.4 24.6 | 934 |
| 72 | 0.26, 26.40 | 11.36, 1.42 | 7.67, 0.93 | 57.9 29.6 22.2 | 1204 |
| 80 | -5.45, 8.13 | 8.19, 1.54 | 7.35, 0.74 | 57.1 23.8 21.4 | 1060 |
| 88 | 2.01, 2.26 | 9.55, 0.53 | 7.65, 0.61 | 11.8 26.2 22.1 | 335 |
| 96 | 7.03, 2.14 | 10.62, 0.46 | 8.31, 0.48 | 21.8 28.2 23.6 | 223 |
| 104 | 8.91, 1.22 | 12.15, 1.18 | 8.79, 0.51 | 25.1 30.8 24.6 | 200 |
| 112 | 12.37, 1.68 | 6.98, 6.09 | 7.35, 1.96 | 31.3 28.6 22.3 | 782 |
| 120 | 17.45, 8.03 | 8.45, 0.80 | 8.12, 0.57 | 40.5 24.0 23.2 | 591 |
| 128 | 3.05, 7.90 | 9.40, 0.91 | 8.24, 0.39 | 32.7 26.0 23.4 | 998 |
| 136 | 7.51, 1.55 | 10.19, 0.52 | 9.02, 0.43 | 22.3 27.4 25.1 | 247 |
| 144 | 10.52, 1.35 | 11.46, 0.98 | 9.09, 0.91 | 28.2 29.7 25.3 | 303 |
| 152 | 13.85, 3.17 | 13.08, 4.41 | 10.65, 1.93 | 34.0 33.8 28.7 | 840 |
| 160 | 7.90, 6.49 | 6.66, 5.96 | 6.54, 3.73 | 30.2 28.0 23.3 | 1909 |
| 168 | 9.64, 1.31 | 6.64, 1.13 | 7.14, 0.71 | 26.6 19.9 20.9 | 396 |
| 176 | 11.92, 0.98 | 8.15, 0.50 | 8.18, 0.49 | 30.4 23.2 23.3 | 232 |
| 184 | 13.39, 2.25 | 8.91, 0.64 | 8.83, 0.89 | 33.0 24.9 24.8 | 434 |
| 192 | 13.74, 1.10 | 9.24, 0.34 | 9.12, 0.50 | 33.2 25.5 25.3 | 231 |
| 200 | 15.89, 1.16 | 9.89, 0.36 | 10.23, 0.71 | 36.0 26.8 27.5 | 263 |
| 208 | 18.48, 1.96 | 10.65, 0.77 | 12.02, 2.11 | 38.9 28.3 31.0 | 565 |
| 216 | 20.84, 4.84 | 9.58, 2.32 | 7.34, 7.85 | 41.8 27.0 32.3 | 1993 |
| 224 | 23.80, 14.88 | 9.66, 0.61 | 6.68, 1.59 | 48.1 26.4 20.4 | 1748 |
| 232 | 12.13, 6.47 | 10.39, 0.39 | 8.41, 0.81 | 34.4 27.7 23.9 | 1070 |
| 240 | 19.41, 4.04 | 11.06, 0.42 | 9.84, 0.82 | 40.3 28.9 26.8 | 655 |
| 248 | 27.59, 6.02 | 11.85, 0.56 | 11.59, 1.29 | 46.9 30.3 30.0 | 872 |
| 256 | 42.02, 18.15 | 13.03, 1.23 | 14.60, 3.74 | 55.8 32.2 35.2 | 2173 |
| 264 | 31.13, 59.54 | 12.97, 3.60 | 12.06, 11.43 | 65.9 33.1 39.9 | 6912 |
| 272 | -34.03, 39.73 | 9.89, 2.50 | 0.96, 7.33 | 79.6 27.7 34.5 | 9979 |
| 280 | -16.97, 10.08 | 11.43, 1.00 | 4.50, 2.04 | 79.6 29.6 15.5 | 5747 |
| 288 | -9.09, 5.72 | 12.74, 0.90 | 6.71, 1.37 | 73.2 31.7 20.2 | 4268 |
| 296 | -3.50, 2.90 | 13.81, 1.16 | 8.15, 1.30 | 58.6 33.3 23.5 | 2963 |
| 304 | 0.45, 2.41 | 15.09, 1.13 | 9.60, 1.24 | 17.8 35.0 26.5 | 1714 |
| 312 | 3.43, 2.08 | 16.95, 1.44 | 11.41, 1.57 | 13.0 37.2 29.8 | 1235 |
| 320 | 6.69, 2.44 | 19.46, 2.18 | 13.40, 2.66 | 21.4 39.9 33.2 | 1439 |
| 328 | 11.03, 4.06 | 23.36, 3.63 | 17.34, 4.36 | 30.8 43.5 38.5 | 2054 |
| 336 | 16.83, 13.07 | 29.76, 8.85 | 23.57, 14.69 | 43.7 48.8 47.9 | 5276 |
| 344 | -3.97, 19.30 | 31.12, 17.25 | 1.71, 22.51 | 57.4 52.0 54.4 | 11764 |
| 352 | -0.34, 6.50 | 43.69, 44.93 | 7.36, 17.26 | 36.3 62.7 46.4 | 10792 |
| 360 | 5.49, 5.59 | -29.51, 55.54 | -10.11, 17.83 | 26.2 77.3 65.0 | 17782 |
| 368 | 12.79, 11.04 | -21.59, 15.19 | -5.49, 6.42 | 39.8 79.7 59.0 | 13828 |
| 376 | 0.78, 29.80 | -13.32, 7.98 | -3.55, 5.61 | 59.5 77.4 50.9 | 15539 |
| 384 | -11.32, 14.84 | -7.90, 4.53 | -1.37, 3.32 | 67.4 73.3 37.1 | 13451 |
| 392 | -8.50, 8.57 | -4.43, 4.08 | 0.00, 5.27 | 66.1 59.5 31.8 | 11687 |
| 400 | -8.40, 4.72 | -3.28, 2.95 | -2.05, 3.28 | 74.3 56.5 43.7 | 11201 |
| 408 | -5.75, 2.14 | -1.00, 2.56 | -0.46, 2.26 | 78.1 33.5 26.4 | 8516 |
| 416 | -3.81, 1.37 | -0.38, 3.26 | -0.67, 1.91 | 75.9 28.0 29.5 | 7836 |
| 424 | -2.62, 0.94 | -1.15, 2.73 | -0.02, 1.05 | 73.8 35.1 17.5 | 6768 |
| 432 | -1.58, 0.62 | -0.07, 1.21 | 0.76, 0.57 | 69.6 18.9 2.6 | 4320 |
| 440 | -0.76, 0.47 | 1.16, 0.80 | 1.42, 0.40 | 57.3 3.0 1.4 | 2633 |
| 448 | -0.11, 0.38 | 2.16, 0.67 | 1.94, 0.33 | 29.8 4.6 3.0 | 1590 |
| 456 | 0.42, 0.32 | 3.03, 0.65 | 2.38, 0.30 | 5.1 7.9 4.7 | 978 |
| 464 | 0.88, 0.27 | 3.91, 0.70 | 2.78, 0.30 | 0.6 11.2 6.4 | 791 |
| 472 | 1.28, 0.24 | 4.88, 0.84 | 3.19, 0.32 | 0.6 14.6 8.1 | 762 |
| 480 | 1.63, 0.22 | 6.06, 1.18 | 3.64, 0.39 | 1.7 18.4 9.9 | 857 |
| 488 | 1.96, 0.20 | 7.73, 1.99 | 4.19, 0.59 | 2.9 23.1 12.1 | 1166 |
| 496 | 2.26, 0.20 | 10.24, 4.45 | 4.95, 1.18 | 4.1 30.1 15.2 | 2098 |
| 504 | 2.54, 0.20 | 10.07, 13.19 | 5.17, 3.24 | 5.3 41.3 19.9 | 5385 |
| 512 | 2.82, 0.22 | -1.74, 12.45 | 2.78, 3.60 | 6.5 48.9 18.3 | 7892 |
| 520 | 3.09, 0.26 | -4.08, 6.64 | 1.59, 2.56 | 7.6 52.7 13.9 | 7310 |
| 528 | 3.34, 0.30 | -2.36, 3.07 | 1.71, 1.38 | 8.7 47.4 6.7 | 5180 |
| 536 | 3.69, 0.37 | -0.62, 2.31 | 2.35, 0.96 | 10.1 28.6 6.2 | 3658 |
| 544 | 4.10, 0.62 | -0.51, 1.87 | 2.57, 0.97 | 11.8 26.9 6.9 | 3548 |
| 552 | 4.23, 1.00 | 0.37, 1.05 | 2.59, 0.93 | 12.7 10.2 6.9 | 2627 |
| 560 | 4.80, 1.36 | 1.31, 0.95 | 2.92, 0.71 | 15.0 4.0 7.6 | 2129 |
| 568 | 5.00, 3.38 | 1.99, 1.55 | 3.24, 1.20 | 19.9 8.0 9.8 | 3722 |
| 576 | 1.51, 3.69 | 1.03, 2.16 | 2.34, 1.42 | 20.1 12.9 8.0 | 5754 |
| 584 | 1.28, 1.53 | 0.77, 1.02 | 2.23, 0.63 | 7.8 5.9 4.7 | 3197 |
| 592 | 1.82, 0.69 | 1.26, 0.50 | 2.52, 0.30 | 3.5 1.5 5.3 | 1401 |
| 600 | 2.29, 0.38 | 1.68, 0.32 | 2.76, 0.18 | 4.5 2.0 6.2 | 756 |
| 608 | 2.62, 0.24 | 1.99, 0.23 | 2.94, 0.13 | 5.7 3.0 6.9 | 496 |
| 616 | 2.86, 0.17 | 2.23, 0.18 | 3.07, 0.10 | 6.7 4.0 7.5 | 363 |
| 624 | 3.05, 0.13 | 2.44, 0.15 | 3.19, 0.08 | 7.4 4.8 8.0 | 285 |
| 632 | 3.21, 0.11 | 2.61, 0.13 | 3.28, 0.07 | 8.0 5.6 8.3 | 234 |
| 640 | 3.34, 0.09 | 2.76, 0.11 | 3.36, 0.06 | 8.6 6.2 8.7 | 198 |
| 648 | 3.45, 0.08 | 2.89, 0.10 | 3.43, 0.05 | 9.0 6.8 8.9 | 171 |
| 656 | 3.55, 0.07 | 3.01, 0.09 | 3.50, 0.05 | 9.4 7.2 9.2 | 151 |
| 664 | 3.64, 0.06 | 3.12, 0.08 | 3.56, 0.04 | 9.7 7.7 9.4 | 134 |
| 672 | 3.72, 0.05 | 3.22, 0.07 | 3.61, 0.04 | 10.1 8.1 9.6 | 121 |
| 680 | 3.79, 0.05 | 3.31, 0.06 | 3.66, 0.03 | 10.3 8.4 9.8 | 111 |
| 688 | 3.86, 0.04 | 3.39, 0.06 | 3.70, 0.03 | 10.6 8.8 10.0 | 101 |

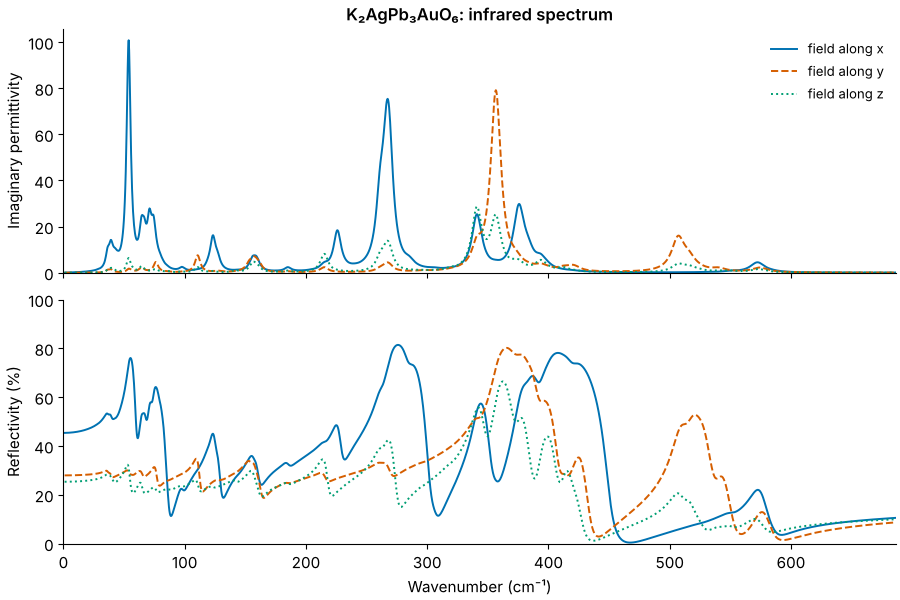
The imaginary permittivity (top) and the reflectivity at normal incidence (bottom) of ordering F3-20 (P1), for light polarised along each Cartesian axis. Each line has an assumed width of 3 cm⁻¹ plus 2% of its frequency.

Without damping, the widest bands of negative permittivity are 420–450 cm⁻¹ along x; 357–370 cm⁻¹ along y; 356–370 cm⁻¹ along z.

#### Error bars

The whole strength is 6976 ± 40 km/mol per formula unit. Worked out again, it changes by 39.5 with the Born charges raised by the program's estimate of their error.

The error bars are numerical, and rounded up. They leave out the functional's own error, which is usually the larger, and all effects of temperature.

### Ordering F3-1 (P-1)

#### The lines

A vibration absorbs infrared light if it moves charge. Its dipole p is the sum over the atoms of the Born charge times the mass-weighted eigenvector over the root of the mass. The modes are from r²SCAN+rVV10 and the Born charges from r²SCAN, both in our DFT code. A line's strength, averaged over directions, is 974.88 |p|² in km/mol of cells, with p in e/√amu. For the strongest, at 356 cm⁻¹ (Au), that is 974.88 × 1.77509 = 1730.5 km/mol, and the cell holds one formula unit.

| cm⁻¹ | µm | Symmetry | Strength (km/mol per formula unit) | Share of all (%) | Share along x, y, z (%) | Kinetic energy and motion |
| --- | --- | --- | --- | --- | --- | --- |
| 37.5 | 266.8 | Au | 17.4 | 0.2 | 77 21 2 | K 42%, Au 28%, Ag 21% |
| 52.3 | 191.1 | Au | 110 | 1.6 | 95 5 0 | Pb 43%, Au 27%, Ag 19% |
| 61.6 | 162.3 | Au | 10.8 | 0.2 | 18 57 25 | Au 39%, Pb 32%, K 23% |
| 69.4 | 144.1 | Au | 63.4 | 0.9 | 99 0 1 | Ag 31%, Pb 28%, K 25% |
| 75.6 | 132.3 | Au | 24.2 | 0.3 | 63 0 37 | Pb 54%, Au 20%, Ag 20% |
| 83.2 | 120.2 | Au | 6.10 | 0.1 | 76 18 6 | Ag 58%, Pb 17%, K 16% |
| 86.1 | 116.2 | Au | 1.93 | 0.0 | 84 15 1 | Au 31%, Pb 28%, Ag 24% |
| 98.1 | 101.9 | Au | 4.50 | 0.1 | 76 23 1 | K 74% |
| 110.3 | 90.6 | Au | 33.0 | 0.5 | 15 2 83 | K 69% |
| 124.0 | 80.7 | Au | 61.1 | 0.9 | 93 5 3 | Au 36%, Ag 26%, Pb 15% |
| 141.5 | 70.7 | Au | 3.70 | 0.1 | 1 89 10 | Pb 78% |
| 155.8 | 64.2 | Au | 42.9 | 0.6 | 18 3 79 | K 46%, Pb 30% |
| 158.9 | 62.9 | Au | 78.5 | 1.1 | 40 29 31 | K 52%, Pb 27% |
| 214.8 | 46.5 | Au | 98.8 | 1.4 | 17 81 2 | K 80% |
| 225.5 | 44.3 | Au | 141 | 2.0 | 99 1 0 | K 88% |
| 265.6 | 37.7 | Au | 1285 | 18.4 | 80 19 0 | O 83% |
| 289.9 | 34.5 | Au | 20.6 | 0.3 | 90 2 8 | O 97% |
| 341.1 | 29.3 | Au | 939 | 13.4 | 41 58 1 | O 91% |
| 355.8 | 28.1 | Au | 1731 | 24.8 | 2 0 97 | O 94% |
| 377.1 | 26.5 | Au | 727 | 10.4 | 77 8 16 | O 91% |
| 395.0 | 25.3 | Au | 295 | 4.2 | 48 49 4 | O 88% |
| 417.9 | 23.9 | Au | 104 | 1.5 | 1 5 94 | O 93% |
| 508.3 | 19.7 | Au | 772 | 11.0 | 0 1 99 | O 86%; stretches Ag–O |
| 570.2 | 17.5 | Au | 418 | 6.0 | 47 21 33 | O 91%; stretches Au–O |

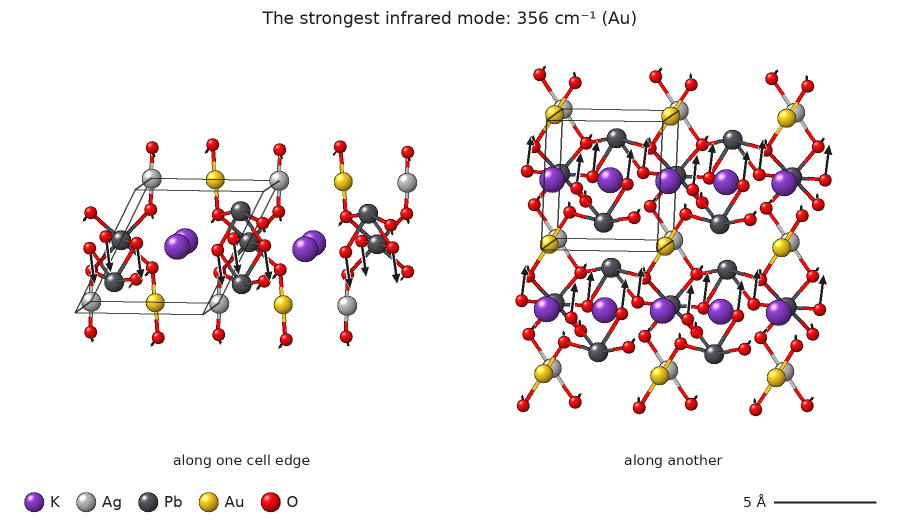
The strongest infrared mode of ordering F3-1 (P-1), at 356 cm⁻¹ (Au). Its kinetic energy and motion: O 94%. The arrows give the atoms' displacements, much enlarged and seen along two edges of the cell. Those under 15% of the largest are left out.

#### The spectrum

A line's oscillator tensor is S(αβ) = 4π(e²/4πε₀) p(α) p(β)/V, with e²/4πε₀ = 14.400 eV Å and V = 235.55 Å³, times 521.47² to put it in cm⁻². With ε∞, from the permittivity's run, in the last row:

| cm⁻¹ | S xx | yy | zz | yz | xz | xy |
| --- | --- | --- | --- | --- | --- | --- |
| 37.5 | 2887 | 780 | 68 | 231 | 444 | 1500 |
| 52.3 | 22302 | 1172 | 81 | 308 | 1342 | 5112 |
| 61.6 | 421 | 1320 | 579 | -874 | 494 | -745 |
| 69.4 | 13472 | 7 | 108 | 28 | -1208 | -315 |
| 75.6 | 3245 | 5 | 1933 | -98 | 2504 | -127 |
| 83.2 | 995 | 235 | 78 | -135 | -278 | 483 |
| 86.1 | 347 | 63 | 3 | -15 | 34 | -148 |
| 98.1 | 733 | 224 | 7 | -39 | 70 | -405 |
| 110.3 | 1065 | 157 | 5844 | 959 | -2495 | -410 |
| 124.0 | 12130 | 605 | 361 | -467 | -2092 | 2710 |
| 141.5 | 6 | 707 | 80 | -237 | 21 | -64 |
| 155.8 | 1624 | 301 | 7265 | 1478 | -3435 | -699 |
| 158.9 | 6771 | 4863 | 5181 | -5019 | 5923 | -5738 |
| 214.8 | 3676 | 17161 | 339 | 2414 | 1117 | 7943 |
| 225.5 | 29920 | 262 | 78 | -143 | -1531 | 2802 |
| 265.6 | 221345 | 53277 | 694 | -6082 | -12397 | 108594 |
| 289.9 | 3943 | 97 | 364 | 188 | 1199 | 617 |
| 341.1 | 82529 | 117301 | 1290 | -12301 | 10318 | -98391 |
| 355.8 | 9176 | 894 | 360750 | -17954 | -57535 | 2863 |
| 377.1 | 119326 | 12182 | 24358 | 17226 | 53912 | 38126 |
| 395.0 | 30180 | 30879 | 2215 | 8270 | -8176 | -30528 |
| 417.9 | 122 | 1131 | 21043 | -4879 | 1601 | -371 |
| 508.3 | 178 | 1342 | 163858 | 14829 | 5398 | 488 |
| 570.2 | 41805 | 18469 | 29360 | -23286 | -35034 | 27787 |
| ε∞ | 5.629 | 4.605 | 5.461 | -0.119 | -0.044 | -0.133 |

Each line is a damped oscillator, which adds S/(ω₀² − ω² − iγω) to ε∞. A harmonic calculation gives no γ, so for drawing and tabulating the curves it is set to 3 cm⁻¹ plus 2% of ω₀, which is a setting and not a result. The peaks' heights rest on that, and their areas don't. With the complex index N = √ε, the reflectivity at normal incidence is |(N − 1)/(N + 1)|² and the absorption coefficient is 4πω Im N, with ω in cm⁻¹. Where a line is strong enough for its longitudinal frequency to lie well above it compared with the damping, the real part of the permittivity along its polarisation is negative over much of the range between the two, so light of that polarisation is strongly reflected there (a reststrahlen band), with a peak reflectivity that depends on the assumed damping. The permittivity has off-diagonal entries, which mix the polarisations, so these curves from its diagonal are approximate.

| cm⁻¹ | ε xx (real, imaginary) | ε yy (real, imaginary) | ε zz (real, imaginary) | Reflectivity along x, y, z (%) | Mean absorption (cm⁻¹) |
| --- | --- | --- | --- | --- | --- |
| 8 | 26.93, 0.18 | 8.84, 0.02 | 11.01, 0.01 | 45.8 24.7 28.8 | 0.786 |
| 16 | 28.10, 0.44 | 9.00, 0.06 | 11.06, 0.02 | 46.6 25.0 28.9 | 3.69 |
| 24 | 30.68, 0.96 | 9.38, 0.15 | 11.15, 0.04 | 48.2 25.8 29.1 | 11.8 |
| 32 | 37.32, 3.35 | 10.54, 0.67 | 11.36, 0.10 | 51.8 28.0 29.4 | 52.6 |
| 40 | 28.28, 10.23 | 6.65, 2.14 | 11.17, 0.25 | 48.4 20.9 29.1 | 234 |
| 48 | 59.66, 20.40 | 9.88, 1.31 | 11.71, 0.21 | 60.7 27.0 30.0 | 310 |
| 56 | -20.70, 25.86 | 6.76, 1.98 | 12.13, 0.50 | 74.5 21.0 30.7 | 1322 |
| 64 | 14.39, 10.61 | 4.21, 2.43 | 11.03, 1.30 | 40.3 15.8 29.1 | 560 |
| 72 | -12.22, 22.43 | 6.28, 0.35 | 13.12, 1.96 | 67.4 18.5 32.5 | 1413 |
| 80 | -2.89, 5.54 | 7.18, 0.39 | 8.88, 1.39 | 47.3 20.9 25.1 | 819 |
| 88 | 2.30, 2.53 | 6.95, 0.34 | 10.50, 0.43 | 13.3 20.3 27.9 | 323 |
| 96 | 7.37, 1.96 | 7.53, 0.39 | 11.72, 0.49 | 22.3 21.8 30.0 | 201 |
| 104 | 9.39, 1.37 | 7.50, 0.22 | 13.88, 1.62 | 26.1 21.6 33.5 | 209 |
| 112 | 11.21, 2.67 | 7.67, 0.35 | 5.99, 7.29 | 30.0 22.1 30.5 | 831 |
| 120 | 17.39, 6.37 | 8.24, 0.43 | 8.55, 1.01 | 39.5 23.4 24.3 | 502 |
| 128 | 2.04, 5.98 | 7.77, 0.44 | 9.55, 0.59 | 28.3 22.3 26.2 | 878 |
| 136 | 7.63, 1.33 | 8.51, 0.41 | 10.76, 0.48 | 22.4 24.0 28.4 | 218 |
| 144 | 10.46, 1.01 | 8.34, 0.82 | 12.11, 0.89 | 28.0 23.7 30.7 | 256 |
| 152 | 13.47, 2.28 | 9.71, 1.12 | 15.21, 3.99 | 33.1 26.6 36.0 | 635 |
| 160 | 8.17, 7.13 | 6.32, 4.65 | 4.46, 7.44 | 31.5 24.9 30.7 | 2333 |
| 168 | 9.66, 1.24 | 6.76, 0.69 | 6.57, 1.10 | 26.6 19.9 19.6 | 384 |
| 176 | 11.70, 0.72 | 7.79, 0.36 | 8.12, 0.44 | 30.0 22.3 23.1 | 183 |
| 184 | 13.25, 0.68 | 8.52, 0.34 | 8.91, 0.28 | 32.4 24.0 24.8 | 152 |
| 192 | 14.79, 0.78 | 9.32, 0.44 | 9.45, 0.22 | 34.5 25.7 25.9 | 169 |
| 200 | 16.66, 1.06 | 10.51, 0.81 | 9.88, 0.21 | 36.8 28.0 26.8 | 241 |
| 208 | 19.40, 1.96 | 12.90, 2.66 | 10.29, 0.24 | 39.8 32.5 27.5 | 547 |
| 216 | 21.60, 5.34 | 5.52, 10.14 | 10.48, 0.39 | 42.6 36.5 27.9 | 2141 |
| 224 | 23.42, 16.68 | 5.56, 1.94 | 10.82, 0.27 | 48.9 18.0 28.5 | 1952 |
| 232 | 12.60, 6.18 | 7.67, 0.97 | 11.17, 0.24 | 34.6 22.3 29.1 | 1027 |
| 240 | 20.06, 3.90 | 9.42, 0.96 | 11.58, 0.25 | 40.9 26.0 29.8 | 630 |
| 248 | 28.48, 6.02 | 11.57, 1.54 | 12.02, 0.29 | 47.4 30.0 30.5 | 859 |
| 256 | 43.84, 16.52 | 15.44, 4.08 | 12.53, 0.36 | 56.1 36.3 31.3 | 1922 |
| 264 | 40.39, 88.80 | 14.81, 21.50 | 13.04, 0.63 | 71.2 50.0 32.1 | 8637 |
| 272 | -36.87, 29.72 | -3.56, 7.29 | 13.41, 0.51 | 82.7 50.3 32.6 | 10227 |
| 280 | -17.00, 8.27 | 1.46, 2.13 | 14.21, 0.55 | 82.1 11.5 33.7 | 5933 |
| 288 | -7.66, 5.06 | 4.08, 1.19 | 15.10, 0.75 | 70.8 12.5 34.9 | 3968 |
| 296 | -3.65, 2.87 | 5.80, 0.92 | 16.08, 0.83 | 60.0 17.4 36.1 | 2891 |
| 304 | 0.33, 1.97 | 7.35, 0.95 | 17.50, 1.04 | 16.3 21.5 37.8 | 1544 |
| 312 | 3.59, 1.84 | 9.10, 1.23 | 19.38, 1.42 | 12.6 25.5 39.7 | 1094 |
| 320 | 6.89, 2.26 | 11.52, 2.02 | 22.02, 2.09 | 21.6 30.1 42.2 | 1265 |
| 328 | 11.24, 4.00 | 15.67, 4.52 | 26.00, 3.40 | 31.0 36.8 45.4 | 2041 |
| 336 | 17.14, 12.94 | 22.02, 17.06 | 32.69, 6.52 | 43.8 48.6 49.8 | 5274 |
| 344 | -3.97, 19.81 | -10.40, 26.24 | 44.91, 16.18 | 57.6 66.1 56.3 | 13055 |
| 352 | -0.05, 7.45 | -7.75, 6.38 | 56.89, 65.07 | 37.4 67.5 67.6 | 12918 |
| 360 | 3.78, 6.05 | -2.84, 2.85 | -39.77, 59.45 | 27.0 53.1 80.2 | 15995 |
| 368 | 11.05, 9.20 | 0.40, 2.27 | -24.65, 16.30 | 36.6 17.4 81.4 | 11517 |
| 376 | 5.99, 30.15 | 1.66, 4.23 | -14.10, 11.96 | 57.5 22.3 73.6 | 13790 |
| 384 | -12.35, 12.94 | 1.51, 3.05 | -11.78, 5.66 | 70.0 16.8 79.5 | 13487 |
| 392 | -6.36, 9.14 | 2.88, 6.24 | -6.76, 3.28 | 59.4 28.1 74.8 | 11564 |
| 400 | -9.32, 5.61 | -2.89, 4.33 | -3.77, 2.38 | 74.1 48.5 64.6 | 12095 |
| 408 | -6.24, 2.16 | -1.27, 1.43 | -0.91, 2.40 | 79.9 44.0 32.5 | 8743 |
| 416 | -4.06, 1.22 | -0.07, 0.90 | 0.11, 5.00 | 79.4 19.2 30.5 | 7488 |
| 424 | -2.63, 0.81 | 0.52, 0.54 | -2.08, 2.82 | 76.7 4.7 45.4 | 6484 |
| 432 | -1.58, 0.59 | 1.10, 0.34 | -0.31, 1.31 | 70.7 0.7 23.9 | 4248 |
| 440 | -0.78, 0.46 | 1.53, 0.25 | 1.12, 0.92 | 58.4 1.3 3.8 | 2621 |
| 448 | -0.13, 0.37 | 1.87, 0.20 | 2.28, 0.79 | 31.6 2.5 5.4 | 1583 |
| 456 | 0.40, 0.31 | 2.14, 0.16 | 3.33, 0.78 | 5.5 3.6 9.2 | 951 |
| 464 | 0.86, 0.27 | 2.38, 0.14 | 4.39, 0.85 | 0.6 4.6 13.0 | 762 |
| 472 | 1.26, 0.24 | 2.58, 0.13 | 5.59, 1.06 | 0.6 5.4 16.9 | 727 |
| 480 | 1.61, 0.22 | 2.76, 0.12 | 7.08, 1.50 | 1.6 6.2 21.2 | 806 |
| 488 | 1.93, 0.20 | 2.93, 0.12 | 9.21, 2.56 | 2.8 6.9 26.6 | 1072 |
| 496 | 2.23, 0.19 | 3.10, 0.14 | 12.54, 5.71 | 4.0 7.6 34.1 | 1851 |
| 504 | 2.52, 0.20 | 3.24, 0.23 | 13.71, 17.55 | 5.2 8.2 46.6 | 4639 |
| 512 | 2.76, 0.21 | 3.19, 0.24 | -7.73, 18.59 | 6.3 8.0 61.9 | 8285 |
| 520 | 3.04, 0.21 | 3.32, 0.14 | -7.32, 6.01 | 7.4 8.5 66.9 | 6529 |
| 528 | 3.34, 0.24 | 3.48, 0.13 | -3.97, 2.65 | 8.6 9.2 64.0 | 4844 |
| 536 | 3.67, 0.30 | 3.65, 0.15 | -1.84, 1.55 | 10.0 9.8 52.5 | 3536 |
| 544 | 4.09, 0.44 | 3.85, 0.20 | -0.37, 1.14 | 11.6 10.6 26.2 | 2383 |
| 552 | 4.66, 0.76 | 4.11, 0.34 | 0.82, 1.10 | 13.8 11.6 6.2 | 1821 |
| 560 | 5.43, 1.76 | 4.46, 0.79 | 1.94, 1.65 | 17.4 13.2 8.4 | 2606 |
| 568 | 4.55, 4.72 | 4.08, 2.09 | 1.75, 3.63 | 23.2 14.6 19.4 | 6122 |
| 576 | 0.75, 3.14 | 2.41, 1.39 | -0.58, 2.45 | 19.9 8.0 28.3 | 6729 |
| 584 | 1.25, 1.14 | 2.63, 0.51 | 0.03, 1.00 | 5.2 6.1 16.3 | 3232 |
| 592 | 1.91, 0.55 | 2.93, 0.25 | 0.72, 0.55 | 3.4 7.0 2.8 | 1426 |
| 600 | 2.35, 0.33 | 3.12, 0.15 | 1.21, 0.37 | 4.6 7.7 0.9 | 790 |
| 608 | 2.65, 0.22 | 3.26, 0.10 | 1.58, 0.28 | 5.8 8.3 1.6 | 522 |
| 616 | 2.88, 0.16 | 3.36, 0.07 | 1.88, 0.22 | 6.7 8.7 2.6 | 383 |
| 624 | 3.06, 0.13 | 3.45, 0.06 | 2.12, 0.18 | 7.5 9.0 3.5 | 299 |
| 632 | 3.21, 0.10 | 3.52, 0.05 | 2.33, 0.15 | 8.1 9.3 4.4 | 244 |
| 640 | 3.34, 0.09 | 3.57, 0.04 | 2.51, 0.13 | 8.6 9.5 5.1 | 206 |
| 648 | 3.45, 0.08 | 3.62, 0.04 | 2.67, 0.12 | 9.0 9.7 5.8 | 177 |
| 656 | 3.54, 0.07 | 3.67, 0.03 | 2.81, 0.10 | 9.4 9.9 6.4 | 155 |
| 664 | 3.63, 0.06 | 3.71, 0.03 | 2.94, 0.09 | 9.7 10.0 6.9 | 138 |
| 672 | 3.71, 0.05 | 3.75, 0.02 | 3.05, 0.08 | 10.0 10.2 7.4 | 124 |
| 680 | 3.79, 0.05 | 3.78, 0.02 | 3.16, 0.08 | 10.3 10.3 7.8 | 113 |
| 688 | 3.85, 0.04 | 3.81, 0.02 | 3.26, 0.07 | 10.6 10.4 8.2 | 103 |

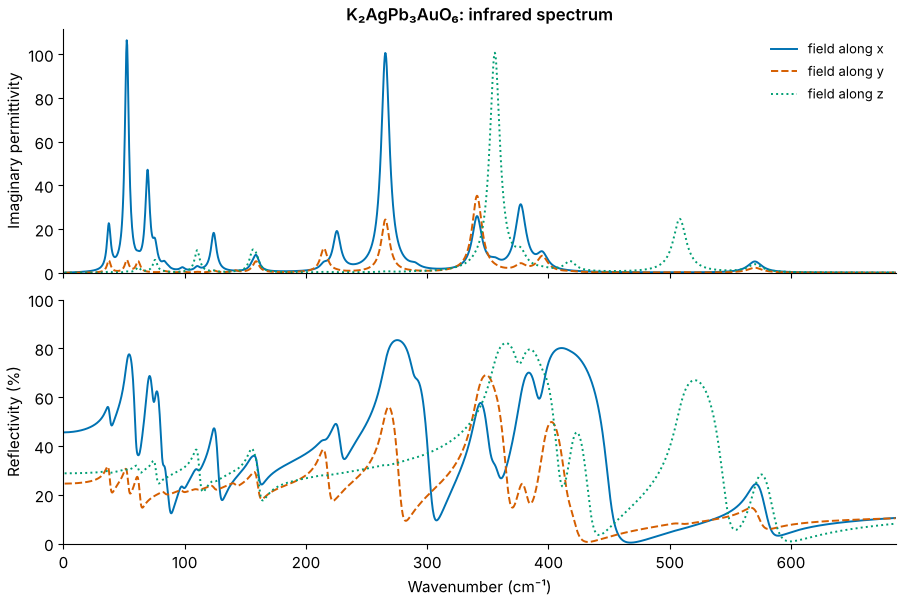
The imaginary permittivity (top) and the reflectivity at normal incidence (bottom) of ordering F3-1 (P-1), for light polarised along each Cartesian axis. Each line has an assumed width of 3 cm⁻¹ plus 2% of its frequency.

Without damping, the widest bands of negative permittivity are 395–450 cm⁻¹ along x; 395–415 cm⁻¹ along y; 509–546 cm⁻¹ along z.

#### Error bars

The whole strength is 6989 ± 6 km/mol per formula unit. Worked out again, it changes by 5.5 with the Born charges raised by the program's estimate of their error. With the field's response in HSE06 instead it is 7122 km/mol per formula unit, which the error bar leaves out.

The error bars are numerical, and rounded up. They leave out the functional's own error, which is usually the larger, and all effects of temperature.

### Ordering F3-38 (P1)

#### The lines

A vibration absorbs infrared light if it moves charge. Its dipole p is the sum over the atoms of the Born charge times the mass-weighted eigenvector over the root of the mass. The modes are from r²SCAN+rVV10 and the Born charges from r²SCAN, both in our DFT code. A line's strength, averaged over directions, is 974.88 |p|² in km/mol of cells, with p in e/√amu. For the strongest, at 357 cm⁻¹ (A), that is 974.88 × 5.42700 = 5290.7 km/mol, or 1322.7 for each of the cell's 4 formula units.

The log of the vibrations tells of the occupations.

| cm⁻¹ | µm | Symmetry | Strength (km/mol per formula unit) | Share of all (%) | Share along x, y, z (%) | Kinetic energy and motion |
| --- | --- | --- | --- | --- | --- | --- |
| 21.2 | 472.1 | A | 0 | 0.0 | 79 17 4 | Pb 62%, Au 20% |
| 22.3 | 448.0 | A | 0.0154 | 0.0 | 63 3 34 | Pb 68% |
| 25.3 | 395.2 | A | 0.0004 | 0.0 | 99 1 0 | Pb 60%, Au 23% |
| 25.3 | 394.7 | A | 0.127 | 0.0 | 99 1 0 | Pb 63% |
| 28.4 | 351.8 | A | 0.0771 | 0.0 | 86 9 5 | Pb 57%, K 26% |
| 31.9 | 313.5 | A | 0 | 0.0 | 67 0 32 | Pb 82% |
| 37.4 | 267.7 | A | 0.0722 | 0.0 | 71 5 23 | K 46%, Ag 45% |
| 39.1 | 255.5 | A | 0.0543 | 0.0 | 74 24 2 | K 45%, Au 34%, Pb 16% |
| 39.4 | 253.8 | A | 5.45 | 0.1 | 74 23 3 | Au 39%, K 38% |
| 39.4 | 253.6 | A | 0.113 | 0.0 | 75 21 3 | Pb 69% |
| 41.2 | 242.8 | A | 5.55 | 0.1 | 77 0 22 | K 41%, Ag 32%, Au 18% |
| 41.9 | 238.5 | A | 0.0118 | 0.0 | 76 0 24 | Pb 63%, Au 24% |
| 43.3 | 230.7 | A | 3.12 | 0.0 | 86 3 10 | Pb 65% |
| 44.6 | 224.3 | A | 0.0014 | 0.0 | 81 3 16 | Pb 58%, Au 17% |
| 45.3 | 221.0 | A | 0.971 | 0.0 | 98 0 2 | Pb 64%, K 18% |
| 54.0 | 185.2 | A | 113 | 1.6 | 93 1 6 | Pb 53%, Au 21% |
| 57.0 | 175.6 | A | 0.0001 | 0.0 | 71 24 5 | Au 52%, Pb 37% |
| 59.6 | 167.9 | A | 0.0804 | 0.0 | 17 78 5 | Pb 64%, Au 16% |
| 59.7 | 167.6 | A | 1.45 | 0.0 | 18 78 4 | Au 46%, Pb 20%, Ag 17% |
| 59.9 | 167.0 | A | 0.0027 | 0.0 | 14 85 0 | Pb 93% |
| 63.4 | 157.7 | A | 0.0010 | 0.0 | 3 1 96 | Au 61%, Pb 22% |
| 63.7 | 157.1 | A | 10.1 | 0.1 | 74 0 26 | Pb 40%, Au 39% |
| 65.3 | 153.2 | A | 18.8 | 0.3 | 85 12 3 | Pb 38%, Au 38% |
| 67.6 | 147.8 | A | 4.81 | 0.1 | 92 2 6 | Pb 44%, Ag 25%, Au 21% |
| 67.7 | 147.8 | A | 6.03 | 0.1 | 92 2 6 | Pb 42%, Ag 27%, Au 20% |
| 69.0 | 144.9 | A | 0.0001 | 0.0 | 81 17 3 | Pb 53%, Au 34% |
| 70.6 | 141.6 | A | 0.939 | 0.0 | 89 8 3 | Pb 67%, Ag 22% |
| 71.2 | 140.5 | A | 4.85 | 0.1 | 100 0 0 | Pb 75% |
| 71.5 | 139.9 | A | 0.0003 | 0.0 | 89 10 0 | Pb 75% |
| 72.0 | 138.8 | A | 0.0017 | 0.0 | 100 0 0 | Pb 94% |
| 72.6 | 137.7 | A | 4.19 | 0.1 | 92 1 7 | Pb 46%, Ag 43% |
| 73.7 | 135.6 | A | 47.8 | 0.7 | 99 0 1 | Ag 58%, Pb 28% |
| 76.5 | 130.7 | A | 9.64 | 0.1 | 21 61 18 | Pb 46%, Ag 25%, Au 21% |
| 77.0 | 129.8 | A | 0.0061 | 0.0 | 94 6 0 | Pb 39%, Ag 33%, K 17% |
| 79.5 | 125.8 | A | 0.0017 | 0.0 | 24 66 11 | Pb 41%, Au 33%, Ag 16% |
| 80.1 | 124.9 | A | 2.20 | 0.0 | 30 64 6 | Pb 33%, K 30%, Au 21% |
| 81.4 | 122.9 | A | 1.51 | 0.0 | 91 9 0 | Pb 41%, Au 23%, Ag 22% |
| 81.4 | 122.8 | A | 0.0243 | 0.0 | 92 8 0 | Ag 30%, Au 26%, Pb 24% |
| 83.9 | 119.2 | A | 0.0008 | 0.0 | 27 18 55 | Pb 51%, Au 23%, Ag 19% |
| 84.1 | 119.0 | A | 0.527 | 0.0 | 38 1 61 | Ag 52%, Pb 25% |
| 85.6 | 116.8 | A | 0.908 | 0.0 | 77 14 10 | K 32%, Ag 32%, Pb 24% |
| 85.8 | 116.5 | A | 0.369 | 0.0 | 3 50 47 | Ag 42%, Pb 23%, K 18% |
| 86.0 | 116.3 | A | 0.0036 | 0.0 | 2 53 46 | Pb 38%, Au 26%, Ag 18% |
| 89.1 | 112.3 | A | 0.521 | 0.0 | 7 37 56 | Pb 42%, Ag 27%, K 19% |
| 94.8 | 105.4 | A | 1.39 | 0.0 | 48 0 51 | K 76% |
| 97.5 | 102.5 | A | 2.82 | 0.0 | 84 5 12 | K 73% |
| 97.6 | 102.4 | A | 0.261 | 0.0 | 82 4 13 | K 76% |
| 98.6 | 101.5 | A | 0.906 | 0.0 | 67 32 1 | K 67%, Pb 21% |
| 102.8 | 97.3 | A | 1.34 | 0.0 | 25 0 75 | K 55%, Au 18% |
| 105.3 | 95.0 | A | 0.0002 | 0.0 | 7 60 33 | Pb 81% |
| 109.6 | 91.2 | A | 0.0041 | 0.0 | 0 79 21 | K 51%, Pb 26%, Au 17% |
| 110.0 | 90.9 | A | 3.05 | 0.0 | 0 86 14 | K 57%, Pb 22%, Ag 16% |
| 111.4 | 89.8 | A | 22.0 | 0.3 | 0 77 23 | K 68% |
| 116.4 | 85.9 | A | 0.218 | 0.0 | 2 0 98 | Pb 77% |
| 118.7 | 84.2 | A | 0.0001 | 0.0 | 89 7 4 | Pb 55%, K 28% |
| 119.7 | 83.5 | A | 1.74 | 0.0 | 69 9 22 | Pb 74%, K 16% |
| 122.6 | 81.6 | A | 41.3 | 0.6 | 97 0 3 | Au 35%, K 24%, Ag 18% |
| 123.2 | 81.2 | A | 0.0013 | 0.0 | 97 1 2 | Pb 97% |
| 125.1 | 79.9 | A | 0 | 0.0 | 11 14 75 | Pb 48%, Au 33% |
| 127.6 | 78.4 | A | 12.1 | 0.2 | 97 2 1 | Ag 40%, Pb 25%, K 19% |
| 129.2 | 77.4 | A | 17.6 | 0.3 | 85 14 0 | K 30%, Ag 29%, Au 18% |
| 141.6 | 70.6 | A | 0.0219 | 0.0 | 2 8 90 | Pb 84% |
| 141.6 | 70.6 | A | 3.84 | 0.1 | 1 10 90 | Pb 77% |
| 141.9 | 70.5 | A | 0.0164 | 0.0 | 0 11 88 | Pb 84% |
| 144.5 | 69.2 | A | 2.72 | 0.0 | 88 0 12 | Pb 74% |
| 147.3 | 67.9 | A | 0.0005 | 0.0 | 0 78 22 | Pb 67%, Au 23% |
| 152.8 | 65.4 | A | 23.8 | 0.3 | 0 82 17 | Pb 44%, Ag 20% |
| 154.3 | 64.8 | A | 0.0324 | 0.0 | 66 5 29 | Pb 38%, Ag 27%, K 25% |
| 155.0 | 64.5 | A | 37.6 | 0.5 | 65 18 17 | K 86% |
| 156.6 | 63.9 | A | 0.0550 | 0.0 | 64 22 13 | K 69%, Pb 17% |
| 159.0 | 62.9 | A | 19.4 | 0.3 | 28 23 49 | K 51%, Pb 25%, Ag 17% |
| 160.5 | 62.3 | A | 23.2 | 0.3 | 8 82 10 | K 50%, Pb 26%, Ag 16% |
| 163.8 | 61.1 | A | 11.2 | 0.2 | 69 0 31 | K 88% |
| 175.8 | 56.9 | A | 0.0015 | 0.0 | 2 14 84 | O 96% |
| 182.2 | 54.9 | A | 0.258 | 0.0 | 23 6 70 | O 93% |
| 190.4 | 52.5 | A | 0.0001 | 0.0 | 58 37 4 | O 92% |
| 198.5 | 50.4 | A | 48.6 | 0.7 | 72 9 19 | O 89% |
| 205.9 | 48.6 | A | 2.54 | 0.0 | 0 32 67 | K 91% |
| 210.7 | 47.5 | A | 0.0033 | 0.0 | 7 11 82 | K 85% |
| 213.5 | 46.8 | A | 8.56 | 0.1 | 5 10 85 | K 82% |
| 215.4 | 46.4 | A | 73.9 | 1.1 | 13 20 67 | K 81% |
| 226.4 | 44.2 | A | 136 | 1.9 | 99 0 1 | K 87% |
| 226.8 | 44.1 | A | 1.39 | 0.0 | 46 3 51 | K 89% |
| 227.3 | 44.0 | A | 0.0024 | 0.0 | 91 5 4 | K 91% |
| 228.0 | 43.9 | A | 0.321 | 0.0 | 15 83 1 | K 95% |
| 243.7 | 41.0 | A | 0.0357 | 0.0 | 73 13 14 | O 95% |
| 253.0 | 39.5 | A | 124 | 1.8 | 76 4 20 | O 87% |
| 267.8 | 37.3 | A | 1115 | 16.0 | 81 4 15 | O 86% |
| 269.3 | 37.1 | A | 7.05 | 0.1 | 81 4 14 | O 93% |
| 276.6 | 36.2 | A | 0.251 | 0.0 | 81 7 12 | O 97% |
| 281.3 | 35.5 | A | 0.582 | 0.0 | 5 87 8 | O 96% |
| 287.4 | 34.8 | A | 0.0486 | 0.0 | 86 3 10 | O 98% |
| 289.4 | 34.6 | A | 0.0011 | 0.0 | 65 3 32 | O 98% |
| 290.8 | 34.4 | A | 3.08 | 0.0 | 0 63 37 | O 96% |
| 292.0 | 34.2 | A | 0.0232 | 0.0 | 71 23 6 | O 99% |
| 294.7 | 33.9 | A | 0.208 | 0.0 | 60 8 32 | O 97% |
| 298.5 | 33.5 | A | 0.0114 | 0.0 | 26 33 41 | O 98% |
| 299.5 | 33.4 | A | 7.28 | 0.1 | 28 23 50 | O 96% |
| 302.2 | 33.1 | A | 7.00 | 0.1 | 5 76 19 | O 96% |
| 310.1 | 32.2 | A | 0.0048 | 0.0 | 0 7 93 | O 98% |
| 312.5 | 32.0 | A | 15.3 | 0.2 | 0 7 93 | O 98% |
| 318.5 | 31.4 | A | 1.08 | 0.0 | 56 38 5 | O 98% |
| 319.2 | 31.3 | A | 0.0018 | 0.0 | 60 20 20 | O 98% |
| 321.4 | 31.1 | A | 0.0185 | 0.0 | 25 0 75 | O 98% |
| 324.2 | 30.8 | A | 10.3 | 0.1 | 45 6 49 | O 97% |
| 340.5 | 29.4 | A | 839 | 12.0 | 40 17 44 | O 91% |
| 343.8 | 29.1 | A | 57.4 | 0.8 | 61 13 26 | O 96% |
| 343.9 | 29.1 | A | 9.65 | 0.1 | 60 14 26 | O 96% |
| 345.2 | 29.0 | A | 0.0179 | 0.0 | 49 3 48 | O 99% |
| 352.0 | 28.4 | A | 0.0423 | 0.0 | 2 76 22 | O 91% |
| 355.9 | 28.1 | A | 227 | 3.3 | 7 65 27 | O 95% |
| 356.5 | 28.0 | A | 0.0487 | 0.0 | 66 30 4 | O 95% |
| 356.9 | 28.0 | A | 1323 | 19.0 | 0 79 20 | O 94% |
| 357.7 | 28.0 | A | 228 | 3.3 | 6 58 36 | O 97% |
| 366.4 | 27.3 | A | 0.0046 | 0.0 | 89 2 9 | O 96% |
| 370.8 | 27.0 | A | 0.0082 | 0.0 | 98 0 2 | O 93% |
| 374.0 | 26.7 | A | 32.9 | 0.5 | 33 62 5 | O 89% |
| 376.1 | 26.6 | A | 512 | 7.3 | 90 0 10 | O 92% |
| 380.3 | 26.3 | A | 0.0076 | 0.0 | 74 0 26 | O 95% |
| 381.2 | 26.2 | A | 146 | 2.1 | 85 13 2 | O 95% |
| 385.9 | 25.9 | A | 0.0067 | 0.0 | 62 16 22 | O 95% |
| 393.6 | 25.4 | A | 191 | 2.7 | 40 21 39 | O 90% |
| 397.8 | 25.1 | A | 0.171 | 0.0 | 47 10 43 | O 96% |
| 398.2 | 25.1 | A | 20.4 | 0.3 | 54 17 29 | O 94% |
| 402.8 | 24.8 | A | 0.0019 | 0.0 | 0 74 26 | O 98% |
| 403.4 | 24.8 | A | 51.2 | 0.7 | 50 3 47 | O 94% |
| 407.1 | 24.6 | A | 0.106 | 0.0 | 41 0 59 | O 93% |
| 412.0 | 24.3 | A | 38.7 | 0.6 | 8 40 52 | O 92% |
| 414.6 | 24.1 | A | 0.0727 | 0.0 | 2 51 47 | O 93% |
| 418.1 | 23.9 | A | 6.26 | 0.1 | 0 76 24 | O 90% |
| 419.4 | 23.8 | A | 8.21 | 0.1 | 1 84 15 | O 93% |
| 419.8 | 23.8 | A | 62.1 | 0.9 | 1 85 14 | O 94% |
| 423.4 | 23.6 | A | 0.0010 | 0.0 | 10 58 32 | O 91% |
| 450.0 | 22.2 | A | 0.656 | 0.0 | 38 31 32 | O 99% |
| 451.9 | 22.1 | A | 0.0945 | 0.0 | 75 23 3 | O 99% |
| 452.8 | 22.1 | A | 0.0001 | 0.0 | 1 90 10 | O 99% |
| 454.3 | 22.0 | A | 0.0011 | 0.0 | 1 71 29 | O 99% |
| 458.9 | 21.8 | A | 0.0002 | 0.0 | 63 3 34 | O 98% |
| 473.8 | 21.1 | A | 2.19 | 0.0 | 31 3 65 | O 97%; stretches Ag–O |
| 478.3 | 20.9 | A | 0.0016 | 0.0 | 10 70 20 | O 98%; stretches Ag–O |
| 506.0 | 19.8 | A | 0.0040 | 0.0 | 31 55 13 | O 93%; stretches Ag–O |
| 510.3 | 19.6 | A | 708 | 10.2 | 0 80 20 | O 86%; stretches Ag–O |
| 523.1 | 19.1 | A | 55.9 | 0.8 | 3 47 50 | O 87%; stretches Ag–O |
| 537.6 | 18.6 | A | 0.0264 | 0.0 | 1 75 24 | O 94%; stretches Ag–O |
| 539.5 | 18.5 | A | 106 | 1.5 | 0 77 22 | O 94%; stretches Au–O |
| 541.4 | 18.5 | A | 0.0855 | 0.0 | 0 79 21 | O 94%; stretches Au–O |
| 558.4 | 17.9 | A | 84.6 | 1.2 | 58 7 35 | O 89%; stretches Ag–O |
| 572.0 | 17.5 | A | 0.224 | 0.0 | 73 12 15 | O 95%; stretches Au–O |
| 573.0 | 17.5 | A | 167 | 2.4 | 72 15 13 | O 93%; stretches Au–O |
| 577.4 | 17.3 | A | 42.3 | 0.6 | 24 36 40 | O 96%; stretches Au–O |
| 579.0 | 17.3 | A | 0.171 | 0.0 | 37 23 40 | O 95%; stretches Au–O |
| 583.7 | 17.1 | A | 21.8 | 0.3 | 79 10 10 | O 98%; stretches Au–O |
| 584.2 | 17.1 | A | 0.0119 | 0.0 | 78 10 11 | O 98%; stretches Au–O |

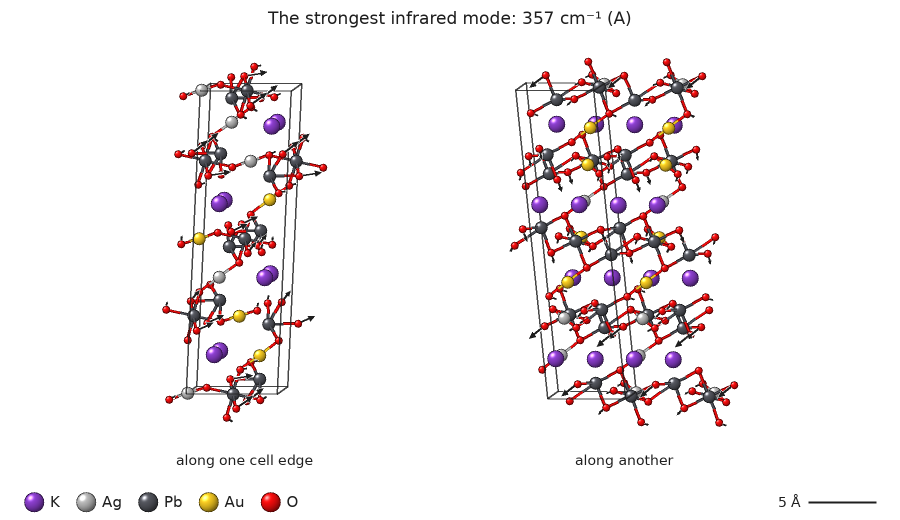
The strongest infrared mode of ordering F3-38 (P1), at 357 cm⁻¹ (A). Its kinetic energy and motion: O 94%. The arrows give the atoms' displacements, much enlarged and seen along two edges of the cell. Those under 15% of the largest are left out.

#### The spectrum

A line's oscillator tensor is S(αβ) = 4π(e²/4πε₀) p(α) p(β)/V, with e²/4πε₀ = 14.400 eV Å and V = 941.75 Å³, times 521.47² to put it in cm⁻². With ε∞, from the permittivity's run, in the last row:

| cm⁻¹ | S xx | yy | zz | yz | xz | xy |
| --- | --- | --- | --- | --- | --- | --- |
| 21.2 | 0 | 0 | 0 | 0 | 0 | 0 |
| 22.3 | 2 | 0 | 1 | 0 | -2 | 0 |
| 25.3 | 0 | 0 | 0 | 0 | 0 | 0 |
| 25.3 | 27 | 0 | 0 | 0 | 0 | 2 |
| 28.4 | 14 | 1 | 1 | 1 | 3 | 5 |
| 31.9 | 0 | 0 | 0 | 0 | 0 | 0 |
| 37.4 | 11 | 1 | 4 | 2 | 6 | 3 |
| 39.1 | 9 | 3 | 0 | -1 | -1 | 5 |
| 39.4 | 865 | 273 | 31 | -92 | -163 | 486 |
| 39.4 | 18 | 5 | 1 | -2 | -4 | 10 |
| 41.2 | 920 | 4 | 265 | -34 | -494 | 64 |
| 41.9 | 2 | 0 | 1 | 0 | -1 | 0 |
| 43.3 | 575 | 23 | 70 | -40 | -201 | 115 |
| 44.6 | 0 | 0 | 0 | 0 | 0 | 0 |
| 45.3 | 203 | 0 | 5 | 1 | -31 | -9 |
| 54.0 | 22504 | 320 | 1447 | -681 | -5707 | 2684 |
| 57.0 | 0 | 0 | 0 | 0 | 0 | 0 |
| 59.6 | 3 | 13 | 1 | 3 | 2 | 6 |
| 59.7 | 56 | 244 | 12 | 55 | 26 | 117 |
| 59.9 | 0 | 0 | 0 | 0 | 0 | 0 |
| 63.4 | 0 | 0 | 0 | 0 | 0 | 0 |
| 63.7 | 1608 | 1 | 562 | -20 | 951 | -34 |
| 65.3 | 3410 | 477 | 141 | -259 | 693 | -1276 |
| 67.6 | 953 | 20 | 57 | 34 | 234 | 140 |
| 67.7 | 1194 | 26 | 72 | 43 | 294 | 177 |
| 69.0 | 0 | 0 | 0 | 0 | 0 | 0 |
| 70.6 | 178 | 16 | 7 | 10 | 34 | 54 |
| 71.2 | 1036 | 3 | 1 | -2 | -39 | 58 |
| 71.5 | 0 | 0 | 0 | 0 | 0 | 0 |
| 72.0 | 0 | 0 | 0 | 0 | 0 | 0 |
| 72.6 | 827 | 12 | 61 | 27 | -224 | -98 |
| 73.7 | 10093 | 9 | 137 | 34 | -1175 | -296 |
| 76.5 | 427 | 1267 | 372 | 687 | 399 | 736 |
| 77.0 | 1 | 0 | 0 | 0 | 0 | 0 |
| 79.5 | 0 | 0 | 0 | 0 | 0 | 0 |
| 80.1 | 142 | 302 | 27 | 90 | -62 | -208 |
| 81.4 | 294 | 29 | 1 | -5 | -15 | 93 |
| 81.4 | 5 | 0 | 0 | 0 | 0 | 1 |
| 83.9 | 0 | 0 | 0 | 0 | 0 | 0 |
| 84.1 | 42 | 1 | 69 | 10 | -54 | -8 |
| 85.6 | 149 | 26 | 19 | 22 | 53 | 63 |
| 85.8 | 2 | 40 | 37 | -38 | -9 | 9 |
| 86.0 | 0 | 0 | 0 | 0 | 0 | 0 |
| 89.1 | 8 | 41 | 63 | -51 | 22 | -18 |
| 94.8 | 143 | 1 | 153 | -15 | 148 | -14 |
| 97.5 | 506 | 30 | 70 | -46 | 188 | -122 |
| 97.6 | 46 | 2 | 8 | -4 | 19 | -11 |
| 98.6 | 130 | 63 | 1 | -9 | 13 | -90 |
| 102.8 | 71 | 0 | 217 | 3 | 124 | 2 |
| 105.3 | 0 | 0 | 0 | 0 | 0 | 0 |
| 109.6 | 0 | 1 | 0 | 0 | 0 | 0 |
| 110.0 | 1 | 565 | 89 | 224 | -9 | -23 |
| 111.4 | 0 | 3643 | 1081 | 1985 | 1 | 2 |
| 116.4 | 1 | 0 | 46 | 1 | -7 | 0 |
| 118.7 | 0 | 0 | 0 | 0 | 0 | 0 |
| 119.7 | 258 | 35 | 81 | -53 | -144 | 95 |
| 122.6 | 8572 | 12 | 262 | -56 | -1498 | 320 |
| 123.2 | 0 | 0 | 0 | 0 | 0 | 0 |
| 125.1 | 0 | 0 | 0 | 0 | 0 | 0 |
| 127.6 | 2510 | 56 | 24 | -36 | 243 | -376 |
| 129.2 | 3215 | 542 | 13 | -84 | -205 | 1321 |
| 141.6 | 0 | 0 | 4 | -1 | 1 | 0 |
| 141.6 | 6 | 80 | 736 | -242 | 69 | -23 |
| 141.9 | 0 | 0 | 3 | -1 | 0 | 0 |
| 144.5 | 514 | 0 | 69 | 0 | 188 | 0 |
| 147.3 | 0 | 0 | 0 | 0 | 0 | 0 |
| 152.8 | 15 | 4204 | 882 | 1925 | -116 | -253 |
| 154.3 | 5 | 0 | 2 | -1 | 3 | -1 |
| 155.0 | 5258 | 1470 | 1342 | -1405 | 2657 | -2781 |
| 156.6 | 8 | 3 | 2 | -2 | 3 | -4 |
| 159.0 | 1166 | 948 | 2052 | 1395 | 1547 | 1051 |
| 160.5 | 381 | 4081 | 504 | 1435 | -438 | -1247 |
| 163.8 | 1648 | 2 | 744 | 34 | 1107 | 51 |
| 175.8 | 0 | 0 | 0 | 0 | 0 | 0 |
| 182.2 | 13 | 4 | 39 | 12 | -22 | -7 |
| 190.4 | 0 | 0 | 0 | 0 | 0 | 0 |
| 198.5 | 7492 | 955 | 1964 | -1370 | -3836 | 2675 |
| 205.9 | 2 | 175 | 367 | -253 | -29 | 20 |
| 210.7 | 0 | 0 | 1 | 0 | 0 | 0 |
| 213.5 | 84 | 189 | 1563 | -543 | -362 | 126 |
| 215.4 | 2065 | 3141 | 10632 | -5779 | -4686 | 2547 |
| 226.4 | 28883 | 69 | 164 | -106 | -2177 | 1408 |
| 226.8 | 138 | 10 | 151 | -39 | -144 | 37 |
| 227.3 | 0 | 0 | 0 | 0 | 0 | 0 |
| 228.0 | 11 | 57 | 1 | 7 | -3 | -25 |
| 243.7 | 6 | 1 | 1 | -1 | -2 | 2 |
| 253.0 | 20211 | 1035 | 5306 | -2344 | -10356 | 4574 |
| 267.8 | 193873 | 10170 | 34939 | -18851 | -82303 | 44405 |
| 269.3 | 1228 | 65 | 217 | -119 | -517 | 283 |
| 276.6 | 43 | 4 | 7 | -5 | -17 | 13 |
| 281.3 | 7 | 109 | 10 | -32 | -8 | 27 |
| 287.4 | 9 | 0 | 1 | -1 | -3 | 2 |
| 289.4 | 0 | 0 | 0 | 0 | 0 | 0 |
| 290.8 | 1 | 415 | 245 | 319 | 15 | 20 |
| 292.0 | 4 | 1 | 0 | 1 | 1 | 2 |
| 294.7 | 27 | 3 | 14 | 7 | 20 | 9 |
| 298.5 | 1 | 1 | 1 | 1 | 1 | 1 |
| 299.5 | 430 | 357 | 773 | 525 | 577 | 392 |
| 302.2 | 78 | 1144 | 279 | 564 | -147 | -298 |
| 310.1 | 0 | 0 | 1 | 0 | 0 | 0 |
| 312.5 | 6 | 230 | 3038 | 835 | -133 | -37 |
| 318.5 | 131 | 89 | 12 | -32 | 39 | -108 |
| 319.2 | 0 | 0 | 0 | 0 | 0 | 0 |
| 321.4 | 1 | 0 | 3 | 0 | 2 | 0 |
| 324.2 | 991 | 140 | 1074 | 388 | 1031 | 373 |
| 340.5 | 71358 | 29973 | 78614 | -48542 | 74898 | -46247 |
| 343.8 | 7557 | 1566 | 3192 | -2235 | 4912 | -3440 |
| 343.9 | 1246 | 281 | 542 | -390 | 821 | -592 |
| 345.2 | 2 | 0 | 2 | 0 | 2 | 0 |
| 352.0 | 0 | 7 | 2 | 4 | 1 | 1 |
| 355.9 | 3595 | 31733 | 13400 | 20621 | 6941 | 10681 |
| 356.5 | 7 | 3 | 0 | 1 | -2 | -5 |
| 356.9 | 749 | 225107 | 57706 | 113973 | -6574 | -12984 |
| 357.7 | 2723 | 28446 | 17662 | 22414 | 6935 | 8801 |
| 366.4 | 1 | 0 | 0 | 0 | 0 | 0 |
| 370.8 | 2 | 0 | 0 | 0 | 0 | 0 |
| 374.0 | 2295 | 4391 | 367 | 1269 | 917 | 3174 |
| 376.1 | 98635 | 126 | 10977 | -1175 | -32904 | 3523 |
| 380.3 | 1 | 0 | 0 | 0 | 1 | 0 |
| 381.2 | 26753 | 4001 | 629 | -1586 | -4102 | 10346 |
| 385.9 | 1 | 0 | 0 | 0 | -1 | 0 |
| 393.6 | 16424 | 8766 | 15856 | -11790 | 16138 | -11999 |
| 397.8 | 17 | 4 | 16 | -8 | 16 | -8 |
| 398.2 | 2352 | 754 | 1273 | -980 | 1730 | -1331 |
| 402.8 | 0 | 0 | 0 | 0 | 0 | 0 |
| 403.4 | 5443 | 355 | 5173 | -1355 | 5306 | -1390 |
| 407.1 | 9 | 0 | 13 | -1 | 11 | -1 |
| 412.0 | 665 | 3353 | 4289 | 3792 | 1689 | 1493 |
| 414.6 | 0 | 8 | 7 | 8 | 1 | 2 |
| 418.1 | 1 | 1024 | 317 | 570 | -16 | -29 |
| 419.4 | 9 | 1486 | 266 | 628 | -49 | -117 |
| 419.8 | 98 | 11374 | 1839 | 4573 | -425 | -1058 |
| 423.4 | 0 | 0 | 0 | 0 | 0 | 0 |
| 450.0 | 53 | 43 | 45 | 44 | -49 | -48 |
| 451.9 | 15 | 5 | 1 | -2 | 3 | -8 |
| 452.8 | 0 | 0 | 0 | 0 | 0 | 0 |
| 454.3 | 0 | 0 | 0 | 0 | 0 | 0 |
| 458.9 | 0 | 0 | 0 | 0 | 0 | 0 |
| 473.8 | 147 | 15 | 307 | 68 | 212 | 47 |
| 478.3 | 0 | 0 | 0 | 0 | 0 | 0 |
| 506.0 | 0 | 0 | 0 | 0 | 0 | 0 |
| 510.3 | 3 | 121086 | 30803 | 61072 | 301 | 596 |
| 523.1 | 384 | 5624 | 5980 | 5799 | -1515 | -1469 |
| 537.6 | 0 | 4 | 1 | 2 | 0 | -1 |
| 539.5 | 77 | 17529 | 5099 | 9454 | -627 | -1162 |
| 541.4 | 0 | 15 | 4 | 7 | 0 | 0 |
| 558.4 | 10572 | 1183 | 6373 | -2746 | -8209 | 3537 |
| 572.0 | 35 | 6 | 7 | -7 | -16 | 14 |
| 573.0 | 25725 | 5552 | 4548 | -5025 | -10817 | 11951 |
| 577.4 | 2166 | 3237 | 3665 | 3444 | -2818 | -2648 |
| 579.0 | 13 | 8 | 15 | 11 | -14 | -11 |
| 583.7 | 3702 | 485 | 491 | -488 | -1348 | 1340 |
| 584.2 | 2 | 0 | 0 | 0 | -1 | 1 |
| ε∞ | 5.648 | 5.278 | 4.801 | 0.350 | 0.119 | -0.060 |

Each line is a damped oscillator, which adds S/(ω₀² − ω² − iγω) to ε∞. A harmonic calculation gives no γ, so for drawing and tabulating the curves it is set to 3 cm⁻¹ plus 2% of ω₀, which is a setting and not a result. The peaks' heights rest on that, and their areas don't. With the complex index N = √ε, the reflectivity at normal incidence is |(N − 1)/(N + 1)|² and the absorption coefficient is 4πω Im N, with ω in cm⁻¹. Where a line is strong enough for its longitudinal frequency to lie well above it compared with the damping, the real part of the permittivity along its polarisation is negative over much of the range between the two, so light of that polarisation is strongly reflected there (a reststrahlen band), with a peak reflectivity that depends on the assumed damping. The permittivity has off-diagonal entries, which mix the polarisations, so these curves from its diagonal are approximate.

| cm⁻¹ | ε xx (real, imaginary) | ε yy (real, imaginary) | ε zz (real, imaginary) | Reflectivity along x, y, z (%) | Mean absorption (cm⁻¹) |
| --- | --- | --- | --- | --- | --- |
| 8 | 26.55, 0.16 | 10.53, 0.01 | 9.15, 0.02 | 45.6 28.0 25.3 | 0.688 |
| 16 | 27.56, 0.38 | 10.60, 0.03 | 9.25, 0.04 | 46.2 28.1 25.5 | 3.18 |
| 24 | 29.69, 0.97 | 10.76, 0.07 | 9.43, 0.08 | 47.6 28.4 25.9 | 11.3 |
| 32 | 33.72, 1.83 | 11.11, 0.18 | 9.85, 0.18 | 49.9 29.0 26.7 | 28.6 |
| 40 | 39.00, 13.18 | 10.35, 1.84 | 10.67, 1.73 | 53.8 28.1 28.6 | 266 |
| 48 | 50.16, 12.96 | 10.91, 0.38 | 10.43, 0.97 | 57.4 28.7 27.9 | 224 |
| 56 | -25.86, 53.58 | 10.61, 1.20 | 5.93, 3.59 | 76.1 28.3 22.0 | 1742 |
| 64 | 11.65, 23.11 | 11.09, 1.77 | 7.53, 2.89 | 51.3 29.3 23.8 | 925 |
| 72 | 11.44, 29.63 | 11.18, 1.23 | 7.73, 1.09 | 55.8 29.3 22.5 | 1076 |
| 80 | -6.73, 6.69 | 8.49, 2.14 | 7.24, 0.69 | 63.4 24.8 21.1 | 1120 |
| 88 | 2.02, 2.16 | 9.53, 0.56 | 7.85, 0.48 | 11.3 26.1 22.5 | 317 |
| 96 | 6.81, 2.31 | 10.56, 0.49 | 8.19, 0.63 | 21.5 28.1 23.3 | 250 |
| 104 | 8.83, 1.29 | 11.93, 1.02 | 8.46, 0.73 | 25.0 30.5 24.0 | 213 |
| 112 | 12.52, 1.58 | 8.08, 6.68 | 7.78, 2.05 | 31.5 30.7 23.3 | 790 |
| 120 | 18.14, 8.41 | 8.43, 0.87 | 8.05, 0.66 | 41.2 23.9 23.0 | 618 |
| 128 | 6.37, 10.33 | 9.71, 1.10 | 8.30, 0.37 | 36.7 26.6 23.5 | 1040 |
| 136 | 6.71, 2.04 | 10.15, 0.55 | 9.07, 0.45 | 20.9 27.3 25.2 | 313 |
| 144 | 10.26, 1.84 | 11.57, 0.98 | 8.98, 1.05 | 28.0 29.9 25.2 | 365 |
| 152 | 13.36, 3.81 | 12.73, 5.82 | 10.18, 2.26 | 33.7 34.5 28.1 | 1060 |
| 160 | 8.95, 4.11 | 7.40, 6.09 | 7.28, 3.34 | 27.8 29.0 23.9 | 1555 |
| 168 | 9.64, 1.54 | 6.70, 1.07 | 7.14, 0.82 | 26.7 20.0 20.9 | 426 |
| 176 | 11.92, 0.86 | 8.15, 0.44 | 8.22, 0.39 | 30.4 23.2 23.3 | 197 |
| 184 | 13.84, 0.96 | 8.96, 0.32 | 8.98, 0.41 | 33.3 24.9 25.0 | 193 |
| 192 | 16.36, 1.96 | 9.67, 0.42 | 9.95, 0.70 | 36.6 26.4 27.0 | 338 |
| 200 | 13.81, 5.48 | 9.69, 0.91 | 9.80, 1.86 | 35.4 26.5 27.1 | 976 |
| 208 | 16.49, 2.24 | 10.36, 0.79 | 11.39, 2.19 | 36.9 27.7 30.0 | 628 |
| 216 | 19.97, 4.32 | 9.60, 2.27 | 7.32, 7.59 | 40.9 27.0 31.8 | 1913 |
| 224 | 24.07, 13.65 | 9.67, 0.61 | 6.77, 1.60 | 47.6 26.4 20.6 | 1637 |
| 232 | 11.48, 7.04 | 10.36, 0.40 | 8.44, 0.85 | 34.4 27.7 24.0 | 1171 |
| 240 | 19.21, 4.23 | 11.06, 0.41 | 9.97, 0.90 | 40.2 28.9 27.1 | 688 |
| 248 | 27.97, 8.39 | 11.87, 0.67 | 11.92, 1.97 | 47.7 30.3 30.8 | 1211 |
| 256 | 29.35, 16.56 | 12.36, 1.13 | 11.63, 3.67 | 51.1 31.2 31.3 | 2323 |
| 264 | 47.61, 49.75 | 13.79, 2.92 | 15.35, 9.26 | 64.1 33.8 39.8 | 5293 |
| 272 | -37.39, 43.79 | 9.88, 2.68 | 0.49, 8.16 | 80.4 27.8 37.6 | 10567 |
| 280 | -19.24, 9.73 | 11.50, 1.03 | 4.24, 2.08 | 82.6 29.8 15.0 | 6051 |
| 288 | -8.78, 4.16 | 12.84, 0.94 | 6.71, 1.24 | 77.4 31.8 20.1 | 4114 |
| 296 | -3.10, 2.61 | 14.04, 1.12 | 8.40, 1.23 | 57.2 33.6 24.0 | 2792 |
| 304 | 0.56, 2.01 | 15.03, 1.47 | 9.73, 1.44 | 14.6 34.9 26.8 | 1649 |
| 312 | 3.80, 1.89 | 16.87, 1.56 | 11.20, 2.38 | 13.3 37.1 29.8 | 1324 |
| 320 | 7.10, 2.47 | 19.46, 2.19 | 13.12, 2.48 | 22.3 39.9 32.7 | 1401 |
| 328 | 11.11, 4.26 | 23.50, 3.78 | 16.95, 4.48 | 31.1 43.7 38.1 | 2139 |
| 336 | 16.60, 13.63 | 29.86, 9.64 | 22.70, 14.92 | 44.1 49.1 47.6 | 5527 |
| 344 | -3.52, 18.02 | 29.89, 17.19 | 2.39, 20.03 | 56.1 51.5 51.8 | 11246 |
| 352 | 0.38, 6.74 | 43.32, 42.87 | 8.95, 16.92 | 34.5 62.2 45.8 | 10336 |
| 360 | 4.87, 6.08 | -29.26, 58.04 | -10.32, 19.87 | 27.2 77.3 65.3 | 18274 |
| 368 | 12.06, 10.07 | -22.94, 14.72 | -6.45, 6.19 | 38.3 81.2 63.3 | 14081 |
| 376 | 3.57, 29.99 | -12.82, 7.19 | -3.11, 5.49 | 58.3 78.0 48.6 | 15006 |
| 384 | -12.76, 14.55 | -7.78, 4.50 | -1.54, 3.27 | 69.7 73.1 38.7 | 13683 |
| 392 | -8.10, 8.20 | -4.38, 4.20 | 0.08, 4.95 | 65.4 58.7 30.5 | 11460 |
| 400 | -7.64, 4.97 | -3.34, 2.76 | -1.48, 3.56 | 71.0 58.2 38.0 | 10865 |
| 408 | -6.01, 2.60 | -0.94, 2.36 | -0.95, 2.43 | 75.8 32.9 32.9 | 8820 |
| 416 | -4.06, 1.36 | 0.06, 3.46 | -0.57, 1.79 | 77.6 25.4 28.0 | 7759 |
| 424 | -2.62, 0.85 | -1.40, 2.65 | -0.04, 1.00 | 75.7 38.2 18.3 | 6828 |
| 432 | -1.55, 0.60 | -0.06, 1.16 | 0.79, 0.55 | 69.6 18.5 2.4 | 4235 |
| 440 | -0.73, 0.47 | 1.17, 0.78 | 1.44, 0.40 | 56.4 2.9 1.4 | 2587 |
| 448 | -0.08, 0.39 | 2.14, 0.66 | 1.95, 0.33 | 27.8 4.5 3.0 | 1561 |
| 456 | 0.45, 0.32 | 3.00, 0.63 | 2.39, 0.30 | 4.7 7.7 4.8 | 966 |
| 464 | 0.91, 0.28 | 3.85, 0.66 | 2.80, 0.30 | 0.6 10.9 6.5 | 783 |
| 472 | 1.30, 0.26 | 4.77, 0.79 | 3.19, 0.35 | 0.8 14.2 8.1 | 778 |
| 480 | 1.64, 0.23 | 5.88, 1.07 | 3.58, 0.40 | 1.7 17.8 9.7 | 830 |
| 488 | 1.97, 0.21 | 7.38, 1.70 | 4.11, 0.54 | 2.9 22.1 11.8 | 1055 |
| 496 | 2.27, 0.20 | 9.68, 3.43 | 4.84, 0.99 | 4.2 28.2 14.7 | 1725 |
| 504 | 2.56, 0.20 | 12.17, 9.76 | 5.64, 2.63 | 5.4 38.0 19.4 | 4034 |
| 512 | 2.84, 0.21 | -0.78, 17.30 | 2.54, 4.65 | 6.6 52.2 22.8 | 9108 |
| 520 | 3.12, 0.26 | -4.41, 6.72 | 1.68, 2.33 | 7.8 54.1 12.4 | 7278 |
| 528 | 3.38, 0.29 | -2.14, 3.46 | 1.83, 1.42 | 8.8 44.2 7.0 | 5160 |
| 536 | 3.74, 0.36 | -0.45, 3.29 | 2.43, 1.17 | 10.2 28.7 7.2 | 4116 |
| 544 | 4.19, 0.56 | -1.26, 2.55 | 2.39, 0.99 | 12.0 36.7 6.4 | 4290 |
| 552 | 4.71, 1.19 | -0.30, 1.28 | 2.85, 0.90 | 14.5 23.9 7.7 | 3321 |
| 560 | 4.29, 2.15 | 0.56, 1.00 | 2.68, 1.18 | 15.2 7.5 8.0 | 3282 |
| 568 | 4.27, 2.81 | 1.21, 1.10 | 2.78, 0.98 | 17.0 5.0 7.7 | 3332 |
| 576 | 1.96, 3.35 | 1.02, 1.32 | 2.48, 1.15 | 17.6 7.0 7.2 | 4596 |
| 584 | 1.43, 1.66 | 1.03, 0.74 | 2.30, 0.61 | 8.5 2.8 5.0 | 2839 |
| 592 | 1.82, 0.74 | 1.43, 0.40 | 2.55, 0.29 | 3.7 1.4 5.4 | 1306 |
| 600 | 2.29, 0.39 | 1.78, 0.27 | 2.78, 0.18 | 4.5 2.3 6.3 | 709 |
| 608 | 2.63, 0.25 | 2.06, 0.21 | 2.95, 0.13 | 5.7 3.3 7.0 | 469 |
| 616 | 2.87, 0.18 | 2.29, 0.17 | 3.08, 0.10 | 6.7 4.2 7.5 | 347 |
| 624 | 3.06, 0.14 | 2.48, 0.14 | 3.19, 0.08 | 7.4 5.0 8.0 | 275 |
| 632 | 3.21, 0.11 | 2.64, 0.12 | 3.29, 0.07 | 8.1 5.7 8.4 | 227 |
| 640 | 3.34, 0.09 | 2.79, 0.11 | 3.37, 0.06 | 8.6 6.3 8.7 | 193 |
| 648 | 3.46, 0.08 | 2.92, 0.09 | 3.44, 0.05 | 9.0 6.8 9.0 | 168 |
| 656 | 3.56, 0.07 | 3.03, 0.08 | 3.50, 0.04 | 9.4 7.3 9.2 | 148 |
| 664 | 3.65, 0.06 | 3.14, 0.08 | 3.56, 0.04 | 9.8 7.7 9.4 | 132 |
| 672 | 3.73, 0.05 | 3.23, 0.07 | 3.61, 0.04 | 10.1 8.1 9.6 | 120 |
| 680 | 3.80, 0.05 | 3.32, 0.06 | 3.66, 0.03 | 10.4 8.5 9.8 | 109 |
| 688 | 3.87, 0.04 | 3.40, 0.06 | 3.71, 0.03 | 10.6 8.8 10.0 | 100 |

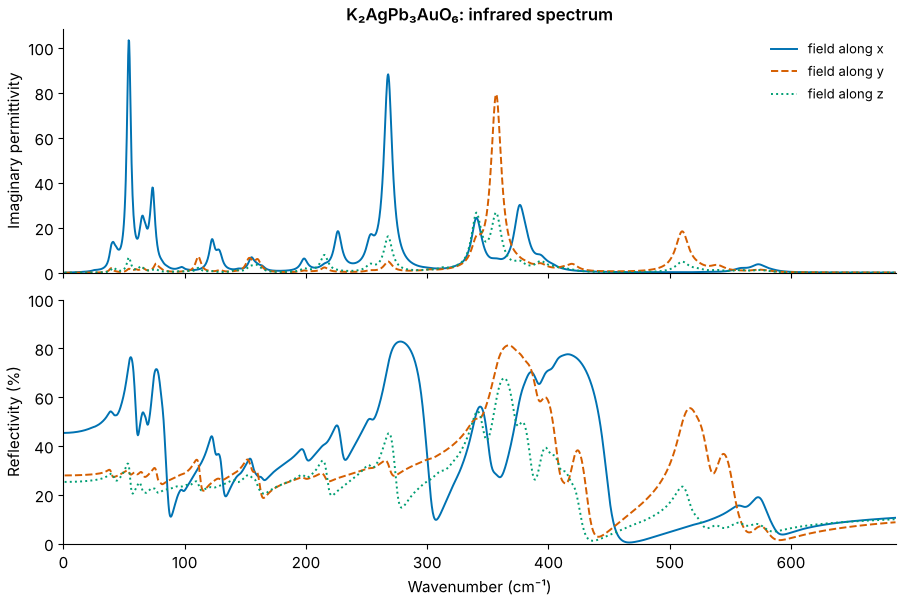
The imaginary permittivity (top) and the reflectivity at normal incidence (bottom) of ordering F3-38 (P1), for light polarised along each Cartesian axis. Each line has an assumed width of 3 cm⁻¹ plus 2% of its frequency.

Without damping, the widest bands of negative permittivity are 270–299 cm⁻¹ along x; 357–373 cm⁻¹ along y and z.

#### Error bars

The whole strength is 6976 ± 44 km/mol per formula unit. Worked out again, it changes by 43.8 with the Born charges raised by the program's estimate of their error.

The error bars are numerical, and rounded up. They leave out the functional's own error, which is usually the larger, and all effects of temperature.

### The polymorph's average

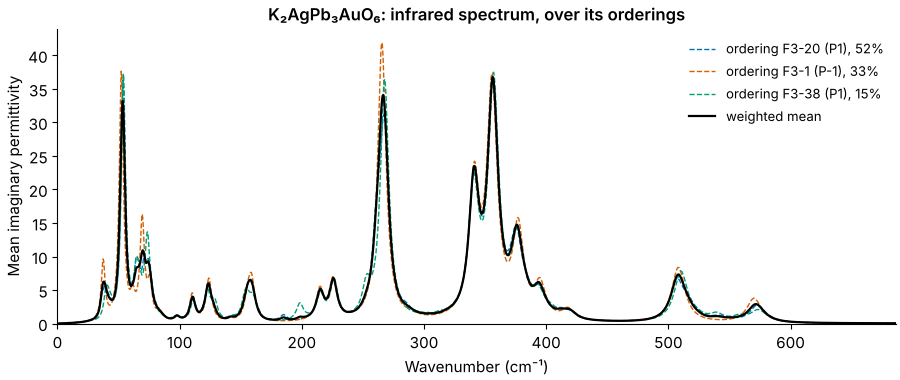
The infrared spectrum of each ordering that was calculated, with the share of the polymorph that it stands for at 300 K, and their mean, weighted by those shares alone. Real disorder would also widen the lines.

### Limits

Widths are assumed. Overtones, combinations, free carriers and the shifts that a powder's grains cause are left out.

## Raman spectrum: polymorph F3 of K2AgPb3AuO6

Polymorph F3 of K2AgPb3AuO6 has several orderings, and each that is calculated stands for those nearest to it. At 300 K, ordering F3-20 (P1) stands for 52%, ordering F3-1 (P-1) stands for 33% and ordering F3-38 (P1) stands for 15% of the polymorph.

### Ordering F3-20 (P1)

#### The Raman tensors

A vibration scatters light if it changes the polarisability. The modes are from r²SCAN+rVV10. Third-order perturbation theory in r²SCAN, in our DFT code, gives how a shift of each atom changes the cell's polarisability. It also gives an estimate of its own error.

It returned these slopes of the polarisability in Å², for a shift of each atom along each axis, and 0.28 Å² as its estimate of any one's error. They were then made to sum to zero over the atoms, and averaged over the symmetry.

| Atom | Shift | xx | yy | zz | yz | xz | xy |
| --- | --- | --- | --- | --- | --- | --- | --- |
| O1 | x | -3.6887 | -3.5608 | 1.7977 | 1.8189 | 0.5794 | -0.0117 |
| O1 | y | -1.7635 | -1.6570 | -2.4515 | -3.0100 | 0.7679 | -0.8066 |
| O1 | z | -6.5170 | -10.0305 | -10.8830 | -4.7921 | 0.6551 | 1.5761 |
| O2 | x | 3.8972 | 3.8379 | -1.5799 | -1.7902 | -0.5900 | 0.0805 |
| O2 | y | 2.0765 | 1.9931 | 2.7746 | 3.2480 | -0.8360 | 0.7737 |
| O2 | z | 6.5597 | 10.3133 | 11.4212 | 5.1533 | -0.5981 | -1.4679 |
| O3 | x | -2.4104 | 0.0891 | -3.7418 | -2.3483 | 0.9923 | -0.5084 |
| O3 | y | 7.1608 | 12.3154 | 6.8003 | 1.4417 | 0.9029 | -1.4802 |
| O3 | z | -2.8086 | -5.1614 | -4.8470 | -0.6210 | -1.2409 | -0.1199 |
| O4 | x | 0.3020 | -0.5988 | 3.3528 | 3.0065 | -0.5662 | 0.2238 |
| O4 | y | -6.9293 | -12.7443 | -7.9426 | -2.2365 | -0.8480 | 1.5989 |
| O4 | z | 3.9114 | 5.3640 | 5.1507 | 0.3556 | 1.3219 | 0.2953 |
| O5 | x | -5.4187 | 6.7280 | 2.7976 | 3.2352 | 2.5971 | -1.5389 |
| O5 | y | 2.4623 | 4.5929 | 0.9984 | -0.2868 | 1.4605 | 1.4072 |
| O5 | z | -3.8021 | -5.7573 | -6.2488 | -2.3772 | 0.2686 | 1.2013 |
| O6 | x | 5.0795 | -7.9450 | -4.1879 | -4.1083 | -2.4011 | 1.4732 |
| O6 | y | -3.1616 | -5.2982 | -2.1686 | -0.2921 | -1.7455 | -1.5932 |
| O6 | z | 3.5340 | 5.6313 | 5.6909 | 2.0534 | -0.3762 | -1.3535 |
| O7 | x | -3.9568 | -4.2068 | 1.1267 | 1.5773 | 0.4604 | -0.1719 |
| O7 | y | -1.9534 | -1.7892 | -2.4795 | -3.2223 | 0.6838 | -0.7080 |
| O7 | z | -6.1711 | -10.1992 | -10.0776 | -4.9222 | 0.6164 | 1.4116 |
| O8 | x | 2.0950 | 5.1224 | -2.8301 | -1.9222 | -0.3541 | -0.1439 |
| O8 | y | 0.4625 | 2.9700 | 2.2920 | 3.6553 | -0.5075 | 0.9298 |
| O8 | z | 6.7472 | 14.3822 | 12.2634 | 5.1542 | -0.2046 | -1.3206 |
| O9 | x | -0.5924 | 0.6774 | -3.4769 | -3.0945 | 0.5898 | -0.2585 |
| O9 | y | 6.9939 | 12.8101 | 7.9358 | 2.0970 | 0.8392 | -1.6036 |
| O9 | z | -3.8026 | -5.3580 | -4.8111 | -0.2437 | -1.3775 | -0.3061 |
| O10 | x | 3.9154 | -1.3502 | 4.3207 | 2.1945 | -0.5836 | 0.3547 |
| O10 | y | -6.0279 | -18.6697 | -5.6138 | -2.7548 | -0.2622 | -1.0674 |
| O10 | z | 1.9898 | 4.2870 | 4.9447 | 0.5030 | 1.2028 | 0.4170 |
| O11 | x | -4.9711 | 7.8535 | 4.2561 | 4.1171 | 2.3799 | -1.4520 |
| O11 | y | 3.2384 | 5.3957 | 1.9204 | 0.3067 | 1.5434 | 1.5734 |
| O11 | z | -3.4422 | -5.6388 | -5.1995 | -1.9474 | 0.3408 | 1.3301 |
| O12 | x | 5.0996 | -10.7570 | -3.6589 | -3.8744 | -2.7196 | 1.6185 |
| O12 | y | -2.0354 | -4.8956 | -1.0507 | 0.3290 | -1.2612 | -1.7753 |
| O12 | z | 4.1187 | 7.8971 | 6.9247 | 2.7385 | -0.0342 | -1.1908 |
| O13 | x | -0.7763 | -5.7160 | 1.8109 | 0.5497 | 0.6421 | -0.4568 |
| O13 | y | -1.0171 | -2.2230 | -1.4024 | -1.8575 | -0.4653 | -1.1445 |
| O13 | z | -7.9440 | -13.4382 | -11.3455 | -3.2270 | -1.9832 | 0.5548 |
| O14 | x | 0.5499 | 5.3042 | -2.0939 | -0.7327 | -0.6139 | 0.3938 |
| O14 | y | 0.6544 | 1.9863 | 1.1180 | 1.6349 | 0.4975 | 1.1854 |
| O14 | z | 7.7932 | 13.0658 | 10.7751 | 2.8604 | 1.8206 | -0.6784 |
| O15 | x | -2.4490 | 1.9222 | -4.1363 | -2.6306 | 0.1809 | -0.3849 |
| O15 | y | 6.1479 | 17.4569 | 5.2143 | 2.3840 | 0.0332 | 1.0794 |
| O15 | z | -2.9639 | -4.8827 | -4.6391 | 0.2729 | -1.6887 | -0.5692 |
| O16 | x | 3.9565 | -1.4852 | 3.8720 | 1.9832 | -0.4012 | 0.4608 |
| O16 | y | -6.4255 | -16.6382 | -4.5601 | -1.7579 | -0.1253 | -1.3103 |
| O16 | z | 2.0303 | 4.4869 | 4.1052 | 0.1680 | 1.4485 | 0.5323 |
| O17 | x | -4.3889 | 11.1074 | 4.6780 | 4.3394 | 2.3314 | -1.0495 |
| O17 | y | 1.4674 | 5.3014 | 1.9651 | 0.2992 | 1.1097 | 2.2644 |
| O17 | z | -4.6168 | -7.2577 | -5.0313 | -1.4078 | -0.2081 | 1.4987 |
| O18 | x | 4.6626 | -9.7217 | -3.2211 | -3.3480 | -2.5361 | 1.1485 |
| O18 | y | -1.3380 | -4.5354 | -0.8242 | 0.3154 | -0.9108 | -2.1179 |
| O18 | z | 4.4863 | 7.2488 | 5.5808 | 1.7682 | 0.2562 | -1.3023 |
| O19 | x | -0.8949 | -5.3275 | 2.1479 | 1.0033 | 0.9069 | -0.2514 |
| O19 | y | -0.2470 | -1.8572 | -0.8658 | -1.7119 | -0.5325 | -1.2037 |
| O19 | z | -7.4314 | -12.7400 | -11.5240 | -3.1524 | -1.9881 | 0.7299 |
| O20 | x | 2.7428 | 4.3722 | -0.6228 | -0.6672 | -1.0353 | 0.7354 |
| O20 | y | 2.5200 | 0.4041 | 1.3942 | 1.2780 | 0.2128 | 1.1171 |
| O20 | z | 7.4930 | 8.8868 | 10.1646 | 3.0546 | 1.6445 | -0.7484 |
| O21 | x | -3.8240 | 1.4021 | -4.0360 | -1.9815 | 0.4010 | -0.4091 |
| O21 | y | 6.4787 | 16.6173 | 4.5146 | 1.8146 | 0.1156 | 1.3532 |
| O21 | z | -2.0534 | -4.4759 | -4.4683 | -0.2702 | -1.5381 | -0.5543 |
| O22 | x | 0.7878 | -0.5906 | 3.3816 | 2.7547 | -0.6285 | 0.4090 |
| O22 | y | -6.7614 | -11.0073 | -6.2664 | -1.2264 | -0.8353 | 1.3901 |
| O22 | z | 3.7275 | 5.5717 | 4.2044 | -0.1007 | 1.7351 | 0.4843 |
| O23 | x | -4.8187 | 9.7351 | 3.1364 | 3.3305 | 2.5369 | -1.2095 |
| O23 | y | 0.9939 | 4.4821 | 0.9944 | -0.2628 | 1.0555 | 2.0966 |
| O23 | z | -4.6577 | -7.2104 | -6.1232 | -1.8593 | -0.2944 | 1.2943 |
| O24 | x | 4.8365 | -6.9475 | -3.7269 | -3.6435 | -2.2292 | 1.0498 |
| O24 | y | -2.6294 | -4.9763 | -1.9462 | -0.2546 | -1.4479 | -1.7554 |
| O24 | z | 3.7907 | 5.0448 | 4.4686 | 1.1505 | -0.0175 | -1.3315 |
| K1 | x | -0.1157 | -0.0801 | -0.0144 | 0.0140 | 0.0086 | -0.0106 |
| K1 | y | 0.0068 | 0.0497 | 0.0712 | 0.0137 | 0.0088 | -0.0402 |
| K1 | z | -0.0345 | -0.1063 | 0.0362 | 0.0036 | -0.0092 | 0.0427 |
| K2 | x | 0.0506 | 0.0006 | 0.0176 | 0.0084 | 0.0155 | 0.0433 |
| K2 | y | -0.0676 | -0.0019 | 0.0696 | 0.0104 | -0.0233 | -0.0157 |
| K2 | z | -0.0661 | -0.1017 | -0.0678 | -0.0637 | 0.0288 | -0.0014 |
| K3 | x | -0.0351 | 0.0302 | -0.1275 | 0.0131 | 0.0126 | 0.1395 |
| K3 | y | -0.0128 | 0.3618 | -0.0147 | -0.0440 | 0.1036 | 0.0252 |
| K3 | z | -0.4812 | 0.0621 | -0.6922 | -0.0753 | -0.1024 | 0.0013 |
| K4 | x | 0.0485 | -0.0429 | 0.1512 | 0.0215 | -0.0290 | -0.1843 |
| K4 | y | 0.1228 | 0.5659 | -0.1064 | 0.0398 | 0.1148 | -0.0046 |
| K4 | z | -0.0589 | 0.1634 | -0.5278 | -0.1859 | -0.1316 | -0.0179 |
| K5 | x | 0.0660 | 0.0544 | 0.0542 | -0.0097 | -0.0116 | 0.0139 |
| K5 | y | 0.0220 | -0.0582 | -0.0690 | -0.0159 | -0.0166 | 0.0250 |
| K5 | z | 0.0606 | 0.1044 | -0.0137 | -0.0094 | 0.0944 | -0.0446 |
| K6 | x | -0.0374 | -0.0028 | -0.0059 | 0.0103 | -0.0250 | -0.0236 |
| K6 | y | 0.0175 | -0.0739 | -0.1124 | 0.0048 | 0.0281 | 0.0278 |
| K6 | z | 0.0484 | 0.0618 | -0.0256 | 0.0803 | 0.0458 | 0.0079 |
| K7 | x | 0.0763 | -0.0281 | 0.1288 | 0.0087 | 0.0165 | -0.1232 |
| K7 | y | -0.0511 | -0.3657 | -0.0206 | 0.0371 | -0.0797 | -0.0440 |
| K7 | z | 0.4347 | -0.0899 | 0.7046 | 0.0985 | 0.0695 | 0.0141 |
| K8 | x | -0.0765 | 0.0314 | -0.1539 | -0.0299 | 0.0226 | 0.1643 |
| K8 | y | -0.2064 | -0.6014 | 0.0370 | -0.0333 | -0.0921 | -0.0322 |
| K8 | z | -0.0092 | -0.1547 | 0.5351 | 0.1605 | 0.1061 | -0.0024 |
| Ag1 | x | -0.7099 | 0.3932 | 0.4614 | -0.5071 | 0.4177 | 0.0915 |
| Ag1 | y | 0.7234 | -0.4491 | 0.8926 | -0.2430 | -0.2159 | 0.0936 |
| Ag1 | z | 0.0433 | -0.5420 | -0.5851 | 1.1917 | -0.0866 | -0.2683 |
| Ag2 | x | -0.1258 | 0.0310 | 0.0585 | -0.0875 | -0.0169 | 0.0186 |
| Ag2 | y | 0.0375 | -0.0271 | 0.0603 | -0.0866 | -0.0723 | 0.0095 |
| Ag2 | z | 0.0502 | -0.1694 | -0.2048 | 0.1961 | 0.2150 | -0.0495 |
| Ag3 | x | -0.0309 | -0.0709 | -0.1442 | -0.0718 | 0.0863 | -0.0167 |
| Ag3 | y | 0.0250 | 0.0103 | 0.0612 | 0.1160 | 0.0125 | -0.0867 |
| Ag3 | z | 0.0747 | 0.0513 | 0.1723 | -0.0458 | 0.0190 | 0.1438 |
| Ag4 | x | 0.0869 | -0.6684 | -1.2439 | -0.0323 | -0.2845 | 0.1127 |
| Ag4 | y | -0.2086 | 0.8326 | -1.0670 | 0.4739 | 0.0059 | 0.1248 |
| Ag4 | z | 0.2892 | 0.4256 | 1.3777 | -0.8570 | -0.3585 | -0.2455 |
| Au1 | x | 0.0346 | 0.0333 | 0.0636 | 0.1060 | -0.0749 | 0.0213 |
| Au1 | y | -0.0362 | -0.0091 | -0.1136 | -0.1101 | 0.0261 | 0.0525 |
| Au1 | z | -0.0958 | -0.1109 | -0.2541 | 0.0092 | 0.0092 | -0.1668 |
| Au2 | x | -0.2336 | 0.9483 | 1.4997 | 0.1130 | 0.3831 | -0.1576 |
| Au2 | y | 0.3117 | -0.7475 | 1.0913 | -0.8318 | 0.1404 | -0.2232 |
| Au2 | z | -0.4447 | -0.7529 | -1.8663 | 1.0004 | 0.2350 | 0.3532 |
| Au3 | x | 0.6967 | -0.4825 | -0.4051 | 0.4723 | -0.4544 | 0.0149 |
| Au3 | y | -0.9609 | 0.2820 | -1.2926 | 0.5204 | 0.1719 | 0.0210 |
| Au3 | z | 0.3274 | 0.9949 | 1.4160 | -1.4893 | 0.2768 | 0.0839 |
| Au4 | x | 0.0592 | 0.0285 | 0.0981 | 0.0753 | 0.0961 | -0.0342 |
| Au4 | y | -0.0353 | -0.0235 | -0.0151 | 0.0723 | 0.0327 | 0.0153 |
| Au4 | z | 0.0245 | 0.1912 | 0.1218 | -0.1571 | -0.1583 | 0.0040 |
| Pb1 | x | -2.7939 | -7.2436 | 6.0953 | 4.3198 | 6.4749 | 7.6514 |
| Pb1 | y | 20.3745 | 19.0349 | 9.4766 | -0.3853 | 3.3428 | -2.7420 |
| Pb1 | z | 13.6743 | 2.7867 | 9.9240 | 3.2070 | 3.4506 | 0.3321 |
| Pb2 | x | 2.1962 | 7.3518 | -6.0541 | -4.2616 | -6.4437 | -7.7763 |
| Pb2 | y | -20.0507 | -18.8474 | -9.6105 | 0.1589 | -3.1079 | 2.9677 |
| Pb2 | z | -13.9540 | -3.0909 | -9.7521 | -2.9977 | -3.5915 | -0.1925 |
| Pb3 | x | 0.0059 | 0.0162 | -0.1486 | 0.0004 | 0.0591 | 0.0223 |
| Pb3 | y | 0.0640 | -0.0332 | 0.1514 | 0.0477 | 0.0290 | -0.0243 |
| Pb3 | z | -0.0179 | 0.0142 | -0.7807 | -0.2502 | 0.0515 | 0.0014 |
| Pb4 | x | 0.4870 | -7.2993 | 6.6234 | 4.6481 | 4.8939 | 9.2198 |
| Pb4 | y | 21.9653 | 14.8905 | 9.4588 | -0.3512 | 3.3774 | -3.5366 |
| Pb4 | z | 12.2297 | 3.0227 | 9.3529 | 2.8949 | 3.1496 | 0.7187 |
| Pb5 | x | 3.1514 | 7.2678 | -5.4873 | -4.1685 | -6.4259 | -7.6355 |
| Pb5 | y | -20.4837 | -19.0921 | -9.2349 | 0.4546 | -3.2267 | 2.7885 |
| Pb5 | z | -14.0385 | -2.8231 | -10.7503 | -3.4831 | -3.3262 | -0.3477 |
| Pb6 | x | 0.2907 | 0.2638 | 0.6437 | -0.2344 | 0.2592 | 0.4296 |
| Pb6 | y | 0.9982 | 0.2585 | 0.2490 | -0.4883 | 0.0289 | 0.1256 |
| Pb6 | z | 0.0526 | 0.0254 | -1.5683 | -1.5706 | 1.3063 | 0.7825 |
| Pb7 | x | 2.4654 | -5.9663 | 7.2185 | 4.7481 | 2.7717 | 9.8300 |
| Pb7 | y | 22.6632 | 16.4134 | 11.2845 | 0.5568 | 3.7368 | -3.0791 |
| Pb7 | z | 9.0004 | 3.9368 | 12.8793 | 5.0036 | 2.5116 | 0.7439 |
| Pb8 | x | -2.2376 | 5.9523 | -7.3146 | -4.7479 | -2.8654 | -9.7942 |
| Pb8 | y | -22.5195 | -15.9148 | -10.9512 | -0.4049 | -3.8846 | 2.8550 |
| Pb8 | z | -8.6798 | -3.8041 | -13.1268 | -5.1862 | -2.3690 | -0.9018 |
| Pb9 | x | -0.1122 | -0.1001 | 0.0920 | 0.0423 | -0.0439 | -0.0234 |
| Pb9 | y | -0.1275 | -0.0422 | -0.1645 | -0.0073 | 0.0390 | 0.0078 |
| Pb9 | z | -0.2366 | -0.1945 | 0.5781 | 0.2981 | 0.0911 | -0.0157 |
| Pb10 | x | -0.2967 | -6.2859 | 6.7656 | 4.5004 | 4.4214 | 8.1888 |
| Pb10 | y | 20.7216 | 20.0001 | 11.2303 | 0.7013 | 3.7440 | -2.4031 |
| Pb10 | z | 10.5793 | 3.8987 | 13.2163 | 5.2319 | 2.6363 | 0.2522 |
| Pb11 | x | -2.4036 | 6.0674 | -7.5716 | -4.8890 | -2.9808 | -9.8836 |
| Pb11 | y | -22.2626 | -16.1924 | -11.4143 | -0.6700 | -3.7911 | 3.0711 |
| Pb11 | z | -8.7805 | -3.9513 | -12.0045 | -4.7384 | -2.4348 | -0.6737 |
| Pb12 | x | -0.2415 | -0.1438 | -0.6663 | 0.1690 | -0.2220 | -0.4001 |
| Pb12 | y | -1.3979 | -0.2544 | -0.2973 | 0.5341 | 0.1232 | -0.1817 |
| Pb12 | z | 0.0375 | 0.1225 | 1.4101 | 1.4226 | -1.4894 | -0.9369 |

Summing over the atoms with a mode's eigenvector, over the roots of the masses, gives its Raman tensor, in Å²/√amu. A degenerate mode has one for each partner.

| cm⁻¹ | Symmetry | xx | yy | zz | yz | xz | xy |
| --- | --- | --- | --- | --- | --- | --- | --- |
| 21.7 | A | 0.032 | -0.035 | -0.046 | 0.002 | 0.014 | 0.007 |
| 21.8 | A | -0.069 | 0.043 | -0.035 | 0.018 | -0.038 | 0.022 |
| 24.9 | A | -0.002 | -0.003 | -0.070 | -0.014 | -0.036 | -0.010 |
| 25.4 | A | 0.055 | 0.001 | -0.031 | -0.032 | -0.032 | -0.039 |
| 28.4 | A | -0.040 | -0.002 | -0.049 | -0.014 | -0.011 | -0.015 |
| 31.9 | A | -0.009 | -0.002 | -0.011 | 0.003 | -0.004 | 0.011 |
| 36.5 | A | 0.071 | -0.016 | -0.004 | 0.016 | 0.000 | 0.021 |
| 38.9 | A | -0.076 | 0.043 | 0.091 | -0.059 | 0.024 | -0.032 |
| 39.3 | A | -0.150 | 0.067 | 0.043 | -0.035 | 0.032 | -0.053 |
| 39.4 | A | -0.010 | 0.019 | 0.042 | -0.026 | 0.019 | -0.019 |
| 40.9 | A | -0.101 | 0.061 | 0.078 | -0.053 | 0.052 | -0.046 |
| 42.6 | A | 0.010 | 0.024 | -0.024 | -0.079 | -0.003 | 0.008 |
| 42.7 | A | -0.088 | 0.093 | -0.141 | -0.051 | -0.017 | 0.016 |
| 44.5 | A | -0.084 | 0.038 | -0.058 | -0.025 | -0.042 | 0.032 |
| 45.1 | A | 0.329 | 0.029 | -0.019 | -0.095 | 0.081 | -0.031 |
| 53.8 | A | 0.013 | 0.002 | -0.052 | -0.007 | -0.028 | -0.018 |
| 56.5 | A | 0.071 | 0.033 | -0.064 | 0.003 | -0.025 | -0.026 |
| 58.2 | A | 0.082 | 0.076 | -0.168 | -0.054 | -0.041 | -0.043 |
| 59.5 | A | -0.039 | -0.347 | 0.357 | 0.237 | 0.141 | 0.205 |
| 59.9 | A | -0.027 | 1.221 | -1.214 | -0.833 | -0.377 | -0.724 |
| 62.5 | A | 0.005 | 0.077 | -0.002 | -0.052 | -0.134 | -0.030 |
| 64.4 | A | 0.024 | -0.084 | 0.073 | 0.062 | 0.078 | 0.072 |
| 65.1 | A | -0.100 | 0.030 | 0.045 | -0.034 | 0.038 | -0.011 |
| 66.7 | A | 0.110 | -0.002 | -0.057 | -0.018 | 0.049 | -0.002 |
| 68.9 | A | -0.002 | -0.012 | -0.102 | 0.003 | 0.131 | -0.049 |
| 69.3 | A | -0.002 | -0.135 | 0.125 | 0.112 | 0.102 | 0.204 |
| 70.4 | A | -0.047 | 0.019 | -0.083 | -0.004 | 0.026 | -0.116 |
| 70.9 | A | -0.073 | -0.315 | 0.317 | 0.211 | 0.332 | 0.400 |
| 71.4 | A | -0.079 | -0.185 | 0.090 | 0.088 | 0.273 | 0.119 |
| 72.0 | A | 0.091 | -0.782 | 0.803 | 0.542 | 0.455 | 1.275 |
| 73.0 | A | -0.093 | -0.642 | 0.638 | 0.407 | 0.658 | 0.933 |
| 74.4 | A | -0.061 | -0.114 | 0.176 | 0.071 | 0.166 | 0.229 |
| 76.2 | A | 0.033 | -0.061 | 0.041 | 0.031 | 0.017 | 0.129 |
| 77.1 | A | 0.116 | -0.120 | 0.002 | 0.080 | 0.053 | 0.202 |
| 79.3 | A | 0.065 | -0.118 | 0.058 | 0.123 | 0.066 | 0.189 |
| 79.6 | A | -0.096 | 0.116 | 0.032 | -0.061 | 0.044 | -0.105 |
| 80.9 | A | -0.095 | -0.048 | 0.183 | 0.073 | 0.147 | 0.198 |
| 81.9 | A | -0.008 | 0.024 | 0.009 | 0.009 | 0.002 | -0.035 |
| 84.3 | A | 0.037 | 0.047 | -0.089 | -0.064 | -0.081 | -0.119 |
| 84.8 | A | 0.093 | -0.128 | -0.058 | 0.109 | -0.014 | 0.169 |
| 85.0 | A | -0.003 | 0.008 | 0.019 | -0.018 | -0.009 | -0.012 |
| 85.6 | A | 0.009 | 0.002 | 0.011 | -0.012 | 0.014 | -0.029 |
| 87.1 | A | -0.206 | 0.060 | 0.079 | 0.079 | 0.106 | 0.042 |
| 87.8 | A | 0.050 | -0.052 | -0.111 | -0.021 | -0.044 | -0.036 |
| 95.0 | A | -0.032 | 0.006 | -0.007 | 0.011 | 0.015 | 0.018 |
| 97.4 | A | -0.024 | -0.020 | -0.002 | -0.003 | -0.015 | 0.007 |
| 97.9 | A | -0.040 | 0.023 | -0.027 | -0.019 | -0.026 | 0.007 |
| 98.8 | A | 0.001 | 0.006 | 0.003 | 0.016 | 0.009 | 0.011 |
| 103.0 | A | -0.076 | 0.009 | -0.037 | 0.007 | -0.007 | 0.023 |
| 105.5 | A | 0.013 | 0.002 | 0.000 | 0.001 | 0.003 | -0.011 |
| 109.6 | A | -0.175 | -0.257 | -0.133 | -0.137 | -0.116 | -0.033 |
| 109.8 | A | 0.070 | 0.115 | 0.119 | 0.090 | 0.049 | 0.013 |
| 110.8 | A | 0.000 | 0.042 | 0.022 | 0.025 | 0.022 | 0.014 |
| 116.4 | A | 0.103 | 0.078 | 0.043 | -0.018 | -0.006 | -0.013 |
| 118.8 | A | -0.258 | -0.403 | 0.035 | 0.031 | -0.020 | 0.107 |
| 119.3 | A | 0.181 | -0.252 | 0.132 | 0.059 | 0.036 | 0.038 |
| 123.0 | A | 3.616 | 2.461 | 2.041 | 0.335 | 0.602 | -0.304 |
| 123.4 | A | -2.702 | -1.952 | -1.540 | -0.264 | -0.426 | 0.247 |
| 124.0 | A | 1.472 | 1.023 | 0.901 | 0.195 | 0.231 | -0.112 |
| 127.2 | A | -0.013 | 0.044 | 0.032 | 0.056 | 0.027 | 0.017 |
| 130.8 | A | -0.191 | -0.179 | -0.110 | -0.050 | 0.011 | 0.035 |
| 141.0 | A | -0.056 | -0.028 | -0.018 | -0.017 | 0.005 | -0.018 |
| 141.7 | A | -0.086 | -0.069 | -0.060 | 0.001 | 0.019 | -0.004 |
| 143.3 | A | 0.224 | 0.166 | 0.170 | 0.027 | -0.045 | 0.023 |
| 143.8 | A | 0.073 | 0.043 | 0.042 | 0.017 | -0.017 | 0.009 |
| 148.5 | A | 0.001 | 0.053 | 0.023 | -0.034 | 0.012 | 0.006 |
| 153.0 | A | 0.010 | 0.042 | 0.056 | -0.006 | 0.031 | 0.035 |
| 153.9 | A | -0.041 | -0.086 | -0.044 | 0.028 | -0.020 | 0.000 |
| 156.0 | A | -0.115 | 0.004 | -0.021 | 0.006 | 0.006 | -0.011 |
| 157.4 | A | -0.040 | -0.057 | -0.036 | 0.021 | 0.006 | -0.013 |
| 159.2 | A | -0.076 | 0.015 | -0.046 | -0.006 | 0.010 | 0.030 |
| 160.6 | A | 0.076 | -0.018 | 0.055 | 0.024 | -0.029 | -0.012 |
| 161.8 | A | -0.052 | -0.063 | -0.037 | 0.030 | -0.027 | -0.014 |
| 175.3 | A | -0.113 | 0.895 | -0.826 | -0.559 | 0.292 | 0.518 |
| 181.9 | A | -0.700 | 0.062 | 0.342 | 0.239 | 0.061 | -0.187 |
| 185.1 | A | 0.479 | -0.338 | -0.028 | 0.004 | -0.124 | 0.034 |
| 203.5 | A | -0.357 | 0.175 | 0.145 | 0.054 | 0.086 | -0.084 |
| 206.3 | A | 0.087 | -0.041 | -0.076 | -0.021 | -0.006 | 0.012 |
| 212.3 | A | -0.055 | -0.005 | 0.076 | 0.034 | -0.016 | 0.021 |
| 213.5 | A | -0.071 | 0.050 | 0.127 | 0.064 | 0.019 | 0.010 |
| 215.4 | A | -0.011 | 0.019 | 0.041 | 0.021 | -0.004 | 0.029 |
| 226.0 | A | 0.004 | 0.002 | 0.000 | 0.004 | 0.005 | 0.000 |
| 226.6 | A | 0.063 | -0.094 | 0.008 | 0.016 | -0.016 | 0.037 |
| 226.8 | A | 0.015 | -0.074 | -0.020 | 0.002 | -0.004 | -0.006 |
| 227.5 | A | -0.014 | 0.017 | 0.005 | 0.002 | 0.011 | 0.003 |
| 240.0 | A | -0.081 | 0.058 | 0.054 | 0.007 | 0.046 | 0.003 |
| 261.2 | A | 0.030 | -0.138 | -0.064 | 0.047 | 0.089 | 0.110 |
| 266.4 | A | -0.038 | -0.032 | 0.010 | 0.035 | 0.040 | -0.034 |
| 268.7 | A | -0.017 | 0.068 | -0.014 | -0.016 | -0.067 | -0.124 |
| 278.1 | A | -0.164 | 0.135 | 0.276 | 0.071 | 0.105 | -0.235 |
| 284.8 | A | 0.165 | 0.356 | 0.077 | -0.088 | -0.092 | -0.232 |
| 286.7 | A | 0.004 | 0.098 | 0.221 | 0.057 | 0.105 | -0.092 |
| 288.5 | A | -0.312 | -0.933 | -0.362 | 0.194 | 0.368 | 1.031 |
| 291.2 | A | 0.106 | 0.222 | 0.226 | -0.016 | 0.281 | 0.355 |
| 292.0 | A | 1.535 | 2.600 | 2.876 | 0.016 | 0.786 | 0.022 |
| 295.2 | A | -0.246 | -0.210 | -0.553 | -0.030 | -0.217 | -0.219 |
| 296.9 | A | -0.675 | -1.272 | -1.110 | 0.108 | -0.371 | 0.357 |
| 300.7 | A | -0.906 | -1.112 | -1.170 | 0.074 | -0.374 | 0.201 |
| 305.5 | A | -0.329 | -0.277 | -0.313 | 0.097 | 0.052 | 0.188 |
| 308.1 | A | -0.768 | -0.591 | -0.753 | 0.079 | -0.107 | 0.238 |
| 312.7 | A | 0.078 | 0.109 | -0.019 | -0.094 | -0.046 | -0.071 |
| 318.5 | A | 0.451 | 0.751 | -0.643 | -0.360 | 0.245 | 0.591 |
| 319.9 | A | -0.696 | -0.279 | 0.062 | 0.033 | 0.016 | -0.137 |
| 321.1 | A | 0.376 | -1.214 | 1.328 | 0.895 | -0.527 | -0.923 |
| 324.6 | A | 0.326 | 0.282 | -0.043 | -0.078 | 0.048 | 0.143 |
| 340.9 | A | 0.199 | -0.050 | -0.029 | -0.027 | -0.069 | 0.068 |
| 343.9 | A | 1.047 | -0.285 | -0.179 | -0.185 | -0.429 | 0.264 |
| 344.3 | A | 1.513 | -0.159 | 0.454 | -0.031 | -0.645 | -0.098 |
| 345.6 | A | -4.142 | 0.355 | -0.324 | 0.593 | 1.323 | -0.844 |
| 352.2 | A | -0.053 | -0.024 | -0.019 | -0.007 | 0.023 | -0.024 |
| 356.1 | A | 0.053 | -0.020 | 0.022 | 0.020 | -0.093 | 0.020 |
| 356.5 | A | 0.034 | -0.192 | -0.168 | -0.094 | -0.076 | 0.173 |
| 357.1 | A | -0.317 | -0.225 | -0.116 | -0.007 | 0.046 | 0.123 |
| 357.7 | A | 0.073 | 0.214 | 0.076 | 0.027 | 0.018 | -0.083 |
| 366.6 | A | -0.120 | -0.170 | -0.069 | 0.005 | 0.036 | -0.011 |
| 370.3 | A | -0.118 | -0.513 | 0.005 | 0.061 | -0.061 | -0.040 |
| 373.1 | A | -0.025 | 0.294 | -0.236 | -0.187 | 0.075 | 0.021 |
| 375.7 | A | 0.189 | 0.224 | 0.183 | 0.055 | 0.018 | -0.020 |
| 379.8 | A | -0.058 | -0.035 | -0.040 | 0.020 | -0.043 | 0.111 |
| 383.4 | A | 0.681 | 1.011 | 0.527 | 0.099 | 0.077 | -0.150 |
| 384.7 | A | 0.140 | 0.300 | 0.074 | -0.055 | 0.088 | -0.102 |
| 393.6 | A | 0.314 | 0.693 | 0.592 | 0.270 | 0.059 | -0.072 |
| 397.2 | A | 0.591 | 1.509 | 0.309 | -0.143 | 0.097 | 0.098 |
| 398.5 | A | 2.169 | 4.020 | 3.063 | 1.092 | 0.225 | -0.183 |
| 401.3 | A | -1.223 | -2.323 | -1.594 | -0.505 | -0.117 | 0.076 |
| 402.2 | A | -4.464 | -7.607 | -5.349 | -1.395 | -0.600 | 0.210 |
| 407.3 | A | 0.762 | 0.930 | 1.129 | 0.422 | 0.019 | -0.048 |
| 412.2 | A | -0.103 | -0.089 | -0.043 | -0.010 | 0.045 | -0.046 |
| 414.4 | A | 0.507 | 0.307 | 0.678 | 0.230 | -0.064 | -0.029 |
| 419.3 | A | 0.206 | 0.509 | 0.517 | 0.244 | -0.072 | -0.044 |
| 420.5 | A | 0.139 | 0.791 | 0.860 | 0.551 | -0.049 | -0.133 |
| 421.3 | A | 0.074 | -0.527 | -0.495 | -0.330 | 0.015 | 0.135 |
| 422.7 | A | -0.003 | -0.192 | -0.245 | -0.077 | -0.012 | 0.037 |
| 449.4 | A | 0.743 | 0.123 | 0.096 | -0.328 | -0.001 | 0.057 |
| 451.8 | A | 1.029 | 0.028 | -1.274 | -1.362 | -0.153 | 0.132 |
| 452.7 | A | 0.274 | -3.219 | -0.548 | -0.602 | -0.252 | 0.119 |
| 455.9 | A | 1.564 | -5.286 | -1.816 | -2.006 | -0.689 | 0.279 |
| 463.0 | A | -0.108 | 0.051 | -1.297 | -0.838 | -0.237 | -0.203 |
| 468.5 | A | -1.565 | -5.123 | -1.936 | -0.459 | -0.450 | 0.685 |
| 478.7 | A | 1.892 | 3.464 | 3.884 | 1.634 | 0.820 | -0.128 |
| 497.6 | A | 2.263 | 3.968 | 3.185 | 0.953 | 0.788 | -0.372 |
| 507.0 | A | -0.046 | -0.107 | 0.045 | 0.074 | 0.008 | 0.012 |
| 516.0 | A | -0.046 | 0.047 | -0.570 | -0.278 | -0.014 | -0.006 |
| 524.3 | A | 0.284 | 0.266 | 0.738 | 0.351 | -0.013 | -0.044 |
| 540.3 | A | -0.394 | 0.499 | -1.854 | -1.069 | 0.076 | 0.142 |
| 550.1 | A | -1.407 | -2.151 | -1.253 | -0.381 | -0.233 | 0.129 |
| 571.7 | A | -1.196 | -3.271 | -0.846 | -0.301 | -0.097 | -0.080 |
| 572.9 | A | -0.019 | -0.365 | 0.240 | 0.194 | -0.031 | -0.065 |
| 575.4 | A | -0.091 | 0.659 | -0.631 | -0.401 | 0.060 | 0.179 |
| 578.2 | A | 1.361 | 2.047 | 2.954 | 1.822 | -0.157 | -0.316 |
| 579.6 | A | -1.448 | -2.600 | -2.929 | -1.664 | 0.134 | 0.227 |
| 584.0 | A | -1.292 | -4.529 | -2.148 | -1.348 | 0.041 | -0.096 |
| 584.7 | A | 1.895 | 6.475 | 1.729 | 0.829 | 0.143 | 0.354 |

#### The lines of a powder

A powder sees only a tensor's mean a and its anisotropy γ, summed in squares over any partners. The activity, here for each primitive cell, is 45a² + 7γ², and the depolarisation ratio is 3γ²/(45a² + 4γ²), which is 0.75 unless the mode keeps the whole symmetry. For the strongest line, at 123 cm⁻¹ (A), a² = 7.3217 and γ² = 3.6960 Å⁴/amu, so 45a² + 7γ² = 355.35. A line's area is the activity times (ν₀ − ν)⁴ (n + 1)/ν, where ν₀ is the laser's 18,797 cm⁻¹ and n is the mode's occupation, here 1.244 at 300 K. These modes include polar ones. Light that is sent straight back makes a wave along its own path, whose field mixes those modes and moves some of their scattering to other frequencies. So the waves were found for 300 directions, and each one's scattering was shared among the modes that it is made of, with a weight of 1/(1 + (Δ/15 cm⁻¹)⁴) for its distance Δ from each. That usually lowers a polar line's activity, and mixing can raise it. The depolarisation ratios are those of the plain tensors. For this line the activity that is seen becomes 413.64. As the share of the light that is sent straight back, this line's is 569 × 10⁻⁹ per cm and steradian.

| cm⁻¹ | Symmetry | a² | γ² | Activity (Å⁴/amu) | Activity seen | Depolarisation | Area (strongest = 100) | Kinetic energy and motion |
| --- | --- | --- | --- | --- | --- | --- | --- | --- |
| 21.7 | A | 0.0003 | 0.0061 | 0.0546 | 0.0543 | 0.50 | 0.3 | Pb 65% |
| 21.8 | A | 0.0004 | 0.0168 | 0.136 | 0.137 | 0.58 | 0.9 | Pb 65% |
| 24.9 | A | 0.0006 | 0.0095 | 0.0942 | 0.0942 | 0.43 | 0.5 | Pb 60%, Au 18% |
| 25.4 | A | 0.0001 | 0.0164 | 0.118 | 0.118 | 0.72 | 0.5 | Pb 62% |
| 28.4 | A | 0.0009 | 0.0035 | 0.0658 | 0.0664 | 0.19 | 0.2 | Pb 58%, K 25% |
| 31.9 | A | 0.0001 | 0.0005 | 0.0060 | 0.0059 | 0.36 | 0.0 | Pb 81% |
| 36.5 | A | 0.0003 | 0.0087 | 0.0736 | 0.100 | 0.54 | 0.2 | Au 42%, K 39% |
| 38.9 | A | 0.0004 | 0.0372 | 0.277 | 0.211 | 0.67 | 0.4 | K 41%, Ag 36% |
| 39.3 | A | 0.0002 | 0.0576 | 0.411 | 0.379 | 0.73 | 0.8 | K 40%, Au 35% |
| 39.4 | A | 0.0003 | 0.0062 | 0.0566 | 0.203 | 0.49 | 0.4 | Pb 67% |
| 40.9 | A | 0.0002 | 0.0521 | 0.372 | 0.302 | 0.73 | 0.6 | K 39%, Ag 37% |
| 42.6 | A | 0 | 0.0210 | 0.147 | 0.182 | 0.75 | 0.3 | Pb 62%, Au 18% |
| 42.7 | A | 0.0021 | 0.0547 | 0.476 | 0.454 | 0.52 | 0.8 | Pb 63%, Au 18% |
| 44.5 | A | 0.0012 | 0.0229 | 0.214 | 0.220 | 0.47 | 0.3 | Pb 60% |
| 45.1 | A | 0.0127 | 0.156 | 1.67 | 1.65 | 0.39 | 2.5 | Pb 60%, K 17% |
| 53.8 | A | 0.0002 | 0.0071 | 0.0568 | 1.93 | 0.61 | 2.1 | Pb 52%, Au 22% |
| 56.5 | A | 0.0002 | 0.0185 | 0.137 | 0.157 | 0.68 | 0.2 | Au 47%, Pb 25%, Ag 17% |
| 58.2 | A | 0 | 0.0804 | 0.563 | 0.603 | 0.75 | 0.6 | Au 49%, Pb 37% |
| 59.5 | A | 0.0001 | 0.729 | 5.11 | 5.01 | 0.75 | 4.6 | Pb 65%, Au 17% |
| 59.9 | A | 0 | 8.53 | 59.7 | 57.2 | 0.75 | 51.3 | Pb 91% |
| 62.5 | A | 0.0007 | 0.0707 | 0.526 | 0.595 | 0.67 | 0.5 | Au 61%, Pb 17% |
| 64.4 | A | 0 | 0.0646 | 0.454 | 0.854 | 0.75 | 0.7 | Pb 43%, Au 40% |
| 65.1 | A | 0.0001 | 0.0273 | 0.194 | 0.282 | 0.73 | 0.2 | Pb 37%, Au 34%, K 17% |
| 66.7 | A | 0.0003 | 0.0299 | 0.222 | 0.758 | 0.68 | 0.6 | Pb 45%, Ag 26%, Au 25% |
| 68.9 | A | 0.0015 | 0.0681 | 0.545 | 0.565 | 0.60 | 0.4 | Pb 44%, Au 27%, Ag 22% |
| 69.3 | A | 0 | 0.244 | 1.71 | 1.71 | 0.75 | 1.2 | Pb 47%, Au 23%, Ag 20% |
| 70.4 | A | 0.0014 | 0.0502 | 0.414 | 0.959 | 0.57 | 0.6 | Pb 59%, Ag 31% |
| 70.9 | A | 0.0006 | 1.25 | 8.77 | 8.63 | 0.75 | 5.7 | Pb 74% |
| 71.4 | A | 0.0034 | 0.347 | 2.58 | 7.23 | 0.68 | 4.7 | Pb 61%, Ag 23% |
| 72.0 | A | 0.0014 | 8.27 | 57.9 | 51.2 | 0.75 | 32.6 | Pb 78%, Ag 15% |
| 73.0 | A | 0.0010 | 5.64 | 39.5 | 39.5 | 0.75 | 24.5 | Pb 77% |
| 74.4 | A | 0 | 0.327 | 2.29 | 3.18 | 0.75 | 1.9 | Pb 45%, Ag 37% |
| 76.2 | A | 0 | 0.0634 | 0.445 | 0.748 | 0.75 | 0.4 | Pb 51%, Ag 21%, Au 20% |
| 77.1 | A | 0 | 0.192 | 1.34 | 0.924 | 0.75 | 0.5 | Ag 53%, Pb 29% |
| 79.3 | A | 0 | 0.198 | 1.39 | 1.45 | 0.75 | 0.8 | Pb 44%, Au 36% |
| 79.6 | A | 0.0003 | 0.0843 | 0.604 | 0.618 | 0.72 | 0.3 | Pb 39%, Au 23%, K 21% |
| 80.9 | A | 0.0002 | 0.265 | 1.86 | 1.80 | 0.74 | 0.9 | Pb 37%, Au 25%, Ag 18% |
| 81.9 | A | 0.0001 | 0.0048 | 0.0365 | 0.0873 | 0.64 | 0.0 | Ag 48%, Pb 21%, K 20% |
| 84.3 | A | 0 | 0.0920 | 0.644 | 0.592 | 0.75 | 0.3 | Pb 47%, Ag 35% |
| 84.8 | A | 0.0010 | 0.160 | 1.16 | 1.05 | 0.70 | 0.5 | Ag 36%, Pb 24%, K 23% |
| 85.0 | A | 0.0001 | 0.0020 | 0.0169 | 0.125 | 0.55 | 0.1 | Ag 37%, Pb 26%, K 23% |
| 85.6 | A | 0.0001 | 0.0036 | 0.0277 | 0.0461 | 0.64 | 0.0 | Pb 32%, Au 26%, Ag 21% |
| 87.1 | A | 0.0005 | 0.134 | 0.959 | 0.985 | 0.72 | 0.4 | Pb 35%, Ag 25%, Au 20% |
| 87.8 | A | 0.0014 | 0.0306 | 0.277 | 0.249 | 0.49 | 0.1 | Pb 40%, Ag 20%, Au 18% |
| 95.0 | A | 0.0001 | 0.0032 | 0.0274 | 0.0274 | 0.53 | 0.0 | K 76% |
| 97.4 | A | 0.0002 | 0.0013 | 0.0195 | 0.0236 | 0.25 | 0.0 | K 76% |
| 97.9 | A | 0.0002 | 0.0066 | 0.0555 | 0.0525 | 0.55 | 0.0 | K 73%, Pb 16% |
| 98.8 | A | 0 | 0.0014 | 0.0104 | 0.0111 | 0.68 | 0.0 | K 69%, Pb 19% |
| 103.0 | A | 0.0012 | 0.0072 | 0.106 | 0.106 | 0.26 | 0.0 | K 53%, Au 17% |
| 105.5 | A | 0 | 0.0006 | 0.0050 | 0.0055 | 0.49 | 0.0 | Pb 80% |
| 109.6 | A | 0.0355 | 0.112 | 2.38 | 2.43 | 0.16 | 0.7 | K 55%, Pb 22% |
| 109.8 | A | 0.0103 | 0.0345 | 0.704 | 0.664 | 0.17 | 0.2 | K 55%, Pb 24% |
| 110.8 | A | 0.0004 | 0.0052 | 0.0566 | 0.142 | 0.38 | 0.0 | K 68% |
| 116.4 | A | 0.0056 | 0.0043 | 0.282 | 0.286 | 0.05 | 0.1 | Pb 78% |
| 118.8 | A | 0.0436 | 0.188 | 3.28 | 3.39 | 0.21 | 0.9 | Pb 58%, K 25% |
| 119.3 | A | 0.0004 | 0.187 | 1.33 | 1.38 | 0.73 | 0.4 | Pb 64%, K 20% |
| 123.0 | A | 7.32 | 3.70 | 355 | 414 | 0.03 | 100.0 | Pb 66% |
| 123.4 | A | 4.26 | 1.98 | 206 | 148 | 0.03 | 35.5 | Pb 49%, Au 24% |
| 124.0 | A | 1.28 | 0.583 | 61.7 | 59.8 | 0.03 | 14.2 | Pb 44%, Au 25%, K 23% |
| 127.2 | A | 0.0004 | 0.0152 | 0.125 | 0.902 | 0.57 | 0.2 | Pb 31%, Ag 25%, Au 23% |
| 130.8 | A | 0.0256 | 0.0173 | 1.28 | 1.29 | 0.04 | 0.3 | Ag 38%, K 25%, Pb 19% |
| 141.0 | A | 0.0011 | 0.0032 | 0.0740 | 0.0643 | 0.15 | 0.0 | Pb 81% |
| 141.7 | A | 0.0051 | 0.0016 | 0.242 | 0.277 | 0.02 | 0.1 | Pb 79% |
| 143.3 | A | 0.0349 | 0.0131 | 1.66 | 1.62 | 0.02 | 0.3 | Pb 79% |
| 143.8 | A | 0.0028 | 0.0029 | 0.146 | 0.159 | 0.06 | 0.0 | Pb 83% |
| 148.5 | A | 0.0006 | 0.0060 | 0.0711 | 0.0688 | 0.34 | 0.0 | Pb 63%, Au 18% |
| 153.0 | A | 0.0013 | 0.0084 | 0.118 | 0.0948 | 0.27 | 0.0 | Pb 45%, Ag 21% |
| 153.9 | A | 0.0032 | 0.0054 | 0.183 | 0.221 | 0.10 | 0.0 | Pb 36%, K 27%, Ag 25% |
| 156.0 | A | 0.0019 | 0.0124 | 0.175 | 0.202 | 0.27 | 0.0 | K 69%, Pb 19% |
| 157.4 | A | 0.0019 | 0.0023 | 0.104 | 0.124 | 0.07 | 0.0 | K 40%, Pb 30%, Ag 20% |
| 159.2 | A | 0.0013 | 0.0095 | 0.125 | 0.118 | 0.30 | 0.0 | K 84% |
| 160.6 | A | 0.0014 | 0.0121 | 0.148 | 0.121 | 0.32 | 0.0 | K 75%, Pb 15% |
| 161.8 | A | 0.0026 | 0.0059 | 0.157 | 0.146 | 0.13 | 0.0 | K 74%, Pb 15% |
| 175.3 | A | 0.0002 | 4.24 | 29.7 | 29.8 | 0.75 | 3.9 | O 96% |
| 181.9 | A | 0.0097 | 1.16 | 8.56 | 8.56 | 0.69 | 1.1 | O 92% |
| 185.1 | A | 0.0014 | 0.561 | 3.99 | 3.96 | 0.73 | 0.5 | O 92% |
| 203.5 | A | 0.0002 | 0.320 | 2.24 | 2.22 | 0.75 | 0.2 | O 85% |
| 206.3 | A | 0.0001 | 0.0238 | 0.172 | 0.171 | 0.71 | 0.0 | K 91% |
| 212.3 | A | 0 | 0.0187 | 0.132 | 0.122 | 0.74 | 0.0 | K 85% |
| 213.5 | A | 0.0012 | 0.0436 | 0.361 | 0.386 | 0.57 | 0.0 | K 79% |
| 215.4 | A | 0.0003 | 0.0059 | 0.0538 | 0.0365 | 0.50 | 0.0 | K 80% |
| 226.0 | A | 0 | 0.0001 | 0.0012 | 0.0111 | 0.59 | 0.0 | K 88% |
| 226.6 | A | 0.0001 | 0.0246 | 0.175 | 0.171 | 0.73 | 0.0 | K 89% |
| 226.8 | A | 0.0007 | 0.0062 | 0.0741 | 0.0688 | 0.34 | 0.0 | K 91% |
| 227.5 | A | 0 | 0.0011 | 0.0081 | 0.0084 | 0.69 | 0.0 | K 95% |
| 240.0 | A | 0.0001 | 0.0253 | 0.182 | 0.184 | 0.72 | 0.0 | O 93% |
| 261.2 | A | 0.0033 | 0.0884 | 0.767 | 0.830 | 0.53 | 0.1 | O 89% |
| 266.4 | A | 0.0004 | 0.0139 | 0.115 | 0.445 | 0.57 | 0.0 | O 90% |
| 268.7 | A | 0.0002 | 0.0672 | 0.477 | 0.568 | 0.73 | 0.0 | O 90% |
| 278.1 | A | 0.0068 | 0.365 | 2.86 | 2.83 | 0.62 | 0.2 | O 96% |
| 284.8 | A | 0.0398 | 0.271 | 3.69 | 3.83 | 0.28 | 0.2 | O 96% |
| 286.7 | A | 0.0116 | 0.104 | 1.25 | 2.13 | 0.33 | 0.1 | O 97% |
| 288.5 | A | 0.287 | 4.07 | 41.4 | 40.4 | 0.42 | 2.4 | O 98% |
| 291.2 | A | 0.0341 | 0.630 | 5.94 | 7.28 | 0.47 | 0.4 | O 97% |
| 292.0 | A | 5.46 | 3.36 | 269 | 265 | 0.04 | 15.4 | O 99% |
| 295.2 | A | 0.113 | 0.395 | 7.86 | 9.56 | 0.18 | 0.5 | O 97% |
| 296.9 | A | 1.04 | 1.12 | 54.5 | 51.3 | 0.07 | 2.9 | O 97% |
| 300.7 | A | 1.13 | 0.615 | 55.1 | 53.5 | 0.03 | 3.0 | O 98% |
| 305.5 | A | 0.0938 | 0.145 | 5.23 | 5.54 | 0.09 | 0.3 | O 97% |
| 308.1 | A | 0.496 | 0.252 | 24.1 | 23.8 | 0.03 | 1.3 | O 97% |
| 312.7 | A | 0.0031 | 0.0617 | 0.574 | 0.582 | 0.48 | 0.0 | O 98% |
| 318.5 | A | 0.0347 | 3.23 | 24.2 | 25.4 | 0.67 | 1.3 | O 98% |
| 319.9 | A | 0.0927 | 0.493 | 7.62 | 7.28 | 0.24 | 0.4 | O 98% |
| 321.1 | A | 0.0266 | 10.7 | 76.4 | 75.4 | 0.73 | 3.8 | O 99% |
| 324.6 | A | 0.0354 | 0.209 | 3.06 | 3.07 | 0.26 | 0.2 | O 97% |
| 340.9 | A | 0.0016 | 0.0880 | 0.687 | 7.94 | 0.62 | 0.4 | O 91% |
| 343.9 | A | 0.0377 | 2.51 | 19.2 | 21.6 | 0.64 | 1.0 | O 96% |
| 344.3 | A | 0.363 | 3.43 | 40.3 | 36.6 | 0.34 | 1.7 | O 97% |
| 345.6 | A | 1.88 | 26.1 | 267 | 259 | 0.41 | 11.7 | O 99% |
| 352.2 | A | 0.0010 | 0.0044 | 0.0779 | 0.115 | 0.21 | 0.0 | O 91% |
| 356.1 | A | 0.0003 | 0.0322 | 0.240 | 1.49 | 0.67 | 0.1 | O 95% |
| 356.5 | A | 0.0118 | 0.180 | 1.79 | 2.10 | 0.43 | 0.1 | O 95% |
| 357.1 | A | 0.0481 | 0.0821 | 2.74 | 2.48 | 0.10 | 0.1 | O 95% |
| 357.7 | A | 0.0146 | 0.0433 | 0.961 | 1.30 | 0.16 | 0.1 | O 97% |
| 366.6 | A | 0.0144 | 0.0120 | 0.730 | 0.701 | 0.05 | 0.0 | O 96% |
| 370.3 | A | 0.0435 | 0.247 | 3.69 | 3.42 | 0.25 | 0.1 | O 93% |
| 373.1 | A | 0.0001 | 0.337 | 2.37 | 2.37 | 0.75 | 0.1 | O 92% |
| 375.7 | A | 0.0394 | 0.0128 | 1.86 | 2.92 | 0.02 | 0.1 | O 91% |
| 379.8 | A | 0.0020 | 0.0441 | 0.397 | 1.27 | 0.50 | 0.1 | O 93% |
| 383.4 | A | 0.547 | 0.298 | 26.7 | 21.2 | 0.03 | 0.8 | O 94% |
| 384.7 | A | 0.0294 | 0.104 | 2.05 | 4.86 | 0.18 | 0.2 | O 95% |
| 393.6 | A | 0.284 | 0.360 | 15.3 | 34.0 | 0.08 | 1.3 | O 90% |
| 397.2 | A | 0.645 | 1.30 | 38.1 | 43.1 | 0.11 | 1.6 | O 95% |
| 398.5 | A | 9.51 | 6.40 | 473 | 401 | 0.04 | 14.7 | O 95% |
| 401.3 | A | 2.94 | 1.76 | 144 | 137 | 0.04 | 5.0 | O 94% |
| 402.2 | A | 33.7 | 14.9 | 1622 | 1663 | 0.03 | 60.4 | O 98% |
| 407.3 | A | 0.884 | 0.645 | 44.3 | 44.6 | 0.05 | 1.6 | O 93% |
| 412.2 | A | 0.0062 | 0.0157 | 0.387 | 3.96 | 0.14 | 0.1 | O 93% |
| 414.4 | A | 0.248 | 0.277 | 13.1 | 12.2 | 0.07 | 0.4 | O 93% |
| 419.3 | A | 0.169 | 0.294 | 9.66 | 7.44 | 0.10 | 0.3 | O 93% |
| 420.5 | A | 0.356 | 1.45 | 26.1 | 25.6 | 0.20 | 0.9 | O 91% |
| 421.3 | A | 0.0996 | 0.725 | 9.56 | 11.7 | 0.29 | 0.4 | O 92% |
| 422.7 | A | 0.0215 | 0.0710 | 1.47 | 1.80 | 0.17 | 0.1 | O 92% |
| 449.4 | A | 0.103 | 0.735 | 9.77 | 9.80 | 0.29 | 0.3 | O 99% |
| 451.8 | A | 0.0052 | 9.69 | 68.1 | 68.3 | 0.75 | 2.1 | O 99% |
| 452.7 | A | 1.36 | 11.3 | 140 | 139 | 0.32 | 4.3 | O 99% |
| 455.9 | A | 3.41 | 48.9 | 496 | 497 | 0.42 | 15.1 | O 99% |
| 463.0 | A | 0.204 | 4.03 | 37.4 | 37.5 | 0.48 | 1.1 | O 98%; stretches Ag–O |
| 468.5 | A | 8.26 | 14.1 | 471 | 471 | 0.10 | 13.8 | O 99% |
| 478.7 | A | 9.49 | 13.4 | 521 | 521 | 0.08 | 14.9 | O 98%; stretches Ag–O |
| 497.6 | A | 9.85 | 7.19 | 494 | 494 | 0.05 | 13.4 | O 96%; stretches Ag–O |
| 507.0 | A | 0.0013 | 0.0347 | 0.301 | 1.38 | 0.53 | 0.0 | O 86%; stretches Ag–O |
| 516.0 | A | 0.0358 | 0.564 | 5.56 | 6.07 | 0.44 | 0.2 | O 87%; stretches Ag–O |
| 524.3 | A | 0.185 | 0.591 | 12.4 | 12.7 | 0.17 | 0.3 | O 88%; stretches Ag–O |
| 540.3 | A | 0.340 | 7.74 | 69.5 | 62.7 | 0.50 | 1.5 | O 94%; stretches Au–O |
| 550.1 | A | 2.57 | 1.34 | 125 | 122 | 0.03 | 2.9 | O 91%; stretches Ag–O |
| 571.7 | A | 3.14 | 5.47 | 179 | 148 | 0.10 | 3.3 | O 93%; stretches Au–O |
| 572.9 | A | 0.0023 | 0.405 | 2.94 | 104 | 0.70 | 2.3 | O 92%; stretches Au–O |
| 575.4 | A | 0.0004 | 1.85 | 13.0 | 50.4 | 0.75 | 1.1 | O 92%; stretches Au–O |
| 578.2 | A | 4.50 | 12.2 | 288 | 260 | 0.15 | 5.8 | O 96%; stretches Au–O |
| 579.6 | A | 5.41 | 10.3 | 316 | 325 | 0.11 | 7.2 | O 99%; stretches Au–O |
| 584.0 | A | 7.06 | 13.9 | 415 | 352 | 0.11 | 7.7 | O 98%; stretches Au–O |
| 584.7 | A | 11.3 | 24.3 | 680 | 610 | 0.12 | 13.3 | O 99%; stretches Au–O |

The Raman tensors are static ones, which hold for a laser well below the crystal's electronic transitions. On its k-mesh, r²SCAN+rVV10 gives a gap of 1.73 eV and a smallest direct gap of 1.84 eV. The r²SCAN run for the field gives a gap of 1.77 eV on its own mesh. The laser's 2.33 eV is above every gap calculated here, so the crystal is likely to absorb the light and scatter it resonantly.

These gaps are only a guide to where absorption starts, since semilocal functionals tend to make gaps too small, a k-mesh can miss the band edges, and excitons are left out. The modes' frequencies and symmetries don't depend on the laser, but the strengths are those of scattering far from resonance, and a spectrum measured with this laser may have different ones.

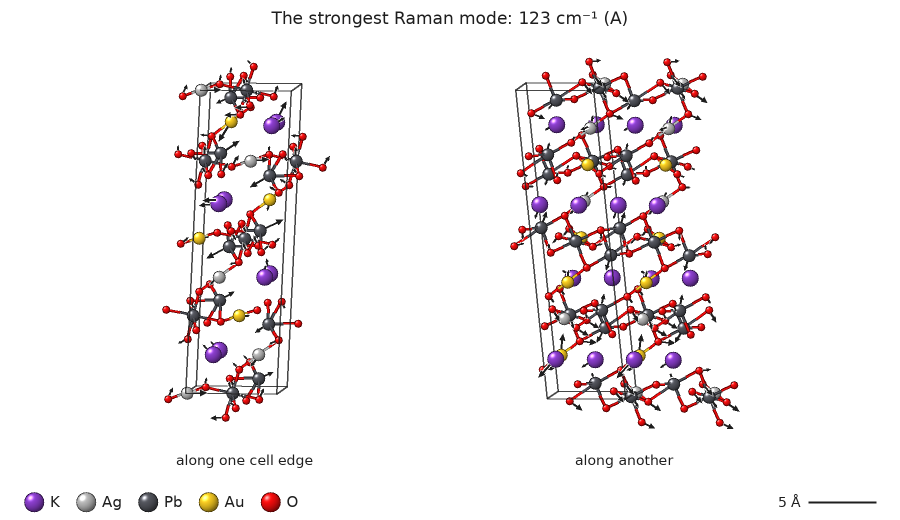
The strongest Raman mode of ordering F3-20 (P1), at 123 cm⁻¹ (A). Its kinetic energy and motion: Pb 66%. The arrows give the atoms' displacements, much enlarged and seen along two edges of the cell. Those under 15% of the largest are left out.

With each line a Lorentzian of 6 cm⁻¹, an assumed width, the spectrum's peaks are as follows, in % of the tallest.

| cm⁻¹ | Height |
| --- | --- |
| 24 | 1.9 |
| 45 | 5.2 |
| 60 | 41.6 |
| 72 | 48.1 |
| 123 | 100.0 |
| 175 | 3.2 |
| 203 | 0.5 |
| 226 | 0.2 |
| 240 | 0.2 |
| 292 | 12.5 |
| 321 | 3.9 |
| 345 | 9.8 |
| 402 | 48.6 |
| 456 | 13.1 |
| 468 | 11.2 |
| 478 | 11.3 |
| 498 | 9.5 |
| 524 | 0.6 |
| 540 | 1.5 |
| 550 | 2.4 |
| 580 | 12.9 |
| 584 | 16.4 |

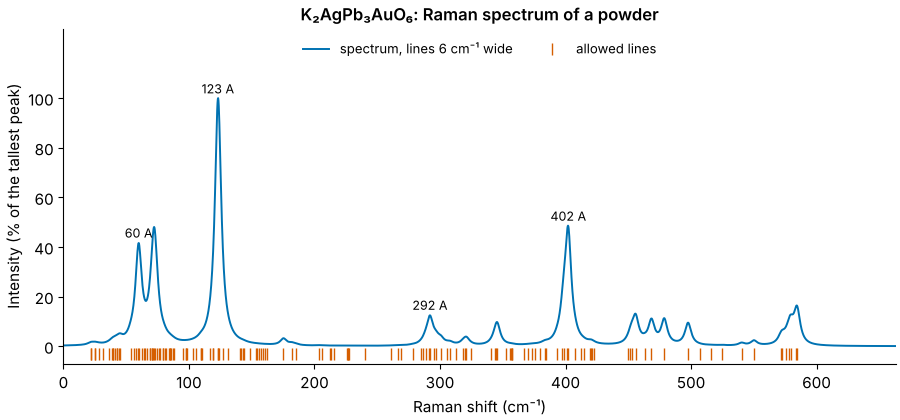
The Stokes Raman spectrum of a powder of ordering F3-20 (P1), for a laser at 532 nm and 300 K, with resonance left out, with an assumed width of 6 cm⁻¹. The ticks mark every real line that symmetry allows.

#### Error bars

The program's estimate of 0.28 Å² is 1% of the largest slope, 22.7 Å². An area goes as a slope's square, so the strongest lines' areas are within about 3%, and weak lines' less well.

The error bars are numerical, and rounded up. They leave out the functional's own error, which is usually the larger, and all effects of temperature.

### Ordering F3-1 (P-1)

#### The Raman tensors

A vibration scatters light if it changes the polarisability. The modes are from r²SCAN+rVV10. Third-order perturbation theory in r²SCAN, in our DFT code, gives how a shift of each atom changes the cell's polarisability. It also gives an estimate of its own error.

It returned these slopes of the polarisability in Å², for a shift of each atom along each axis, and 0.0824 Å² as its estimate of any one's error. They were then made to sum to zero over the atoms, and averaged over the symmetry.

| Atom | Shift | xx | yy | zz | yz | xz | xy |
| --- | --- | --- | --- | --- | --- | --- | --- |
| O1 | x | 0.7779 | 0.3762 | 3.2411 | -3.4781 | -0.0363 | 0.7189 |
| O1 | y | -6.4695 | -7.7161 | -11.5997 | -0.1764 | -0.2881 | 1.7756 |
| O1 | z | -4.4089 | -4.1711 | -10.0059 | -0.6999 | 1.2783 | 0.8662 |
| O2 | x | -0.7779 | -0.3762 | -3.2411 | 3.4781 | 0.0363 | -0.7189 |
| O2 | y | 6.4695 | 7.7161 | 11.5997 | 0.1764 | 0.2881 | -1.7756 |
| O2 | z | 4.4089 | 4.1711 | 10.0059 | 0.6999 | -1.2783 | -0.8662 |
| O3 | x | 3.8018 | 0.8900 | 1.0986 | 3.3158 | -0.2386 | 0.5432 |
| O3 | y | -4.9345 | -6.4180 | -11.1389 | 2.1284 | 1.5947 | 0.6154 |
| O3 | z | 4.7496 | 3.2361 | 11.1554 | -3.6220 | -0.4469 | 0.9157 |
| O4 | x | -3.8018 | -0.8900 | -1.0986 | -3.3158 | 0.2386 | -0.5432 |
| O4 | y | 4.9345 | 6.4180 | 11.1389 | -2.1284 | -1.5947 | -0.6154 |
| O4 | z | -4.7496 | -3.2361 | -11.1554 | 3.6220 | 0.4469 | -0.9157 |
| O5 | x | 4.9313 | -1.7707 | -10.8112 | 0.9542 | 0.1300 | 2.8205 |
| O5 | y | -4.5708 | -4.8083 | -8.8526 | 0.5736 | 0.3345 | 0.6500 |
| O5 | z | -1.0486 | -0.4142 | -1.1704 | -1.5552 | -2.5086 | 0.4258 |
| O6 | x | -4.9313 | 1.7707 | 10.8112 | -0.9542 | -0.1300 | -2.8205 |
| O6 | y | 4.5708 | 4.8083 | 8.8526 | -0.5736 | -0.3345 | -0.6500 |
| O6 | z | 1.0486 | 0.4142 | 1.1704 | 1.5552 | 2.5086 | -0.4258 |
| K1 | x | 0.0000 | 0.0000 | 0.0000 | 0.0000 | 0.0000 | 0.0000 |
| K1 | y | 0.0000 | 0.0000 | 0.0000 | 0.0000 | 0.0000 | 0.0000 |
| K1 | z | 0.0000 | 0.0000 | 0.0000 | 0.0000 | 0.0000 | 0.0000 |
| K2 | x | 0.0000 | 0.0000 | 0.0000 | 0.0000 | 0.0000 | 0.0000 |
| K2 | y | 0.0000 | 0.0000 | 0.0000 | 0.0000 | 0.0000 | 0.0000 |
| K2 | z | 0.0000 | 0.0000 | 0.0000 | 0.0000 | 0.0000 | 0.0000 |
| Ag1 | x | 0.0000 | 0.0000 | 0.0000 | 0.0000 | 0.0000 | 0.0000 |
| Ag1 | y | 0.0000 | 0.0000 | 0.0000 | 0.0000 | 0.0000 | 0.0000 |
| Ag1 | z | 0.0000 | 0.0000 | 0.0000 | 0.0000 | 0.0000 | 0.0000 |
| Au1 | x | 0.0000 | 0.0000 | 0.0000 | 0.0000 | 0.0000 | 0.0000 |
| Au1 | y | 0.0000 | 0.0000 | 0.0000 | 0.0000 | 0.0000 | 0.0000 |
| Au1 | z | 0.0000 | 0.0000 | 0.0000 | 0.0000 | 0.0000 | 0.0000 |
| Pb1 | x | -2.2914 | -0.0421 | -0.6731 | -8.0490 | 9.9084 | -2.1745 |
| Pb1 | y | -2.8671 | -0.0380 | 1.2532 | 6.2821 | -2.0385 | 0.7541 |
| Pb1 | z | 24.1728 | 13.3490 | 18.2993 | 1.1987 | -0.1868 | -5.0419 |
| Pb2 | x | 2.2914 | 0.0421 | 0.6731 | 8.0490 | -9.9084 | 2.1745 |
| Pb2 | y | 2.8671 | 0.0380 | -1.2532 | -6.2821 | 2.0385 | -0.7541 |
| Pb2 | z | -24.1728 | -13.3490 | -18.2993 | -1.1987 | 0.1868 | 5.0419 |
| Pb3 | x | 0.0000 | 0.0000 | 0.0000 | 0.0000 | 0.0000 | 0.0000 |
| Pb3 | y | 0.0000 | 0.0000 | 0.0000 | 0.0000 | 0.0000 | 0.0000 |
| Pb3 | z | 0.0000 | 0.0000 | 0.0000 | 0.0000 | 0.0000 | 0.0000 |

Summing over the atoms with a mode's eigenvector, over the roots of the masses, gives its Raman tensor, in Å²/√amu. A degenerate mode has one for each partner.

| cm⁻¹ | Symmetry | xx | yy | zz | yz | xz | xy |
| --- | --- | --- | --- | --- | --- | --- | --- |
| 59.8 | Ag | 0.204 | -0.009 | -0.084 | -0.772 | 0.427 | -0.119 |
| 72.8 | Ag | 0.199 | -0.072 | -0.034 | 0.674 | -0.971 | 0.239 |
| 123.1 | Ag | 2.384 | 1.233 | 1.815 | 0.131 | -0.077 | -0.439 |
| 176.3 | Ag | 0.583 | -0.083 | -0.309 | 0.548 | 0.296 | 0.099 |
| 286.5 | Ag | 0.526 | 0.921 | 0.822 | 0.172 | -0.596 | -0.157 |
| 296.8 | Ag | 0.872 | 1.498 | 1.404 | -0.071 | 0.323 | -0.489 |
| 320.3 | Ag | -0.690 | -0.055 | -0.156 | -0.877 | -0.598 | -0.095 |
| 345.4 | Ag | 2.266 | 0.362 | -0.399 | -0.194 | -0.270 | 0.857 |
| 400.8 | Ag | 2.589 | 2.755 | 4.980 | -0.569 | -0.159 | -0.349 |
| 454.6 | Ag | 1.107 | -0.312 | -3.087 | 0.891 | 0.085 | 0.370 |
| 475.5 | Ag | -1.756 | -2.259 | -4.723 | -0.895 | 0.303 | 0.754 |
| 582.1 | Ag | -1.790 | -1.915 | -5.180 | 1.584 | 0.351 | -0.015 |

#### The lines of a powder

A powder sees only a tensor's mean a and its anisotropy γ, summed in squares over any partners. The activity, here for each primitive cell, is 45a² + 7γ², and the depolarisation ratio is 3γ²/(45a² + 4γ²), which is 0.75 unless the mode keeps the whole symmetry. For the strongest line, at 123 cm⁻¹ (Ag), a² = 3.2782 and γ² = 1.6393 Å⁴/amu, so 45a² + 7γ² = 159.00. A line's area is the activity times (ν₀ − ν)⁴ (n + 1)/ν, where ν₀ is the laser's 18,797 cm⁻¹ and n is the mode's occupation, here 1.242 at 300 K. As the share of the light that is sent straight back, this line's is 873 × 10⁻⁹ per cm and steradian.

| cm⁻¹ | Symmetry | a² | γ² | Activity (Å⁴/amu) | Depolarisation | Area (strongest = 100) | Kinetic energy and motion |
| --- | --- | --- | --- | --- | --- | --- | --- |
| 59.8 | Ag | 0.0014 | 2.44 | 17.2 | 0.75 | 40.3 | Pb 96% |
| 72.8 | Ag | 0.0010 | 4.43 | 31.0 | 0.75 | 50.6 | Pb 99% |
| 123.1 | Ag | 3.28 | 1.64 | 159 | 0.03 | 100.0 | Pb 98% |
| 176.3 | Ag | 0.0040 | 1.84 | 13.1 | 0.73 | 4.4 | O 97% |
| 286.5 | Ag | 0.572 | 1.36 | 35.2 | 0.13 | 5.5 | O 100% |
| 296.8 | Ag | 1.58 | 1.39 | 80.9 | 0.05 | 11.9 | O 100% |
| 320.3 | Ag | 0.0904 | 3.75 | 30.3 | 0.59 | 4.0 | O 99% |
| 345.4 | Ag | 0.552 | 8.19 | 82.2 | 0.43 | 9.7 | O 99% |
| 400.8 | Ag | 11.8 | 6.76 | 580 | 0.04 | 55.2 | O 99% |
| 454.6 | Ag | 0.584 | 16.5 | 142 | 0.54 | 11.3 | O 100% |
| 475.5 | Ag | 8.48 | 12.0 | 465 | 0.08 | 34.9 | O 100%; stretches Ag–O |
| 582.1 | Ag | 8.77 | 19.0 | 528 | 0.12 | 30.2 | O 100%; stretches Au–O |

The Raman tensors are static ones, which hold for a laser well below the crystal's electronic transitions. On its k-mesh, r²SCAN+rVV10 gives a gap of 1.83 eV and a smallest direct gap of 1.97 eV. The r²SCAN run for the field gives a gap of 1.76 eV on its own mesh. HSE06 gives 2.75 eV, on the mesh of its run in a field. The laser's 2.33 eV lies within the range of these gaps, so the light may be absorbed, and the scattering may be resonant or nearly so.

These gaps are only a guide to where absorption starts, since semilocal functionals tend to make gaps too small, a k-mesh can miss the band edges, and excitons are left out. The modes' frequencies and symmetries don't depend on the laser, but the strengths are those of scattering far from resonance, and a spectrum measured with this laser may have different ones.

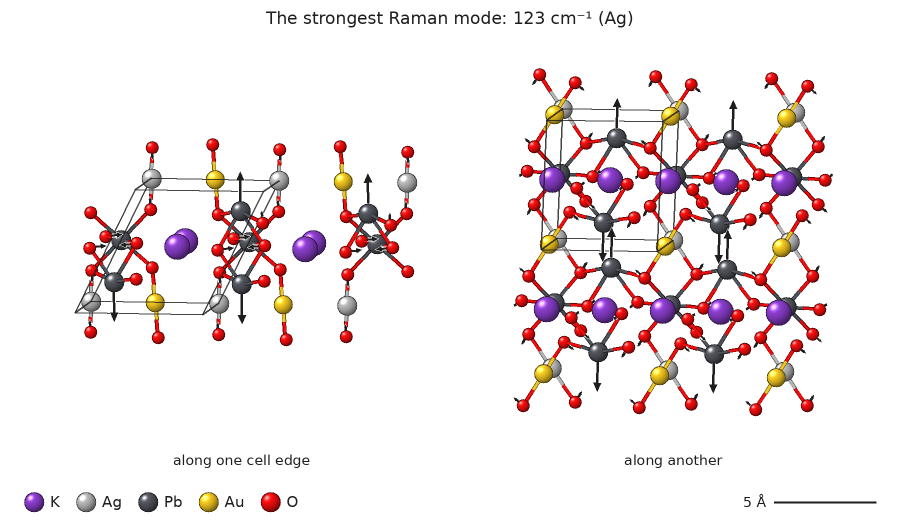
The strongest Raman mode of ordering F3-1 (P-1), at 123 cm⁻¹ (Ag). Its kinetic energy and motion: Pb 98%. The arrows give the atoms' displacements, much enlarged and seen along two edges of the cell. Those under 15% of the largest are left out.

With each line a Lorentzian of 6 cm⁻¹, an assumed width, the spectrum's peaks are as follows, in % of the tallest.

| cm⁻¹ | Height |
| --- | --- |
| 60 | 43.0 |
| 73 | 52.9 |
| 123 | 100.0 |
| 176 | 4.8 |
| 287 | 6.6 |
| 297 | 12.6 |
| 320 | 4.5 |
| 346 | 10.0 |
| 401 | 55.2 |
| 454 | 12.2 |
| 476 | 35.2 |
| 582 | 30.2 |

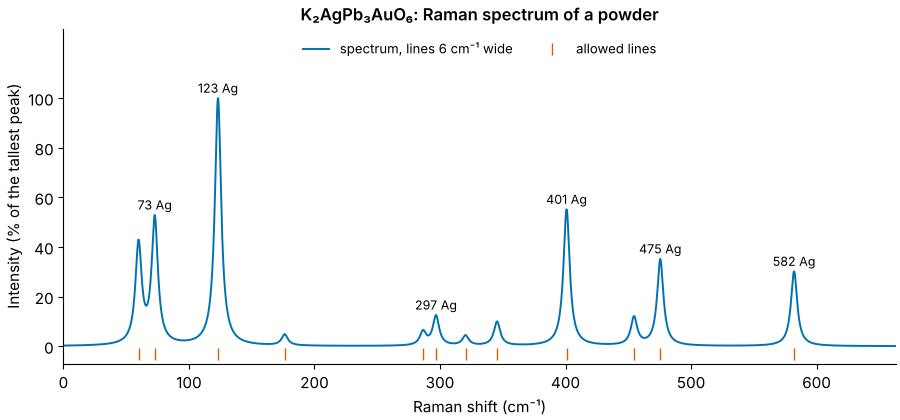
The Stokes Raman spectrum of a powder of ordering F3-1 (P-1), for a laser at 532 nm and 300 K, with resonance left out, with an assumed width of 6 cm⁻¹. The ticks mark every real line that symmetry allows.

#### Error bars

The program's estimate of 0.0824 Å² is 0% of the largest slope, 24.2 Å². An area goes as a slope's square, so the strongest lines' areas are within about 1%, and weak lines' less well.

The error bars are numerical, and rounded up. They leave out the functional's own error, which is usually the larger, and all effects of temperature.

### Ordering F3-38 (P1)

#### The Raman tensors

A vibration scatters light if it changes the polarisability. The modes are from r²SCAN+rVV10. Third-order perturbation theory in r²SCAN, in our DFT code, gives how a shift of each atom changes the cell's polarisability. It also gives an estimate of its own error.

The log of the vibrations tells of the occupations.

It returned these slopes of the polarisability in Å², for a shift of each atom along each axis, and 0.295 Å² as its estimate of any one's error. They were then made to sum to zero over the atoms, and averaged over the symmetry.

| Atom | Shift | xx | yy | zz | yz | xz | xy |
| --- | --- | --- | --- | --- | --- | --- | --- |
| Pb1 | x | -0.2149 | -6.2409 | 7.1837 | 4.6089 | 4.5458 | 8.2832 |
| Pb1 | y | 20.4661 | 19.8393 | 11.3478 | 0.8071 | 3.7995 | -2.3236 |
| Pb1 | z | 10.2362 | 3.7301 | 12.1308 | 5.0200 | 2.6723 | 0.2070 |
| Pb2 | x | 0.2884 | 6.2818 | -7.1732 | -4.6031 | -4.5486 | -8.2608 |
| Pb2 | y | -20.4586 | -19.8412 | -11.3579 | -0.7995 | -3.8137 | 2.3304 |
| Pb2 | z | -10.2865 | -3.7630 | -12.1680 | -5.0197 | -2.6775 | -0.2129 |
| Pb3 | x | -0.1378 | -0.1214 | -0.8653 | 0.1381 | -0.1424 | -0.3917 |
| Pb3 | y | -1.2295 | -0.3968 | -0.0899 | 0.5962 | 0.0425 | -0.1705 |
| Pb3 | z | 0.2558 | 0.1699 | -0.0933 | 1.0132 | -1.4758 | -0.9211 |
| Pb4 | x | 0.3326 | -7.3518 | 6.6678 | 4.6622 | 4.8805 | 9.1931 |
| Pb4 | y | 21.9991 | 15.0359 | 9.4980 | -0.4497 | 3.4142 | -3.6036 |
| Pb4 | z | 12.3254 | 3.0831 | 9.5116 | 2.8166 | 3.1847 | 0.7038 |
| Pb5 | x | 2.5469 | 7.3519 | -5.5430 | -4.1452 | -6.3373 | -7.7268 |
| Pb5 | y | -20.3702 | -19.2149 | -9.4920 | 0.3499 | -3.0663 | 3.0716 |
| Pb5 | z | -14.2658 | -3.0896 | -10.6964 | -3.1758 | -3.5666 | -0.2153 |
| Pb6 | x | 0.3358 | 0.3534 | 0.5898 | -0.2514 | 0.2807 | 0.4459 |
| Pb6 | y | 1.0552 | 0.3803 | 0.3625 | -0.4674 | 0.0660 | 0.0879 |
| Pb6 | z | 0.2128 | 0.2137 | -1.4041 | -1.6661 | 1.2711 | 0.7901 |
| Pb7 | x | 2.1336 | -5.9388 | 7.2490 | 4.6822 | 2.8971 | 9.8210 |
| Pb7 | y | 22.5280 | 15.8819 | 10.8778 | 0.4078 | 3.8540 | -2.8114 |
| Pb7 | z | 8.6523 | 3.7321 | 12.9847 | 5.2386 | 2.3620 | 0.9099 |
| Pb8 | x | -2.0847 | 5.9598 | -7.2488 | -4.6807 | -2.9011 | -9.8045 |
| Pb8 | y | -22.5079 | -15.8773 | -10.8777 | -0.4056 | -3.8633 | 2.8107 |
| Pb8 | z | -8.6513 | -3.7220 | -12.9762 | -5.2393 | -2.3665 | -0.9152 |
| Pb9 | x | -0.3308 | -0.3476 | -0.5833 | 0.2537 | -0.2850 | -0.4480 |
| Pb9 | y | -1.0385 | -0.3542 | -0.3468 | 0.4703 | -0.0701 | -0.0848 |
| Pb9 | z | -0.1715 | -0.1751 | 1.4435 | 1.6782 | -1.2710 | -0.7836 |
| Pb10 | x | -2.6440 | -7.3910 | 5.5175 | 4.1306 | 6.3521 | 7.7141 |
| Pb10 | y | 20.3159 | 19.1730 | 9.4624 | -0.3485 | 3.0638 | -3.0706 |
| Pb10 | z | 14.2680 | 3.0824 | 10.6883 | 3.1757 | 3.5564 | 0.2166 |
| Pb11 | x | -0.4186 | 7.3223 | -6.6770 | -4.6733 | -4.8688 | -9.2071 |
| Pb11 | y | -22.0148 | -15.0328 | -9.4982 | 0.4453 | -3.4083 | 3.6010 |
| Pb11 | z | -12.2916 | -3.0623 | -9.4903 | -2.8143 | -3.1799 | -0.7011 |
| Pb12 | x | 0.1359 | 0.1123 | 0.8632 | -0.1399 | 0.1377 | 0.3874 |
| Pb12 | y | 1.2264 | 0.3883 | 0.0752 | -0.6039 | -0.0533 | 0.1729 |
| Pb12 | z | -0.2902 | -0.2163 | 0.0574 | -1.0221 | 1.4743 | 0.9209 |
| K1 | x | 0.0014 | 0.0032 | -0.0018 | -0.0016 | -0.0015 | -0.0010 |
| K1 | y | -0.0057 | -0.0066 | -0.0052 | 0.0012 | -0.0041 | 0.0023 |
| K1 | z | -0.0070 | 0.0003 | -0.0064 | -0.0012 | -0.0008 | -0.0026 |
| K2 | x | -0.0004 | 0.0017 | -0.0028 | -0.0019 | -0.0016 | -0.0009 |
| K2 | y | 0.0028 | 0.0008 | -0.0023 | 0.0032 | 0.0033 | -0.0021 |
| K2 | z | -0.0062 | -0.0004 | -0.0037 | 0.0019 | 0.0050 | 0.0003 |
| K3 | x | -0.1425 | -0.0465 | -0.1526 | 0.0209 | 0.0211 | 0.1335 |
| K3 | y | -0.0137 | 0.3948 | 0.0438 | -0.0345 | 0.1080 | -0.0097 |
| K3 | z | -0.4910 | -0.0401 | -0.6740 | -0.0613 | -0.1282 | 0.0396 |
| K4 | x | 0.1104 | -0.0356 | 0.1701 | 0.0273 | -0.0089 | -0.1524 |
| K4 | y | 0.0577 | 0.5697 | -0.0292 | 0.0410 | 0.0874 | -0.0204 |
| K4 | z | -0.0981 | 0.0759 | -0.5931 | -0.2412 | -0.1162 | -0.0189 |
| K5 | x | 0.0006 | 0.0023 | -0.0016 | -0.0011 | -0.0008 | -0.0006 |
| K5 | y | -0.0049 | -0.0030 | -0.0050 | 0.0011 | -0.0022 | 0.0017 |
| K5 | z | 0.0016 | 0.0067 | 0.0069 | -0.0002 | -0.0006 | -0.0018 |
| K6 | x | -0.0005 | 0.0015 | -0.0015 | -0.0011 | -0.0014 | -0.0004 |
| K6 | y | 0.0037 | 0.0023 | -0.0015 | 0.0022 | 0.0015 | -0.0004 |
| K6 | z | 0.0028 | 0.0020 | 0.0055 | 0.0018 | 0.0024 | -0.0002 |
| K7 | x | 0.1468 | 0.0505 | 0.1542 | -0.0200 | -0.0223 | -0.1322 |
| K7 | y | 0.0153 | -0.3953 | -0.0469 | 0.0343 | -0.1081 | 0.0084 |
| K7 | z | 0.4947 | 0.0468 | 0.6744 | 0.0578 | 0.1240 | -0.0372 |
| K8 | x | -0.1108 | 0.0336 | -0.1721 | -0.0268 | 0.0109 | 0.1517 |
| K8 | y | -0.0578 | -0.5689 | 0.0347 | -0.0441 | -0.0894 | 0.0207 |
| K8 | z | 0.0971 | -0.0771 | 0.5924 | 0.2377 | 0.1125 | 0.0218 |
| Ag1 | x | 0.9253 | -0.3648 | -0.4414 | 0.5895 | -0.2652 | -0.1959 |
| Ag1 | y | -0.8337 | 0.3846 | -0.8830 | 0.3539 | 0.2797 | -0.0759 |
| Ag1 | z | -0.0809 | 0.7845 | 0.7704 | -1.3611 | -0.1646 | 0.2801 |
| Ag2 | x | -0.0076 | -0.0030 | 0.0087 | -0.0069 | 0.0042 | -0.0049 |
| Ag2 | y | -0.0077 | 0.0006 | 0.0159 | -0.0032 | -0.0097 | 0.0012 |
| Ag2 | z | 0.0100 | -0.0038 | -0.0067 | 0.0093 | 0.0147 | -0.0062 |
| Ag3 | x | -0.9106 | 0.3707 | 0.4356 | -0.5839 | 0.2555 | 0.1961 |
| Ag3 | y | 0.8415 | -0.3787 | 0.8840 | -0.3557 | -0.2734 | 0.0768 |
| Ag3 | z | 0.0678 | -0.7819 | -0.7662 | 1.3512 | 0.1512 | -0.2744 |
| Ag4 | x | -0.0083 | -0.0048 | -0.0059 | -0.0051 | 0.0053 | -0.0043 |
| Ag4 | y | -0.0049 | -0.0033 | 0.0224 | 0.0032 | -0.0050 | 0.0019 |
| Ag4 | z | 0.0084 | 0.0012 | -0.0085 | 0.0116 | 0.0144 | -0.0038 |
| O1 | x | -2.9815 | -4.3109 | 0.8372 | 0.9383 | 1.3084 | -0.6183 |
| O1 | y | -2.2431 | -0.4936 | -1.2780 | -1.3166 | -0.2439 | -1.1248 |
| O1 | z | -7.2217 | -8.6659 | -11.0145 | -3.2663 | -1.7817 | 0.8432 |
| O2 | x | 2.9511 | 4.2935 | -0.8500 | -0.9463 | -1.3085 | 0.6163 |
| O2 | y | 2.2235 | 0.4912 | 1.2643 | 1.3078 | 0.2533 | 1.1204 |
| O2 | z | 7.2016 | 8.6656 | 10.9927 | 3.2560 | 1.7752 | -0.8334 |
| O3 | x | -0.4201 | 0.6253 | -3.1798 | -2.7123 | 0.5918 | -0.3232 |
| O3 | y | 6.9621 | 10.9719 | 6.2365 | 1.2684 | 0.7946 | -1.3611 |
| O3 | z | -3.7910 | -5.5271 | -4.5817 | 0.0037 | -1.7479 | -0.4926 |
| O4 | x | 0.4495 | -0.6088 | 3.1809 | 2.7163 | -0.5881 | 0.3219 |
| O4 | y | -7.0053 | -11.0115 | -6.2399 | -1.2646 | -0.8039 | 1.3643 |
| O4 | z | 3.8076 | 5.5382 | 4.5967 | 0.0018 | 1.7550 | 0.4972 |
| O5 | x | -4.8892 | 7.0442 | 3.5116 | 3.5768 | 2.2167 | -1.0570 |
| O5 | y | 2.4007 | 4.8502 | 2.0288 | 0.3196 | 1.5884 | 1.7918 |
| O5 | z | -3.8908 | -5.0566 | -4.9997 | -1.1702 | 0.0286 | 1.3769 |
| O6 | x | 4.8993 | -7.0372 | -3.4887 | -3.5649 | -2.2238 | 1.0416 |
| O6 | y | -2.3655 | -4.8279 | -2.0030 | -0.3174 | -1.5746 | -1.7952 |
| O6 | z | 3.9252 | 5.0782 | 5.0159 | 1.1665 | -0.0231 | -1.3764 |
| O7 | x | -3.6319 | -3.9447 | 1.2738 | 1.6537 | 0.4652 | -0.1379 |
| O7 | y | -1.5796 | -1.3066 | -1.9793 | -2.9892 | 0.6919 | -0.7407 |
| O7 | z | -6.0636 | -9.7910 | -9.3654 | -4.5667 | 0.7086 | 1.5392 |
| O8 | x | 2.0897 | 5.1469 | -2.7012 | -1.9156 | -0.3823 | -0.1226 |
| O8 | y | 0.4281 | 2.8390 | 2.1980 | 3.6675 | -0.5423 | 0.9288 |
| O8 | z | 6.6967 | 14.2738 | 12.2212 | 5.1796 | -0.2181 | -1.3414 |
| O9 | x | -2.6307 | 0.1022 | -3.6866 | -2.3708 | 0.9772 | -0.5089 |
| O9 | y | 7.3764 | 12.4607 | 6.7905 | 1.3018 | 0.8904 | -1.5690 |
| O9 | z | -2.8275 | -5.1784 | -4.4436 | -0.5712 | -1.1639 | -0.1550 |
| O10 | x | 3.9181 | -1.2595 | 4.4204 | 2.2009 | -0.5902 | 0.3643 |
| O10 | y | -5.9421 | -18.4613 | -5.6128 | -2.7871 | -0.2557 | -0.9964 |
| O10 | z | 1.9756 | 4.3012 | 4.9238 | 0.5130 | 1.1622 | 0.4303 |
| O11 | x | -5.2348 | 6.7442 | 2.8253 | 3.1880 | 2.5747 | -1.4995 |
| O11 | y | 2.8104 | 4.8370 | 0.8331 | -0.3397 | 1.3213 | 1.3758 |
| O11 | z | -3.6584 | -5.7583 | -5.6671 | -2.3371 | 0.2583 | 1.1758 |
| O12 | x | 5.0440 | -10.7878 | -3.7831 | -3.9012 | -2.7057 | 1.6578 |
| O12 | y | -2.0729 | -5.0069 | -1.1674 | 0.3489 | -1.2854 | -1.7324 |
| O12 | z | 4.0946 | 7.8505 | 6.9062 | 2.8021 | -0.0328 | -1.1578 |
| O13 | x | -0.8117 | -5.6550 | 1.9048 | 0.5187 | 0.6169 | -0.4807 |
| O13 | y | -1.1899 | -2.3770 | -1.5941 | -1.8424 | -0.5074 | -1.1459 |
| O13 | z | -8.1192 | -13.5399 | -11.5102 | -3.1915 | -1.9481 | 0.6014 |
| O14 | x | 0.7949 | 5.6523 | -1.8974 | -0.5188 | -0.6150 | 0.4785 |
| O14 | y | 1.1640 | 2.3759 | 1.5701 | 1.8382 | 0.5170 | 1.1442 |
| O14 | z | 8.0921 | 13.5382 | 11.4664 | 3.1845 | 1.9490 | -0.5956 |
| O15 | x | -2.3416 | 2.0084 | -4.0777 | -2.6357 | 0.1677 | -0.3759 |
| O15 | y | 6.1063 | 17.2067 | 5.2126 | 2.3804 | 0.0246 | 1.0857 |
| O15 | z | -2.9893 | -4.9086 | -4.6670 | 0.2733 | -1.6641 | -0.5590 |
| O16 | x | 2.3673 | -1.9902 | 4.0743 | 2.6372 | -0.1656 | 0.3781 |
| O16 | y | -6.1289 | -17.2607 | -5.2079 | -2.3748 | -0.0294 | -1.0866 |
| O16 | z | 2.9680 | 4.8837 | 4.6454 | -0.2749 | 1.6720 | 0.5611 |
| O17 | x | -4.3713 | 11.0402 | 4.6772 | 4.3466 | 2.3319 | -1.0591 |
| O17 | y | 1.3957 | 5.2158 | 1.8721 | 0.3242 | 1.0849 | 2.2924 |
| O17 | z | -4.6579 | -7.2848 | -5.1219 | -1.3667 | -0.1731 | 1.5339 |
| O18 | x | 4.3709 | -11.0551 | -4.6635 | -4.3418 | -2.3380 | 1.0483 |
| O18 | y | -1.3962 | -5.2356 | -1.8752 | -0.3268 | -1.0814 | -2.2935 |
| O18 | z | 4.6473 | 7.2646 | 5.0893 | 1.3537 | 0.1705 | -1.5384 |
| O19 | x | -2.0601 | -5.1424 | 2.7170 | 1.9231 | 0.3755 | 0.1247 |
| O19 | y | -0.4122 | -2.8305 | -2.1748 | -3.6611 | 0.5379 | -0.9299 |
| O19 | z | -6.6897 | -14.2661 | -12.1945 | -5.1619 | 0.2206 | 1.3339 |
| O20 | x | 3.6741 | 3.9586 | -1.2653 | -1.6499 | -0.4641 | 0.1407 |
| O20 | y | 1.6042 | 1.3263 | 2.0176 | 3.0027 | -0.6889 | 0.7395 |
| O20 | z | 6.0857 | 9.8157 | 9.4007 | 4.5884 | -0.7025 | -1.5463 |
| O21 | x | -3.9335 | 1.2481 | -4.4110 | -2.2003 | 0.5848 | -0.3618 |
| O21 | y | 5.9644 | 18.4920 | 5.6077 | 2.7848 | 0.2624 | 0.9950 |
| O21 | z | -1.9987 | -4.3242 | -4.9396 | -0.5207 | -1.1600 | -0.4368 |
| O22 | x | 2.5840 | -0.1340 | 3.6839 | 2.3732 | -0.9754 | 0.5118 |
| O22 | y | -7.3427 | -12.4268 | -6.7834 | -1.2962 | -0.8765 | 1.5625 |
| O22 | z | 2.8532 | 5.1947 | 4.4649 | 0.5713 | 1.1611 | 0.1505 |
| O23 | x | -5.0446 | 10.7894 | 3.7607 | 3.8928 | 2.7071 | -1.6486 |
| O23 | y | 2.0631 | 4.9892 | 1.1501 | -0.3555 | 1.2818 | 1.7360 |
| O23 | z | -4.1115 | -7.8767 | -6.9213 | -2.8068 | 0.0278 | 1.1542 |
| O24 | x | 5.2336 | -6.7450 | -2.8398 | -3.1940 | -2.5722 | 1.5095 |
| O24 | y | -2.7921 | -4.8174 | -0.8206 | 0.3332 | -1.3175 | -1.3794 |
| O24 | z | 3.6786 | 5.7756 | 5.6912 | 2.3398 | -0.2550 | -1.1761 |
| Au1 | x | -0.2000 | 0.9942 | 1.5868 | 0.2119 | 0.2975 | -0.1141 |
| Au1 | y | 0.3148 | -0.7418 | 0.9141 | -0.9308 | 0.1512 | -0.1708 |
| Au1 | z | -0.5171 | -0.8340 | -2.0487 | 0.9802 | 0.2433 | 0.1996 |
| Au2 | x | 0.6618 | -0.5009 | -0.4349 | 0.4075 | -0.3558 | -0.0637 |
| Au2 | y | -1.0354 | 0.2563 | -1.1766 | 0.5043 | 0.1450 | 0.0238 |
| Au2 | z | 0.3030 | 0.8431 | 1.1755 | -1.2812 | 0.3482 | 0.0538 |
| Au3 | x | -0.6581 | 0.4996 | 0.4325 | -0.4059 | 0.3555 | 0.0571 |
| Au3 | y | 1.0312 | -0.2393 | 1.1823 | -0.5148 | -0.1441 | -0.0281 |
| Au3 | z | -0.3099 | -0.8463 | -1.1763 | 1.2849 | -0.3549 | -0.0450 |
| Au4 | x | 0.2251 | -0.9747 | -1.5769 | -0.1988 | -0.2920 | 0.1262 |
| Au4 | y | -0.3029 | 0.7459 | -0.9537 | 0.9304 | -0.1466 | 0.1788 |
| Au4 | z | 0.5246 | 0.8373 | 2.0827 | -0.9951 | -0.2520 | -0.1928 |

Summing over the atoms with a mode's eigenvector, over the roots of the masses, gives its Raman tensor, in Å²/√amu. A degenerate mode has one for each partner.

| cm⁻¹ | Symmetry | xx | yy | zz | yz | xz | xy |
| --- | --- | --- | --- | --- | --- | --- | --- |
| 21.2 | A | 0.033 | 0.003 | 0.079 | -0.015 | 0.011 | -0.023 |
| 22.3 | A | 0.000 | 0.000 | 0.000 | 0.000 | 0.000 | 0.000 |
| 25.3 | A | 0.056 | 0.009 | 0.018 | -0.019 | -0.006 | -0.033 |
| 25.3 | A | -0.005 | -0.001 | -0.002 | 0.001 | 0.001 | 0.001 |
| 28.4 | A | 0.001 | 0.001 | 0.002 | 0.000 | -0.001 | 0.000 |
| 31.9 | A | 0.040 | -0.094 | -0.015 | 0.015 | 0.079 | 0.010 |
| 37.4 | A | 0.001 | 0.003 | 0.000 | 0.001 | 0.001 | -0.001 |
| 39.1 | A | -0.152 | 0.067 | 0.027 | -0.056 | 0.036 | -0.055 |
| 39.4 | A | 0.018 | 0.009 | 0.021 | 0.003 | 0.007 | 0.005 |
| 39.4 | A | 0.005 | -0.109 | -0.182 | 0.019 | -0.084 | 0.012 |
| 41.2 | A | 0.005 | 0.000 | 0.006 | -0.001 | 0.002 | -0.001 |
| 41.9 | A | 0.124 | -0.073 | 0.132 | -0.014 | 0.024 | -0.014 |
| 43.3 | A | -0.001 | 0.000 | -0.001 | 0.000 | -0.001 | 0.001 |
| 44.6 | A | -0.168 | 0.021 | -0.087 | -0.015 | -0.078 | 0.068 |
| 45.3 | A | -0.001 | 0.000 | 0.000 | -0.001 | -0.001 | 0.000 |
| 54.0 | A | -0.001 | 0.001 | -0.003 | 0.000 | -0.001 | -0.003 |
| 57.0 | A | 0.087 | -0.008 | 0.076 | -0.021 | 0.041 | 0.042 |
| 59.6 | A | -0.244 | -0.301 | 0.345 | 0.375 | 0.102 | 0.131 |
| 59.7 | A | -0.056 | -0.123 | 0.133 | 0.122 | 0.042 | 0.062 |
| 59.9 | A | -0.038 | 1.211 | -1.215 | -0.778 | -0.396 | -0.731 |
| 63.4 | A | -0.166 | 0.090 | -0.024 | -0.111 | 0.132 | -0.024 |
| 63.7 | A | 0.004 | 0.005 | -0.005 | -0.002 | -0.006 | -0.005 |
| 65.3 | A | -0.001 | 0.001 | 0.000 | 0.000 | 0.000 | 0.000 |
| 67.6 | A | 0.046 | -0.176 | 0.071 | 0.176 | 0.113 | 0.142 |
| 67.7 | A | 0.041 | -0.156 | 0.064 | 0.156 | 0.100 | 0.128 |
| 69.0 | A | 0.182 | -0.006 | -0.235 | 0.046 | 0.069 | -0.115 |
| 70.6 | A | 0.004 | -0.008 | 0.008 | 0.007 | 0.008 | 0.013 |
| 71.2 | A | 0.003 | 0.010 | -0.009 | -0.006 | -0.009 | -0.011 |
| 71.5 | A | 0.092 | -0.201 | 0.191 | 0.167 | 0.074 | 0.426 |
| 72.0 | A | -0.016 | 1.096 | -1.076 | -0.730 | -0.860 | -1.609 |
| 72.6 | A | 0.001 | 0.011 | -0.009 | -0.007 | -0.008 | -0.014 |
| 73.7 | A | -0.002 | 0.011 | -0.009 | -0.007 | -0.008 | -0.017 |
| 76.5 | A | -0.003 | 0.000 | 0.001 | 0.001 | 0.002 | 0.001 |
| 77.0 | A | 0.263 | -0.014 | -0.182 | -0.018 | -0.269 | -0.114 |
| 79.5 | A | 0.024 | 0.181 | -0.148 | -0.137 | -0.160 | -0.329 |
| 80.1 | A | 0.002 | -0.005 | 0.004 | 0.005 | 0.005 | 0.010 |
| 81.4 | A | -0.007 | 0.001 | -0.005 | -0.006 | 0.004 | -0.002 |
| 81.4 | A | 0.051 | 0.001 | 0.036 | 0.037 | -0.040 | -0.009 |
| 83.9 | A | -0.091 | -0.082 | 0.057 | -0.021 | 0.005 | 0.079 |
| 84.1 | A | -0.003 | -0.002 | 0.002 | -0.001 | 0.001 | 0.002 |
| 85.6 | A | -0.002 | 0.001 | 0.004 | -0.001 | 0.000 | 0.000 |
| 85.8 | A | -0.004 | 0.002 | 0.013 | -0.001 | -0.001 | 0.005 |
| 86.0 | A | -0.032 | 0.020 | 0.120 | -0.010 | -0.015 | 0.055 |
| 89.1 | A | 0.000 | -0.001 | 0.000 | 0.000 | 0.001 | 0.000 |
| 94.8 | A | 0.001 | 0.002 | 0.000 | -0.002 | -0.002 | -0.002 |
| 97.5 | A | -0.005 | 0.013 | -0.005 | 0.003 | 0.006 | 0.001 |
| 97.6 | A | 0.017 | -0.047 | 0.016 | -0.007 | -0.015 | -0.003 |
| 98.6 | A | 0.002 | -0.001 | 0.000 | -0.001 | -0.001 | -0.001 |
| 102.8 | A | 0.002 | 0.000 | -0.002 | 0.001 | 0.001 | 0.001 |
| 105.3 | A | 0.298 | 0.065 | 0.155 | -0.028 | 0.025 | -0.117 |
| 109.6 | A | -0.108 | -0.145 | -0.030 | -0.081 | -0.075 | -0.038 |
| 110.0 | A | 0.000 | -0.001 | 0.000 | -0.001 | -0.001 | -0.001 |
| 111.4 | A | 0.002 | 0.000 | 0.000 | 0.000 | 0.000 | -0.001 |
| 116.4 | A | -0.004 | -0.003 | -0.002 | 0.000 | -0.002 | 0.001 |
| 118.7 | A | -0.353 | 0.247 | -0.199 | -0.070 | -0.052 | -0.015 |
| 119.7 | A | -0.006 | -0.001 | -0.004 | -0.001 | -0.001 | 0.000 |
| 122.6 | A | -0.028 | -0.022 | -0.016 | -0.002 | -0.006 | 0.002 |
| 123.2 | A | 4.694 | 3.278 | 2.654 | 0.450 | 0.776 | -0.411 |
| 125.1 | A | -0.595 | -0.552 | -0.383 | -0.112 | -0.084 | 0.059 |
| 127.6 | A | -0.002 | -0.003 | -0.003 | -0.001 | -0.001 | 0.001 |
| 129.2 | A | 0.000 | -0.001 | -0.002 | 0.000 | 0.000 | 0.001 |
| 141.6 | A | -0.148 | -0.095 | -0.059 | -0.034 | 0.029 | -0.036 |
| 141.6 | A | -0.025 | -0.019 | -0.014 | -0.006 | 0.008 | -0.001 |
| 141.9 | A | -0.255 | -0.224 | -0.180 | -0.070 | 0.094 | 0.024 |
| 144.5 | A | 0.001 | 0.000 | 0.000 | 0.000 | 0.000 | -0.001 |
| 147.3 | A | 0.229 | 0.205 | 0.257 | -0.023 | -0.017 | 0.043 |
| 152.8 | A | -0.001 | -0.002 | -0.001 | 0.000 | 0.000 | 0.000 |
| 154.3 | A | -0.054 | 0.008 | -0.090 | -0.006 | -0.009 | -0.071 |
| 155.0 | A | -0.006 | -0.001 | -0.004 | 0.001 | -0.002 | -0.003 |
| 156.6 | A | 0.147 | 0.087 | 0.074 | -0.049 | 0.055 | 0.053 |
| 159.0 | A | 0.000 | 0.003 | -0.001 | -0.001 | 0.001 | 0.001 |
| 160.5 | A | 0.001 | -0.001 | 0.001 | 0.000 | -0.001 | -0.001 |
| 163.8 | A | 0.002 | 0.004 | -0.004 | -0.002 | 0.001 | 0.002 |
| 175.8 | A | 0.058 | 0.853 | -0.913 | -0.607 | 0.254 | 0.562 |
| 182.2 | A | 0.001 | 0.007 | -0.004 | -0.003 | 0.001 | 0.003 |
| 190.4 | A | -0.527 | 0.407 | 0.102 | 0.016 | 0.164 | -0.062 |
| 198.5 | A | -0.010 | 0.000 | 0.004 | 0.000 | 0.005 | -0.001 |
| 205.9 | A | 0.002 | 0.000 | 0.000 | 0.000 | 0.000 | 0.000 |
| 210.7 | A | -0.051 | -0.048 | 0.036 | 0.008 | -0.031 | 0.007 |
| 213.5 | A | 0.001 | 0.000 | -0.002 | 0.000 | -0.001 | 0.000 |
| 215.4 | A | 0.002 | 0.001 | -0.001 | 0.000 | 0.000 | 0.001 |
| 226.4 | A | 0.000 | 0.001 | 0.002 | 0.000 | 0.001 | 0.000 |
| 226.8 | A | 0.000 | 0.000 | -0.001 | 0.000 | 0.000 | -0.001 |
| 227.3 | A | 0.073 | -0.082 | 0.008 | 0.019 | -0.010 | 0.056 |
| 228.0 | A | 0.001 | -0.002 | 0.000 | 0.001 | -0.001 | 0.001 |
| 243.7 | A | -0.196 | 0.428 | 0.174 | -0.071 | -0.025 | -0.127 |
| 253.0 | A | 0.003 | -0.007 | -0.006 | 0.000 | -0.003 | 0.004 |
| 267.8 | A | 0.001 | 0.015 | 0.010 | 0.001 | 0.007 | -0.011 |
| 269.3 | A | 0.071 | -0.104 | -0.072 | -0.038 | -0.056 | 0.158 |
| 276.6 | A | 0.184 | -0.348 | -0.473 | -0.068 | -0.121 | 0.393 |
| 281.3 | A | -0.011 | -0.044 | -0.042 | 0.002 | -0.008 | 0.019 |
| 287.4 | A | 0.483 | 0.988 | 0.407 | -0.207 | -0.199 | -0.597 |
| 289.4 | A | -0.061 | 0.097 | -0.124 | -0.057 | -0.471 | -0.857 |
| 290.8 | A | -0.020 | -0.039 | -0.044 | 0.001 | -0.008 | 0.016 |
| 292.0 | A | 1.653 | 2.801 | 3.214 | 0.022 | 0.910 | 0.002 |
| 294.7 | A | 0.083 | 0.138 | 0.145 | -0.002 | 0.038 | -0.013 |
| 298.5 | A | -0.831 | -1.505 | -1.092 | 0.164 | -0.389 | 0.546 |
| 299.5 | A | -0.054 | -0.094 | -0.079 | 0.006 | -0.030 | 0.016 |
| 302.2 | A | 0.008 | 0.008 | 0.007 | -0.002 | -0.005 | -0.009 |
| 310.1 | A | -0.549 | -0.346 | -0.392 | 0.179 | 0.120 | 0.299 |
| 312.5 | A | -0.013 | -0.009 | -0.006 | 0.003 | -0.003 | -0.001 |
| 318.5 | A | 0.005 | 0.026 | -0.023 | -0.011 | 0.012 | 0.019 |
| 319.2 | A | -0.299 | -1.066 | 1.011 | 0.548 | -0.390 | -0.907 |
| 321.4 | A | -0.470 | 0.944 | -1.097 | -0.760 | 0.433 | 0.700 |
| 324.2 | A | 0.005 | 0.013 | -0.009 | -0.010 | -0.003 | 0.012 |
| 340.5 | A | 0.010 | -0.007 | 0.005 | 0.001 | -0.006 | -0.003 |
| 343.8 | A | -0.520 | 0.121 | 0.125 | 0.109 | 0.196 | -0.170 |
| 343.9 | A | -1.341 | 0.313 | 0.312 | 0.279 | 0.506 | -0.435 |
| 345.2 | A | 4.365 | -0.273 | 0.616 | -0.539 | -1.403 | 0.709 |
| 352.0 | A | -0.425 | -0.043 | -0.043 | -0.100 | 0.320 | 0.095 |
| 355.9 | A | -0.015 | -0.004 | -0.006 | -0.002 | 0.010 | 0.007 |
| 356.5 | A | 0.368 | 0.320 | 0.268 | 0.069 | -0.162 | -0.164 |
| 356.9 | A | 0.004 | -0.013 | -0.007 | -0.004 | 0.000 | 0.003 |
| 357.7 | A | -0.004 | -0.001 | 0.003 | 0.003 | 0.000 | -0.002 |
| 366.4 | A | 0.382 | 0.705 | 0.421 | 0.085 | 0.146 | -0.249 |
| 370.8 | A | -0.271 | -0.834 | -0.166 | 0.003 | -0.091 | -0.008 |
| 374.0 | A | 0.003 | 0.006 | 0.001 | -0.001 | 0.002 | -0.002 |
| 376.1 | A | -0.001 | -0.002 | -0.003 | -0.001 | 0.000 | 0.000 |
| 380.3 | A | -0.613 | -1.126 | -0.194 | 0.118 | -0.107 | 0.258 |
| 381.2 | A | 0.022 | 0.030 | 0.019 | 0.004 | 0.002 | 0.000 |
| 385.9 | A | -0.694 | -1.175 | -0.574 | -0.138 | -0.026 | 0.016 |
| 393.6 | A | 0.014 | 0.044 | 0.025 | 0.011 | 0.002 | -0.001 |
| 397.8 | A | 2.145 | 4.692 | 2.689 | 0.790 | 0.277 | -0.082 |
| 398.2 | A | 0.108 | 0.226 | 0.134 | 0.038 | 0.013 | -0.004 |
| 402.8 | A | 4.805 | 7.723 | 5.865 | 1.551 | 0.600 | -0.243 |
| 403.4 | A | -0.015 | -0.038 | -0.037 | -0.016 | -0.003 | 0.004 |
| 407.1 | A | 0.278 | 1.332 | 1.407 | 0.879 | 0.104 | -0.193 |
| 412.0 | A | -0.026 | -0.101 | -0.083 | -0.052 | 0.003 | 0.011 |
| 414.6 | A | 0.182 | 1.098 | 0.942 | 0.717 | -0.135 | -0.130 |
| 418.1 | A | -0.001 | -0.018 | -0.015 | -0.016 | 0.005 | 0.003 |
| 419.4 | A | -0.480 | -1.034 | -0.974 | -0.501 | 0.124 | 0.062 |
| 419.8 | A | -0.163 | -0.360 | -0.342 | -0.180 | 0.045 | 0.023 |
| 423.4 | A | 0.115 | -0.298 | -0.114 | 0.063 | -0.042 | 0.009 |
| 450.0 | A | 0.033 | 0.039 | -0.010 | -0.022 | -0.005 | -0.008 |
| 451.9 | A | 0.049 | 0.055 | -0.030 | -0.040 | -0.005 | -0.005 |
| 452.8 | A | 0.521 | 3.734 | 0.155 | -0.031 | 0.157 | -0.190 |
| 454.3 | A | 1.830 | -4.459 | -2.419 | -2.572 | -0.708 | 0.136 |
| 458.9 | A | -0.166 | -5.045 | -1.104 | -0.646 | -0.355 | 0.631 |
| 473.8 | A | 0.001 | -0.023 | 0.000 | -0.002 | -0.002 | 0.003 |
| 478.3 | A | -1.890 | -3.498 | -4.007 | -1.708 | -0.833 | 0.133 |
| 506.0 | A | 2.260 | 4.017 | 2.693 | 0.567 | 0.782 | -0.410 |
| 510.3 | A | 0.003 | -0.001 | 0.004 | 0.000 | -0.001 | 0.000 |
| 523.1 | A | 0.016 | 0.015 | 0.028 | 0.009 | 0.003 | -0.002 |
| 537.6 | A | 2.321 | 2.977 | 3.093 | 1.182 | 0.417 | -0.310 |
| 539.5 | A | -0.019 | -0.065 | 0.024 | 0.024 | -0.010 | 0.000 |
| 541.4 | A | -0.173 | 1.255 | -2.123 | -1.338 | 0.201 | 0.153 |
| 558.4 | A | -0.003 | -0.003 | -0.008 | -0.004 | 0.000 | 0.001 |
| 572.0 | A | 1.447 | 4.479 | 0.656 | 0.091 | 0.145 | 0.204 |
| 573.0 | A | 0.041 | 0.148 | 0.005 | -0.008 | 0.006 | 0.009 |
| 577.4 | A | 0.079 | 0.119 | 0.146 | 0.093 | -0.008 | -0.020 |
| 579.0 | A | -1.468 | -2.135 | -2.852 | -1.811 | 0.152 | 0.385 |
| 583.7 | A | 0.048 | 0.159 | 0.067 | 0.042 | 0.000 | 0.003 |
| 584.2 | A | 2.199 | 7.699 | 3.341 | 2.063 | -0.027 | 0.204 |

#### The lines of a powder

A powder sees only a tensor's mean a and its anisotropy γ, summed in squares over any partners. The activity, here for each primitive cell, is 45a² + 7γ², and the depolarisation ratio is 3γ²/(45a² + 4γ²), which is 0.75 unless the mode keeps the whole symmetry. For the strongest line, at 123 cm⁻¹ (A), a² = 12.5454 and γ² = 6.2014 Å⁴/amu, so 45a² + 7γ² = 607.95. A line's area is the activity times (ν₀ − ν)⁴ (n + 1)/ν, where ν₀ is the laser's 18,797 cm⁻¹ and n is the mode's occupation, here 1.242 at 300 K. These modes include polar ones. Light that is sent straight back makes a wave along its own path, whose field mixes those modes and moves some of their scattering to other frequencies. So the waves were found for 300 directions, and each one's scattering was shared among the modes that it is made of, with a weight of 1/(1 + (Δ/15 cm⁻¹)⁴) for its distance Δ from each. That usually lowers a polar line's activity, and mixing can raise it. The depolarisation ratios are those of the plain tensors. For this line the activity that is seen becomes 605.79. As the share of the light that is sent straight back, this line's is 831 × 10⁻⁹ per cm and steradian.

| cm⁻¹ | Symmetry | a² | γ² | Activity (Å⁴/amu) | Activity seen | Depolarisation | Area (strongest = 100) | Kinetic energy and motion |
| --- | --- | --- | --- | --- | --- | --- | --- | --- |
| 21.2 | A | 0.0015 | 0.0070 | 0.115 | 0.115 | 0.22 | 0.5 | Pb 62%, Au 20% |
| 22.3 | A | 0 | 0 | 0 | 0 | 0.74 | 0.0 | Pb 68% |
| 25.3 | A | 0.0008 | 0.0065 | 0.0799 | 0.0799 | 0.32 | 0.3 | Pb 60%, Au 23% |
| 25.3 | A | 0 | 0 | 0.0004 | 0.0003 | 0.19 | 0.0 | Pb 63% |
| 28.4 | A | 0 | 0 | 0.0001 | 0.0001 | 0.05 | 0.0 | Pb 57%, K 26% |
| 31.9 | A | 0.0005 | 0.0332 | 0.256 | 0.256 | 0.64 | 0.5 | Pb 82% |
| 37.4 | A | 0 | 0 | 0.0002 | 0.0002 | 0.37 | 0.0 | K 46%, Ag 45% |
| 39.1 | A | 0.0004 | 0.0629 | 0.457 | 0.459 | 0.70 | 0.6 | K 45%, Au 34%, Pb 16% |
| 39.4 | A | 0.0003 | 0.0004 | 0.0142 | 0.0463 | 0.08 | 0.1 | Au 39%, K 38% |
| 39.4 | A | 0.0091 | 0.0493 | 0.755 | 0.721 | 0.24 | 1.0 | Pb 69% |
| 41.2 | A | 0 | 0.0001 | 0.0010 | 0.0031 | 0.20 | 0.0 | K 41%, Ag 32%, Au 18% |
| 41.9 | A | 0.0037 | 0.0436 | 0.472 | 0.470 | 0.38 | 0.6 | Pb 63%, Au 24% |
| 43.3 | A | 0 | 0 | 0 | 0.0004 | 0.47 | 0.0 | Pb 65% |
| 44.6 | A | 0.0061 | 0.0594 | 0.690 | 0.689 | 0.35 | 0.7 | Pb 58%, Au 17% |
| 45.3 | A | 0 | 0 | 0 | 0.0001 | 0.74 | 0.0 | Pb 64%, K 18% |
| 54.0 | A | 0 | 0 | 0.0003 | 0.0806 | 0.67 | 0.1 | Pb 53%, Au 21% |
| 57.0 | A | 0.0027 | 0.0200 | 0.260 | 0.260 | 0.30 | 0.2 | Au 52%, Pb 37% |
| 59.6 | A | 0.0045 | 0.888 | 6.42 | 6.21 | 0.71 | 3.9 | Pb 64%, Au 16% |
| 59.7 | A | 0.0002 | 0.114 | 0.811 | 1.63 | 0.73 | 1.0 | Au 46%, Pb 20%, Ag 17% |
| 59.9 | A | 0.0002 | 8.31 | 58.2 | 57.5 | 0.75 | 35.3 | Pb 93% |
| 63.4 | A | 0.0011 | 0.140 | 1.03 | 1.03 | 0.69 | 0.6 | Au 61%, Pb 22% |
| 63.7 | A | 0 | 0.0003 | 0.0022 | 0.0122 | 0.71 | 0.0 | Pb 40%, Au 39% |
| 65.3 | A | 0 | 0 | 0 | 0.0111 | 0.69 | 0.0 | Pb 38%, Au 38% |
| 67.6 | A | 0.0004 | 0.247 | 1.74 | 1.88 | 0.74 | 0.9 | Pb 44%, Ag 25%, Au 21% |
| 67.7 | A | 0.0003 | 0.196 | 1.39 | 1.26 | 0.74 | 0.6 | Pb 42%, Ag 27%, Au 20% |
| 69.0 | A | 0.0004 | 0.191 | 1.36 | 1.35 | 0.73 | 0.6 | Pb 53%, Au 34% |
| 70.6 | A | 0 | 0.0010 | 0.0073 | 0.0058 | 0.74 | 0.0 | Pb 67%, Ag 22% |
| 71.2 | A | 0 | 0.0009 | 0.0067 | 0.0056 | 0.73 | 0.0 | Pb 75% |
| 71.5 | A | 0.0008 | 0.770 | 5.42 | 5.42 | 0.74 | 2.4 | Pb 75% |
| 72.0 | A | 0 | 15.1 | 106 | 106 | 0.75 | 46.1 | Pb 94% |
| 72.6 | A | 0 | 0.0012 | 0.0088 | 0.0196 | 0.74 | 0.0 | Pb 46%, Ag 43% |
| 73.7 | A | 0 | 0.0016 | 0.0109 | 0.0178 | 0.75 | 0.0 | Ag 58%, Pb 28% |
| 76.5 | A | 0 | 0 | 0.0003 | 0.0250 | 0.68 | 0.0 | Pb 46%, Ag 25%, Au 21% |
| 77.0 | A | 0.0005 | 0.409 | 2.88 | 2.85 | 0.74 | 1.1 | Pb 39%, Ag 33%, K 17% |
| 79.5 | A | 0.0004 | 0.538 | 3.78 | 3.75 | 0.74 | 1.4 | Pb 41%, Au 33%, Ag 16% |
| 80.1 | A | 0 | 0.0005 | 0.0037 | 0.0201 | 0.75 | 0.0 | Pb 33%, K 30%, Au 21% |
| 81.4 | A | 0 | 0.0002 | 0.0021 | 0.0098 | 0.43 | 0.0 | Pb 41%, Au 23%, Ag 22% |
| 81.4 | A | 0.0009 | 0.0111 | 0.117 | 0.110 | 0.40 | 0.0 | Ag 30%, Au 26%, Pb 24% |
| 83.9 | A | 0.0015 | 0.0408 | 0.353 | 0.351 | 0.53 | 0.1 | Pb 51%, Au 23%, Ag 19% |
| 84.1 | A | 0 | 0 | 0.0004 | 0.0013 | 0.61 | 0.0 | Ag 52%, Pb 25% |
| 85.6 | A | 0 | 0 | 0.0002 | 0.0024 | 0.58 | 0.0 | K 32%, Ag 32%, Pb 24% |
| 85.8 | A | 0 | 0.0003 | 0.0028 | 0.0088 | 0.52 | 0.0 | Ag 42%, Pb 23%, K 18% |
| 86.0 | A | 0.0013 | 0.0278 | 0.253 | 0.244 | 0.49 | 0.1 | Pb 38%, Au 26%, Ag 18% |
| 89.1 | A | 0 | 0 | 0.0001 | 0.0001 | 0.75 | 0.0 | Pb 42%, Ag 27%, K 19% |
| 94.8 | A | 0 | 0 | 0.0003 | 0.0004 | 0.65 | 0.0 | K 76% |
| 97.5 | A | 0 | 0.0005 | 0.0033 | 0.0090 | 0.73 | 0.0 | K 73% |
| 97.6 | A | 0 | 0.0049 | 0.0352 | 0.0295 | 0.72 | 0.0 | K 76% |
| 98.6 | A | 0 | 0 | 0.0001 | 0.0001 | 0.75 | 0.0 | K 67%, Pb 21% |
| 102.8 | A | 0 | 0 | 0.0002 | 0.0002 | 0.70 | 0.0 | K 55%, Au 18% |
| 105.3 | A | 0.0298 | 0.0865 | 1.95 | 1.94 | 0.15 | 0.4 | Pb 81% |
| 109.6 | A | 0.0089 | 0.0511 | 0.760 | 0.761 | 0.25 | 0.2 | K 51%, Pb 26%, Au 17% |
| 110.0 | A | 0 | 0 | 0 | 0.0005 | 0.55 | 0.0 | K 57%, Pb 22%, Ag 16% |
| 111.4 | A | 0 | 0 | 0.0001 | 0.0048 | 0.36 | 0.0 | K 68% |
| 116.4 | A | 0 | 0 | 0.0005 | 0.0006 | 0.07 | 0.0 | Pb 77% |
| 118.7 | A | 0.0103 | 0.315 | 2.67 | 2.67 | 0.55 | 0.5 | Pb 55%, K 28% |
| 119.7 | A | 0 | 0 | 0.0008 | 0.0026 | 0.12 | 0.0 | Pb 74%, K 16% |
| 122.6 | A | 0.0005 | 0.0002 | 0.0231 | 1.80 | 0.03 | 0.3 | Au 35%, K 24%, Ag 18% |
| 123.2 | A | 12.5 | 6.20 | 608 | 606 | 0.03 | 100.0 | Pb 97% |
| 125.1 | A | 0.260 | 0.107 | 12.4 | 12.4 | 0.03 | 2.0 | Pb 48%, Au 33% |
| 127.6 | A | 0 | 0 | 0.0004 | 0.0129 | 0.10 | 0.0 | Ag 40%, Pb 25%, K 19% |
| 129.2 | A | 0 | 0 | 0.0001 | 0.0044 | 0.19 | 0.0 | K 30%, Ag 29%, Au 18% |
| 141.6 | A | 0.0101 | 0.0160 | 0.565 | 0.571 | 0.09 | 0.1 | Pb 84% |
| 141.6 | A | 0.0004 | 0.0004 | 0.0197 | 0.199 | 0.07 | 0.0 | Pb 77% |
| 141.9 | A | 0.0482 | 0.0471 | 2.50 | 2.31 | 0.06 | 0.3 | Pb 84% |
| 144.5 | A | 0 | 0 | 0 | 0.0004 | 0.55 | 0.0 | Pb 74% |
| 147.3 | A | 0.0530 | 0.0102 | 2.46 | 2.46 | 0.01 | 0.3 | Pb 67%, Au 23% |
| 152.8 | A | 0 | 0 | 0.0001 | 0.0014 | 0.03 | 0.0 | Pb 44%, Ag 20% |
| 154.3 | A | 0.0021 | 0.0229 | 0.254 | 0.254 | 0.37 | 0.0 | Pb 38%, Ag 27%, K 25% |
| 155.0 | A | 0 | 0.0001 | 0.0010 | 0.0258 | 0.24 | 0.0 | K 86% |
| 156.6 | A | 0.0105 | 0.0290 | 0.677 | 0.647 | 0.15 | 0.1 | K 69%, Pb 17% |
| 159.0 | A | 0 | 0 | 0.0002 | 0.0019 | 0.58 | 0.0 | K 51%, Pb 25%, Ag 17% |
| 160.5 | A | 0 | 0 | 0 | 0.0016 | 0.75 | 0.0 | K 50%, Pb 26%, Ag 16% |
| 163.8 | A | 0 | 0.0001 | 0.0006 | 0.0010 | 0.70 | 0.0 | K 88% |
| 175.8 | A | 0 | 4.59 | 32.2 | 32.2 | 0.75 | 2.9 | O 96% |
| 182.2 | A | 0 | 0.0002 | 0.0011 | 0.0011 | 0.67 | 0.0 | O 93% |
| 190.4 | A | 0 | 0.773 | 5.41 | 5.42 | 0.75 | 0.4 | O 92% |
| 198.5 | A | 0 | 0.0002 | 0.0019 | 0.0019 | 0.63 | 0.0 | O 89% |
| 205.9 | A | 0 | 0 | 0.0001 | 0.0001 | 0.33 | 0.0 | K 91% |
| 210.7 | A | 0.0004 | 0.0106 | 0.0934 | 0.0933 | 0.51 | 0.0 | K 85% |
| 213.5 | A | 0 | 0 | 0.0001 | 0.0001 | 0.55 | 0.0 | K 82% |
| 215.4 | A | 0 | 0 | 0.0001 | 0.0001 | 0.43 | 0.0 | K 81% |
| 226.4 | A | 0 | 0 | 0.0001 | 0.0006 | 0.17 | 0.0 | K 87% |
| 226.8 | A | 0 | 0 | 0 | 0.0001 | 0.40 | 0.0 | K 89% |
| 227.3 | A | 0 | 0.0289 | 0.202 | 0.202 | 0.75 | 0.0 | K 91% |
| 228.0 | A | 0 | 0 | 0.0001 | 0.0001 | 0.66 | 0.0 | K 95% |
| 243.7 | A | 0.0183 | 0.361 | 3.35 | 3.35 | 0.48 | 0.2 | O 95% |
| 253.0 | A | 0 | 0.0001 | 0.0016 | 0.0024 | 0.40 | 0.0 | O 87% |
| 267.8 | A | 0.0001 | 0.0007 | 0.0082 | 0.165 | 0.33 | 0.0 | O 86% |
| 269.3 | A | 0.0012 | 0.114 | 0.854 | 0.838 | 0.67 | 0.0 | O 93% |
| 276.6 | A | 0.0451 | 0.885 | 8.23 | 8.13 | 0.48 | 0.4 | O 97% |
| 281.3 | A | 0.0010 | 0.0023 | 0.0631 | 0.0648 | 0.12 | 0.0 | O 96% |
| 287.4 | A | 0.391 | 1.62 | 28.9 | 28.8 | 0.20 | 1.2 | O 98% |
| 289.4 | A | 0.0009 | 2.92 | 20.5 | 20.4 | 0.75 | 0.8 | O 98% |
| 290.8 | A | 0.0012 | 0.0014 | 0.0627 | 0.206 | 0.07 | 0.0 | O 96% |
| 292.0 | A | 6.53 | 4.45 | 325 | 325 | 0.04 | 12.9 | O 99% |
| 294.7 | A | 0.0149 | 0.0083 | 0.729 | 0.728 | 0.04 | 0.0 | O 97% |
| 298.5 | A | 1.31 | 1.78 | 71.2 | 71.1 | 0.08 | 2.7 | O 98% |
| 299.5 | A | 0.0058 | 0.0048 | 0.293 | 0.305 | 0.05 | 0.0 | O 96% |
| 302.2 | A | 0.0001 | 0.0003 | 0.0051 | 0.0115 | 0.25 | 0.0 | O 96% |
| 310.1 | A | 0.184 | 0.440 | 11.4 | 11.3 | 0.13 | 0.4 | O 98% |
| 312.5 | A | 0.0001 | 0.0001 | 0.0045 | 0.0105 | 0.05 | 0.0 | O 98% |
| 318.5 | A | 0 | 0.0037 | 0.0261 | 0.0251 | 0.74 | 0.0 | O 98% |
| 319.2 | A | 0.0139 | 7.13 | 50.6 | 50.6 | 0.73 | 1.8 | O 98% |
| 321.4 | A | 0.0431 | 7.05 | 51.3 | 51.3 | 0.70 | 1.8 | O 98% |
| 324.2 | A | 0 | 0.0012 | 0.0086 | 0.0074 | 0.69 | 0.0 | O 97% |
| 340.5 | A | 0 | 0.0004 | 0.0028 | 0.242 | 0.63 | 0.0 | O 91% |
| 343.8 | A | 0.0083 | 0.650 | 4.93 | 6.59 | 0.66 | 0.2 | O 96% |
| 343.9 | A | 0.0569 | 4.30 | 32.7 | 31.0 | 0.65 | 1.0 | O 96% |
| 345.2 | A | 2.46 | 26.5 | 296 | 296 | 0.37 | 9.2 | O 99% |
| 352.0 | A | 0.0289 | 0.510 | 4.87 | 4.85 | 0.46 | 0.1 | O 91% |
| 355.9 | A | 0.0001 | 0.0006 | 0.0073 | 0.0392 | 0.31 | 0.0 | O 95% |
| 356.5 | A | 0.102 | 0.180 | 5.84 | 5.78 | 0.10 | 0.2 | O 95% |
| 356.9 | A | 0 | 0.0003 | 0.0035 | 0.0844 | 0.37 | 0.0 | O 94% |
| 357.7 | A | 0 | 0.0001 | 0.0005 | 0.0206 | 0.72 | 0.0 | O 97% |
| 366.4 | A | 0.253 | 0.365 | 13.9 | 13.8 | 0.09 | 0.4 | O 96% |
| 370.8 | A | 0.180 | 0.412 | 11.0 | 11.0 | 0.13 | 0.3 | O 93% |
| 374.0 | A | 0 | 0 | 0.0007 | 0.0067 | 0.25 | 0.0 | O 89% |
| 376.1 | A | 0 | 0 | 0.0002 | 0.120 | 0.07 | 0.0 | O 92% |
| 380.3 | A | 0.415 | 0.929 | 25.2 | 24.9 | 0.12 | 0.7 | O 95% |
| 381.2 | A | 0.0006 | 0.0002 | 0.0259 | 0.279 | 0.02 | 0.0 | O 95% |
| 385.9 | A | 0.663 | 0.364 | 32.4 | 32.3 | 0.03 | 0.9 | O 95% |
| 393.6 | A | 0.0008 | 0.0011 | 0.0422 | 6.35 | 0.08 | 0.2 | O 90% |
| 397.8 | A | 10.1 | 7.52 | 506 | 430 | 0.05 | 10.8 | O 96% |
| 398.2 | A | 0.0243 | 0.0164 | 1.21 | 70.7 | 0.04 | 1.8 | O 94% |
| 402.8 | A | 37.6 | 15.0 | 1797 | 1783 | 0.03 | 44.2 | O 98% |
| 403.4 | A | 0.0009 | 0.0013 | 0.0490 | 14.3 | 0.09 | 0.4 | O 94% |
| 407.1 | A | 1.01 | 3.66 | 71.1 | 70.8 | 0.18 | 1.7 | O 93% |
| 412.0 | A | 0.0049 | 0.0132 | 0.312 | 0.789 | 0.15 | 0.0 | O 92% |
| 414.6 | A | 0.549 | 2.37 | 41.3 | 40.7 | 0.21 | 1.0 | O 93% |
| 418.1 | A | 0.0001 | 0.0012 | 0.0139 | 0.195 | 0.33 | 0.0 | O 90% |
| 419.4 | A | 0.687 | 1.09 | 38.6 | 34.3 | 0.09 | 0.8 | O 93% |
| 419.8 | A | 0.0832 | 0.140 | 4.73 | 8.97 | 0.10 | 0.2 | O 94% |
| 423.4 | A | 0.0098 | 0.146 | 1.46 | 1.47 | 0.43 | 0.0 | O 91% |
| 450.0 | A | 0.0004 | 0.0039 | 0.0460 | 0.0465 | 0.34 | 0.0 | O 99% |
| 451.9 | A | 0.0006 | 0.0117 | 0.109 | 0.107 | 0.48 | 0.0 | O 99% |
| 452.8 | A | 2.16 | 11.8 | 180 | 180 | 0.25 | 3.8 | O 99% |
| 454.3 | A | 2.83 | 52.3 | 493 | 494 | 0.47 | 10.4 | O 99% |
| 458.9 | A | 4.43 | 22.9 | 360 | 360 | 0.24 | 7.4 | O 98% |
| 473.8 | A | 0.0001 | 0.0007 | 0.0069 | 0.0067 | 0.40 | 0.0 | O 97%; stretches Ag–O |
| 478.3 | A | 9.81 | 14.6 | 543 | 544 | 0.09 | 10.6 | O 98%; stretches Ag–O |
| 506.0 | A | 8.94 | 5.82 | 443 | 443 | 0.04 | 8.0 | O 93%; stretches Ag–O |
| 510.3 | A | 0 | 0 | 0.0003 | 0.0078 | 0.25 | 0.0 | O 86%; stretches Ag–O |
| 523.1 | A | 0.0004 | 0.0004 | 0.0202 | 0.0196 | 0.07 | 0.0 | O 87%; stretches Ag–O |
| 537.6 | A | 7.82 | 5.52 | 391 | 391 | 0.04 | 6.5 | O 94%; stretches Ag–O |
| 539.5 | A | 0.0004 | 0.0079 | 0.0734 | 1.71 | 0.47 | 0.0 | O 94%; stretches Au–O |
| 541.4 | A | 0.120 | 14.2 | 105 | 103 | 0.68 | 1.7 | O 94%; stretches Au–O |
| 558.4 | A | 0 | 0.0001 | 0.0014 | 0.0348 | 0.19 | 0.0 | O 89%; stretches Ag–O |
| 572.0 | A | 4.81 | 12.4 | 304 | 304 | 0.14 | 4.7 | O 95%; stretches Au–O |
| 573.0 | A | 0.0042 | 0.0171 | 0.310 | 3.18 | 0.20 | 0.0 | O 93%; stretches Au–O |
| 577.4 | A | 0.0131 | 0.0308 | 0.806 | 6.83 | 0.13 | 0.1 | O 96%; stretches Au–O |
| 579.0 | A | 4.63 | 11.8 | 291 | 281 | 0.14 | 4.3 | O 95%; stretches Au–O |
| 583.7 | A | 0.0083 | 0.0158 | 0.484 | 10.8 | 0.11 | 0.2 | O 98%; stretches Au–O |
| 584.2 | A | 19.5 | 38.2 | 1143 | 1134 | 0.11 | 17.0 | O 98%; stretches Au–O |

The Raman tensors are static ones, which hold for a laser well below the crystal's electronic transitions. On its k-mesh, r²SCAN+rVV10 gives a gap of 1.71 eV and a smallest direct gap of 1.83 eV. The r²SCAN run for the field gives a gap of 1.76 eV on its own mesh. The laser's 2.33 eV is above every gap calculated here, so the crystal is likely to absorb the light and scatter it resonantly.

These gaps are only a guide to where absorption starts, since semilocal functionals tend to make gaps too small, a k-mesh can miss the band edges, and excitons are left out. The modes' frequencies and symmetries don't depend on the laser, but the strengths are those of scattering far from resonance, and a spectrum measured with this laser may have different ones.

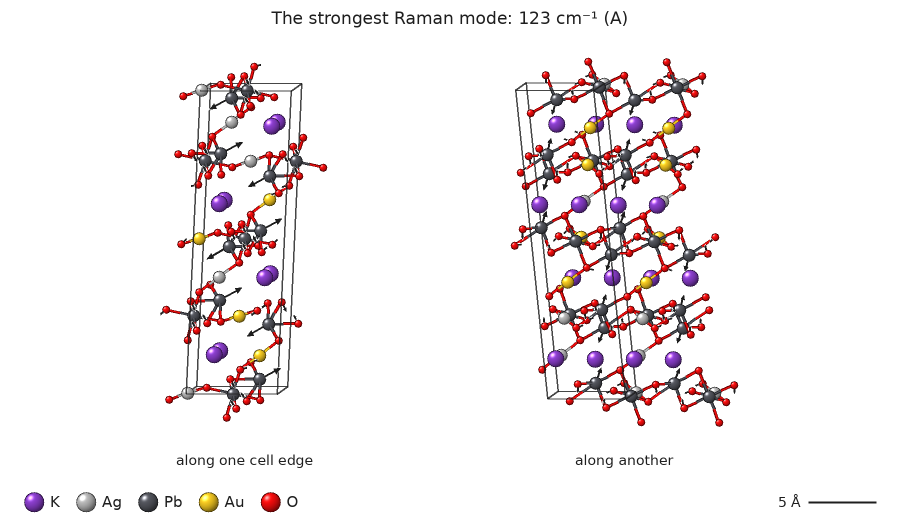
The strongest Raman mode of ordering F3-38 (P1), at 123 cm⁻¹ (A). Its kinetic energy and motion: Pb 97%. The arrows give the atoms' displacements, much enlarged and seen along two edges of the cell. Those under 15% of the largest are left out.

With each line a Lorentzian of 6 cm⁻¹, an assumed width, the spectrum's peaks are as follows, in % of the tallest.

| cm⁻¹ | Height |
| --- | --- |
| 22 | 1.2 |
| 26 | 1.2 |
| 40 | 3.8 |
| 45 | 3.8 |
| 60 | 43.0 |
| 72 | 51.4 |
| 123 | 100.0 |
| 176 | 3.3 |
| 190 | 0.8 |
| 227 | 0.2 |
| 244 | 0.4 |
| 292 | 14.1 |
| 310 | 1.4 |
| 320 | 3.6 |
| 345 | 10.3 |
| 367 | 1.3 |
| 371 | 1.3 |
| 403 | 47.8 |
| 454 | 15.8 |
| 478 | 11.0 |
| 506 | 8.2 |
| 538 | 7.4 |
| 572 | 6.4 |
| 584 | 18.2 |

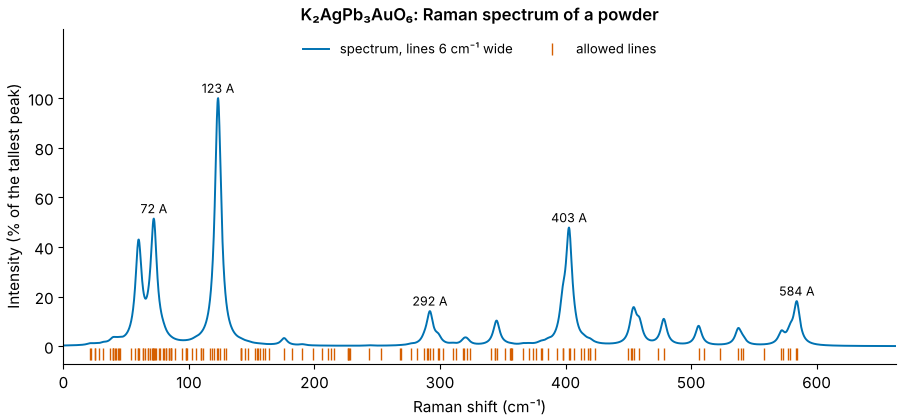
The Stokes Raman spectrum of a powder of ordering F3-38 (P1), for a laser at 532 nm and 300 K, with resonance left out, with an assumed width of 6 cm⁻¹. The ticks mark every real line that symmetry allows.

#### Error bars

The program's estimate of 0.295 Å² is 1% of the largest slope, 22.5 Å². An area goes as a slope's square, so the strongest lines' areas are within about 3%, and weak lines' less well.

The error bars are numerical, and rounded up. They leave out the functional's own error, which is usually the larger, and all effects of temperature.

### The polymorph's average

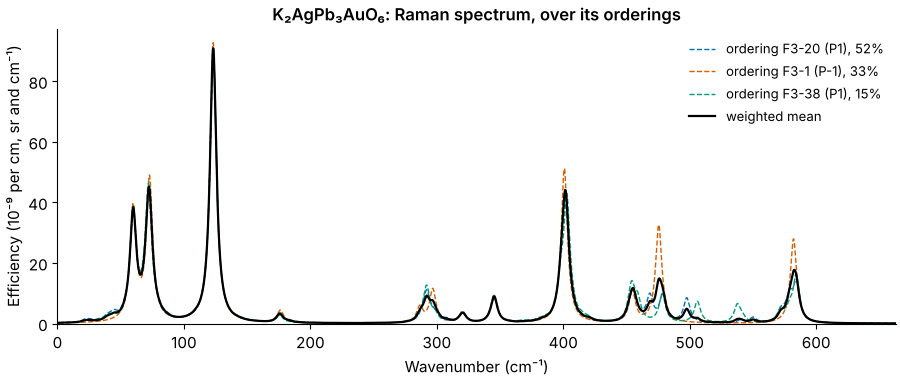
The Raman spectrum of each ordering that was calculated, with the share of the polymorph that it stands for at 300 K, and their mean, weighted by those shares alone. Real disorder would also widen the lines.


```
Our DFT code, r²SCAN, the Raman tensors by third-order perturbation theory: 52 atoms (P1 at rest), 4×4×1 k-points, 500 eV, 61 s on one NVIDIA H100 GPU
Our DFT code, r²SCAN, the Raman tensors by third-order perturbation theory: 13 atoms (P-1 at rest), 4×4×4 k-points, 500 eV, 13 s on one NVIDIA H100 GPU
Our DFT code, r²SCAN, the Raman tensors by third-order perturbation theory: 52 atoms (P1 at rest), 4×4×1 k-points, 500 eV, 55 s on one NVIDIA H100 GPU
```

### Limits

The polarisability is the static one. Widths are assumed, and overtones and longitudinal lines are left out.

Further known sources of error: the mesh of k-points or wave vectors.

## The vibrations under pressure: polymorph F3 of K2AgPb3AuO6

### Ordering F3-20 (P1)

It stands for 52% of the polymorph at 300 K. Its modes are its own, so what follows isn't averaged with other orderings.

The modes are from r²SCAN+rVV10, in our DFT code.

Pressure shortens bonds and usually raises their frequencies, and a mode that falls instead may point to a coming distortion. The elastic constants and the atoms' shifts under strain, from strained cells, gave the cell and the atoms for a small pressure of each sign. Each of those cells then had its force constants calculated as the relaxed one had, by displacements of 0.015 Å in r²SCAN+rVV10, in our DFT code.

### The squeezed cell

Its vectors, as rows in Å, are:

```
 5.9278   0.0102  -0.0069
 0.5633   6.8889  -0.0015
 2.4922   1.6983  22.7957
```

It returned this stress in GPa, positive in tension:

```
-0.6402   0.0043  -0.0044
 0.0043  -0.6364   0.0016
-0.0044   0.0016  -0.6411
```

So its pressure is +0.6403 GPa from the relaxed cell's -0.0010, at a volume -1.20% from it. The largest force left on an atom is 2.8 meV/Å. Its displaced cells returned these forces in eV/Å, with the shifts in Å:

```
at rest
O1 -0.00021 -0.00208 -0.00090
O2 -0.00083 0.00073 0.00090
O3 0.00190 -0.00092 0.00109
O4 -0.00067 0.00031 -0.00054
O5 0.00028 -0.00054 0.00109
O6 0.00035 0.00099 -0.00061
O7 0.00051 -0.00076 -0.00091
O8 0.00048 0.00188 0.00024
O9 0.00100 -0.00049 0.00157
O10 -0.00089 -0.00077 -0.00091
O11 0.00046 -0.00057 0.00110
O12 -0.00118 0.00021 -0.00193
O13 -0.00071 -0.00046 -0.00048
O14 -0.00026 0.00057 0.00050
O15 0.00168 0.00013 -0.00038
O16 0.00087 -0.00251 -0.00090
O17 -0.00078 -0.00070 -0.00011
O18 -0.00024 0.00034 -0.00100
O19 -0.00052 -0.00111 -0.00088
O20 -0.00026 0.00003 -0.00040
O21 -0.00023 0.00224 0.00150
O22 -0.00180 0.00075 0.00074
O23 0.00061 -0.00015 0.00162
O24 0.00094 0.00111 0.00024
K1 0.00011 0.00071 0.00008
K2 0.00007 -0.00022 -0.00018
K3 0.00011 -0.00089 -0.00018
K4 -0.00002 -0.00061 -0.00008
K5 0.00015 -0.00035 0.00044
K6 -0.00022 -0.00009 0.00062
K7 -0.00020 0.00090 -0.00046
K8 -0.00001 0.00013 -0.00059
Ag1 0.00003 0.00005 0.00005
Ag2 -0.00002 -0.00004 -0.00003
Ag3 0.00039 -0.00045 -0.00082
Ag4 -0.00037 0.00021 0.00096
Au1 -0.00026 0.00005 0.00017
Au2 0.00033 0.00069 0.00014
Au3 -0.00012 0.00136 -0.00067
Au4 -0.00003 0.00068 0.00006
Pb1 0.00034 0.00083 -0.00209
Pb2 0.00095 -0.00032 0.00078
Pb3 -0.00008 0.00002 -0.00053
Pb4 -0.00102 -0.00005 0.00006
Pb5 -0.00081 -0.00084 0.00146
Pb6 -0.00022 -0.00043 0.00260
Pb7 -0.00001 -0.00129 0.00016
Pb8 0.00245 0.00083 -0.00010
Pb9 -0.00012 -0.00022 -0.00057
Pb10 -0.00224 0.00006 -0.00025
Pb11 0.00015 0.00109 0.00003
Pb12 0.00016 -0.00006 -0.00169

O1 moved by 0.01500 0.00003 -0.00002
O1 -0.13802 0.06213 0.02701
O2 -0.00644 -0.00915 -0.01052
O3 -0.00458 -0.00156 -0.00001
O4 0.00046 -0.00231 -0.00101
O5 0.01610 0.00095 0.00447
O6 -0.00192 0.00074 -0.00038
O7 0.00073 -0.00075 -0.00119
O8 0.00060 0.00176 -0.00030
O9 -0.00015 -0.00001 0.00092
O10 -0.00085 -0.00083 -0.00126
O11 0.00230 0.00076 0.00083
O12 -0.00121 0.00004 -0.00247
O13 -0.00066 -0.00052 -0.00107
O14 -0.00019 0.00051 -0.00011
O15 0.00172 0.00007 -0.00074
O16 0.00091 -0.00256 -0.00123
O17 -0.00080 -0.00087 -0.00064
O18 -0.00029 0.00019 -0.00152
O19 -0.00042 -0.00100 -0.00132
O20 -0.00012 -0.00090 -0.00178
O21 -0.00017 0.00221 0.00103
O22 0.01952 -0.00672 -0.00188
O23 0.00058 -0.00024 0.00097
O24 0.00067 -0.00156 -0.00541
K1 0.00218 -0.00098 -0.00097
K2 0.00466 0.00521 -0.00260
K3 0.00017 -0.00094 0.00018
K4 -0.00006 -0.00063 0.00036
K5 0.00017 -0.00041 0.00086
K6 -0.00023 -0.00013 0.00105
K7 -0.00037 0.00073 0.00025
K8 0.00030 -0.00017 -0.00024
Ag1 0.00026 -0.00086 -0.00021
Ag2 0.00033 0.00002 -0.00037
Ag3 0.00018 -0.00028 -0.00052
Ag4 -0.00086 0.00062 0.00128
Au1 0.09572 -0.06724 -0.04453
Au2 0.00005 0.00098 0.00028
Au3 -0.00007 0.00138 -0.00074
Au4 0.00005 0.00074 -0.00001
Pb1 -0.00144 -0.00178 -0.00314
Pb2 -0.01234 0.00995 0.00898
Pb3 0.00254 0.00073 0.00460
Pb4 -0.00108 0.00010 0.00058
Pb5 -0.00113 -0.00057 0.00168
Pb6 -0.00004 -0.00023 0.00349
Pb7 -0.00010 -0.00114 0.00071
Pb8 0.00237 0.00099 0.00041
Pb9 0.00001 -0.00013 0.00032
Pb10 -0.00314 0.00036 -0.00205
Pb11 0.00009 0.00122 0.00048
Pb12 0.02407 0.01207 0.02750

O1 moved by -0.01500 -0.00003 0.00002
O1 0.13565 -0.06238 -0.02760
O2 0.00467 0.01033 0.01197
O3 0.00850 -0.00060 0.00206
O4 -0.00180 0.00289 -0.00008
O5 -0.01550 -0.00187 -0.00213
O6 0.00263 0.00123 -0.00082
O7 0.00029 -0.00076 -0.00064
O8 0.00037 0.00201 0.00079
O9 0.00215 -0.00093 0.00222
O10 -0.00093 -0.00071 -0.00057
O11 -0.00139 -0.00191 0.00134
O12 -0.00115 0.00039 -0.00140
O13 -0.00076 -0.00040 0.00010
O14 -0.00033 0.00064 0.00110
O15 0.00164 0.00018 -0.00002
O16 0.00084 -0.00246 -0.00058
O17 -0.00075 -0.00054 0.00043
O18 -0.00019 0.00049 -0.00048
O19 -0.00062 -0.00122 -0.00045
O20 -0.00040 0.00098 0.00099
O21 -0.00028 0.00228 0.00196
O22 -0.02336 0.00820 0.00347
O23 0.00065 -0.00007 0.00226
O24 0.00135 0.00382 0.00597
K1 -0.00208 0.00260 0.00106
K2 -0.00440 -0.00541 0.00213
K3 0.00005 -0.00085 -0.00053
K4 0.00002 -0.00060 -0.00052
K5 0.00013 -0.00029 0.00003
K6 -0.00020 -0.00005 0.00019
K7 -0.00003 0.00107 -0.00117
K8 -0.00032 0.00042 -0.00093
Ag1 -0.00015 0.00099 0.00033
Ag2 -0.00037 -0.00009 0.00030
Ag3 0.00059 -0.00062 -0.00113
Ag4 0.00013 -0.00021 0.00065
Au1 -0.09377 0.06354 0.04249
Au2 0.00061 0.00039 0.00001
Au3 -0.00017 0.00134 -0.00059
Au4 -0.00010 0.00061 0.00013
Pb1 0.00212 0.00347 -0.00104
Pb2 0.01369 -0.01105 -0.00720
Pb3 -0.00269 -0.00071 -0.00567
Pb4 -0.00096 -0.00020 -0.00047
Pb5 -0.00049 -0.00110 0.00125
Pb6 -0.00039 -0.00063 0.00171
Pb7 0.00008 -0.00144 -0.00039
Pb8 0.00253 0.00067 -0.00061
Pb9 -0.00025 -0.00030 -0.00145
Pb10 -0.00140 -0.00026 0.00153
Pb11 0.00022 0.00096 -0.00041
Pb12 -0.02362 -0.01186 -0.02962

O1 moved by 0.00122 0.01495 0.00000
O1 0.04891 -0.15027 -0.08081
O2 -0.01070 0.00214 0.00907
O3 0.00171 0.02222 0.01493
O4 -0.00078 0.00139 -0.00288
O5 0.00304 -0.00343 0.00580
O6 0.00064 0.00376 -0.00343
O7 0.00051 -0.00045 -0.00069
O8 0.00036 0.00195 0.00084
O9 0.00096 -0.00035 0.00269
O10 -0.00093 -0.00070 -0.00048
O11 -0.00031 0.00063 0.00300
O12 -0.00114 0.00039 -0.00127
O13 -0.00078 -0.00040 0.00019
O14 -0.00032 0.00066 0.00116
O15 0.00164 0.00018 0.00002
O16 0.00079 -0.00245 -0.00048
O17 -0.00075 -0.00054 0.00049
O18 -0.00017 0.00061 -0.00033
O19 -0.00047 -0.00088 -0.00017
O20 -0.00129 -0.00141 -0.00015
O21 -0.00026 0.00231 0.00179
O22 0.00567 -0.00247 -0.00641
O23 0.00064 0.00011 0.00215
O24 -0.00113 -0.00372 0.00377
K1 -0.00110 0.00324 0.00252
K2 0.00352 0.00447 0.00070
K3 0.00011 -0.00082 -0.00074
K4 -0.00003 -0.00052 -0.00066
K5 0.00012 -0.00028 -0.00004
K6 -0.00020 -0.00004 0.00012
K7 0.00000 0.00107 -0.00058
K8 -0.00021 0.00033 -0.00096
Ag1 -0.00407 -0.00210 -0.00199
Ag2 0.00014 0.00063 0.00019
Ag3 0.00062 -0.00064 -0.00117
Ag4 -0.00044 -0.00008 0.00064
Au1 -0.05971 0.09487 0.05174
Au2 0.00065 0.00044 -0.00002
Au3 -0.00019 0.00132 -0.00059
Au4 -0.00007 0.00068 0.00014
Pb1 0.00399 0.00021 -0.00216
Pb2 0.00555 0.01804 0.00223
Pb3 -0.00342 -0.00364 -0.00261
Pb4 -0.00095 -0.00018 -0.00052
Pb5 -0.00045 -0.00149 0.00225
Pb6 -0.00040 -0.00061 0.00158
Pb7 0.00009 -0.00148 -0.00040
Pb8 0.00254 0.00065 -0.00070
Pb9 -0.00037 -0.00052 -0.00155
Pb10 0.00116 -0.00138 -0.00555
Pb11 0.00025 0.00078 -0.00066
Pb12 0.00704 0.01776 0.00996

O1 moved by -0.00122 -0.01495 0.00000
O1 -0.05319 0.14775 0.08189
O2 0.00944 -0.00072 -0.00751
O3 0.00204 -0.02351 -0.01246
O4 -0.00055 -0.00076 0.00178
O5 -0.00240 0.00238 -0.00360
O6 0.00007 -0.00178 0.00221
O7 0.00051 -0.00107 -0.00114
O8 0.00061 0.00181 -0.00036
O9 0.00103 -0.00062 0.00044
O10 -0.00085 -0.00083 -0.00135
O11 0.00124 -0.00176 -0.00082
O12 -0.00122 0.00004 -0.00260
O13 -0.00065 -0.00053 -0.00117
O14 -0.00020 0.00049 -0.00017
O15 0.00172 0.00007 -0.00078
O16 0.00095 -0.00257 -0.00133
O17 -0.00081 -0.00087 -0.00071
O18 -0.00030 0.00006 -0.00167
O19 -0.00058 -0.00133 -0.00160
O20 0.00075 0.00142 -0.00069
O21 -0.00019 0.00218 0.00120
O22 -0.00921 0.00396 0.00789
O23 0.00059 -0.00042 0.00107
O24 0.00304 0.00585 -0.00337
K1 0.00106 -0.00151 -0.00252
K2 -0.00296 -0.00442 -0.00132
K3 0.00011 -0.00097 0.00040
K4 -0.00001 -0.00070 0.00051
K5 0.00017 -0.00042 0.00093
K6 -0.00024 -0.00014 0.00112
K7 -0.00041 0.00073 -0.00033
K8 0.00019 -0.00008 -0.00021
Ag1 0.00407 0.00216 0.00209
Ag2 -0.00018 -0.00070 -0.00025
Ag3 0.00015 -0.00026 -0.00048
Ag4 -0.00030 0.00049 0.00127
Au1 0.06275 -0.09747 -0.05448
Au2 0.00000 0.00094 0.00031
Au3 -0.00005 0.00139 -0.00075
Au4 0.00002 0.00067 -0.00003
Pb1 -0.00337 0.00142 -0.00207
Pb2 -0.00411 -0.01873 -0.00047
Pb3 0.00326 0.00368 0.00155
Pb4 -0.00109 0.00009 0.00064
Pb5 -0.00117 -0.00018 0.00068
Pb6 -0.00004 -0.00024 0.00363
Pb7 -0.00011 -0.00110 0.00072
Pb8 0.00236 0.00101 0.00050
Pb9 0.00013 0.00009 0.00043
Pb10 -0.00564 0.00153 0.00504
Pb11 0.00006 0.00140 0.00073
Pb12 -0.00647 -0.01795 -0.01281

O1 moved by 0.00163 0.00111 0.01487
O1 0.01394 -0.09032 -0.17184
O2 -0.01316 0.00892 -0.00463
O3 0.00067 0.01511 0.00029
O4 -0.00076 0.00098 0.00012
O5 0.00400 0.00179 -0.00459
O6 0.00002 0.00241 -0.00005
O7 0.00006 -0.00006 0.00146
O8 -0.00003 0.00243 0.00266
O9 0.00040 -0.00033 0.00305
O10 -0.00109 -0.00049 0.00062
O11 0.00115 0.00096 0.00370
O12 -0.00098 0.00102 0.00046
O13 -0.00096 -0.00019 0.00214
O14 -0.00053 0.00086 0.00317
O15 0.00150 0.00035 0.00121
O16 0.00071 -0.00229 0.00062
O17 -0.00067 0.00004 0.00228
O18 -0.00008 0.00102 0.00136
O19 -0.00058 -0.00116 0.00163
O20 -0.00181 -0.00013 0.00061
O21 -0.00033 0.00249 0.00330
O22 0.00664 -0.00731 0.00401
O23 0.00067 0.00043 0.00437
O24 -0.00773 -0.00120 0.00679
K1 0.00157 -0.00084 0.00760
K2 -0.00141 -0.00278 0.00667
K3 0.00007 -0.00065 -0.00200
K4 0.00001 -0.00040 -0.00191
K5 0.00004 -0.00007 -0.00143
K6 -0.00014 0.00009 -0.00129
K7 -0.00036 0.00117 -0.00292
K8 -0.00003 0.00054 -0.00315
Ag1 -0.00018 0.00005 0.00144
Ag2 -0.00035 -0.00001 0.00039
Ag3 0.00130 -0.00120 -0.00217
Ag4 -0.00015 -0.00027 -0.00014
Au1 -0.03844 0.05181 0.06316
Au2 0.00182 -0.00061 -0.00042
Au3 -0.00035 0.00128 -0.00035
Au4 -0.00032 0.00047 0.00042
Pb1 0.00371 -0.00051 -0.00269
Pb2 -0.00311 0.00412 0.01625
Pb3 -0.00200 -0.00178 -0.00511
Pb4 -0.00075 -0.00072 -0.00229
Pb5 -0.00040 -0.00158 -0.00074
Pb6 -0.00100 -0.00131 -0.00138
Pb7 0.00036 -0.00199 -0.00224
Pb8 0.00282 0.00013 -0.00238
Pb9 -0.00080 -0.00085 -0.00453
Pb10 0.00080 -0.00301 -0.00155
Pb11 0.00052 0.00061 -0.00227
Pb12 0.03569 0.02294 0.08229

O1 moved by -0.00163 -0.00111 -0.01487
O1 -0.01953 0.08536 0.16356
O2 0.01176 -0.00766 0.00658
O3 0.00304 -0.01648 0.00181
O4 -0.00058 -0.00033 -0.00118
O5 -0.00331 -0.00283 0.00662
O6 0.00071 -0.00043 -0.00115
O7 0.00095 -0.00146 -0.00328
O8 0.00100 0.00134 -0.00216
O9 0.00162 -0.00064 0.00012
O10 -0.00070 -0.00104 -0.00244
O11 -0.00028 -0.00213 -0.00151
O12 -0.00138 -0.00059 -0.00431
O13 -0.00047 -0.00073 -0.00309
O14 0.00001 0.00029 -0.00216
O15 0.00185 -0.00009 -0.00196
O16 0.00104 -0.00273 -0.00241
O17 -0.00089 -0.00144 -0.00248
O18 -0.00040 -0.00035 -0.00335
O19 -0.00046 -0.00106 -0.00338
O20 0.00118 0.00008 -0.00164
O21 -0.00013 0.00200 -0.00029
O22 -0.00981 0.00848 -0.00249
O23 0.00055 -0.00074 -0.00112
O24 0.00925 0.00343 -0.00589
K1 -0.00137 0.00227 -0.00739
K2 0.00157 0.00238 -0.00698
K3 0.00015 -0.00114 0.00164
K4 -0.00005 -0.00082 0.00175
K5 0.00025 -0.00063 0.00230
K6 -0.00030 -0.00027 0.00252
K7 -0.00004 0.00063 0.00198
K8 0.00000 -0.00029 0.00195
Ag1 0.00022 0.00005 -0.00138
Ag2 0.00031 -0.00006 -0.00047
Ag3 -0.00052 0.00029 0.00051
Ag4 -0.00060 0.00069 0.00206
Au1 0.03963 -0.05353 -0.06344
Au2 -0.00116 0.00198 0.00070
Au3 0.00010 0.00144 -0.00099
Au4 0.00026 0.00088 -0.00030
Pb1 -0.00306 0.00221 -0.00152
Pb2 0.00476 -0.00467 -0.01450
Pb3 0.00180 0.00179 0.00397
Pb4 -0.00130 0.00062 0.00239
Pb5 -0.00121 -0.00010 0.00367
Pb6 0.00056 0.00045 0.00656
Pb7 -0.00038 -0.00059 0.00253
Pb8 0.00208 0.00152 0.00215
Pb9 0.00056 0.00042 0.00337
Pb10 -0.00522 0.00305 0.00106
Pb11 -0.00021 0.00157 0.00232
Pb12 -0.03187 -0.02040 -0.07887

O2 moved by 0.01500 0.00003 -0.00002
O1 -0.00570 -0.01160 -0.01195
O2 -0.13686 0.06224 0.02636
O3 0.00301 -0.00344 0.00071
O4 -0.00726 -0.00036 -0.00157
O5 -0.00200 -0.00080 0.00133
O6 0.01614 0.00240 0.00269
O7 0.00077 -0.00159 -0.00212
O8 0.00070 0.00188 -0.00025
O9 0.02226 -0.00783 -0.00128
O10 -0.00084 -0.00083 -0.00136
O11 0.00014 -0.00313 -0.00450
O12 -0.00122 0.00012 -0.00256
O13 -0.00065 -0.00052 -0.00108
O14 -0.00021 0.00051 -0.00008
O15 0.00172 0.00009 -0.00071
O16 0.00091 -0.00256 -0.00124
O17 -0.00082 -0.00084 -0.00062
O18 -0.00027 0.00017 -0.00153
O19 -0.00045 -0.00117 -0.00147
O20 -0.00007 0.00010 -0.00071
O21 -0.00020 0.00219 0.00115
O22 -0.00299 0.00118 0.00007
O23 0.00059 -0.00032 0.00107
O24 0.00282 0.00245 0.00003
K1 0.00264 -0.00165 -0.00061
K2 0.00425 0.00452 -0.00224
K3 -0.00007 -0.00105 0.00050
K4 0.00029 -0.00089 0.00023
K5 0.00017 -0.00041 0.00085
K6 -0.00023 -0.00013 0.00104
K7 -0.00014 0.00085 -0.00009
K8 -0.00006 0.00011 -0.00012
Ag1 0.00041 0.00010 -0.00035
Ag2 0.00017 -0.00095 -0.00028
Ag3 0.00019 -0.00028 -0.00053
Ag4 -0.00055 0.00037 0.00125
Au1 0.09367 -0.06393 -0.04268
Au2 -0.00029 0.00114 0.00052
Au3 -0.00005 0.00141 -0.00071
Au4 0.00003 0.00070 -0.00002
Pb1 -0.01279 0.01139 0.00607
Pb2 -0.00086 -0.00297 -0.00026
Pb3 0.02400 0.01217 0.02806
Pb4 -0.00109 0.00007 0.00052
Pb5 -0.00175 -0.00060 -0.00028
Pb6 -0.00008 -0.00033 0.00350
Pb7 -0.00009 -0.00114 0.00066
Pb8 0.00236 0.00098 0.00043
Pb9 0.00006 -0.00004 0.00030
Pb10 -0.00256 0.00030 -0.00007
Pb11 0.00007 0.00123 0.00054
Pb12 0.00277 0.00069 0.00341

O2 moved by -0.01500 -0.00003 0.00002
O1 0.00541 0.00772 0.01049
O2 0.13720 -0.06468 -0.02581
O3 0.00081 0.00164 0.00147
O4 0.00580 0.00130 0.00061
O5 0.00256 -0.00026 0.00084
O6 -0.01548 -0.00056 -0.00407
O7 0.00025 0.00005 0.00030
O8 0.00026 0.00189 0.00074
O9 -0.02003 0.00686 0.00430
O10 -0.00095 -0.00071 -0.00046
O11 0.00064 0.00196 0.00663
O12 -0.00114 0.00031 -0.00131
O13 -0.00078 -0.00040 0.00011
O14 -0.00031 0.00064 0.00108
O15 0.00164 0.00016 -0.00005
O16 0.00084 -0.00246 -0.00056
O17 -0.00074 -0.00057 0.00041
O18 -0.00021 0.00051 -0.00047
O19 -0.00059 -0.00105 -0.00030
O20 -0.00044 -0.00004 -0.00008
O21 -0.00026 0.00230 0.00185
O22 -0.00061 0.00029 0.00139
O23 0.00063 0.00001 0.00216
O24 -0.00093 -0.00021 0.00049
K1 -0.00230 0.00286 0.00087
K2 -0.00423 -0.00520 0.00200
K3 0.00028 -0.00074 -0.00086
K4 -0.00033 -0.00033 -0.00040
K5 0.00013 -0.00029 0.00003
K6 -0.00020 -0.00005 0.00020
K7 -0.00027 0.00095 -0.00084
K8 0.00003 0.00014 -0.00106
Ag1 -0.00035 -0.00001 0.00045
Ag2 -0.00025 0.00086 0.00020
Ag3 0.00059 -0.00061 -0.00112
Ag4 -0.00019 0.00004 0.00066
Au1 -0.09670 0.06785 0.04543
Au2 0.00093 0.00024 -0.00024
Au3 -0.00020 0.00130 -0.00063
Au4 -0.00008 0.00065 0.00014
Pb1 0.01399 -0.00929 -0.01046
Pb2 0.00277 0.00229 0.00181
Pb3 -0.02427 -0.01245 -0.03039
Pb4 -0.00095 -0.00016 -0.00040
Pb5 0.00020 -0.00106 0.00323
Pb6 -0.00035 -0.00052 0.00170
Pb7 0.00007 -0.00145 -0.00035
Pb8 0.00254 0.00068 -0.00064
Pb9 -0.00030 -0.00039 -0.00143
Pb10 -0.00191 -0.00020 -0.00042
Pb11 0.00024 0.00095 -0.00047
Pb12 -0.00247 -0.00077 -0.00677

O2 moved by 0.00122 0.01495 0.00000
O1 -0.01056 -0.00062 0.00753
O2 0.05332 -0.14892 -0.08303
O3 0.00170 0.00009 -0.00124
O4 -0.00099 0.02267 0.01314
O5 0.00055 0.00221 -0.00174
O6 0.00300 -0.00199 0.00408
O7 -0.00026 -0.00189 -0.00054
O8 0.00051 0.00216 0.00088
O9 0.00809 -0.00382 -0.00539
O10 -0.00094 -0.00069 -0.00063
O11 -0.00148 -0.00530 0.00472
O12 -0.00114 0.00050 -0.00140
O13 -0.00077 -0.00038 0.00019
O14 -0.00033 0.00064 0.00119
O15 0.00159 0.00018 0.00007
O16 0.00084 -0.00245 -0.00051
O17 -0.00072 -0.00043 0.00056
O18 -0.00020 0.00051 -0.00038
O19 -0.00060 -0.00110 -0.00023
O20 -0.00020 0.00028 -0.00014
O21 -0.00026 0.00231 0.00195
O22 -0.00182 0.00085 0.00190
O23 0.00064 0.00001 0.00231
O24 0.00017 0.00230 0.00220
K1 -0.00127 0.00349 0.00245
K2 0.00263 0.00337 0.00129
K3 0.00031 -0.00073 -0.00029
K4 -0.00021 -0.00042 -0.00041
K5 0.00012 -0.00028 -0.00005
K6 -0.00020 -0.00004 0.00012
K7 -0.00021 0.00098 -0.00107
K8 -0.00002 0.00022 -0.00122
Ag1 0.00018 0.00075 0.00030
Ag2 -0.00390 -0.00200 -0.00211
Ag3 0.00062 -0.00064 -0.00117
Ag4 -0.00016 0.00005 0.00065
Au1 -0.06343 0.09752 0.05495
Au2 0.00041 0.00034 0.00008
Au3 -0.00015 0.00137 -0.00059
Au4 -0.00010 0.00063 0.00015
Pb1 0.00508 0.01907 -0.00082
Pb2 0.00470 -0.00089 0.00074
Pb3 0.00681 0.01795 0.01092
Pb4 -0.00099 -0.00036 -0.00067
Pb5 0.00255 -0.00229 -0.00386
Pb6 -0.00045 -0.00076 0.00159
Pb7 0.00009 -0.00147 -0.00045
Pb8 0.00255 0.00064 -0.00066
Pb9 -0.00031 -0.00039 -0.00159
Pb10 -0.00183 -0.00057 0.00054
Pb11 0.00025 0.00096 -0.00054
Pb12 -0.00318 -0.00366 -0.00378

O2 moved by -0.00122 -0.01495 0.00000
O1 0.00974 -0.00350 -0.00910
O2 -0.05115 0.14874 0.08197
O3 0.00210 -0.00194 0.00343
O4 -0.00026 -0.02260 -0.01452
O5 0.00000 -0.00330 0.00393
O6 -0.00238 0.00395 -0.00532
O7 0.00130 0.00041 -0.00124
O8 0.00046 0.00160 -0.00039
O9 -0.00615 0.00285 0.00851
O10 -0.00085 -0.00084 -0.00119
O11 0.00237 0.00426 -0.00243
O12 -0.00123 -0.00007 -0.00246
O13 -0.00065 -0.00054 -0.00114
O14 -0.00019 0.00051 -0.00018
O15 0.00177 0.00008 -0.00083
O16 0.00091 -0.00257 -0.00129
O17 -0.00084 -0.00097 -0.00077
O18 -0.00027 0.00017 -0.00161
O19 -0.00044 -0.00111 -0.00153
O20 -0.00031 -0.00022 -0.00065
O21 -0.00019 0.00218 0.00105
O22 -0.00176 0.00064 -0.00043
O23 0.00058 -0.00032 0.00093
O24 0.00171 -0.00008 -0.00170
K1 0.00176 -0.00237 -0.00211
K2 -0.00288 -0.00430 -0.00139
K3 -0.00009 -0.00106 -0.00008
K4 0.00017 -0.00080 0.00024
K5 0.00018 -0.00042 0.00093
K6 -0.00024 -0.00014 0.00111
K7 -0.00019 0.00082 0.00014
K8 0.00000 0.00003 0.00003
Ag1 -0.00012 -0.00065 -0.00020
Ag2 0.00392 0.00197 0.00204
Ag3 0.00015 -0.00026 -0.00048
Ag4 -0.00057 0.00036 0.00127
Au1 0.05934 -0.09475 -0.05155
Au2 0.00025 0.00103 0.00020
Au3 -0.00009 0.00134 -0.00074
Au4 0.00005 0.00073 -0.00004
Pb1 -0.00395 -0.01737 -0.00357
Pb2 -0.00274 0.00028 0.00085
Pb3 -0.00723 -0.01782 -0.01251
Pb4 -0.00106 0.00027 0.00078
Pb5 -0.00417 0.00057 0.00681
Pb6 0.00001 -0.00009 0.00360
Pb7 -0.00011 -0.00112 0.00076
Pb8 0.00235 0.00102 0.00045
Pb9 0.00007 -0.00004 0.00045
Pb10 -0.00264 0.00067 -0.00104
Pb11 0.00006 0.00122 0.00060
Pb12 0.00349 0.00356 0.00041

O2 moved by 0.00163 0.00111 0.01487
O1 -0.01282 0.00629 -0.00658
O2 0.01736 -0.08759 -0.16505
O3 0.00179 -0.00034 0.00167
O4 -0.00164 0.01554 -0.00109
O5 -0.00012 0.00092 0.00168
O6 0.00386 0.00320 -0.00624
O7 -0.00066 -0.00040 0.00064
O8 0.00027 0.00206 0.00259
O9 0.00866 -0.00780 0.00465
O10 -0.00102 -0.00050 0.00084
O11 -0.00763 -0.00285 0.00715
O12 -0.00108 0.00084 0.00074
O13 -0.00097 -0.00019 0.00218
O14 -0.00051 0.00085 0.00311
O15 0.00149 0.00032 0.00117
O16 0.00071 -0.00227 0.00064
O17 -0.00064 -0.00003 0.00221
O18 -0.00010 0.00110 0.00143
O19 -0.00081 -0.00084 0.00173
O20 -0.00050 0.00047 0.00222
O21 -0.00039 0.00250 0.00307
O22 -0.00239 0.00094 0.00223
O23 0.00076 0.00061 0.00407
O24 0.00165 0.00267 0.00298
K1 0.00184 -0.00123 0.00757
K2 -0.00129 -0.00259 0.00662
K3 -0.00003 -0.00065 -0.00250
K4 -0.00003 -0.00021 -0.00249
K5 0.00004 -0.00007 -0.00142
K6 -0.00014 0.00009 -0.00129
K7 -0.00027 0.00120 -0.00241
K8 0.00003 0.00036 -0.00257
Ag1 -0.00032 0.00002 0.00064
Ag2 -0.00017 -0.00006 0.00120
Ag3 0.00129 -0.00119 -0.00216
Ag4 0.00057 -0.00063 -0.00029
Au1 -0.04045 0.05386 0.06385
Au2 0.00098 -0.00010 -0.00047
Au3 -0.00038 0.00120 -0.00036
Au4 -0.00028 0.00055 0.00044
Pb1 -0.00316 0.00547 0.01314
Pb2 0.00440 -0.00172 0.00016
Pb3 0.03262 0.02069 0.07769
Pb4 -0.00077 -0.00055 -0.00228
Pb5 0.00176 -0.00394 0.00023
Pb6 -0.00088 -0.00113 -0.00140
Pb7 0.00037 -0.00199 -0.00213
Pb8 0.00281 0.00013 -0.00247
Pb9 -0.00093 -0.00102 -0.00449
Pb10 -0.00166 -0.00066 -0.00243
Pb11 0.00054 0.00043 -0.00225
Pb12 -0.00175 -0.00178 -0.00618

O2 moved by -0.00163 -0.00111 -0.01487
O1 0.01216 -0.01026 0.00462
O2 -0.01380 0.08989 0.17343
O3 0.00203 -0.00152 0.00048
O4 0.00040 -0.01537 0.00008
O5 0.00065 -0.00200 0.00048
O6 -0.00329 -0.00125 0.00517
O7 0.00177 -0.00102 -0.00224
O8 0.00070 0.00171 -0.00211
O9 -0.00708 0.00714 -0.00157
O10 -0.00077 -0.00104 -0.00267
O11 0.00892 0.00172 -0.00537
O12 -0.00128 -0.00041 -0.00462
O13 -0.00045 -0.00074 -0.00316
O14 -0.00001 0.00029 -0.00213
O15 0.00187 -0.00007 -0.00194
O16 0.00104 -0.00275 -0.00245
O17 -0.00092 -0.00137 -0.00245
O18 -0.00038 -0.00043 -0.00344
O19 -0.00023 -0.00137 -0.00351
O20 -0.00001 -0.00041 -0.00302
O21 -0.00006 0.00199 -0.00009
O22 -0.00122 0.00055 -0.00079
O23 0.00046 -0.00092 -0.00086
O24 0.00029 -0.00042 -0.00249
K1 -0.00161 0.00264 -0.00746
K2 0.00140 0.00210 -0.00701
K3 0.00024 -0.00114 0.00217
K4 -0.00001 -0.00101 0.00235
K5 0.00026 -0.00063 0.00232
K6 -0.00030 -0.00028 0.00254
K7 -0.00014 0.00060 0.00150
K8 -0.00005 -0.00011 0.00140
Ag1 0.00038 0.00007 -0.00052
Ag2 0.00014 -0.00001 -0.00123
Ag3 -0.00052 0.00030 0.00052
Ag4 -0.00131 0.00105 0.00221
Au1 0.03819 -0.05195 -0.06291
Au2 -0.00030 0.00145 0.00074
Au3 0.00014 0.00152 -0.00097
Au4 0.00023 0.00081 -0.00032
Pb1 0.00409 -0.00390 -0.01752
Pb2 -0.00248 0.00103 0.00142
Pb3 -0.03632 -0.02333 -0.08560
Pb4 -0.00128 0.00045 0.00241
Pb5 -0.00343 0.00234 0.00270
Pb6 0.00044 0.00028 0.00662
Pb7 -0.00039 -0.00059 0.00246
Pb8 0.00209 0.00154 0.00228
Pb9 0.00070 0.00060 0.00338
Pb10 -0.00281 0.00078 0.00195
Pb11 -0.00024 0.00175 0.00233
Pb12 0.00211 0.00170 0.00290

O3 moved by 0.01500 0.00003 -0.00002
O1 -0.00674 -0.00160 -0.00134
O2 0.00025 0.00045 0.00069
O3 -0.11492 -0.03090 -0.02573
O4 0.00073 0.00044 -0.00062
O5 0.02001 -0.00457 0.00176
O6 -0.00062 0.00087 -0.00059
O7 0.00059 -0.00084 -0.00117
O8 0.00055 0.00181 -0.00009
O9 0.00089 -0.00072 0.00128
O10 -0.00086 -0.00080 -0.00112
O11 0.00047 -0.00065 0.00077
O12 -0.00121 0.00010 -0.00226
O13 -0.00070 -0.00049 -0.00082
O14 -0.00020 0.00046 0.00010
O15 0.00170 0.00009 -0.00061
O16 0.00124 -0.00240 -0.00118
O17 -0.00079 -0.00080 -0.00044
O18 -0.00039 -0.00002 -0.00151
O19 -0.00162 -0.00137 -0.00134
O20 0.02265 0.00605 0.00562
O21 -0.00024 0.00206 0.00133
O22 -0.00857 0.00430 0.00040
O23 0.00058 -0.00047 0.00131
O24 -0.00076 0.00922 -0.00064
K1 0.00348 0.00161 0.00326
K2 0.00350 -0.00145 -0.00238
K3 0.00012 -0.00092 0.00007
K4 -0.00003 -0.00062 0.00018
K5 0.00016 -0.00040 0.00074
K6 -0.00022 -0.00014 0.00090
K7 -0.00053 0.00112 -0.00039
K8 0.00039 0.00023 -0.00111
Ag1 0.06553 0.06252 0.02259
Ag2 -0.00001 -0.00013 0.00014
Ag3 0.00025 -0.00033 -0.00065
Ag4 -0.00004 0.00047 0.00068
Au1 0.00015 0.00096 -0.00054
Au2 0.00014 0.00086 0.00023
Au3 -0.00009 0.00137 -0.00071
Au4 -0.00007 0.00062 0.00010
Pb1 0.00031 0.00121 -0.00217
Pb2 -0.00006 0.00123 -0.00094
Pb3 0.00008 0.00018 0.00031
Pb4 -0.00106 0.00005 0.00038
Pb5 -0.00090 -0.00080 0.00149
Pb6 -0.00012 -0.00031 0.00314
Pb7 -0.00011 -0.00108 0.00049
Pb8 0.00240 0.00093 0.00021
Pb9 0.00009 -0.00002 -0.00001
Pb10 -0.01265 -0.01331 -0.00644
Pb11 -0.00006 0.00149 0.00111
Pb12 0.02731 -0.03554 0.00555

O3 moved by -0.01500 -0.00003 0.00002
O1 0.00634 -0.00238 -0.00038
O2 -0.00194 0.00102 0.00112
O3 0.11792 0.02758 0.02565
O4 -0.00207 0.00018 -0.00047
O5 -0.01943 0.00327 0.00036
O6 0.00133 0.00112 -0.00062
O7 0.00042 -0.00068 -0.00065
O8 0.00041 0.00196 0.00059
O9 0.00110 -0.00025 0.00186
O10 -0.00093 -0.00073 -0.00070
O11 0.00045 -0.00047 0.00144
O12 -0.00115 0.00033 -0.00160
O13 -0.00073 -0.00044 -0.00013
O14 -0.00033 0.00069 0.00091
O15 0.00166 0.00016 -0.00014
O16 0.00050 -0.00262 -0.00061
O17 -0.00077 -0.00060 0.00024
O18 -0.00007 0.00072 -0.00047
O19 0.00059 -0.00084 -0.00041
O20 -0.02336 -0.00605 -0.00633
O21 -0.00021 0.00243 0.00167
O22 0.00488 -0.00252 0.00108
O23 0.00064 0.00018 0.00192
O24 0.00280 -0.00711 0.00111
K1 -0.00340 -0.00022 -0.00334
K2 -0.00323 0.00097 0.00182
K3 0.00010 -0.00087 -0.00043
K4 -0.00001 -0.00060 -0.00034
K5 0.00014 -0.00030 0.00014
K6 -0.00021 -0.00004 0.00033
K7 0.00012 0.00067 -0.00053
K8 -0.00040 0.00001 -0.00007
Ag1 -0.06370 -0.05951 -0.02131
Ag2 -0.00003 0.00006 -0.00021
Ag3 0.00053 -0.00057 -0.00101
Ag4 -0.00070 -0.00006 0.00125
Au1 -0.00064 -0.00088 0.00088
Au2 0.00052 0.00051 0.00005
Au3 -0.00016 0.00134 -0.00062
Au4 0.00001 0.00073 0.00002
Pb1 0.00037 0.00044 -0.00203
Pb2 0.00188 -0.00183 0.00250
Pb3 -0.00026 -0.00014 -0.00138
Pb4 -0.00098 -0.00014 -0.00028
Pb5 -0.00072 -0.00088 0.00143
Pb6 -0.00032 -0.00054 0.00204
Pb7 0.00009 -0.00151 -0.00018
Pb8 0.00250 0.00073 -0.00043
Pb9 -0.00033 -0.00042 -0.00113
Pb10 0.00711 0.01345 0.00680
Pb11 0.00038 0.00067 -0.00107
Pb12 -0.02668 0.03393 -0.00837

O3 moved by 0.00122 0.01495 0.00000
O1 -0.00126 0.02059 0.01300
O2 -0.00325 0.00190 0.00164
O3 -0.04042 -0.20424 -0.01340
O4 -0.00045 0.00087 -0.00034
O5 -0.00227 0.00397 0.00113
O6 0.00021 0.00106 -0.00073
O7 0.00047 -0.00070 -0.00073
O8 0.00045 0.00192 0.00042
O9 0.00073 -0.00077 0.00159
O10 -0.00090 -0.00074 -0.00079
O11 0.00058 -0.00021 0.00151
O12 -0.00117 0.00027 -0.00175
O13 -0.00075 -0.00044 -0.00027
O14 -0.00025 0.00056 0.00060
O15 0.00166 0.00014 -0.00026
O16 0.00104 -0.00241 -0.00065
O17 -0.00077 -0.00065 0.00007
O18 -0.00050 0.00026 -0.00080
O19 -0.00123 -0.00035 0.00054
O20 -0.00530 -0.00373 -0.00730
O21 -0.00037 0.00233 0.00135
O22 0.00108 -0.00285 -0.00023
O23 0.00085 0.00011 0.00139
O24 0.01139 0.01251 -0.00858
K1 0.00099 0.00355 0.00156
K2 -0.00011 0.00231 0.00106
K3 0.00012 -0.00087 -0.00033
K4 -0.00003 -0.00057 -0.00022
K5 0.00013 -0.00033 0.00031
K6 -0.00020 -0.00009 0.00047
K7 -0.00033 -0.00002 -0.00021
K8 0.00024 -0.00138 -0.00067
Ag1 0.06782 0.09855 0.03133
Ag2 -0.00002 -0.00008 -0.00005
Ag3 0.00044 -0.00048 -0.00093
Ag4 -0.00164 0.00119 0.00213
Au1 0.00616 -0.00017 -0.00273
Au2 0.00045 0.00060 0.00010
Au3 -0.00014 0.00135 -0.00065
Au4 -0.00002 0.00079 0.00012
Pb1 0.00064 0.00033 -0.00217
Pb2 -0.00513 -0.01249 -0.00210
Pb3 -0.00042 -0.00016 -0.00110
Pb4 -0.00100 -0.00010 -0.00012
Pb5 -0.00069 -0.00097 0.00122
Pb6 -0.00027 -0.00049 0.00230
Pb7 0.00002 -0.00132 0.00019
Pb8 0.00248 0.00078 -0.00027
Pb9 -0.00051 -0.00061 -0.00107
Pb10 -0.00363 0.01360 0.00279
Pb11 0.00043 0.00126 -0.00009
Pb12 -0.02531 0.06640 -0.01826

O3 moved by -0.00122 -0.01495 0.00000
O1 0.00080 -0.02528 -0.01538
O2 0.00163 -0.00051 0.00012
O3 0.03614 0.20351 0.01132
O4 -0.00088 -0.00024 -0.00071
O5 0.00290 -0.00487 0.00102
O6 0.00050 0.00089 -0.00047
O7 0.00054 -0.00083 -0.00110
O8 0.00052 0.00185 0.00006
O9 0.00127 -0.00021 0.00153
O10 -0.00088 -0.00079 -0.00104
O11 0.00034 -0.00093 0.00066
O12 -0.00119 0.00016 -0.00213
O13 -0.00068 -0.00049 -0.00070
O14 -0.00027 0.00059 0.00040
O15 0.00170 0.00011 -0.00050
O16 0.00071 -0.00261 -0.00116
O17 -0.00079 -0.00076 -0.00029
O18 0.00002 0.00041 -0.00121
O19 0.00018 -0.00188 -0.00230
O20 0.00504 0.00399 0.00665
O21 -0.00008 0.00216 0.00165
O22 -0.00453 0.00462 0.00177
O23 0.00037 -0.00043 0.00184
O24 -0.00986 -0.01062 0.00942
K1 -0.00075 -0.00210 -0.00138
K2 0.00024 -0.00276 -0.00143
K3 0.00010 -0.00092 -0.00001
K4 -0.00001 -0.00065 0.00007
K5 0.00016 -0.00036 0.00058
K6 -0.00023 -0.00009 0.00077
K7 -0.00007 0.00182 -0.00073
K8 -0.00028 0.00162 -0.00054
Ag1 -0.06304 -0.09309 -0.02904
Ag2 -0.00003 0.00000 -0.00002
Ag3 0.00033 -0.00041 -0.00071
Ag4 0.00090 -0.00076 -0.00023
Au1 -0.00678 0.00032 0.00311
Au2 0.00020 0.00078 0.00018
Au3 -0.00010 0.00137 -0.00069
Au4 -0.00003 0.00056 -0.00001
Pb1 0.00003 0.00136 -0.00199
Pb2 0.00713 0.01181 0.00367
Pb3 0.00026 0.00024 0.00006
Pb4 -0.00104 0.00000 0.00024
Pb5 -0.00093 -0.00070 0.00170
Pb6 -0.00016 -0.00036 0.00291
Pb7 -0.00004 -0.00126 0.00013
Pb8 0.00242 0.00088 0.00007
Pb9 0.00028 0.00019 -0.00006
Pb10 -0.00103 -0.01376 -0.00325
Pb11 -0.00012 0.00094 0.00017
Pb12 0.02907 -0.07252 0.01694

O3 moved by 0.00163 0.00111 0.01487
O1 -0.00200 0.01330 -0.00153
O2 -0.00128 -0.00148 0.00174
O3 -0.03845 -0.02938 -0.07931
O4 -0.00061 0.00057 0.00347
O5 0.00195 -0.00044 -0.01000
O6 0.00011 0.00011 0.00318
O7 0.00003 -0.00037 0.00116
O8 0.00010 0.00235 0.00204
O9 0.00072 -0.00071 0.00243
O10 -0.00104 -0.00056 0.00019
O11 0.00064 -0.00086 0.00229
O12 -0.00104 0.00083 -0.00020
O13 -0.00091 -0.00026 0.00146
O14 -0.00040 0.00077 0.00235
O15 0.00154 0.00029 0.00081
O16 0.00075 -0.00223 0.00040
O17 -0.00069 -0.00014 0.00168
O18 -0.00013 0.00104 0.00083
O19 -0.00117 -0.00026 0.00072
O20 0.00035 -0.00745 0.00398
O21 -0.00038 0.00231 0.00218
O22 -0.00183 0.00088 -0.00932
O23 0.00070 0.00073 0.00290
O24 -0.00291 -0.00454 -0.00577
K1 0.00345 0.00230 0.00667
K2 -0.00158 0.00088 0.00427
K3 0.00005 -0.00071 -0.00142
K4 0.00003 -0.00047 -0.00132
K5 0.00007 -0.00015 -0.00095
K6 -0.00016 0.00003 -0.00081
K7 -0.00046 0.00139 -0.00036
K8 0.00013 0.00041 -0.00048
Ag1 0.03770 0.04631 0.02741
Ag2 -0.00036 -0.00050 -0.00030
Ag3 0.00104 -0.00097 -0.00181
Ag4 0.00089 -0.00132 0.00200
Au1 0.00061 0.00026 -0.00041
Au2 0.00149 -0.00032 -0.00028
Au3 -0.00028 0.00131 -0.00043
Au4 -0.00013 0.00074 0.00042
Pb1 0.00060 0.00212 -0.00313
Pb2 -0.00162 0.00030 0.00864
Pb3 0.00015 0.00118 -0.00383
Pb4 -0.00082 -0.00058 -0.00170
Pb5 -0.00051 -0.00136 -0.00112
Pb6 -0.00081 -0.00111 -0.00034
Pb7 0.00026 -0.00174 -0.00134
Pb8 0.00273 0.00032 -0.00176
Pb9 -0.00081 -0.00125 -0.00331
Pb10 -0.01385 0.00466 0.02055
Pb11 0.00022 0.00018 -0.00165
Pb12 0.01792 -0.02642 0.02912

O3 moved by -0.00163 -0.00111 -0.01487
O1 0.00160 -0.01759 -0.00020
O2 -0.00039 0.00298 0.00006
O3 0.04212 0.02718 0.08340
O4 -0.00073 0.00006 -0.00461
O5 -0.00146 -0.00062 0.01220
O6 0.00060 0.00188 -0.00443
O7 0.00099 -0.00115 -0.00300
O8 0.00087 0.00141 -0.00157
O9 0.00127 -0.00026 0.00070
O10 -0.00075 -0.00098 -0.00202
O11 0.00027 -0.00026 -0.00009
O12 -0.00132 -0.00041 -0.00367
O13 -0.00051 -0.00066 -0.00243
O14 -0.00012 0.00038 -0.00136
O15 0.00182 -0.00004 -0.00157
O16 0.00100 -0.00279 -0.00220
O17 -0.00087 -0.00127 -0.00190
O18 -0.00035 -0.00036 -0.00284
O19 0.00012 -0.00195 -0.00249
O20 -0.00067 0.00743 -0.00469
O21 -0.00008 0.00218 0.00080
O22 -0.00167 0.00073 0.01078
O23 0.00053 -0.00104 0.00032
O24 0.00484 0.00681 0.00623
K1 -0.00371 -0.00099 -0.00716
K2 0.00205 -0.00141 -0.00507
K3 0.00017 -0.00108 0.00107
K4 -0.00007 -0.00075 0.00116
K5 0.00023 -0.00055 0.00184
K6 -0.00028 -0.00021 0.00205
K7 0.00005 0.00041 -0.00055
K8 -0.00015 -0.00016 -0.00068
Ag1 -0.03707 -0.04543 -0.02780
Ag2 0.00032 0.00044 0.00023
Ag3 -0.00027 0.00008 0.00017
Ag4 -0.00163 0.00174 -0.00006
Au1 -0.00110 -0.00020 0.00074
Au2 -0.00084 0.00170 0.00057
Au3 0.00004 0.00141 -0.00091
Au4 0.00008 0.00062 -0.00031
Pb1 0.00007 -0.00048 -0.00105
Pb2 0.00350 -0.00100 -0.00715
Pb3 -0.00033 -0.00116 0.00280
Pb4 -0.00122 0.00049 0.00182
Pb5 -0.00111 -0.00032 0.00407
Pb6 0.00038 0.00025 0.00556
Pb7 -0.00028 -0.00084 0.00166
Pb8 0.00217 0.00134 0.00156
Pb9 0.00058 0.00081 0.00218
Pb10 0.00878 -0.00461 -0.02098
Pb11 0.00008 0.00200 0.00172
Pb12 -0.01754 0.02622 -0.03295

O4 moved by 0.01500 0.00003 -0.00002
O1 0.00094 -0.00230 -0.00110
O2 -0.00736 0.00083 0.00056
O3 0.00330 -0.00082 0.00099
O4 -0.11649 -0.02561 -0.01840
O5 -0.00071 -0.00065 0.00105
O6 0.02049 -0.00261 0.00054
O7 0.02202 0.00464 0.00446
O8 -0.00066 0.00190 -0.00025
O9 -0.00570 0.00214 0.00170
O10 -0.00096 -0.00096 -0.00115
O11 -0.00212 0.00811 0.00050
O12 -0.00116 -0.00013 -0.00238
O13 -0.00063 -0.00059 -0.00092
O14 -0.00025 0.00055 0.00016
O15 0.00219 0.00026 -0.00064
O16 0.00089 -0.00254 -0.00113
O17 -0.00104 -0.00113 -0.00067
O18 -0.00025 0.00024 -0.00135
O19 -0.00047 -0.00115 -0.00126
O20 -0.00020 0.00000 -0.00068
O21 -0.00020 0.00221 0.00128
O22 -0.00191 0.00052 0.00044
O23 0.00058 -0.00026 0.00127
O24 0.00096 0.00104 -0.00009
K1 0.00324 0.00160 0.00275
K2 0.00385 -0.00148 -0.00290
K3 -0.00018 -0.00074 0.00011
K4 0.00030 -0.00048 -0.00045
K5 0.00015 -0.00040 0.00075
K6 -0.00022 -0.00015 0.00090
K7 -0.00019 0.00086 -0.00020
K8 -0.00002 0.00011 -0.00031
Ag1 0.00004 -0.00002 0.00021
Ag2 0.05950 0.05576 0.01905
Ag3 0.00024 -0.00032 -0.00065
Ag4 -0.00049 0.00031 0.00114
Au1 0.00013 0.00088 -0.00061
Au2 0.00011 0.00038 0.00055
Au3 -0.00017 0.00131 -0.00058
Au4 0.00001 0.00070 0.00001
Pb1 -0.00043 0.00223 -0.00414
Pb2 0.00092 0.00003 0.00069
Pb3 0.02584 -0.03207 0.00538
Pb4 -0.00122 0.00038 0.00144
Pb5 -0.00299 -0.01339 -0.00936
Pb6 -0.00006 -0.00028 0.00321
Pb7 -0.00006 -0.00119 0.00048
Pb8 0.00236 0.00107 0.00028
Pb9 -0.00001 -0.00011 -0.00002
Pb10 -0.00234 0.00009 -0.00020
Pb11 0.00010 0.00118 0.00036
Pb12 0.00032 0.00005 -0.00082

O4 moved by -0.01500 -0.00003 0.00002
O1 -0.00132 -0.00189 -0.00071
O2 0.00570 0.00045 0.00116
O3 0.00051 -0.00103 0.00119
O4 0.11560 0.02745 0.01978
O5 0.00126 -0.00044 0.00112
O6 -0.01981 0.00481 -0.00171
O7 -0.02082 -0.00613 -0.00639
O8 0.00161 0.00186 0.00072
O9 0.00778 -0.00338 0.00142
O10 -0.00083 -0.00058 -0.00068
O11 0.00287 -0.00913 0.00172
O12 -0.00120 0.00055 -0.00149
O13 -0.00079 -0.00033 -0.00006
O14 -0.00027 0.00060 0.00083
O15 0.00118 0.00000 -0.00012
O16 0.00085 -0.00248 -0.00068
O17 -0.00053 -0.00029 0.00044
O18 -0.00022 0.00044 -0.00066
O19 -0.00057 -0.00107 -0.00052
O20 -0.00031 0.00006 -0.00012
O21 -0.00026 0.00228 0.00171
O22 -0.00168 0.00097 0.00102
O23 0.00064 -0.00005 0.00195
O24 0.00092 0.00117 0.00057
K1 -0.00290 -0.00013 -0.00237
K2 -0.00385 0.00108 0.00279
K3 0.00040 -0.00104 -0.00046
K4 -0.00035 -0.00074 0.00028
K5 0.00014 -0.00030 0.00015
K6 -0.00022 -0.00003 0.00034
K7 -0.00022 0.00093 -0.00072
K8 0.00000 0.00014 -0.00086
Ag1 0.00002 0.00012 -0.00011
Ag2 -0.06121 -0.05851 -0.02027
Ag3 0.00053 -0.00057 -0.00099
Ag4 -0.00025 0.00011 0.00078
Au1 -0.00070 -0.00077 0.00093
Au2 0.00053 0.00101 -0.00025
Au3 -0.00008 0.00140 -0.00076
Au4 -0.00006 0.00066 0.00011
Pb1 0.00119 -0.00062 -0.00005
Pb2 0.00099 -0.00066 0.00088
Pb3 -0.02635 0.03359 -0.00697
Pb4 -0.00083 -0.00045 -0.00129
Pb5 0.00281 0.01174 0.01116
Pb6 -0.00037 -0.00057 0.00200
Pb7 0.00004 -0.00139 -0.00016
Pb8 0.00254 0.00059 -0.00049
Pb9 -0.00022 -0.00032 -0.00110
Pb10 -0.00214 0.00003 -0.00028
Pb11 0.00021 0.00100 -0.00028
Pb12 0.00001 -0.00016 -0.00254

O4 moved by 0.00122 0.01495 0.00000
O1 -0.00272 -0.00078 -0.00005
O2 -0.00220 0.02371 0.01510
O3 0.00214 -0.00037 0.00127
O4 -0.03240 -0.19556 -0.00992
O5 0.00012 -0.00042 0.00095
O6 -0.00202 0.00519 -0.00074
O7 -0.00518 -0.00334 -0.00736
O8 0.00076 0.00205 0.00041
O9 0.00314 -0.00549 0.00119
O10 -0.00107 -0.00096 -0.00115
O11 0.01125 0.01119 -0.00819
O12 -0.00096 0.00050 -0.00227
O13 -0.00066 -0.00051 -0.00039
O14 -0.00032 0.00061 0.00076
O15 0.00185 0.00041 -0.00008
O16 0.00085 -0.00249 -0.00077
O17 -0.00093 -0.00069 0.00001
O18 -0.00022 0.00041 -0.00079
O19 -0.00053 -0.00109 -0.00067
O20 -0.00029 0.00009 -0.00016
O21 -0.00023 0.00227 0.00164
O22 -0.00207 0.00047 0.00080
O23 0.00062 -0.00010 0.00184
O24 0.00106 0.00149 0.00072
K1 0.00089 0.00360 0.00137
K2 -0.00022 0.00228 0.00126
K3 -0.00004 -0.00173 0.00020
K4 0.00025 -0.00192 0.00001
K5 0.00013 -0.00034 0.00030
K6 -0.00020 -0.00011 0.00045
K7 -0.00020 0.00093 -0.00066
K8 -0.00002 0.00017 -0.00077
Ag1 0.00004 0.00002 0.00003
Ag2 0.05877 0.08748 0.02631
Ag3 0.00044 -0.00047 -0.00095
Ag4 -0.00028 0.00012 0.00086
Au1 0.00624 -0.00026 -0.00279
Au2 -0.00109 0.00045 0.00337
Au3 -0.00011 0.00145 -0.00044
Au4 -0.00005 0.00066 0.00009
Pb1 -0.00551 -0.01117 -0.00531
Pb2 0.00127 -0.00088 0.00064
Pb3 -0.02796 0.07038 -0.01880
Pb4 -0.00108 -0.00023 0.00007
Pb5 -0.00106 0.01386 0.00400
Pb6 -0.00040 -0.00081 0.00252
Pb7 0.00003 -0.00134 -0.00004
Pb8 0.00246 0.00088 0.00001
Pb9 -0.00019 -0.00029 -0.00091
Pb10 -0.00209 -0.00009 -0.00051
Pb11 0.00018 0.00103 -0.00017
Pb12 -0.00021 -0.00030 -0.00233

O4 moved by -0.00122 -0.01495 0.00000
O1 0.00227 -0.00332 -0.00171
O2 0.00057 -0.02172 -0.01272
O3 0.00166 -0.00147 0.00088
O4 0.03872 0.19489 0.01294
O5 0.00043 -0.00063 0.00121
O6 0.00264 -0.00340 -0.00045
O7 0.00595 0.00163 0.00538
O8 0.00022 0.00173 0.00007
O9 -0.00128 0.00425 0.00187
O10 -0.00072 -0.00057 -0.00068
O11 -0.00997 -0.01199 0.01003
O12 -0.00139 -0.00005 -0.00160
O13 -0.00076 -0.00041 -0.00056
O14 -0.00021 0.00054 0.00025
O15 0.00151 -0.00015 -0.00067
O16 0.00089 -0.00253 -0.00103
O17 -0.00063 -0.00071 -0.00022
O18 -0.00025 0.00027 -0.00120
O19 -0.00051 -0.00112 -0.00109
O20 -0.00023 -0.00003 -0.00063
O21 -0.00022 0.00222 0.00136
O22 -0.00153 0.00102 0.00069
O23 0.00061 -0.00021 0.00140
O24 0.00083 0.00075 -0.00022
K1 -0.00069 -0.00220 -0.00122
K2 0.00036 -0.00274 -0.00160
K3 0.00025 -0.00006 -0.00053
K4 -0.00028 0.00070 -0.00014
K5 0.00016 -0.00036 0.00058
K6 -0.00023 -0.00007 0.00078
K7 -0.00021 0.00087 -0.00027
K8 0.00000 0.00008 -0.00042
Ag1 0.00003 0.00009 0.00006
Ag2 -0.06318 -0.09254 -0.02850
Ag3 0.00033 -0.00043 -0.00070
Ag4 -0.00046 0.00029 0.00105
Au1 -0.00667 0.00030 0.00308
Au2 0.00174 0.00092 -0.00304
Au3 -0.00013 0.00127 -0.00089
Au4 0.00000 0.00069 0.00003
Pb1 0.00609 0.01287 0.00110
Pb2 0.00064 0.00021 0.00089
Pb3 0.02446 -0.06454 0.01576
Pb4 -0.00097 0.00013 0.00002
Pb5 -0.00040 -0.01529 -0.00109
Pb6 -0.00004 -0.00006 0.00268
Pb7 -0.00005 -0.00124 0.00034
Pb8 0.00244 0.00078 -0.00022
Pb9 -0.00005 -0.00015 -0.00023
Pb10 -0.00238 0.00019 0.00002
Pb11 0.00012 0.00115 0.00022
Pb12 0.00052 0.00016 -0.00106

O4 moved by 0.00163 0.00111 0.01487
O1 -0.00073 -0.00432 0.00001
O2 -0.00272 0.01634 0.00037
O3 0.00200 -0.00068 0.00515
O4 -0.03412 -0.02647 -0.08822
O5 0.00009 -0.00137 0.00505
O6 0.00199 0.00094 -0.01176
O7 -0.00038 -0.00722 0.00297
O8 -0.00025 0.00299 0.00165
O9 0.00025 -0.00136 -0.00811
O10 -0.00110 -0.00070 -0.00030
O11 -0.00348 -0.00630 -0.00492
O12 -0.00100 0.00120 -0.00070
O13 -0.00084 -0.00027 0.00143
O14 -0.00048 0.00079 0.00253
O15 0.00158 0.00044 0.00109
O16 0.00074 -0.00232 0.00030
O17 -0.00073 -0.00003 0.00172
O18 -0.00012 0.00095 0.00090
O19 -0.00073 -0.00085 0.00115
O20 -0.00060 0.00022 0.00199
O21 -0.00035 0.00245 0.00269
O22 -0.00204 0.00056 0.00167
O23 0.00072 0.00046 0.00348
O24 0.00109 0.00080 0.00156
K1 0.00329 0.00227 0.00624
K2 -0.00262 0.00116 0.00557
K3 -0.00009 -0.00048 0.00017
K4 0.00004 -0.00037 0.00028
K5 0.00006 -0.00014 -0.00101
K6 -0.00015 0.00003 -0.00088
K7 -0.00029 0.00113 -0.00186
K8 0.00005 0.00029 -0.00201
Ag1 -0.00035 -0.00048 -0.00014
Ag2 0.03574 0.04425 0.02710
Ag3 0.00107 -0.00099 -0.00186
Ag4 0.00039 -0.00049 -0.00003
Au1 0.00065 0.00027 -0.00045
Au2 0.00237 -0.00133 0.00399
Au3 -0.00021 0.00144 -0.00024
Au4 -0.00022 0.00059 0.00035
Pb1 -0.00199 0.00152 0.00572
Pb2 0.00123 0.00096 -0.00036
Pb3 0.01705 -0.02570 0.03057
Pb4 -0.00116 -0.00102 -0.00171
Pb5 -0.01401 0.00361 0.02564
Pb6 -0.00087 -0.00166 -0.00026
Pb7 0.00029 -0.00182 -0.00159
Pb8 0.00271 0.00038 -0.00161
Pb9 -0.00077 -0.00087 -0.00360
Pb10 -0.00182 -0.00048 -0.00289
Pb11 0.00045 0.00054 -0.00176
Pb12 0.00035 0.00114 -0.00512

O4 moved by -0.00163 -0.00111 -0.01487
O1 0.00032 0.00010 -0.00182
O2 0.00104 -0.01476 0.00136
O3 0.00182 -0.00116 -0.00292
O4 0.03291 0.02748 0.08548
O5 0.00046 0.00028 -0.00284
O6 -0.00122 0.00103 0.01051
O7 0.00125 0.00577 -0.00489
O8 0.00121 0.00077 -0.00115
O9 0.00166 0.00027 0.01126
O10 -0.00069 -0.00084 -0.00152
O11 0.00436 0.00512 0.00715
O12 -0.00137 -0.00077 -0.00315
O13 -0.00058 -0.00065 -0.00239
O14 -0.00004 0.00036 -0.00153
O15 0.00178 -0.00018 -0.00186
O16 0.00101 -0.00270 -0.00210
O17 -0.00083 -0.00137 -0.00193
O18 -0.00035 -0.00027 -0.00289
O19 -0.00032 -0.00137 -0.00291
O20 0.00009 -0.00016 -0.00277
O21 -0.00010 0.00204 0.00031
O22 -0.00155 0.00093 -0.00020
O23 0.00050 -0.00076 -0.00024
O24 0.00080 0.00141 -0.00108
K1 -0.00264 -0.00073 -0.00548
K2 0.00238 -0.00153 -0.00544
K3 0.00031 -0.00130 -0.00053
K4 -0.00009 -0.00085 -0.00046
K5 0.00023 -0.00056 0.00189
K6 -0.00028 -0.00021 0.00211
K7 -0.00012 0.00067 0.00093
K8 -0.00007 -0.00004 0.00081
Ag1 0.00040 0.00057 0.00024
Ag2 -0.03639 -0.04514 -0.02678
Ag3 -0.00029 0.00009 0.00021
Ag4 -0.00112 0.00090 0.00195
Au1 -0.00121 -0.00013 0.00079
Au2 -0.00175 0.00270 -0.00381
Au3 -0.00004 0.00127 -0.00110
Au4 0.00016 0.00077 -0.00024
Pb1 0.00269 0.00020 -0.00984
Pb2 0.00068 -0.00157 0.00192
Pb3 -0.01729 0.02584 -0.03118
Pb4 -0.00087 0.00093 0.00181
Pb5 0.01311 -0.00521 -0.02282
Pb6 0.00043 0.00082 0.00545
Pb7 -0.00031 -0.00077 0.00190
Pb8 0.00219 0.00128 0.00139
Pb9 0.00053 0.00043 0.00245
Pb10 -0.00265 0.00059 0.00238
Pb11 -0.00014 0.00164 0.00182
Pb12 -0.00002 -0.00123 0.00173

O5 moved by 0.01500 0.00003 -0.00002
O1 0.01550 -0.00078 0.00085
O2 -0.00310 0.00119 0.00072
O3 0.02153 -0.00493 0.00102
O4 -0.00165 0.00024 -0.00062
O5 -0.12933 -0.00161 -0.00302
O6 0.00249 0.00115 -0.00046
O7 0.00046 -0.00071 -0.00081
O8 0.00045 0.00192 0.00044
O9 0.00101 -0.00028 0.00172
O10 -0.00091 -0.00075 -0.00079
O11 0.00057 -0.00043 0.00138
O12 -0.00116 0.00028 -0.00174
O13 -0.00072 -0.00045 -0.00029
O14 -0.00032 0.00065 0.00075
O15 0.00167 0.00015 -0.00025
O16 0.00078 -0.00265 -0.00069
O17 -0.00077 -0.00065 0.00009
O18 -0.00030 0.00035 -0.00074
O19 0.00055 -0.00099 0.00057
O20 -0.00102 -0.00256 -0.01069
O21 -0.00025 0.00250 0.00170
O22 -0.00426 0.01109 -0.00358
O23 0.00080 -0.00009 0.00193
O24 0.02048 -0.00600 0.01324
K1 0.00606 0.00454 -0.00544
K2 0.00835 -0.00466 0.00893
K3 0.00011 -0.00088 -0.00032
K4 -0.00002 -0.00060 -0.00023
K5 0.00014 -0.00032 0.00028
K6 -0.00021 -0.00006 0.00045
K7 0.00104 0.00053 -0.00093
K8 -0.00089 -0.00016 0.00003
Ag1 0.00029 0.00031 -0.00033
Ag2 0.00002 0.00004 -0.00022
Ag3 0.00047 -0.00052 -0.00093
Ag4 -0.00176 0.00125 0.00129
Au1 0.00214 0.00009 -0.00041
Au2 0.00043 0.00060 0.00009
Au3 -0.00014 0.00135 -0.00064
Au4 -0.00004 0.00070 -0.00001
Pb1 0.00009 0.00045 -0.00198
Pb2 0.01705 -0.01026 0.00255
Pb3 -0.00008 -0.00004 -0.00129
Pb4 -0.00100 -0.00010 -0.00014
Pb5 -0.00083 -0.00093 0.00157
Pb6 -0.00028 -0.00049 0.00229
Pb7 0.00005 -0.00145 -0.00008
Pb8 0.00248 0.00077 -0.00029
Pb9 -0.00039 -0.00038 -0.00128
Pb10 0.01326 0.00552 0.00963
Pb11 0.00044 0.00123 -0.00073
Pb12 0.03072 0.00681 -0.01258

O5 moved by -0.01500 -0.00003 0.00002
O1 -0.01609 -0.00364 -0.00288
O2 0.00146 0.00025 0.00107
O3 -0.01792 0.00348 0.00125
O4 0.00032 0.00039 -0.00046
O5 0.13402 0.00180 0.00261
O6 -0.00178 0.00083 -0.00077
O7 0.00055 -0.00081 -0.00103
O8 0.00052 0.00184 0.00004
O9 0.00098 -0.00069 0.00141
O10 -0.00087 -0.00079 -0.00104
O11 0.00034 -0.00071 0.00081
O12 -0.00120 0.00015 -0.00213
O13 -0.00071 -0.00047 -0.00069
O14 -0.00020 0.00050 0.00024
O15 0.00169 0.00011 -0.00052
O16 0.00097 -0.00237 -0.00112
O17 -0.00079 -0.00076 -0.00031
O18 -0.00016 0.00033 -0.00127
O19 -0.00160 -0.00124 -0.00236
O20 0.00060 0.00264 0.01009
O21 -0.00021 0.00198 0.00130
O22 0.00078 -0.00974 0.00516
O23 0.00042 -0.00023 0.00129
O24 -0.01829 0.00807 -0.01243
K1 -0.00564 -0.00294 0.00525
K2 -0.00839 0.00442 -0.00971
K3 0.00011 -0.00091 -0.00002
K4 -0.00002 -0.00062 0.00008
K5 0.00016 -0.00038 0.00062
K6 -0.00022 -0.00012 0.00079
K7 -0.00145 0.00127 0.00002
K8 0.00088 0.00041 -0.00123
Ag1 -0.00027 -0.00025 0.00040
Ag2 -0.00006 -0.00011 0.00016
Ag3 0.00030 -0.00037 -0.00071
Ag4 0.00102 -0.00085 0.00060
Au1 -0.00272 0.00006 0.00078
Au2 0.00022 0.00078 0.00020
Au3 -0.00010 0.00137 -0.00069
Au4 -0.00001 0.00065 0.00012
Pb1 0.00058 0.00121 -0.00221
Pb2 -0.01489 0.00898 -0.00101
Pb3 -0.00010 0.00009 0.00025
Pb4 -0.00105 0.00001 0.00026
Pb5 -0.00079 -0.00074 0.00137
Pb6 -0.00016 -0.00036 0.00293
Pb7 -0.00007 -0.00113 0.00040
Pb8 0.00242 0.00089 0.00009
Pb9 0.00016 -0.00004 0.00016
Pb10 -0.01744 -0.00500 -0.00955
Pb11 -0.00013 0.00096 0.00080
Pb12 -0.03515 -0.00820 0.01156

O5 moved by 0.00122 0.01495 0.00000
O1 0.00250 -0.00494 0.00164
O2 -0.00129 0.00354 0.00216
O3 -0.00038 0.00340 0.00125
O4 -0.00085 0.00042 -0.00137
O5 -0.01301 -0.10437 0.01039
O6 0.00077 0.00347 -0.00193
O7 0.00043 -0.00047 -0.00030
O8 0.00031 0.00204 0.00105
O9 0.00069 -0.00016 0.00256
O10 -0.00096 -0.00068 -0.00039
O11 0.00053 0.00050 0.00235
O12 -0.00111 0.00047 -0.00112
O13 -0.00079 -0.00040 0.00038
O14 -0.00033 0.00075 0.00128
O15 0.00162 0.00020 0.00017
O16 0.00058 -0.00255 -0.00016
O17 -0.00075 -0.00047 0.00071
O18 -0.00025 0.00107 0.00026
O19 0.00073 0.00072 0.00155
O20 -0.00325 -0.00542 -0.00347
O21 -0.00033 0.00271 0.00121
O22 0.00662 0.01209 -0.00696
O23 0.00078 0.00092 0.00144
O24 -0.00477 -0.00876 -0.00994
K1 0.00379 0.00315 -0.00343
K2 -0.00396 0.00258 -0.00468
K3 0.00009 -0.00082 -0.00083
K4 -0.00001 -0.00054 -0.00073
K5 0.00012 -0.00024 -0.00025
K6 -0.00020 0.00000 -0.00007
K7 0.00020 0.00059 0.00180
K8 -0.00040 -0.00022 0.00137
Ag1 -0.00395 -0.00412 -0.00197
Ag2 0.00014 0.00045 -0.00029
Ag3 0.00069 -0.00069 -0.00127
Ag4 0.00019 0.00041 0.00145
Au1 0.00270 -0.00028 0.00020
Au2 0.00082 0.00031 -0.00005
Au3 -0.00020 0.00132 -0.00056
Au4 0.00005 0.00094 0.00012
Pb1 0.00039 -0.00097 -0.00423
Pb2 -0.00869 0.05221 0.00058
Pb3 -0.00103 -0.00184 -0.00167
Pb4 -0.00093 -0.00026 -0.00073
Pb5 -0.00066 -0.00116 0.00139
Pb6 -0.00046 -0.00069 0.00126
Pb7 0.00021 -0.00166 -0.00031
Pb8 0.00257 0.00061 -0.00087
Pb9 -0.00112 -0.00134 -0.00208
Pb10 0.00350 0.02352 0.01939
Pb11 0.00052 0.00008 -0.00150
Pb12 0.01814 0.02456 -0.00480

O5 moved by -0.00122 -0.01495 0.00000
O1 -0.00290 0.00087 -0.00344
O2 -0.00038 -0.00209 -0.00038
O3 0.00424 -0.00540 0.00094
O4 -0.00048 0.00021 0.00030
O5 0.01139 0.10721 -0.00960
O6 -0.00005 -0.00150 0.00073
O7 0.00059 -0.00105 -0.00153
O8 0.00065 0.00172 -0.00057
O9 0.00130 -0.00081 0.00057
O10 -0.00083 -0.00086 -0.00144
O11 0.00039 -0.00164 -0.00016
O12 -0.00125 -0.00004 -0.00275
O13 -0.00064 -0.00053 -0.00135
O14 -0.00019 0.00039 -0.00028
O15 0.00173 0.00005 -0.00093
O16 0.00116 -0.00248 -0.00164
O17 -0.00081 -0.00093 -0.00093
O18 -0.00022 -0.00039 -0.00226
O19 -0.00177 -0.00293 -0.00329
O20 0.00280 0.00541 0.00253
O21 -0.00013 0.00178 0.00178
O22 -0.01035 -0.01084 0.00862
O23 0.00044 -0.00123 0.00180
O24 0.00660 0.01104 0.01032
K1 -0.00346 -0.00167 0.00343
K2 0.00406 -0.00309 0.00427
K3 0.00012 -0.00097 0.00048
K4 -0.00003 -0.00068 0.00058
K5 0.00018 -0.00046 0.00114
K6 -0.00023 -0.00018 0.00131
K7 -0.00060 0.00120 -0.00272
K8 0.00036 0.00046 -0.00256
Ag1 0.00400 0.00422 0.00204
Ag2 -0.00019 -0.00053 0.00022
Ag3 0.00008 -0.00021 -0.00038
Ag4 -0.00097 0.00003 0.00046
Au1 -0.00326 0.00034 0.00008
Au2 -0.00017 0.00107 0.00034
Au3 -0.00004 0.00140 -0.00077
Au4 -0.00010 0.00041 0.00000
Pb1 0.00029 0.00263 0.00007
Pb2 0.01263 -0.05721 0.00128
Pb3 0.00086 0.00191 0.00062
Pb4 -0.00111 0.00017 0.00085
Pb5 -0.00096 -0.00051 0.00154
Pb6 0.00003 -0.00016 0.00395
Pb7 -0.00023 -0.00093 0.00062
Pb8 0.00233 0.00105 0.00066
Pb9 0.00088 0.00091 0.00095
Pb10 -0.00725 -0.02272 -0.01866
Pb11 -0.00020 0.00210 0.00155
Pb12 -0.01833 -0.02460 0.00163

O5 moved by 0.00163 0.00111 0.01487
O1 0.00484 0.00224 -0.00677
O2 -0.00085 -0.00184 0.00177
O3 0.00445 -0.00103 -0.01011
O4 -0.00081 0.00019 0.00333
O5 -0.01767 0.00004 -0.12772
O6 0.00077 -0.00019 0.00492
O7 -0.00009 -0.00016 0.00184
O8 -0.00004 0.00251 0.00269
O9 0.00055 -0.00077 0.00293
O10 -0.00109 -0.00048 0.00059
O11 0.00083 -0.00065 0.00291
O12 -0.00098 0.00105 0.00042
O13 -0.00096 -0.00021 0.00214
O14 -0.00050 0.00090 0.00303
O15 0.00149 0.00035 0.00124
O16 0.00055 -0.00228 0.00074
O17 -0.00066 0.00006 0.00232
O18 -0.00006 0.00152 0.00174
O19 0.00025 0.00038 0.00213
O20 -0.00699 0.00325 0.00758
O21 -0.00046 0.00267 0.00245
O22 -0.00177 -0.00574 -0.00569
O23 0.00087 0.00116 0.00333
O24 0.01515 -0.01119 -0.00047
K1 -0.00476 -0.00150 0.00737
K2 0.00959 -0.00561 0.01310
K3 0.00003 -0.00065 -0.00189
K4 0.00004 -0.00042 -0.00178
K5 0.00005 -0.00006 -0.00148
K6 -0.00015 0.00011 -0.00134
K7 -0.00025 0.00112 -0.00044
K8 0.00017 0.00031 0.00014
Ag1 0.00012 0.00028 0.00211
Ag2 -0.00040 -0.00044 -0.00064
Ag3 0.00129 -0.00118 -0.00216
Ag4 0.00155 -0.00173 0.00148
Au1 0.00031 0.00182 0.00043
Au2 0.00190 -0.00066 -0.00044
Au3 -0.00034 0.00128 -0.00035
Au4 -0.00017 0.00073 0.00050
Pb1 0.00043 0.00155 -0.00360
Pb2 0.00296 -0.00403 0.02081
Pb3 0.00027 0.00099 -0.00504
Pb4 -0.00075 -0.00076 -0.00233
Pb5 -0.00053 -0.00167 -0.00175
Pb6 -0.00102 -0.00133 -0.00140
Pb7 0.00044 -0.00206 -0.00189
Pb8 0.00282 0.00014 -0.00236
Pb9 -0.00139 -0.00159 -0.00452
Pb10 0.01098 0.02563 0.05643
Pb11 0.00064 -0.00024 -0.00257
Pb12 -0.02067 -0.00178 0.03628

O5 moved by -0.00163 -0.00111 -0.01487
O1 -0.00530 -0.00643 0.00505
O2 -0.00081 0.00333 0.00005
O3 -0.00060 -0.00081 0.01223
O4 -0.00052 0.00045 -0.00444
O5 0.01711 -0.00427 0.12764
O6 -0.00008 0.00218 -0.00617
O7 0.00110 -0.00136 -0.00368
O8 0.00100 0.00125 -0.00220
O9 0.00144 -0.00020 0.00021
O10 -0.00070 -0.00106 -0.00241
O11 0.00009 -0.00048 -0.00070
O12 -0.00138 -0.00062 -0.00429
O13 -0.00046 -0.00072 -0.00310
O14 -0.00002 0.00025 -0.00203
O15 0.00187 -0.00009 -0.00200
O16 0.00119 -0.00274 -0.00254
O17 -0.00090 -0.00146 -0.00254
O18 -0.00041 -0.00083 -0.00373
O19 -0.00128 -0.00257 -0.00387
O20 0.00628 -0.00311 -0.00804
O21 0.00001 0.00182 0.00054
O22 -0.00181 0.00724 0.00709
O23 0.00035 -0.00146 -0.00010
O24 -0.01298 0.01331 0.00102
K1 0.00531 0.00312 -0.00752
K2 -0.01010 0.00564 -0.01415
K3 0.00018 -0.00114 0.00154
K4 -0.00008 -0.00080 0.00162
K5 0.00024 -0.00064 0.00237
K6 -0.00028 -0.00029 0.00258
K7 -0.00016 0.00067 -0.00046
K8 -0.00019 -0.00006 -0.00130
Ag1 -0.00009 -0.00016 -0.00203
Ag2 0.00036 0.00037 0.00058
Ag3 -0.00051 0.00029 0.00051
Ag4 -0.00231 0.00212 0.00044
Au1 -0.00082 -0.00174 -0.00009
Au2 -0.00125 0.00204 0.00072
Au3 0.00010 0.00143 -0.00099
Au4 0.00012 0.00062 -0.00039
Pb1 0.00025 0.00010 -0.00059
Pb2 -0.00111 0.00371 -0.01941
Pb3 -0.00046 -0.00096 0.00398
Pb4 -0.00129 0.00067 0.00245
Pb5 -0.00109 -0.00001 0.00468
Pb6 0.00058 0.00048 0.00660
Pb7 -0.00046 -0.00053 0.00221
Pb8 0.00208 0.00152 0.00215
Pb9 0.00115 0.00115 0.00338
Pb10 -0.01359 -0.02325 -0.05379
Pb11 -0.00033 0.00241 0.00262
Pb12 0.02055 0.00158 -0.03972

O6 moved by 0.01500 0.00003 -0.00002
O1 -0.00250 -0.00159 -0.00103
O2 0.01507 0.00226 0.00280
O3 0.00093 -0.00099 0.00095
O4 0.01958 -0.00387 -0.00086
O5 0.00241 -0.00029 0.00126
O6 -0.13451 -0.00109 -0.00050
O7 0.00021 -0.00275 -0.00940
O8 0.00230 0.00102 0.00086
O9 -0.00155 0.01053 -0.00307
O10 -0.00089 -0.00068 -0.00074
O11 0.01963 -0.00790 0.01395
O12 -0.00105 0.00029 -0.00157
O13 -0.00076 -0.00039 -0.00025
O14 -0.00027 0.00059 0.00068
O15 0.00150 0.00008 -0.00021
O16 0.00086 -0.00249 -0.00078
O17 -0.00069 -0.00056 0.00015
O18 -0.00023 0.00039 -0.00081
O19 -0.00054 -0.00109 -0.00068
O20 -0.00029 0.00005 -0.00030
O21 -0.00024 0.00226 0.00162
O22 -0.00178 0.00093 0.00089
O23 0.00063 -0.00010 0.00180
O24 0.00105 0.00125 0.00052
K1 0.00562 0.00400 -0.00490
K2 0.00834 -0.00494 0.00905
K3 0.00130 -0.00120 -0.00077
K4 -0.00087 -0.00081 0.00046
K5 0.00014 -0.00032 0.00029
K6 -0.00021 -0.00006 0.00047
K7 -0.00020 0.00092 -0.00061
K8 -0.00001 0.00013 -0.00075
Ag1 0.00008 0.00013 -0.00013
Ag2 0.00018 0.00003 -0.00023
Ag3 0.00046 -0.00051 -0.00092
Ag4 -0.00031 0.00016 0.00086
Au1 0.00214 0.00005 -0.00042
Au2 -0.00050 0.00227 0.00040
Au3 -0.00011 0.00136 -0.00069
Au4 -0.00005 0.00067 0.00009
Pb1 0.01644 -0.00863 -0.00023
Pb2 0.00071 -0.00069 0.00088
Pb3 0.03766 0.00911 -0.01472
Pb4 -0.00100 -0.00017 -0.00073
Pb5 0.01116 0.00319 0.00905
Pb6 -0.00030 -0.00049 0.00220
Pb7 0.00001 -0.00135 -0.00002
Pb8 0.00250 0.00069 -0.00031
Pb9 -0.00018 -0.00027 -0.00086
Pb10 -0.00225 -0.00004 -0.00013
Pb11 0.00019 0.00104 -0.00014
Pb12 0.00017 -0.00014 -0.00244

O6 moved by -0.01500 -0.00003 0.00002
O1 0.00206 -0.00256 -0.00076
O2 -0.01655 -0.00054 -0.00077
O3 0.00288 -0.00085 0.00123
O4 -0.02071 0.00409 -0.00032
O5 -0.00186 -0.00078 0.00093
O6 0.13098 0.00172 0.00198
O7 0.00073 0.00122 0.00735
O8 -0.00132 0.00276 -0.00037
O9 0.00342 -0.01135 0.00609
O10 -0.00089 -0.00085 -0.00109
O11 -0.01904 0.00693 -0.01207
O12 -0.00130 0.00015 -0.00229
O13 -0.00067 -0.00053 -0.00071
O14 -0.00025 0.00056 0.00032
O15 0.00186 0.00018 -0.00054
O16 0.00089 -0.00253 -0.00102
O17 -0.00088 -0.00085 -0.00036
O18 -0.00024 0.00029 -0.00118
O19 -0.00050 -0.00113 -0.00108
O20 -0.00023 0.00001 -0.00048
O21 -0.00021 0.00223 0.00139
O22 -0.00182 0.00056 0.00059
O23 0.00060 -0.00021 0.00144
O24 0.00084 0.00098 -0.00002
K1 -0.00560 -0.00274 0.00540
K2 -0.00802 0.00428 -0.00899
K3 -0.00108 -0.00059 0.00042
K4 0.00082 -0.00042 -0.00061
K5 0.00016 -0.00038 0.00060
K6 -0.00022 -0.00012 0.00076
K7 -0.00020 0.00088 -0.00032
K8 -0.00001 0.00012 -0.00045
Ag1 -0.00002 -0.00003 0.00023
Ag2 -0.00018 -0.00007 0.00019
Ag3 0.00031 -0.00038 -0.00073
Ag4 -0.00042 0.00025 0.00105
Au1 -0.00262 -0.00001 0.00072
Au2 0.00117 -0.00088 -0.00006
Au3 -0.00013 0.00135 -0.00064
Au4 -0.00001 0.00069 0.00003
Pb1 -0.01603 0.01094 -0.00393
Pb2 0.00119 0.00004 0.00067
Pb3 -0.03288 -0.00774 0.01124
Pb4 -0.00105 0.00007 0.00084
Pb5 -0.01315 -0.00527 -0.00669
Pb6 -0.00015 -0.00037 0.00298
Pb7 -0.00003 -0.00124 0.00032
Pb8 0.00241 0.00096 0.00010
Pb9 -0.00006 -0.00016 -0.00028
Pb10 -0.00222 0.00015 -0.00037
Pb11 0.00012 0.00114 0.00020
Pb12 0.00016 0.00003 -0.00095

O6 moved by 0.00122 0.01495 0.00000
O1 -0.00063 0.00075 0.00034
O2 0.00194 -0.00230 0.00335
O3 0.00170 -0.00083 0.00019
O4 -0.00276 0.00466 -0.00055
O5 0.00060 0.00196 -0.00030
O6 -0.01055 -0.10740 0.01226
O7 -0.00205 -0.00554 -0.00320
O8 0.00192 0.00290 0.00165
O9 0.00947 0.01149 -0.00656
O10 -0.00099 -0.00046 -0.00125
O11 -0.00530 -0.01029 -0.00834
O12 -0.00102 0.00131 -0.00202
O13 -0.00077 -0.00029 0.00027
O14 -0.00034 0.00065 0.00134
O15 0.00131 0.00015 0.00033
O16 0.00083 -0.00243 -0.00038
O17 -0.00064 0.00017 0.00114
O18 -0.00019 0.00057 -0.00020
O19 -0.00062 -0.00104 -0.00003
O20 -0.00026 0.00023 0.00025
O21 -0.00028 0.00233 0.00203
O22 -0.00209 0.00105 0.00174
O23 0.00066 0.00008 0.00243
O24 0.00099 0.00216 0.00151
K1 0.00332 0.00295 -0.00292
K2 -0.00395 0.00269 -0.00460
K3 0.00045 -0.00121 0.00204
K4 -0.00035 -0.00097 0.00187
K5 0.00013 -0.00025 -0.00023
K6 -0.00021 0.00000 -0.00004
K7 -0.00023 0.00099 -0.00114
K8 0.00000 0.00020 -0.00128
Ag1 0.00020 0.00055 -0.00016
Ag2 -0.00393 -0.00442 -0.00169
Ag3 0.00068 -0.00068 -0.00125
Ag4 -0.00008 -0.00002 0.00056
Au1 0.00273 -0.00021 0.00035
Au2 0.00268 0.00145 0.00153
Au3 0.00003 0.00161 -0.00060
Au4 -0.00011 0.00062 0.00018
Pb1 -0.01151 0.05844 -0.00307
Pb2 0.00099 -0.00211 -0.00137
Pb3 0.01940 0.02522 -0.00448
Pb4 -0.00106 -0.00128 -0.00163
Pb5 0.00100 0.02079 0.01734
Pb6 -0.00096 -0.00151 0.00134
Pb7 0.00011 -0.00151 -0.00059
Pb8 0.00264 0.00046 -0.00053
Pb9 -0.00037 -0.00046 -0.00186
Pb10 -0.00203 -0.00023 -0.00028
Pb11 0.00028 0.00089 -0.00071
Pb12 -0.00079 -0.00191 -0.00277

O6 moved by -0.00122 -0.01495 0.00000
O1 0.00023 -0.00492 -0.00213
O2 -0.00361 0.00366 -0.00155
O3 0.00211 -0.00102 0.00198
O4 0.00137 -0.00388 -0.00055
O5 -0.00006 -0.00302 0.00246
O6 0.01341 0.10542 -0.01214
O7 0.00301 0.00408 0.00148
O8 -0.00098 0.00088 -0.00117
O9 -0.00735 -0.01223 0.00949
O10 -0.00079 -0.00107 -0.00058
O11 0.00629 0.00911 0.01065
O12 -0.00134 -0.00088 -0.00185
O13 -0.00065 -0.00064 -0.00124
O14 -0.00019 0.00050 -0.00034
O15 0.00205 0.00011 -0.00109
O16 0.00092 -0.00259 -0.00142
O17 -0.00092 -0.00158 -0.00136
O18 -0.00028 0.00011 -0.00180
O19 -0.00042 -0.00118 -0.00174
O20 -0.00025 -0.00017 -0.00104
O21 -0.00017 0.00216 0.00097
O22 -0.00150 0.00045 -0.00027
O23 0.00056 -0.00039 0.00080
O24 0.00090 0.00006 -0.00102
K1 -0.00321 -0.00157 0.00323
K2 0.00413 -0.00310 0.00433
K3 -0.00025 -0.00058 -0.00238
K4 0.00032 -0.00024 -0.00202
K5 0.00017 -0.00045 0.00111
K6 -0.00023 -0.00018 0.00128
K7 -0.00018 0.00081 0.00022
K8 -0.00002 0.00005 0.00009
Ag1 -0.00014 -0.00045 0.00026
Ag2 0.00390 0.00436 0.00166
Ag3 0.00009 -0.00022 -0.00040
Ag4 -0.00066 0.00044 0.00136
Au1 -0.00323 0.00035 0.00005
Au2 -0.00199 -0.00012 -0.00122
Au3 -0.00027 0.00111 -0.00073
Au4 0.00006 0.00073 -0.00006
Pb1 0.01012 -0.05239 -0.00143
Pb2 0.00091 0.00146 0.00291
Pb3 -0.01905 -0.02526 0.00321
Pb4 -0.00099 0.00119 0.00175
Pb5 -0.00332 -0.02313 -0.01554
Pb6 0.00052 0.00065 0.00385
Pb7 -0.00013 -0.00107 0.00090
Pb8 0.00227 0.00120 0.00032
Pb9 0.00013 0.00002 0.00072
Pb10 -0.00244 0.00034 -0.00022
Pb11 0.00003 0.00129 0.00077
Pb12 0.00111 0.00178 -0.00061

O6 moved by 0.00163 0.00111 0.01487
O1 -0.00025 -0.00466 -0.00009
O2 0.00435 0.00507 -0.00517
O3 0.00181 -0.00106 0.00483
O4 0.00232 -0.00001 -0.01178
O5 0.00068 -0.00167 0.00665
O6 -0.01503 0.00667 -0.12041
O7 -0.00512 0.00268 0.00455
O8 0.00054 0.00366 0.00286
O9 0.00069 -0.00744 -0.00473
O10 -0.00113 -0.00030 0.00002
O11 0.01477 -0.01242 0.00070
O12 -0.00088 0.00153 -0.00018
O13 -0.00095 -0.00014 0.00201
O14 -0.00050 0.00083 0.00305
O15 0.00131 0.00028 0.00124
O16 0.00071 -0.00227 0.00063
O17 -0.00058 0.00047 0.00257
O18 -0.00009 0.00110 0.00141
O19 -0.00078 -0.00078 0.00169
O20 -0.00065 0.00034 0.00259
O21 -0.00039 0.00250 0.00301
O22 -0.00219 0.00050 0.00208
O23 0.00075 0.00062 0.00398
O24 0.00125 0.00098 0.00207
K1 -0.00492 -0.00153 0.00760
K2 0.00985 -0.00607 0.01339
K3 0.00008 -0.00081 -0.00020
K4 0.00014 -0.00058 0.00059
K5 0.00006 -0.00006 -0.00144
K6 -0.00016 0.00011 -0.00129
K7 -0.00030 0.00119 -0.00226
K8 0.00006 0.00034 -0.00240
Ag1 -0.00038 -0.00043 -0.00043
Ag2 0.00012 -0.00003 0.00235
Ag3 0.00127 -0.00117 -0.00212
Ag4 0.00059 -0.00066 -0.00029
Au1 0.00030 0.00187 0.00050
Au2 0.00413 -0.00169 0.00202
Au3 -0.00020 0.00144 -0.00034
Au4 -0.00027 0.00056 0.00043
Pb1 0.00210 -0.00308 0.01805
Pb2 0.00104 0.00038 -0.00070
Pb3 -0.02095 -0.00191 0.03728
Pb4 -0.00069 -0.00131 -0.00270
Pb5 0.00741 0.02110 0.05007
Pb6 -0.00139 -0.00183 -0.00142
Pb7 0.00036 -0.00197 -0.00207
Pb8 0.00287 0.00004 -0.00213
Pb9 -0.00093 -0.00103 -0.00441
Pb10 -0.00182 -0.00074 -0.00338
Pb11 0.00053 0.00039 -0.00224
Pb12 0.00050 0.00097 -0.00607

O6 moved by -0.00163 -0.00111 -0.01487
O1 -0.00017 0.00047 -0.00173
O2 -0.00597 -0.00358 0.00689
O3 0.00200 -0.00080 -0.00263
O4 -0.00370 0.00064 0.01075
O5 -0.00012 0.00058 -0.00444
O6 0.01679 -0.00174 0.12101
O7 0.00632 -0.00428 -0.00666
O8 0.00042 0.00008 -0.00239
O9 0.00130 0.00647 0.00793
O10 -0.00066 -0.00124 -0.00184
O11 -0.01415 0.01139 0.00144
O12 -0.00148 -0.00111 -0.00368
O13 -0.00047 -0.00078 -0.00297
O14 -0.00002 0.00031 -0.00205
O15 0.00205 -0.00002 -0.00200
O16 0.00104 -0.00275 -0.00244
O17 -0.00098 -0.00188 -0.00279
O18 -0.00038 -0.00043 -0.00341
O19 -0.00026 -0.00143 -0.00346
O20 0.00013 -0.00028 -0.00337
O21 -0.00006 0.00199 -0.00001
O22 -0.00141 0.00099 -0.00061
O23 0.00047 -0.00093 -0.00075
O24 0.00064 0.00123 -0.00159
K1 0.00480 0.00276 -0.00711
K2 -0.00910 0.00514 -0.01308
K3 0.00013 -0.00098 -0.00017
K4 -0.00018 -0.00064 -0.00078
K5 0.00024 -0.00063 0.00232
K6 -0.00028 -0.00029 0.00252
K7 -0.00010 0.00061 0.00133
K8 -0.00009 -0.00008 0.00121
Ag1 0.00044 0.00052 0.00053
Ag2 -0.00013 -0.00005 -0.00241
Ag3 -0.00050 0.00027 0.00047
Ag4 -0.00133 0.00108 0.00221
Au1 -0.00084 -0.00176 -0.00017
Au2 -0.00346 0.00310 -0.00175
Au3 -0.00004 0.00127 -0.00099
Au4 0.00022 0.00080 -0.00032
Pb1 -0.00137 0.00442 -0.02209
Pb2 0.00086 -0.00102 0.00227
Pb3 0.02121 0.00204 -0.03824
Pb4 -0.00135 0.00122 0.00282
Pb5 -0.01075 -0.02484 -0.04988
Pb6 0.00096 0.00098 0.00662
Pb7 -0.00038 -0.00062 0.00238
Pb8 0.00203 0.00162 0.00191
Pb9 0.00069 0.00060 0.00328
Pb10 -0.00266 0.00086 0.00288
Pb11 -0.00022 0.00179 0.00230
Pb12 -0.00016 -0.00106 0.00269

O7 moved by 0.01500 0.00003 -0.00002
O1 0.00001 -0.00210 -0.00137
O2 -0.00057 -0.00007 -0.00030
O3 0.00199 -0.00097 0.00059
O4 0.02065 -0.00702 -0.00313
O5 0.00023 -0.00062 0.00049
O6 0.00016 -0.00152 -0.00612
O7 -0.13845 0.06550 0.02580
O8 -0.00489 -0.00760 -0.01061
O9 -0.00547 -0.00152 0.00035
O10 -0.00012 -0.00293 -0.00124
O11 0.01613 0.00111 0.00456
O12 -0.00347 0.00013 -0.00177
O13 -0.00055 -0.00037 -0.00072
O14 -0.00019 0.00052 -0.00004
O15 0.00039 0.00032 -0.00097
O16 0.00090 -0.00256 -0.00122
O17 0.00123 0.00078 -0.00017
O18 -0.00025 0.00019 -0.00150
O19 -0.00047 -0.00117 -0.00141
O20 -0.00019 -0.00005 -0.00096
O21 -0.00020 0.00219 0.00118
O22 -0.00172 0.00074 0.00037
O23 0.00058 -0.00031 0.00112
O24 0.00091 0.00099 -0.00024
K1 -0.00007 0.00056 0.00075
K2 0.00039 -0.00052 0.00010
K3 0.00250 -0.00304 -0.00076
K4 0.00429 0.00434 -0.00222
K5 0.00022 -0.00039 0.00078
K6 -0.00026 -0.00008 0.00105
K7 -0.00018 0.00084 -0.00008
K8 -0.00003 0.00008 -0.00021
Ag1 0.00007 0.00005 0.00015
Ag2 0.00019 -0.00095 -0.00028
Ag3 0.00023 -0.00032 -0.00054
Ag4 -0.00056 0.00038 0.00122
Au1 -0.00085 0.00048 0.00055
Au2 0.09794 -0.06854 -0.04522
Au3 0.00055 0.00151 -0.00143
Au4 0.00003 0.00070 -0.00002
Pb1 -0.00066 0.00104 -0.00389
Pb2 0.00087 -0.00021 0.00121
Pb3 0.02391 0.01269 0.02931
Pb4 -0.00320 -0.00297 -0.00108
Pb5 -0.01454 0.00923 0.00960
Pb6 0.00230 0.00010 0.00746
Pb7 -0.00009 -0.00116 0.00061
Pb8 0.00224 0.00107 0.00007
Pb9 0.00005 -0.00005 0.00023
Pb10 -0.00235 0.00021 0.00026
Pb11 0.00008 0.00123 0.00050
Pb12 0.00030 0.00004 -0.00083

O7 moved by -0.01500 -0.00003 0.00002
O1 -0.00043 -0.00207 -0.00043
O2 -0.00109 0.00155 0.00209
O3 0.00182 -0.00088 0.00158
O4 -0.02222 0.00764 0.00215
O5 0.00032 -0.00046 0.00168
O6 0.00067 0.00353 0.00498
O7 0.13738 -0.06302 -0.02638
O8 0.00574 0.01108 0.01075
O9 0.00758 0.00025 0.00267
O10 -0.00167 0.00135 -0.00059
O11 -0.01517 -0.00209 -0.00219
O12 0.00111 0.00029 -0.00209
O13 -0.00087 -0.00055 -0.00025
O14 -0.00033 0.00063 0.00105
O15 0.00297 -0.00005 0.00022
O16 0.00084 -0.00246 -0.00059
O17 -0.00279 -0.00221 -0.00009
O18 -0.00022 0.00049 -0.00050
O19 -0.00058 -0.00105 -0.00035
O20 -0.00032 0.00010 0.00016
O21 -0.00026 0.00230 0.00182
O22 -0.00187 0.00075 0.00109
O23 0.00064 0.00000 0.00211
O24 0.00098 0.00123 0.00072
K1 0.00029 0.00086 -0.00058
K2 -0.00026 0.00007 -0.00044
K3 -0.00242 0.00146 0.00031
K4 -0.00422 -0.00534 0.00195
K5 0.00008 -0.00031 0.00011
K6 -0.00017 -0.00010 0.00018
K7 -0.00022 0.00096 -0.00084
K8 0.00000 0.00017 -0.00098
Ag1 -0.00001 0.00005 -0.00004
Ag2 -0.00019 0.00090 0.00022
Ag3 0.00054 -0.00058 -0.00111
Ag4 -0.00018 0.00004 0.00070
Au1 0.00034 -0.00039 -0.00021
Au2 -0.09469 0.06599 0.04311
Au3 -0.00079 0.00121 0.00012
Au4 -0.00008 0.00065 0.00014
Pb1 0.00126 0.00060 -0.00032
Pb2 0.00104 -0.00043 0.00035
Pb3 -0.02398 -0.01229 -0.02909
Pb4 0.00116 0.00292 0.00120
Pb5 0.01239 -0.01134 -0.00645
Pb6 -0.00270 -0.00098 -0.00227
Pb7 0.00007 -0.00142 -0.00030
Pb8 0.00265 0.00060 -0.00028
Pb9 -0.00029 -0.00038 -0.00136
Pb10 -0.00213 -0.00010 -0.00075
Pb11 0.00023 0.00095 -0.00043
Pb12 0.00003 -0.00016 -0.00254

O7 moved by 0.00122 0.01495 0.00000
O1 -0.00018 -0.00177 -0.00026
O2 -0.00163 -0.00044 0.00126
O3 0.00183 -0.00086 0.00143
O4 0.00647 -0.00320 -0.00765
O5 0.00032 -0.00026 0.00161
O6 -0.00162 -0.00391 0.00295
O7 0.05149 -0.14986 -0.08126
O8 -0.00918 0.00260 0.00784
O9 0.00062 0.02262 0.01541
O10 -0.00119 -0.00001 -0.00323
O11 0.00325 -0.00348 0.00585
O12 -0.00090 0.00289 -0.00453
O13 -0.00063 -0.00030 -0.00028
O14 -0.00034 0.00059 0.00114
O15 0.00155 0.00003 0.00058
O16 0.00084 -0.00245 -0.00047
O17 -0.00150 0.00041 0.00190
O18 -0.00021 0.00050 -0.00034
O19 -0.00059 -0.00104 -0.00022
O20 -0.00032 0.00014 0.00027
O21 -0.00026 0.00231 0.00189
O22 -0.00192 0.00079 0.00126
O23 0.00064 0.00002 0.00222
O24 0.00100 0.00138 0.00089
K1 0.00031 0.00088 -0.00001
K2 -0.00013 -0.00002 -0.00049
K3 -0.00154 0.00214 0.00190
K4 0.00297 0.00354 0.00101
K5 0.00014 -0.00026 -0.00013
K6 -0.00023 0.00001 0.00004
K7 -0.00023 0.00097 -0.00095
K8 0.00001 0.00018 -0.00108
Ag1 0.00001 0.00012 -0.00005
Ag2 -0.00396 -0.00202 -0.00208
Ag3 0.00057 -0.00058 -0.00114
Ag4 -0.00013 0.00000 0.00064
Au1 -0.00020 -0.00033 0.00011
Au2 -0.06064 0.09698 0.05167
Au3 0.00031 0.00196 -0.00014
Au4 -0.00010 0.00063 0.00015
Pb1 0.00367 -0.00060 -0.00748
Pb2 0.00102 -0.00066 0.00008
Pb3 0.00721 0.01819 0.01174
Pb4 0.00258 -0.00030 -0.00003
Pb5 0.00357 0.01736 0.00283
Pb6 -0.00345 -0.00367 0.00056
Pb7 0.00008 -0.00143 -0.00040
Pb8 0.00282 0.00022 0.00060
Pb9 -0.00030 -0.00039 -0.00156
Pb10 -0.00211 -0.00015 -0.00079
Pb11 0.00025 0.00092 -0.00056
Pb12 -0.00007 -0.00042 -0.00269

O7 moved by -0.00122 -0.01495 0.00000
O1 -0.00023 -0.00239 -0.00154
O2 -0.00005 0.00186 0.00048
O3 0.00198 -0.00099 0.00073
O4 -0.00775 0.00383 0.00657
O5 0.00024 -0.00081 0.00055
O6 0.00235 0.00580 -0.00425
O7 -0.05443 0.15006 0.08226
O8 0.01054 0.00113 -0.00759
O9 0.00130 -0.02303 -0.01199
O10 -0.00059 -0.00153 0.00139
O11 -0.00224 0.00237 -0.00362
O12 -0.00146 -0.00246 0.00065
O13 -0.00079 -0.00063 -0.00069
O14 -0.00018 0.00056 -0.00015
O15 0.00180 0.00023 -0.00134
O16 0.00091 -0.00257 -0.00134
O17 -0.00005 -0.00181 -0.00214
O18 -0.00026 0.00017 -0.00167
O19 -0.00045 -0.00118 -0.00156
O20 -0.00019 -0.00008 -0.00107
O21 -0.00019 0.00218 0.00110
O22 -0.00168 0.00070 0.00021
O23 0.00058 -0.00033 0.00101
O24 0.00089 0.00084 -0.00041
K1 -0.00009 0.00054 0.00020
K2 0.00027 -0.00043 0.00015
K3 0.00149 -0.00362 -0.00243
K4 -0.00262 -0.00428 -0.00142
K5 0.00016 -0.00043 0.00103
K6 -0.00021 -0.00019 0.00120
K7 -0.00018 0.00083 0.00003
K8 -0.00003 0.00007 -0.00010
Ag1 0.00005 -0.00002 0.00016
Ag2 0.00387 0.00190 0.00201
Ag3 0.00020 -0.00032 -0.00050
Ag4 -0.00061 0.00042 0.00128
Au1 -0.00033 0.00042 0.00023
Au2 0.06495 -0.09838 -0.05442
Au3 -0.00055 0.00076 -0.00119
Au4 0.00005 0.00072 -0.00003
Pb1 -0.00300 0.00230 0.00327
Pb2 0.00089 0.00001 0.00149
Pb3 -0.00713 -0.01822 -0.01223
Pb4 -0.00468 0.00017 0.00011
Pb5 -0.00565 -0.01908 0.00029
Pb6 0.00303 0.00280 0.00464
Pb7 -0.00011 -0.00115 0.00072
Pb8 0.00208 0.00144 -0.00080
Pb9 0.00007 -0.00004 0.00044
Pb10 -0.00236 0.00026 0.00031
Pb11 0.00006 0.00126 0.00063
Pb12 0.00039 0.00031 -0.00067

O7 moved by 0.00163 0.00111 0.01487
O1 -0.00046 -0.00182 0.00148
O2 -0.00211 0.00096 0.00223
O3 0.00165 -0.00072 0.00317
O4 0.00766 -0.00763 0.00253
O5 0.00038 0.00008 0.00378
O6 -0.00830 -0.00127 0.00594
O7 0.01350 -0.08927 -0.17196
O8 -0.01147 0.00952 -0.00588
O9 -0.00012 0.01516 0.00073
O10 -0.00093 -0.00025 -0.00061
O11 0.00419 0.00164 -0.00470
O12 -0.00167 0.00174 -0.00129
O13 -0.00090 -0.00013 0.00205
O14 -0.00052 0.00083 0.00308
O15 0.00127 0.00028 0.00071
O16 0.00071 -0.00227 0.00065
O17 0.00002 0.00095 0.00268
O18 -0.00009 0.00109 0.00143
O19 -0.00080 -0.00081 0.00172
O20 -0.00055 0.00041 0.00232
O21 -0.00039 0.00250 0.00305
O22 -0.00213 0.00087 0.00260
O23 0.00075 0.00061 0.00403
O24 0.00109 0.00176 0.00258
K1 -0.00003 0.00097 -0.00226
K2 0.00005 0.00022 -0.00256
K3 0.00179 -0.00279 0.00728
K4 -0.00135 -0.00288 0.00672
K5 0.00008 -0.00006 -0.00146
K6 -0.00018 0.00011 -0.00134
K7 -0.00030 0.00118 -0.00234
K8 0.00006 0.00033 -0.00249
Ag1 -0.00013 0.00013 -0.00034
Ag2 -0.00018 -0.00014 0.00142
Ag3 0.00127 -0.00121 -0.00211
Ag4 0.00057 -0.00062 -0.00030
Au1 0.00040 -0.00076 -0.00039
Au2 -0.03811 0.05231 0.06204
Au3 -0.00062 0.00109 0.00078
Au4 -0.00028 0.00055 0.00044
Pb1 0.00291 -0.00235 -0.00332
Pb2 0.00131 -0.00089 -0.00157
Pb3 0.03599 0.02394 0.08422
Pb4 0.00199 -0.00150 -0.00047
Pb5 -0.00470 0.00399 0.01676
Pb6 -0.00197 -0.00193 -0.00158
Pb7 0.00037 -0.00196 -0.00210
Pb8 0.00292 0.00018 -0.00222
Pb9 -0.00093 -0.00102 -0.00446
Pb10 -0.00174 -0.00071 -0.00264
Pb11 0.00054 0.00042 -0.00225
Pb12 -0.00053 -0.00085 -0.00576

O7 moved by -0.00163 -0.00111 -0.01487
O1 0.00004 -0.00235 -0.00327
O2 0.00035 0.00040 -0.00066
O3 0.00216 -0.00113 -0.00098
O4 -0.00858 0.00794 -0.00357
O5 0.00017 -0.00115 -0.00159
O6 0.00864 0.00326 -0.00674
O7 -0.01761 0.08676 0.16351
O8 0.01268 -0.00595 0.00651
O9 0.00202 -0.01569 0.00233
O10 -0.00086 -0.00127 -0.00120
O11 -0.00314 -0.00274 0.00676
O12 -0.00065 -0.00131 -0.00256
O13 -0.00053 -0.00080 -0.00301
O14 -0.00001 0.00032 -0.00207
O15 0.00211 -0.00003 -0.00144
O16 0.00104 -0.00274 -0.00245
O17 -0.00163 -0.00240 -0.00291
O18 -0.00038 -0.00041 -0.00342
O19 -0.00024 -0.00140 -0.00347
O20 0.00004 -0.00035 -0.00310
O21 -0.00006 0.00199 -0.00004
O22 -0.00146 0.00062 -0.00112
O23 0.00047 -0.00091 -0.00079
O24 0.00080 0.00046 -0.00208
K1 0.00025 0.00046 0.00240
K2 0.00008 -0.00066 0.00220
K3 -0.00160 0.00101 -0.00758
K4 0.00133 0.00170 -0.00685
K5 0.00021 -0.00064 0.00234
K6 -0.00025 -0.00030 0.00257
K7 -0.00011 0.00061 0.00141
K8 -0.00008 -0.00008 0.00130
Ag1 0.00019 -0.00003 0.00044
Ag2 0.00012 0.00007 -0.00153
Ag3 -0.00050 0.00031 0.00045
Ag4 -0.00131 0.00103 0.00221
Au1 -0.00095 0.00087 0.00073
Au2 0.04041 -0.05263 -0.06225
Au3 0.00038 0.00162 -0.00212
Au4 0.00023 0.00081 -0.00032
Pb1 -0.00219 0.00394 -0.00086
Pb2 0.00060 0.00024 0.00311
Pb3 -0.03265 -0.02116 -0.07846
Pb4 -0.00404 0.00147 0.00057
Pb5 0.00283 -0.00557 -0.01365
Pb6 0.00151 0.00104 0.00669
Pb7 -0.00039 -0.00062 0.00240
Pb8 0.00198 0.00147 0.00201
Pb9 0.00069 0.00058 0.00331
Pb10 -0.00273 0.00081 0.00213
Pb11 -0.00023 0.00176 0.00230
Pb12 0.00085 0.00074 0.00237

O8 moved by 0.01500 0.00003 -0.00002
O1 -0.00010 -0.00222 -0.00142
O2 -0.00061 0.00074 0.00065
O3 0.00197 -0.00096 0.00069
O4 -0.00181 0.00067 -0.00119
O5 0.00025 -0.00071 0.00058
O6 0.00216 0.00231 -0.00083
O7 -0.00475 -0.01008 -0.01161
O8 -0.13699 0.05847 0.02655
O9 0.00214 -0.00291 0.00115
O10 -0.00762 -0.00035 -0.00171
O11 -0.00177 -0.00080 0.00136
O12 0.01570 0.00109 0.00084
O13 -0.00082 -0.00167 -0.00227
O14 -0.00021 0.00071 0.00014
O15 0.02210 -0.00625 -0.00336
O16 0.00092 -0.00254 -0.00136
O17 -0.00195 -0.00353 -0.00638
O18 -0.00026 0.00027 -0.00164
O19 -0.00045 -0.00117 -0.00146
O20 -0.00020 -0.00005 -0.00097
O21 -0.00019 0.00220 0.00119
O22 -0.00174 0.00070 0.00032
O23 0.00055 -0.00030 0.00112
O24 0.00092 0.00095 -0.00027
K1 0.00017 0.00067 0.00042
K2 0.00003 -0.00024 0.00024
K3 0.00258 -0.00326 -0.00105
K4 0.00427 0.00420 -0.00225
K5 -0.00002 -0.00053 0.00125
K6 0.00005 -0.00039 0.00097
K7 -0.00018 0.00084 -0.00006
K8 -0.00003 0.00008 -0.00019
Ag1 0.00006 0.00002 0.00014
Ag2 0.00033 0.00002 -0.00041
Ag3 -0.00015 0.00001 -0.00050
Ag4 -0.00057 0.00039 0.00123
Au1 -0.00054 0.00034 0.00028
Au2 0.09198 -0.06037 -0.04179
Au3 -0.00033 0.00039 -0.00036
Au4 0.00005 0.00075 0.00000
Pb1 0.00003 0.00106 -0.00191
Pb2 0.00088 -0.00016 0.00128
Pb3 0.00247 0.00075 0.00447
Pb4 -0.00953 0.01209 0.00638
Pb5 -0.00254 -0.00337 0.00050
Pb6 0.02413 0.01068 0.03211
Pb7 -0.00006 -0.00116 0.00058
Pb8 0.00163 0.00118 -0.00174
Pb9 -0.00001 -0.00015 0.00026
Pb10 -0.00234 0.00022 0.00024
Pb11 0.00007 0.00123 0.00057
Pb12 0.00034 0.00016 -0.00083

O8 moved by -0.01500 -0.00003 0.00002
O1 -0.00032 -0.00195 -0.00038
O2 -0.00105 0.00072 0.00114
O3 0.00184 -0.00088 0.00148
O4 0.00047 -0.00006 0.00009
O5 0.00031 -0.00037 0.00160
O6 -0.00145 -0.00031 -0.00036
O7 0.00588 0.00886 0.01013
O8 0.13982 -0.05866 -0.02704
O9 -0.00014 0.00199 0.00199
O10 0.00577 -0.00092 0.00001
O11 0.00269 -0.00032 0.00083
O12 -0.01811 -0.00081 -0.00489
O13 -0.00059 0.00071 0.00129
O14 -0.00031 0.00044 0.00086
O15 -0.01850 0.00657 0.00251
O16 0.00083 -0.00248 -0.00045
O17 0.00024 0.00208 0.00609
O18 -0.00021 0.00041 -0.00036
O19 -0.00059 -0.00104 -0.00030
O20 -0.00031 0.00011 0.00018
O21 -0.00027 0.00229 0.00180
O22 -0.00186 0.00079 0.00115
O23 0.00067 -0.00001 0.00211
O24 0.00097 0.00126 0.00075
K1 0.00005 0.00075 -0.00026
K2 0.00011 -0.00021 -0.00059
K3 -0.00225 0.00127 0.00078
K4 -0.00445 -0.00567 0.00220
K5 0.00031 -0.00017 -0.00036
K6 -0.00049 0.00021 0.00025
K7 -0.00023 0.00096 -0.00086
K8 0.00000 0.00017 -0.00100
Ag1 0.00000 0.00009 -0.00004
Ag2 -0.00037 -0.00009 0.00034
Ag3 0.00092 -0.00090 -0.00115
Ag4 -0.00017 0.00003 0.00069
Au1 0.00001 -0.00024 0.00005
Au2 -0.09385 0.06544 0.04443
Au3 0.00001 0.00230 -0.00098
Au4 -0.00010 0.00060 0.00012
Pb1 0.00065 0.00059 -0.00228
Pb2 0.00103 -0.00048 0.00028
Pb3 -0.00267 -0.00067 -0.00551
Pb4 0.00828 -0.01159 -0.00662
Pb5 0.00092 0.00166 0.00242
Pb6 -0.02476 -0.01184 -0.02826
Pb7 0.00003 -0.00142 -0.00027
Pb8 0.00333 0.00049 0.00157
Pb9 -0.00022 -0.00028 -0.00140
Pb10 -0.00213 -0.00011 -0.00074
Pb11 0.00024 0.00095 -0.00050
Pb12 -0.00001 -0.00027 -0.00255

O8 moved by 0.00122 0.01495 0.00000
O1 -0.00032 -0.00201 -0.00038
O2 -0.00082 0.00101 0.00104
O3 0.00184 -0.00089 0.00154
O4 -0.00073 0.00051 0.00050
O5 0.00031 -0.00040 0.00166
O6 -0.00037 0.00218 0.00119
O7 -0.00942 -0.00002 0.00699
O8 0.04948 -0.14613 -0.07600
O9 0.00084 0.00045 -0.00075
O10 0.00083 0.01980 0.01257
O11 0.00074 0.00209 -0.00173
O12 0.00113 -0.00291 0.00293
O13 -0.00196 -0.00137 -0.00029
O14 -0.00015 0.00071 0.00106
O15 0.01205 0.00044 -0.00624
O16 0.00085 -0.00245 -0.00063
O17 -0.00286 -0.00536 0.00351
O18 -0.00022 0.00054 -0.00050
O19 -0.00058 -0.00103 -0.00031
O20 -0.00032 0.00011 0.00020
O21 -0.00031 0.00229 0.00186
O22 -0.00186 0.00078 0.00115
O23 0.00068 0.00009 0.00219
O24 0.00097 0.00125 0.00076
K1 0.00011 0.00078 -0.00043
K2 0.00005 -0.00014 -0.00069
K3 -0.00122 0.00176 0.00204
K4 0.00277 0.00315 0.00115
K5 0.00032 -0.00018 0.00032
K6 -0.00037 0.00011 0.00021
K7 -0.00022 0.00096 -0.00088
K8 0.00000 0.00017 -0.00102
Ag1 0.00000 0.00007 -0.00004
Ag2 0.00014 0.00060 0.00020
Ag3 0.00036 -0.00065 -0.00118
Ag4 -0.00016 0.00003 0.00068
Au1 0.00002 -0.00016 0.00004
Au2 -0.06028 0.09488 0.05269
Au3 -0.00710 0.00013 -0.00467
Au4 -0.00006 0.00067 0.00012
Pb1 0.00070 0.00021 -0.00124
Pb2 0.00104 -0.00045 0.00028
Pb3 -0.00326 -0.00345 -0.00230
Pb4 0.00552 0.02068 0.00029
Pb5 0.00279 -0.00146 0.00161
Pb6 0.00560 0.01502 0.01137
Pb7 0.00006 -0.00155 -0.00044
Pb8 0.00562 -0.00100 -0.00521
Pb9 -0.00031 -0.00045 -0.00141
Pb10 -0.00213 -0.00011 -0.00077
Pb11 0.00024 0.00093 -0.00046
Pb12 0.00001 -0.00024 -0.00258

O8 moved by -0.00122 -0.01495 0.00000
O1 -0.00010 -0.00215 -0.00141
O2 -0.00084 0.00045 0.00076
O3 0.00197 -0.00096 0.00064
O4 -0.00060 0.00012 -0.00159
O5 0.00024 -0.00068 0.00051
O6 0.00107 -0.00020 -0.00239
O7 0.01005 -0.00147 -0.00860
O8 -0.04503 0.14832 0.07370
O9 0.00114 -0.00142 0.00389
O10 -0.00259 -0.02190 -0.01470
O11 0.00017 -0.00323 0.00395
O12 -0.00357 0.00332 -0.00681
O13 0.00056 0.00048 -0.00064
O14 -0.00037 0.00043 -0.00006
O15 -0.00873 -0.00019 0.00547
O16 0.00089 -0.00257 -0.00117
O17 0.00127 0.00405 -0.00362
O18 -0.00025 0.00013 -0.00149
O19 -0.00046 -0.00118 -0.00145
O20 -0.00019 -0.00005 -0.00098
O21 -0.00014 0.00220 0.00114
O22 -0.00174 0.00071 0.00033
O23 0.00054 -0.00040 0.00105
O24 0.00092 0.00097 -0.00027
K1 0.00011 0.00065 0.00059
K2 0.00008 -0.00031 0.00033
K3 0.00171 -0.00387 -0.00222
K4 -0.00321 -0.00485 -0.00107
K5 -0.00002 -0.00051 0.00056
K6 -0.00006 -0.00029 0.00101
K7 -0.00018 0.00084 -0.00004
K8 -0.00003 0.00008 -0.00017
Ag1 0.00006 0.00003 0.00014
Ag2 -0.00018 -0.00068 -0.00028
Ag3 0.00041 -0.00025 -0.00046
Ag4 -0.00058 0.00039 0.00123
Au1 -0.00054 0.00025 0.00030
Au2 0.05757 -0.09098 -0.04950
Au3 0.00691 0.00268 0.00331
Au4 0.00001 0.00068 -0.00001
Pb1 -0.00002 0.00144 -0.00295
Pb2 0.00087 -0.00019 0.00127
Pb3 0.00308 0.00352 0.00125
Pb4 -0.00698 -0.02066 -0.00045
Pb5 -0.00436 -0.00018 0.00135
Pb6 -0.00620 -0.01576 -0.00649
Pb7 -0.00008 -0.00103 0.00075
Pb8 -0.00070 0.00261 0.00502
Pb9 0.00007 0.00002 0.00027
Pb10 -0.00235 0.00022 0.00027
Pb11 0.00007 0.00125 0.00052
Pb12 0.00032 0.00012 -0.00080

O8 moved by 0.00163 0.00111 0.01487
O1 -0.00074 -0.00145 0.00150
O2 -0.00129 0.00143 0.00323
O3 0.00157 -0.00072 0.00290
O4 -0.00128 0.00057 0.00089
O5 0.00048 0.00024 0.00343
O6 0.00111 0.00258 0.00197
O7 -0.01149 0.00696 -0.00720
O8 0.01888 -0.07939 -0.16596
O9 0.00094 0.00003 0.00210
O10 -0.00201 0.01121 -0.00086
O11 0.00003 0.00082 0.00153
O12 0.00219 0.00200 -0.00724
O13 -0.00265 -0.00053 0.00028
O14 -0.00021 0.00046 0.00288
O15 0.01009 -0.00439 0.00295
O16 0.00079 -0.00228 0.00087
O17 -0.00978 -0.00327 0.00701
O18 -0.00019 0.00088 0.00171
O19 -0.00082 -0.00082 0.00173
O20 -0.00053 0.00041 0.00222
O21 -0.00040 0.00246 0.00298
O22 -0.00209 0.00094 0.00262
O23 0.00078 0.00052 0.00392
O24 0.00106 0.00182 0.00259
K1 0.00007 0.00096 -0.00172
K2 0.00009 0.00000 -0.00197
K3 0.00170 -0.00259 0.00727
K4 -0.00135 -0.00271 0.00674
K5 0.00002 -0.00003 -0.00201
K6 -0.00027 0.00038 -0.00192
K7 -0.00030 0.00118 -0.00231
K8 0.00006 0.00033 -0.00246
Ag1 -0.00010 0.00020 -0.00035
Ag2 -0.00038 -0.00005 0.00049
Ag3 0.00059 -0.00083 -0.00202
Ag4 0.00056 -0.00061 -0.00028
Au1 0.00125 -0.00128 -0.00033
Au2 -0.03896 0.05183 0.06292
Au3 -0.00098 0.00173 -0.00110
Au4 -0.00031 0.00046 0.00040
Pb1 0.00075 0.00013 -0.00425
Pb2 0.00132 -0.00106 -0.00152
Pb3 -0.00192 -0.00173 -0.00477
Pb4 -0.00503 0.00374 0.01722
Pb5 0.00257 -0.00227 0.00113
Pb6 0.03259 0.01801 0.08166
Pb7 0.00033 -0.00177 -0.00208
Pb8 0.00587 -0.00243 -0.00191
Pb9 -0.00077 -0.00081 -0.00442
Pb10 -0.00174 -0.00069 -0.00249
Pb11 0.00052 0.00042 -0.00232
Pb12 -0.00064 -0.00104 -0.00566

O8 moved by -0.00163 -0.00111 -0.01487
O1 0.00033 -0.00272 -0.00331
O2 -0.00036 0.00003 -0.00144
O3 0.00224 -0.00113 -0.00074
O4 -0.00008 0.00005 -0.00201
O5 0.00008 -0.00132 -0.00128
O6 -0.00036 -0.00057 -0.00317
O7 0.01225 -0.00828 0.00522
O8 -0.01266 0.08376 0.17311
O9 0.00107 -0.00102 0.00101
O10 0.00032 -0.01322 -0.00091
O11 0.00085 -0.00196 0.00065
O12 -0.00472 -0.00160 0.00352
O13 0.00136 -0.00030 -0.00099
O14 -0.00031 0.00069 -0.00190
O15 -0.00712 0.00495 -0.00376
O16 0.00096 -0.00275 -0.00269
O17 0.00863 0.00187 -0.00769
O18 -0.00029 -0.00021 -0.00373
O19 -0.00022 -0.00140 -0.00351
O20 0.00002 -0.00035 -0.00303
O21 -0.00005 0.00202 0.00000
O22 -0.00151 0.00055 -0.00116
O23 0.00044 -0.00083 -0.00070
O24 0.00083 0.00039 -0.00212
K1 0.00014 0.00047 0.00189
K2 0.00005 -0.00045 0.00163
K3 -0.00148 0.00080 -0.00767
K4 0.00129 0.00145 -0.00693
K5 0.00028 -0.00067 0.00292
K6 -0.00016 -0.00057 0.00318
K7 -0.00010 0.00062 0.00140
K8 -0.00008 -0.00008 0.00129
Ag1 0.00016 -0.00010 0.00046
Ag2 0.00033 -0.00003 -0.00055
Ag3 0.00020 -0.00008 0.00037
Ag4 -0.00130 0.00103 0.00220
Au1 -0.00178 0.00138 0.00067
Au2 0.03793 -0.04873 -0.06201
Au3 0.00075 0.00099 -0.00016
Au4 0.00026 0.00089 -0.00028
Pb1 -0.00008 0.00153 0.00007
Pb2 0.00058 0.00042 0.00310
Pb3 0.00177 0.00181 0.00380
Pb4 0.00326 -0.00392 -0.01730
Pb5 -0.00417 0.00055 0.00182
Pb6 -0.03669 -0.02123 -0.08342
Pb7 -0.00035 -0.00081 0.00240
Pb8 -0.00104 0.00417 0.00170
Pb9 0.00053 0.00038 0.00332
Pb10 -0.00273 0.00080 0.00201
Pb11 -0.00022 0.00177 0.00240
Pb12 0.00097 0.00093 0.00231

O9 moved by 0.01500 0.00003 -0.00002
O1 -0.00135 -0.00203 -0.00139
O2 0.02021 0.00613 0.00615
O3 0.00180 -0.00119 0.00084
O4 -0.00745 0.00321 -0.00071
O5 0.00029 -0.00084 0.00066
O6 -0.00205 0.00960 -0.00130
O7 -0.00602 -0.00045 -0.00123
O8 0.00161 0.00165 0.00007
O9 -0.11511 -0.02771 -0.01914
O10 0.00033 -0.00072 -0.00102
O11 0.02080 -0.00431 0.00215
O12 -0.00211 0.00012 -0.00194
O13 -0.00069 -0.00045 -0.00073
O14 -0.00021 0.00053 0.00013
O15 0.00160 -0.00002 -0.00057
O16 0.00090 -0.00254 -0.00111
O17 -0.00075 -0.00076 -0.00040
O18 -0.00026 0.00023 -0.00133
O19 -0.00050 -0.00114 -0.00122
O20 -0.00019 -0.00008 -0.00080
O21 -0.00021 0.00221 0.00128
O22 -0.00120 0.00097 0.00052
O23 0.00059 -0.00025 0.00128
O24 0.00072 0.00073 -0.00025
K1 -0.00017 0.00087 0.00037
K2 0.00039 -0.00013 -0.00053
K3 0.00299 -0.00010 0.00208
K4 0.00370 -0.00183 -0.00270
K5 0.00016 -0.00038 0.00069
K6 -0.00023 -0.00009 0.00089
K7 -0.00020 0.00085 -0.00018
K8 -0.00001 0.00007 -0.00033
Ag1 0.00002 0.00002 0.00002
Ag2 0.06147 0.05879 0.02064
Ag3 0.00028 -0.00037 -0.00064
Ag4 -0.00051 0.00033 0.00112
Au1 -0.00036 -0.00030 0.00051
Au2 0.00082 0.00160 -0.00061
Au3 -0.00006 0.00129 -0.00076
Au4 0.00001 0.00069 0.00001
Pb1 -0.00372 -0.01185 -0.01122
Pb2 0.00065 0.00007 0.00202
Pb3 0.02644 -0.03404 0.00626
Pb4 -0.00108 0.00030 -0.00008
Pb5 -0.00169 0.00060 -0.00056
Pb6 -0.00007 -0.00038 0.00337
Pb7 -0.00007 -0.00120 0.00046
Pb8 0.00239 0.00084 -0.00010
Pb9 -0.00001 -0.00011 -0.00003
Pb10 -0.00232 0.00028 0.00009
Pb11 0.00010 0.00119 0.00034
Pb12 0.00030 0.00009 -0.00110

O9 moved by -0.01500 -0.00003 0.00002
O1 0.00094 -0.00214 -0.00040
O2 -0.02205 -0.00470 -0.00426
O3 0.00201 -0.00066 0.00133
O4 0.00603 -0.00231 -0.00036
O5 0.00026 -0.00022 0.00152
O6 0.00291 -0.00774 0.00007
O7 0.00704 -0.00089 -0.00052
O8 -0.00067 0.00213 0.00042
O9 0.11660 0.02551 0.01981
O10 -0.00212 -0.00082 -0.00081
O11 -0.01986 0.00295 -0.00001
O12 -0.00025 0.00032 -0.00193
O13 -0.00074 -0.00047 -0.00023
O14 -0.00031 0.00061 0.00088
O15 0.00176 0.00027 -0.00019
O16 0.00085 -0.00248 -0.00069
O17 -0.00081 -0.00064 0.00019
O18 -0.00021 0.00045 -0.00066
O19 -0.00055 -0.00108 -0.00053
O20 -0.00032 0.00014 0.00002
O21 -0.00025 0.00228 0.00172
O22 -0.00240 0.00052 0.00096
O23 0.00063 -0.00005 0.00196
O24 0.00117 0.00150 0.00075
K1 0.00039 0.00056 -0.00021
K2 -0.00025 -0.00032 0.00019
K3 -0.00290 -0.00173 -0.00263
K4 -0.00361 0.00057 0.00232
K5 0.00014 -0.00032 0.00019
K6 -0.00021 -0.00009 0.00034
K7 -0.00021 0.00095 -0.00075
K8 -0.00001 0.00018 -0.00087
Ag1 0.00004 0.00008 0.00008
Ag2 -0.05982 -0.05616 -0.01958
Ag3 0.00049 -0.00053 -0.00101
Ag4 -0.00023 0.00008 0.00080
Au1 -0.00016 0.00038 -0.00019
Au2 -0.00013 -0.00024 0.00090
Au3 -0.00018 0.00143 -0.00057
Au4 -0.00006 0.00066 0.00011
Pb1 0.00299 0.01349 0.00813
Pb2 0.00127 -0.00073 -0.00049
Pb3 -0.02626 0.03260 -0.00677
Pb4 -0.00096 -0.00040 0.00019
Pb5 -0.00001 -0.00223 0.00349
Pb6 -0.00038 -0.00049 0.00182
Pb7 0.00005 -0.00138 -0.00016
Pb8 0.00251 0.00082 -0.00012
Pb9 -0.00023 -0.00033 -0.00111
Pb10 -0.00215 -0.00017 -0.00059
Pb11 0.00020 0.00099 -0.00029
Pb12 0.00003 -0.00021 -0.00228

O9 moved by 0.00122 0.01495 0.00000
O1 0.00015 -0.00199 -0.00084
O2 -0.00631 -0.00147 -0.00511
O3 0.00166 -0.00121 0.00089
O4 0.00161 -0.00442 -0.00126
O5 0.00048 -0.00026 0.00073
O6 0.01084 0.01250 -0.00948
O7 -0.00095 0.02189 0.01267
O8 -0.00185 0.00297 0.00092
O9 -0.03848 -0.19602 -0.01105
O10 -0.00072 -0.00034 -0.00068
O11 -0.00179 0.00380 0.00098
O12 -0.00134 0.00031 -0.00205
O13 -0.00075 -0.00038 -0.00026
O14 -0.00025 0.00058 0.00065
O15 0.00150 -0.00004 -0.00033
O16 0.00087 -0.00249 -0.00079
O17 -0.00066 -0.00034 0.00036
O18 -0.00023 0.00038 -0.00083
O19 -0.00056 -0.00109 -0.00069
O20 -0.00023 0.00003 -0.00031
O21 -0.00024 0.00226 0.00160
O22 -0.00152 0.00119 0.00112
O23 0.00063 -0.00010 0.00178
O24 0.00082 0.00114 0.00035
K1 -0.00003 -0.00013 0.00041
K2 0.00033 -0.00158 -0.00016
K3 0.00086 0.00208 0.00107
K4 -0.00026 0.00191 0.00129
K5 0.00015 -0.00032 0.00028
K6 -0.00023 -0.00004 0.00047
K7 -0.00022 0.00091 -0.00059
K8 0.00001 0.00011 -0.00074
Ag1 0.00004 0.00018 -0.00003
Ag2 0.06341 0.09264 0.02912
Ag3 0.00046 -0.00052 -0.00090
Ag4 -0.00032 0.00018 0.00086
Au1 -0.00162 -0.00026 0.00322
Au2 0.00678 0.00049 -0.00278
Au3 -0.00012 0.00130 -0.00086
Au4 -0.00004 0.00066 0.00008
Pb1 -0.00018 0.01536 0.00042
Pb2 0.00085 -0.00054 0.00083
Pb3 -0.02502 0.06487 -0.01739
Pb4 -0.00080 -0.00057 -0.00001
Pb5 -0.00660 -0.01284 -0.00186
Pb6 -0.00055 -0.00059 0.00203
Pb7 0.00001 -0.00134 0.00000
Pb8 0.00261 0.00069 -0.00037
Pb9 -0.00017 -0.00026 -0.00083
Pb10 -0.00220 0.00009 -0.00013
Pb11 0.00018 0.00105 -0.00012
Pb12 0.00000 -0.00045 -0.00172

O9 moved by -0.00122 -0.01495 0.00000
O1 -0.00058 -0.00219 -0.00096
O2 0.00489 0.00312 0.00705
O3 0.00215 -0.00064 0.00129
O4 -0.00281 0.00532 0.00024
O5 0.00007 -0.00083 0.00145
O6 -0.01050 -0.01085 0.00863
O7 0.00193 -0.02394 -0.01508
O8 0.00286 0.00073 -0.00048
O9 0.03277 0.19630 0.01010
O10 -0.00107 -0.00120 -0.00112
O11 0.00279 -0.00475 0.00119
O12 -0.00102 0.00009 -0.00180
O13 -0.00067 -0.00055 -0.00071
O14 -0.00027 0.00057 0.00034
O15 0.00186 0.00030 -0.00044
O16 0.00088 -0.00253 -0.00102
O17 -0.00091 -0.00108 -0.00060
O18 -0.00024 0.00029 -0.00118
O19 -0.00048 -0.00113 -0.00108
O20 -0.00029 0.00002 -0.00049
O21 -0.00021 0.00223 0.00139
O22 -0.00207 0.00030 0.00034
O23 0.00060 -0.00021 0.00144
O24 0.00107 0.00107 0.00012
K1 0.00025 0.00155 -0.00027
K2 -0.00020 0.00113 -0.00022
K3 -0.00063 -0.00385 -0.00141
K4 0.00022 -0.00312 -0.00146
K5 0.00014 -0.00038 0.00061
K6 -0.00020 -0.00014 0.00077
K7 -0.00019 0.00089 -0.00033
K8 -0.00003 0.00014 -0.00044
Ag1 0.00002 -0.00008 0.00013
Ag2 -0.05905 -0.08769 -0.02710
Ag3 0.00031 -0.00037 -0.00074
Ag4 -0.00042 0.00024 0.00106
Au1 0.00109 0.00036 -0.00294
Au2 -0.00622 0.00094 0.00311
Au3 -0.00013 0.00140 -0.00048
Au4 -0.00001 0.00069 0.00003
Pb1 0.00069 -0.01394 -0.00458
Pb2 0.00106 -0.00009 0.00074
Pb3 0.02820 -0.07060 0.01835
Pb4 -0.00124 0.00051 0.00015
Pb5 0.00508 0.01112 0.00481
Pb6 0.00013 -0.00024 0.00318
Pb7 -0.00003 -0.00124 0.00032
Pb8 0.00229 0.00097 0.00016
Pb9 -0.00007 -0.00017 -0.00029
Pb10 -0.00228 0.00003 -0.00036
Pb11 0.00012 0.00113 0.00019
Pb12 0.00033 0.00035 -0.00164

O9 moved by 0.00163 0.00111 0.01487
O1 -0.00094 -0.00090 0.00049
O2 -0.00176 -0.00560 0.00494
O3 0.00159 -0.00092 0.00193
O4 -0.00102 -0.00005 -0.01030
O5 0.00044 0.00043 0.00228
O6 -0.00363 -0.00485 -0.00663
O7 -0.00143 0.01462 -0.00158
O8 0.00001 -0.00031 0.00104
O9 -0.03294 -0.02682 -0.08277
O10 -0.00068 -0.00048 0.00274
O11 0.00207 -0.00056 -0.01009
O12 -0.00139 -0.00061 0.00188
O13 -0.00104 -0.00029 0.00184
O14 -0.00043 0.00081 0.00248
O15 0.00168 0.00024 0.00039
O16 0.00075 -0.00232 0.00026
O17 -0.00065 -0.00095 0.00115
O18 -0.00013 0.00093 0.00083
O19 -0.00075 -0.00089 0.00112
O20 -0.00043 0.00034 0.00157
O21 -0.00036 0.00244 0.00269
O22 -0.00191 0.00118 0.00252
O23 0.00073 0.00045 0.00349
O24 0.00100 0.00180 0.00208
K1 -0.00009 0.00113 0.00041
K2 0.00014 0.00002 0.00018
K3 0.00257 0.00052 0.00519
K4 -0.00201 0.00056 0.00471
K5 0.00006 -0.00013 -0.00092
K6 -0.00015 0.00005 -0.00078
K7 -0.00029 0.00111 -0.00192
K8 0.00005 0.00027 -0.00208
Ag1 -0.00001 0.00032 -0.00025
Ag2 0.03592 0.04448 0.02665
Ag3 0.00111 -0.00107 -0.00185
Ag4 0.00034 -0.00040 0.00000
Au1 0.00181 -0.00226 0.00366
Au2 0.00119 0.00076 -0.00039
Au3 -0.00072 0.00056 -0.00047
Au4 -0.00022 0.00058 0.00035
Pb1 -0.01311 0.00526 0.02195
Pb2 0.00089 -0.00139 -0.00098
Pb3 0.01735 -0.02620 0.03034
Pb4 -0.00083 0.00119 -0.00095
Pb5 -0.00314 -0.00011 0.00924
Pb6 0.00003 0.00069 -0.00066
Pb7 0.00028 -0.00185 -0.00159
Pb8 0.00274 0.00032 -0.00267
Pb9 -0.00075 -0.00085 -0.00354
Pb10 -0.00187 -0.00046 -0.00176
Pb11 0.00045 0.00059 -0.00170
Pb12 -0.00051 -0.00140 -0.00454

O9 moved by -0.00163 -0.00111 -0.01487
O1 0.00053 -0.00326 -0.00231
O2 0.00024 0.00700 -0.00305
O3 0.00222 -0.00093 0.00023
O4 -0.00022 0.00080 0.00919
O5 0.00011 -0.00150 -0.00012
O6 0.00437 0.00688 0.00538
O7 0.00247 -0.01626 -0.00017
O8 0.00094 0.00412 -0.00055
O9 0.03482 0.02552 0.08757
O10 -0.00112 -0.00106 -0.00461
O11 -0.00122 -0.00057 0.01231
O12 -0.00097 0.00106 -0.00578
O13 -0.00038 -0.00063 -0.00282
O14 -0.00009 0.00034 -0.00148
O15 0.00167 0.00001 -0.00115
O16 0.00100 -0.00270 -0.00207
O17 -0.00091 -0.00044 -0.00136
O18 -0.00034 -0.00026 -0.00283
O19 -0.00029 -0.00133 -0.00289
O20 -0.00008 -0.00029 -0.00237
O21 -0.00009 0.00205 0.00030
O22 -0.00168 0.00031 -0.00105
O23 0.00049 -0.00076 -0.00026
O24 0.00089 0.00042 -0.00160
K1 0.00031 0.00029 -0.00023
K2 0.00001 -0.00047 -0.00051
K3 -0.00278 -0.00243 -0.00613
K4 0.00233 -0.00187 -0.00533
K5 0.00024 -0.00057 0.00181
K6 -0.00029 -0.00023 0.00202
K7 -0.00012 0.00069 0.00100
K8 -0.00008 -0.00002 0.00090
Ag1 0.00007 -0.00022 0.00035
Ag2 -0.03538 -0.04378 -0.02714
Ag3 -0.00034 0.00018 0.00021
Ag4 -0.00108 0.00081 0.00193
Au1 -0.00230 0.00237 -0.00324
Au2 -0.00050 0.00058 0.00067
Au3 0.00048 0.00217 -0.00087
Au4 0.00016 0.00077 -0.00023
Pb1 0.01308 -0.00367 -0.02603
Pb2 0.00100 0.00074 0.00255
Pb3 -0.01745 0.02613 -0.03185
Pb4 -0.00121 -0.00130 0.00107
Pb5 0.00149 -0.00162 -0.00638
Pb6 -0.00047 -0.00157 0.00588
Pb7 -0.00030 -0.00073 0.00191
Pb8 0.00216 0.00134 0.00248
Pb9 0.00051 0.00042 0.00242
Pb10 -0.00260 0.00057 0.00128
Pb11 -0.00014 0.00160 0.00177
Pb12 0.00084 0.00128 0.00118

O10 moved by 0.01500 0.00003 -0.00002
O1 -0.00017 -0.00213 -0.00110
O2 -0.00077 0.00068 0.00077
O3 0.00194 -0.00094 0.00094
O4 -0.00073 0.00014 -0.00074
O5 0.00026 -0.00060 0.00089
O6 0.00035 0.00088 -0.00084
O7 0.00130 -0.00113 -0.00101
O8 -0.00626 0.00405 -0.00041
O9 0.00223 -0.00041 0.00165
O10 -0.13987 -0.05507 -0.03795
O11 -0.00042 -0.00070 0.00127
O12 0.01665 -0.00218 -0.00257
O13 0.02099 0.00901 0.00579
O14 -0.00133 0.00020 0.00012
O15 -0.00461 0.01694 0.00121
O16 0.00087 -0.00266 -0.00087
O17 -0.00245 0.00701 -0.00107
O18 -0.00028 0.00000 -0.00104
O19 -0.00048 -0.00120 -0.00111
O20 -0.00025 0.00001 -0.00060
O21 0.00011 0.00235 0.00128
O22 -0.00177 0.00073 0.00057
O23 0.00049 -0.00049 0.00123
O24 0.00094 0.00105 0.00004
K1 0.00011 0.00070 0.00024
K2 0.00006 -0.00023 -0.00002
K3 0.00333 -0.00033 0.00312
K4 0.00377 -0.00228 -0.00359
K5 -0.00033 -0.00002 -0.00001
K6 0.00040 0.00000 -0.00044
K7 -0.00020 0.00087 -0.00027
K8 -0.00001 0.00008 -0.00042
Ag1 0.00004 0.00004 0.00009
Ag2 -0.00003 -0.00012 0.00011
Ag3 0.00088 -0.00032 -0.00063
Ag4 -0.00046 0.00028 0.00106
Au1 -0.00038 0.00015 0.00022
Au2 0.00088 0.00148 -0.00009
Au3 0.09413 0.07295 0.02826
Au4 -0.00010 0.00058 0.00011
Pb1 0.00027 0.00083 -0.00218
Pb2 0.00092 -0.00026 0.00097
Pb3 0.00004 0.00017 0.00005
Pb4 -0.00407 0.00213 0.00001
Pb5 -0.00079 -0.00041 0.00140
Pb6 0.02700 -0.03894 0.01096
Pb7 -0.00019 -0.00087 0.00106
Pb8 -0.01015 -0.01346 -0.00494
Pb9 0.00008 0.00003 -0.00026
Pb10 -0.00228 0.00012 -0.00006
Pb11 0.00008 0.00125 0.00018
Pb12 0.00023 0.00002 -0.00135

O10 moved by -0.01500 -0.00003 0.00002
O1 -0.00025 -0.00204 -0.00071
O2 -0.00089 0.00078 0.00102
O3 0.00187 -0.00091 0.00123
O4 -0.00060 0.00049 -0.00036
O5 0.00030 -0.00048 0.00127
O6 0.00035 0.00108 -0.00038
O7 -0.00025 -0.00041 -0.00083
O8 0.00715 -0.00051 0.00077
O9 -0.00023 -0.00056 0.00149
O10 0.14021 0.05682 0.03877
O11 0.00132 -0.00045 0.00093
O12 -0.01905 0.00281 -0.00124
O13 -0.02220 -0.00987 -0.00684
O14 0.00079 0.00094 0.00087
O15 0.00808 -0.01714 -0.00199
O16 0.00088 -0.00237 -0.00094
O17 0.00077 -0.00831 0.00087
O18 -0.00020 0.00067 -0.00097
O19 -0.00056 -0.00102 -0.00067
O20 -0.00027 0.00005 -0.00020
O21 -0.00055 0.00214 0.00171
O22 -0.00182 0.00076 0.00089
O23 0.00073 0.00016 0.00198
O24 0.00095 0.00116 0.00044
K1 0.00010 0.00073 -0.00006
K2 0.00007 -0.00022 -0.00033
K3 -0.00298 -0.00142 -0.00324
K4 -0.00394 0.00109 0.00367
K5 0.00062 -0.00067 0.00089
K6 -0.00084 -0.00017 0.00166
K7 -0.00021 0.00093 -0.00064
K8 -0.00001 0.00017 -0.00076
Ag1 0.00002 0.00006 0.00002
Ag2 -0.00001 0.00005 -0.00018
Ag3 -0.00011 -0.00056 -0.00102
Ag4 -0.00029 0.00014 0.00087
Au1 -0.00016 -0.00005 0.00012
Au2 -0.00028 -0.00009 0.00037
Au3 -0.09705 -0.07446 -0.03146
Au4 0.00005 0.00077 0.00001
Pb1 0.00040 0.00083 -0.00201
Pb2 0.00099 -0.00038 0.00059
Pb3 -0.00021 -0.00011 -0.00109
Pb4 0.00209 -0.00225 0.00009
Pb5 -0.00083 -0.00125 0.00154
Pb6 -0.02762 0.03935 -0.00627
Pb7 0.00016 -0.00169 -0.00072
Pb8 0.01564 0.01505 0.00419
Pb9 -0.00031 -0.00046 -0.00086
Pb10 -0.00220 0.00000 -0.00043
Pb11 0.00023 0.00094 -0.00011
Pb12 0.00011 -0.00013 -0.00200

O10 moved by 0.00122 0.01495 0.00000
O1 -0.00026 -0.00202 -0.00064
O2 -0.00089 0.00081 0.00116
O3 0.00187 -0.00090 0.00129
O4 -0.00086 0.00012 -0.00045
O5 0.00030 -0.00045 0.00135
O6 0.00044 0.00129 -0.00017
O7 -0.00159 0.00018 -0.00023
O8 0.00025 0.02319 0.01123
O9 0.00114 -0.00005 0.00181
O10 -0.06268 -0.23863 -0.02828
O11 0.00035 -0.00048 0.00111
O12 -0.00247 0.00566 -0.00309
O13 -0.00522 -0.00026 -0.00483
O14 -0.00092 0.00095 0.00159
O15 0.01815 0.01163 0.00264
O16 0.00079 -0.00242 -0.00078
O17 0.00736 0.01040 -0.00766
O18 -0.00007 0.00047 -0.00088
O19 -0.00054 -0.00110 -0.00064
O20 -0.00030 0.00007 -0.00010
O21 -0.00010 0.00234 0.00173
O22 -0.00183 0.00076 0.00094
O23 0.00044 -0.00020 0.00187
O24 0.00096 0.00119 0.00050
K1 0.00011 0.00074 -0.00013
K2 0.00006 -0.00018 -0.00038
K3 0.00073 0.00150 0.00105
K4 0.00001 0.00117 0.00065
K5 -0.00043 -0.00112 -0.00011
K6 0.00050 -0.00145 -0.00019
K7 -0.00022 0.00093 -0.00066
K8 0.00000 0.00014 -0.00080
Ag1 0.00002 0.00007 0.00001
Ag2 -0.00002 -0.00007 -0.00008
Ag3 -0.00034 0.00031 0.00035
Ag4 -0.00027 0.00013 0.00081
Au1 -0.00009 -0.00009 0.00011
Au2 0.00546 0.00053 -0.00182
Au3 0.07735 0.12612 0.03415
Au4 -0.00007 0.00070 0.00013
Pb1 0.00045 0.00069 -0.00240
Pb2 0.00099 -0.00040 0.00052
Pb3 -0.00040 -0.00017 -0.00120
Pb4 -0.01091 -0.01044 0.00065
Pb5 -0.00052 -0.00123 0.00138
Pb6 -0.02407 0.05893 -0.01163
Pb7 0.00024 -0.00110 -0.00005
Pb8 -0.00061 0.01131 0.00407
Pb9 -0.00039 -0.00042 -0.00116
Pb10 -0.00218 -0.00003 -0.00050
Pb11 0.00020 0.00102 -0.00012
Pb12 0.00008 -0.00016 -0.00213

O10 moved by -0.00122 -0.01495 0.00000
O1 -0.00015 -0.00215 -0.00116
O2 -0.00077 0.00065 0.00064
O3 0.00194 -0.00095 0.00089
O4 -0.00047 0.00051 -0.00063
O5 0.00026 -0.00062 0.00082
O6 0.00027 0.00071 -0.00102
O7 0.00256 -0.00163 -0.00157
O8 0.00081 -0.01883 -0.01008
O9 0.00085 -0.00092 0.00129
O10 0.07092 0.23837 0.03158
O11 0.00056 -0.00062 0.00106
O12 -0.00003 -0.00538 -0.00071
O13 0.00351 -0.00088 0.00365
O14 0.00041 0.00021 -0.00058
O15 -0.01525 -0.01184 -0.00358
O16 0.00096 -0.00259 -0.00103
O17 -0.00851 -0.01143 0.00710
O18 -0.00040 0.00022 -0.00112
O19 -0.00050 -0.00111 -0.00112
O20 -0.00022 -0.00002 -0.00069
O21 -0.00035 0.00215 0.00128
O22 -0.00176 0.00073 0.00053
O23 0.00078 -0.00010 0.00137
O24 0.00093 0.00103 -0.00001
K1 0.00011 0.00068 0.00029
K2 0.00008 -0.00026 0.00002
K3 -0.00054 -0.00330 -0.00143
K4 -0.00006 -0.00237 -0.00078
K5 0.00073 0.00041 0.00102
K6 -0.00093 0.00127 0.00145
K7 -0.00019 0.00087 -0.00027
K8 -0.00002 0.00011 -0.00039
Ag1 0.00004 0.00003 0.00010
Ag2 -0.00001 0.00001 0.00001
Ag3 0.00111 -0.00121 -0.00198
Ag4 -0.00046 0.00028 0.00110
Au1 -0.00044 0.00019 0.00022
Au2 -0.00470 0.00078 0.00207
Au3 -0.08429 -0.13090 -0.03863
Au4 0.00002 0.00066 -0.00001
Pb1 0.00022 0.00096 -0.00178
Pb2 0.00091 -0.00024 0.00103
Pb3 0.00022 0.00019 0.00015
Pb4 0.00884 0.01025 -0.00058
Pb5 -0.00110 -0.00047 0.00153
Pb6 0.02048 -0.05395 0.01497
Pb7 -0.00026 -0.00149 0.00036
Pb8 0.00570 -0.00932 -0.00433
Pb9 0.00015 -0.00002 0.00002
Pb10 -0.00229 0.00013 0.00000
Pb11 0.00011 0.00116 0.00019
Pb12 0.00025 0.00005 -0.00125

O10 moved by 0.00163 0.00111 0.01487
O1 -0.00055 -0.00162 0.00064
O2 -0.00127 0.00105 0.00269
O3 0.00170 -0.00078 0.00221
O4 -0.00092 0.00007 0.00009
O5 0.00040 -0.00002 0.00254
O6 0.00053 0.00065 0.00034
O7 0.00012 -0.00303 -0.00038
O8 -0.00111 0.01739 0.00005
O9 0.00103 -0.00022 0.00529
O10 -0.05787 -0.05027 -0.08971
O11 0.00024 -0.00150 0.00457
O12 0.00145 0.00174 -0.01207
O13 -0.00057 -0.00558 0.00414
O14 -0.00072 0.00116 0.00152
O15 0.00404 0.00588 -0.01414
O16 0.00078 -0.00249 -0.00030
O17 -0.00420 -0.00442 -0.00606
O18 -0.00020 0.00106 0.00013
O19 -0.00066 -0.00093 0.00069
O20 -0.00044 0.00027 0.00127
O21 -0.00038 0.00248 0.00258
O22 -0.00199 0.00087 0.00194
O23 0.00077 0.00047 0.00315
O24 0.00102 0.00158 0.00175
K1 0.00006 0.00087 -0.00096
K2 0.00010 -0.00009 -0.00120
K3 0.00368 0.00060 0.00627
K4 -0.00290 0.00067 0.00577
K5 -0.00024 0.00018 0.00029
K6 0.00006 0.00032 0.00059
K7 -0.00026 0.00107 -0.00164
K8 0.00003 0.00025 -0.00179
Ag1 -0.00005 0.00015 -0.00020
Ag2 -0.00034 -0.00053 -0.00023
Ag3 0.00175 -0.00207 0.00075
Ag4 0.00021 -0.00029 0.00018
Au1 0.00075 -0.00085 -0.00015
Au2 0.00137 0.00113 -0.00039
Au3 0.04958 0.05919 0.04394
Au4 -0.00012 0.00071 0.00037
Pb1 0.00060 0.00041 -0.00437
Pb2 0.00119 -0.00083 -0.00071
Pb3 0.00021 0.00128 -0.00339
Pb4 -0.00477 0.00048 0.00752
Pb5 -0.00059 0.00042 0.00068
Pb6 0.01696 -0.02714 0.02986
Pb7 -0.00002 -0.00212 -0.00129
Pb8 -0.00593 0.00380 0.01712
Pb9 -0.00063 -0.00102 -0.00280
Pb10 -0.00192 -0.00041 -0.00165
Pb11 0.00039 0.00072 -0.00125
Pb12 -0.00036 -0.00071 -0.00420

O10 moved by -0.00163 -0.00111 -0.01487
O1 0.00013 -0.00254 -0.00242
O2 -0.00039 0.00041 -0.00088
O3 0.00211 -0.00106 -0.00002
O4 -0.00041 0.00056 -0.00118
O5 0.00015 -0.00105 -0.00036
O6 0.00017 0.00132 -0.00155
O7 0.00090 0.00146 -0.00146
O8 0.00206 -0.01345 0.00039
O9 0.00096 -0.00075 -0.00210
O10 0.05682 0.04975 0.08570
O11 0.00067 0.00036 -0.00233
O12 -0.00373 -0.00131 0.00817
O13 -0.00102 0.00474 -0.00517
O14 0.00021 -0.00002 -0.00051
O15 -0.00080 -0.00579 0.01343
O16 0.00097 -0.00253 -0.00150
O17 0.00256 0.00290 0.00587
O18 -0.00027 -0.00038 -0.00211
O19 -0.00038 -0.00129 -0.00244
O20 -0.00007 -0.00021 -0.00205
O21 -0.00008 0.00201 0.00042
O22 -0.00160 0.00063 -0.00046
O23 0.00045 -0.00078 0.00009
O24 0.00087 0.00064 -0.00125
K1 0.00016 0.00056 0.00112
K2 0.00003 -0.00036 0.00084
K3 -0.00302 -0.00229 -0.00603
K4 0.00248 -0.00182 -0.00544
K5 0.00054 -0.00087 0.00058
K6 -0.00049 -0.00050 0.00062
K7 -0.00014 0.00073 0.00071
K8 -0.00006 0.00001 0.00059
Ag1 0.00011 -0.00005 0.00031
Ag2 0.00030 0.00045 0.00016
Ag3 -0.00097 0.00117 -0.00244
Ag4 -0.00094 0.00070 0.00173
Au1 -0.00127 0.00094 0.00049
Au2 -0.00074 0.00028 0.00068
Au3 -0.05078 -0.05770 -0.04466
Au4 0.00007 0.00064 -0.00025
Pb1 0.00007 0.00124 0.00016
Pb2 0.00072 0.00018 0.00225
Pb3 -0.00037 -0.00120 0.00232
Pb4 0.00274 -0.00052 -0.00731
Pb5 -0.00103 -0.00207 0.00225
Pb6 -0.01741 0.02625 -0.02416
Pb7 0.00001 -0.00046 0.00159
Pb8 0.01129 -0.00208 -0.01732
Pb9 0.00039 0.00060 0.00165
Pb10 -0.00255 0.00052 0.00115
Pb11 -0.00008 0.00146 0.00131
Pb12 0.00068 0.00059 0.00081

O11 moved by 0.01500 0.00003 -0.00002
O1 0.00164 -0.00302 -0.00031
O2 -0.00105 -0.00119 -0.00718
O3 0.00192 -0.00081 0.00126
O4 -0.00311 0.01112 -0.00498
O5 0.00039 -0.00048 0.00144
O6 0.01985 -0.00649 0.01255
O7 0.01606 0.00058 0.00086
O8 -0.00174 0.00235 0.00004
O9 0.02122 -0.00424 0.00136
O10 -0.00176 -0.00080 -0.00104
O11 -0.12951 -0.00180 -0.00143
O12 0.00085 0.00044 -0.00175
O13 -0.00072 -0.00047 -0.00042
O14 -0.00028 0.00059 0.00069
O15 0.00169 0.00025 -0.00029
O16 0.00086 -0.00249 -0.00080
O17 -0.00068 -0.00058 0.00013
O18 -0.00022 0.00039 -0.00083
O19 -0.00053 -0.00109 -0.00071
O20 -0.00029 0.00009 -0.00018
O21 -0.00024 0.00226 0.00161
O22 -0.00202 0.00064 0.00087
O23 0.00062 -0.00011 0.00178
O24 0.00104 0.00125 0.00047
K1 0.00129 0.00040 -0.00054
K2 -0.00078 -0.00042 0.00035
K3 0.00569 0.00229 -0.00538
K4 0.00793 -0.00485 0.00848
K5 0.00015 -0.00034 0.00032
K6 -0.00022 -0.00009 0.00048
K7 -0.00021 0.00092 -0.00060
K8 -0.00001 0.00015 -0.00072
Ag1 0.00002 0.00005 0.00008
Ag2 0.00015 0.00006 -0.00030
Ag3 0.00043 -0.00048 -0.00092
Ag4 -0.00030 0.00014 0.00088
Au1 -0.00123 0.00167 0.00032
Au2 0.00264 0.00075 -0.00043
Au3 -0.00010 0.00147 -0.00072
Au4 -0.00004 0.00067 0.00008
Pb1 0.01268 0.00513 0.00580
Pb2 0.00101 -0.00045 0.00007
Pb3 0.03255 0.00771 -0.01243
Pb4 -0.00127 -0.00038 0.00024
Pb5 0.01546 -0.01037 0.00328
Pb6 -0.00019 -0.00046 0.00192
Pb7 0.00002 -0.00133 0.00000
Pb8 0.00242 0.00075 0.00003
Pb9 -0.00017 -0.00027 -0.00084
Pb10 -0.00219 -0.00007 -0.00042
Pb11 0.00018 0.00104 -0.00013
Pb12 0.00011 -0.00011 -0.00204

O11 moved by -0.01500 -0.00003 0.00002
O1 -0.00207 -0.00116 -0.00149
O2 -0.00054 0.00266 0.00919
O3 0.00189 -0.00104 0.00091
O4 0.00190 -0.01064 0.00401
O5 0.00016 -0.00060 0.00073
O6 -0.01882 0.00831 -0.01345
O7 -0.01523 -0.00236 -0.00291
O8 0.00273 0.00139 0.00045
O9 -0.01943 0.00367 0.00187
O10 -0.00002 -0.00074 -0.00079
O11 0.13463 0.00202 0.00092
O12 -0.00321 -0.00001 -0.00213
O13 -0.00070 -0.00046 -0.00056
O14 -0.00024 0.00055 0.00030
O15 0.00167 0.00001 -0.00047
O16 0.00089 -0.00253 -0.00101
O17 -0.00089 -0.00083 -0.00035
O18 -0.00025 0.00028 -0.00118
O19 -0.00051 -0.00112 -0.00106
O20 -0.00022 -0.00003 -0.00062
O21 -0.00022 0.00223 0.00138
O22 -0.00157 0.00085 0.00060
O23 0.00060 -0.00021 0.00144
O24 0.00085 0.00096 0.00000
K1 -0.00108 0.00103 0.00071
K2 0.00093 -0.00003 -0.00070
K3 -0.00527 -0.00392 0.00469
K4 -0.00815 0.00383 -0.00904
K5 0.00015 -0.00036 0.00058
K6 -0.00022 -0.00009 0.00076
K7 -0.00020 0.00087 -0.00031
K8 -0.00001 0.00010 -0.00045
Ag1 0.00004 0.00004 0.00002
Ag2 -0.00023 -0.00016 0.00020
Ag3 0.00034 -0.00041 -0.00073
Ag4 -0.00044 0.00027 0.00105
Au1 0.00069 -0.00159 -0.00003
Au2 -0.00204 0.00069 0.00075
Au3 -0.00014 0.00125 -0.00062
Au4 -0.00001 0.00069 0.00003
Pb1 -0.01164 -0.00306 -0.00942
Pb2 0.00090 -0.00018 0.00149
Pb3 -0.03765 -0.00897 0.01380
Pb4 -0.00077 0.00029 -0.00012
Pb5 -0.01682 0.00806 -0.00037
Pb6 -0.00025 -0.00039 0.00330
Pb7 -0.00004 -0.00125 0.00032
Pb8 0.00248 0.00091 -0.00023
Pb9 -0.00006 -0.00016 -0.00028
Pb10 -0.00228 0.00019 -0.00007
Pb11 0.00013 0.00114 0.00020
Pb12 0.00022 0.00001 -0.00132

O11 moved by 0.00122 0.01495 0.00000
O1 0.00128 -0.00108 0.00048
O2 -0.00335 -0.00403 -0.00150
O3 0.00181 -0.00055 0.00078
O4 0.00762 0.01197 -0.00829
O5 0.00043 0.00053 0.00094
O6 -0.00550 -0.00868 -0.01008
O7 0.00339 -0.00365 0.00149
O8 0.00005 0.00460 0.00144
O9 -0.00095 0.00369 0.00162
O10 -0.00109 -0.00069 -0.00185
O11 -0.01302 -0.10359 0.01248
O12 -0.00082 0.00267 -0.00306
O13 -0.00069 -0.00034 0.00012
O14 -0.00035 0.00065 0.00135
O15 0.00136 0.00025 0.00046
O16 0.00082 -0.00243 -0.00039
O17 -0.00071 0.00028 0.00115
O18 -0.00019 0.00057 -0.00020
O19 -0.00061 -0.00103 -0.00005
O20 -0.00032 0.00024 0.00037
O21 -0.00028 0.00233 0.00202
O22 -0.00220 0.00080 0.00153
O23 0.00065 0.00007 0.00242
O24 0.00108 0.00201 0.00144
K1 0.00046 0.00037 0.00228
K2 -0.00027 -0.00060 0.00174
K3 0.00320 0.00130 -0.00309
K4 -0.00384 0.00212 -0.00423
K5 0.00013 -0.00026 -0.00021
K6 -0.00020 -0.00002 -0.00004
K7 -0.00023 0.00100 -0.00113
K8 0.00000 0.00021 -0.00125
Ag1 0.00011 0.00033 -0.00001
Ag2 -0.00391 -0.00442 -0.00182
Ag3 0.00066 -0.00065 -0.00124
Ag4 -0.00007 -0.00005 0.00057
Au1 0.00181 0.00080 0.00156
Au2 0.00324 0.00061 0.00024
Au3 0.00017 0.00183 -0.00060
Au4 -0.00011 0.00063 0.00018
Pb1 0.00291 0.02307 0.01445
Pb2 0.00104 -0.00164 -0.00082
Pb3 0.01882 0.02526 -0.00441
Pb4 -0.00109 -0.00164 -0.00215
Pb5 -0.01016 0.05131 0.00064
Pb6 -0.00111 -0.00210 0.00149
Pb7 0.00011 -0.00150 -0.00058
Pb8 0.00260 0.00057 -0.00017
Pb9 -0.00037 -0.00046 -0.00184
Pb10 -0.00203 -0.00033 -0.00062
Pb11 0.00028 0.00088 -0.00071
Pb12 -0.00055 -0.00125 -0.00290

O11 moved by -0.00122 -0.01495 0.00000
O1 -0.00168 -0.00310 -0.00227
O2 0.00175 0.00543 0.00319
O3 0.00200 -0.00130 0.00140
O4 -0.00909 -0.01158 0.00741
O5 0.00013 -0.00160 0.00124
O6 0.00613 0.01072 0.00876
O7 -0.00236 0.00223 -0.00332
O8 0.00090 -0.00084 -0.00097
O9 0.00300 -0.00481 0.00153
O10 -0.00070 -0.00085 0.00003
O11 0.01183 0.10637 -0.01166
O12 -0.00153 -0.00225 -0.00080
O13 -0.00073 -0.00059 -0.00109
O14 -0.00017 0.00050 -0.00035
O15 0.00200 0.00000 -0.00122
O16 0.00093 -0.00259 -0.00142
O17 -0.00085 -0.00169 -0.00137
O18 -0.00028 0.00011 -0.00180
O19 -0.00043 -0.00118 -0.00172
O20 -0.00019 -0.00019 -0.00116
O21 -0.00018 0.00216 0.00098
O22 -0.00140 0.00069 -0.00006
O23 0.00057 -0.00038 0.00081
O24 0.00081 0.00022 -0.00096
K1 -0.00023 0.00105 -0.00212
K2 0.00040 0.00014 -0.00209
K3 -0.00289 -0.00305 0.00261
K4 0.00377 -0.00339 0.00401
K5 0.00017 -0.00044 0.00110
K6 -0.00023 -0.00016 0.00128
K7 -0.00018 0.00080 0.00021
K8 -0.00002 0.00004 0.00007
Ag1 -0.00005 -0.00022 0.00011
Ag2 0.00386 0.00434 0.00171
Ag3 0.00011 -0.00025 -0.00040
Ag4 -0.00067 0.00046 0.00135
Au1 -0.00238 -0.00066 -0.00124
Au2 -0.00262 0.00072 -0.00002
Au3 -0.00041 0.00088 -0.00074
Au4 0.00006 0.00073 -0.00006
Pb1 -0.00155 -0.02075 -0.01753
Pb2 0.00087 0.00099 0.00236
Pb3 -0.01951 -0.02512 0.00357
Pb4 -0.00095 0.00155 0.00228
Pb5 0.01056 -0.05733 0.00261
Pb6 0.00067 0.00126 0.00371
Pb7 -0.00013 -0.00109 0.00089
Pb8 0.00230 0.00109 -0.00004
Pb9 0.00013 0.00002 0.00071
Pb10 -0.00244 0.00044 0.00013
Pb11 0.00003 0.00130 0.00078
Pb12 0.00088 0.00114 -0.00046

O11 moved by 0.00163 0.00111 0.01487
O1 -0.00016 -0.00017 0.00176
O2 -0.00665 0.00423 0.00659
O3 0.00157 -0.00043 0.00227
O4 -0.00090 -0.00671 -0.00692
O5 0.00058 0.00078 0.00279
O6 0.01496 -0.01103 -0.00094
O7 0.00564 0.00360 -0.00693
O8 0.00049 -0.00070 0.00095
O9 0.00401 -0.00077 -0.00979
O10 -0.00083 -0.00075 0.00243
O11 -0.01589 0.00211 -0.11970
O12 -0.00081 -0.00095 0.00346
O13 -0.00109 -0.00019 0.00245
O14 -0.00048 0.00087 0.00305
O15 0.00157 0.00019 0.00076
O16 0.00071 -0.00227 0.00059
O17 -0.00049 -0.00078 0.00165
O18 -0.00010 0.00110 0.00135
O19 -0.00080 -0.00083 0.00167
O20 -0.00053 0.00046 0.00215
O21 -0.00040 0.00250 0.00304
O22 -0.00229 0.00089 0.00267
O23 0.00076 0.00061 0.00403
O24 0.00114 0.00230 0.00291
K1 0.00008 0.00079 0.00008
K2 0.00022 -0.00019 0.00055
K3 -0.00445 -0.00274 0.00692
K4 0.00897 -0.00565 0.01255
K5 0.00004 -0.00007 -0.00133
K6 -0.00013 0.00009 -0.00119
K7 -0.00029 0.00119 -0.00237
K8 0.00005 0.00035 -0.00251
Ag1 -0.00002 0.00034 -0.00025
Ag2 0.00007 -0.00001 0.00239
Ag3 0.00131 -0.00124 -0.00214
Ag4 0.00055 -0.00059 -0.00027
Au1 0.00342 -0.00247 0.00211
Au2 0.00084 0.00246 0.00059
Au3 -0.00076 0.00060 -0.00069
Au4 -0.00027 0.00055 0.00043
Pb1 0.01020 0.02450 0.04891
Pb2 0.00145 -0.00172 -0.00195
Pb3 -0.02137 -0.00201 0.03722
Pb4 -0.00100 0.00062 -0.00129
Pb5 0.00089 -0.00444 0.02149
Pb6 0.00021 0.00054 -0.00165
Pb7 0.00036 -0.00200 -0.00210
Pb8 0.00273 0.00008 -0.00320
Pb9 -0.00092 -0.00102 -0.00440
Pb10 -0.00170 -0.00079 -0.00226
Pb11 0.00053 0.00044 -0.00220
Pb12 -0.00104 -0.00165 -0.00577

O11 moved by -0.00163 -0.00111 -0.01487
O1 -0.00025 -0.00397 -0.00354
O2 0.00482 -0.00269 -0.00451
O3 0.00224 -0.00141 -0.00010
O4 -0.00043 0.00734 0.00576
O5 -0.00003 -0.00184 -0.00063
O6 -0.01397 0.01292 -0.00021
O7 -0.00465 -0.00514 0.00518
O8 0.00047 0.00449 -0.00044
O9 -0.00197 -0.00021 0.01287
O10 -0.00096 -0.00078 -0.00427
O11 0.01576 -0.00614 0.12007
O12 -0.00156 0.00139 -0.00737
O13 -0.00033 -0.00073 -0.00342
O14 -0.00004 0.00028 -0.00205
O15 0.00179 0.00007 -0.00151
O16 0.00104 -0.00275 -0.00240
O17 -0.00108 -0.00062 -0.00186
O18 -0.00037 -0.00043 -0.00336
O19 -0.00024 -0.00138 -0.00344
O20 0.00002 -0.00040 -0.00295
O21 -0.00006 0.00199 -0.00005
O22 -0.00130 0.00060 -0.00120
O23 0.00046 -0.00092 -0.00080
O24 0.00075 -0.00008 -0.00242
K1 0.00014 0.00063 0.00010
K2 -0.00009 -0.00027 -0.00087
K3 0.00501 0.00114 -0.00760
K4 -0.00963 0.00489 -0.01338
K5 0.00026 -0.00063 0.00222
K6 -0.00030 -0.00027 0.00243
K7 -0.00012 0.00061 0.00144
K8 -0.00007 -0.00010 0.00132
Ag1 0.00008 -0.00023 0.00036
Ag2 -0.00015 -0.00005 -0.00248
Ag3 -0.00054 0.00034 0.00049
Ag4 -0.00129 0.00101 0.00219
Au1 -0.00396 0.00254 -0.00176
Au2 -0.00016 -0.00109 -0.00030
Au3 0.00052 0.00212 -0.00064
Au4 0.00022 0.00080 -0.00032
Pb1 -0.00782 -0.02079 -0.05036
Pb2 0.00046 0.00107 0.00350
Pb3 0.02076 0.00197 -0.03836
Pb4 -0.00104 -0.00072 0.00139
Pb5 -0.00256 0.00307 -0.01871
Pb6 -0.00066 -0.00142 0.00686
Pb7 -0.00038 -0.00058 0.00241
Pb8 0.00218 0.00158 0.00300
Pb9 0.00069 0.00059 0.00327
Pb10 -0.00277 0.00090 0.00177
Pb11 -0.00023 0.00175 0.00227
Pb12 0.00136 0.00153 0.00240

O12 moved by 0.01500 0.00003 -0.00002
O1 -0.00024 -0.00204 -0.00070
O2 -0.00087 0.00078 0.00101
O3 0.00187 -0.00091 0.00124
O4 -0.00065 0.00053 -0.00037
O5 0.00030 -0.00047 0.00128
O6 0.00048 0.00115 -0.00033
O7 -0.00179 -0.00027 -0.00121
O8 0.01748 0.00298 0.00194
O9 0.00006 -0.00056 0.00146
O10 0.01706 -0.00363 -0.00008
O11 0.00248 -0.00037 0.00124
O12 -0.13484 -0.00026 -0.00221
O13 -0.00238 -0.00309 -0.01161
O14 0.00090 0.00077 0.00206
O15 -0.00075 0.00791 -0.00412
O16 0.00085 -0.00224 -0.00072
O17 0.01872 -0.00829 0.01321
O18 -0.00004 0.00044 -0.00070
O19 -0.00058 -0.00103 -0.00063
O20 -0.00026 0.00005 -0.00020
O21 -0.00034 0.00209 0.00172
O22 -0.00182 0.00076 0.00090
O23 0.00054 -0.00013 0.00190
O24 0.00095 0.00116 0.00045
K1 0.00011 0.00073 -0.00007
K2 0.00007 -0.00022 -0.00033
K3 0.00498 0.00255 -0.00429
K4 0.00791 -0.00530 0.00847
K5 0.00138 -0.00080 -0.00002
K6 -0.00113 -0.00038 0.00128
K7 -0.00022 0.00093 -0.00064
K8 0.00000 0.00016 -0.00076
Ag1 0.00002 0.00006 0.00002
Ag2 0.00003 0.00005 -0.00024
Ag3 -0.00104 0.00057 -0.00035
Ag4 -0.00028 0.00013 0.00085
Au1 -0.00015 -0.00004 0.00012
Au2 0.00276 0.00086 -0.00028
Au3 0.00144 0.00085 -0.00205
Au4 -0.00003 0.00071 -0.00001
Pb1 0.00031 0.00074 -0.00201
Pb2 0.00099 -0.00038 0.00058
Pb3 -0.00006 -0.00008 -0.00126
Pb4 0.01244 -0.00840 0.00167
Pb5 -0.00113 -0.00126 0.00160
Pb6 0.03764 0.00803 -0.01178
Pb7 0.00030 -0.00117 -0.00067
Pb8 0.01885 0.00592 0.00856
Pb9 -0.00042 -0.00041 -0.00129
Pb10 -0.00220 -0.00001 -0.00043
Pb11 0.00022 0.00092 -0.00020
Pb12 0.00010 -0.00013 -0.00201

O12 moved by -0.01500 -0.00003 0.00002
O1 -0.00018 -0.00212 -0.00109
O2 -0.00079 0.00068 0.00080
O3 0.00193 -0.00094 0.00095
O4 -0.00068 0.00010 -0.00071
O5 0.00026 -0.00060 0.00090
O6 0.00023 0.00084 -0.00088
O7 0.00279 -0.00123 -0.00061
O8 -0.01633 0.00105 -0.00121
O9 0.00193 -0.00040 0.00168
O10 -0.01865 0.00171 -0.00184
O11 -0.00157 -0.00076 0.00097
O12 0.12820 -0.00078 0.00099
O13 0.00084 0.00214 0.01044
O14 -0.00141 0.00039 -0.00104
O15 0.00400 -0.00752 0.00323
O16 0.00089 -0.00278 -0.00108
O17 -0.02061 0.00703 -0.01376
O18 -0.00043 0.00025 -0.00130
O19 -0.00046 -0.00119 -0.00112
O20 -0.00025 0.00001 -0.00059
O21 -0.00011 0.00240 0.00128
O22 -0.00177 0.00073 0.00058
O23 0.00068 -0.00017 0.00134
O24 0.00094 0.00106 0.00005
K1 0.00011 0.00070 0.00022
K2 0.00007 -0.00023 -0.00003
K3 -0.00495 -0.00450 0.00424
K4 -0.00779 0.00387 -0.00824
K5 -0.00108 0.00010 0.00090
K6 0.00068 0.00020 -0.00004
K7 -0.00019 0.00087 -0.00029
K8 -0.00002 0.00009 -0.00043
Ag1 0.00004 0.00004 0.00008
Ag2 -0.00007 -0.00012 0.00017
Ag3 0.00181 -0.00146 -0.00128
Ag4 -0.00045 0.00028 0.00106
Au1 -0.00037 0.00013 0.00022
Au2 -0.00206 0.00045 0.00053
Au3 -0.00160 0.00189 0.00076
Au4 -0.00002 0.00064 0.00013
Pb1 0.00036 0.00091 -0.00219
Pb2 0.00093 -0.00026 0.00096
Pb3 -0.00011 0.00012 0.00019
Pb4 -0.01481 0.00899 -0.00151
Pb5 -0.00049 -0.00042 0.00132
Pb6 -0.03314 -0.00753 0.01457
Pb7 -0.00032 -0.00142 0.00098
Pb8 -0.01420 -0.00462 -0.00929
Pb9 0.00017 -0.00003 0.00014
Pb10 -0.00227 0.00011 -0.00007
Pb11 0.00009 0.00126 0.00026
Pb12 0.00022 0.00001 -0.00138

O12 moved by 0.00122 0.01495 0.00000
O1 -0.00039 -0.00189 -0.00007
O2 -0.00093 0.00103 0.00153
O3 0.00179 -0.00086 0.00173
O4 -0.00100 0.00063 0.00048
O5 0.00035 -0.00028 0.00192
O6 0.00043 0.00209 0.00066
O7 0.00024 0.00196 0.00041
O8 0.00280 -0.00129 0.00231
O9 0.00082 -0.00037 0.00072
O10 -0.00196 0.00481 0.00053
O11 0.00084 0.00190 -0.00028
O12 -0.01039 -0.10607 0.00597
O13 -0.00409 -0.00569 -0.00378
O14 0.00112 0.00228 0.00296
O15 0.00961 0.01091 -0.00606
O16 0.00078 -0.00205 -0.00114
O17 -0.00706 -0.00876 -0.00981
O18 -0.00007 0.00136 -0.00113
O19 -0.00061 -0.00092 -0.00009
O20 -0.00034 0.00013 0.00050
O21 -0.00055 0.00220 0.00223
O22 -0.00189 0.00081 0.00141
O23 0.00061 0.00058 0.00288
O24 0.00098 0.00134 0.00108
K1 0.00009 0.00079 -0.00059
K2 0.00008 -0.00014 -0.00084
K3 0.00324 0.00125 -0.00316
K4 -0.00391 0.00246 -0.00449
K5 0.00054 -0.00086 0.00256
K6 -0.00060 -0.00053 0.00233
K7 -0.00023 0.00101 -0.00117
K8 0.00000 0.00023 -0.00129
Ag1 -0.00002 0.00009 -0.00009
Ag2 0.00015 0.00047 -0.00029
Ag3 0.00083 -0.00033 -0.00031
Ag4 -0.00005 -0.00007 0.00054
Au1 0.00025 -0.00035 -0.00001
Au2 0.00321 0.00056 0.00047
Au3 -0.00910 0.00017 -0.00457
Au4 0.00004 0.00093 0.00012
Pb1 0.00049 0.00051 -0.00219
Pb2 0.00108 -0.00057 -0.00003
Pb3 -0.00103 -0.00189 -0.00169
Pb4 -0.01048 0.05406 0.00175
Pb5 -0.00079 -0.00264 -0.00074
Pb6 0.01943 0.02197 -0.00090
Pb7 0.00040 -0.00226 -0.00134
Pb8 0.00816 0.02240 0.01760
Pb9 -0.00111 -0.00130 -0.00209
Pb10 -0.00207 -0.00019 -0.00103
Pb11 0.00038 0.00072 -0.00046
Pb12 -0.00010 -0.00037 -0.00307

O12 moved by -0.00122 -0.01495 0.00000
O1 -0.00003 -0.00227 -0.00173
O2 -0.00073 0.00043 0.00027
O3 0.00202 -0.00099 0.00045
O4 -0.00033 0.00000 -0.00156
O5 0.00021 -0.00079 0.00026
O6 0.00028 -0.00011 -0.00187
O7 0.00079 -0.00348 -0.00222
O8 -0.00186 0.00494 -0.00183
O9 0.00118 -0.00059 0.00241
O10 0.00011 -0.00621 -0.00237
O11 0.00007 -0.00302 0.00247
O12 0.01007 0.10294 -0.00869
O13 0.00261 0.00482 0.00298
O14 -0.00165 -0.00114 -0.00198
O15 -0.00613 -0.01041 0.00514
O16 0.00097 -0.00297 -0.00067
O17 0.00556 0.00727 0.00969
O18 -0.00040 -0.00069 -0.00087
O19 -0.00043 -0.00130 -0.00167
O20 -0.00017 -0.00008 -0.00129
O21 0.00010 0.00230 0.00077
O22 -0.00170 0.00068 0.00007
O23 0.00061 -0.00089 0.00035
O24 0.00091 0.00088 -0.00059
K1 0.00012 0.00063 0.00075
K2 0.00006 -0.00031 0.00048
K3 -0.00315 -0.00310 0.00297
K4 0.00393 -0.00365 0.00442
K5 -0.00026 0.00017 -0.00167
K6 0.00018 0.00036 -0.00109
K7 -0.00018 0.00079 0.00024
K8 -0.00002 0.00002 0.00010
Ag1 0.00008 0.00001 0.00019
Ag2 -0.00019 -0.00054 0.00022
Ag3 -0.00001 -0.00060 -0.00132
Ag4 -0.00069 0.00048 0.00138
Au1 -0.00078 0.00045 0.00035
Au2 -0.00252 0.00085 -0.00013
Au3 0.00890 0.00252 0.00324
Au4 -0.00010 0.00043 0.00000
Pb1 0.00018 0.00115 -0.00200
Pb2 0.00083 -0.00008 0.00158
Pb3 0.00086 0.00192 0.00062
Pb4 0.00644 -0.05010 -0.00179
Pb5 -0.00084 0.00096 0.00365
Pb6 -0.01934 -0.02290 0.00590
Pb7 -0.00042 -0.00032 0.00167
Pb8 -0.00394 -0.02137 -0.01901
Pb9 0.00087 0.00087 0.00095
Pb10 -0.00240 0.00030 0.00053
Pb11 -0.00007 0.00147 0.00053
Pb12 0.00042 0.00025 -0.00030

O12 moved by 0.00163 0.00111 0.01487
O1 -0.00075 -0.00136 0.00158
O2 -0.00146 0.00134 0.00366
O3 0.00157 -0.00070 0.00290
O4 -0.00113 0.00006 0.00084
O5 0.00048 0.00029 0.00344
O6 0.00073 0.00097 0.00123
O7 0.00042 -0.00311 -0.00005
O8 0.00523 0.00638 -0.00552
O9 0.00089 -0.00062 0.00534
O10 0.00016 -0.00177 -0.01066
O11 0.00090 -0.00150 0.00651
O12 -0.01665 0.00150 -0.12692
O13 -0.00793 0.00278 0.00813
O14 0.00081 0.00202 0.00343
O15 0.00158 -0.00515 -0.00640
O16 0.00066 -0.00209 0.00001
O17 0.01369 -0.01251 -0.00136
O18 -0.00001 0.00165 0.00064
O19 -0.00079 -0.00076 0.00164
O20 -0.00054 0.00040 0.00228
O21 -0.00060 0.00247 0.00313
O22 -0.00210 0.00094 0.00268
O23 0.00082 0.00107 0.00437
O24 0.00107 0.00186 0.00268
K1 0.00004 0.00096 -0.00165
K2 0.00012 -0.00001 -0.00187
K3 -0.00402 -0.00294 0.00636
K4 0.00905 -0.00635 0.01275
K5 0.00010 -0.00016 0.00056
K6 -0.00006 0.00017 0.00147
K7 -0.00029 0.00119 -0.00241
K8 0.00005 0.00035 -0.00255
Ag1 -0.00010 0.00021 -0.00036
Ag2 -0.00039 -0.00043 -0.00064
Ag3 0.00227 -0.00251 -0.00030
Ag4 0.00057 -0.00061 -0.00029
Au1 0.00136 -0.00137 -0.00036
Au2 0.00116 0.00245 0.00070
Au3 -0.00050 0.00331 -0.00067
Au4 -0.00017 0.00073 0.00051
Pb1 0.00063 0.00002 -0.00526
Pb2 0.00133 -0.00112 -0.00161
Pb3 0.00024 0.00091 -0.00505
Pb4 0.00200 -0.00339 0.01992
Pb5 -0.00079 -0.00024 -0.00018
Pb6 -0.02091 -0.00261 0.04103
Pb7 0.00049 -0.00271 -0.00240
Pb8 0.01398 0.02303 0.05342
Pb9 -0.00141 -0.00159 -0.00444
Pb10 -0.00173 -0.00070 -0.00252
Pb11 0.00061 0.00034 -0.00202
Pb12 -0.00067 -0.00108 -0.00575

O12 moved by -0.00163 -0.00111 -0.01487
O1 0.00034 -0.00281 -0.00338
O2 -0.00020 0.00012 -0.00186
O3 0.00224 -0.00114 -0.00073
O4 -0.00021 0.00056 -0.00193
O5 0.00007 -0.00136 -0.00127
O6 -0.00002 0.00100 -0.00245
O7 0.00060 0.00157 -0.00181
O8 -0.00423 -0.00259 0.00593
O9 0.00110 -0.00036 -0.00219
O10 -0.00201 0.00022 0.00887
O11 0.00003 0.00036 -0.00428
O12 0.01539 0.00210 0.12564
O13 0.00673 -0.00378 -0.00946
O14 -0.00135 -0.00090 -0.00245
O15 0.00176 0.00541 0.00570
O16 0.00109 -0.00293 -0.00180
O17 -0.01552 0.01119 0.00110
O18 -0.00047 -0.00098 -0.00264
O19 -0.00025 -0.00145 -0.00340
O20 0.00003 -0.00034 -0.00307
O21 0.00014 0.00202 -0.00014
O22 -0.00149 0.00055 -0.00121
O23 0.00040 -0.00139 -0.00114
O24 0.00082 0.00036 -0.00219
K1 0.00018 0.00046 0.00181
K2 0.00001 -0.00044 0.00152
K3 0.00395 0.00097 -0.00643
K4 -0.00851 0.00466 -0.01228
K5 0.00019 -0.00053 0.00031
K6 -0.00037 -0.00034 -0.00026
K7 -0.00012 0.00060 0.00148
K8 -0.00007 -0.00010 0.00136
Ag1 0.00016 -0.00011 0.00046
Ag2 0.00035 0.00035 0.00056
Ag3 -0.00148 0.00164 -0.00135
Ag4 -0.00131 0.00102 0.00221
Au1 -0.00189 0.00146 0.00069
Au2 -0.00052 -0.00106 -0.00042
Au3 0.00031 -0.00063 -0.00062
Au4 0.00011 0.00062 -0.00039
Pb1 0.00004 0.00164 0.00107
Pb2 0.00058 0.00048 0.00317
Pb3 -0.00040 -0.00083 0.00399
Pb4 -0.00400 0.00299 -0.01969
Pb5 -0.00083 -0.00142 0.00311
Pb6 0.02090 0.00184 -0.03575
Pb7 -0.00051 0.00013 0.00273
Pb8 -0.01090 -0.02367 -0.05695
Pb9 0.00117 0.00117 0.00331
Pb10 -0.00274 0.00081 0.00203
Pb11 -0.00031 0.00184 0.00208
Pb12 0.00099 0.00097 0.00238

O13 moved by 0.01500 0.00003 -0.00002
O1 -0.00016 -0.00215 -0.00115
O2 -0.00076 0.00066 0.00063
O3 0.00192 -0.00096 0.00089
O4 -0.00059 0.00036 -0.00069
O5 0.00027 -0.00061 0.00084
O6 0.00031 0.00093 -0.00084
O7 0.00067 -0.00069 -0.00112
O8 0.00035 0.00063 -0.00168
O9 0.00102 -0.00053 0.00123
O10 0.02061 -0.00695 -0.00257
O11 0.00045 -0.00055 0.00071
O12 -0.00271 -0.00300 -0.00888
O13 -0.12087 0.03636 0.01147
O14 -0.00501 0.00056 0.00010
O15 -0.00521 0.00149 -0.00058
O16 0.00181 -0.00263 -0.00099
O17 0.01826 0.00058 0.00333
O18 -0.00214 0.00057 -0.00113
O19 -0.00053 -0.00091 -0.00084
O20 -0.00015 -0.00005 -0.00074
O21 -0.00127 0.00168 0.00119
O22 -0.00176 0.00073 0.00056
O23 0.00174 0.00112 0.00246
O24 0.00093 0.00102 0.00002
K1 0.00011 0.00069 0.00026
K2 0.00006 -0.00025 0.00000
K3 -0.00014 -0.00107 0.00055
K4 0.00030 -0.00094 0.00004
K5 0.00356 -0.00426 0.00090
K6 0.00340 0.00270 -0.00018
K7 -0.00014 0.00093 -0.00038
K8 -0.00008 0.00024 -0.00039
Ag1 0.00004 0.00002 0.00010
Ag2 0.00001 -0.00001 0.00002
Ag3 0.06630 -0.05384 -0.04077
Ag4 -0.00042 0.00022 0.00109
Au1 -0.00043 0.00019 0.00022
Au2 -0.00031 0.00106 0.00062
Au3 -0.00074 0.00072 -0.00024
Au4 0.00046 0.00086 -0.00119
Pb1 0.00029 0.00091 -0.00180
Pb2 0.00092 -0.00024 0.00101
Pb3 -0.00005 0.00000 -0.00007
Pb4 -0.00197 0.00048 -0.00156
Pb5 -0.00086 -0.00081 0.00167
Pb6 0.02665 0.01174 0.03384
Pb7 -0.00035 -0.00285 -0.00054
Pb8 -0.00218 0.01501 0.00489
Pb9 0.00014 -0.00027 0.00111
Pb10 -0.00230 0.00012 -0.00002
Pb11 0.00026 0.00088 -0.00015
Pb12 0.00027 0.00007 -0.00126

O13 moved by -0.01500 -0.00003 0.00002
O1 -0.00026 -0.00201 -0.00065
O2 -0.00089 0.00079 0.00117
O3 0.00189 -0.00089 0.00129
O4 -0.00074 0.00027 -0.00040
O5 0.00028 -0.00046 0.00133
O6 0.00040 0.00105 -0.00037
O7 0.00035 -0.00082 -0.00070
O8 0.00059 0.00314 0.00215
O9 0.00097 -0.00044 0.00190
O10 -0.02261 0.00534 0.00083
O11 0.00047 -0.00058 0.00149
O12 0.00050 0.00347 0.00508
O13 0.11875 -0.03446 -0.01267
O14 0.00440 0.00040 0.00069
O15 0.00858 -0.00144 -0.00030
O16 -0.00007 -0.00242 -0.00083
O17 -0.01978 -0.00183 -0.00336
O18 0.00168 0.00010 -0.00086
O19 -0.00051 -0.00131 -0.00092
O20 -0.00036 0.00011 -0.00005
O21 0.00083 0.00283 0.00181
O22 -0.00184 0.00076 0.00091
O23 -0.00053 -0.00146 0.00074
O24 0.00096 0.00120 0.00046
K1 0.00010 0.00074 -0.00010
K2 0.00007 -0.00020 -0.00035
K3 0.00036 -0.00072 -0.00090
K4 -0.00035 -0.00028 -0.00018
K5 -0.00340 0.00380 -0.00012
K6 -0.00368 -0.00267 0.00132
K7 -0.00027 0.00087 -0.00054
K8 0.00005 0.00001 -0.00080
Ag1 0.00002 0.00008 0.00000
Ag2 -0.00005 -0.00006 -0.00009
Ag3 -0.06370 0.05034 0.03740
Ag4 -0.00032 0.00019 0.00082
Au1 -0.00010 -0.00009 0.00011
Au2 0.00097 0.00031 -0.00033
Au3 0.00056 0.00201 -0.00110
Au4 -0.00051 0.00050 0.00133
Pb1 0.00038 0.00075 -0.00239
Pb2 0.00099 -0.00040 0.00054
Pb3 -0.00012 0.00005 -0.00099
Pb4 -0.00014 -0.00058 0.00164
Pb5 -0.00076 -0.00087 0.00125
Pb6 -0.02679 -0.01214 -0.02707
Pb7 0.00031 0.00029 0.00086
Pb8 0.00574 -0.01422 -0.00449
Pb9 -0.00034 -0.00018 -0.00223
Pb10 -0.00217 -0.00001 -0.00047
Pb11 0.00004 0.00131 0.00021
Pb12 0.00006 -0.00019 -0.00211

O13 moved by 0.00122 0.01495 0.00000
O1 -0.00026 -0.00202 -0.00065
O2 -0.00088 0.00081 0.00115
O3 0.00188 -0.00090 0.00127
O4 -0.00079 0.00028 -0.00035
O5 0.00029 -0.00048 0.00131
O6 0.00042 0.00115 -0.00033
O7 0.00061 -0.00059 -0.00062
O8 -0.00072 0.00093 0.00014
O9 0.00101 -0.00041 0.00169
O10 0.01028 -0.00171 -0.00722
O11 0.00045 -0.00044 0.00132
O12 -0.00387 -0.00512 0.00140
O13 0.02385 -0.12453 -0.05748
O14 -0.00038 -0.00142 -0.00085
O15 0.00361 0.02474 0.01440
O16 0.00055 -0.00291 -0.00339
O17 0.00243 -0.00471 0.00486
O18 -0.00001 0.00296 -0.00347
O19 -0.00033 -0.00103 -0.00107
O20 -0.00031 0.00004 -0.00012
O21 -0.00069 0.00257 0.00209
O22 -0.00183 0.00076 0.00095
O23 0.00089 0.00164 0.00299
O24 0.00096 0.00116 0.00051
K1 0.00010 0.00074 -0.00010
K2 0.00007 -0.00020 -0.00035
K3 0.00027 -0.00074 -0.00006
K4 -0.00019 -0.00037 -0.00027
K5 -0.00280 0.00443 0.00095
K6 0.00242 0.00350 0.00138
K7 -0.00018 0.00093 -0.00074
K8 -0.00004 0.00016 -0.00085
Ag1 0.00001 0.00006 0.00001
Ag2 -0.00002 -0.00001 -0.00008
Ag3 -0.04820 0.06502 0.04042
Ag4 -0.00032 0.00021 0.00086
Au1 -0.00010 -0.00008 0.00012
Au2 0.00033 0.00065 -0.00009
Au3 -0.00801 0.00034 -0.00548
Au4 0.00066 0.00130 0.00054
Pb1 0.00037 0.00072 -0.00233
Pb2 0.00099 -0.00039 0.00053
Pb3 -0.00017 -0.00015 -0.00095
Pb4 0.00247 -0.00205 -0.00554
Pb5 -0.00078 -0.00102 0.00109
Pb6 0.00728 0.01730 0.01391
Pb7 0.00059 -0.00382 -0.00009
Pb8 0.01125 0.02460 -0.00034
Pb9 -0.00142 -0.00258 0.00029
Pb10 -0.00219 0.00001 -0.00046
Pb11 0.00034 0.00077 0.00120
Pb12 0.00009 -0.00013 -0.00210

O13 moved by -0.00122 -0.01495 0.00000
O1 -0.00015 -0.00215 -0.00115
O2 -0.00077 0.00065 0.00064
O3 0.00193 -0.00095 0.00090
O4 -0.00054 0.00035 -0.00074
O5 0.00027 -0.00060 0.00085
O6 0.00029 0.00082 -0.00089
O7 0.00040 -0.00092 -0.00121
O8 0.00167 0.00279 0.00030
O9 0.00098 -0.00057 0.00143
O10 -0.01205 0.00021 0.00541
O11 0.00046 -0.00069 0.00086
O12 0.00157 0.00548 -0.00538
O13 -0.02750 0.12435 0.05815
O14 0.00007 0.00261 0.00175
O15 -0.00026 -0.02395 -0.01483
O16 0.00120 -0.00211 0.00157
O17 -0.00392 0.00333 -0.00505
O18 -0.00047 -0.00228 0.00144
O19 -0.00071 -0.00119 -0.00070
O20 -0.00020 0.00002 -0.00068
O21 0.00024 0.00192 0.00091
O22 -0.00177 0.00073 0.00051
O23 0.00032 -0.00196 0.00023
O24 0.00093 0.00105 -0.00004
K1 0.00011 0.00069 0.00027
K2 0.00006 -0.00025 0.00001
K3 -0.00006 -0.00105 -0.00027
K4 0.00015 -0.00085 0.00012
K5 0.00278 -0.00477 -0.00027
K6 -0.00249 -0.00323 -0.00037
K7 -0.00023 0.00087 -0.00017
K8 0.00002 0.00008 -0.00033
Ag1 0.00005 0.00004 0.00010
Ag2 -0.00002 -0.00007 0.00001
Ag3 0.05137 -0.06766 -0.04405
Ag4 -0.00043 0.00020 0.00106
Au1 -0.00043 0.00018 0.00022
Au2 0.00032 0.00072 0.00038
Au3 0.00772 0.00229 0.00417
Au4 -0.00071 0.00006 -0.00041
Pb1 0.00030 0.00094 -0.00185
Pb2 0.00092 -0.00024 0.00103
Pb3 0.00000 0.00020 -0.00009
Pb4 -0.00453 0.00202 0.00565
Pb5 -0.00084 -0.00065 0.00184
Pb6 -0.00749 -0.01832 -0.00832
Pb7 -0.00063 0.00122 0.00039
Pb8 -0.00704 -0.02312 0.00042
Pb9 0.00119 0.00215 -0.00141
Pb10 -0.00229 0.00010 -0.00003
Pb11 -0.00003 0.00142 -0.00112
Pb12 0.00024 0.00002 -0.00126

O13 moved by 0.00163 0.00111 0.01487
O1 -0.00079 -0.00136 0.00172
O2 -0.00141 0.00144 0.00357
O3 0.00156 -0.00069 0.00305
O4 -0.00109 0.00044 0.00141
O5 0.00048 0.00031 0.00361
O6 0.00058 0.00173 0.00180
O7 0.00030 -0.00052 0.00163
O8 -0.00144 0.00195 0.00071
O9 0.00076 -0.00024 0.00389
O10 0.00862 -0.00635 0.00279
O11 0.00053 0.00004 0.00397
O12 -0.01267 -0.00297 0.00803
O13 -0.00175 -0.06532 -0.16611
O14 -0.00099 -0.00088 -0.00950
O15 0.00043 0.01442 -0.00090
O16 0.00079 -0.00361 -0.00098
O17 0.00288 0.00087 -0.00673
O18 -0.00098 0.00186 -0.00044
O19 -0.00057 -0.00085 0.00166
O20 -0.00062 0.00045 0.00250
O21 -0.00073 0.00329 0.00255
O22 -0.00212 0.00095 0.00279
O23 0.00221 0.00236 0.00445
O24 0.00109 0.00190 0.00280
K1 0.00003 0.00097 -0.00182
K2 0.00013 0.00000 -0.00205
K3 -0.00003 -0.00051 -0.00268
K4 -0.00011 -0.00005 -0.00266
K5 0.00199 -0.00240 0.00812
K6 -0.00069 -0.00067 0.00764
K7 -0.00026 0.00118 -0.00248
K8 0.00003 0.00028 -0.00267
Ag1 -0.00011 0.00022 -0.00039
Ag2 -0.00017 0.00009 -0.00057
Ag3 -0.03310 0.03915 0.04179
Ag4 0.00059 -0.00062 -0.00032
Au1 0.00141 -0.00140 -0.00039
Au2 0.00109 0.00005 -0.00067
Au3 -0.00114 0.00173 -0.00192
Au4 -0.00048 0.00032 0.00214
Pb1 0.00072 0.00000 -0.00472
Pb2 0.00135 -0.00114 -0.00173
Pb3 -0.00077 -0.00088 -0.00494
Pb4 0.00241 -0.00394 -0.00157
Pb5 -0.00044 -0.00144 -0.00102
Pb6 0.04018 0.02374 0.09690
Pb7 -0.00035 -0.00557 -0.00009
Pb8 -0.00519 0.00388 0.01998
Pb9 -0.00028 -0.00113 -0.00156
Pb10 -0.00169 -0.00073 -0.00266
Pb11 0.00053 0.00078 -0.00189
Pb12 -0.00072 -0.00115 -0.00602

O13 moved by -0.00163 -0.00111 -0.01487
O1 0.00037 -0.00280 -0.00351
O2 -0.00025 0.00002 -0.00177
O3 0.00225 -0.00116 -0.00087
O4 -0.00024 0.00019 -0.00249
O5 0.00008 -0.00138 -0.00144
O6 0.00012 0.00025 -0.00302
O7 0.00072 -0.00101 -0.00345
O8 0.00229 0.00171 -0.00050
O9 0.00124 -0.00073 -0.00075
O10 -0.01001 0.00451 -0.00458
O11 0.00039 -0.00117 -0.00176
O12 0.00989 0.00341 -0.01139
O13 -0.00465 0.06293 0.15789
O14 0.00064 0.00188 0.01059
O15 0.00283 -0.01375 0.00006
O16 0.00095 -0.00140 -0.00081
O17 -0.00428 -0.00226 0.00638
O18 0.00053 -0.00119 -0.00154
O19 -0.00047 -0.00137 -0.00343
O20 0.00011 -0.00039 -0.00329
O21 0.00029 0.00120 0.00046
O22 -0.00147 0.00055 -0.00131
O23 -0.00103 -0.00272 -0.00126
O24 0.00080 0.00032 -0.00231
K1 0.00019 0.00046 0.00198
K2 0.00001 -0.00045 0.00170
K3 0.00025 -0.00127 0.00232
K4 0.00006 -0.00117 0.00250
K5 -0.00173 0.00176 -0.00722
K6 0.00028 0.00053 -0.00641
K7 -0.00015 0.00062 0.00156
K8 -0.00005 -0.00003 0.00149
Ag1 0.00017 -0.00012 0.00050
Ag2 0.00013 -0.00016 0.00050
Ag3 0.03498 -0.04115 -0.04372
Ag4 -0.00133 0.00104 0.00224
Au1 -0.00194 0.00149 0.00073
Au2 -0.00046 0.00135 0.00097
Au3 0.00089 0.00098 0.00049
Au4 0.00043 0.00103 -0.00202
Pb1 -0.00004 0.00165 0.00053
Pb2 0.00056 0.00050 0.00329
Pb3 0.00060 0.00093 0.00388
Pb4 -0.00439 0.00377 0.00170
Pb5 -0.00118 -0.00024 0.00394
Pb6 -0.03653 -0.02201 -0.08439
Pb7 0.00033 0.00305 0.00042
Pb8 0.00977 -0.00216 -0.02005
Pb9 0.00004 0.00069 0.00039
Pb10 -0.00278 0.00083 0.00217
Pb11 -0.00022 0.00140 0.00196
Pb12 0.00105 0.00103 0.00264

O14 moved by 0.01500 0.00003 -0.00002
O1 -0.00014 -0.00215 -0.00118
O2 -0.00078 0.00065 0.00064
O3 0.00197 -0.00092 0.00093
O4 -0.00066 0.00026 -0.00076
O5 0.00022 -0.00061 0.00085
O6 0.00035 0.00091 -0.00085
O7 0.00058 -0.00084 -0.00118
O8 0.00054 0.00199 0.00028
O9 0.00105 -0.00048 0.00139
O10 -0.00196 -0.00136 -0.00122
O11 0.00044 -0.00066 0.00089
O12 -0.00003 0.00152 -0.00105
O13 -0.00537 -0.00021 -0.00068
O14 -0.12003 0.03396 0.01340
O15 0.00264 0.00003 -0.00049
O16 -0.00595 -0.00056 -0.00101
O17 -0.00269 -0.00044 -0.00026
O18 0.01892 0.00145 0.00215
O19 -0.00072 -0.00262 -0.00295
O20 -0.00026 0.00021 -0.00045
O21 0.02160 -0.00405 -0.00001
O22 -0.00176 0.00075 0.00039
O23 -0.00123 -0.00356 -0.00545
O24 0.00094 0.00113 -0.00014
K1 0.00012 0.00069 0.00027
K2 0.00006 -0.00025 0.00001
K3 0.00017 -0.00087 -0.00010
K4 -0.00008 -0.00050 0.00012
K5 0.00355 -0.00424 0.00090
K6 0.00325 0.00252 -0.00011
K7 -0.00046 0.00072 0.00028
K8 0.00032 -0.00022 -0.00048
Ag1 0.00006 0.00008 0.00010
Ag2 -0.00001 -0.00007 0.00003
Ag3 0.06445 -0.05132 -0.03884
Ag4 -0.00088 0.00068 0.00117
Au1 -0.00043 0.00020 0.00023
Au2 0.00027 0.00086 0.00012
Au3 0.00036 0.00151 -0.00192
Au4 -0.00073 0.00007 0.00056
Pb1 0.00030 0.00090 -0.00186
Pb2 0.00091 -0.00024 0.00108
Pb3 0.00001 0.00016 -0.00011
Pb4 -0.00094 -0.00027 -0.00009
Pb5 -0.00085 -0.00075 0.00169
Pb6 -0.00001 -0.00046 0.00430
Pb7 -0.00280 0.01389 0.00422
Pb8 0.00212 -0.00078 -0.00083
Pb9 0.02631 0.01160 0.02897
Pb10 -0.00226 0.00012 -0.00006
Pb11 -0.00066 0.00162 -0.00162
Pb12 0.00018 -0.00009 -0.00126

O14 moved by -0.01500 -0.00003 0.00002
O1 -0.00027 -0.00202 -0.00062
O2 -0.00088 0.00080 0.00116
O3 0.00184 -0.00093 0.00124
O4 -0.00067 0.00037 -0.00033
O5 0.00034 -0.00047 0.00132
O6 0.00036 0.00106 -0.00037
O7 0.00044 -0.00068 -0.00065
O8 0.00043 0.00177 0.00021
O9 0.00095 -0.00049 0.00175
O10 0.00016 -0.00019 -0.00061
O11 0.00048 -0.00047 0.00131
O12 -0.00233 -0.00107 -0.00278
O13 0.00404 -0.00052 -0.00006
O14 0.12017 -0.03567 -0.01217
O15 0.00072 0.00026 -0.00026
O16 0.00768 -0.00425 -0.00068
O17 0.00112 -0.00096 0.00003
O18 -0.01942 -0.00094 -0.00434
O19 -0.00030 0.00040 0.00119
O20 -0.00025 -0.00015 -0.00035
O21 -0.02184 0.00860 0.00292
O22 -0.00183 0.00074 0.00108
O23 0.00229 0.00321 0.00862
O24 0.00095 0.00108 0.00063
K1 0.00010 0.00074 -0.00011
K2 0.00007 -0.00020 -0.00036
K3 0.00005 -0.00092 -0.00025
K4 0.00004 -0.00072 -0.00027
K5 -0.00312 0.00332 0.00009
K6 -0.00383 -0.00291 0.00145
K7 0.00005 0.00108 -0.00120
K8 -0.00034 0.00047 -0.00072
Ag1 0.00000 0.00002 0.00001
Ag2 -0.00003 0.00000 -0.00010
Ag3 -0.06551 0.05303 0.03891
Ag4 0.00013 -0.00026 0.00075
Au1 -0.00010 -0.00010 0.00011
Au2 0.00038 0.00052 0.00016
Au3 -0.00060 0.00120 0.00056
Au4 0.00061 0.00126 -0.00043
Pb1 0.00038 0.00075 -0.00233
Pb2 0.00100 -0.00040 0.00048
Pb3 -0.00018 -0.00011 -0.00094
Pb4 -0.00109 0.00017 0.00020
Pb5 -0.00077 -0.00092 0.00124
Pb6 -0.00047 -0.00038 0.00089
Pb7 0.00416 -0.01559 -0.00455
Pb8 0.00281 0.00241 0.00061
Pb9 -0.02686 -0.01249 -0.03166
Pb10 -0.00222 -0.00001 -0.00043
Pb11 0.00102 0.00057 0.00173
Pb12 0.00015 -0.00002 -0.00211

O14 moved by 0.00122 0.01495 0.00000
O1 -0.00027 -0.00200 -0.00064
O2 -0.00089 0.00080 0.00116
O3 0.00180 -0.00093 0.00129
O4 -0.00069 0.00035 -0.00034
O5 0.00035 -0.00037 0.00137
O6 0.00037 0.00105 -0.00037
O7 0.00046 -0.00074 -0.00068
O8 0.00062 0.00202 0.00011
O9 0.00096 -0.00048 0.00179
O10 -0.00135 -0.00041 -0.00033
O11 0.00048 -0.00050 0.00138
O12 -0.00089 0.00202 -0.00053
O13 -0.00112 -0.00249 -0.00170
O14 0.02592 -0.12429 -0.05822
O15 0.00139 -0.00023 -0.00280
O16 0.00308 0.02186 0.01348
O17 -0.00054 0.00189 -0.00249
O18 0.00298 -0.00365 0.00393
O19 -0.00203 -0.00196 -0.00094
O20 -0.00006 0.00011 -0.00017
O21 0.01122 0.00136 -0.00481
O22 -0.00179 0.00079 0.00089
O23 -0.00241 -0.00539 0.00517
O24 0.00093 0.00122 0.00049
K1 0.00010 0.00074 -0.00012
K2 0.00007 -0.00020 -0.00037
K3 0.00014 -0.00086 -0.00046
K4 -0.00005 -0.00057 -0.00033
K5 -0.00228 0.00386 0.00126
K6 0.00205 0.00307 0.00161
K7 -0.00004 0.00106 -0.00038
K8 -0.00019 0.00038 -0.00084
Ag1 0.00003 0.00008 0.00002
Ag2 -0.00004 -0.00002 -0.00009
Ag3 -0.05055 0.06687 0.04220
Ag4 -0.00047 0.00001 0.00074
Au1 -0.00009 -0.00009 0.00011
Au2 0.00043 0.00065 0.00011
Au3 0.00056 0.00192 -0.00023
Au4 -0.00796 -0.00054 -0.00502
Pb1 0.00038 0.00075 -0.00235
Pb2 0.00099 -0.00042 0.00053
Pb3 -0.00015 -0.00006 -0.00096
Pb4 -0.00085 -0.00042 0.00119
Pb5 -0.00078 -0.00090 0.00124
Pb6 -0.00153 -0.00281 0.00340
Pb7 0.00973 0.02280 -0.00049
Pb8 0.00309 -0.00169 -0.00034
Pb9 0.00731 0.01783 0.01074
Pb10 -0.00220 -0.00015 -0.00060
Pb11 0.00371 -0.00111 -0.00554
Pb12 0.00008 -0.00021 -0.00209

O14 moved by -0.00122 -0.01495 0.00000
O1 -0.00015 -0.00217 -0.00116
O2 -0.00077 0.00066 0.00064
O3 0.00201 -0.00092 0.00089
O4 -0.00064 0.00028 -0.00074
O5 0.00021 -0.00071 0.00081
O6 0.00034 0.00093 -0.00084
O7 0.00055 -0.00077 -0.00114
O8 0.00034 0.00175 0.00039
O9 0.00103 -0.00049 0.00135
O10 -0.00044 -0.00112 -0.00149
O11 0.00044 -0.00063 0.00083
O12 -0.00146 -0.00158 -0.00331
O13 -0.00052 0.00152 0.00084
O14 -0.02421 0.12467 0.05761
O15 0.00197 0.00048 0.00205
O16 -0.00132 -0.02742 -0.01561
O17 -0.00102 -0.00330 0.00230
O18 -0.00353 0.00430 -0.00596
O19 0.00101 -0.00021 -0.00079
O20 -0.00045 -0.00006 -0.00062
O21 -0.01169 0.00308 0.00779
O22 -0.00180 0.00071 0.00059
O23 0.00357 0.00514 -0.00183
O24 0.00096 0.00100 0.00001
K1 0.00011 0.00069 0.00027
K2 0.00006 -0.00025 0.00001
K3 0.00008 -0.00092 0.00010
K4 0.00001 -0.00065 0.00017
K5 0.00289 -0.00492 -0.00016
K6 -0.00284 -0.00369 -0.00015
K7 -0.00036 0.00074 -0.00056
K8 0.00016 -0.00013 -0.00036
Ag1 0.00003 0.00002 0.00009
Ag2 -0.00001 -0.00005 0.00002
Ag3 0.04892 -0.06602 -0.04187
Ag4 -0.00027 0.00040 0.00118
Au1 -0.00043 0.00019 0.00022
Au2 0.00022 0.00072 0.00017
Au3 -0.00081 0.00079 -0.00112
Au4 0.00797 0.00198 0.00511
Pb1 0.00030 0.00090 -0.00184
Pb2 0.00092 -0.00022 0.00102
Pb3 -0.00002 0.00011 -0.00011
Pb4 -0.00119 0.00032 -0.00108
Pb5 -0.00084 -0.00078 0.00168
Pb6 0.00109 0.00196 0.00178
Pb7 -0.00906 -0.02521 0.00052
Pb8 0.00184 0.00336 0.00015
Pb9 -0.00780 -0.01810 -0.01229
Pb10 -0.00227 0.00026 0.00010
Pb11 -0.00339 0.00324 0.00561
Pb12 0.00025 0.00009 -0.00129

O14 moved by 0.00163 0.00111 0.01487
O1 -0.00080 -0.00138 0.00177
O2 -0.00140 0.00145 0.00352
O3 0.00150 -0.00079 0.00298
O4 -0.00100 0.00059 0.00150
O5 0.00053 0.00022 0.00353
O6 0.00053 0.00181 0.00186
O7 -0.00003 -0.00008 0.00166
O8 0.00015 0.00249 0.00262
O9 0.00063 -0.00030 0.00357
O10 -0.00142 0.00030 0.00006
O11 0.00065 0.00026 0.00356
O12 0.00051 0.00284 0.00087
O13 -0.00160 -0.00179 -0.01057
O14 0.00430 -0.06302 -0.15707
O15 0.00160 -0.00097 -0.00040
O16 -0.00035 0.01154 -0.00166
O17 -0.00157 0.00084 0.00044
O18 0.00340 0.00202 -0.00753
O19 -0.00264 -0.00119 -0.00040
O20 -0.00024 -0.00001 0.00224
O21 0.00912 -0.00339 0.00552
O22 -0.00202 0.00095 0.00309
O23 -0.01070 -0.00325 0.01113
O24 0.00096 0.00166 0.00320
K1 0.00003 0.00097 -0.00182
K2 0.00013 0.00000 -0.00205
K3 0.00008 -0.00066 -0.00206
K4 0.00001 -0.00047 -0.00200
K5 0.00191 -0.00229 0.00809
K6 -0.00072 -0.00073 0.00763
K7 -0.00038 0.00130 -0.00309
K8 -0.00009 0.00069 -0.00335
Ag1 -0.00014 0.00013 -0.00038
Ag2 -0.00014 0.00018 -0.00060
Ag3 -0.03410 0.04031 0.04186
Ag4 -0.00006 -0.00030 -0.00031
Au1 0.00141 -0.00140 -0.00039
Au2 0.00187 -0.00068 -0.00035
Au3 -0.00058 0.00107 0.00131
Au4 -0.00102 0.00121 -0.00104
Pb1 0.00073 0.00002 -0.00457
Pb2 0.00134 -0.00115 -0.00187
Pb3 -0.00092 -0.00114 -0.00487
Pb4 -0.00077 -0.00040 -0.00190
Pb5 -0.00044 -0.00166 -0.00097
Pb6 -0.00034 -0.00141 0.00161
Pb7 -0.00762 0.00137 0.02009
Pb8 0.00210 -0.00354 -0.00038
Pb9 0.03598 0.02178 0.08622
Pb10 -0.00175 -0.00052 -0.00268
Pb11 0.00388 -0.00261 -0.00158
Pb12 -0.00054 -0.00087 -0.00603

O14 moved by -0.00163 -0.00111 -0.01487
O1 0.00039 -0.00279 -0.00357
O2 -0.00026 0.00000 -0.00172
O3 0.00231 -0.00106 -0.00080
O4 -0.00034 0.00004 -0.00258
O5 0.00003 -0.00129 -0.00136
O6 0.00017 0.00017 -0.00307
O7 0.00104 -0.00143 -0.00349
O8 0.00082 0.00128 -0.00213
O9 0.00136 -0.00067 -0.00044
O10 -0.00038 -0.00185 -0.00190
O11 0.00026 -0.00139 -0.00137
O12 -0.00284 -0.00236 -0.00470
O13 0.00001 0.00101 0.00952
O14 0.00012 0.06566 0.16524
O15 0.00177 0.00122 -0.00037
O16 0.00219 -0.01698 -0.00006
O17 -0.00001 -0.00223 -0.00067
O18 -0.00404 -0.00135 0.00566
O19 0.00174 -0.00092 -0.00108
O20 -0.00027 0.00008 -0.00304
O21 -0.00997 0.00819 -0.00256
O22 -0.00158 0.00054 -0.00163
O23 0.01235 0.00292 -0.00841
O24 0.00092 0.00056 -0.00272
K1 0.00019 0.00046 0.00199
K2 0.00001 -0.00045 0.00170
K3 0.00014 -0.00113 0.00171
K4 -0.00005 -0.00075 0.00185
K5 -0.00158 0.00155 -0.00721
K6 0.00026 0.00052 -0.00639
K7 -0.00003 0.00049 0.00218
K8 0.00007 -0.00044 0.00217
Ag1 0.00020 -0.00003 0.00048
Ag2 0.00010 -0.00025 0.00053
Ag3 0.03377 -0.04011 -0.04323
Ag4 -0.00066 0.00070 0.00222
Au1 -0.00194 0.00150 0.00073
Au2 -0.00121 0.00206 0.00063
Au3 0.00034 0.00164 -0.00264
Au4 0.00097 0.00014 0.00125
Pb1 -0.00005 0.00164 0.00039
Pb2 0.00057 0.00050 0.00343
Pb3 0.00075 0.00119 0.00382
Pb4 -0.00128 0.00031 0.00202
Pb5 -0.00118 -0.00001 0.00390
Pb6 -0.00009 0.00057 0.00363
Pb7 0.00792 -0.00400 -0.01990
Pb8 0.00279 0.00513 0.00016
Pb9 -0.04029 -0.02483 -0.09462
Pb10 -0.00273 0.00062 0.00219
Pb11 -0.00364 0.00487 0.00163
Pb12 0.00086 0.00075 0.00266

O15 moved by 0.01500 0.00003 -0.00002
O1 -0.00017 -0.00212 -0.00107
O2 -0.00079 0.00064 0.00071
O3 0.00193 -0.00094 0.00095
O4 -0.00017 0.00045 -0.00071
O5 0.00026 -0.00059 0.00091
O6 0.00017 0.00063 -0.00093
O7 -0.00078 -0.00077 -0.00119
O8 0.02066 0.01063 0.00609
O9 0.00091 -0.00066 0.00160
O10 -0.00731 0.01674 0.00097
O11 0.00046 -0.00089 0.00101
O12 -0.00349 0.00827 -0.00238
O13 -0.00756 0.00219 -0.00103
O14 0.00069 0.00021 0.00033
O15 -0.13953 -0.05948 -0.03627
O16 0.00195 -0.00249 -0.00093
O17 0.01751 -0.00286 -0.00042
O18 -0.00104 0.00027 -0.00090
O19 -0.00050 -0.00110 -0.00099
O20 -0.00023 0.00000 -0.00060
O21 -0.00023 0.00217 0.00140
O22 -0.00177 0.00074 0.00060
O23 0.00060 -0.00024 0.00140
O24 0.00093 0.00106 0.00007
K1 0.00011 0.00069 0.00024
K2 0.00007 -0.00026 -0.00004
K3 -0.00033 -0.00056 -0.00053
K4 0.00056 -0.00055 -0.00108
K5 0.00299 0.00023 0.00311
K6 0.00377 -0.00184 -0.00306
K7 -0.00020 0.00088 -0.00032
K8 -0.00001 0.00012 -0.00045
Ag1 0.00004 0.00004 0.00008
Ag2 -0.00006 -0.00011 -0.00006
Ag3 0.00056 0.00017 -0.00064
Ag4 -0.00043 0.00025 0.00105
Au1 -0.00039 0.00014 0.00021
Au2 0.00071 0.00040 0.00073
Au3 0.09617 0.07700 0.02811
Au4 0.00001 0.00060 0.00005
Pb1 0.00030 0.00098 -0.00198
Pb2 0.00093 -0.00027 0.00095
Pb3 0.00002 0.00025 -0.00030
Pb4 -0.01064 -0.01434 -0.00593
Pb5 -0.00102 -0.00040 0.00243
Pb6 0.02657 -0.03830 0.01070
Pb7 -0.00007 -0.00091 0.00003
Pb8 -0.00023 0.00293 -0.00039
Pb9 0.00001 -0.00022 -0.00004
Pb10 -0.00228 0.00011 -0.00008
Pb11 0.00010 0.00109 -0.00005
Pb12 0.00022 0.00001 -0.00139

O15 moved by -0.01500 -0.00003 0.00002
O1 -0.00025 -0.00204 -0.00072
O2 -0.00087 0.00083 0.00110
O3 0.00188 -0.00090 0.00123
O4 -0.00117 0.00018 -0.00037
O5 0.00029 -0.00048 0.00127
O6 0.00054 0.00136 -0.00027
O7 0.00181 -0.00074 -0.00063
O8 -0.01990 -0.00692 -0.00550
O9 0.00108 -0.00031 0.00154
O10 0.00538 -0.01784 -0.00277
O11 0.00045 -0.00023 0.00119
O12 0.00126 -0.00796 -0.00150
O13 0.00624 -0.00287 0.00020
O14 -0.00123 0.00095 0.00067
O15 0.14081 0.05649 0.03281
O16 -0.00021 -0.00253 -0.00088
O17 -0.01903 0.00125 0.00014
O18 0.00057 0.00042 -0.00110
O19 -0.00055 -0.00111 -0.00077
O20 -0.00028 0.00006 -0.00019
O21 -0.00023 0.00232 0.00160
O22 -0.00182 0.00076 0.00088
O23 0.00063 -0.00006 0.00184
O24 0.00096 0.00116 0.00043
K1 0.00011 0.00074 -0.00009
K2 0.00006 -0.00019 -0.00032
K3 0.00055 -0.00123 0.00018
K4 -0.00060 -0.00068 0.00092
K5 -0.00281 -0.00096 -0.00243
K6 -0.00407 0.00162 0.00405
K7 -0.00021 0.00092 -0.00060
K8 -0.00001 0.00013 -0.00075
Ag1 0.00002 0.00006 0.00002
Ag2 0.00002 0.00004 -0.00001
Ag3 0.00025 -0.00108 -0.00101
Ag4 -0.00031 0.00016 0.00086
Au1 -0.00013 -0.00004 0.00013
Au2 -0.00005 0.00096 -0.00046
Au3 -0.09371 -0.07008 -0.02767
Au4 -0.00006 0.00076 0.00007
Pb1 0.00037 0.00067 -0.00221
Pb2 0.00098 -0.00038 0.00060
Pb3 -0.00019 -0.00020 -0.00077
Pb4 0.00781 0.01428 0.00673
Pb5 -0.00059 -0.00129 0.00047
Pb6 -0.02678 0.03620 -0.00499
Pb7 0.00005 -0.00168 0.00027
Pb8 0.00506 -0.00124 0.00019
Pb9 -0.00025 -0.00022 -0.00110
Pb10 -0.00220 0.00000 -0.00042
Pb11 0.00021 0.00109 0.00011
Pb12 0.00010 -0.00013 -0.00200

O15 moved by 0.00122 0.01495 0.00000
O1 -0.00026 -0.00203 -0.00069
O2 -0.00086 0.00077 0.00107
O3 0.00187 -0.00091 0.00124
O4 -0.00050 0.00060 -0.00028
O5 0.00029 -0.00047 0.00128
O6 0.00029 0.00098 -0.00048
O7 0.00058 -0.00088 -0.00079
O8 -0.00411 0.00354 -0.00323
O9 0.00085 -0.00066 0.00172
O10 0.01579 0.01123 0.00258
O11 0.00057 -0.00048 0.00113
O12 0.00609 0.01072 -0.00870
O13 0.00010 0.02365 0.01133
O14 -0.00029 0.00018 -0.00058
O15 -0.07214 -0.23724 -0.03339
O16 0.00099 -0.00248 -0.00069
O17 -0.00163 0.00485 -0.00123
O18 -0.00041 0.00035 -0.00107
O19 -0.00052 -0.00108 -0.00066
O20 -0.00028 0.00006 -0.00018
O21 -0.00036 0.00233 0.00152
O22 -0.00182 0.00077 0.00090
O23 0.00086 0.00026 0.00194
O24 0.00095 0.00117 0.00045
K1 0.00010 0.00073 -0.00006
K2 0.00008 -0.00022 -0.00033
K3 -0.00048 -0.00159 -0.00080
K4 0.00069 -0.00184 -0.00094
K5 0.00069 0.00236 0.00155
K6 -0.00024 0.00174 0.00143
K7 -0.00020 0.00093 -0.00063
K8 -0.00002 0.00015 -0.00076
Ag1 0.00002 0.00006 0.00002
Ag2 -0.00006 0.00000 -0.00010
Ag3 0.00364 -0.00150 -0.00175
Ag4 -0.00029 0.00014 0.00086
Au1 -0.00015 -0.00006 0.00012
Au2 -0.00040 0.00043 0.00247
Au3 0.08398 0.13406 0.03508
Au4 -0.00002 0.00055 0.00010
Pb1 0.00038 0.00081 -0.00219
Pb2 0.00099 -0.00039 0.00058
Pb3 -0.00017 -0.00010 -0.00075
Pb4 -0.00401 0.01032 0.00380
Pb5 -0.00079 -0.00084 0.00146
Pb6 -0.01993 0.04988 -0.00964
Pb7 -0.00023 -0.00212 0.00029
Pb8 -0.00774 -0.00946 0.00014
Pb9 -0.00011 -0.00018 -0.00054
Pb10 -0.00220 -0.00001 -0.00044
Pb11 0.00027 0.00106 -0.00016
Pb12 0.00009 -0.00014 -0.00203

O15 moved by -0.00122 -0.01495 0.00000
O1 -0.00016 -0.00214 -0.00111
O2 -0.00080 0.00068 0.00072
O3 0.00194 -0.00094 0.00093
O4 -0.00083 0.00003 -0.00081
O5 0.00026 -0.00061 0.00088
O6 0.00042 0.00099 -0.00074
O7 0.00042 -0.00065 -0.00104
O8 0.00537 0.00042 0.00394
O9 0.00115 -0.00032 0.00142
O10 -0.01710 -0.01229 -0.00422
O11 0.00034 -0.00066 0.00107
O12 -0.00885 -0.01066 0.00516
O13 -0.00164 -0.02521 -0.01297
O14 -0.00022 0.00093 0.00158
O15 0.06554 0.23597 0.02771
O16 0.00076 -0.00254 -0.00108
O17 0.00022 -0.00611 0.00095
O18 -0.00007 0.00030 -0.00091
O19 -0.00052 -0.00114 -0.00110
O20 -0.00023 0.00000 -0.00062
O21 -0.00008 0.00216 0.00147
O22 -0.00178 0.00073 0.00056
O23 0.00035 -0.00059 0.00127
O24 0.00093 0.00105 0.00003
K1 0.00012 0.00070 0.00023
K2 0.00006 -0.00023 -0.00002
K3 0.00070 -0.00019 0.00043
K4 -0.00074 0.00063 0.00076
K5 -0.00038 -0.00304 -0.00065
K6 -0.00019 -0.00193 -0.00023
K7 -0.00021 0.00087 -0.00028
K8 -0.00001 0.00010 -0.00042
Ag1 0.00004 0.00004 0.00009
Ag2 0.00001 -0.00007 0.00003
Ag3 -0.00294 0.00065 0.00013
Ag4 -0.00045 0.00028 0.00106
Au1 -0.00039 0.00016 0.00021
Au2 0.00106 0.00094 -0.00223
Au3 -0.07751 -0.12381 -0.03337
Au4 -0.00004 0.00079 0.00001
Pb1 0.00029 0.00084 -0.00200
Pb2 0.00092 -0.00025 0.00098
Pb3 0.00000 0.00017 -0.00030
Pb4 0.00176 -0.01073 -0.00362
Pb5 -0.00083 -0.00083 0.00148
Pb6 0.02254 -0.05634 0.01664
Pb7 0.00021 -0.00043 0.00005
Pb8 0.01265 0.01121 -0.00031
Pb9 -0.00012 -0.00022 -0.00060
Pb10 -0.00228 0.00012 -0.00005
Pb11 0.00004 0.00113 0.00022
Pb12 0.00023 0.00003 -0.00134

O15 moved by 0.00163 0.00111 0.01487
O1 -0.00056 -0.00166 0.00068
O2 -0.00115 0.00119 0.00244
O3 0.00168 -0.00079 0.00228
O4 -0.00086 0.00067 0.00094
O5 0.00041 0.00000 0.00264
O6 0.00049 0.00164 0.00091
O7 -0.00021 0.00024 0.00013
O8 -0.00062 -0.00273 0.00469
O9 0.00079 -0.00045 0.00236
O10 0.00129 0.00492 -0.01467
O11 0.00055 0.00024 0.00215
O12 -0.00447 -0.00338 -0.00776
O13 -0.00151 0.01607 -0.00116
O14 -0.00028 -0.00187 0.00058
O15 -0.05235 -0.05133 -0.08868
O16 0.00100 -0.00226 0.00241
O17 0.00175 0.00058 -0.01032
O18 -0.00038 -0.00046 0.00248
O19 -0.00083 -0.00096 0.00112
O20 -0.00042 0.00030 0.00133
O21 -0.00019 0.00239 0.00214
O22 -0.00199 0.00088 0.00196
O23 0.00078 -0.00038 0.00262
O24 0.00102 0.00160 0.00178
K1 0.00006 0.00086 -0.00109
K2 0.00011 -0.00010 -0.00134
K3 -0.00025 -0.00043 -0.00009
K4 0.00019 -0.00023 0.00013
K5 0.00287 0.00111 0.00584
K6 -0.00282 0.00110 0.00603
K7 -0.00028 0.00109 -0.00163
K8 0.00005 0.00026 -0.00178
Ag1 -0.00005 0.00016 -0.00021
Ag2 -0.00005 0.00019 -0.00035
Ag3 0.00112 -0.00031 -0.00029
Ag4 0.00027 -0.00038 0.00013
Au1 0.00074 -0.00081 -0.00017
Au2 0.00262 -0.00138 0.00370
Au3 0.04911 0.05901 0.04245
Au4 -0.00055 -0.00010 0.00025
Pb1 0.00055 0.00037 -0.00344
Pb2 0.00120 -0.00082 -0.00074
Pb3 -0.00058 -0.00114 -0.00297
Pb4 -0.01037 0.00283 0.01921
Pb5 -0.00091 -0.00178 -0.00009
Pb6 0.01606 -0.02553 0.02850
Pb7 -0.00005 -0.00022 -0.00067
Pb8 -0.00138 0.00141 0.00707
Pb9 0.00029 0.00089 -0.00329
Pb10 -0.00191 -0.00046 -0.00174
Pb11 0.00039 0.00068 -0.00220
Pb12 -0.00037 -0.00072 -0.00430

O15 moved by -0.00163 -0.00111 -0.01487
O1 0.00015 -0.00251 -0.00249
O2 -0.00051 0.00026 -0.00065
O3 0.00213 -0.00106 -0.00012
O4 -0.00047 -0.00003 -0.00202
O5 0.00014 -0.00108 -0.00048
O6 0.00021 0.00033 -0.00214
O7 0.00122 -0.00175 -0.00197
O8 0.00171 0.00643 -0.00415
O9 0.00120 -0.00052 0.00076
O10 -0.00296 -0.00629 0.01281
O11 0.00036 -0.00136 0.00003
O12 0.00219 0.00393 0.00388
O13 0.00011 -0.01716 0.00027
O14 -0.00024 0.00306 0.00043
O15 0.05509 0.05068 0.08998
O16 0.00074 -0.00276 -0.00427
O17 -0.00339 -0.00200 0.01015
O18 -0.00010 0.00116 -0.00452
O19 -0.00021 -0.00126 -0.00291
O20 -0.00009 -0.00025 -0.00213
O21 -0.00027 0.00210 0.00085
O22 -0.00161 0.00061 -0.00050
O23 0.00045 0.00008 0.00061
O24 0.00087 0.00062 -0.00130
K1 0.00016 0.00056 0.00126
K2 0.00003 -0.00035 0.00099
K3 0.00046 -0.00136 -0.00024
K4 -0.00023 -0.00099 -0.00025
K5 -0.00299 -0.00191 -0.00552
K6 0.00278 -0.00136 -0.00528
K7 -0.00013 0.00071 0.00071
K8 -0.00007 -0.00001 0.00060
Ag1 0.00011 -0.00005 0.00032
Ag2 0.00001 -0.00026 0.00028
Ag3 -0.00033 -0.00062 -0.00138
Ag4 -0.00102 0.00080 0.00179
Au1 -0.00127 0.00092 0.00051
Au2 -0.00193 0.00276 -0.00330
Au3 -0.04847 -0.05517 -0.04442
Au4 0.00051 0.00147 -0.00013
Pb1 0.00012 0.00129 -0.00074
Pb2 0.00071 0.00018 0.00230
Pb3 0.00042 0.00118 0.00193
Pb4 0.00780 -0.00298 -0.01907
Pb5 -0.00073 0.00010 0.00303
Pb6 -0.01647 0.02472 -0.02378
Pb7 0.00003 -0.00239 0.00098
Pb8 0.00627 0.00019 -0.00738
Pb9 -0.00054 -0.00134 0.00218
Pb10 -0.00257 0.00057 0.00126
Pb11 -0.00008 0.00150 0.00228
Pb12 0.00071 0.00061 0.00095

O16 moved by 0.01500 0.00003 -0.00002
O1 -0.00017 -0.00217 -0.00107
O2 -0.00079 0.00069 0.00073
O3 0.00228 -0.00079 0.00090
O4 -0.00064 0.00029 -0.00069
O5 0.00018 -0.00083 0.00078
O6 0.00034 0.00094 -0.00078
O7 0.00054 -0.00080 -0.00109
O8 0.00052 0.00186 0.00015
O9 0.00102 -0.00049 0.00143
O10 -0.00089 -0.00086 -0.00101
O11 0.00044 -0.00062 0.00093
O12 -0.00120 0.00012 -0.00215
O13 0.00024 -0.00087 -0.00064
O14 -0.00714 0.00324 -0.00029
O15 0.00277 0.00016 -0.00037
O16 -0.13794 -0.05936 -0.03925
O17 -0.00158 -0.00079 0.00003
O18 0.01756 -0.00204 -0.00160
O19 0.02105 0.00864 0.00549
O20 -0.00132 -0.00035 -0.00078
O21 -0.00642 0.01955 0.00325
O22 -0.00183 0.00055 0.00078
O23 -0.00127 0.00754 0.00087
O24 0.00091 0.00080 0.00024
K1 0.00011 0.00069 0.00024
K2 0.00007 -0.00026 -0.00004
K3 0.00011 -0.00091 -0.00005
K4 -0.00002 -0.00061 0.00006
K5 0.00328 0.00032 0.00367
K6 0.00359 -0.00184 -0.00273
K7 -0.00069 0.00128 -0.00094
K8 0.00063 0.00020 -0.00167
Ag1 0.00000 -0.00003 0.00003
Ag2 -0.00001 -0.00005 0.00000
Ag3 0.00054 0.00023 -0.00061
Ag4 0.00022 0.00029 0.00118
Au1 -0.00038 0.00014 0.00021
Au2 0.00024 0.00077 0.00018
Au3 -0.00010 0.00126 -0.00068
Au4 0.09498 0.07388 0.02933
Pb1 0.00031 0.00088 -0.00193
Pb2 0.00090 -0.00018 0.00087
Pb3 -0.00003 0.00009 -0.00024
Pb4 -0.00108 -0.00005 -0.00004
Pb5 -0.00084 -0.00078 0.00163
Pb6 -0.00009 -0.00040 0.00311
Pb7 -0.00269 0.00087 0.00007
Pb8 0.00240 0.00124 -0.00023
Pb9 0.02684 -0.03845 0.00783
Pb10 -0.00248 0.00044 0.00054
Pb11 -0.01282 -0.01364 -0.00429
Pb12 0.00033 0.00020 -0.00142

O16 moved by -0.01500 -0.00003 0.00002
O1 -0.00024 -0.00200 -0.00074
O2 -0.00086 0.00077 0.00106
O3 0.00154 -0.00106 0.00126
O4 -0.00069 0.00034 -0.00041
O5 0.00037 -0.00026 0.00137
O6 0.00036 0.00103 -0.00045
O7 0.00048 -0.00072 -0.00075
O8 0.00044 0.00190 0.00033
O9 0.00097 -0.00048 0.00169
O10 -0.00089 -0.00068 -0.00083
O11 0.00047 -0.00052 0.00125
O12 -0.00116 0.00030 -0.00173
O13 -0.00164 -0.00007 -0.00033
O14 0.00650 -0.00234 0.00115
O15 0.00060 0.00010 -0.00039
O16 0.14185 0.05768 0.04007
O17 0.00002 -0.00063 -0.00025
O18 -0.01807 0.00292 -0.00035
O19 -0.02187 -0.01078 -0.00734
O20 0.00079 0.00040 -0.00002
O21 0.00609 -0.01551 -0.00028
O22 -0.00176 0.00094 0.00068
O23 0.00237 -0.00773 0.00238
O24 0.00098 0.00141 0.00024
K1 0.00011 0.00074 -0.00007
K2 0.00007 -0.00019 -0.00031
K3 0.00011 -0.00088 -0.00029
K4 -0.00002 -0.00061 -0.00021
K5 -0.00285 -0.00098 -0.00256
K6 -0.00415 0.00170 0.00421
K7 0.00027 0.00052 0.00001
K8 -0.00066 0.00006 0.00048
Ag1 0.00006 0.00013 0.00007
Ag2 -0.00003 -0.00002 -0.00007
Ag3 0.00019 -0.00111 -0.00103
Ag4 -0.00096 0.00013 0.00072
Au1 -0.00015 -0.00003 0.00013
Au2 0.00041 0.00061 0.00011
Au3 -0.00015 0.00145 -0.00066
Au4 -0.09768 -0.07680 -0.03107
Pb1 0.00036 0.00078 -0.00225
Pb2 0.00100 -0.00046 0.00069
Pb3 -0.00013 -0.00004 -0.00080
Pb4 -0.00097 -0.00004 0.00016
Pb5 -0.00079 -0.00089 0.00131
Pb6 -0.00034 -0.00044 0.00210
Pb7 0.00274 -0.00348 0.00024
Pb8 0.00251 0.00043 0.00003
Pb9 -0.02725 0.03926 -0.00948
Pb10 -0.00200 -0.00031 -0.00101
Pb11 0.01367 0.01574 0.00383
Pb12 0.00000 -0.00031 -0.00194

O16 moved by 0.00122 0.01495 0.00000
O1 -0.00026 -0.00203 -0.00069
O2 -0.00088 0.00079 0.00113
O3 0.00205 -0.00082 0.00134
O4 -0.00070 0.00034 -0.00036
O5 0.00013 -0.00058 0.00131
O6 0.00037 0.00106 -0.00039
O7 0.00046 -0.00070 -0.00069
O8 0.00045 0.00194 0.00047
O9 0.00097 -0.00047 0.00175
O10 -0.00104 -0.00068 -0.00088
O11 0.00047 -0.00049 0.00132
O12 -0.00091 0.00066 -0.00158
O13 -0.00074 -0.00087 -0.00156
O14 0.00106 0.02561 0.01309
O15 0.00179 0.00016 -0.00015
O16 -0.06339 -0.24415 -0.03027
O17 -0.00095 -0.00067 -0.00015
O18 -0.00180 0.00579 -0.00198
O19 -0.00518 -0.00069 -0.00540
O20 -0.00084 0.00036 0.00062
O21 0.01649 0.01496 0.00491
O22 -0.00191 0.00082 0.00091
O23 0.00838 0.01048 -0.00557
O24 0.00109 0.00123 0.00036
K1 0.00010 0.00073 -0.00009
K2 0.00008 -0.00021 -0.00034
K3 0.00011 -0.00087 -0.00036
K4 -0.00003 -0.00059 -0.00025
K5 0.00075 0.00235 0.00165
K6 -0.00021 0.00177 0.00136
K7 -0.00080 0.00014 -0.00110
K8 0.00072 -0.00124 -0.00144
Ag1 0.00000 0.00011 -0.00003
Ag2 -0.00003 -0.00002 -0.00009
Ag3 0.00375 -0.00153 -0.00178
Ag4 -0.00110 0.00095 0.00218
Au1 -0.00012 -0.00008 0.00011
Au2 0.00048 0.00057 0.00010
Au3 -0.00011 0.00124 -0.00063
Au4 0.07913 0.12859 0.03525
Pb1 0.00037 0.00076 -0.00231
Pb2 0.00100 -0.00040 0.00062
Pb3 -0.00016 -0.00008 -0.00091
Pb4 -0.00092 -0.00010 -0.00016
Pb5 -0.00078 -0.00091 0.00124
Pb6 -0.00022 -0.00041 0.00259
Pb7 -0.01043 -0.01183 0.00071
Pb8 0.00223 -0.00004 0.00000
Pb9 -0.02379 0.05780 -0.01520
Pb10 -0.00203 0.00023 -0.00043
Pb11 -0.00302 0.01127 0.00402
Pb12 -0.00008 -0.00028 -0.00226

O16 moved by -0.00122 -0.01495 0.00000
O1 -0.00016 -0.00214 -0.00111
O2 -0.00078 0.00067 0.00067
O3 0.00176 -0.00102 0.00084
O4 -0.00063 0.00029 -0.00072
O5 0.00042 -0.00049 0.00087
O6 0.00034 0.00092 -0.00082
O7 0.00055 -0.00082 -0.00114
O8 0.00051 0.00183 0.00001
O9 0.00102 -0.00051 0.00139
O10 -0.00075 -0.00086 -0.00093
O11 0.00044 -0.00064 0.00088
O12 -0.00144 -0.00021 -0.00227
O13 -0.00069 -0.00001 0.00060
O14 -0.00145 -0.02383 -0.01141
O15 0.00157 0.00010 -0.00064
O16 0.07530 0.24067 0.03368
O17 -0.00061 -0.00071 -0.00009
O18 0.00119 -0.00527 0.00005
O19 0.00384 -0.00173 0.00342
O20 0.00034 -0.00029 -0.00141
O21 -0.01743 -0.01096 -0.00211
O22 -0.00169 0.00068 0.00055
O23 -0.00677 -0.01044 0.00847
O24 0.00080 0.00100 0.00012
K1 0.00012 0.00069 0.00025
K2 0.00006 -0.00024 -0.00001
K3 0.00010 -0.00092 0.00000
K4 -0.00002 -0.00064 0.00009
K5 -0.00047 -0.00306 -0.00077
K6 -0.00022 -0.00194 -0.00009
K7 0.00039 0.00165 0.00020
K8 -0.00074 0.00148 0.00028
Ag1 0.00007 0.00000 0.00013
Ag2 -0.00001 -0.00005 0.00001
Ag3 -0.00290 0.00059 0.00011
Ag4 0.00035 -0.00054 -0.00025
Au1 -0.00040 0.00017 0.00022
Au2 0.00018 0.00080 0.00018
Au3 -0.00013 0.00149 -0.00070
Au4 -0.08601 -0.13493 -0.03835
Pb1 0.00030 0.00090 -0.00188
Pb2 0.00091 -0.00025 0.00094
Pb3 -0.00001 0.00013 -0.00015
Pb4 -0.00113 0.00000 0.00028
Pb5 -0.00084 -0.00076 0.00168
Pb6 -0.00023 -0.00047 0.00261
Pb7 0.01040 0.00915 -0.00043
Pb8 0.00267 0.00166 -0.00023
Pb9 0.02041 -0.05242 0.01216
Pb10 -0.00245 -0.00013 -0.00007
Pb11 0.00353 -0.00877 -0.00402
Pb12 0.00041 0.00015 -0.00112

O16 moved by 0.00163 0.00111 0.01487
O1 -0.00053 -0.00164 0.00062
O2 -0.00117 0.00115 0.00246
O3 0.00167 -0.00063 0.00240
O4 -0.00089 0.00046 0.00068
O5 0.00047 0.00015 0.00264
O6 0.00047 0.00150 0.00088
O7 0.00019 -0.00030 0.00064
O8 0.00003 0.00219 0.00206
O9 0.00079 -0.00035 0.00274
O10 -0.00087 -0.00065 -0.00033
O11 0.00057 -0.00006 0.00255
O12 -0.00098 -0.00002 -0.00103
O13 -0.00069 -0.00301 -0.00048
O14 -0.00107 0.01724 -0.00057
O15 0.00178 0.00033 0.00299
O16 -0.05754 -0.05451 -0.08938
O17 -0.00095 -0.00158 0.00336
O18 0.00239 0.00177 -0.01124
O19 -0.00034 -0.00609 0.00409
O20 -0.00074 0.00070 0.00070
O21 0.00212 0.00835 -0.01230
O22 -0.00196 0.00076 0.00161
O23 -0.00288 -0.00405 -0.00417
O24 0.00096 0.00182 0.00139
K1 0.00006 0.00086 -0.00107
K2 0.00010 -0.00010 -0.00131
K3 0.00005 -0.00074 -0.00124
K4 0.00003 -0.00050 -0.00114
K5 0.00355 0.00129 0.00688
K6 -0.00312 0.00119 0.00653
K7 -0.00061 0.00145 -0.00064
K8 0.00027 0.00058 -0.00068
Ag1 -0.00001 0.00025 -0.00022
Ag2 -0.00009 0.00009 -0.00037
Ag3 0.00106 -0.00024 -0.00021
Ag4 0.00105 -0.00159 0.00235
Au1 0.00072 -0.00080 -0.00017
Au2 0.00134 -0.00018 -0.00023
Au3 -0.00063 0.00062 -0.00052
Au4 0.05048 0.05971 0.04503
Pb1 0.00057 0.00035 -0.00356
Pb2 0.00118 -0.00079 -0.00060
Pb3 -0.00059 -0.00068 -0.00312
Pb4 -0.00087 -0.00043 -0.00221
Pb5 -0.00058 -0.00136 -0.00002
Pb6 0.00026 0.00071 -0.00011
Pb7 -0.00399 -0.00070 0.00758
Pb8 0.00240 0.00198 -0.00087
Pb9 0.01685 -0.02671 0.02651
Pb10 -0.00214 -0.00085 -0.00174
Pb11 -0.00783 0.00406 0.01684
Pb12 -0.00036 -0.00102 -0.00406

O16 moved by -0.00163 -0.00111 -0.01487
O1 0.00011 -0.00253 -0.00241
O2 -0.00049 0.00031 -0.00065
O3 0.00213 -0.00122 -0.00022
O4 -0.00045 0.00017 -0.00175
O5 0.00008 -0.00122 -0.00046
O6 0.00023 0.00048 -0.00208
O7 0.00082 -0.00121 -0.00245
O8 0.00093 0.00157 -0.00156
O9 0.00120 -0.00062 0.00040
O10 -0.00091 -0.00089 -0.00149
O11 0.00035 -0.00107 -0.00034
O12 -0.00138 0.00044 -0.00284
O13 -0.00074 0.00205 -0.00049
O14 0.00053 -0.01594 0.00148
O15 0.00158 -0.00007 -0.00370
O16 0.06006 0.05050 0.08538
O17 -0.00061 0.00016 -0.00354
O18 -0.00277 -0.00108 0.00920
O19 -0.00087 0.00397 -0.00591
O20 0.00024 -0.00065 -0.00149
O21 -0.00269 -0.00403 0.01534
O22 -0.00163 0.00074 -0.00013
O23 0.00402 0.00363 0.00743
O24 0.00093 0.00039 -0.00089
K1 0.00015 0.00056 0.00122
K2 0.00003 -0.00035 0.00095
K3 0.00016 -0.00104 0.00088
K4 -0.00007 -0.00072 0.00098
K5 -0.00282 -0.00188 -0.00541
K6 0.00230 -0.00128 -0.00480
K7 0.00021 0.00035 -0.00030
K8 -0.00029 -0.00033 -0.00054
Ag1 0.00007 -0.00015 0.00032
Ag2 0.00005 -0.00016 0.00030
Ag3 -0.00030 -0.00062 -0.00142
Ag4 -0.00179 0.00200 -0.00047
Au1 -0.00124 0.00089 0.00050
Au2 -0.00068 0.00154 0.00051
Au3 0.00038 0.00209 -0.00082
Au4 -0.05151 -0.05960 -0.04427
Pb1 0.00011 0.00131 -0.00064
Pb2 0.00073 0.00014 0.00214
Pb3 0.00042 0.00073 0.00204
Pb4 -0.00118 0.00034 0.00229
Pb5 -0.00104 -0.00032 0.00294
Pb6 -0.00069 -0.00154 0.00528
Pb7 0.00398 -0.00182 -0.00718
Pb8 0.00251 -0.00029 0.00065
Pb9 -0.01711 0.02625 -0.02716
Pb10 -0.00232 0.00096 0.00124
Pb11 0.00858 -0.00183 -0.01677
Pb12 0.00069 0.00091 0.00068

O17 moved by 0.01500 0.00003 -0.00002
O1 -0.00023 -0.00206 -0.00079
O2 -0.00086 0.00079 0.00103
O3 0.00189 -0.00091 0.00117
O4 -0.00092 0.00019 -0.00046
O5 0.00028 -0.00050 0.00119
O6 0.00045 0.00112 -0.00044
O7 0.00252 -0.00166 -0.00025
O8 -0.00058 -0.00010 -0.00867
O9 0.00102 -0.00036 0.00168
O10 -0.00245 0.00727 -0.00469
O11 0.00056 -0.00051 0.00138
O12 0.01865 -0.00780 0.01139
O13 0.01821 0.00102 0.00082
O14 -0.00216 0.00097 -0.00010
O15 0.01985 -0.00209 0.00045
O16 0.00008 -0.00262 -0.00098
O17 -0.13277 0.00046 -0.00026
O18 0.00172 0.00044 -0.00079
O19 -0.00053 -0.00112 -0.00087
O20 -0.00027 0.00005 -0.00026
O21 -0.00027 0.00240 0.00151
O22 -0.00181 0.00075 0.00082
O23 0.00080 -0.00002 0.00179
O24 0.00095 0.00114 0.00035
K1 0.00011 0.00073 -0.00001
K2 0.00007 -0.00020 -0.00025
K3 0.00128 -0.00134 -0.00076
K4 -0.00087 -0.00083 0.00051
K5 0.00531 0.00289 -0.00425
K6 0.00771 -0.00475 0.00896
K7 -0.00020 0.00090 -0.00054
K8 -0.00002 0.00012 -0.00068
Ag1 0.00002 0.00006 0.00003
Ag2 -0.00002 -0.00003 0.00002
Ag3 0.00195 -0.00110 -0.00148
Ag4 -0.00034 0.00019 0.00090
Au1 -0.00018 -0.00001 0.00014
Au2 -0.00087 0.00226 0.00034
Au3 0.00137 0.00048 -0.00201
Au4 -0.00001 0.00076 0.00004
Pb1 0.00036 0.00071 -0.00220
Pb2 0.00097 -0.00035 0.00067
Pb3 -0.00013 -0.00002 -0.00078
Pb4 0.01246 0.00443 0.00734
Pb5 -0.00072 -0.00095 0.00076
Pb6 0.03562 0.00752 -0.01107
Pb7 -0.00031 -0.00170 0.00053
Pb8 0.01431 -0.00748 0.00181
Pb9 -0.00001 -0.00011 -0.00104
Pb10 -0.00221 0.00002 -0.00035
Pb11 0.00012 0.00105 0.00019
Pb12 0.00013 -0.00010 -0.00187

O17 moved by -0.01500 -0.00003 0.00002
O1 -0.00018 -0.00211 -0.00102
O2 -0.00079 0.00066 0.00075
O3 0.00192 -0.00094 0.00100
O4 -0.00041 0.00044 -0.00064
O5 0.00027 -0.00057 0.00097
O6 0.00026 0.00085 -0.00079
O7 -0.00151 0.00013 -0.00159
O8 0.00163 0.00389 0.00938
O9 0.00097 -0.00061 0.00145
O10 0.00078 -0.00896 0.00299
O11 0.00035 -0.00063 0.00082
O12 -0.02068 0.00808 -0.01492
O13 -0.01982 -0.00222 -0.00203
O14 0.00165 0.00017 0.00111
O15 -0.01669 0.00273 -0.00112
O16 0.00167 -0.00241 -0.00083
O17 0.13561 -0.00026 -0.00268
O18 -0.00219 0.00024 -0.00123
O19 -0.00052 -0.00109 -0.00091
O20 -0.00024 0.00001 -0.00054
O21 -0.00018 0.00209 0.00148
O22 -0.00178 0.00074 0.00065
O23 0.00042 -0.00030 0.00143
O24 0.00093 0.00107 0.00013
K1 0.00011 0.00070 0.00018
K2 0.00007 -0.00025 -0.00009
K3 -0.00106 -0.00044 0.00041
K4 0.00084 -0.00039 -0.00068
K5 -0.00481 -0.00343 0.00482
K6 -0.00831 0.00478 -0.00811
K7 -0.00021 0.00089 -0.00037
K8 -0.00001 0.00013 -0.00050
Ag1 0.00004 0.00004 0.00007
Ag2 -0.00002 -0.00004 -0.00009
Ag3 -0.00121 0.00025 -0.00013
Ag4 -0.00040 0.00023 0.00102
Au1 -0.00035 0.00011 0.00020
Au2 0.00152 -0.00090 -0.00011
Au3 -0.00169 0.00221 0.00063
Au4 -0.00004 0.00060 0.00008
Pb1 0.00031 0.00095 -0.00198
Pb2 0.00094 -0.00028 0.00089
Pb3 -0.00004 0.00009 -0.00025
Pb4 -0.01419 -0.00418 -0.00671
Pb5 -0.00090 -0.00072 0.00218
Pb6 -0.04123 -0.00979 0.01877
Pb7 0.00030 -0.00087 -0.00022
Pb8 -0.00900 0.00842 -0.00207
Pb9 -0.00023 -0.00032 -0.00008
Pb10 -0.00226 0.00009 -0.00013
Pb11 0.00019 0.00113 -0.00011
Pb12 0.00020 -0.00001 -0.00149

O17 moved by 0.00122 0.01495 0.00000
O1 -0.00037 -0.00190 -0.00015
O2 -0.00097 0.00102 0.00157
O3 0.00181 -0.00086 0.00167
O4 -0.00110 0.00035 0.00018
O5 0.00033 -0.00031 0.00183
O6 0.00051 0.00186 0.00051
O7 0.00217 0.00015 0.00059
O8 -0.00238 -0.00278 -0.00249
O9 0.00093 -0.00010 0.00130
O10 0.00652 0.01006 -0.00642
O11 0.00059 0.00041 0.00095
O12 -0.00725 -0.00779 -0.01143
O13 0.00205 -0.00439 0.00138
O14 -0.00016 0.00317 0.00176
O15 0.00114 0.00552 0.00080
O16 0.00073 -0.00250 -0.00177
O17 -0.01211 -0.10036 0.01048
O18 -0.00001 0.00265 -0.00232
O19 -0.00051 -0.00099 -0.00033
O20 -0.00035 0.00013 0.00043
O21 -0.00055 0.00238 0.00225
O22 -0.00189 0.00080 0.00134
O23 0.00070 0.00085 0.00285
O24 0.00098 0.00132 0.00100
K1 0.00010 0.00080 -0.00053
K2 0.00007 -0.00014 -0.00076
K3 0.00045 -0.00153 0.00190
K4 -0.00036 -0.00106 0.00160
K5 0.00316 0.00180 -0.00256
K6 -0.00425 0.00304 -0.00420
K7 -0.00022 0.00099 -0.00110
K8 0.00000 0.00020 -0.00123
Ag1 -0.00001 0.00009 -0.00008
Ag2 0.00005 0.00022 -0.00010
Ag3 0.00173 -0.00127 -0.00159
Ag4 -0.00010 -0.00001 0.00058
Au1 0.00022 -0.00034 0.00000
Au2 0.00196 0.00131 0.00133
Au3 -0.00963 0.00023 -0.00452
Au4 0.00022 0.00112 0.00020
Pb1 0.00048 0.00044 -0.00247
Pb2 0.00107 -0.00055 0.00005
Pb3 -0.00078 -0.00112 -0.00171
Pb4 0.00209 0.02113 0.01606
Pb5 -0.00063 -0.00206 -0.00005
Pb6 0.02052 0.02264 -0.00086
Pb7 0.00007 -0.00293 -0.00184
Pb8 -0.00411 0.04968 0.00126
Pb9 -0.00110 -0.00178 -0.00147
Pb10 -0.00208 -0.00016 -0.00095
Pb11 0.00034 0.00087 -0.00001
Pb12 -0.00008 -0.00034 -0.00295

O17 moved by -0.00122 -0.01495 0.00000
O1 -0.00004 -0.00227 -0.00166
O2 -0.00069 0.00044 0.00022
O3 0.00200 -0.00099 0.00050
O4 -0.00023 0.00028 -0.00127
O5 0.00022 -0.00077 0.00034
O6 0.00020 0.00012 -0.00173
O7 -0.00113 -0.00168 -0.00241
O8 0.00339 0.00650 0.00286
O9 0.00106 -0.00087 0.00183
O10 -0.00844 -0.01185 0.00476
O11 0.00032 -0.00154 0.00125
O12 0.00481 0.00829 0.00748
O13 -0.00346 0.00359 -0.00235
O14 -0.00037 -0.00203 -0.00078
O15 0.00228 -0.00539 -0.00154
O16 0.00102 -0.00253 -0.00003
O17 0.00857 0.10229 -0.01182
O18 -0.00046 -0.00198 0.00033
O19 -0.00053 -0.00122 -0.00144
O20 -0.00016 -0.00007 -0.00123
O21 0.00009 0.00211 0.00074
O22 -0.00170 0.00069 0.00013
O23 0.00052 -0.00116 0.00037
O24 0.00091 0.00090 -0.00052
K1 0.00012 0.00063 0.00070
K2 0.00007 -0.00031 0.00041
K3 -0.00023 -0.00026 -0.00226
K4 0.00030 -0.00017 -0.00176
K5 -0.00275 -0.00245 0.00330
K6 0.00376 -0.00326 0.00534
K7 -0.00019 0.00081 0.00018
K8 -0.00002 0.00005 0.00004
Ag1 0.00007 0.00001 0.00018
Ag2 -0.00009 -0.00029 0.00003
Ag3 -0.00097 0.00035 -0.00008
Ag4 -0.00064 0.00042 0.00134
Au1 -0.00075 0.00044 0.00033
Au2 -0.00134 0.00011 -0.00106
Au3 0.00935 0.00250 0.00317
Au4 -0.00028 0.00023 -0.00008
Pb1 0.00019 0.00122 -0.00171
Pb2 0.00084 -0.00009 0.00151
Pb3 0.00061 0.00118 0.00066
Pb4 -0.00349 -0.02061 -0.01485
Pb5 -0.00099 0.00039 0.00296
Pb6 -0.02150 -0.02340 0.00627
Pb7 -0.00009 0.00035 0.00217
Pb8 0.01100 -0.05185 -0.00133
Pb9 0.00086 0.00136 0.00035
Pb10 -0.00239 0.00027 0.00046
Pb11 -0.00004 0.00131 0.00008
Pb12 0.00041 0.00023 -0.00042

O17 moved by 0.00163 0.00111 0.01487
O1 -0.00075 -0.00143 0.00156
O2 -0.00135 0.00146 0.00330
O3 0.00156 -0.00071 0.00295
O4 -0.00127 0.00046 0.00139
O5 0.00048 0.00028 0.00350
O6 0.00063 0.00229 0.00206
O7 0.00080 0.00124 0.00193
O8 -0.00612 0.00543 0.00700
O9 0.00070 0.00006 0.00280
O10 -0.00146 -0.00640 -0.00707
O11 0.00072 0.00075 0.00275
O12 0.01392 -0.01203 -0.00315
O13 0.00471 0.00405 -0.00742
O14 -0.00058 -0.00156 0.00129
O15 0.00325 -0.00078 -0.01036
O16 0.00092 -0.00256 0.00246
O17 -0.01481 0.00133 -0.11976
O18 0.00023 -0.00077 0.00436
O19 -0.00092 -0.00082 0.00210
O20 -0.00052 0.00044 0.00229
O21 -0.00026 0.00240 0.00270
O22 -0.00210 0.00094 0.00264
O23 0.00088 -0.00026 0.00339
O24 0.00106 0.00186 0.00263
K1 0.00005 0.00096 -0.00177
K2 0.00011 0.00001 -0.00198
K3 0.00010 -0.00092 -0.00003
K4 0.00011 -0.00049 0.00079
K5 -0.00378 -0.00199 0.00686
K6 0.00866 -0.00559 0.01330
K7 -0.00032 0.00119 -0.00230
K8 0.00008 0.00033 -0.00246
Ag1 -0.00010 0.00021 -0.00036
Ag2 -0.00005 0.00029 -0.00044
Ag3 -0.00003 -0.00060 0.00010
Ag4 0.00061 -0.00068 -0.00032
Au1 0.00130 -0.00128 -0.00036
Au2 0.00396 -0.00196 0.00184
Au3 -0.00071 0.00317 -0.00064
Au4 -0.00068 -0.00014 0.00019
Pb1 0.00074 -0.00007 -0.00419
Pb2 0.00133 -0.00109 -0.00158
Pb3 -0.00131 -0.00170 -0.00473
Pb4 0.00870 0.02257 0.05109
Pb5 -0.00023 -0.00232 -0.00130
Pb6 -0.02169 -0.00271 0.04115
Pb7 0.00003 -0.00065 -0.00122
Pb8 0.00509 -0.00153 0.01926
Pb9 0.00025 0.00070 -0.00490
Pb10 -0.00173 -0.00073 -0.00256
Pb11 0.00044 0.00039 -0.00306
Pb12 -0.00066 -0.00108 -0.00575

O17 moved by -0.00163 -0.00111 -0.01487
O1 0.00033 -0.00274 -0.00336
O2 -0.00031 0.00000 -0.00150
O3 0.00225 -0.00114 -0.00077
O4 -0.00006 0.00017 -0.00248
O5 0.00007 -0.00136 -0.00133
O6 0.00008 -0.00031 -0.00327
O7 0.00023 -0.00273 -0.00373
O8 0.00689 -0.00159 -0.00620
O9 0.00129 -0.00102 0.00032
O10 -0.00032 0.00485 0.00519
O11 0.00020 -0.00187 -0.00056
O12 -0.01599 0.01238 -0.00066
O13 -0.00619 -0.00500 0.00654
O14 0.00007 0.00272 -0.00027
O15 0.00017 0.00103 0.00956
O16 0.00083 -0.00246 -0.00428
O17 0.01222 -0.00570 0.11744
O18 -0.00071 0.00146 -0.00640
O19 -0.00012 -0.00139 -0.00387
O20 0.00001 -0.00038 -0.00308
O21 -0.00020 0.00209 0.00030
O22 -0.00150 0.00055 -0.00118
O23 0.00035 -0.00004 -0.00015
O24 0.00082 0.00035 -0.00214
K1 0.00017 0.00046 0.00193
K2 0.00003 -0.00046 0.00163
K3 0.00013 -0.00088 -0.00031
K4 -0.00016 -0.00074 -0.00092
K5 0.00437 0.00147 -0.00626
K6 -0.00969 0.00589 -0.01272
K7 -0.00009 0.00061 0.00138
K8 -0.00010 -0.00008 0.00127
Ag1 0.00016 -0.00011 0.00046
Ag2 0.00001 -0.00036 0.00037
Ag3 0.00085 -0.00027 -0.00175
Ag4 -0.00135 0.00110 0.00224
Au1 -0.00183 0.00138 0.00070
Au2 -0.00332 0.00331 -0.00155
Au3 0.00041 -0.00042 -0.00074
Au4 0.00063 0.00150 -0.00007
Pb1 -0.00007 0.00172 0.00001
Pb2 0.00058 0.00045 0.00314
Pb3 0.00114 0.00174 0.00367
Pb4 -0.00907 -0.02060 -0.04804
Pb5 -0.00139 0.00063 0.00422
Pb6 0.02085 0.00178 -0.03606
Pb7 -0.00005 -0.00194 0.00153
Pb8 -0.00023 0.00349 -0.01959
Pb9 -0.00050 -0.00115 0.00378
Pb10 -0.00274 0.00085 0.00207
Pb11 -0.00014 0.00179 0.00313
Pb12 0.00099 0.00096 0.00238

O18 moved by 0.01500 0.00003 -0.00002
O1 -0.00026 -0.00202 -0.00074
O2 -0.00086 0.00077 0.00104
O3 0.00174 -0.00117 0.00124
O4 -0.00068 0.00033 -0.00043
O5 0.00021 -0.00054 0.00128
O6 0.00036 0.00103 -0.00046
O7 0.00049 -0.00073 -0.00077
O8 0.00046 0.00190 0.00030
O9 0.00097 -0.00048 0.00168
O10 -0.00094 -0.00060 -0.00089
O11 0.00047 -0.00052 0.00124
O12 -0.00098 0.00037 -0.00173
O13 -0.00263 -0.00006 -0.00107
O14 0.01900 0.00240 0.00216
O15 0.00087 0.00002 -0.00043
O16 0.01879 -0.00564 -0.00006
O17 0.00118 -0.00063 0.00015
O18 -0.13539 0.00039 0.00039
O19 -0.00230 -0.00396 -0.01206
O20 0.00095 0.00020 0.00108
O21 -0.00206 0.01009 -0.00238
O22 -0.00180 0.00108 0.00088
O23 0.02015 -0.00749 0.01440
O24 0.00113 0.00118 0.00049
K1 0.00010 0.00073 -0.00004
K2 0.00007 -0.00020 -0.00029
K3 0.00011 -0.00089 -0.00028
K4 -0.00002 -0.00061 -0.00019
K5 0.00544 0.00299 -0.00430
K6 0.00815 -0.00507 0.00971
K7 0.00103 0.00041 -0.00091
K8 -0.00093 -0.00017 0.00011
Ag1 0.00001 0.00009 0.00006
Ag2 -0.00003 -0.00002 -0.00007
Ag3 0.00198 -0.00118 -0.00155
Ag4 -0.00187 0.00130 0.00139
Au1 -0.00016 -0.00003 0.00013
Au2 0.00040 0.00063 0.00011
Au3 -0.00011 0.00144 -0.00069
Au4 0.00169 0.00010 -0.00133
Pb1 0.00036 0.00079 -0.00223
Pb2 0.00100 -0.00046 0.00062
Pb3 -0.00013 -0.00004 -0.00077
Pb4 -0.00106 -0.00010 0.00018
Pb5 -0.00079 -0.00089 0.00132
Pb6 -0.00011 -0.00032 0.00206
Pb7 0.01146 -0.00906 0.00213
Pb8 0.00215 0.00040 0.00025
Pb9 0.03824 0.00811 -0.01564
Pb10 -0.00194 0.00018 -0.00095
Pb11 0.01617 0.00618 0.00811
Pb12 -0.00009 -0.00024 -0.00231

O18 moved by -0.01500 -0.00003 0.00002
O1 -0.00016 -0.00215 -0.00105
O2 -0.00080 0.00069 0.00076
O3 0.00206 -0.00067 0.00094
O4 -0.00065 0.00030 -0.00065
O5 0.00035 -0.00053 0.00091
O6 0.00034 0.00095 -0.00074
O7 0.00052 -0.00079 -0.00105
O8 0.00050 0.00187 0.00020
O9 0.00102 -0.00049 0.00147
O10 -0.00085 -0.00093 -0.00093
O11 0.00044 -0.00061 0.00097
O12 -0.00137 0.00007 -0.00213
O13 0.00120 -0.00085 0.00010
O14 -0.01934 -0.00097 -0.00092
O15 0.00249 0.00023 -0.00033
O16 -0.01684 0.00025 -0.00184
O17 -0.00274 -0.00077 -0.00035
O18 0.13069 -0.00123 0.00023
O19 0.00114 0.00172 0.01009
O20 -0.00145 -0.00012 -0.00185
O21 0.00150 -0.00546 0.00524
O22 -0.00180 0.00042 0.00059
O23 -0.01924 0.00732 -0.01150
O24 0.00076 0.00104 0.00000
K1 0.00012 0.00069 0.00019
K2 0.00007 -0.00025 -0.00007
K3 0.00010 -0.00090 -0.00008
K4 -0.00002 -0.00061 0.00002
K5 -0.00535 -0.00385 0.00552
K6 -0.00841 0.00468 -0.00807
K7 -0.00143 0.00139 -0.00002
K8 0.00089 0.00042 -0.00129
Ag1 0.00005 0.00002 0.00004
Ag2 -0.00001 -0.00005 -0.00001
Ag3 -0.00118 0.00023 -0.00012
Ag4 0.00112 -0.00088 0.00055
Au1 -0.00036 0.00012 0.00021
Au2 0.00026 0.00074 0.00017
Au3 -0.00013 0.00127 -0.00065
Au4 -0.00166 0.00128 0.00149
Pb1 0.00032 0.00087 -0.00196
Pb2 0.00091 -0.00019 0.00093
Pb3 -0.00004 0.00008 -0.00030
Pb4 -0.00098 0.00000 -0.00008
Pb5 -0.00083 -0.00079 0.00159
Pb6 -0.00032 -0.00054 0.00312
Pb7 -0.01188 0.00720 -0.00178
Pb8 0.00275 0.00125 -0.00046
Pb9 -0.03351 -0.00720 0.01207
Pb10 -0.00253 -0.00008 0.00045
Pb11 -0.01611 -0.00434 -0.00856
Pb12 0.00040 0.00012 -0.00108

O18 moved by 0.00122 0.01495 0.00000
O1 -0.00036 -0.00179 -0.00020
O2 -0.00100 0.00092 0.00168
O3 0.00153 -0.00098 0.00185
O4 -0.00077 0.00039 0.00008
O5 0.00028 0.00019 0.00223
O6 0.00041 0.00122 0.00015
O7 0.00036 -0.00058 -0.00014
O8 0.00041 0.00210 0.00079
O9 0.00089 -0.00043 0.00218
O10 -0.00123 -0.00060 -0.00016
O11 0.00051 -0.00033 0.00186
O12 -0.00107 0.00125 -0.00068
O13 -0.00063 0.00218 0.00080
O14 0.00250 -0.00343 0.00250
O15 0.00154 0.00016 -0.00120
O16 -0.00019 0.00305 0.00044
O17 -0.00053 0.00162 -0.00139
O18 -0.00901 -0.10244 0.00949
O19 -0.00406 -0.00625 -0.00406
O20 0.00115 0.00175 0.00200
O21 0.00723 0.01279 -0.00421
O22 -0.00188 0.00132 0.00053
O23 -0.00511 -0.00856 -0.00823
O24 0.00110 0.00210 0.00004
K1 0.00009 0.00080 -0.00055
K2 0.00007 -0.00013 -0.00078
K3 0.00010 -0.00082 -0.00080
K4 -0.00002 -0.00054 -0.00069
K5 0.00336 0.00193 -0.00274
K6 -0.00433 0.00312 -0.00428
K7 0.00017 0.00031 0.00169
K8 -0.00037 -0.00029 0.00114
Ag1 0.00006 0.00032 -0.00001
Ag2 -0.00006 0.00002 -0.00021
Ag3 0.00177 -0.00129 -0.00165
Ag4 0.00003 0.00030 0.00151
Au1 0.00023 -0.00036 -0.00001
Au2 0.00078 0.00033 -0.00003
Au3 0.00014 0.00180 -0.00055
Au4 -0.00927 -0.00034 -0.00395
Pb1 0.00045 0.00060 -0.00284
Pb2 0.00114 -0.00071 0.00035
Pb3 -0.00032 -0.00029 -0.00184
Pb4 -0.00087 -0.00029 -0.00003
Pb5 -0.00070 -0.00108 0.00072
Pb6 -0.00120 -0.00203 0.00162
Pb7 -0.00875 0.05129 0.00129
Pb8 0.00252 -0.00085 -0.00215
Pb9 0.02004 0.02222 -0.00365
Pb10 -0.00176 -0.00096 -0.00163
Pb11 0.00540 0.02257 0.01690
Pb12 -0.00076 -0.00126 -0.00316

O18 moved by -0.00122 -0.01495 0.00000
O1 -0.00006 -0.00238 -0.00159
O2 -0.00066 0.00054 0.00012
O3 0.00229 -0.00086 0.00033
O4 -0.00057 0.00024 -0.00117
O5 0.00027 -0.00127 -0.00005
O6 0.00030 0.00076 -0.00136
O7 0.00066 -0.00094 -0.00168
O8 0.00056 0.00167 -0.00030
O9 0.00110 -0.00054 0.00095
O10 -0.00056 -0.00094 -0.00166
O11 0.00040 -0.00080 0.00034
O12 -0.00129 -0.00081 -0.00318
O13 -0.00078 -0.00309 -0.00173
O14 -0.00302 0.00445 -0.00150
O15 0.00182 0.00010 0.00043
O16 0.00187 -0.00794 -0.00226
O17 -0.00104 -0.00301 0.00117
O18 0.01060 0.09982 -0.01026
O19 0.00296 0.00409 0.00246
O20 -0.00167 -0.00169 -0.00281
O21 -0.00756 -0.00807 0.00705
O22 -0.00172 0.00017 0.00094
O23 0.00640 0.00817 0.01156
O24 0.00079 0.00012 0.00045
K1 0.00013 0.00063 0.00071
K2 0.00006 -0.00032 0.00043
K3 0.00012 -0.00097 0.00044
K4 -0.00003 -0.00068 0.00053
K5 -0.00318 -0.00268 0.00378
K6 0.00395 -0.00325 0.00561
K7 -0.00059 0.00150 -0.00261
K8 0.00036 0.00055 -0.00232
Ag1 0.00000 -0.00022 0.00012
Ag2 0.00002 -0.00009 0.00013
Ag3 -0.00099 0.00041 0.00003
Ag4 -0.00073 0.00008 0.00043
Au1 -0.00076 0.00045 0.00034
Au2 -0.00013 0.00104 0.00032
Au3 -0.00038 0.00092 -0.00079
Au4 0.00926 0.00168 0.00408
Pb1 0.00022 0.00106 -0.00135
Pb2 0.00077 0.00007 0.00121
Pb3 0.00015 0.00034 0.00078
Pb4 -0.00118 0.00020 0.00015
Pb5 -0.00092 -0.00060 0.00220
Pb6 0.00075 0.00116 0.00357
Pb7 0.00675 -0.05004 -0.00115
Pb8 0.00239 0.00250 0.00193
Pb9 -0.01975 -0.02274 0.00232
Pb10 -0.00272 0.00107 0.00114
Pb11 -0.00577 -0.02105 -0.01803
Pb12 0.00109 0.00114 -0.00022

O18 moved by 0.00163 0.00111 0.01487
O1 -0.00074 -0.00135 0.00153
O2 -0.00137 0.00140 0.00341
O3 0.00135 -0.00071 0.00303
O4 -0.00101 0.00055 0.00143
O5 0.00054 0.00075 0.00380
O6 0.00054 0.00179 0.00180
O7 0.00000 -0.00004 0.00159
O8 -0.00016 0.00244 0.00304
O9 0.00066 -0.00028 0.00347
O10 -0.00096 -0.00062 0.00026
O11 0.00063 0.00024 0.00345
O12 -0.00085 0.00015 -0.00021
O13 -0.00103 -0.00266 0.00029
O14 0.00514 0.00512 -0.00654
O15 0.00169 0.00003 0.00306
O16 0.00196 -0.00336 -0.01077
O17 -0.00033 -0.00186 0.00530
O18 -0.01419 0.00432 -0.12438
O19 -0.00780 0.00221 0.00765
O20 0.00075 0.00163 0.00267
O21 -0.00059 -0.00315 -0.00449
O22 -0.00211 0.00122 0.00203
O23 0.01495 -0.01247 0.00025
O24 0.00116 0.00240 0.00191
K1 0.00004 0.00097 -0.00180
K2 0.00011 0.00000 -0.00202
K3 0.00002 -0.00066 -0.00192
K4 0.00005 -0.00043 -0.00183
K5 -0.00438 -0.00233 0.00741
K6 0.00971 -0.00625 0.01441
K7 -0.00026 0.00105 -0.00036
K8 0.00016 0.00040 0.00021
Ag1 -0.00004 0.00035 -0.00025
Ag2 -0.00013 0.00017 -0.00057
Ag3 -0.00010 -0.00063 0.00006
Ag4 0.00154 -0.00196 0.00150
Au1 0.00133 -0.00131 -0.00037
Au2 0.00192 -0.00069 -0.00046
Au3 -0.00074 0.00061 -0.00057
Au4 -0.00046 0.00275 -0.00011
Pb1 0.00071 0.00006 -0.00447
Pb2 0.00139 -0.00120 -0.00137
Pb3 -0.00089 -0.00110 -0.00471
Pb4 -0.00085 -0.00074 -0.00315
Pb5 -0.00044 -0.00167 -0.00093
Pb6 0.00021 0.00047 -0.00186
Pb7 0.00300 -0.00457 0.01968
Pb8 0.00249 0.00148 -0.00146
Pb9 -0.02076 -0.00211 0.03825
Pb10 -0.00154 -0.00146 -0.00284
Pb11 0.01079 0.02274 0.05175
Pb12 -0.00112 -0.00170 -0.00580

O18 moved by -0.00163 -0.00111 -0.01487
O1 0.00033 -0.00282 -0.00333
O2 -0.00029 0.00006 -0.00161
O3 0.00246 -0.00114 -0.00086
O4 -0.00032 0.00008 -0.00251
O5 0.00002 -0.00183 -0.00163
O6 0.00017 0.00018 -0.00301
O7 0.00101 -0.00148 -0.00341
O8 0.00112 0.00132 -0.00255
O9 0.00133 -0.00069 -0.00034
O10 -0.00083 -0.00092 -0.00209
O11 0.00028 -0.00137 -0.00125
O12 -0.00151 0.00027 -0.00367
O13 -0.00040 0.00173 -0.00127
O14 -0.00560 -0.00395 0.00744
O15 0.00167 0.00022 -0.00380
O16 -0.00028 -0.00166 0.00900
O17 -0.00122 0.00045 -0.00548
O18 0.01476 -0.00048 0.12483
O19 0.00697 -0.00450 -0.00977
O20 -0.00128 -0.00159 -0.00348
O21 0.00013 0.00765 0.00754
O22 -0.00148 0.00027 -0.00055
O23 -0.01401 0.01224 0.00292
O24 0.00073 -0.00019 -0.00141
K1 0.00017 0.00046 0.00197
K2 0.00002 -0.00045 0.00167
K3 0.00019 -0.00113 0.00157
K4 -0.00010 -0.00079 0.00167
K5 0.00438 0.00145 -0.00623
K6 -0.00952 0.00558 -0.01250
K7 -0.00016 0.00075 -0.00058
K8 -0.00018 -0.00014 -0.00142
Ag1 0.00010 -0.00025 0.00036
Ag2 0.00009 -0.00024 0.00050
Ag3 0.00083 -0.00028 -0.00170
Ag4 -0.00226 0.00240 0.00041
Au1 -0.00186 0.00141 0.00071
Au2 -0.00127 0.00206 0.00074
Au3 0.00049 0.00210 -0.00077
Au4 0.00046 -0.00143 0.00027
Pb1 -0.00004 0.00160 0.00028
Pb2 0.00052 0.00056 0.00293
Pb3 0.00072 0.00115 0.00365
Pb4 -0.00120 0.00065 0.00325
Pb5 -0.00118 -0.00001 0.00386
Pb6 -0.00064 -0.00130 0.00705
Pb7 -0.00298 0.00169 -0.01923
Pb8 0.00240 0.00018 0.00127
Pb9 0.02095 0.00176 -0.03930
Pb10 -0.00294 0.00158 0.00236
Pb11 -0.01225 -0.02280 -0.05492
Pb12 0.00145 0.00159 0.00243

O19 moved by 0.01500 0.00003 -0.00002
O1 -0.00010 -0.00204 -0.00098
O2 -0.00076 0.00064 0.00061
O3 0.00081 -0.00152 0.00061
O4 -0.00062 0.00030 -0.00076
O5 0.00135 0.00062 0.00164
O6 0.00033 0.00089 -0.00086
O7 0.00056 -0.00084 -0.00120
O8 0.00055 0.00181 -0.00006
O9 0.00102 -0.00053 0.00134
O10 -0.00086 -0.00079 -0.00106
O11 0.00044 -0.00065 0.00082
O12 -0.00124 0.00013 -0.00219
O13 -0.00072 -0.00027 -0.00055
O14 -0.00048 -0.00093 -0.00158
O15 0.00170 0.00013 -0.00070
O16 0.02225 -0.00882 -0.00249
O17 -0.00078 -0.00069 -0.00052
O18 -0.00187 -0.00303 -0.00798
O19 -0.12108 0.03533 0.01278
O20 -0.00516 -0.00056 -0.00126
O21 -0.00701 0.00395 0.00135
O22 -0.00052 0.00058 0.00042
O23 0.01979 0.00104 0.00501
O24 -0.00094 0.00122 0.00012
K1 0.00017 0.00072 0.00021
K2 0.00001 -0.00016 0.00005
K3 0.00012 -0.00092 0.00003
K4 -0.00003 -0.00063 0.00013
K5 -0.00009 -0.00053 0.00117
K6 0.00010 -0.00042 0.00077
K7 0.00281 -0.00233 -0.00051
K8 0.00372 0.00315 -0.00157
Ag1 0.00021 0.00012 -0.00026
Ag2 -0.00001 -0.00007 0.00003
Ag3 -0.00012 0.00003 -0.00061
Ag4 0.06601 -0.05292 -0.03937
Au1 -0.00039 0.00022 0.00021
Au2 0.00014 0.00084 0.00021
Au3 -0.00007 0.00142 -0.00069
Au4 -0.00064 0.00008 0.00051
Pb1 0.00029 0.00092 -0.00183
Pb2 0.00088 -0.00043 0.00074
Pb3 0.00002 0.00017 -0.00005
Pb4 -0.00106 0.00003 0.00038
Pb5 -0.00085 -0.00075 0.00173
Pb6 -0.00020 -0.00045 0.00305
Pb7 -0.00089 -0.00079 -0.00154
Pb8 0.00245 0.00091 0.00010
Pb9 0.02654 0.01180 0.03017
Pb10 -0.00239 -0.00139 -0.00086
Pb11 -0.00402 0.01547 0.00490
Pb12 0.00063 -0.00005 0.00037

O19 moved by -0.01500 -0.00003 0.00002
O1 -0.00031 -0.00213 -0.00082
O2 -0.00090 0.00082 0.00119
O3 0.00302 -0.00029 0.00158
O4 -0.00071 0.00033 -0.00033
O5 -0.00080 -0.00171 0.00050
O6 0.00037 0.00109 -0.00035
O7 0.00045 -0.00068 -0.00063
O8 0.00041 0.00195 0.00055
O9 0.00097 -0.00044 0.00180
O10 -0.00093 -0.00075 -0.00077
O11 0.00047 -0.00047 0.00137
O12 -0.00112 0.00030 -0.00167
O13 -0.00070 -0.00065 -0.00041
O14 -0.00006 0.00209 0.00257
O15 0.00165 0.00013 -0.00006
O16 -0.02071 0.00373 0.00077
O17 -0.00077 -0.00071 0.00030
O18 0.00156 0.00375 0.00604
O19 0.11939 -0.03468 -0.01475
O20 0.00455 0.00042 0.00025
O21 0.00657 0.00032 0.00154
O22 -0.00309 0.00088 0.00104
O23 -0.01853 -0.00119 -0.00158
O24 0.00283 0.00099 0.00037
K1 0.00005 0.00070 -0.00005
K2 0.00013 -0.00029 -0.00040
K3 0.00010 -0.00087 -0.00038
K4 -0.00001 -0.00059 -0.00029
K5 0.00040 -0.00017 -0.00029
K6 -0.00054 0.00025 0.00048
K7 -0.00334 0.00435 -0.00051
K8 -0.00360 -0.00268 0.00028
Ag1 -0.00015 -0.00001 0.00037
Ag2 -0.00003 0.00000 -0.00010
Ag3 0.00090 -0.00093 -0.00103
Ag4 -0.06496 0.05074 0.03957
Au1 -0.00014 -0.00012 0.00013
Au2 0.00051 0.00053 0.00007
Au3 -0.00017 0.00130 -0.00065
Au4 0.00065 0.00130 -0.00040
Pb1 0.00038 0.00073 -0.00236
Pb2 0.00102 -0.00020 0.00081
Pb3 -0.00019 -0.00012 -0.00100
Pb4 -0.00099 -0.00012 -0.00027
Pb5 -0.00077 -0.00093 0.00120
Pb6 -0.00024 -0.00041 0.00214
Pb7 0.00081 -0.00180 0.00181
Pb8 0.00246 0.00075 -0.00031
Pb9 -0.02648 -0.01179 -0.02976
Pb10 -0.00211 0.00152 0.00038
Pb11 0.00297 -0.01416 -0.00421
Pb12 -0.00027 -0.00009 -0.00372

O19 moved by 0.00122 0.01495 0.00000
O1 -0.00009 -0.00186 -0.00099
O2 -0.00088 0.00073 0.00114
O3 0.00156 -0.00019 0.00187
O4 -0.00070 0.00033 -0.00030
O5 0.00049 0.00136 0.00246
O6 0.00037 0.00105 -0.00031
O7 0.00045 -0.00069 -0.00065
O8 0.00043 0.00196 0.00051
O9 0.00097 -0.00047 0.00176
O10 -0.00098 -0.00076 -0.00074
O11 0.00047 -0.00050 0.00134
O12 -0.00111 0.00039 -0.00163
O13 -0.00051 -0.00038 -0.00026
O14 -0.00179 -0.00032 0.00040
O15 0.00168 0.00016 -0.00026
O16 0.01231 -0.00327 -0.00712
O17 -0.00079 -0.00058 0.00013
O18 -0.00316 -0.00491 0.00242
O19 0.02358 -0.12578 -0.05916
O20 -0.00065 -0.00179 -0.00155
O21 0.00195 0.02698 0.01619
O22 -0.00194 0.00047 -0.00177
O23 0.00388 -0.00412 0.00653
O24 0.00114 0.00381 -0.00237
K1 0.00013 0.00074 -0.00023
K2 0.00005 -0.00018 -0.00047
K3 0.00010 -0.00087 -0.00037
K4 -0.00002 -0.00059 -0.00027
K5 0.00031 -0.00018 0.00053
K6 -0.00038 0.00015 0.00038
K7 -0.00256 0.00497 0.00051
K8 0.00276 0.00388 0.00016
Ag1 0.00038 0.00068 0.00023
Ag2 -0.00004 -0.00002 -0.00009
Ag3 0.00030 -0.00064 -0.00106
Ag4 -0.04914 0.06665 0.04319
Au1 -0.00014 0.00000 0.00012
Au2 0.00050 0.00055 0.00008
Au3 -0.00013 0.00136 -0.00065
Au4 -0.00800 -0.00065 -0.00487
Pb1 0.00037 0.00078 -0.00233
Pb2 0.00114 -0.00076 0.00197
Pb3 -0.00015 -0.00006 -0.00098
Pb4 -0.00099 -0.00014 -0.00020
Pb5 -0.00077 -0.00092 0.00120
Pb6 -0.00030 -0.00057 0.00219
Pb7 0.00352 -0.00342 -0.00537
Pb8 0.00246 0.00062 -0.00047
Pb9 0.00732 0.01741 0.01078
Pb10 -0.00132 -0.00270 -0.00048
Pb11 0.00916 0.02498 -0.00022
Pb12 -0.00125 -0.00273 -0.00092

O19 moved by -0.00122 -0.01495 0.00000
O1 -0.00032 -0.00231 -0.00082
O2 -0.00078 0.00072 0.00065
O3 0.00226 -0.00166 0.00031
O4 -0.00063 0.00030 -0.00079
O5 0.00006 -0.00245 -0.00030
O6 0.00033 0.00093 -0.00091
O7 0.00056 -0.00083 -0.00119
O8 0.00054 0.00180 -0.00003
O9 0.00103 -0.00051 0.00136
O10 -0.00081 -0.00078 -0.00109
O11 0.00044 -0.00063 0.00085
O12 -0.00126 0.00004 -0.00224
O13 -0.00091 -0.00054 -0.00071
O14 0.00125 0.00143 0.00056
O15 0.00167 0.00010 -0.00051
O16 -0.01053 -0.00170 0.00533
O17 -0.00077 -0.00082 -0.00036
O18 0.00275 0.00552 -0.00453
O19 -0.02690 0.12439 0.05907
O20 0.00036 0.00189 0.00064
O21 -0.00241 -0.02195 -0.01287
O22 -0.00165 0.00103 0.00322
O23 -0.00259 0.00383 -0.00327
O24 0.00074 -0.00159 0.00284
K1 0.00008 0.00068 0.00040
K2 0.00009 -0.00027 0.00013
K3 0.00011 -0.00092 0.00003
K4 -0.00003 -0.00064 0.00012
K5 -0.00001 -0.00052 0.00038
K6 -0.00005 -0.00034 0.00087
K7 0.00186 -0.00282 -0.00163
K8 -0.00242 -0.00319 -0.00158
Ag1 -0.00032 -0.00058 -0.00011
Ag2 0.00000 -0.00005 0.00003
Ag3 0.00047 -0.00026 -0.00059
Ag4 0.05082 -0.06803 -0.04331
Au1 -0.00040 0.00010 0.00022
Au2 0.00015 0.00083 0.00021
Au3 -0.00011 0.00135 -0.00068
Au4 0.00789 0.00191 0.00501
Pb1 0.00030 0.00088 -0.00185
Pb2 0.00077 0.00012 -0.00040
Pb3 -0.00002 0.00011 -0.00007
Pb4 -0.00106 0.00005 0.00032
Pb5 -0.00085 -0.00075 0.00174
Pb6 -0.00013 -0.00028 0.00302
Pb7 -0.00356 0.00089 0.00568
Pb8 0.00244 0.00103 0.00026
Pb9 -0.00732 -0.01800 -0.01151
Pb10 -0.00318 0.00279 -0.00003
Pb11 -0.00954 -0.02296 0.00058
Pb12 0.00158 0.00261 -0.00243

O19 moved by 0.00163 0.00111 0.01487
O1 -0.00062 -0.00132 0.00158
O2 -0.00141 0.00142 0.00352
O3 0.00131 0.00052 0.00266
O4 -0.00103 0.00055 0.00150
O5 0.00184 0.00199 0.00390
O6 0.00055 0.00182 0.00188
O7 -0.00002 -0.00005 0.00168
O8 -0.00009 0.00250 0.00287
O9 0.00066 -0.00026 0.00358
O10 -0.00112 -0.00052 0.00065
O11 0.00063 0.00025 0.00357
O12 -0.00094 0.00099 0.00050
O13 -0.00065 -0.00063 0.00208
O14 -0.00252 0.00040 0.00070
O15 0.00158 0.00036 0.00161
O16 0.01049 -0.00827 0.00316
O17 -0.00076 -0.00014 0.00282
O18 -0.01181 -0.00273 0.00888
O19 0.00005 -0.06742 -0.16616
O20 -0.00169 -0.00076 -0.01010
O21 -0.00152 0.01668 0.00075
O22 -0.00205 -0.00056 0.00107
O23 0.00438 0.00157 -0.00502
O24 0.00026 0.00256 0.00078
K1 0.00008 0.00096 -0.00187
K2 0.00010 -0.00003 -0.00213
K3 0.00003 -0.00064 -0.00206
K4 0.00004 -0.00041 -0.00196
K5 -0.00002 0.00004 -0.00218
K6 -0.00029 0.00043 -0.00214
K7 0.00130 -0.00065 0.00718
K8 -0.00054 -0.00062 0.00642
Ag1 -0.00017 0.00005 0.00051
Ag2 -0.00014 0.00018 -0.00060
Ag3 0.00064 -0.00087 -0.00214
Ag4 -0.03410 0.04031 0.04525
Au1 0.00137 -0.00138 -0.00034
Au2 0.00195 -0.00068 -0.00048
Au3 -0.00040 0.00117 -0.00036
Au4 -0.00104 0.00125 -0.00117
Pb1 0.00073 0.00003 -0.00456
Pb2 0.00132 -0.00086 -0.00132
Pb3 -0.00092 -0.00114 -0.00489
Pb4 -0.00075 -0.00079 -0.00258
Pb5 -0.00043 -0.00168 -0.00101
Pb6 -0.00088 -0.00113 -0.00165
Pb7 0.00379 -0.00504 -0.00140
Pb8 0.00280 0.00031 -0.00251
Pb9 0.03977 0.02381 0.09310
Pb10 -0.00199 -0.00408 -0.00068
Pb11 -0.00767 0.00374 0.02019
Pb12 -0.00015 -0.00123 -0.00309

O19 moved by -0.00163 -0.00111 -0.01487
O1 0.00020 -0.00285 -0.00338
O2 -0.00025 0.00004 -0.00172
O3 0.00252 -0.00236 -0.00046
O4 -0.00030 0.00008 -0.00259
O5 -0.00132 -0.00311 -0.00176
O6 0.00015 0.00016 -0.00309
O7 0.00103 -0.00146 -0.00351
O8 0.00105 0.00127 -0.00238
O9 0.00133 -0.00071 -0.00044
O10 -0.00067 -0.00102 -0.00248
O11 0.00028 -0.00138 -0.00137
O12 -0.00142 -0.00056 -0.00436
O13 -0.00076 -0.00030 -0.00305
O14 0.00186 0.00065 0.00002
O15 0.00178 -0.00010 -0.00236
O16 -0.00834 0.00295 -0.00492
O17 -0.00080 -0.00126 -0.00302
O18 0.01091 0.00342 -0.01037
O19 -0.00607 0.06384 0.15726
O20 0.00136 0.00066 0.00940
O21 0.00096 -0.01177 0.00217
O22 -0.00156 0.00206 0.00041
O23 -0.00299 -0.00186 0.00812
O24 0.00165 -0.00035 -0.00027
K1 0.00014 0.00046 0.00204
K2 0.00003 -0.00042 0.00177
K3 0.00019 -0.00115 0.00170
K4 -0.00009 -0.00081 0.00180
K5 0.00032 -0.00073 0.00306
K6 -0.00015 -0.00061 0.00337
K7 -0.00174 0.00249 -0.00809
K8 0.00054 0.00091 -0.00761
Ag1 0.00023 0.00005 -0.00040
Ag2 0.00010 -0.00025 0.00053
Ag3 0.00011 -0.00001 0.00050
Ag4 0.03451 -0.04106 -0.04366
Au1 -0.00190 0.00147 0.00068
Au2 -0.00129 0.00206 0.00076
Au3 0.00016 0.00154 -0.00098
Au4 0.00099 0.00010 0.00120
Pb1 -0.00005 0.00163 0.00037
Pb2 0.00059 0.00021 0.00288
Pb3 0.00075 0.00118 0.00383
Pb4 -0.00130 0.00069 0.00269
Pb5 -0.00119 0.00000 0.00394
Pb6 0.00044 0.00028 0.00685
Pb7 -0.00375 0.00238 0.00173
Pb8 0.00210 0.00135 0.00230
Pb9 -0.03596 -0.02167 -0.08697
Pb10 -0.00249 0.00425 0.00020
Pb11 0.00765 -0.00150 -0.01999
Pb12 0.00048 0.00111 -0.00032

O20 moved by 0.01500 0.00003 -0.00002
O1 -0.00006 -0.00312 -0.00233
O2 -0.00064 0.00077 0.00062
O3 0.02503 -0.00798 -0.00046
O4 -0.00061 0.00028 -0.00090
O5 -0.00060 -0.00353 -0.00533
O6 0.00032 0.00099 -0.00100
O7 0.00058 -0.00083 -0.00122
O8 0.00054 0.00181 -0.00004
O9 0.00106 -0.00046 0.00138
O10 -0.00088 -0.00081 -0.00110
O11 0.00042 -0.00063 0.00083
O12 -0.00119 0.00013 -0.00221
O13 -0.00061 -0.00053 -0.00086
O14 -0.00027 0.00077 0.00050
O15 0.00171 0.00010 -0.00055
O16 -0.00019 -0.00303 -0.00125
O17 -0.00080 -0.00080 -0.00037
O18 0.00097 0.00166 -0.00019
O19 -0.00533 -0.00112 -0.00176
O20 -0.11752 0.03885 0.01241
O21 0.00071 0.00204 0.00140
O22 -0.00884 0.00199 0.00055
O23 -0.00133 0.00004 0.00145
O24 0.01887 0.00254 0.00381
K1 -0.00015 0.00056 0.00068
K2 0.00043 -0.00055 -0.00008
K3 0.00012 -0.00092 0.00003
K4 -0.00003 -0.00063 0.00013
K5 0.00022 -0.00033 0.00056
K6 -0.00028 0.00002 0.00086
K7 0.00308 -0.00272 -0.00003
K8 0.00339 0.00266 -0.00121
Ag1 -0.00007 -0.00053 -0.00046
Ag2 0.00001 -0.00002 0.00003
Ag3 0.00033 -0.00043 -0.00065
Ag4 0.06674 -0.05343 -0.03848
Au1 -0.00084 0.00042 0.00056
Au2 0.00015 0.00084 0.00021
Au3 -0.00010 0.00136 -0.00071
Au4 0.00046 0.00085 -0.00117
Pb1 0.00027 0.00087 -0.00186
Pb2 0.00014 0.00016 -0.00097
Pb3 -0.00003 0.00004 0.00000
Pb4 -0.00105 0.00003 0.00033
Pb5 -0.00086 -0.00074 0.00179
Pb6 -0.00011 -0.00030 0.00308
Pb7 0.00008 -0.00147 0.00002
Pb8 0.00239 0.00089 0.00015
Pb9 0.00022 -0.00019 0.00131
Pb10 -0.01180 0.01277 0.00671
Pb11 -0.00032 -0.00065 -0.00073
Pb12 0.02626 0.01228 0.02653

O20 moved by -0.01500 -0.00003 0.00002
O1 -0.00033 -0.00105 0.00055
O2 -0.00102 0.00069 0.00117
O3 -0.02101 0.00615 0.00253
O4 -0.00072 0.00035 -0.00019
O5 0.00101 0.00242 0.00744
O6 0.00038 0.00099 -0.00021
O7 0.00044 -0.00068 -0.00061
O8 0.00043 0.00195 0.00052
O9 0.00093 -0.00051 0.00175
O10 -0.00090 -0.00073 -0.00073
O11 0.00049 -0.00050 0.00137
O12 -0.00117 0.00030 -0.00165
O13 -0.00081 -0.00040 -0.00010
O14 -0.00026 0.00038 0.00051
O15 0.00165 0.00015 -0.00021
O16 0.00193 -0.00201 -0.00056
O17 -0.00076 -0.00060 0.00015
O18 -0.00143 -0.00096 -0.00178
O19 0.00438 -0.00090 0.00022
O20 0.11798 -0.04157 -0.01331
O21 -0.00115 0.00248 0.00161
O22 0.00518 -0.00025 0.00104
O23 0.00254 -0.00034 0.00177
O24 -0.01701 -0.00048 -0.00351
K1 0.00036 0.00086 -0.00051
K2 -0.00029 0.00009 -0.00028
K3 0.00010 -0.00087 -0.00038
K4 -0.00001 -0.00059 -0.00028
K5 0.00008 -0.00037 0.00033
K6 -0.00015 -0.00019 0.00038
K7 -0.00335 0.00428 -0.00079
K8 -0.00355 -0.00261 0.00012
Ag1 0.00009 0.00062 0.00056
Ag2 -0.00005 -0.00005 -0.00010
Ag3 0.00044 -0.00047 -0.00099
Ag4 -0.06936 0.05657 0.04223
Au1 0.00030 -0.00032 -0.00023
Au2 0.00051 0.00053 0.00007
Au3 -0.00015 0.00136 -0.00063
Au4 -0.00051 0.00050 0.00127
Pb1 0.00040 0.00079 -0.00232
Pb2 0.00184 -0.00080 0.00256
Pb3 -0.00014 0.00002 -0.00105
Pb4 -0.00099 -0.00013 -0.00021
Pb5 -0.00076 -0.00093 0.00114
Pb6 -0.00033 -0.00055 0.00212
Pb7 -0.00009 -0.00112 0.00029
Pb8 0.00251 0.00076 -0.00036
Pb9 -0.00050 -0.00023 -0.00245
Pb10 0.00837 -0.01199 -0.00765
Pb11 0.00065 0.00281 0.00079
Pb12 -0.02617 -0.01288 -0.03140

O20 moved by 0.00122 0.01495 0.00000
O1 -0.00112 -0.00348 -0.00089
O2 -0.00075 0.00098 0.00129
O3 0.00979 -0.00587 -0.00685
O4 -0.00069 0.00038 -0.00038
O5 -0.00238 -0.00595 0.00448
O6 0.00037 0.00118 -0.00034
O7 0.00044 -0.00065 -0.00056
O8 0.00040 0.00196 0.00061
O9 0.00089 -0.00047 0.00188
O10 -0.00091 -0.00073 -0.00069
O11 0.00052 -0.00036 0.00149
O12 -0.00116 0.00031 -0.00159
O13 -0.00078 -0.00045 -0.00008
O14 -0.00008 0.00066 0.00043
O15 0.00166 0.00016 -0.00011
O16 0.00042 -0.00219 -0.00023
O17 -0.00076 -0.00061 0.00028
O18 0.00002 0.00216 0.00055
O19 -0.00152 -0.00294 -0.00143
O20 0.03165 -0.12412 -0.06715
O21 -0.00055 0.00189 -0.00096
O22 -0.00167 0.02692 0.01542
O23 0.00081 0.00255 -0.00077
O24 0.00431 -0.00291 0.00495
K1 0.00031 0.00086 0.00021
K2 -0.00015 -0.00001 -0.00033
K3 0.00010 -0.00086 -0.00045
K4 -0.00001 -0.00058 -0.00035
K5 0.00017 -0.00031 0.00007
K6 -0.00024 -0.00004 0.00026
K7 -0.00245 0.00491 0.00063
K8 0.00210 0.00319 0.00064
Ag1 -0.00438 -0.00242 -0.00210
Ag2 -0.00002 0.00002 -0.00011
Ag3 0.00048 -0.00047 -0.00100
Ag4 -0.05335 0.07055 0.04592
Au1 -0.00035 -0.00018 0.00014
Au2 0.00055 0.00050 0.00006
Au3 -0.00016 0.00134 -0.00062
Au4 0.00066 0.00131 0.00053
Pb1 0.00037 0.00057 -0.00257
Pb2 0.00461 -0.00183 -0.00487
Pb3 -0.00022 -0.00025 -0.00112
Pb4 -0.00098 -0.00015 -0.00030
Pb5 -0.00076 -0.00097 0.00115
Pb6 -0.00032 -0.00054 0.00199
Pb7 0.00019 -0.00166 0.00121
Pb8 0.00251 0.00076 -0.00042
Pb9 -0.00158 -0.00271 -0.00002
Pb10 0.00472 0.02128 0.00083
Pb11 0.00092 -0.00138 -0.00042
Pb12 0.00841 0.02064 0.01169

O20 moved by -0.00122 -0.01495 0.00000
O1 0.00072 -0.00064 -0.00085
O2 -0.00091 0.00048 0.00051
O3 -0.00602 0.00398 0.00902
O4 -0.00064 0.00026 -0.00070
O5 0.00289 0.00494 -0.00221
O6 0.00033 0.00079 -0.00087
O7 0.00058 -0.00087 -0.00126
O8 0.00056 0.00180 -0.00011
O9 0.00110 -0.00050 0.00126
O10 -0.00088 -0.00081 -0.00113
O11 0.00040 -0.00077 0.00072
O12 -0.00120 0.00012 -0.00227
O13 -0.00064 -0.00047 -0.00087
O14 -0.00044 0.00049 0.00058
O15 0.00170 0.00010 -0.00064
O16 0.00133 -0.00282 -0.00157
O17 -0.00080 -0.00079 -0.00049
O18 -0.00049 -0.00147 -0.00253
O19 0.00025 0.00069 -0.00022
O20 -0.02959 0.12346 0.06467
O21 0.00009 0.00260 0.00397
O22 -0.00187 -0.02594 -0.01426
O23 0.00041 -0.00286 0.00402
O24 -0.00249 0.00510 -0.00450
K1 -0.00009 0.00056 -0.00006
K2 0.00029 -0.00044 -0.00003
K3 0.00012 -0.00093 0.00009
K4 -0.00003 -0.00064 0.00018
K5 0.00013 -0.00039 0.00081
K6 -0.00019 -0.00014 0.00096
K7 0.00233 -0.00345 -0.00135
K8 -0.00247 -0.00338 -0.00159
Ag1 0.00450 0.00256 0.00223
Ag2 -0.00002 -0.00009 0.00004
Ag3 0.00030 -0.00043 -0.00066
Ag4 0.05010 -0.06835 -0.04190
Au1 -0.00017 0.00027 0.00019
Au2 0.00010 0.00087 0.00023
Au3 -0.00008 0.00138 -0.00071
Au4 -0.00071 0.00004 -0.00042
Pb1 0.00031 0.00109 -0.00163
Pb2 -0.00269 0.00113 0.00644
Pb3 0.00005 0.00030 0.00006
Pb4 -0.00106 0.00005 0.00041
Pb5 -0.00086 -0.00071 0.00177
Pb6 -0.00012 -0.00032 0.00319
Pb7 -0.00021 -0.00093 -0.00091
Pb8 0.00239 0.00089 0.00020
Pb9 0.00134 0.00228 -0.00113
Pb10 -0.00867 -0.02107 -0.00153
Pb11 -0.00059 0.00357 0.00049
Pb12 -0.00838 -0.02063 -0.01565

O20 moved by 0.00163 0.00111 0.01487
O1 -0.00159 -0.00186 0.00033
O2 -0.00112 0.00103 0.00353
O3 0.01057 -0.00928 0.00457
O4 -0.00094 0.00057 0.00183
O5 -0.01009 -0.00340 0.00954
O6 0.00044 0.00164 0.00229
O7 -0.00004 -0.00004 0.00179
O8 -0.00008 0.00252 0.00288
O9 0.00059 -0.00036 0.00357
O10 -0.00109 -0.00046 0.00074
O11 0.00067 0.00019 0.00357
O12 -0.00099 0.00109 0.00065
O13 -0.00105 -0.00016 0.00242
O14 -0.00030 0.00083 0.00313
O15 0.00148 0.00037 0.00136
O16 0.00034 -0.00150 0.00016
O17 -0.00064 0.00011 0.00250
O18 0.00138 0.00290 0.00196
O19 -0.00193 -0.00221 -0.01067
O20 0.00505 -0.07086 -0.15752
O21 -0.00034 0.00121 0.00148
O22 -0.00291 0.01832 -0.00044
O23 -0.00010 0.00145 0.00229
O24 0.00456 0.00314 -0.00657
K1 -0.00006 0.00104 -0.00241
K2 0.00002 0.00025 -0.00278
K3 0.00003 -0.00064 -0.00211
K4 0.00004 -0.00041 -0.00201
K5 0.00009 -0.00006 -0.00160
K6 -0.00017 0.00005 -0.00152
K7 0.00150 -0.00102 0.00724
K8 -0.00047 -0.00073 0.00639
Ag1 -0.00026 0.00010 0.00074
Ag2 -0.00017 0.00011 -0.00060
Ag3 0.00133 -0.00121 -0.00223
Ag4 -0.03676 0.04411 0.04580
Au1 0.00052 -0.00085 -0.00050
Au2 0.00198 -0.00072 -0.00049
Au3 -0.00037 0.00128 -0.00031
Au4 -0.00046 0.00036 0.00209
Pb1 0.00072 0.00022 -0.00464
Pb2 0.00389 -0.00378 -0.00033
Pb3 -0.00080 -0.00093 -0.00504
Pb4 -0.00073 -0.00080 -0.00250
Pb5 -0.00043 -0.00171 -0.00120
Pb6 -0.00109 -0.00140 -0.00175
Pb7 0.00036 -0.00166 -0.00183
Pb8 0.00287 0.00010 -0.00255
Pb9 -0.00035 -0.00118 -0.00179
Pb10 -0.00882 0.00396 0.01757
Pb11 -0.00010 -0.00318 -0.00051
Pb12 0.03578 0.02346 0.08348

O20 moved by -0.00163 -0.00111 -0.01487
O1 0.00127 -0.00220 -0.00187
O2 -0.00055 0.00043 -0.00174
O3 -0.00719 0.00775 -0.00243
O4 -0.00039 0.00006 -0.00292
O5 0.01104 0.00230 -0.00783
O6 0.00026 0.00034 -0.00351
O7 0.00106 -0.00147 -0.00363
O8 0.00105 0.00125 -0.00240
O9 0.00140 -0.00061 -0.00044
O10 -0.00070 -0.00108 -0.00257
O11 0.00024 -0.00132 -0.00138
O12 -0.00138 -0.00066 -0.00452
O13 -0.00037 -0.00076 -0.00339
O14 -0.00022 0.00032 -0.00212
O15 0.00188 -0.00011 -0.00212
O16 0.00139 -0.00352 -0.00198
O17 -0.00092 -0.00152 -0.00272
O18 -0.00181 -0.00218 -0.00393
O19 0.00071 0.00014 0.00881
O20 -0.00060 0.07255 0.16377
O21 -0.00011 0.00327 0.00150
O22 -0.00059 -0.01723 0.00201
O23 0.00130 -0.00175 0.00092
O24 -0.00280 -0.00094 0.00718
K1 0.00027 0.00038 0.00258
K2 0.00012 -0.00070 0.00243
K3 0.00019 -0.00115 0.00176
K4 -0.00009 -0.00082 0.00185
K5 0.00021 -0.00063 0.00249
K6 -0.00027 -0.00023 0.00275
K7 -0.00187 0.00276 -0.00817
K8 0.00042 0.00094 -0.00757
Ag1 0.00033 0.00000 -0.00058
Ag2 0.00013 -0.00018 0.00053
Ag3 -0.00056 0.00032 0.00058
Ag4 0.03481 -0.04250 -0.04355
Au1 -0.00103 0.00092 0.00083
Au2 -0.00133 0.00210 0.00077
Au3 0.00012 0.00144 -0.00102
Au4 0.00041 0.00099 -0.00197
Pb1 -0.00005 0.00143 0.00046
Pb2 -0.00203 0.00321 0.00187
Pb3 0.00063 0.00098 0.00399
Pb4 -0.00132 0.00071 0.00262
Pb5 -0.00119 0.00003 0.00413
Pb6 0.00065 0.00055 0.00696
Pb7 -0.00038 -0.00092 0.00214
Pb8 0.00203 0.00156 0.00234
Pb9 0.00012 0.00076 0.00070
Pb10 0.00466 -0.00391 -0.01821
Pb11 0.00041 0.00530 0.00056
Pb12 -0.03939 -0.02642 -0.09400

O21 moved by 0.01500 0.00003 -0.00002
O1 -0.00015 -0.00212 -0.00100
O2 -0.00080 0.00069 0.00073
O3 0.00189 -0.00107 0.00095
O4 -0.00064 0.00031 -0.00067
O5 0.00026 -0.00063 0.00086
O6 0.00034 0.00094 -0.00077
O7 0.00054 -0.00079 -0.00107
O8 0.00052 0.00180 0.00007
O9 0.00102 -0.00050 0.00143
O10 -0.00057 -0.00067 -0.00111
O11 0.00045 -0.00061 0.00093
O12 -0.00129 -0.00009 -0.00226
O13 -0.00175 -0.00084 -0.00085
O14 0.02133 0.01026 0.00706
O15 0.00168 -0.00001 -0.00032
O16 -0.00544 0.01526 0.00094
O17 -0.00082 -0.00102 -0.00011
O18 -0.00195 0.00787 -0.00175
O19 -0.00726 0.00179 -0.00150
O20 0.00066 -0.00036 -0.00058
O21 -0.14149 -0.05796 -0.03975
O22 -0.00061 0.00081 0.00077
O23 0.01833 -0.00281 0.00098
O24 0.00010 0.00104 0.00038
K1 0.00011 0.00070 0.00021
K2 0.00007 -0.00023 -0.00005
K3 0.00011 -0.00092 -0.00002
K4 -0.00002 -0.00065 0.00005
K5 -0.00035 0.00000 -0.00005
K6 0.00042 -0.00002 -0.00048
K7 0.00302 0.00156 0.00287
K8 0.00392 -0.00171 -0.00421
Ag1 0.00003 -0.00002 0.00016
Ag2 -0.00001 -0.00005 0.00000
Ag3 0.00094 -0.00035 -0.00062
Ag4 -0.00018 0.00087 0.00115
Au1 -0.00035 0.00013 0.00021
Au2 0.00021 0.00076 0.00019
Au3 -0.00021 0.00126 -0.00062
Au4 0.09765 0.07805 0.03111
Pb1 0.00031 0.00088 -0.00193
Pb2 0.00088 -0.00032 0.00069
Pb3 -0.00004 0.00009 -0.00025
Pb4 -0.00108 0.00010 0.00017
Pb5 -0.00083 -0.00079 0.00162
Pb6 -0.00004 -0.00019 0.00286
Pb7 -0.01354 -0.01588 -0.00385
Pb8 0.00228 0.00122 0.00074
Pb9 0.02692 -0.03951 0.00821
Pb10 -0.00229 0.00045 -0.00036
Pb11 -0.00261 0.00328 -0.00004
Pb12 0.00030 0.00000 -0.00115

O21 moved by -0.01500 -0.00003 0.00002
O1 -0.00027 -0.00204 -0.00079
O2 -0.00086 0.00077 0.00107
O3 0.00192 -0.00078 0.00123
O4 -0.00070 0.00032 -0.00041
O5 0.00030 -0.00043 0.00132
O6 0.00037 0.00104 -0.00044
O7 0.00048 -0.00072 -0.00074
O8 0.00044 0.00197 0.00042
O9 0.00097 -0.00047 0.00171
O10 -0.00123 -0.00087 -0.00071
O11 0.00047 -0.00051 0.00127
O12 -0.00106 0.00054 -0.00159
O13 0.00035 -0.00008 -0.00011
O14 -0.02208 -0.00919 -0.00597
O15 0.00168 0.00027 -0.00043
O16 0.00706 -0.01983 -0.00272
O17 -0.00074 -0.00038 -0.00011
O18 0.00160 -0.00731 -0.00027
O19 0.00633 -0.00375 -0.00012
O20 -0.00120 0.00043 -0.00021
O21 0.13888 0.05910 0.04014
O22 -0.00299 0.00068 0.00069
O23 -0.01707 0.00230 0.00220
O24 0.00179 0.00120 0.00011
K1 0.00011 0.00073 -0.00005
K2 0.00007 -0.00022 -0.00031
K3 0.00011 -0.00087 -0.00034
K4 -0.00002 -0.00058 -0.00022
K5 0.00065 -0.00071 0.00095
K6 -0.00086 -0.00017 0.00172
K7 -0.00357 0.00019 -0.00403
K8 -0.00382 0.00192 0.00278
Ag1 0.00003 0.00012 -0.00005
Ag2 -0.00003 -0.00002 -0.00007
Ag3 -0.00017 -0.00056 -0.00102
Ag4 -0.00052 -0.00047 0.00076
Au1 -0.00017 -0.00004 0.00013
Au2 0.00045 0.00061 0.00009
Au3 -0.00004 0.00146 -0.00072
Au4 -0.09506 -0.07243 -0.02913
Pb1 0.00036 0.00077 -0.00226
Pb2 0.00103 -0.00033 0.00087
Pb3 -0.00014 -0.00004 -0.00082
Pb4 -0.00096 -0.00020 -0.00007
Pb5 -0.00078 -0.00089 0.00130
Pb6 -0.00041 -0.00067 0.00233
Pb7 0.01296 0.01339 0.00469
Pb8 0.00263 0.00042 -0.00097
Pb9 -0.02699 0.03784 -0.00883
Pb10 -0.00218 -0.00036 -0.00014
Pb11 0.00285 -0.00107 0.00011
Pb12 0.00003 -0.00013 -0.00224

O21 moved by 0.00122 0.01495 0.00000
O1 -0.00024 -0.00202 -0.00066
O2 -0.00088 0.00079 0.00114
O3 0.00172 -0.00084 0.00115
O4 -0.00070 0.00034 -0.00035
O5 0.00053 -0.00012 0.00143
O6 0.00037 0.00106 -0.00037
O7 0.00046 -0.00069 -0.00067
O8 0.00044 0.00192 0.00045
O9 0.00096 -0.00047 0.00175
O10 -0.00076 -0.00068 -0.00071
O11 0.00047 -0.00049 0.00133
O12 -0.00134 0.00015 -0.00172
O13 -0.00137 -0.00013 0.00057
O14 -0.00465 0.00113 -0.00396
O15 0.00160 0.00021 -0.00023
O16 0.01806 0.01070 0.00280
O17 -0.00063 -0.00061 0.00003
O18 0.00715 0.01058 -0.00790
O19 0.00064 0.02312 0.01102
O20 -0.00039 -0.00036 -0.00140
O21 -0.07468 -0.24070 -0.03333
O22 -0.00169 0.00078 0.00101
O23 -0.00086 0.00544 0.00056
O24 0.00078 0.00111 0.00022
K1 0.00011 0.00074 -0.00011
K2 0.00006 -0.00020 -0.00036
K3 0.00010 -0.00087 -0.00034
K4 -0.00001 -0.00060 -0.00025
K5 -0.00045 -0.00111 -0.00020
K6 0.00051 -0.00145 -0.00025
K7 0.00047 0.00350 0.00083
K8 -0.00003 0.00197 0.00013
Ag1 0.00004 -0.00003 0.00006
Ag2 -0.00003 -0.00002 -0.00009
Ag3 -0.00036 0.00034 0.00038
Ag4 0.00295 -0.00080 0.00001
Au1 -0.00010 -0.00008 0.00013
Au2 0.00047 0.00056 0.00008
Au3 -0.00017 0.00137 -0.00061
Au4 0.08597 0.13627 0.03833
Pb1 0.00037 0.00075 -0.00232
Pb2 0.00107 -0.00039 0.00054
Pb3 -0.00016 -0.00008 -0.00093
Pb4 -0.00099 -0.00011 -0.00011
Pb5 -0.00077 -0.00091 0.00124
Pb6 -0.00047 -0.00060 0.00202
Pb7 -0.00336 0.00856 0.00424
Pb8 0.00270 0.00106 -0.00028
Pb9 -0.02049 0.05200 -0.01309
Pb10 -0.00236 -0.00075 -0.00015
Pb11 -0.01019 -0.00935 0.00069
Pb12 0.00015 -0.00003 -0.00174

O21 moved by -0.00122 -0.01495 0.00000
O1 -0.00018 -0.00215 -0.00114
O2 -0.00078 0.00067 0.00065
O3 0.00209 -0.00101 0.00101
O4 -0.00064 0.00029 -0.00074
O5 0.00002 -0.00098 0.00072
O6 0.00033 0.00091 -0.00084
O7 0.00056 -0.00083 -0.00116
O8 0.00053 0.00184 0.00004
O9 0.00103 -0.00050 0.00138
O10 -0.00102 -0.00086 -0.00112
O11 0.00044 -0.00064 0.00086
O12 -0.00102 0.00027 -0.00215
O13 -0.00006 -0.00081 -0.00154
O14 0.00442 0.00023 0.00518
O15 0.00176 0.00004 -0.00053
O16 -0.01583 -0.01523 -0.00441
O17 -0.00093 -0.00080 -0.00023
O18 -0.00801 -0.01026 0.00623
O19 -0.00181 -0.02596 -0.01346
O20 -0.00010 0.00038 0.00060
O21 0.06408 0.24368 0.03112
O22 -0.00190 0.00071 0.00050
O23 0.00222 -0.00560 0.00260
O24 0.00111 0.00108 0.00029
K1 0.00010 0.00069 0.00028
K2 0.00007 -0.00025 0.00001
K3 0.00012 -0.00091 0.00000
K4 -0.00003 -0.00062 0.00010
K5 0.00075 0.00042 0.00106
K6 -0.00094 0.00128 0.00146
K7 -0.00086 -0.00169 -0.00173
K8 0.00001 -0.00173 -0.00135
Ag1 0.00002 0.00012 0.00005
Ag2 -0.00001 -0.00006 0.00002
Ag3 0.00114 -0.00124 -0.00204
Ag4 -0.00377 0.00127 0.00193
Au1 -0.00043 0.00018 0.00021
Au2 0.00019 0.00081 0.00020
Au3 -0.00007 0.00134 -0.00073
Au4 -0.07919 -0.12723 -0.03499
Pb1 0.00030 0.00090 -0.00186
Pb2 0.00084 -0.00025 0.00101
Pb3 -0.00001 0.00013 -0.00011
Pb4 -0.00106 0.00002 0.00022
Pb5 -0.00085 -0.00076 0.00170
Pb6 0.00003 -0.00024 0.00318
Pb7 0.00314 -0.01147 -0.00387
Pb8 0.00221 0.00060 0.00008
Pb9 0.02338 -0.05826 0.01384
Pb10 -0.00211 0.00089 -0.00032
Pb11 0.01051 0.01162 -0.00059
Pb12 0.00019 -0.00006 -0.00164

O21 moved by 0.00163 0.00111 0.01487
O1 -0.00066 -0.00175 0.00092
O2 -0.00117 0.00120 0.00248
O3 0.00172 -0.00107 0.00180
O4 -0.00088 0.00047 0.00065
O5 0.00049 -0.00081 0.00204
O6 0.00047 0.00150 0.00085
O7 0.00020 -0.00034 0.00063
O8 0.00018 0.00226 0.00173
O9 0.00078 -0.00036 0.00278
O10 -0.00106 -0.00051 0.00017
O11 0.00057 -0.00006 0.00259
O12 -0.00099 0.00089 -0.00040
O13 -0.00118 0.00014 0.00059
O14 0.00027 -0.00459 0.00551
O15 0.00158 0.00015 0.00029
O16 0.00327 0.00367 -0.01473
O17 -0.00076 0.00002 0.00104
O18 -0.00359 -0.00335 -0.00682
O19 -0.00124 0.01537 -0.00178
O20 -0.00027 -0.00247 -0.00031
O21 -0.05972 -0.05097 -0.08541
O22 -0.00182 0.00089 0.00436
O23 0.00311 0.00123 -0.00855
O24 0.00078 0.00023 0.00375
K1 0.00006 0.00087 -0.00099
K2 0.00011 -0.00010 -0.00123
K3 0.00006 -0.00075 -0.00131
K4 0.00002 -0.00050 -0.00121
K5 -0.00026 0.00019 0.00028
K6 0.00007 0.00035 0.00058
K7 0.00317 0.00247 0.00576
K8 -0.00258 0.00138 0.00491
Ag1 -0.00028 -0.00043 -0.00013
Ag2 -0.00009 0.00010 -0.00037
Ag3 0.00178 -0.00206 0.00069
Ag4 0.00033 0.00045 0.00148
Au1 0.00078 -0.00086 -0.00016
Au2 0.00128 -0.00012 -0.00022
Au3 -0.00021 0.00141 -0.00040
Au4 0.05155 0.06106 0.04426
Pb1 0.00057 0.00032 -0.00359
Pb2 0.00120 -0.00074 -0.00150
Pb3 -0.00059 -0.00069 -0.00312
Pb4 -0.00086 -0.00044 -0.00130
Pb5 -0.00058 -0.00134 0.00000
Pb6 -0.00072 -0.00131 0.00026
Pb7 -0.00862 0.00159 0.01697
Pb8 0.00242 -0.00002 -0.00158
Pb9 0.01681 -0.02653 0.02595
Pb10 -0.00221 0.00121 -0.00110
Pb11 -0.00386 0.00156 0.00738
Pb12 0.00057 0.00113 -0.00446

O21 moved by -0.00163 -0.00111 -0.01487
O1 0.00025 -0.00242 -0.00274
O2 -0.00048 0.00025 -0.00069
O3 0.00209 -0.00078 0.00037
O4 -0.00046 0.00015 -0.00175
O5 0.00006 -0.00025 0.00013
O6 0.00024 0.00047 -0.00207
O7 0.00082 -0.00118 -0.00247
O8 0.00079 0.00151 -0.00126
O9 0.00122 -0.00061 0.00035
O10 -0.00072 -0.00103 -0.00200
O11 0.00034 -0.00108 -0.00040
O12 -0.00138 -0.00046 -0.00348
O13 -0.00025 -0.00105 -0.00156
O14 -0.00062 0.00565 -0.00445
O15 0.00178 0.00010 -0.00106
O16 -0.00141 -0.00852 0.01288
O17 -0.00080 -0.00143 -0.00127
O18 0.00320 0.00414 0.00479
O19 0.00021 -0.01774 0.00010
O20 -0.00024 0.00256 -0.00048
O21 0.05850 0.05444 0.09064
O22 -0.00178 0.00059 -0.00294
O23 -0.00197 -0.00155 0.01182
O24 0.00111 0.00201 -0.00331
K1 0.00016 0.00056 0.00116
K2 0.00003 -0.00036 0.00089
K3 0.00015 -0.00104 0.00097
K4 -0.00006 -0.00072 0.00106
K5 0.00055 -0.00089 0.00063
K6 -0.00050 -0.00053 0.00069
K7 -0.00403 -0.00078 -0.00729
K8 0.00294 -0.00121 -0.00660
Ag1 0.00035 0.00054 0.00024
Ag2 0.00005 -0.00017 0.00031
Ag3 -0.00101 0.00117 -0.00230
Ag4 -0.00105 -0.00007 0.00042
Au1 -0.00131 0.00097 0.00050
Au2 -0.00063 0.00150 0.00051
Au3 -0.00003 0.00131 -0.00094
Au4 -0.05063 -0.05846 -0.04479
Pb1 0.00010 0.00134 -0.00058
Pb2 0.00071 0.00009 0.00308
Pb3 0.00043 0.00075 0.00209
Pb4 -0.00119 0.00035 0.00143
Pb5 -0.00104 -0.00033 0.00294
Pb6 0.00028 0.00045 0.00496
Pb7 0.00815 -0.00422 -0.01666
Pb8 0.00247 0.00168 0.00138
Pb9 -0.01703 0.02613 -0.02757
Pb10 -0.00226 -0.00112 0.00062
Pb11 0.00415 0.00056 -0.00741
Pb12 -0.00025 -0.00127 0.00111

O22 moved by 0.01500 0.00003 -0.00002
O1 0.02132 0.00365 0.00457
O2 -0.00203 0.00079 0.00043
O3 -0.00477 0.00229 0.00150
O4 -0.00078 0.00005 -0.00076
O5 -0.00231 0.00827 0.00073
O6 0.00037 0.00069 -0.00099
O7 0.00059 -0.00089 -0.00126
O8 0.00054 0.00182 -0.00006
O9 0.00160 -0.00026 0.00137
O10 -0.00087 -0.00081 -0.00111
O11 0.00023 -0.00095 0.00064
O12 -0.00120 0.00012 -0.00224
O13 -0.00067 -0.00050 -0.00082
O14 -0.00022 0.00058 0.00027
O15 0.00171 0.00010 -0.00058
O16 0.00084 -0.00262 -0.00106
O17 -0.00080 -0.00080 -0.00041
O18 -0.00024 0.00026 -0.00132
O19 0.00077 -0.00136 -0.00125
O20 -0.00729 0.00063 -0.00086
O21 0.00097 0.00226 0.00135
O22 -0.11869 -0.02982 -0.01900
O23 -0.00030 -0.00022 0.00153
O24 0.02086 -0.00241 0.00137
K1 -0.00017 0.00093 0.00032
K2 0.00044 -0.00012 -0.00058
K3 0.00011 -0.00093 0.00008
K4 -0.00002 -0.00066 0.00015
K5 0.00016 -0.00038 0.00067
K6 -0.00022 -0.00010 0.00086
K7 0.00278 0.00178 0.00202
K8 0.00356 -0.00109 -0.00285
Ag1 0.06284 0.05924 0.01979
Ag2 -0.00004 -0.00007 -0.00007
Ag3 0.00029 -0.00037 -0.00065
Ag4 -0.00036 0.00067 0.00088
Au1 -0.00029 -0.00033 0.00058
Au2 0.00011 0.00084 0.00022
Au3 -0.00009 0.00137 -0.00071
Au4 0.00004 0.00061 0.00000
Pb1 0.00003 0.00124 -0.00086
Pb2 -0.00227 -0.01343 -0.00932
Pb3 0.00004 0.00017 0.00001
Pb4 -0.00106 0.00004 0.00036
Pb5 -0.00086 -0.00062 0.00177
Pb6 -0.00012 -0.00032 0.00311
Pb7 -0.00007 -0.00126 0.00018
Pb8 0.00240 0.00091 0.00018
Pb9 0.00004 -0.00022 0.00022
Pb10 -0.00270 0.00142 -0.00217
Pb11 0.00004 0.00140 -0.00009
Pb12 0.02577 -0.03162 0.00388

O22 moved by -0.01500 -0.00003 0.00002
O1 -0.02154 -0.00778 -0.00646
O2 0.00035 0.00066 0.00136
O3 0.00868 -0.00442 0.00066
O4 -0.00055 0.00058 -0.00033
O5 0.00271 -0.00922 0.00146
O6 0.00033 0.00128 -0.00024
O7 0.00043 -0.00063 -0.00058
O8 0.00042 0.00195 0.00054
O9 0.00040 -0.00071 0.00176
O10 -0.00092 -0.00073 -0.00072
O11 0.00068 -0.00019 0.00154
O12 -0.00116 0.00031 -0.00164
O13 -0.00075 -0.00043 -0.00015
O14 -0.00030 0.00057 0.00073
O15 0.00165 0.00015 -0.00019
O16 0.00091 -0.00241 -0.00075
O17 -0.00076 -0.00061 0.00019
O18 -0.00024 0.00041 -0.00069
O19 -0.00180 -0.00087 -0.00051
O20 0.00673 -0.00078 -0.00002
O21 -0.00142 0.00223 0.00166
O22 0.11570 0.03273 0.02296
O23 0.00152 -0.00009 0.00170
O24 -0.01900 0.00486 -0.00083
K1 0.00039 0.00049 -0.00015
K2 -0.00030 -0.00033 0.00022
K3 0.00011 -0.00086 -0.00042
K4 -0.00002 -0.00056 -0.00030
K5 0.00014 -0.00032 0.00022
K6 -0.00021 -0.00008 0.00038
K7 -0.00306 0.00006 -0.00274
K8 -0.00372 0.00138 0.00189
Ag1 -0.06454 -0.06197 -0.02090
Ag2 0.00000 0.00000 0.00000
Ag3 0.00048 -0.00052 -0.00099
Ag4 -0.00041 -0.00025 0.00104
Au1 -0.00025 0.00043 -0.00024
Au2 0.00053 0.00054 0.00007
Au3 -0.00015 0.00135 -0.00063
Au4 -0.00009 0.00074 0.00011
Pb1 0.00063 0.00044 -0.00329
Pb2 0.00555 0.01280 0.00980
Pb3 -0.00020 -0.00012 -0.00105
Pb4 -0.00099 -0.00013 -0.00023
Pb5 -0.00076 -0.00105 0.00117
Pb6 -0.00031 -0.00053 0.00211
Pb7 0.00005 -0.00132 0.00013
Pb8 0.00250 0.00075 -0.00038
Pb9 -0.00028 -0.00020 -0.00135
Pb10 -0.00167 -0.00136 0.00168
Pb11 0.00027 0.00079 0.00016
Pb12 -0.02578 0.03294 -0.00776

O22 moved by 0.00122 0.01495 0.00000
O1 -0.00603 -0.00432 -0.00745
O2 -0.00048 0.00081 0.00100
O3 0.00468 -0.00480 0.00108
O4 -0.00090 0.00004 -0.00070
O5 0.01060 0.01095 -0.00756
O6 0.00054 0.00126 -0.00093
O7 0.00051 -0.00072 -0.00082
O8 0.00044 0.00192 0.00042
O9 0.00126 -0.00004 0.00194
O10 -0.00091 -0.00075 -0.00081
O11 0.00033 -0.00053 0.00122
O12 -0.00117 0.00027 -0.00177
O13 -0.00073 -0.00045 -0.00030
O14 -0.00025 0.00061 0.00068
O15 0.00167 0.00015 -0.00026
O16 0.00067 -0.00243 -0.00089
O17 -0.00077 -0.00066 0.00007
O18 0.00009 0.00089 -0.00062
O19 -0.00058 -0.00137 -0.00218
O20 0.00029 0.02670 0.01566
O21 -0.00007 0.00227 0.00161
O22 -0.03824 -0.19963 -0.01203
O23 0.00039 -0.00007 0.00136
O24 -0.00167 0.00531 0.00038
K1 -0.00004 -0.00015 0.00032
K2 0.00034 -0.00154 -0.00016
K3 0.00009 -0.00089 -0.00030
K4 -0.00001 -0.00062 -0.00022
K5 0.00016 -0.00032 0.00029
K6 -0.00023 -0.00007 0.00047
K7 0.00047 0.00407 0.00076
K8 -0.00026 0.00273 0.00082
Ag1 0.06223 0.09263 0.02686
Ag2 -0.00002 0.00009 -0.00013
Ag3 0.00045 -0.00050 -0.00091
Ag4 0.00377 -0.00125 -0.00064
Au1 -0.00169 -0.00020 0.00329
Au2 0.00041 0.00061 0.00010
Au3 -0.00014 0.00135 -0.00064
Au4 0.00001 0.00058 0.00008
Pb1 0.00024 0.00063 -0.00206
Pb2 0.00056 0.01384 0.00308
Pb3 -0.00025 -0.00038 -0.00060
Pb4 -0.00100 -0.00009 -0.00010
Pb5 -0.00077 -0.00082 0.00155
Pb6 -0.00027 -0.00049 0.00232
Pb7 0.00012 -0.00132 0.00002
Pb8 0.00248 0.00078 -0.00026
Pb9 -0.00013 -0.00025 -0.00039
Pb10 -0.00888 -0.01225 -0.00326
Pb11 -0.00014 -0.00004 0.00012
Pb12 -0.02722 0.06846 -0.01949

O22 moved by -0.00122 -0.01495 0.00000
O1 0.00536 -0.00004 0.00550
O2 -0.00117 0.00066 0.00079
O3 -0.00103 0.00267 0.00101
O4 -0.00043 0.00059 -0.00039
O5 -0.00970 -0.01171 0.00939
O6 0.00017 0.00073 -0.00029
O7 0.00051 -0.00079 -0.00100
O8 0.00052 0.00185 0.00008
O9 0.00072 -0.00093 0.00121
O10 -0.00088 -0.00078 -0.00102
O11 0.00058 -0.00059 0.00099
O12 -0.00119 0.00016 -0.00209
O13 -0.00070 -0.00047 -0.00065
O14 -0.00027 0.00054 0.00032
O15 0.00169 0.00011 -0.00049
O16 0.00107 -0.00259 -0.00091
O17 -0.00079 -0.00075 -0.00027
O18 -0.00056 -0.00019 -0.00136
O19 -0.00049 -0.00080 0.00044
O20 -0.00074 -0.02609 -0.01586
O21 -0.00039 0.00222 0.00135
O22 0.04251 0.20009 0.01764
O23 0.00083 -0.00021 0.00186
O24 0.00348 -0.00327 0.00013
K1 0.00025 0.00157 -0.00013
K2 -0.00020 0.00109 -0.00016
K3 0.00012 -0.00090 -0.00006
K4 -0.00004 -0.00060 0.00005
K5 0.00014 -0.00037 0.00059
K6 -0.00021 -0.00011 0.00076
K7 -0.00089 -0.00230 -0.00169
K8 0.00024 -0.00249 -0.00199
Ag1 -0.06679 -0.09776 -0.02896
Ag2 -0.00002 -0.00016 0.00006
Ag3 0.00032 -0.00040 -0.00074
Ag4 -0.00443 0.00164 0.00251
Au1 0.00115 0.00028 -0.00291
Au2 0.00025 0.00077 0.00018
Au3 -0.00011 0.00136 -0.00069
Au4 -0.00006 0.00078 0.00004
Pb1 0.00043 0.00102 -0.00215
Pb2 0.00153 -0.01423 -0.00155
Pb3 0.00007 0.00041 -0.00046
Pb4 -0.00104 0.00000 0.00021
Pb5 -0.00085 -0.00086 0.00138
Pb6 -0.00017 -0.00037 0.00287
Pb7 -0.00014 -0.00127 0.00029
Pb8 0.00243 0.00087 0.00005
Pb9 -0.00012 -0.00021 -0.00075
Pb10 0.00432 0.01241 0.00276
Pb11 0.00045 0.00219 -0.00008
Pb12 0.02425 -0.06280 0.01419

O22 moved by 0.00163 0.00111 0.01487
O1 -0.00114 -0.00853 0.00320
O2 -0.00158 0.00195 0.00236
O3 0.00104 -0.00189 -0.00880
O4 -0.00098 0.00035 0.00039
O5 -0.00357 -0.00623 -0.00493
O6 0.00051 0.00196 0.00059
O7 0.00016 -0.00022 0.00092
O8 0.00008 0.00232 0.00213
O9 0.00086 -0.00003 0.00335
O10 -0.00105 -0.00055 0.00028
O11 0.00056 0.00018 0.00293
O12 -0.00102 0.00086 -0.00006
O13 -0.00088 -0.00023 0.00155
O14 -0.00060 0.00075 0.00288
O15 0.00154 0.00031 0.00085
O16 0.00091 -0.00234 -0.00007
O17 -0.00069 -0.00011 0.00173
O18 -0.00007 0.00015 0.00029
O19 -0.00070 -0.00363 -0.00047
O20 -0.00122 0.01689 -0.00162
O21 -0.00005 0.00250 0.00514
O22 -0.03757 -0.03007 -0.08486
O23 0.00046 -0.00091 0.00556
O24 0.00255 0.00104 -0.01091
K1 -0.00010 0.00112 0.00043
K2 0.00015 0.00006 0.00014
K3 0.00004 -0.00072 -0.00157
K4 0.00003 -0.00048 -0.00149
K5 0.00006 -0.00012 -0.00096
K6 -0.00014 0.00005 -0.00082
K7 0.00264 0.00248 0.00546
K8 -0.00240 0.00135 0.00478
Ag1 0.03761 0.04645 0.02802
Ag2 -0.00005 0.00026 -0.00045
Ag3 0.00113 -0.00108 -0.00188
Ag4 0.00037 0.00046 0.00134
Au1 0.00185 -0.00229 0.00369
Au2 0.00149 -0.00030 -0.00031
Au3 -0.00029 0.00130 -0.00042
Au4 -0.00061 -0.00014 0.00030
Pb1 0.00027 -0.00026 -0.00388
Pb2 -0.01154 0.00414 0.02417
Pb3 -0.00075 -0.00143 -0.00349
Pb4 -0.00081 -0.00058 -0.00176
Pb5 -0.00055 -0.00140 -0.00012
Pb6 -0.00084 -0.00113 -0.00049
Pb7 0.00026 -0.00181 -0.00244
Pb8 0.00274 0.00026 -0.00189
Pb9 0.00024 0.00086 -0.00381
Pb10 -0.00503 0.00067 0.00759
Pb11 0.00015 0.00224 -0.00109
Pb12 0.01653 -0.02453 0.02850

O22 moved by -0.00163 -0.00111 -0.01487
O1 0.00058 0.00442 -0.00508
O2 -0.00008 -0.00050 -0.00055
O3 0.00269 -0.00008 0.01100
O4 -0.00035 0.00029 -0.00146
O5 0.00409 0.00509 0.00713
O6 0.00019 0.00001 -0.00179
O7 0.00085 -0.00130 -0.00274
O8 0.00089 0.00144 -0.00163
O9 0.00113 -0.00095 -0.00022
O10 -0.00074 -0.00098 -0.00210
O11 0.00036 -0.00131 -0.00072
O12 -0.00134 -0.00043 -0.00379
O13 -0.00054 -0.00069 -0.00251
O14 0.00007 0.00040 -0.00187
O15 0.00181 -0.00005 -0.00160
O16 0.00084 -0.00268 -0.00174
O17 -0.00086 -0.00129 -0.00194
O18 -0.00041 0.00051 -0.00229
O19 -0.00034 0.00138 -0.00130
O20 0.00068 -0.01672 0.00073
O21 -0.00040 0.00199 -0.00210
O22 0.03415 0.03201 0.08469
O23 0.00076 0.00058 -0.00229
O24 -0.00060 0.00117 0.01136
K1 0.00032 0.00031 -0.00028
K2 -0.00002 -0.00051 -0.00052
K3 0.00017 -0.00107 0.00122
K4 -0.00008 -0.00074 0.00132
K5 0.00024 -0.00057 0.00184
K6 -0.00029 -0.00023 0.00205
K7 -0.00263 -0.00056 -0.00579
K8 0.00202 -0.00102 -0.00550
Ag1 -0.03818 -0.04720 -0.02750
Ag2 0.00001 -0.00034 0.00038
Ag3 -0.00035 0.00018 0.00023
Ag4 -0.00113 0.00000 0.00060
Au1 -0.00241 0.00238 -0.00345
Au2 -0.00083 0.00167 0.00059
Au3 0.00005 0.00141 -0.00092
Au4 0.00054 0.00148 -0.00018
Pb1 0.00042 0.00193 -0.00032
Pb2 0.01413 -0.00472 -0.02271
Pb3 0.00057 0.00148 0.00242
Pb4 -0.00123 0.00048 0.00187
Pb5 -0.00107 -0.00028 0.00303
Pb6 0.00040 0.00027 0.00568
Pb7 -0.00028 -0.00078 0.00273
Pb8 0.00217 0.00139 0.00167
Pb9 -0.00047 -0.00127 0.00266
Pb10 0.00059 -0.00050 -0.00801
Pb11 0.00015 -0.00003 0.00115
Pb12 -0.01625 0.02448 -0.03143

O23 moved by 0.01500 0.00003 -0.00002
O1 -0.00024 -0.00206 -0.00084
O2 -0.00085 0.00076 0.00104
O3 0.00187 -0.00068 0.00116
O4 -0.00069 0.00032 -0.00044
O5 0.00047 -0.00038 0.00131
O6 0.00037 0.00103 -0.00047
O7 0.00048 -0.00073 -0.00078
O8 0.00043 0.00196 0.00041
O9 0.00098 -0.00047 0.00168
O10 -0.00101 -0.00093 -0.00073
O11 0.00046 -0.00052 0.00124
O12 -0.00125 0.00022 -0.00172
O13 0.00042 -0.00027 0.00100
O14 -0.00197 -0.00229 -0.01063
O15 0.00166 0.00038 -0.00023
O16 -0.00089 0.00519 -0.00470
O17 -0.00059 -0.00063 0.00013
O18 0.01962 -0.00711 0.01215
O19 0.01854 0.00043 0.00051
O20 -0.00219 0.00039 -0.00092
O21 0.01737 -0.00055 0.00241
O22 -0.00270 0.00059 0.00069
O23 -0.13063 0.00166 0.00016
O24 0.00301 0.00116 0.00044
K1 0.00011 0.00072 -0.00002
K2 0.00007 -0.00022 -0.00028
K3 0.00010 -0.00087 -0.00030
K4 -0.00002 -0.00058 -0.00019
K5 0.00139 -0.00082 0.00004
K6 -0.00111 -0.00039 0.00133
K7 0.00538 0.00469 -0.00559
K8 0.00828 -0.00476 0.00833
Ag1 0.00006 0.00009 -0.00008
Ag2 -0.00003 -0.00003 -0.00006
Ag3 -0.00107 0.00057 -0.00034
Ag4 0.00124 -0.00044 0.00026
Au1 -0.00019 -0.00001 0.00014
Au2 0.00043 0.00062 0.00009
Au3 -0.00011 0.00139 -0.00075
Au4 0.00161 0.00005 -0.00135
Pb1 0.00036 0.00078 -0.00223
Pb2 0.00093 -0.00039 0.00090
Pb3 -0.00013 -0.00003 -0.00076
Pb4 -0.00098 -0.00019 -0.00012
Pb5 -0.00079 -0.00088 0.00133
Pb6 -0.00049 -0.00059 0.00197
Pb7 0.01642 0.00428 0.00906
Pb8 0.00275 0.00097 -0.00087
Pb9 0.03317 0.00675 -0.01310
Pb10 -0.00251 -0.00038 0.00005
Pb11 0.01222 -0.00785 0.00194
Pb12 0.00024 0.00003 -0.00226

O23 moved by -0.01500 -0.00003 0.00002
O1 -0.00017 -0.00212 -0.00097
O2 -0.00081 0.00070 0.00074
O3 0.00194 -0.00117 0.00101
O4 -0.00064 0.00031 -0.00066
O5 0.00008 -0.00070 0.00085
O6 0.00034 0.00094 -0.00075
O7 0.00054 -0.00079 -0.00106
O8 0.00054 0.00181 0.00007
O9 0.00101 -0.00050 0.00145
O10 -0.00077 -0.00061 -0.00110
O11 0.00045 -0.00061 0.00095
O12 -0.00111 0.00021 -0.00216
O13 -0.00186 -0.00067 -0.00199
O14 0.00156 0.00346 0.01183
O15 0.00170 -0.00013 -0.00053
O16 0.00275 -0.01035 0.00302
O17 -0.00097 -0.00078 -0.00035
O18 -0.01977 0.00765 -0.01381
O19 -0.01977 -0.00292 -0.00251
O20 0.00168 -0.00034 0.00013
O21 -0.01803 0.00541 0.00068
O22 -0.00089 0.00089 0.00078
O23 0.13609 -0.00046 0.00046
O24 -0.00112 0.00105 0.00003
K1 0.00010 0.00070 0.00020
K2 0.00007 -0.00023 -0.00006
K3 0.00012 -0.00092 -0.00005
K4 -0.00003 -0.00064 0.00004
K5 -0.00110 0.00013 0.00085
K6 0.00069 0.00022 -0.00010
K7 -0.00559 -0.00272 0.00434
K8 -0.00847 0.00523 -0.00993
Ag1 0.00000 0.00001 0.00019
Ag2 -0.00001 -0.00005 0.00000
Ag3 0.00185 -0.00147 -0.00133
Ag4 -0.00201 0.00090 0.00169
Au1 -0.00034 0.00012 0.00020
Au2 0.00022 0.00076 0.00020
Au3 -0.00013 0.00132 -0.00059
Au4 -0.00174 0.00127 0.00141
Pb1 0.00031 0.00088 -0.00194
Pb2 0.00098 -0.00025 0.00067
Pb3 -0.00004 0.00008 -0.00027
Pb4 -0.00107 0.00010 0.00025
Pb5 -0.00083 -0.00079 0.00161
Pb6 0.00006 -0.00025 0.00325
Pb7 -0.01620 -0.00652 -0.00823
Pb8 0.00215 0.00069 0.00067
Pb9 -0.03837 -0.00853 0.01439
Pb10 -0.00196 0.00050 -0.00054
Pb11 -0.01152 0.00930 -0.00192
Pb12 0.00009 -0.00014 -0.00110

O23 moved by 0.00122 0.01495 0.00000
O1 -0.00030 -0.00181 -0.00032
O2 -0.00100 0.00091 0.00168
O3 0.00158 -0.00061 0.00199
O4 -0.00078 0.00038 0.00008
O5 0.00037 0.00054 0.00233
O6 0.00041 0.00122 0.00016
O7 0.00035 -0.00057 -0.00014
O8 0.00034 0.00214 0.00093
O9 0.00090 -0.00042 0.00219
O10 -0.00123 -0.00080 -0.00023
O11 0.00051 -0.00034 0.00186
O12 -0.00116 0.00094 -0.00073
O13 0.00067 0.00125 0.00193
O14 -0.00374 -0.00468 -0.00286
O15 0.00159 0.00058 -0.00062
O16 0.00825 0.00785 -0.00656
O17 -0.00063 0.00030 -0.00029
O18 -0.00604 -0.00799 -0.01102
O19 0.00216 -0.00497 0.00115
O20 -0.00023 0.00274 0.00094
O21 -0.00131 0.00767 0.00283
O22 -0.00194 0.00080 -0.00001
O23 -0.01002 -0.10062 0.01077
O24 0.00122 0.00346 -0.00120
K1 0.00010 0.00079 -0.00056
K2 0.00007 -0.00015 -0.00080
K3 0.00009 -0.00080 -0.00081
K4 -0.00002 -0.00052 -0.00069
K5 0.00054 -0.00090 0.00261
K6 -0.00059 -0.00052 0.00238
K7 0.00334 0.00333 -0.00404
K8 -0.00429 0.00333 -0.00581
Ag1 0.00018 0.00050 -0.00011
Ag2 -0.00006 0.00002 -0.00020
Ag3 0.00080 -0.00032 -0.00030
Ag4 0.00108 -0.00078 0.00013
Au1 0.00021 -0.00033 0.00000
Au2 0.00082 0.00031 -0.00006
Au3 -0.00004 0.00161 -0.00063
Au4 -0.00931 -0.00033 -0.00391
Pb1 0.00045 0.00060 -0.00284
Pb2 0.00115 -0.00061 0.00071
Pb3 -0.00032 -0.00029 -0.00184
Pb4 -0.00085 -0.00042 -0.00041
Pb5 -0.00070 -0.00108 0.00072
Pb6 -0.00118 -0.00151 0.00114
Pb7 0.00609 0.02095 0.01874
Pb8 0.00285 -0.00014 -0.00157
Pb9 0.01943 0.02229 -0.00332
Pb10 -0.00203 -0.00175 -0.00221
Pb11 -0.00692 0.05053 0.00149
Pb12 -0.00086 -0.00180 -0.00267

O23 moved by -0.00122 -0.01495 0.00000
O1 -0.00012 -0.00236 -0.00148
O2 -0.00066 0.00055 0.00011
O3 0.00223 -0.00124 0.00017
O4 -0.00056 0.00025 -0.00117
O5 0.00019 -0.00162 -0.00016
O6 0.00029 0.00075 -0.00137
O7 0.00066 -0.00095 -0.00170
O8 0.00063 0.00162 -0.00045
O9 0.00110 -0.00055 0.00095
O10 -0.00056 -0.00074 -0.00159
O11 0.00041 -0.00079 0.00033
O12 -0.00120 -0.00052 -0.00313
O13 -0.00208 -0.00217 -0.00288
O14 0.00328 0.00577 0.00370
O15 0.00177 -0.00032 -0.00014
O16 -0.00663 -0.01310 0.00492
O17 -0.00093 -0.00170 0.00007
O18 0.00550 0.00874 0.00893
O19 -0.00320 0.00289 -0.00291
O20 -0.00029 -0.00269 -0.00175
O21 0.00092 -0.00331 0.00018
O22 -0.00166 0.00068 0.00149
O23 0.00915 0.10365 -0.00875
O24 0.00068 -0.00125 0.00170
K1 0.00012 0.00063 0.00072
K2 0.00006 -0.00030 0.00045
K3 0.00013 -0.00098 0.00046
K4 -0.00003 -0.00070 0.00053
K5 -0.00023 0.00019 -0.00173
K6 0.00014 0.00033 -0.00115
K7 -0.00362 -0.00147 0.00295
K8 0.00421 -0.00313 0.00454
Ag1 -0.00012 -0.00041 0.00021
Ag2 0.00002 -0.00009 0.00014
Ag3 -0.00007 -0.00054 -0.00136
Ag4 -0.00183 0.00117 0.00176
Au1 -0.00074 0.00043 0.00034
Au2 -0.00016 0.00107 0.00034
Au3 -0.00021 0.00111 -0.00071
Au4 0.00921 0.00169 0.00402
Pb1 0.00022 0.00106 -0.00135
Pb2 0.00076 -0.00003 0.00085
Pb3 0.00015 0.00034 0.00080
Pb4 -0.00119 0.00033 0.00053
Pb5 -0.00092 -0.00060 0.00222
Pb6 0.00074 0.00066 0.00406
Pb7 -0.00543 -0.02287 -0.01722
Pb8 0.00206 0.00179 0.00134
Pb9 -0.02019 -0.02264 0.00238
Pb10 -0.00244 0.00186 0.00173
Pb11 0.00924 -0.05222 -0.00126
Pb12 0.00119 0.00170 -0.00069

O23 moved by 0.00163 0.00111 0.01487
O1 -0.00086 -0.00147 0.00192
O2 -0.00138 0.00147 0.00344
O3 0.00158 -0.00107 0.00250
O4 -0.00101 0.00056 0.00139
O5 0.00062 -0.00064 0.00290
O6 0.00054 0.00180 0.00175
O7 0.00001 -0.00010 0.00157
O8 -0.00002 0.00252 0.00263
O9 0.00065 -0.00029 0.00352
O10 -0.00130 -0.00051 0.00071
O11 0.00063 0.00024 0.00351
O12 -0.00091 0.00151 0.00081
O13 0.00037 0.00100 0.00252
O14 -0.00779 0.00399 0.00952
O15 0.00145 0.00054 0.00062
O16 0.00050 -0.00787 -0.00695
O17 -0.00057 0.00060 0.00156
O18 0.01435 -0.01197 -0.00231
O19 0.00486 0.00337 -0.00780
O20 -0.00060 -0.00210 0.00053
O21 0.00092 0.00138 -0.00838
O22 -0.00198 0.00050 0.00462
O23 -0.01463 0.00050 -0.12534
O24 0.00143 -0.00005 0.00574
K1 0.00003 0.00096 -0.00168
K2 0.00013 -0.00002 -0.00191
K3 0.00004 -0.00064 -0.00204
K4 0.00002 -0.00040 -0.00193
K5 0.00010 -0.00017 0.00056
K6 -0.00004 0.00017 0.00145
K7 -0.00449 -0.00107 0.00625
K8 0.00942 -0.00572 0.01279
Ag1 -0.00037 -0.00038 -0.00045
Ag2 -0.00013 0.00017 -0.00058
Ag3 0.00228 -0.00252 -0.00037
Ag4 -0.00075 0.00010 0.00171
Au1 0.00139 -0.00140 -0.00038
Au2 0.00187 -0.00060 -0.00045
Au3 -0.00024 0.00145 -0.00028
Au4 -0.00051 0.00278 -0.00017
Pb1 0.00071 0.00002 -0.00451
Pb2 0.00127 -0.00109 -0.00246
Pb3 -0.00089 -0.00111 -0.00472
Pb4 -0.00068 -0.00084 -0.00210
Pb5 -0.00045 -0.00164 -0.00090
Pb6 -0.00149 -0.00189 -0.00142
Pb7 0.01269 0.02295 0.05571
Pb8 0.00295 -0.00062 -0.00272
Pb9 -0.02122 -0.00217 0.03819
Pb10 -0.00211 0.00075 -0.00175
Pb11 0.00314 -0.00190 0.01943
Pb12 0.00047 0.00088 -0.00626

O23 moved by -0.00163 -0.00111 -0.01487
O1 0.00044 -0.00270 -0.00372
O2 -0.00028 -0.00002 -0.00165
O3 0.00223 -0.00077 -0.00032
O4 -0.00032 0.00007 -0.00248
O5 -0.00007 -0.00042 -0.00072
O6 0.00017 0.00017 -0.00296
O7 0.00101 -0.00142 -0.00340
O8 0.00099 0.00125 -0.00214
O9 0.00134 -0.00069 -0.00039
O10 -0.00049 -0.00103 -0.00253
O11 0.00028 -0.00137 -0.00131
O12 -0.00145 -0.00108 -0.00467
O13 -0.00178 -0.00190 -0.00347
O14 0.00704 -0.00276 -0.00816
O15 0.00191 -0.00028 -0.00138
O16 0.00126 0.00284 0.00509
O17 -0.00098 -0.00200 -0.00178
O18 -0.01454 0.01257 0.00037
O19 -0.00596 -0.00561 0.00613
O20 0.00010 0.00216 -0.00131
O21 -0.00131 0.00312 0.01134
O22 -0.00161 0.00100 -0.00317
O23 0.01480 -0.00401 0.12612
O24 0.00045 0.00228 -0.00529
K1 0.00019 0.00046 0.00184
K2 0.00000 -0.00043 0.00156
K3 0.00017 -0.00114 0.00169
K4 -0.00007 -0.00082 0.00177
K5 0.00020 -0.00053 0.00035
K6 -0.00040 -0.00036 -0.00019
K7 0.00438 0.00305 -0.00746
K8 -0.01007 0.00647 -0.01465
Ag1 0.00044 0.00049 0.00055
Ag2 0.00009 -0.00024 0.00051
Ag3 -0.00153 0.00160 -0.00127
Ag4 0.00006 0.00033 0.00021
Au1 -0.00192 0.00150 0.00071
Au2 -0.00121 0.00198 0.00073
Au3 -0.00001 0.00127 -0.00106
Au4 0.00040 -0.00139 0.00024
Pb1 -0.00004 0.00164 0.00032
Pb2 0.00064 0.00045 0.00402
Pb3 0.00072 0.00116 0.00367
Pb4 -0.00137 0.00075 0.00222
Pb5 -0.00117 -0.00004 0.00383
Pb6 0.00105 0.00103 0.00662
Pb7 -0.01092 -0.02326 -0.05215
Pb8 0.00196 0.00226 0.00250
Pb9 0.02056 0.00166 -0.03941
Pb10 -0.00236 -0.00065 0.00125
Pb11 -0.00288 0.00439 -0.01950
Pb12 -0.00015 -0.00102 0.00290

O24 moved by 0.01500 0.00003 -0.00002
O1 -0.00059 -0.00417 -0.00938
O2 0.00106 -0.00020 0.00145
O3 0.00006 0.00998 -0.00349
O4 -0.00065 0.00043 -0.00041
O5 0.01951 -0.00776 0.01352
O6 0.00046 0.00103 -0.00031
O7 0.00047 -0.00070 -0.00077
O8 0.00046 0.00191 0.00036
O9 0.00077 -0.00060 0.00166
O10 -0.00090 -0.00075 -0.00083
O11 0.00055 -0.00043 0.00128
O12 -0.00117 0.00025 -0.00181
O13 -0.00073 -0.00045 -0.00034
O14 -0.00027 0.00056 0.00053
O15 0.00167 0.00014 -0.00030
O16 0.00084 -0.00236 -0.00089
O17 -0.00077 -0.00066 0.00001
O18 -0.00005 0.00048 -0.00081
O19 -0.00242 -0.00074 -0.00141
O20 0.01777 0.00209 0.00133
O21 -0.00107 0.00215 0.00143
O22 0.01823 -0.00365 0.00042
O23 0.00268 -0.00005 0.00188
O24 -0.13475 0.00014 0.00196
K1 0.00131 0.00035 -0.00050
K2 -0.00078 -0.00043 0.00040
K3 0.00011 -0.00088 -0.00028
K4 -0.00002 -0.00059 -0.00017
K5 0.00015 -0.00034 0.00035
K6 -0.00022 -0.00010 0.00052
K7 0.00562 0.00414 -0.00587
K8 0.00862 -0.00484 0.00901
Ag1 0.00030 0.00008 -0.00026
Ag2 -0.00002 -0.00003 0.00000
Ag3 0.00042 -0.00047 -0.00089
Ag4 0.00128 -0.00055 0.00025
Au1 -0.00129 0.00172 0.00036
Au2 0.00042 0.00063 0.00011
Au3 -0.00013 0.00135 -0.00065
Au4 -0.00002 0.00075 0.00005
Pb1 0.00039 0.00071 -0.00275
Pb2 0.01264 0.00338 0.00759
Pb3 -0.00012 -0.00002 -0.00081
Pb4 -0.00101 -0.00008 -0.00006
Pb5 -0.00079 -0.00095 0.00134
Pb6 -0.00026 -0.00047 0.00240
Pb7 -0.00005 -0.00135 0.00031
Pb8 0.00247 0.00080 -0.00022
Pb9 -0.00002 -0.00010 -0.00109
Pb10 0.01205 -0.00904 0.00187
Pb11 -0.00011 0.00069 0.00034
Pb12 0.03791 0.00898 -0.01646

O24 moved by -0.01500 -0.00003 0.00002
O1 0.00010 -0.00001 0.00737
O2 -0.00270 0.00167 0.00035
O3 0.00363 -0.01168 0.00555
O4 -0.00069 0.00020 -0.00067
O5 -0.01926 0.00684 -0.01167
O6 0.00025 0.00096 -0.00090
O7 0.00054 -0.00082 -0.00105
O8 0.00051 0.00186 0.00013
O9 0.00122 -0.00037 0.00148
O10 -0.00089 -0.00078 -0.00099
O11 0.00036 -0.00069 0.00093
O12 -0.00119 0.00018 -0.00205
O13 -0.00070 -0.00048 -0.00062
O14 -0.00025 0.00059 0.00049
O15 0.00169 0.00012 -0.00045
O16 0.00091 -0.00266 -0.00091
O17 -0.00079 -0.00074 -0.00022
O18 -0.00042 0.00020 -0.00118
O19 0.00136 -0.00147 -0.00037
O20 -0.01810 -0.00177 -0.00191
O21 0.00061 0.00235 0.00157
O22 -0.02162 0.00475 0.00095
O23 -0.00146 -0.00026 0.00137
O24 0.13244 0.00065 0.00115
K1 -0.00109 0.00107 0.00066
K2 0.00091 -0.00002 -0.00074
K3 0.00011 -0.00091 -0.00008
K4 -0.00002 -0.00063 0.00000
K5 0.00014 -0.00035 0.00053
K6 -0.00021 -0.00008 0.00071
K7 -0.00624 -0.00250 0.00530
K8 -0.00846 0.00487 -0.00977
Ag1 -0.00020 0.00005 0.00039
Ag2 -0.00002 -0.00004 -0.00007
Ag3 0.00036 -0.00043 -0.00076
Ag4 -0.00199 0.00092 0.00164
Au1 0.00078 -0.00161 0.00002
Au2 0.00024 0.00075 0.00017
Au3 -0.00011 0.00136 -0.00068
Au4 -0.00003 0.00060 0.00007
Pb1 0.00028 0.00094 -0.00144
Pb2 -0.01110 -0.00441 -0.00658
Pb3 -0.00006 0.00006 -0.00027
Pb4 -0.00103 -0.00001 0.00017
Pb5 -0.00083 -0.00072 0.00158
Pb6 -0.00018 -0.00039 0.00279
Pb7 0.00003 -0.00124 -0.00001
Pb8 0.00243 0.00086 0.00000
Pb9 -0.00022 -0.00033 -0.00005
Pb10 -0.01685 0.00985 -0.00234
Pb11 0.00042 0.00149 -0.00028
Pb12 -0.03264 -0.00776 0.01066

O24 moved by 0.00122 0.01495 0.00000
O1 -0.00293 -0.00679 -0.00322
O2 0.00064 0.00174 0.00227
O3 0.00994 0.01097 -0.00679
O4 -0.00073 0.00070 -0.00086
O5 -0.00512 -0.01049 -0.00869
O6 0.00050 0.00203 -0.00080
O7 0.00038 -0.00048 -0.00026
O8 0.00033 0.00203 0.00098
O9 0.00060 -0.00043 0.00230
O10 -0.00095 -0.00068 -0.00043
O11 0.00061 0.00033 0.00223
O12 -0.00113 0.00044 -0.00119
O13 -0.00080 -0.00040 0.00033
O14 -0.00024 0.00068 0.00105
O15 0.00162 0.00019 0.00012
O16 0.00057 -0.00236 -0.00016
O17 -0.00074 -0.00049 0.00064
O18 -0.00015 0.00134 0.00024
O19 -0.00056 0.00161 0.00034
O20 0.00272 -0.00400 0.00193
O21 -0.00038 0.00226 0.00060
O22 -0.00383 0.00506 0.00070
O23 0.00082 0.00221 0.00028
O24 -0.00889 -0.10445 0.01541
K1 0.00044 0.00027 0.00233
K2 -0.00025 -0.00057 0.00175
K3 0.00010 -0.00081 -0.00078
K4 -0.00002 -0.00053 -0.00066
K5 0.00013 -0.00026 -0.00018
K6 -0.00021 -0.00003 -0.00002
K7 0.00307 0.00325 -0.00364
K8 -0.00420 0.00320 -0.00539
Ag1 -0.00416 -0.00416 -0.00179
Ag2 0.00006 0.00024 -0.00012
Ag3 0.00064 -0.00063 -0.00122
Ag4 0.00111 -0.00064 0.00009
Au1 0.00181 0.00077 0.00155
Au2 0.00079 0.00033 -0.00004
Au3 -0.00020 0.00132 -0.00057
Au4 0.00023 0.00112 0.00021
Pb1 0.00043 -0.00047 -0.00363
Pb2 0.00226 0.02084 0.01556
Pb3 -0.00078 -0.00117 -0.00170
Pb4 -0.00094 -0.00025 -0.00067
Pb5 -0.00067 -0.00123 0.00112
Pb6 -0.00045 -0.00068 0.00137
Pb7 0.00017 -0.00151 0.00014
Pb8 0.00257 0.00064 -0.00080
Pb9 -0.00110 -0.00179 -0.00146
Pb10 -0.01376 0.05715 -0.00124
Pb11 0.00024 -0.00058 -0.00196
Pb12 0.02040 0.02513 -0.00525

O24 moved by -0.00122 -0.01495 0.00000
O1 0.00246 0.00268 0.00153
O2 -0.00232 -0.00027 -0.00048
O3 -0.00600 -0.01259 0.00876
O4 -0.00060 -0.00007 -0.00023
O5 0.00574 0.00935 0.01096
O6 0.00021 -0.00006 -0.00041
O7 0.00063 -0.00104 -0.00157
O8 0.00064 0.00173 -0.00049
O9 0.00140 -0.00055 0.00083
O10 -0.00084 -0.00085 -0.00139
O11 0.00031 -0.00146 -0.00003
O12 -0.00123 -0.00001 -0.00267
O13 -0.00062 -0.00053 -0.00129
O14 -0.00029 0.00047 -0.00004
O15 0.00173 0.00006 -0.00088
O16 0.00118 -0.00266 -0.00164
O17 -0.00082 -0.00092 -0.00085
O18 -0.00032 -0.00066 -0.00224
O19 -0.00048 -0.00382 -0.00208
O20 -0.00323 0.00394 -0.00272
O21 -0.00008 0.00224 0.00239
O22 0.00019 -0.00342 0.00076
O23 0.00039 -0.00251 0.00294
O24 0.01291 0.10293 -0.01360
K1 -0.00023 0.00116 -0.00217
K2 0.00040 0.00013 -0.00209
K3 0.00012 -0.00097 0.00043
K4 -0.00003 -0.00069 0.00050
K5 0.00017 -0.00043 0.00107
K6 -0.00023 -0.00015 0.00125
K7 -0.00357 -0.00149 0.00285
K8 0.00422 -0.00289 0.00428
Ag1 0.00423 0.00427 0.00193
Ag2 -0.00010 -0.00031 0.00005
Ag3 0.00013 -0.00026 -0.00043
Ag4 -0.00184 0.00107 0.00186
Au1 -0.00230 -0.00072 -0.00119
Au2 -0.00014 0.00105 0.00032
Au3 -0.00005 0.00139 -0.00076
Au4 -0.00028 0.00024 -0.00009
Pb1 0.00024 0.00213 -0.00055
Pb2 -0.00102 -0.02214 -0.01509
Pb3 0.00060 0.00122 0.00064
Pb4 -0.00110 0.00015 0.00078
Pb5 -0.00095 -0.00045 0.00181
Pb6 0.00001 -0.00018 0.00383
Pb7 -0.00019 -0.00108 0.00017
Pb8 0.00234 0.00102 0.00058
Pb9 0.00086 0.00134 0.00031
Pb10 0.00722 -0.05283 0.00046
Pb11 0.00007 0.00277 0.00201
Pb12 -0.01954 -0.02535 0.00167

O24 moved by 0.00163 0.00111 0.01487
O1 -0.00599 0.00132 0.00459
O2 -0.00076 0.00265 0.00366
O3 0.00145 -0.00783 -0.00516
O4 -0.00099 0.00085 0.00077
O5 0.01445 -0.01310 0.00030
O6 0.00064 0.00230 0.00112
O7 0.00002 -0.00005 0.00148
O8 -0.00003 0.00245 0.00268
O9 0.00045 -0.00034 0.00352
O10 -0.00110 -0.00049 0.00063
O11 0.00071 0.00069 0.00375
O12 -0.00098 0.00105 0.00049
O13 -0.00093 -0.00016 0.00215
O14 -0.00064 0.00085 0.00353
O15 0.00150 0.00035 0.00121
O16 0.00085 -0.00236 0.00028
O17 -0.00066 0.00006 0.00228
O18 0.00003 0.00020 0.00076
O19 -0.00084 -0.00345 -0.00013
O20 0.00544 0.00435 -0.00770
O21 -0.00018 0.00219 0.00495
O22 0.00114 0.00067 -0.01052
O23 0.00106 -0.00144 0.00716
O24 -0.01284 0.00925 -0.11784
K1 0.00008 0.00075 0.00008
K2 0.00023 -0.00016 0.00048
K3 0.00004 -0.00065 -0.00201
K4 0.00002 -0.00041 -0.00190
K5 0.00003 -0.00006 -0.00138
K6 -0.00012 0.00009 -0.00126
K7 -0.00549 -0.00125 0.00732
K8 0.01045 -0.00606 0.01366
Ag1 0.00014 0.00013 0.00203
Ag2 -0.00005 0.00029 -0.00047
Ag3 0.00133 -0.00126 -0.00219
Ag4 -0.00087 0.00026 0.00174
Au1 0.00347 -0.00245 0.00204
Au2 0.00185 -0.00059 -0.00044
Au3 -0.00035 0.00128 -0.00034
Au4 -0.00070 -0.00016 0.00019
Pb1 0.00085 -0.00059 -0.00488
Pb2 0.00818 0.02062 0.04793
Pb3 -0.00127 -0.00167 -0.00477
Pb4 -0.00075 -0.00073 -0.00231
Pb5 -0.00042 -0.00175 -0.00065
Pb6 -0.00102 -0.00133 -0.00141
Pb7 0.00027 -0.00201 -0.00299
Pb8 0.00282 0.00010 -0.00241
Pb9 0.00030 0.00078 -0.00491
Pb10 -0.00070 -0.00321 0.01970
Pb11 0.00022 0.00181 -0.00124
Pb12 -0.02034 -0.00178 0.03642

O24 moved by -0.00163 -0.00111 -0.01487
O1 0.00575 -0.00557 -0.00666
O2 -0.00091 -0.00122 -0.00188
O3 0.00235 0.00598 0.00740
O4 -0.00034 -0.00022 -0.00185
O5 -0.01420 0.01211 0.00180
O6 0.00006 -0.00033 -0.00233
O7 0.00099 -0.00147 -0.00330
O8 0.00100 0.00132 -0.00219
O9 0.00154 -0.00063 -0.00038
O10 -0.00069 -0.00105 -0.00246
O11 0.00020 -0.00182 -0.00155
O12 -0.00138 -0.00062 -0.00435
O13 -0.00049 -0.00076 -0.00311
O14 0.00012 0.00030 -0.00252
O15 0.00186 -0.00010 -0.00196
O16 0.00090 -0.00266 -0.00209
O17 -0.00089 -0.00147 -0.00249
O18 -0.00050 0.00047 -0.00276
O19 -0.00021 0.00123 -0.00166
O20 -0.00590 -0.00427 0.00681
O21 -0.00027 0.00229 -0.00194
O22 -0.00479 0.00083 0.01205
O23 0.00018 0.00111 -0.00389
O24 0.01573 -0.00410 0.12010
K1 0.00014 0.00068 0.00007
K2 -0.00009 -0.00028 -0.00086
K3 0.00017 -0.00114 0.00166
K4 -0.00007 -0.00082 0.00174
K5 0.00027 -0.00064 0.00227
K6 -0.00031 -0.00027 0.00249
K7 0.00473 0.00286 -0.00791
K8 -0.00982 0.00582 -0.01415
Ag1 -0.00004 -0.00005 -0.00191
Ag2 0.00001 -0.00036 0.00040
Ag3 -0.00056 0.00036 0.00054
Ag4 0.00009 0.00013 0.00018
Au1 -0.00399 0.00258 -0.00171
Au2 -0.00120 0.00196 0.00072
Au3 0.00010 0.00143 -0.00099
Au4 0.00064 0.00151 -0.00007
Pb1 -0.00018 0.00225 0.00070
Pb2 -0.00794 -0.02326 -0.04909
Pb3 0.00111 0.00173 0.00371
Pb4 -0.00130 0.00064 0.00242
Pb5 -0.00120 0.00007 0.00357
Pb6 0.00058 0.00048 0.00660
Pb7 -0.00030 -0.00057 0.00329
Pb8 0.00208 0.00156 0.00219
Pb9 -0.00053 -0.00119 0.00377
Pb10 -0.00372 0.00300 -0.02003
Pb11 0.00008 0.00038 0.00132
Pb12 0.02110 0.00175 -0.03969

K1 moved by 0.01500 0.00003 -0.00002
O1 0.00199 -0.00342 0.00047
O2 0.00157 -0.00090 0.00244
O3 0.00542 -0.00031 0.00438
O4 0.00234 0.00084 0.00196
O5 0.00600 0.00254 -0.00471
O6 0.00608 0.00389 -0.00651
O7 0.00033 -0.00055 -0.00105
O8 0.00054 0.00188 0.00020
O9 0.00072 -0.00060 0.00140
O10 -0.00089 -0.00076 -0.00096
O11 0.00164 -0.00032 0.00092
O12 -0.00118 0.00020 -0.00200
O13 -0.00071 -0.00047 -0.00056
O14 -0.00025 0.00057 0.00042
O15 0.00168 0.00012 -0.00043
O16 0.00087 -0.00252 -0.00094
O17 -0.00078 -0.00071 -0.00016
O18 -0.00024 0.00032 -0.00106
O19 -0.00046 -0.00109 -0.00092
O20 -0.00051 0.00025 -0.00055
O21 -0.00023 0.00225 0.00145
O22 -0.00208 0.00062 0.00056
O23 0.00062 -0.00016 0.00154
O24 0.00215 0.00135 0.00006
K1 -0.07209 -0.00259 0.00456
K2 0.04717 -0.00024 -0.00038
K3 0.00013 -0.00092 -0.00015
K4 -0.00003 -0.00063 0.00000
K5 0.00015 -0.00036 0.00049
K6 -0.00022 -0.00009 0.00067
K7 -0.00018 0.00088 -0.00042
K8 -0.00002 0.00010 -0.00050
Ag1 0.00073 0.00070 0.00050
Ag2 0.00061 0.00054 0.00038
Ag3 0.00036 -0.00043 -0.00078
Ag4 -0.00038 0.00022 0.00108
Au1 0.00125 -0.00244 -0.00136
Au2 0.00034 0.00073 0.00023
Au3 -0.00011 0.00136 -0.00068
Au4 -0.00002 0.00068 0.00004
Pb1 -0.00199 0.00269 -0.00308
Pb2 -0.00134 0.00155 -0.00021
Pb3 0.00370 -0.00146 0.00220
Pb4 -0.00102 -0.00003 0.00011
Pb5 -0.00329 -0.00130 -0.00018
Pb6 -0.00021 -0.00041 0.00270
Pb7 -0.00002 -0.00128 0.00022
Pb8 0.00244 0.00084 -0.00004
Pb9 -0.00011 -0.00020 -0.00046
Pb10 -0.00455 -0.00041 -0.00213
Pb11 0.00015 0.00110 0.00009
Pb12 0.00394 -0.00164 0.00112

K1 moved by -0.01500 -0.00003 0.00002
O1 -0.00227 -0.00091 -0.00220
O2 -0.00337 0.00254 -0.00073
O3 -0.00147 -0.00150 -0.00199
O4 -0.00380 -0.00024 -0.00324
O5 -0.00570 -0.00379 0.00722
O6 -0.00513 -0.00176 0.00497
O7 0.00069 -0.00097 -0.00078
O8 0.00043 0.00188 0.00028
O9 0.00128 -0.00036 0.00173
O10 -0.00090 -0.00077 -0.00087
O11 -0.00073 -0.00081 0.00128
O12 -0.00118 0.00023 -0.00186
O13 -0.00072 -0.00046 -0.00041
O14 -0.00027 0.00058 0.00058
O15 0.00168 0.00014 -0.00033
O16 0.00087 -0.00250 -0.00086
O17 -0.00078 -0.00069 -0.00005
O18 -0.00023 0.00035 -0.00094
O19 -0.00058 -0.00113 -0.00085
O20 0.00000 -0.00019 -0.00024
O21 -0.00023 0.00224 0.00155
O22 -0.00152 0.00086 0.00091
O23 0.00061 -0.00014 0.00169
O24 -0.00025 0.00088 0.00042
K1 0.07229 0.00404 -0.00441
K2 -0.04701 -0.00024 0.00001
K3 0.00009 -0.00087 -0.00020
K4 -0.00001 -0.00059 -0.00016
K5 0.00015 -0.00034 0.00039
K6 -0.00021 -0.00009 0.00056
K7 -0.00023 0.00092 -0.00050
K8 0.00000 0.00015 -0.00069
Ag1 -0.00067 -0.00060 -0.00038
Ag2 -0.00065 -0.00062 -0.00045
Ag3 0.00041 -0.00047 -0.00086
Ag4 -0.00036 0.00019 0.00084
Au1 -0.00178 0.00254 0.00169
Au2 0.00031 0.00065 0.00005
Au3 -0.00013 0.00136 -0.00065
Au4 -0.00004 0.00067 0.00007
Pb1 0.00264 -0.00105 -0.00108
Pb2 0.00326 -0.00217 0.00174
Pb3 -0.00388 0.00153 -0.00331
Pb4 -0.00102 -0.00006 0.00001
Pb5 0.00166 -0.00037 0.00316
Pb6 -0.00023 -0.00045 0.00250
Pb7 0.00000 -0.00131 0.00009
Pb8 0.00246 0.00082 -0.00017
Pb9 -0.00013 -0.00023 -0.00067
Pb10 0.00009 0.00051 0.00159
Pb11 0.00016 0.00108 -0.00002
Pb12 -0.00360 0.00150 -0.00443

K1 moved by 0.00122 0.01495 0.00000
O1 -0.00169 0.00016 -0.00227
O2 -0.00303 0.00387 -0.00099
O3 0.00309 0.00185 0.00271
O4 0.00044 0.00321 0.00086
O5 0.00442 0.00180 -0.00220
O6 0.00421 0.00323 -0.00382
O7 0.00035 -0.00056 -0.00067
O8 0.00045 0.00195 0.00049
O9 0.00112 -0.00134 0.00203
O10 -0.00091 -0.00073 -0.00076
O11 0.00025 -0.00084 0.00123
O12 -0.00117 0.00029 -0.00170
O13 -0.00074 -0.00043 -0.00023
O14 -0.00029 0.00060 0.00075
O15 0.00165 0.00014 -0.00023
O16 0.00085 -0.00249 -0.00076
O17 -0.00076 -0.00062 0.00013
O18 -0.00022 0.00042 -0.00076
O19 -0.00051 -0.00107 -0.00064
O20 -0.00043 0.00021 -0.00007
O21 -0.00024 0.00227 0.00165
O22 -0.00159 -0.00015 0.00117
O23 0.00062 -0.00008 0.00185
O24 0.00068 0.00070 0.00032
K1 -0.00900 -0.02172 0.01728
K2 0.00383 -0.00872 0.00068
K3 0.00009 -0.00086 -0.00037
K4 0.00000 -0.00057 -0.00023
K5 0.00014 -0.00032 0.00026
K6 -0.00021 -0.00007 0.00043
K7 -0.00023 0.00094 -0.00065
K8 0.00001 0.00018 -0.00075
Ag1 0.00051 0.00029 0.00042
Ag2 0.00046 0.00022 0.00033
Ag3 0.00047 -0.00052 -0.00095
Ag4 -0.00030 0.00011 0.00086
Au1 -0.00375 0.00306 0.00277
Au2 0.00047 0.00057 0.00009
Au3 -0.00014 0.00135 -0.00064
Au4 -0.00005 0.00066 0.00009
Pb1 0.00236 0.01045 -0.00611
Pb2 0.00290 0.00960 -0.00276
Pb3 -0.00039 -0.00071 -0.00405
Pb4 -0.00099 -0.00012 -0.00018
Pb5 -0.00172 -0.00307 0.00104
Pb6 -0.00029 -0.00051 0.00222
Pb7 0.00003 -0.00136 -0.00007
Pb8 0.00249 0.00076 -0.00033
Pb9 -0.00020 -0.00029 -0.00094
Pb10 -0.00307 -0.00221 -0.00103
Pb11 0.00019 0.00101 -0.00020
Pb12 -0.00017 -0.00057 -0.00532

K1 moved by -0.00122 -0.01495 0.00000
O1 0.00154 -0.00467 0.00063
O2 0.00108 -0.00207 0.00262
O3 0.00072 -0.00374 -0.00051
O4 -0.00178 -0.00254 -0.00197
O5 -0.00398 -0.00293 0.00455
O6 -0.00341 -0.00120 0.00245
O7 0.00067 -0.00095 -0.00117
O8 0.00052 0.00182 0.00000
O9 0.00085 0.00038 0.00112
O10 -0.00088 -0.00080 -0.00106
O11 0.00068 -0.00026 0.00098
O12 -0.00120 0.00014 -0.00217
O13 -0.00069 -0.00049 -0.00074
O14 -0.00024 0.00055 0.00025
O15 0.00170 0.00011 -0.00053
O16 0.00090 -0.00253 -0.00105
O17 -0.00080 -0.00078 -0.00035
O18 -0.00026 0.00025 -0.00124
O19 -0.00053 -0.00114 -0.00113
O20 -0.00009 -0.00015 -0.00071
O21 -0.00021 0.00222 0.00135
O22 -0.00198 0.00163 0.00030
O23 0.00060 -0.00023 0.00138
O24 0.00120 0.00149 0.00014
K1 0.00926 0.02313 -0.01712
K2 -0.00370 0.00828 -0.00103
K3 0.00013 -0.00093 0.00001
K4 -0.00004 -0.00065 0.00007
K5 0.00016 -0.00038 0.00063
K6 -0.00022 -0.00011 0.00080
K7 -0.00018 0.00086 -0.00027
K8 -0.00003 0.00007 -0.00044
Ag1 -0.00045 -0.00021 -0.00032
Ag2 -0.00049 -0.00027 -0.00039
Ag3 0.00030 -0.00038 -0.00069
Ag4 -0.00044 0.00030 0.00106
Au1 0.00322 -0.00297 -0.00243
Au2 0.00018 0.00081 0.00019
Au3 -0.00010 0.00137 -0.00070
Au4 0.00000 0.00069 0.00002
Pb1 -0.00163 -0.00876 0.00176
Pb2 -0.00104 -0.01028 0.00448
Pb3 0.00020 0.00070 0.00300
Pb4 -0.00105 0.00003 0.00030
Pb5 0.00010 0.00139 0.00196
Pb6 -0.00014 -0.00035 0.00299
Pb7 -0.00005 -0.00122 0.00038
Pb8 0.00241 0.00090 0.00012
Pb9 -0.00004 -0.00014 -0.00019
Pb10 -0.00139 0.00233 0.00047
Pb11 0.00012 0.00117 0.00027
Pb12 0.00052 0.00052 0.00194

K1 moved by 0.00163 0.00111 0.01487
O1 -0.00110 0.00053 0.00657
O2 -0.00148 0.00314 0.00833
O3 0.00587 0.00060 0.00835
O4 0.00205 0.00161 0.00501
O5 -0.00427 -0.00313 0.00865
O6 -0.00372 -0.00110 0.00650
O7 0.00113 -0.00088 -0.00331
O8 0.00082 0.00136 -0.00155
O9 0.00127 -0.00024 0.00184
O10 -0.00075 -0.00099 -0.00195
O11 -0.00006 0.00166 0.00098
O12 -0.00133 -0.00044 -0.00359
O13 -0.00053 -0.00066 -0.00238
O14 -0.00008 0.00037 -0.00140
O15 0.00184 -0.00003 -0.00156
O16 0.00102 -0.00269 -0.00205
O17 -0.00088 -0.00130 -0.00189
O18 -0.00035 -0.00028 -0.00282
O19 -0.00039 -0.00143 -0.00281
O20 0.00030 0.00015 -0.00295
O21 -0.00010 0.00204 0.00043
O22 -0.00158 0.00087 0.00107
O23 0.00050 -0.00078 -0.00008
O24 0.00047 0.00341 0.00013
K1 -0.00362 0.01545 -0.05248
K2 0.00562 -0.00002 -0.01264
K3 0.00014 -0.00108 0.00092
K4 -0.00004 -0.00076 0.00097
K5 0.00022 -0.00055 0.00182
K6 -0.00027 -0.00023 0.00202
K7 -0.00016 0.00067 0.00071
K8 -0.00004 -0.00004 0.00055
Ag1 0.00103 0.00163 0.00033
Ag2 0.00090 0.00143 0.00027
Ag3 -0.00027 0.00009 0.00015
Ag4 -0.00115 0.00095 0.00192
Au1 0.00405 -0.00472 -0.00247
Au2 -0.00095 0.00175 0.00059
Au3 0.00002 0.00139 -0.00090
Au4 0.00014 0.00074 -0.00022
Pb1 -0.00062 -0.00449 -0.00263
Pb2 0.00006 -0.00529 0.00002
Pb3 0.00125 -0.00549 0.00189
Pb4 -0.00121 0.00054 0.00181
Pb5 -0.00304 -0.00083 0.01298
Pb6 0.00039 0.00028 0.00549
Pb7 -0.00030 -0.00078 0.00179
Pb8 0.00218 0.00134 0.00151
Pb9 0.00052 0.00044 0.00227
Pb10 -0.00501 -0.00021 0.01145
Pb11 -0.00013 0.00167 0.00173
Pb12 0.00161 -0.00572 0.00060

K1 moved by -0.00163 -0.00111 -0.01487
O1 0.00071 -0.00476 -0.00832
O2 -0.00022 -0.00161 -0.00658
O3 -0.00157 -0.00233 -0.00548
O4 -0.00383 -0.00110 -0.00674
O5 0.00448 0.00183 -0.00613
O6 0.00476 0.00329 -0.00807
O7 -0.00012 -0.00064 0.00147
O8 0.00015 0.00241 0.00203
O9 0.00073 -0.00072 0.00128
O10 -0.00104 -0.00055 0.00012
O11 0.00098 -0.00282 0.00121
O12 -0.00103 0.00087 -0.00028
O13 -0.00089 -0.00026 0.00142
O14 -0.00044 0.00078 0.00240
O15 0.00152 0.00029 0.00080
O16 0.00073 -0.00233 0.00024
O17 -0.00068 -0.00010 0.00168
O18 -0.00012 0.00095 0.00082
O19 -0.00066 -0.00079 0.00105
O20 -0.00080 -0.00009 0.00217
O21 -0.00035 0.00244 0.00257
O22 -0.00202 0.00061 0.00041
O23 0.00072 0.00047 0.00331
O24 0.00142 -0.00116 0.00036
K1 0.00380 -0.01403 0.05260
K2 -0.00549 -0.00043 0.01229
K3 0.00008 -0.00070 -0.00127
K4 0.00000 -0.00047 -0.00112
K5 0.00008 -0.00014 -0.00093
K6 -0.00016 0.00005 -0.00079
K7 -0.00025 0.00113 -0.00164
K8 0.00002 0.00029 -0.00174
Ag1 -0.00096 -0.00153 -0.00021
Ag2 -0.00095 -0.00149 -0.00036
Ag3 0.00104 -0.00098 -0.00180
Ag4 0.00041 -0.00054 0.00000
Au1 -0.00457 0.00482 0.00281
Au2 0.00160 -0.00037 -0.00031
Au3 -0.00027 0.00132 -0.00043
Au4 -0.00020 0.00061 0.00034
Pb1 0.00131 0.00617 -0.00151
Pb2 0.00184 0.00463 0.00149
Pb3 -0.00150 0.00559 -0.00296
Pb4 -0.00083 -0.00063 -0.00170
Pb5 0.00149 -0.00084 -0.01029
Pb6 -0.00083 -0.00114 -0.00028
Pb7 0.00028 -0.00180 -0.00148
Pb8 0.00273 0.00032 -0.00172
Pb9 -0.00076 -0.00087 -0.00341
Pb10 0.00045 0.00031 -0.01170
Pb11 0.00044 0.00051 -0.00167
Pb12 -0.00120 0.00555 -0.00396

K2 moved by 0.01500 0.00003 -0.00002
O1 0.00426 0.00070 -0.00307
O2 0.00348 0.00324 -0.00116
O3 0.00520 -0.00136 -0.00098
O4 0.00326 -0.00029 -0.00355
O5 0.00875 -0.00534 0.01062
O6 0.00844 -0.00362 0.00819
O7 0.00084 -0.00099 -0.00094
O8 0.00044 0.00187 0.00027
O9 0.00132 -0.00025 0.00158
O10 -0.00090 -0.00078 -0.00087
O11 -0.00040 -0.00083 0.00137
O12 -0.00118 0.00022 -0.00188
O13 -0.00072 -0.00046 -0.00042
O14 -0.00027 0.00058 0.00056
O15 0.00168 0.00014 -0.00034
O16 0.00088 -0.00250 -0.00087
O17 -0.00078 -0.00070 -0.00007
O18 -0.00023 0.00034 -0.00095
O19 -0.00058 -0.00112 -0.00084
O20 0.00010 -0.00022 -0.00047
O21 -0.00023 0.00224 0.00154
O22 -0.00143 0.00099 0.00076
O23 0.00061 -0.00015 0.00168
O24 0.00010 0.00085 0.00051
K1 0.04719 0.00065 0.00057
K2 -0.07207 0.00100 -0.00507
K3 0.00010 -0.00087 -0.00019
K4 -0.00001 -0.00059 -0.00015
K5 0.00015 -0.00034 0.00040
K6 -0.00021 -0.00009 0.00057
K7 -0.00022 0.00092 -0.00049
K8 0.00000 0.00014 -0.00069
Ag1 -0.00103 -0.00086 -0.00068
Ag2 -0.00107 -0.00088 -0.00077
Ag3 0.00041 -0.00046 -0.00086
Ag4 -0.00038 0.00022 0.00086
Au1 -0.00261 0.00327 0.00194
Au2 0.00029 0.00068 0.00009
Au3 -0.00013 0.00136 -0.00066
Au4 -0.00004 0.00067 0.00007
Pb1 0.00205 -0.00043 -0.00130
Pb2 0.00268 -0.00163 0.00163
Pb3 -0.00498 0.00270 -0.00513
Pb4 -0.00103 -0.00005 0.00002
Pb5 0.00111 -0.00068 0.00269
Pb6 -0.00023 -0.00045 0.00252
Pb7 0.00000 -0.00130 0.00010
Pb8 0.00246 0.00082 -0.00016
Pb9 -0.00013 -0.00023 -0.00066
Pb10 -0.00048 0.00024 0.00106
Pb11 0.00016 0.00109 -0.00001
Pb12 -0.00460 0.00253 -0.00642

K2 moved by -0.01500 -0.00003 0.00002
O1 -0.00481 -0.00507 0.00138
O2 -0.00501 -0.00160 0.00286
O3 -0.00153 -0.00047 0.00335
O4 -0.00444 0.00091 0.00225
O5 -0.00800 0.00406 -0.00806
O6 -0.00793 0.00580 -0.00978
O7 0.00018 -0.00053 -0.00088
O8 0.00052 0.00189 0.00021
O9 0.00067 -0.00073 0.00156
O10 -0.00089 -0.00076 -0.00095
O11 0.00131 -0.00029 0.00084
O12 -0.00118 0.00020 -0.00199
O13 -0.00071 -0.00047 -0.00054
O14 -0.00025 0.00057 0.00044
O15 0.00167 0.00011 -0.00042
O16 0.00087 -0.00252 -0.00094
O17 -0.00078 -0.00071 -0.00015
O18 -0.00024 0.00033 -0.00105
O19 -0.00046 -0.00109 -0.00093
O20 -0.00061 0.00028 -0.00033
O21 -0.00023 0.00225 0.00145
O22 -0.00216 0.00051 0.00070
O23 0.00061 -0.00016 0.00155
O24 0.00179 0.00137 -0.00003
K1 -0.04699 0.00081 -0.00039
K2 0.07222 -0.00147 0.00471
K3 0.00012 -0.00091 -0.00016
K4 -0.00003 -0.00063 0.00000
K5 0.00015 -0.00035 0.00048
K6 -0.00022 -0.00009 0.00066
K7 -0.00019 0.00088 -0.00043
K8 -0.00002 0.00011 -0.00050
Ag1 0.00110 0.00094 0.00075
Ag2 0.00102 0.00083 0.00074
Ag3 0.00037 -0.00043 -0.00079
Ag4 -0.00036 0.00020 0.00105
Au1 0.00208 -0.00317 -0.00160
Au2 0.00037 0.00070 0.00019
Au3 -0.00011 0.00136 -0.00068
Au4 -0.00002 0.00068 0.00005
Pb1 -0.00137 0.00210 -0.00291
Pb2 -0.00077 0.00098 -0.00006
Pb3 0.00475 -0.00269 0.00417
Pb4 -0.00102 -0.00004 0.00009
Pb5 -0.00273 -0.00100 0.00021
Pb6 -0.00021 -0.00041 0.00268
Pb7 -0.00002 -0.00128 0.00021
Pb8 0.00245 0.00084 -0.00005
Pb9 -0.00011 -0.00020 -0.00048
Pb10 -0.00399 -0.00013 -0.00153
Pb11 0.00015 0.00109 0.00008
Pb12 0.00499 -0.00260 0.00295

K2 moved by 0.00122 0.01495 0.00000
O1 0.00525 0.00190 -0.00442
O2 0.00453 0.00462 -0.00254
O3 0.00098 0.00166 0.00200
O4 -0.00164 0.00290 0.00052
O5 -0.00356 0.00229 -0.00351
O6 -0.00361 0.00387 -0.00529
O7 0.00024 -0.00055 -0.00046
O8 0.00047 0.00197 0.00047
O9 0.00113 -0.00182 0.00191
O10 -0.00090 -0.00073 -0.00078
O11 0.00019 -0.00093 0.00121
O12 -0.00117 0.00030 -0.00172
O13 -0.00074 -0.00043 -0.00025
O14 -0.00028 0.00060 0.00073
O15 0.00164 0.00013 -0.00024
O16 0.00084 -0.00249 -0.00077
O17 -0.00076 -0.00062 0.00012
O18 -0.00021 0.00043 -0.00077
O19 -0.00046 -0.00107 -0.00069
O20 -0.00055 0.00025 0.00009
O21 -0.00024 0.00227 0.00163
O22 -0.00166 -0.00056 0.00110
O23 0.00062 -0.00008 0.00182
O24 0.00068 0.00075 0.00037
K1 0.00396 -0.00780 0.00096
K2 -0.00447 -0.03824 0.03049
K3 0.00008 -0.00085 -0.00034
K4 0.00000 -0.00049 -0.00017
K5 0.00014 -0.00032 0.00028
K6 -0.00021 -0.00007 0.00045
K7 -0.00023 0.00096 -0.00063
K8 0.00001 0.00026 -0.00069
Ag1 -0.00015 0.00188 0.00347
Ag2 -0.00021 0.00167 0.00341
Ag3 0.00047 -0.00052 -0.00094
Ag4 -0.00027 0.00004 0.00088
Au1 -0.00403 0.01750 0.00379
Au2 0.00053 0.00053 0.00007
Au3 -0.00014 0.00135 -0.00065
Au4 -0.00005 0.00066 0.00009
Pb1 0.00010 0.00390 -0.00267
Pb2 0.00073 0.00272 0.00016
Pb3 0.00264 0.00267 -0.01435
Pb4 -0.00100 -0.00013 -0.00019
Pb5 -0.00117 -0.00161 0.00101
Pb6 -0.00029 -0.00051 0.00225
Pb7 0.00003 -0.00136 -0.00005
Pb8 0.00249 0.00076 -0.00031
Pb9 -0.00019 -0.00029 -0.00089
Pb10 -0.00252 -0.00073 -0.00070
Pb11 0.00018 0.00099 -0.00020
Pb12 0.00277 0.00233 -0.01505

K2 moved by -0.00122 -0.01495 0.00000
O1 -0.00606 -0.00660 0.00289
O2 -0.00583 -0.00264 0.00409
O3 0.00285 -0.00354 0.00018
O4 0.00029 -0.00223 -0.00160
O5 0.00415 -0.00335 0.00576
O6 0.00427 -0.00190 0.00398
O7 0.00078 -0.00097 -0.00137
O8 0.00050 0.00179 0.00002
O9 0.00087 0.00086 0.00124
O10 -0.00089 -0.00081 -0.00105
O11 0.00072 -0.00018 0.00099
O12 -0.00119 0.00013 -0.00215
O13 -0.00069 -0.00049 -0.00071
O14 -0.00024 0.00055 0.00027
O15 0.00171 0.00012 -0.00052
O16 0.00090 -0.00253 -0.00104
O17 -0.00080 -0.00079 -0.00034
O18 -0.00026 0.00025 -0.00123
O19 -0.00058 -0.00115 -0.00107
O20 0.00003 -0.00019 -0.00088
O21 -0.00022 0.00222 0.00136
O22 -0.00194 0.00205 0.00036
O23 0.00061 -0.00023 0.00141
O24 0.00121 0.00146 0.00011
K1 -0.00374 0.00921 -0.00080
K2 0.00464 0.03784 -0.03084
K3 0.00013 -0.00094 -0.00001
K4 -0.00004 -0.00073 0.00001
K5 0.00016 -0.00037 0.00061
K6 -0.00022 -0.00011 0.00079
K7 -0.00018 0.00084 -0.00029
K8 -0.00004 -0.00001 -0.00050
Ag1 0.00020 -0.00178 -0.00329
Ag2 0.00019 -0.00174 -0.00356
Ag3 0.00031 -0.00038 -0.00071
Ag4 -0.00047 0.00037 0.00104
Au1 0.00350 -0.01744 -0.00345
Au2 0.00012 0.00085 0.00022
Au3 -0.00011 0.00137 -0.00069
Au4 -0.00001 0.00069 0.00003
Pb1 0.00055 -0.00225 -0.00155
Pb2 0.00121 -0.00335 0.00142
Pb3 -0.00280 -0.00273 0.01318
Pb4 -0.00105 0.00004 0.00031
Pb5 -0.00045 -0.00006 0.00195
Pb6 -0.00014 -0.00035 0.00295
Pb7 -0.00005 -0.00123 0.00036
Pb8 0.00242 0.00090 0.00010
Pb9 -0.00005 -0.00015 -0.00024
Pb10 -0.00195 0.00084 0.00018
Pb11 0.00013 0.00119 0.00026
Pb12 -0.00245 -0.00233 0.01178

K2 moved by 0.00163 0.00111 0.01487
O1 -0.00166 -0.00028 0.00561
O2 -0.00211 0.00276 0.00737
O3 -0.00005 0.00066 0.00595
O4 -0.00299 0.00207 0.00469
O5 0.01043 -0.00627 0.01508
O6 0.00957 -0.00421 0.01226
O7 0.00079 -0.00111 -0.00327
O8 0.00089 0.00134 -0.00154
O9 0.00068 -0.00049 0.00197
O10 -0.00074 -0.00098 -0.00192
O11 0.00086 0.00124 0.00164
O12 -0.00133 -0.00042 -0.00354
O13 -0.00054 -0.00065 -0.00234
O14 -0.00008 0.00037 -0.00136
O15 0.00181 -0.00003 -0.00153
O16 0.00100 -0.00269 -0.00202
O17 -0.00086 -0.00127 -0.00184
O18 -0.00034 -0.00025 -0.00277
O19 -0.00030 -0.00142 -0.00281
O20 -0.00015 -0.00014 -0.00297
O21 -0.00010 0.00205 0.00045
O22 -0.00215 0.00070 0.00114
O23 0.00050 -0.00076 -0.00004
O24 0.00141 0.00292 0.00076
K1 0.00500 0.00094 -0.01232
K2 -0.01268 0.02799 -0.08030
K3 0.00018 -0.00104 0.00084
K4 -0.00009 -0.00067 0.00111
K5 0.00022 -0.00055 0.00179
K6 -0.00027 -0.00022 0.00199
K7 -0.00011 0.00071 0.00065
K8 -0.00010 0.00005 0.00071
Ag1 0.00030 0.00479 0.00449
Ag2 0.00019 0.00447 0.00456
Ag3 -0.00025 0.00007 0.00013
Ag4 -0.00112 0.00086 0.00193
Au1 0.00419 -0.00269 -0.00280
Au2 -0.00086 0.00171 0.00058
Au3 0.00002 0.00139 -0.00090
Au4 0.00014 0.00074 -0.00022
Pb1 0.00129 -0.00206 -0.00431
Pb2 0.00194 -0.00328 -0.00139
Pb3 -0.00626 -0.01432 0.01598
Pb4 -0.00122 0.00051 0.00176
Pb5 -0.00005 -0.00098 0.00525
Pb6 0.00038 0.00027 0.00543
Pb7 -0.00029 -0.00079 0.00175
Pb8 0.00218 0.00132 0.00148
Pb9 0.00051 0.00043 0.00222
Pb10 -0.00151 -0.00007 0.00356
Pb11 -0.00013 0.00164 0.00170
Pb12 -0.00618 -0.01440 0.01537

K2 moved by -0.00163 -0.00111 -0.01487
O1 0.00126 -0.00390 -0.00738
O2 0.00044 -0.00130 -0.00560
O3 0.00355 -0.00245 -0.00332
O4 0.00200 -0.00150 -0.00627
O5 -0.00924 0.00470 -0.01216
O6 -0.00947 0.00668 -0.01419
O7 0.00024 -0.00041 0.00144
O8 0.00007 0.00242 0.00202
O9 0.00131 -0.00047 0.00115
O10 -0.00105 -0.00056 0.00010
O11 0.00004 -0.00237 0.00053
O12 -0.00103 0.00085 -0.00033
O13 -0.00088 -0.00027 0.00137
O14 -0.00044 0.00077 0.00236
O15 0.00154 0.00029 0.00078
O16 0.00074 -0.00233 0.00022
O17 -0.00070 -0.00013 0.00163
O18 -0.00013 0.00093 0.00077
O19 -0.00074 -0.00079 0.00105
O20 -0.00037 0.00019 0.00218
O21 -0.00036 0.00244 0.00254
O22 -0.00145 0.00078 0.00034
O23 0.00072 0.00045 0.00327
O24 0.00050 -0.00070 -0.00025
K1 -0.00478 0.00048 0.01247
K2 0.01275 -0.02844 0.07996
K3 0.00003 -0.00075 -0.00119
K4 0.00005 -0.00056 -0.00127
K5 0.00008 -0.00015 -0.00090
K6 -0.00016 0.00004 -0.00076
K7 -0.00030 0.00109 -0.00157
K8 0.00007 0.00020 -0.00189
Ag1 -0.00027 -0.00457 -0.00426
Ag2 -0.00021 -0.00466 -0.00476
Ag3 0.00103 -0.00097 -0.00178
Ag4 0.00038 -0.00044 -0.00001
Au1 -0.00472 0.00279 0.00313
Au2 0.00152 -0.00034 -0.00030
Au3 -0.00027 0.00133 -0.00043
Au4 -0.00020 0.00061 0.00033
Pb1 -0.00063 0.00371 0.00015
Pb2 -0.00002 0.00265 0.00293
Pb3 0.00624 0.01470 -0.01737
Pb4 -0.00083 -0.00060 -0.00165
Pb5 -0.00162 -0.00069 -0.00235
Pb6 -0.00082 -0.00113 -0.00023
Pb7 0.00027 -0.00179 -0.00144
Pb8 0.00272 0.00033 -0.00169
Pb9 -0.00075 -0.00086 -0.00336
Pb10 -0.00292 0.00017 -0.00403
Pb11 0.00044 0.00054 -0.00163
Pb12 0.00635 0.01397 -0.01839

K3 moved by 0.01500 0.00003 -0.00002
O1 -0.00015 -0.00209 -0.00094
O2 -0.00100 0.00094 0.00077
O3 0.00192 -0.00092 0.00103
O4 -0.00096 0.00018 -0.00070
O5 0.00028 -0.00055 0.00101
O6 0.00155 0.00124 -0.00078
O7 0.00304 -0.00257 0.00068
O8 0.00283 0.00030 0.00166
O9 0.00401 0.00004 0.00399
O10 0.00219 -0.00040 0.00198
O11 0.00581 0.00197 -0.00432
O12 0.00391 0.00310 -0.00686
O13 -0.00096 -0.00028 -0.00061
O14 -0.00020 0.00060 0.00047
O15 0.00125 -0.00042 -0.00065
O16 0.00087 -0.00250 -0.00096
O17 0.00039 -0.00046 -0.00027
O18 -0.00023 0.00033 -0.00109
O19 -0.00051 -0.00111 -0.00096
O20 -0.00025 0.00002 -0.00048
O21 -0.00023 0.00223 0.00146
O22 -0.00180 0.00073 0.00067
O23 0.00060 -0.00017 0.00155
O24 0.00094 0.00110 0.00018
K1 0.00013 0.00069 0.00011
K2 0.00006 -0.00025 -0.00010
K3 -0.07094 -0.00315 0.00310
K4 0.04720 -0.00055 -0.00024
K5 0.00018 -0.00037 0.00050
K6 -0.00024 -0.00011 0.00072
K7 -0.00020 0.00089 -0.00041
K8 -0.00001 0.00012 -0.00054
Ag1 0.00004 0.00004 0.00007
Ag2 0.00063 0.00056 0.00036
Ag3 0.00037 -0.00044 -0.00069
Ag4 -0.00040 0.00023 0.00100
Au1 -0.00026 0.00010 0.00025
Au2 0.00184 -0.00176 -0.00132
Au3 0.00062 0.00259 0.00001
Au4 -0.00002 0.00068 0.00004
Pb1 -0.00209 0.00037 -0.00377
Pb2 0.00095 -0.00031 0.00083
Pb3 0.00372 -0.00148 0.00227
Pb4 -0.00353 0.00164 -0.00079
Pb5 -0.00311 0.00104 0.00044
Pb6 0.00341 -0.00198 0.00522
Pb7 -0.00001 -0.00128 0.00021
Pb8 0.00040 0.00046 -0.00202
Pb9 -0.00011 -0.00020 -0.00046
Pb10 -0.00225 0.00007 -0.00018
Pb11 0.00015 0.00111 0.00010
Pb12 0.00018 -0.00003 -0.00158

K3 moved by -0.01500 -0.00003 0.00002
O1 -0.00027 -0.00208 -0.00086
O2 -0.00065 0.00052 0.00103
O3 0.00189 -0.00093 0.00115
O4 -0.00038 0.00043 -0.00039
O5 0.00028 -0.00052 0.00116
O6 -0.00084 0.00074 -0.00043
O7 -0.00188 0.00087 -0.00243
O8 -0.00200 0.00363 -0.00125
O9 -0.00189 -0.00098 -0.00067
O10 -0.00412 -0.00116 -0.00402
O11 -0.00514 -0.00326 0.00684
O12 -0.00603 -0.00251 0.00271
O13 -0.00046 -0.00065 -0.00037
O14 -0.00032 0.00055 0.00053
O15 0.00212 0.00069 -0.00011
O16 0.00087 -0.00251 -0.00085
O17 -0.00195 -0.00095 0.00005
O18 -0.00024 0.00035 -0.00092
O19 -0.00053 -0.00110 -0.00080
O20 -0.00026 0.00004 -0.00032
O21 -0.00023 0.00226 0.00154
O22 -0.00180 0.00076 0.00080
O23 0.00062 -0.00014 0.00168
O24 0.00095 0.00112 0.00030
K1 0.00009 0.00074 0.00005
K2 0.00008 -0.00020 -0.00025
K3 0.07110 0.00131 -0.00348
K4 -0.04717 -0.00064 0.00009
K5 0.00012 -0.00032 0.00039
K6 -0.00019 -0.00007 0.00052
K7 -0.00021 0.00091 -0.00051
K8 -0.00001 0.00013 -0.00065
Ag1 0.00003 0.00006 0.00004
Ag2 -0.00067 -0.00063 -0.00043
Ag3 0.00040 -0.00046 -0.00095
Ag4 -0.00034 0.00018 0.00092
Au1 -0.00026 0.00000 0.00009
Au2 -0.00119 0.00314 0.00160
Au3 -0.00087 0.00013 -0.00135
Au4 -0.00004 0.00067 0.00007
Pb1 0.00277 0.00129 -0.00045
Pb2 0.00096 -0.00034 0.00072
Pb3 -0.00388 0.00151 -0.00326
Pb4 0.00147 -0.00175 0.00093
Pb5 0.00151 -0.00270 0.00247
Pb6 -0.00386 0.00115 -0.00007
Pb7 -0.00001 -0.00130 0.00010
Pb8 0.00449 0.00120 0.00185
Pb9 -0.00013 -0.00023 -0.00067
Pb10 -0.00222 0.00004 -0.00032
Pb11 0.00016 0.00108 -0.00004
Pb12 0.00015 -0.00008 -0.00180

K3 moved by 0.00122 0.01495 0.00000
O1 -0.00025 -0.00201 -0.00066
O2 -0.00100 0.00093 0.00114
O3 0.00188 -0.00090 0.00126
O4 -0.00053 -0.00055 -0.00010
O5 0.00029 -0.00046 0.00132
O6 0.00014 0.00070 -0.00049
O7 -0.00140 0.00199 -0.00260
O8 -0.00173 0.00492 -0.00141
O9 0.00205 0.00244 0.00295
O10 -0.00010 0.00164 0.00054
O11 0.00394 0.00155 -0.00171
O12 0.00279 0.00236 -0.00490
O13 -0.00090 -0.00027 -0.00011
O14 -0.00023 0.00060 0.00073
O15 0.00197 -0.00064 0.00009
O16 0.00086 -0.00248 -0.00076
O17 -0.00112 -0.00127 -0.00003
O18 -0.00023 0.00041 -0.00077
O19 -0.00055 -0.00108 -0.00064
O20 -0.00028 0.00007 -0.00014
O21 -0.00025 0.00227 0.00164
O22 -0.00183 0.00076 0.00091
O23 0.00063 -0.00007 0.00185
O24 0.00096 0.00119 0.00048
K1 0.00009 0.00075 -0.00011
K2 0.00009 -0.00018 -0.00032
K3 -0.00785 -0.02412 0.01689
K4 0.00374 -0.00915 0.00076
K5 0.00012 -0.00030 0.00026
K6 -0.00020 -0.00003 0.00048
K7 -0.00021 0.00093 -0.00064
K8 -0.00001 0.00015 -0.00077
Ag1 0.00002 0.00006 0.00002
Ag2 0.00046 0.00022 0.00035
Ag3 0.00046 -0.00054 -0.00093
Ag4 -0.00028 0.00013 0.00084
Au1 -0.00012 -0.00007 0.00013
Au2 -0.00314 0.00371 0.00259
Au3 0.00055 0.00160 -0.00049
Au4 -0.00005 0.00066 0.00009
Pb1 -0.00056 -0.00135 -0.00251
Pb2 0.00100 -0.00040 0.00054
Pb3 -0.00037 -0.00070 -0.00401
Pb4 0.00088 0.01083 -0.00320
Pb5 0.00122 0.00862 -0.00243
Pb6 -0.00066 -0.00075 -0.00118
Pb7 0.00002 -0.00138 -0.00007
Pb8 0.00178 -0.00137 -0.00122
Pb9 -0.00019 -0.00029 -0.00092
Pb10 -0.00219 -0.00002 -0.00047
Pb11 0.00019 0.00103 -0.00018
Pb12 0.00009 -0.00015 -0.00207

K3 moved by -0.00122 -0.01495 0.00000
O1 -0.00017 -0.00216 -0.00114
O2 -0.00066 0.00053 0.00066
O3 0.00193 -0.00095 0.00091
O4 -0.00078 0.00117 -0.00099
O5 0.00026 -0.00061 0.00085
O6 0.00055 0.00124 -0.00074
O7 0.00270 -0.00385 0.00094
O8 0.00240 -0.00080 0.00173
O9 -0.00005 -0.00345 0.00022
O10 -0.00169 -0.00314 -0.00238
O11 -0.00312 -0.00272 0.00406
O12 -0.00503 -0.00186 0.00085
O13 -0.00052 -0.00065 -0.00086
O14 -0.00029 0.00054 0.00028
O15 0.00137 0.00090 -0.00084
O16 0.00089 -0.00254 -0.00105
O17 -0.00042 -0.00011 -0.00016
O18 -0.00024 0.00026 -0.00123
O19 -0.00049 -0.00114 -0.00113
O20 -0.00023 -0.00001 -0.00065
O21 -0.00020 0.00222 0.00135
O22 -0.00176 0.00074 0.00056
O23 0.00059 -0.00024 0.00138
O24 0.00093 0.00103 0.00001
K1 0.00013 0.00068 0.00027
K2 0.00005 -0.00027 -0.00003
K3 0.00804 0.02231 -0.01721
K4 -0.00378 0.00791 -0.00092
K5 0.00018 -0.00040 0.00063
K6 -0.00024 -0.00015 0.00075
K7 -0.00020 0.00087 -0.00028
K8 -0.00002 0.00010 -0.00041
Ag1 0.00004 0.00004 0.00009
Ag2 -0.00051 -0.00031 -0.00042
Ag3 0.00031 -0.00035 -0.00072
Ag4 -0.00046 0.00029 0.00108
Au1 -0.00041 0.00016 0.00021
Au2 0.00380 -0.00234 -0.00231
Au3 -0.00078 0.00113 -0.00083
Au4 0.00000 0.00069 0.00002
Pb1 0.00124 0.00301 -0.00174
Pb2 0.00091 -0.00024 0.00101
Pb3 0.00022 0.00081 0.00295
Pb4 -0.00288 -0.01089 0.00314
Pb5 -0.00290 -0.01033 0.00552
Pb6 0.00020 -0.00015 0.00638
Pb7 -0.00004 -0.00120 0.00038
Pb8 0.00311 0.00302 0.00107
Pb9 -0.00004 -0.00014 -0.00021
Pb10 -0.00229 0.00013 -0.00003
Pb11 0.00012 0.00116 0.00025
Pb12 0.00024 0.00003 -0.00130

K3 moved by 0.00163 0.00111 0.01487
O1 0.00014 -0.00268 -0.00270
O2 -0.00018 0.00061 -0.00149
O3 0.00215 -0.00110 -0.00016
O4 -0.00041 0.00057 -0.00022
O5 0.00013 -0.00118 -0.00055
O6 -0.00014 0.00326 -0.00073
O7 0.00010 0.00144 0.00646
O8 -0.00034 0.00415 0.00767
O9 0.00393 0.00089 0.00755
O10 0.00242 0.00037 0.00492
O11 -0.00387 -0.00267 0.00848
O12 -0.00445 -0.00195 0.00427
O13 -0.00004 -0.00039 -0.00306
O14 -0.00018 0.00030 -0.00136
O15 0.00131 -0.00056 -0.00022
O16 0.00099 -0.00269 -0.00195
O17 -0.00126 0.00138 -0.00008
O18 -0.00033 -0.00027 -0.00268
O19 -0.00032 -0.00132 -0.00276
O20 -0.00005 -0.00025 -0.00232
O21 -0.00007 0.00206 0.00036
O22 -0.00155 0.00061 -0.00067
O23 0.00049 -0.00077 -0.00018
O24 0.00085 0.00052 -0.00153
K1 0.00014 0.00052 0.00117
K2 0.00005 -0.00039 0.00085
K3 -0.00454 0.01385 -0.04930
K4 0.00552 -0.00043 -0.01252
K5 0.00022 -0.00057 0.00162
K6 -0.00027 -0.00024 0.00178
K7 -0.00014 0.00069 0.00092
K8 -0.00006 -0.00003 0.00080
Ag1 0.00011 -0.00008 0.00034
Ag2 0.00092 0.00146 0.00021
Ag3 -0.00038 0.00026 0.00017
Ag4 -0.00105 0.00080 0.00187
Au1 -0.00155 0.00116 0.00057
Au2 0.00457 -0.00387 -0.00265
Au3 0.00138 0.00355 0.00013
Au4 0.00014 0.00075 -0.00022
Pb1 -0.00192 0.00085 0.00938
Pb2 0.00068 0.00032 0.00252
Pb3 0.00137 -0.00553 0.00204
Pb4 -0.00161 -0.00432 -0.00105
Pb5 -0.00184 -0.00632 0.00097
Pb6 0.00086 -0.00573 0.00447
Pb7 -0.00028 -0.00070 0.00182
Pb8 -0.00019 0.00031 0.01055
Pb9 0.00050 0.00042 0.00223
Pb10 -0.00260 0.00061 0.00137
Pb11 -0.00013 0.00158 0.00166
Pb12 0.00079 0.00074 0.00123

K3 moved by -0.00163 -0.00111 -0.01487
O1 -0.00056 -0.00149 0.00090
O2 -0.00147 0.00085 0.00330
O3 0.00166 -0.00075 0.00234
O4 -0.00093 0.00004 -0.00085
O5 0.00043 0.00010 0.00273
O6 0.00084 -0.00125 -0.00048
O7 0.00095 -0.00303 -0.00825
O8 0.00127 -0.00033 -0.00721
O9 -0.00151 -0.00174 -0.00378
O10 -0.00468 -0.00202 -0.00738
O11 0.00444 0.00133 -0.00593
O12 0.00239 0.00258 -0.00844
O13 -0.00140 -0.00054 0.00208
O14 -0.00034 0.00085 0.00236
O15 0.00206 0.00083 -0.00055
O16 0.00075 -0.00232 0.00015
O17 -0.00029 -0.00281 -0.00015
O18 -0.00014 0.00094 0.00068
O19 -0.00072 -0.00089 0.00099
O20 -0.00046 0.00031 0.00153
O21 -0.00038 0.00243 0.00263
O22 -0.00204 0.00089 0.00214
O23 0.00074 0.00046 0.00341
O24 0.00104 0.00170 0.00201
K1 0.00008 0.00091 -0.00101
K2 0.00008 -0.00006 -0.00120
K3 0.00483 -0.01563 0.04887
K4 -0.00557 -0.00080 0.01235
K5 0.00008 -0.00013 -0.00072
K6 -0.00017 0.00006 -0.00054
K7 -0.00027 0.00111 -0.00184
K8 0.00004 0.00028 -0.00198
Ag1 -0.00005 0.00018 -0.00024
Ag2 -0.00095 -0.00154 -0.00026
Ag3 0.00115 -0.00115 -0.00182
Ag4 0.00031 -0.00038 0.00005
Au1 0.00102 -0.00106 -0.00024
Au2 -0.00392 0.00525 0.00293
Au3 -0.00164 -0.00083 -0.00150
Au4 -0.00019 0.00060 0.00033
Pb1 0.00253 0.00080 -0.01334
Pb2 0.00123 -0.00096 -0.00096
Pb3 -0.00146 0.00553 -0.00308
Pb4 -0.00042 0.00423 0.00122
Pb5 0.00021 0.00462 0.00191
Pb6 -0.00137 0.00493 0.00073
Pb7 0.00026 -0.00188 -0.00151
Pb8 0.00518 0.00137 -0.01097
Pb9 -0.00074 -0.00085 -0.00336
Pb10 -0.00187 -0.00050 -0.00187
Pb11 0.00044 0.00060 -0.00159
Pb12 -0.00046 -0.00086 -0.00460

K4 moved by 0.01500 0.00003 -0.00002
O1 -0.00025 -0.00209 -0.00087
O2 -0.00052 0.00051 0.00087
O3 0.00190 -0.00093 0.00114
O4 -0.00034 0.00056 -0.00053
O5 0.00028 -0.00053 0.00115
O6 -0.00049 0.00072 -0.00034
O7 0.00471 0.00161 -0.00288
O8 0.00492 0.00463 -0.00183
O9 0.00458 -0.00102 -0.00088
O10 0.00303 -0.00106 -0.00414
O11 0.00859 -0.00513 0.01009
O12 0.00658 -0.00425 0.00620
O13 -0.00039 -0.00066 -0.00058
O14 -0.00032 0.00055 0.00054
O15 0.00226 0.00079 -0.00028
O16 0.00087 -0.00252 -0.00085
O17 -0.00164 -0.00096 0.00014
O18 -0.00024 0.00034 -0.00092
O19 -0.00053 -0.00110 -0.00081
O20 -0.00026 0.00004 -0.00033
O21 -0.00022 0.00226 0.00154
O22 -0.00179 0.00076 0.00079
O23 0.00062 -0.00015 0.00166
O24 0.00094 0.00111 0.00029
K1 0.00010 0.00073 0.00006
K2 0.00008 -0.00020 -0.00025
K3 0.04726 -0.00101 0.00028
K4 -0.07180 0.00058 -0.00340
K5 0.00013 -0.00033 0.00039
K6 -0.00018 -0.00007 0.00051
K7 -0.00021 0.00091 -0.00051
K8 -0.00001 0.00013 -0.00064
Ag1 0.00003 0.00006 0.00004
Ag2 -0.00106 -0.00090 -0.00076
Ag3 0.00038 -0.00044 -0.00092
Ag4 -0.00035 0.00019 0.00093
Au1 -0.00029 0.00003 0.00012
Au2 -0.00201 0.00384 0.00185
Au3 -0.00137 -0.00021 -0.00155
Au4 -0.00004 0.00067 0.00007
Pb1 0.00220 0.00098 -0.00089
Pb2 0.00095 -0.00033 0.00074
Pb3 -0.00487 0.00265 -0.00515
Pb4 0.00076 -0.00122 0.00085
Pb5 0.00089 -0.00208 0.00228
Pb6 -0.00482 0.00204 -0.00185
Pb7 -0.00001 -0.00129 0.00011
Pb8 0.00401 0.00097 0.00129
Pb9 -0.00013 -0.00023 -0.00066
Pb10 -0.00223 0.00004 -0.00030
Pb11 0.00016 0.00108 -0.00003
Pb12 0.00015 -0.00008 -0.00178

K4 moved by -0.01500 -0.00003 0.00002
O1 -0.00017 -0.00208 -0.00093
O2 -0.00114 0.00095 0.00092
O3 0.00191 -0.00091 0.00104
O4 -0.00099 0.00008 -0.00056
O5 0.00028 -0.00055 0.00102
O6 0.00119 0.00126 -0.00088
O7 -0.00382 -0.00330 0.00115
O8 -0.00381 -0.00066 0.00221
O9 -0.00273 0.00006 0.00422
O10 -0.00468 -0.00050 0.00210
O11 -0.00749 0.00380 -0.00752
O12 -0.00912 0.00488 -0.01042
O13 -0.00103 -0.00026 -0.00038
O14 -0.00020 0.00060 0.00046
O15 0.00110 -0.00054 -0.00048
O16 0.00087 -0.00250 -0.00095
O17 0.00008 -0.00044 -0.00035
O18 -0.00023 0.00033 -0.00108
O19 -0.00051 -0.00111 -0.00095
O20 -0.00025 0.00002 -0.00046
O21 -0.00023 0.00223 0.00146
O22 -0.00180 0.00073 0.00068
O23 0.00061 -0.00016 0.00157
O24 0.00094 0.00110 0.00019
K1 0.00012 0.00069 0.00010
K2 0.00006 -0.00025 -0.00010
K3 -0.04711 -0.00081 -0.00064
K4 0.07181 -0.00180 0.00324
K5 0.00017 -0.00037 0.00050
K6 -0.00025 -0.00010 0.00073
K7 -0.00020 0.00089 -0.00042
K8 -0.00001 0.00012 -0.00055
Ag1 0.00003 0.00005 0.00007
Ag2 0.00103 0.00081 0.00065
Ag3 0.00039 -0.00046 -0.00073
Ag4 -0.00039 0.00023 0.00099
Au1 -0.00024 0.00007 0.00022
Au2 0.00266 -0.00246 -0.00157
Au3 0.00112 0.00295 0.00026
Au4 -0.00002 0.00068 0.00005
Pb1 -0.00153 0.00068 -0.00327
Pb2 0.00096 -0.00031 0.00082
Pb3 0.00476 -0.00255 0.00400
Pb4 -0.00281 0.00114 -0.00075
Pb5 -0.00251 0.00039 0.00067
Pb6 0.00432 -0.00294 0.00714
Pb7 -0.00001 -0.00129 0.00020
Pb8 0.00089 0.00069 -0.00152
Pb9 -0.00011 -0.00021 -0.00047
Pb10 -0.00225 0.00007 -0.00019
Pb11 0.00015 0.00110 0.00009
Pb12 0.00017 -0.00004 -0.00159

K4 moved by 0.00122 0.01495 0.00000
O1 -0.00023 -0.00199 -0.00069
O2 -0.00109 0.00093 0.00132
O3 0.00189 -0.00089 0.00123
O4 -0.00051 -0.00099 -0.00022
O5 0.00029 -0.00046 0.00127
O6 0.00009 0.00061 -0.00051
O7 0.00549 0.00270 -0.00404
O8 0.00594 0.00595 -0.00294
O9 0.00010 0.00207 0.00252
O10 -0.00227 0.00113 0.00013
O11 -0.00321 0.00218 -0.00319
O12 -0.00515 0.00327 -0.00660
O13 -0.00101 -0.00021 0.00008
O14 -0.00016 0.00061 0.00063
O15 0.00180 -0.00106 0.00010
O16 0.00087 -0.00248 -0.00079
O17 -0.00107 -0.00115 0.00010
O18 -0.00024 0.00041 -0.00082
O19 -0.00054 -0.00108 -0.00068
O20 -0.00028 0.00006 -0.00019
O21 -0.00026 0.00226 0.00162
O22 -0.00184 0.00074 0.00088
O23 0.00064 -0.00006 0.00182
O24 0.00096 0.00119 0.00045
K1 0.00008 0.00076 -0.00007
K2 0.00009 -0.00010 -0.00025
K3 0.00402 -0.00943 0.00068
K4 -0.00459 -0.03862 0.02933
K5 0.00012 -0.00028 0.00028
K6 -0.00019 0.00009 0.00057
K7 -0.00021 0.00092 -0.00061
K8 -0.00001 0.00015 -0.00074
Ag1 0.00002 0.00006 0.00003
Ag2 -0.00021 0.00169 0.00341
Ag3 0.00050 -0.00064 -0.00089
Ag4 -0.00029 0.00014 0.00086
Au1 -0.00008 -0.00010 0.00010
Au2 -0.00325 0.01811 0.00331
Au3 -0.00004 0.00356 0.00321
Au4 -0.00004 0.00066 0.00009
Pb1 -0.00002 0.00007 -0.00252
Pb2 0.00099 -0.00040 0.00056
Pb3 0.00251 0.00250 -0.01387
Pb4 -0.00115 0.00319 -0.00057
Pb5 -0.00097 0.00219 0.00093
Pb6 0.00234 0.00258 -0.01107
Pb7 0.00000 -0.00140 -0.00006
Pb8 0.00225 -0.00005 -0.00075
Pb9 -0.00018 -0.00028 -0.00085
Pb10 -0.00220 -0.00001 -0.00043
Pb11 0.00019 0.00103 -0.00015
Pb12 0.00010 -0.00014 -0.00201

K4 moved by -0.00122 -0.01495 0.00000
O1 -0.00019 -0.00218 -0.00111
O2 -0.00058 0.00053 0.00049
O3 0.00192 -0.00096 0.00095
O4 -0.00083 0.00161 -0.00088
O5 0.00027 -0.00061 0.00090
O6 0.00062 0.00135 -0.00071
O7 -0.00484 -0.00473 0.00247
O8 -0.00460 -0.00167 0.00319
O9 0.00191 -0.00307 0.00062
O10 0.00046 -0.00264 -0.00195
O11 0.00416 -0.00331 0.00548
O12 0.00273 -0.00285 0.00262
O13 -0.00041 -0.00071 -0.00106
O14 -0.00036 0.00054 0.00037
O15 0.00156 0.00131 -0.00085
O16 0.00088 -0.00253 -0.00102
O17 -0.00049 -0.00025 -0.00030
O18 -0.00023 0.00027 -0.00118
O19 -0.00050 -0.00113 -0.00109
O20 -0.00023 0.00000 -0.00061
O21 -0.00019 0.00223 0.00138
O22 -0.00175 0.00075 0.00059
O23 0.00058 -0.00024 0.00141
O24 0.00092 0.00103 0.00004
K1 0.00013 0.00067 0.00023
K2 0.00005 -0.00035 -0.00010
K3 -0.00380 0.00765 -0.00103
K4 0.00455 0.03735 -0.02945
K5 0.00018 -0.00042 0.00061
K6 -0.00024 -0.00027 0.00066
K7 -0.00020 0.00088 -0.00031
K8 -0.00001 0.00011 -0.00044
Ag1 0.00004 0.00004 0.00008
Ag2 0.00016 -0.00176 -0.00341
Ag3 0.00028 -0.00025 -0.00075
Ag4 -0.00044 0.00027 0.00106
Au1 -0.00045 0.00020 0.00024
Au2 0.00391 -0.01671 -0.00303
Au3 -0.00018 -0.00085 -0.00464
Au4 -0.00001 0.00069 0.00003
Pb1 0.00070 0.00158 -0.00169
Pb2 0.00092 -0.00024 0.00100
Pb3 -0.00268 -0.00234 0.01293
Pb4 -0.00093 -0.00329 0.00066
Pb5 -0.00062 -0.00385 0.00203
Pb6 -0.00277 -0.00353 0.01615
Pb7 -0.00003 -0.00118 0.00037
Pb8 0.00265 0.00171 0.00057
Pb9 -0.00006 -0.00015 -0.00029
Pb10 -0.00228 0.00012 -0.00006
Pb11 0.00012 0.00115 0.00021
Pb12 0.00023 0.00002 -0.00136

K4 moved by 0.00163 0.00111 0.01487
O1 0.00022 -0.00269 -0.00271
O2 -0.00051 0.00037 -0.00150
O3 0.00216 -0.00109 -0.00015
O4 -0.00099 0.00035 -0.00011
O5 0.00012 -0.00117 -0.00053
O6 0.00078 0.00283 -0.00007
O7 -0.00073 0.00115 0.00556
O8 -0.00089 0.00372 0.00678
O9 -0.00135 0.00125 0.00679
O10 -0.00403 0.00032 0.00452
O11 0.01002 -0.00587 0.01441
O12 0.00736 -0.00490 0.01023
O13 -0.00059 -0.00067 -0.00303
O14 -0.00007 0.00031 -0.00141
O15 0.00076 -0.00065 0.00002
O16 0.00100 -0.00269 -0.00195
O17 -0.00031 0.00086 0.00059
O18 -0.00034 -0.00025 -0.00267
O19 -0.00032 -0.00132 -0.00275
O20 -0.00006 -0.00025 -0.00230
O21 -0.00009 0.00206 0.00037
O22 -0.00158 0.00059 -0.00067
O23 0.00050 -0.00075 -0.00016
O24 0.00086 0.00054 -0.00151
K1 0.00018 0.00056 0.00111
K2 0.00000 -0.00030 0.00101
K3 0.00505 -0.00069 -0.01254
K4 -0.01117 0.02623 -0.07867
K5 0.00025 -0.00051 0.00157
K6 -0.00032 -0.00010 0.00201
K7 -0.00013 0.00069 0.00090
K8 -0.00006 -0.00002 0.00079
Ag1 0.00011 -0.00008 0.00035
Ag2 0.00021 0.00458 0.00448
Ag3 -0.00034 0.00012 0.00021
Ag4 -0.00104 0.00079 0.00186
Au1 -0.00149 0.00114 0.00056
Au2 0.00473 -0.00180 -0.00312
Au3 0.00110 0.00713 0.00506
Au4 0.00015 0.00075 -0.00022
Pb1 0.00108 0.00067 0.00173
Pb2 0.00068 0.00030 0.00250
Pb3 -0.00630 -0.01443 0.01647
Pb4 -0.00005 -0.00260 -0.00256
Pb5 0.00013 -0.00380 -0.00071
Pb6 -0.00633 -0.01392 0.01767
Pb7 -0.00029 -0.00074 0.00181
Pb8 0.00336 0.00064 0.00352
Pb9 0.00050 0.00041 0.00223
Pb10 -0.00260 0.00060 0.00136
Pb11 -0.00013 0.00158 0.00165
Pb12 0.00079 0.00074 0.00121

K4 moved by -0.00163 -0.00111 -0.01487
O1 -0.00063 -0.00147 0.00091
O2 -0.00116 0.00108 0.00329
O3 0.00165 -0.00076 0.00233
O4 -0.00035 0.00027 -0.00097
O5 0.00043 0.00010 0.00270
O6 -0.00006 -0.00085 -0.00112
O7 0.00176 -0.00267 -0.00736
O8 0.00184 0.00005 -0.00632
O9 0.00301 -0.00216 -0.00318
O10 0.00258 -0.00192 -0.00684
O11 -0.00850 0.00426 -0.01150
O12 -0.01028 0.00580 -0.01477
O13 -0.00082 -0.00025 0.00207
O14 -0.00045 0.00084 0.00241
O15 0.00261 0.00092 -0.00078
O16 0.00074 -0.00233 0.00015
O17 -0.00126 -0.00226 -0.00083
O18 -0.00013 0.00093 0.00067
O19 -0.00072 -0.00090 0.00098
O20 -0.00046 0.00031 0.00151
O21 -0.00036 0.00243 0.00262
O22 -0.00202 0.00090 0.00214
O23 0.00072 0.00044 0.00339
O24 0.00103 0.00168 0.00199
K1 0.00003 0.00087 -0.00095
K2 0.00014 -0.00015 -0.00136
K3 -0.00483 -0.00110 0.01220
K4 0.01108 -0.02740 0.07852
K5 0.00004 -0.00019 -0.00068
K6 -0.00011 -0.00008 -0.00077
K7 -0.00027 0.00110 -0.00183
K8 0.00004 0.00027 -0.00197
Ag1 -0.00005 0.00018 -0.00024
Ag2 -0.00028 -0.00453 -0.00442
Ag3 0.00112 -0.00101 -0.00186
Ag4 0.00030 -0.00038 0.00006
Au1 0.00096 -0.00104 -0.00023
Au2 -0.00407 0.00318 0.00340
Au3 -0.00132 -0.00458 -0.00660
Au4 -0.00020 0.00061 0.00033
Pb1 -0.00036 0.00098 -0.00589
Pb2 0.00123 -0.00094 -0.00094
Pb3 0.00598 0.01416 -0.01719
Pb4 -0.00200 0.00250 0.00270
Pb5 -0.00175 0.00213 0.00362
Pb6 0.00603 0.01336 -0.01277
Pb7 0.00027 -0.00184 -0.00149
Pb8 0.00149 0.00102 -0.00376
Pb9 -0.00074 -0.00085 -0.00336
Pb10 -0.00187 -0.00049 -0.00185
Pb11 0.00043 0.00060 -0.00158
Pb12 -0.00046 -0.00085 -0.00458

K5 moved by 0.01500 0.00003 -0.00002
O1 -0.00019 -0.00211 -0.00100
O2 -0.00081 0.00070 0.00079
O3 0.00191 -0.00094 0.00101
O4 -0.00066 0.00030 -0.00063
O5 0.00026 -0.00056 0.00100
O6 0.00035 0.00097 -0.00069
O7 0.00058 -0.00077 -0.00098
O8 0.00031 0.00206 0.00013
O9 0.00101 -0.00048 0.00148
O10 -0.00137 -0.00132 -0.00121
O11 0.00046 -0.00059 0.00099
O12 0.00005 0.00051 -0.00213
O13 0.00284 -0.00364 0.00128
O14 0.00300 -0.00219 0.00206
O15 0.00465 0.00045 0.00233
O16 0.00387 -0.00216 0.00184
O17 0.00416 0.00178 -0.00483
O18 0.00528 0.00327 -0.00639
O19 -0.00077 -0.00093 -0.00104
O20 -0.00019 0.00005 -0.00046
O21 -0.00072 0.00168 0.00118
O22 -0.00179 0.00075 0.00064
O23 0.00185 0.00013 0.00141
O24 0.00095 0.00109 0.00013
K1 0.00011 0.00070 0.00015
K2 0.00007 -0.00023 -0.00010
K3 0.00014 -0.00092 -0.00011
K4 -0.00004 -0.00064 0.00003
K5 -0.07219 -0.00067 0.00218
K6 0.04694 0.00005 0.00044
K7 -0.00017 0.00087 -0.00038
K8 -0.00004 0.00010 -0.00047
Ag1 0.00004 0.00005 0.00007
Ag2 -0.00001 -0.00004 -0.00001
Ag3 0.00183 -0.00194 -0.00163
Ag4 -0.00040 0.00023 0.00110
Au1 -0.00033 0.00011 0.00019
Au2 0.00031 0.00074 0.00024
Au3 0.00059 0.00254 -0.00006
Au4 0.00073 0.00190 0.00070
Pb1 0.00032 0.00086 -0.00199
Pb2 0.00094 -0.00029 0.00088
Pb3 -0.00006 0.00006 -0.00036
Pb4 -0.00319 -0.00042 -0.00175
Pb5 -0.00081 -0.00082 0.00155
Pb6 0.00361 -0.00200 0.00540
Pb7 -0.00282 0.00031 -0.00065
Pb8 -0.00037 0.00243 -0.00093
Pb9 0.00369 -0.00181 0.00222
Pb10 -0.00225 0.00008 -0.00016
Pb11 -0.00186 0.00072 -0.00192
Pb12 0.00018 -0.00003 -0.00153

K5 moved by -0.01500 -0.00003 0.00002
O1 -0.00023 -0.00206 -0.00079
O2 -0.00085 0.00076 0.00100
O3 0.00190 -0.00091 0.00116
O4 -0.00067 0.00033 -0.00046
O5 0.00029 -0.00051 0.00118
O6 0.00036 0.00101 -0.00052
O7 0.00044 -0.00075 -0.00084
O8 0.00065 0.00170 0.00037
O9 0.00098 -0.00049 0.00166
O10 -0.00042 -0.00023 -0.00061
O11 0.00046 -0.00054 0.00121
O12 -0.00240 -0.00008 -0.00173
O13 -0.00412 0.00251 -0.00215
O14 -0.00367 0.00353 -0.00114
O15 -0.00116 -0.00016 -0.00289
O16 -0.00225 -0.00289 -0.00385
O17 -0.00596 -0.00334 0.00491
O18 -0.00551 -0.00242 0.00408
O19 -0.00027 -0.00129 -0.00073
O20 -0.00032 0.00001 -0.00033
O21 0.00027 0.00281 0.00181
O22 -0.00181 0.00074 0.00083
O23 -0.00064 -0.00044 0.00182
O24 0.00094 0.00113 0.00036
K1 0.00010 0.00072 0.00001
K2 0.00007 -0.00022 -0.00025
K3 0.00008 -0.00087 -0.00024
K4 0.00000 -0.00058 -0.00019
K5 0.07250 -0.00004 -0.00128
K6 -0.04740 -0.00021 0.00080
K7 -0.00024 0.00093 -0.00054
K8 0.00002 0.00015 -0.00072
Ag1 0.00002 0.00005 0.00003
Ag2 -0.00003 -0.00003 -0.00006
Ag3 -0.00106 0.00104 -0.00001
Ag4 -0.00034 0.00018 0.00082
Au1 -0.00020 -0.00001 0.00015
Au2 0.00035 0.00064 0.00004
Au3 -0.00082 0.00018 -0.00127
Au4 -0.00079 -0.00055 -0.00059
Pb1 0.00035 0.00080 -0.00220
Pb2 0.00097 -0.00035 0.00067
Pb3 -0.00011 -0.00001 -0.00069
Pb4 0.00115 0.00032 0.00183
Pb5 -0.00081 -0.00086 0.00138
Pb6 -0.00403 0.00113 -0.00015
Pb7 0.00279 -0.00292 0.00099
Pb8 0.00528 -0.00075 0.00069
Pb9 -0.00394 0.00140 -0.00341
Pb10 -0.00223 0.00003 -0.00033
Pb11 0.00215 0.00146 0.00202
Pb12 0.00015 -0.00009 -0.00185

K5 moved by 0.00122 0.01495 0.00000
O1 -0.00027 -0.00201 -0.00062
O2 -0.00089 0.00080 0.00117
O3 0.00186 -0.00091 0.00129
O4 -0.00072 0.00033 -0.00034
O5 0.00031 -0.00044 0.00136
O6 0.00038 0.00109 -0.00034
O7 0.00047 -0.00067 -0.00063
O8 0.00029 0.00207 0.00057
O9 0.00097 -0.00045 0.00178
O10 -0.00060 -0.00161 -0.00039
O11 0.00047 -0.00048 0.00137
O12 -0.00154 -0.00026 -0.00169
O13 -0.00429 0.00401 -0.00225
O14 -0.00393 0.00524 -0.00134
O15 0.00251 0.00279 0.00110
O16 0.00176 0.00019 0.00063
O17 0.00272 0.00134 -0.00264
O18 0.00366 0.00263 -0.00393
O19 -0.00072 -0.00091 -0.00051
O20 -0.00023 0.00007 -0.00012
O21 0.00008 0.00140 0.00204
O22 -0.00182 0.00077 0.00095
O23 0.00025 -0.00062 0.00188
O24 0.00095 0.00119 0.00052
K1 0.00010 0.00074 -0.00012
K2 0.00007 -0.00020 -0.00037
K3 0.00008 -0.00084 -0.00039
K4 0.00000 -0.00054 -0.00024
K5 -0.00599 -0.02821 0.01983
K6 0.00332 -0.00878 0.00163
K7 -0.00023 0.00096 -0.00069
K8 0.00001 0.00020 -0.00077
Ag1 0.00002 0.00006 0.00001
Ag2 -0.00003 -0.00002 -0.00009
Ag3 -0.00185 0.00213 0.00066
Ag4 -0.00027 0.00010 0.00084
Au1 -0.00009 -0.00010 0.00011
Au2 0.00051 0.00056 0.00006
Au3 0.00060 0.00160 -0.00058
Au4 0.00071 0.00100 0.00017
Pb1 0.00038 0.00074 -0.00236
Pb2 0.00100 -0.00041 0.00051
Pb3 -0.00017 -0.00009 -0.00099
Pb4 -0.00176 -0.00226 -0.00084
Pb5 -0.00076 -0.00093 0.00119
Pb6 -0.00078 -0.00090 -0.00129
Pb7 0.00222 0.00984 -0.00397
Pb8 0.00465 0.01188 -0.00409
Pb9 -0.00074 -0.00073 -0.00452
Pb10 -0.00218 -0.00005 -0.00052
Pb11 -0.00055 -0.00118 -0.00089
Pb12 0.00008 -0.00016 -0.00213

K5 moved by -0.00122 -0.01495 0.00000
O1 -0.00015 -0.00216 -0.00118
O2 -0.00077 0.00065 0.00062
O3 0.00196 -0.00094 0.00089
O4 -0.00061 0.00030 -0.00075
O5 0.00025 -0.00064 0.00081
O6 0.00033 0.00089 -0.00088
O7 0.00054 -0.00085 -0.00120
O8 0.00068 0.00169 -0.00007
O9 0.00102 -0.00052 0.00135
O10 -0.00117 0.00007 -0.00144
O11 0.00044 -0.00065 0.00083
O12 -0.00084 0.00066 -0.00220
O13 0.00320 -0.00535 0.00151
O14 0.00308 -0.00368 0.00214
O15 0.00086 -0.00257 -0.00183
O16 -0.00002 -0.00517 -0.00247
O17 -0.00438 -0.00281 0.00259
O18 -0.00402 -0.00189 0.00176
O19 -0.00032 -0.00130 -0.00127
O20 -0.00028 -0.00001 -0.00067
O21 -0.00056 0.00309 0.00096
O22 -0.00177 0.00072 0.00052
O23 0.00099 0.00035 0.00137
O24 0.00094 0.00103 -0.00003
K1 0.00012 0.00069 0.00028
K2 0.00006 -0.00025 0.00002
K3 0.00013 -0.00095 0.00004
K4 -0.00004 -0.00068 0.00009
K5 0.00627 0.02752 -0.01894
K6 -0.00375 0.00860 -0.00039
K7 -0.00018 0.00084 -0.00023
K8 -0.00003 0.00005 -0.00042
Ag1 0.00004 0.00004 0.00009
Ag2 -0.00001 -0.00005 0.00002
Ag3 0.00262 -0.00302 -0.00231
Ag4 -0.00047 0.00032 0.00108
Au1 -0.00044 0.00020 0.00023
Au2 0.00014 0.00081 0.00023
Au3 -0.00086 0.00110 -0.00077
Au4 -0.00075 0.00038 -0.00004
Pb1 0.00029 0.00092 -0.00183
Pb2 0.00091 -0.00023 0.00104
Pb3 0.00000 0.00014 -0.00007
Pb4 -0.00027 0.00217 0.00090
Pb5 -0.00086 -0.00074 0.00174
Pb6 0.00037 0.00010 0.00649
Pb7 -0.00219 -0.01237 0.00411
Pb8 0.00021 -0.01027 0.00406
Pb9 0.00048 0.00024 0.00339
Pb10 -0.00229 0.00016 0.00002
Pb11 0.00085 0.00335 0.00102
Pb12 0.00025 0.00005 -0.00125

K5 moved by 0.00163 0.00111 0.01487
O1 0.00020 -0.00260 -0.00276
O2 -0.00043 0.00021 -0.00097
O3 0.00220 -0.00108 -0.00032
O4 -0.00037 0.00015 -0.00200
O5 0.00011 -0.00121 -0.00076
O6 0.00020 0.00034 -0.00241
O7 0.00084 -0.00136 -0.00279
O8 0.00126 0.00173 -0.00228
O9 0.00124 -0.00067 0.00019
O10 -0.00137 -0.00142 -0.00095
O11 0.00033 -0.00120 -0.00061
O12 -0.00154 0.00237 -0.00191
O13 -0.00010 0.00010 0.00715
O14 0.00021 0.00133 0.00808
O15 0.00501 0.00129 0.00562
O16 0.00412 -0.00139 0.00492
O17 -0.00464 -0.00294 0.00660
O18 -0.00410 -0.00195 0.00566
O19 0.00015 -0.00106 -0.00358
O20 -0.00014 -0.00034 -0.00241
O21 -0.00074 0.00155 0.00143
O22 -0.00158 0.00058 -0.00067
O23 0.00031 0.00202 0.00159
O24 0.00086 0.00050 -0.00152
K1 0.00016 0.00053 0.00146
K2 0.00003 -0.00039 0.00118
K3 0.00017 -0.00108 0.00099
K4 -0.00007 -0.00077 0.00106
K5 -0.00609 0.01669 -0.04816
K6 0.00539 0.00021 -0.01211
K7 -0.00013 0.00067 0.00080
K8 -0.00007 -0.00005 0.00066
Ag1 0.00012 -0.00008 0.00036
Ag2 0.00005 -0.00020 0.00036
Ag3 0.00304 -0.00323 -0.00465
Ag4 -0.00120 0.00100 0.00196
Au1 -0.00145 0.00107 0.00057
Au2 -0.00101 0.00179 0.00066
Au3 0.00133 0.00348 0.00021
Au4 0.00145 0.00287 0.00092
Pb1 0.00005 0.00142 -0.00034
Pb2 0.00067 0.00027 0.00255
Pb3 0.00054 0.00091 0.00257
Pb4 -0.00333 -0.00037 0.01095
Pb5 -0.00109 -0.00016 0.00327
Pb6 0.00105 -0.00556 0.00521
Pb7 -0.00047 -0.00641 -0.00049
Pb8 0.00196 -0.00443 -0.00079
Pb9 0.00115 -0.00535 0.00200
Pb10 -0.00262 0.00072 0.00152
Pb11 -0.00247 0.00073 0.01060
Pb12 0.00082 0.00076 0.00137

K5 moved by -0.00163 -0.00111 -0.01487
O1 -0.00062 -0.00157 0.00096
O2 -0.00123 0.00125 0.00277
O3 0.00161 -0.00076 0.00249
O4 -0.00096 0.00048 0.00092
O5 0.00045 0.00013 0.00293
O6 0.00051 0.00164 0.00120
O7 0.00017 -0.00016 0.00096
O8 -0.00028 0.00204 0.00278
O9 0.00075 -0.00030 0.00294
O10 -0.00042 -0.00014 -0.00086
O11 0.00059 0.00007 0.00280
O12 -0.00082 -0.00191 -0.00194
O13 -0.00128 -0.00110 -0.00808
O14 -0.00077 -0.00010 -0.00711
O15 -0.00122 -0.00092 -0.00576
O16 -0.00284 -0.00376 -0.00736
O17 0.00277 0.00133 -0.00650
O18 0.00394 0.00283 -0.00798
O19 -0.00121 -0.00116 0.00180
O20 -0.00037 0.00040 0.00162
O21 0.00030 0.00296 0.00156
O22 -0.00202 0.00091 0.00214
O23 0.00092 -0.00235 0.00163
O24 0.00103 0.00172 0.00200
K1 0.00006 0.00090 -0.00129
K2 0.00011 -0.00006 -0.00153
K3 0.00005 -0.00071 -0.00134
K4 0.00003 -0.00045 -0.00122
K5 0.00639 -0.01739 0.04906
K6 -0.00582 -0.00040 0.01334
K7 -0.00028 0.00113 -0.00172
K8 0.00005 0.00030 -0.00184
Ag1 -0.00006 0.00018 -0.00025
Ag2 -0.00010 0.00013 -0.00043
Ag3 -0.00226 0.00234 0.00301
Ag4 0.00046 -0.00058 -0.00004
Au1 0.00093 -0.00097 -0.00023
Au2 0.00166 -0.00042 -0.00037
Au3 -0.00156 -0.00077 -0.00151
Au4 -0.00151 -0.00151 -0.00084
Pb1 0.00062 0.00024 -0.00384
Pb2 0.00124 -0.00092 -0.00099
Pb3 -0.00071 -0.00086 -0.00363
Pb4 0.00121 0.00025 -0.01063
Pb5 -0.00053 -0.00151 -0.00034
Pb6 -0.00141 0.00465 -0.00001
Pb7 0.00046 0.00385 0.00086
Pb8 0.00293 0.00607 0.00052
Pb9 -0.00147 0.00498 -0.00314
Pb10 -0.00185 -0.00061 -0.00201
Pb11 0.00286 0.00147 -0.01074
Pb12 -0.00049 -0.00088 -0.00474

K6 moved by 0.01500 0.00003 -0.00002
O1 -0.00023 -0.00206 -0.00082
O2 -0.00085 0.00075 0.00098
O3 0.00190 -0.00091 0.00115
O4 -0.00067 0.00033 -0.00048
O5 0.00029 -0.00052 0.00115
O6 0.00036 0.00100 -0.00054
O7 0.00046 -0.00076 -0.00087
O8 0.00075 0.00171 0.00017
O9 0.00098 -0.00050 0.00164
O10 -0.00027 -0.00010 -0.00075
O11 0.00046 -0.00055 0.00119
O12 -0.00209 -0.00010 -0.00165
O13 0.00275 0.00163 -0.00147
O14 0.00336 0.00282 -0.00060
O15 0.00552 -0.00021 -0.00350
O16 0.00481 -0.00283 -0.00415
O17 0.00732 -0.00546 0.00877
O18 0.00795 -0.00438 0.00793
O19 -0.00020 -0.00130 -0.00097
O20 -0.00032 0.00001 -0.00033
O21 0.00041 0.00292 0.00166
O22 -0.00180 0.00074 0.00081
O23 -0.00029 -0.00045 0.00192
O24 0.00094 0.00112 0.00034
K1 0.00011 0.00072 0.00003
K2 0.00007 -0.00022 -0.00023
K3 0.00008 -0.00087 -0.00023
K4 0.00001 -0.00059 -0.00019
K5 0.04733 -0.00067 0.00098
K6 -0.07154 0.00341 -0.00331
K7 -0.00023 0.00092 -0.00053
K8 0.00002 0.00014 -0.00072
Ag1 0.00002 0.00005 0.00003
Ag2 -0.00003 -0.00003 -0.00006
Ag3 -0.00180 0.00187 -0.00003
Ag4 -0.00037 0.00021 0.00085
Au1 -0.00021 0.00000 0.00015
Au2 0.00030 0.00066 0.00008
Au3 -0.00132 -0.00024 -0.00166
Au4 -0.00124 -0.00089 -0.00082
Pb1 0.00035 0.00081 -0.00217
Pb2 0.00096 -0.00034 0.00069
Pb3 -0.00010 0.00000 -0.00065
Pb4 0.00065 0.00005 0.00143
Pb5 -0.00081 -0.00085 0.00140
Pb6 -0.00503 0.00214 -0.00219
Pb7 0.00203 -0.00235 0.00088
Pb8 0.00449 -0.00022 0.00063
Pb9 -0.00495 0.00222 -0.00529
Pb10 -0.00223 0.00005 -0.00031
Pb11 0.00171 0.00120 0.00146
Pb12 0.00015 -0.00008 -0.00182

K6 moved by -0.01500 -0.00003 0.00002
O1 -0.00019 -0.00211 -0.00098
O2 -0.00081 0.00071 0.00082
O3 0.00191 -0.00094 0.00103
O4 -0.00067 0.00030 -0.00061
O5 0.00027 -0.00055 0.00102
O6 0.00035 0.00098 -0.00067
O7 0.00056 -0.00075 -0.00096
O8 0.00021 0.00206 0.00031
O9 0.00101 -0.00047 0.00149
O10 -0.00151 -0.00143 -0.00108
O11 0.00046 -0.00058 0.00101
O12 -0.00028 0.00053 -0.00222
O13 -0.00433 -0.00272 0.00061
O14 -0.00373 -0.00150 0.00150
O15 -0.00230 0.00048 0.00296
O16 -0.00293 -0.00221 0.00213
O17 -0.00870 0.00386 -0.00862
O18 -0.00861 0.00526 -0.01031
O19 -0.00084 -0.00091 -0.00079
O20 -0.00019 0.00005 -0.00046
O21 -0.00087 0.00157 0.00134
O22 -0.00179 0.00075 0.00066
O23 0.00151 0.00014 0.00132
O24 0.00095 0.00110 0.00014
K1 0.00011 0.00071 0.00014
K2 0.00007 -0.00023 -0.00012
K3 0.00013 -0.00092 -0.00012
K4 -0.00005 -0.00063 0.00003
K5 -0.04701 -0.00003 -0.00010
K6 0.07108 -0.00358 0.00457
K7 -0.00018 0.00088 -0.00039
K8 -0.00005 0.00011 -0.00046
Ag1 0.00004 0.00005 0.00007
Ag2 -0.00002 -0.00004 -0.00001
Ag3 0.00257 -0.00277 -0.00162
Ag4 -0.00037 0.00021 0.00107
Au1 -0.00031 0.00009 0.00019
Au2 0.00035 0.00072 0.00020
Au3 0.00108 0.00293 0.00028
Au4 0.00118 0.00227 0.00098
Pb1 0.00033 0.00085 -0.00201
Pb2 0.00095 -0.00030 0.00086
Pb3 -0.00007 0.00005 -0.00040
Pb4 -0.00269 -0.00014 -0.00129
Pb5 -0.00081 -0.00083 0.00153
Pb6 0.00466 -0.00294 0.00730
Pb7 -0.00206 -0.00022 -0.00058
Pb8 0.00041 0.00187 -0.00081
Pb9 0.00465 -0.00270 0.00425
Pb10 -0.00224 0.00006 -0.00018
Pb11 -0.00140 0.00098 -0.00142
Pb12 0.00018 -0.00004 -0.00156

K6 moved by 0.00122 0.01495 0.00000
O1 -0.00025 -0.00203 -0.00071
O2 -0.00087 0.00078 0.00109
O3 0.00185 -0.00092 0.00122
O4 -0.00073 0.00030 -0.00041
O5 0.00031 -0.00045 0.00128
O6 0.00038 0.00107 -0.00041
O7 0.00051 -0.00066 -0.00071
O8 0.00021 0.00209 0.00074
O9 0.00099 -0.00044 0.00171
O10 -0.00075 -0.00208 -0.00040
O11 0.00046 -0.00049 0.00129
O12 -0.00154 -0.00024 -0.00160
O13 0.00208 0.00262 -0.00159
O14 0.00290 0.00415 -0.00086
O15 0.00029 0.00206 0.00063
O16 -0.00059 -0.00052 0.00013
O17 -0.00485 0.00246 -0.00486
O18 -0.00446 0.00352 -0.00598
O19 -0.00083 -0.00085 -0.00035
O20 -0.00016 0.00007 -0.00026
O21 -0.00009 0.00093 0.00205
O22 -0.00180 0.00077 0.00088
O23 0.00023 -0.00057 0.00197
O24 0.00094 0.00117 0.00043
K1 0.00011 0.00073 -0.00006
K2 0.00007 -0.00020 -0.00031
K3 0.00008 -0.00083 -0.00034
K4 0.00000 -0.00043 -0.00011
K5 0.00413 -0.00907 0.00143
K6 -0.00245 -0.03726 0.03006
K7 -0.00023 0.00098 -0.00063
K8 0.00001 0.00032 -0.00064
Ag1 0.00002 0.00006 0.00003
Ag2 -0.00003 -0.00003 -0.00006
Ag3 -0.00066 0.01580 0.00046
Ag4 -0.00025 0.00002 0.00088
Au1 -0.00014 -0.00006 0.00013
Au2 0.00056 0.00055 0.00002
Au3 0.00002 0.00370 0.00327
Au4 0.00020 0.00300 0.00352
Pb1 0.00037 0.00076 -0.00228
Pb2 0.00099 -0.00038 0.00059
Pb3 -0.00015 -0.00006 -0.00085
Pb4 -0.00129 -0.00095 -0.00061
Pb5 -0.00077 -0.00093 0.00124
Pb6 0.00228 0.00258 -0.01164
Pb7 0.00013 0.00217 -0.00072
Pb8 0.00260 0.00435 -0.00090
Pb9 0.00231 0.00244 -0.01475
Pb10 -0.00221 -0.00005 -0.00045
Pb11 -0.00003 0.00016 -0.00059
Pb12 0.00011 -0.00013 -0.00197

K6 moved by -0.00122 -0.01495 0.00000
O1 -0.00017 -0.00214 -0.00109
O2 -0.00079 0.00067 0.00070
O3 0.00196 -0.00093 0.00095
O4 -0.00061 0.00033 -0.00068
O5 0.00024 -0.00063 0.00089
O6 0.00032 0.00090 -0.00081
O7 0.00051 -0.00086 -0.00112
O8 0.00076 0.00167 -0.00024
O9 0.00100 -0.00053 0.00142
O10 -0.00104 0.00055 -0.00143
O11 0.00046 -0.00063 0.00091
O12 -0.00082 0.00065 -0.00228
O13 -0.00385 -0.00402 0.00084
O14 -0.00308 -0.00253 0.00164
O15 0.00310 -0.00184 -0.00140
O16 0.00231 -0.00447 -0.00192
O17 0.00335 -0.00385 0.00475
O18 0.00393 -0.00286 0.00388
O19 -0.00021 -0.00136 -0.00142
O20 -0.00036 -0.00001 -0.00053
O21 -0.00036 0.00356 0.00095
O22 -0.00179 0.00072 0.00059
O23 0.00099 0.00028 0.00126
O24 0.00095 0.00105 0.00006
K1 0.00011 0.00069 0.00023
K2 0.00007 -0.00024 -0.00004
K3 0.00013 -0.00096 -0.00001
K4 -0.00004 -0.00079 -0.00004
K5 -0.00384 0.00838 -0.00054
K6 0.00202 0.03708 -0.02884
K7 -0.00018 0.00082 -0.00029
K8 -0.00003 -0.00007 -0.00055
Ag1 0.00004 0.00004 0.00007
Ag2 -0.00001 -0.00005 -0.00001
Ag3 0.00143 -0.01669 -0.00211
Ag4 -0.00049 0.00040 0.00103
Au1 -0.00039 0.00015 0.00021
Au2 0.00010 0.00083 0.00026
Au3 -0.00029 -0.00096 -0.00450
Au4 -0.00023 -0.00166 -0.00350
Pb1 0.00031 0.00090 -0.00191
Pb2 0.00092 -0.00026 0.00096
Pb3 -0.00002 0.00011 -0.00021
Pb4 -0.00076 0.00086 0.00070
Pb5 -0.00085 -0.00075 0.00169
Pb6 -0.00272 -0.00335 0.01698
Pb7 -0.00018 -0.00476 0.00101
Pb8 0.00233 -0.00268 0.00071
Pb9 -0.00254 -0.00297 0.01350
Pb10 -0.00227 0.00016 -0.00004
Pb11 0.00034 0.00203 0.00068
Pb12 0.00022 0.00001 -0.00140

K6 moved by 0.00163 0.00111 0.01487
O1 0.00021 -0.00261 -0.00279
O2 -0.00042 0.00021 -0.00100
O3 0.00218 -0.00109 -0.00035
O4 -0.00040 0.00013 -0.00203
O5 0.00011 -0.00120 -0.00078
O6 0.00021 0.00035 -0.00243
O7 0.00093 -0.00136 -0.00285
O8 0.00084 0.00145 -0.00229
O9 0.00126 -0.00065 0.00017
O10 -0.00186 -0.00153 -0.00070
O11 0.00031 -0.00121 -0.00063
O12 -0.00064 0.00180 -0.00120
O13 -0.00087 0.00094 0.00637
O14 -0.00045 0.00199 0.00731
O15 -0.00172 0.00138 0.00557
O16 -0.00211 -0.00143 0.00457
O17 0.00852 -0.00663 0.01326
O18 0.00884 -0.00531 0.01212
O19 -0.00036 -0.00136 -0.00361
O20 -0.00002 -0.00034 -0.00251
O21 -0.00124 0.00146 0.00167
O22 -0.00156 0.00058 -0.00069
O23 0.00119 0.00149 0.00228
O24 0.00085 0.00049 -0.00155
K1 0.00016 0.00053 0.00148
K2 0.00003 -0.00039 0.00120
K3 0.00021 -0.00103 0.00097
K4 -0.00013 -0.00063 0.00131
K5 0.00507 -0.00001 -0.01220
K6 -0.01171 0.02712 -0.08034
K7 -0.00008 0.00072 0.00078
K8 -0.00013 0.00009 0.00091
Ag1 0.00012 -0.00009 0.00037
Ag2 0.00006 -0.00021 0.00037
Ag3 0.00298 -0.00161 -0.00577
Ag4 -0.00119 0.00089 0.00201
Au1 -0.00147 0.00109 0.00058
Au2 -0.00095 0.00176 0.00065
Au3 0.00103 0.00728 0.00548
Au4 0.00128 0.00631 0.00542
Pb1 0.00005 0.00142 -0.00031
Pb2 0.00066 0.00028 0.00258
Pb3 0.00055 0.00092 0.00263
Pb4 0.00001 -0.00028 0.00383
Pb5 -0.00110 -0.00018 0.00328
Pb6 -0.00677 -0.01447 0.01905
Pb7 0.00112 -0.00392 -0.00216
Pb8 0.00359 -0.00175 -0.00253
Pb9 -0.00653 -0.01378 0.01572
Pb10 -0.00264 0.00070 0.00154
Pb11 0.00113 0.00091 0.00380
Pb12 0.00083 0.00078 0.00144

K6 moved by -0.00163 -0.00111 -0.01487
O1 -0.00063 -0.00156 0.00099
O2 -0.00124 0.00125 0.00279
O3 0.00163 -0.00075 0.00252
O4 -0.00093 0.00050 0.00095
O5 0.00044 0.00013 0.00296
O6 0.00050 0.00163 0.00121
O7 0.00009 -0.00015 0.00102
O8 0.00012 0.00231 0.00277
O9 0.00073 -0.00032 0.00297
O10 0.00007 -0.00002 -0.00111
O11 0.00060 0.00008 0.00283
O12 -0.00170 -0.00137 -0.00265
O13 -0.00055 -0.00187 -0.00730
O14 -0.00008 -0.00083 -0.00635
O15 0.00474 -0.00106 -0.00584
O16 0.00419 -0.00366 -0.00687
O17 -0.00949 0.00474 -0.01278
O18 -0.00992 0.00649 -0.01484
O19 -0.00067 -0.00085 0.00184
O20 -0.00049 0.00040 0.00172
O21 0.00079 0.00304 0.00132
O22 -0.00204 0.00091 0.00217
O23 0.00001 -0.00179 0.00093
O24 0.00104 0.00172 0.00204
K1 0.00005 0.00090 -0.00131
K2 0.00011 -0.00006 -0.00155
K3 0.00001 -0.00076 -0.00132
K4 0.00008 -0.00059 -0.00147
K5 -0.00478 -0.00069 0.01310
K6 0.01131 -0.02732 0.08159
K7 -0.00032 0.00108 -0.00171
K8 0.00011 0.00016 -0.00210
Ag1 -0.00006 0.00019 -0.00027
Ag2 -0.00010 0.00014 -0.00044
Ag3 -0.00221 0.00072 0.00412
Ag4 0.00045 -0.00047 -0.00010
Au1 0.00094 -0.00099 -0.00024
Au2 0.00161 -0.00039 -0.00036
Au3 -0.00130 -0.00439 -0.00660
Au4 -0.00131 -0.00511 -0.00551
Pb1 0.00062 0.00024 -0.00387
Pb2 0.00125 -0.00092 -0.00102
Pb3 -0.00072 -0.00087 -0.00368
Pb4 -0.00201 0.00018 -0.00369
Pb5 -0.00052 -0.00150 -0.00035
Pb6 0.00618 0.01330 -0.01353
Pb7 -0.00115 0.00133 0.00250
Pb8 0.00132 0.00342 0.00230
Pb9 0.00645 0.01365 -0.01718
Pb10 -0.00183 -0.00059 -0.00204
Pb11 -0.00087 0.00128 -0.00376
Pb12 -0.00050 -0.00089 -0.00482

K7 moved by 0.01500 0.00003 -0.00002
O1 -0.00038 -0.00187 -0.00106
O2 -0.00076 0.00071 0.00083
O3 0.00158 -0.00102 0.00088
O4 -0.00065 0.00032 -0.00063
O5 0.00152 -0.00025 0.00088
O6 0.00035 0.00097 -0.00070
O7 0.00053 -0.00078 -0.00101
O8 0.00050 0.00186 0.00014
O9 0.00100 -0.00050 0.00149
O10 -0.00089 -0.00078 -0.00097
O11 0.00045 -0.00059 0.00102
O12 -0.00119 0.00019 -0.00202
O13 -0.00065 -0.00044 -0.00054
O14 -0.00052 0.00076 0.00035
O15 0.00168 0.00013 -0.00045
O16 0.00039 -0.00307 -0.00122
O17 -0.00077 -0.00072 -0.00022
O18 0.00100 0.00061 -0.00121
O19 0.00262 -0.00367 0.00053
O20 0.00288 -0.00253 0.00109
O21 0.00314 0.00266 0.00484
O22 0.00106 0.00118 0.00294
O23 0.00597 0.00281 -0.00354
O24 0.00700 0.00404 -0.00596
K1 0.00013 0.00069 0.00013
K2 0.00006 -0.00025 -0.00008
K3 0.00011 -0.00090 -0.00011
K4 -0.00002 -0.00062 -0.00001
K5 0.00019 -0.00038 0.00052
K6 -0.00024 -0.00012 0.00074
K7 -0.07322 -0.00090 0.00300
K8 0.04707 0.00022 -0.00078
Ag1 0.00067 0.00063 0.00047
Ag2 -0.00002 -0.00004 -0.00001
Ag3 0.00036 -0.00043 -0.00068
Ag4 0.00108 -0.00131 0.00012
Au1 -0.00027 0.00011 0.00026
Au2 0.00027 0.00074 0.00016
Au3 -0.00011 0.00136 -0.00068
Au4 0.00072 0.00191 0.00074
Pb1 0.00033 0.00085 -0.00202
Pb2 -0.00147 -0.00077 -0.00091
Pb3 -0.00006 0.00006 -0.00037
Pb4 -0.00103 -0.00002 0.00015
Pb5 -0.00082 -0.00081 0.00156
Pb6 -0.00020 -0.00040 0.00275
Pb7 -0.00205 -0.00166 -0.00187
Pb8 0.00245 0.00085 -0.00002
Pb9 0.00367 -0.00183 0.00224
Pb10 -0.00489 0.00183 -0.00116
Pb11 -0.00262 0.00272 -0.00078
Pb12 0.00409 -0.00159 0.00115

K7 moved by -0.01500 -0.00003 0.00002
O1 -0.00004 -0.00230 -0.00075
O2 -0.00089 0.00074 0.00097
O3 0.00223 -0.00081 0.00129
O4 -0.00068 0.00031 -0.00046
O5 -0.00097 -0.00083 0.00129
O6 0.00035 0.00101 -0.00051
O7 0.00049 -0.00073 -0.00082
O8 0.00046 0.00190 0.00034
O9 0.00099 -0.00047 0.00165
O10 -0.00090 -0.00075 -0.00086
O11 0.00046 -0.00054 0.00118
O12 -0.00117 0.00024 -0.00185
O13 -0.00078 -0.00049 -0.00042
O14 0.00000 0.00039 0.00066
O15 0.00168 0.00012 -0.00030
O16 0.00135 -0.00196 -0.00058
O17 -0.00079 -0.00069 0.00000
O18 -0.00146 0.00007 -0.00079
O19 -0.00353 0.00126 -0.00222
O20 -0.00354 0.00278 -0.00197
O21 -0.00345 0.00185 -0.00162
O22 -0.00478 0.00028 -0.00165
O23 -0.00500 -0.00329 0.00708
O24 -0.00486 -0.00166 0.00610
K1 0.00008 0.00074 0.00004
K2 0.00008 -0.00020 -0.00027
K3 0.00010 -0.00089 -0.00024
K4 -0.00002 -0.00061 -0.00015
K5 0.00011 -0.00032 0.00037
K6 -0.00019 -0.00006 0.00049
K7 0.07288 0.00273 -0.00389
K8 -0.04716 0.00000 -0.00042
Ag1 -0.00061 -0.00053 -0.00037
Ag2 -0.00003 -0.00003 -0.00006
Ag3 0.00041 -0.00046 -0.00097
Ag4 -0.00182 0.00172 0.00179
Au1 -0.00026 -0.00002 0.00008
Au2 0.00039 0.00064 0.00012
Au3 -0.00013 0.00135 -0.00065
Au4 -0.00077 -0.00056 -0.00062
Pb1 0.00034 0.00081 -0.00217
Pb2 0.00337 0.00013 0.00251
Pb3 -0.00011 -0.00002 -0.00068
Pb4 -0.00101 -0.00007 -0.00004
Pb5 -0.00080 -0.00086 0.00137
Pb6 -0.00023 -0.00045 0.00245
Pb7 0.00205 -0.00092 0.00214
Pb8 0.00245 0.00081 -0.00019
Pb9 -0.00390 0.00137 -0.00331
Pb10 0.00040 -0.00175 0.00069
Pb11 0.00294 -0.00051 0.00081
Pb12 -0.00377 0.00150 -0.00458

K7 moved by 0.00122 0.01495 0.00000
O1 -0.00039 -0.00188 -0.00064
O2 -0.00087 0.00081 0.00119
O3 0.00209 -0.00186 0.00161
O4 -0.00070 0.00035 -0.00032
O5 0.00002 -0.00077 0.00136
O6 0.00037 0.00108 -0.00033
O7 0.00045 -0.00068 -0.00063
O8 0.00042 0.00195 0.00052
O9 0.00095 -0.00047 0.00178
O10 -0.00093 -0.00074 -0.00074
O11 0.00048 -0.00047 0.00137
O12 -0.00115 0.00032 -0.00166
O13 -0.00068 -0.00043 -0.00021
O14 -0.00046 0.00077 0.00091
O15 0.00166 0.00016 -0.00019
O16 0.00123 -0.00334 -0.00036
O17 -0.00077 -0.00062 0.00017
O18 -0.00063 -0.00021 -0.00078
O19 -0.00345 0.00266 -0.00220
O20 -0.00365 0.00447 -0.00223
O21 0.00072 0.00480 0.00314
O22 -0.00071 0.00392 0.00210
O23 0.00469 0.00216 -0.00135
O24 0.00478 0.00347 -0.00291
K1 0.00009 0.00076 -0.00015
K2 0.00008 -0.00017 -0.00036
K3 0.00010 -0.00087 -0.00038
K4 -0.00002 -0.00059 -0.00028
K5 0.00012 -0.00029 0.00022
K6 -0.00020 -0.00002 0.00044
K7 -0.00787 -0.02570 0.01875
K8 0.00361 -0.00852 0.00043
Ag1 0.00053 0.00034 0.00033
Ag2 -0.00003 -0.00002 -0.00009
Ag3 0.00048 -0.00055 -0.00096
Ag4 -0.00262 0.00277 0.00256
Au1 -0.00009 -0.00009 0.00011
Au2 0.00050 0.00054 0.00008
Au3 -0.00015 0.00135 -0.00063
Au4 0.00068 0.00095 0.00013
Pb1 0.00038 0.00074 -0.00237
Pb2 0.00004 -0.00259 0.00037
Pb3 -0.00017 -0.00009 -0.00100
Pb4 -0.00099 -0.00013 -0.00021
Pb5 -0.00077 -0.00093 0.00119
Pb6 -0.00030 -0.00052 0.00216
Pb7 -0.00070 -0.00360 -0.00097
Pb8 0.00249 0.00073 -0.00038
Pb9 -0.00070 -0.00060 -0.00455
Pb10 0.00010 0.01024 -0.00490
Pb11 0.00225 0.01231 -0.00371
Pb12 -0.00032 -0.00089 -0.00542

K7 moved by -0.00122 -0.01495 0.00000
O1 -0.00003 -0.00228 -0.00117
O2 -0.00079 0.00064 0.00061
O3 0.00169 0.00002 0.00057
O4 -0.00063 0.00028 -0.00077
O5 0.00055 -0.00027 0.00083
O6 0.00034 0.00090 -0.00088
O7 0.00056 -0.00083 -0.00119
O8 0.00054 0.00181 -0.00003
O9 0.00104 -0.00050 0.00136
O10 -0.00086 -0.00080 -0.00108
O11 0.00043 -0.00066 0.00083
O12 -0.00121 0.00011 -0.00221
O13 -0.00074 -0.00049 -0.00076
O14 -0.00006 0.00038 0.00010
O15 0.00170 0.00010 -0.00056
O16 0.00055 -0.00168 -0.00145
O17 -0.00079 -0.00079 -0.00038
O18 0.00014 0.00085 -0.00124
O19 0.00272 -0.00527 0.00063
O20 0.00282 -0.00403 0.00123
O21 -0.00118 -0.00035 -0.00012
O22 -0.00289 -0.00239 -0.00067
O23 -0.00359 -0.00253 0.00477
O24 -0.00279 -0.00120 0.00324
K1 0.00013 0.00067 0.00031
K2 0.00005 -0.00028 0.00001
K3 0.00012 -0.00092 0.00003
K4 -0.00003 -0.00063 0.00012
K5 0.00018 -0.00041 0.00068
K6 -0.00024 -0.00016 0.00080
K7 0.00750 0.02751 -0.01968
K8 -0.00363 0.00878 -0.00162
Ag1 -0.00046 -0.00022 -0.00022
Ag2 -0.00001 -0.00005 0.00002
Ag3 0.00029 -0.00034 -0.00069
Ag4 0.00188 -0.00236 -0.00064
Au1 -0.00044 0.00019 0.00023
Au2 0.00015 0.00083 0.00021
Au3 -0.00010 0.00137 -0.00070
Au4 -0.00075 0.00039 -0.00002
Pb1 0.00029 0.00092 -0.00181
Pb2 0.00186 0.00195 0.00125
Pb3 0.00000 0.00014 -0.00006
Pb4 -0.00106 0.00004 0.00033
Pb5 -0.00085 -0.00074 0.00173
Pb6 -0.00013 -0.00033 0.00304
Pb7 0.00069 0.00103 0.00122
Pb8 0.00241 0.00093 0.00017
Pb9 0.00048 0.00021 0.00342
Pb10 -0.00452 -0.01009 0.00423
Pb11 -0.00199 -0.01017 0.00395
Pb12 0.00063 0.00072 0.00205

K7 moved by 0.00163 0.00111 0.01487
O1 0.00046 -0.00223 -0.00341
O2 -0.00045 0.00010 -0.00104
O3 0.00196 -0.00074 0.00117
O4 -0.00041 0.00011 -0.00194
O5 -0.00009 0.00175 0.00097
O6 0.00021 0.00033 -0.00233
O7 0.00088 -0.00127 -0.00278
O8 0.00088 0.00143 -0.00161
O9 0.00128 -0.00064 0.00009
O10 -0.00071 -0.00098 -0.00209
O11 0.00031 -0.00122 -0.00073
O12 -0.00135 -0.00047 -0.00380
O13 -0.00062 -0.00075 -0.00247
O14 0.00043 0.00064 -0.00219
O15 0.00182 -0.00006 -0.00155
O16 0.00037 -0.00324 -0.00096
O17 -0.00086 -0.00133 -0.00188
O18 -0.00058 0.00252 -0.00100
O19 -0.00041 -0.00003 0.00673
O20 0.00020 0.00107 0.00721
O21 0.00385 0.00353 0.00835
O22 0.00074 0.00199 0.00605
O23 -0.00359 -0.00284 0.00862
O24 -0.00352 -0.00110 0.00765
K1 0.00015 0.00052 0.00126
K2 0.00004 -0.00039 0.00095
K3 0.00016 -0.00108 0.00120
K4 -0.00006 -0.00076 0.00129
K5 0.00023 -0.00058 0.00170
K6 -0.00028 -0.00025 0.00188
K7 -0.00497 0.01757 -0.05156
K8 0.00561 0.00045 -0.01334
Ag1 0.00096 0.00148 0.00049
Ag2 0.00005 -0.00021 0.00037
Ag3 -0.00043 0.00028 0.00025
Ag4 0.00234 -0.00276 -0.00270
Au1 -0.00162 0.00122 0.00062
Au2 -0.00084 0.00167 0.00059
Au3 0.00003 0.00140 -0.00091
Au4 0.00147 0.00284 0.00100
Pb1 0.00005 0.00150 -0.00026
Pb2 -0.00128 -0.00033 0.01211
Pb3 0.00055 0.00094 0.00261
Pb4 -0.00124 0.00049 0.00184
Pb5 -0.00109 -0.00022 0.00322
Pb6 0.00042 0.00031 0.00563
Pb7 -0.00280 -0.00176 0.01122
Pb8 0.00217 0.00145 0.00166
Pb9 0.00117 -0.00541 0.00182
Pb10 -0.00296 -0.00581 -0.00044
Pb11 -0.00024 -0.00375 -0.00080
Pb12 0.00160 -0.00541 0.00122

K7 moved by -0.00163 -0.00111 -0.01487
O1 -0.00089 -0.00194 0.00160
O2 -0.00120 0.00136 0.00283
O3 0.00185 -0.00109 0.00099
O4 -0.00092 0.00052 0.00086
O5 0.00065 -0.00285 0.00119
O6 0.00050 0.00165 0.00111
O7 0.00013 -0.00025 0.00096
O8 0.00009 0.00233 0.00210
O9 0.00071 -0.00033 0.00304
O10 -0.00108 -0.00056 0.00026
O11 0.00060 0.00009 0.00293
O12 -0.00101 0.00090 -0.00007
O13 -0.00080 -0.00018 0.00151
O14 -0.00094 0.00052 0.00321
O15 0.00154 0.00031 0.00079
O16 0.00137 -0.00179 -0.00083
O17 -0.00070 -0.00008 0.00166
O18 0.00011 -0.00181 -0.00099
O19 -0.00060 -0.00225 -0.00846
O20 -0.00075 -0.00093 -0.00804
O21 -0.00383 0.00108 -0.00471
O22 -0.00476 -0.00062 -0.00521
O23 0.00450 0.00232 -0.00508
O24 0.00576 0.00353 -0.00752
K1 0.00007 0.00091 -0.00109
K2 0.00010 -0.00006 -0.00130
K3 0.00005 -0.00071 -0.00155
K4 0.00002 -0.00046 -0.00145
K5 0.00007 -0.00012 -0.00082
K6 -0.00015 0.00007 -0.00065
K7 0.00449 -0.01579 0.05068
K8 -0.00563 -0.00020 0.01217
Ag1 -0.00091 -0.00138 -0.00040
Ag2 -0.00010 0.00013 -0.00044
Ag3 0.00120 -0.00118 -0.00190
Ag4 -0.00308 0.00317 0.00462
Au1 0.00110 -0.00112 -0.00028
Au2 0.00149 -0.00030 -0.00030
Au3 -0.00028 0.00132 -0.00042
Au4 -0.00151 -0.00149 -0.00084
Pb1 0.00062 0.00016 -0.00393
Pb2 0.00326 -0.00031 -0.01079
Pb3 -0.00072 -0.00089 -0.00367
Pb4 -0.00081 -0.00058 -0.00173
Pb5 -0.00053 -0.00146 -0.00029
Pb6 -0.00085 -0.00116 -0.00043
Pb7 0.00270 -0.00085 -0.01070
Pb8 0.00273 0.00020 -0.00187
Pb9 -0.00133 0.00492 -0.00295
Pb10 -0.00150 0.00596 0.00000
Pb11 0.00053 0.00591 0.00081
Pb12 -0.00136 0.00535 -0.00460

K8 moved by 0.01500 0.00003 -0.00002
O1 0.00010 -0.00231 -0.00092
O2 -0.00087 0.00073 0.00095
O3 0.00230 -0.00070 0.00117
O4 -0.00068 0.00031 -0.00048
O5 -0.00061 -0.00085 0.00139
O6 0.00035 0.00100 -0.00053
O7 0.00049 -0.00074 -0.00084
O8 0.00047 0.00190 0.00032
O9 0.00100 -0.00047 0.00163
O10 -0.00089 -0.00075 -0.00087
O11 0.00046 -0.00055 0.00116
O12 -0.00117 0.00023 -0.00187
O13 -0.00078 -0.00048 -0.00043
O14 0.00007 0.00037 0.00040
O15 0.00168 0.00012 -0.00032
O16 0.00152 -0.00183 -0.00074
O17 -0.00078 -0.00069 -0.00002
O18 -0.00115 0.00004 -0.00071
O19 0.00306 0.00110 -0.00196
O20 0.00329 0.00212 -0.00144
O21 0.00358 0.00192 -0.00158
O22 0.00192 0.00019 -0.00196
O23 0.00908 -0.00519 0.01105
O24 0.00939 -0.00370 0.00967
K1 0.00010 0.00073 0.00005
K2 0.00008 -0.00020 -0.00027
K3 0.00011 -0.00089 -0.00023
K4 -0.00002 -0.00061 -0.00013
K5 0.00012 -0.00033 0.00038
K6 -0.00018 -0.00007 0.00049
K7 0.04695 0.00068 0.00010
K8 -0.07162 0.00381 -0.00622
Ag1 -0.00099 -0.00078 -0.00071
Ag2 -0.00003 -0.00003 -0.00006
Ag3 0.00038 -0.00044 -0.00093
Ag4 -0.00257 0.00258 0.00178
Au1 -0.00029 0.00002 0.00011
Au2 0.00037 0.00065 0.00012
Au3 -0.00013 0.00135 -0.00066
Au4 -0.00123 -0.00092 -0.00087
Pb1 0.00033 0.00082 -0.00215
Pb2 0.00283 -0.00019 0.00202
Pb3 -0.00010 -0.00001 -0.00064
Pb4 -0.00102 -0.00006 -0.00002
Pb5 -0.00080 -0.00086 0.00139
Pb6 -0.00023 -0.00044 0.00248
Pb7 0.00157 -0.00116 0.00165
Pb8 0.00246 0.00083 -0.00016
Pb9 -0.00492 0.00230 -0.00542
Pb10 -0.00026 -0.00110 0.00048
Pb11 0.00221 -0.00002 0.00080
Pb12 -0.00495 0.00255 -0.00649

K8 moved by -0.01500 -0.00003 0.00002
O1 -0.00052 -0.00186 -0.00087
O2 -0.00079 0.00073 0.00085
O3 0.00151 -0.00115 0.00101
O4 -0.00066 0.00032 -0.00061
O5 0.00117 -0.00022 0.00078
O6 0.00035 0.00097 -0.00068
O7 0.00052 -0.00078 -0.00099
O8 0.00050 0.00187 0.00017
O9 0.00099 -0.00050 0.00150
O10 -0.00090 -0.00078 -0.00096
O11 0.00045 -0.00058 0.00104
O12 -0.00119 0.00020 -0.00199
O13 -0.00065 -0.00044 -0.00054
O14 -0.00059 0.00078 0.00060
O15 0.00168 0.00013 -0.00044
O16 0.00023 -0.00318 -0.00107
O17 -0.00078 -0.00071 -0.00020
O18 0.00067 0.00063 -0.00130
O19 -0.00426 -0.00350 0.00030
O20 -0.00366 -0.00190 0.00055
O21 -0.00417 0.00259 0.00479
O22 -0.00537 0.00128 0.00322
O23 -0.00767 0.00468 -0.00744
O24 -0.00770 0.00613 -0.00958
K1 0.00012 0.00069 0.00011
K2 0.00005 -0.00025 -0.00008
K3 0.00011 -0.00090 -0.00012
K4 -0.00002 -0.00061 -0.00003
K5 0.00018 -0.00037 0.00051
K6 -0.00025 -0.00011 0.00074
K7 -0.04728 0.00115 -0.00101
K8 0.07154 -0.00358 0.00502
Ag1 0.00104 0.00090 0.00084
Ag2 -0.00002 -0.00004 -0.00001
Ag3 0.00039 -0.00046 -0.00072
Ag4 0.00183 -0.00217 0.00014
Au1 -0.00024 0.00008 0.00023
Au2 0.00028 0.00073 0.00016
Au3 -0.00011 0.00136 -0.00068
Au4 0.00118 0.00225 0.00095
Pb1 0.00034 0.00084 -0.00204
Pb2 -0.00092 -0.00046 -0.00049
Pb3 -0.00007 0.00006 -0.00041
Pb4 -0.00103 -0.00003 0.00013
Pb5 -0.00082 -0.00082 0.00154
Pb6 -0.00021 -0.00041 0.00272
Pb7 -0.00159 -0.00142 -0.00131
Pb8 0.00245 0.00083 -0.00005
Pb9 0.00474 -0.00268 0.00419
Pb10 -0.00421 0.00122 -0.00100
Pb11 -0.00190 0.00219 -0.00071
Pb12 0.00521 -0.00272 0.00322

K8 moved by 0.00122 0.01495 0.00000
O1 -0.00048 -0.00187 -0.00047
O2 -0.00085 0.00082 0.00113
O3 0.00206 -0.00241 0.00149
O4 -0.00068 0.00036 -0.00038
O5 -0.00008 -0.00088 0.00135
O6 0.00036 0.00106 -0.00040
O7 0.00046 -0.00070 -0.00070
O8 0.00044 0.00194 0.00046
O9 0.00094 -0.00049 0.00172
O10 -0.00093 -0.00075 -0.00079
O11 0.00048 -0.00048 0.00132
O12 -0.00114 0.00032 -0.00171
O13 -0.00060 -0.00043 -0.00033
O14 -0.00058 0.00084 0.00108
O15 0.00167 0.00015 -0.00024
O16 0.00100 -0.00382 -0.00034
O17 -0.00078 -0.00063 0.00010
O18 -0.00060 -0.00009 -0.00065
O19 0.00250 0.00214 -0.00219
O20 0.00282 0.00350 -0.00195
O21 -0.00171 0.00420 0.00258
O22 -0.00274 0.00343 0.00165
O23 -0.00367 0.00309 -0.00343
O24 -0.00324 0.00414 -0.00471
K1 0.00009 0.00077 -0.00009
K2 0.00009 -0.00009 -0.00027
K3 0.00010 -0.00087 -0.00034
K4 -0.00002 -0.00059 -0.00023
K5 0.00012 -0.00027 0.00026
K6 -0.00020 0.00010 0.00055
K7 0.00376 -0.00779 0.00054
K8 -0.00206 -0.03658 0.02999
Ag1 -0.00007 0.00183 0.00326
Ag2 -0.00003 -0.00002 -0.00007
Ag3 0.00051 -0.00064 -0.00091
Ag4 -0.00157 0.01650 0.00257
Au1 -0.00005 -0.00010 0.00008
Au2 0.00046 0.00058 0.00009
Au3 -0.00014 0.00135 -0.00064
Au4 0.00015 0.00301 0.00365
Pb1 0.00038 0.00074 -0.00234
Pb2 0.00060 -0.00115 0.00033
Pb3 -0.00016 -0.00007 -0.00089
Pb4 -0.00100 -0.00011 -0.00015
Pb5 -0.00078 -0.00091 0.00126
Pb6 -0.00028 -0.00050 0.00228
Pb7 -0.00019 -0.00223 -0.00052
Pb8 0.00247 0.00072 -0.00034
Pb9 0.00237 0.00262 -0.01477
Pb10 -0.00221 0.00333 -0.00106
Pb11 0.00026 0.00458 -0.00083
Pb12 0.00273 0.00235 -0.01600

K8 moved by -0.00122 -0.01495 0.00000
O1 0.00006 -0.00229 -0.00134
O2 -0.00081 0.00063 0.00067
O3 0.00177 0.00057 0.00070
O4 -0.00065 0.00027 -0.00071
O5 0.00063 -0.00018 0.00083
O6 0.00035 0.00091 -0.00082
O7 0.00055 -0.00082 -0.00113
O8 0.00053 0.00183 0.00003
O9 0.00105 -0.00048 0.00141
O10 -0.00085 -0.00078 -0.00104
O11 0.00043 -0.00065 0.00088
O12 -0.00122 0.00011 -0.00216
O13 -0.00082 -0.00049 -0.00063
O14 0.00006 0.00031 -0.00007
O15 0.00168 0.00010 -0.00052
O16 0.00074 -0.00120 -0.00147
O17 -0.00077 -0.00078 -0.00031
O18 0.00013 0.00075 -0.00136
O19 -0.00390 -0.00483 0.00066
O20 -0.00299 -0.00297 0.00093
O21 0.00128 0.00025 0.00040
O22 -0.00087 -0.00190 -0.00017
O23 0.00495 -0.00338 0.00677
O24 0.00508 -0.00194 0.00511
K1 0.00013 0.00066 0.00025
K2 0.00005 -0.00036 -0.00008
K3 0.00011 -0.00092 -0.00002
K4 -0.00002 -0.00063 0.00008
K5 0.00018 -0.00043 0.00063
K6 -0.00024 -0.00028 0.00068
K7 -0.00417 0.00957 -0.00147
K8 0.00205 0.03685 -0.03122
Ag1 0.00015 -0.00173 -0.00323
Ag2 -0.00001 -0.00005 0.00000
Ag3 0.00026 -0.00025 -0.00073
Ag4 0.00083 -0.01610 -0.00065
Au1 -0.00048 0.00020 0.00026
Au2 0.00019 0.00080 0.00019
Au3 -0.00011 0.00137 -0.00069
Au4 -0.00023 -0.00164 -0.00344
Pb1 0.00029 0.00092 -0.00185
Pb2 0.00130 0.00050 0.00126
Pb3 -0.00001 0.00012 -0.00017
Pb4 -0.00105 0.00002 0.00027
Pb5 -0.00084 -0.00076 0.00167
Pb6 -0.00016 -0.00036 0.00292
Pb7 0.00016 -0.00035 0.00081
Pb8 0.00244 0.00094 0.00013
Pb9 -0.00261 -0.00297 0.01377
Pb10 -0.00230 -0.00323 0.00055
Pb11 0.00008 -0.00239 0.00092
Pb12 -0.00239 -0.00257 0.01250

K8 moved by 0.00163 0.00111 0.01487
O1 0.00015 -0.00249 -0.00343
O2 -0.00037 0.00008 -0.00107
O3 0.00144 -0.00103 0.00128
O4 -0.00040 0.00012 -0.00195
O5 0.00077 0.00131 0.00163
O6 0.00020 0.00033 -0.00232
O7 0.00089 -0.00127 -0.00279
O8 0.00088 0.00144 -0.00162
O9 0.00126 -0.00065 0.00008
O10 -0.00073 -0.00098 -0.00209
O11 0.00032 -0.00120 -0.00073
O12 -0.00134 -0.00045 -0.00380
O13 -0.00051 -0.00074 -0.00255
O14 -0.00014 0.00032 -0.00222
O15 0.00183 -0.00005 -0.00155
O16 -0.00012 -0.00331 -0.00073
O17 -0.00087 -0.00132 -0.00189
O18 0.00035 0.00194 -0.00032
O19 -0.00082 0.00033 0.00597
O20 -0.00035 0.00164 0.00634
O21 -0.00357 0.00341 0.00756
O22 -0.00368 0.00244 0.00558
O23 0.01054 -0.00657 0.01572
O24 0.01053 -0.00449 0.01379
K1 0.00020 0.00056 0.00121
K2 -0.00002 -0.00030 0.00112
K3 0.00016 -0.00108 0.00120
K4 -0.00006 -0.00076 0.00130
K5 0.00027 -0.00053 0.00167
K6 -0.00034 -0.00011 0.00212
K7 0.00471 0.00126 -0.01315
K8 -0.01319 0.02867 -0.08239
Ag1 0.00033 0.00447 0.00459
Ag2 0.00006 -0.00021 0.00038
Ag3 -0.00040 0.00016 0.00030
Ag4 0.00228 -0.00119 -0.00368
Au1 -0.00158 0.00121 0.00060
Au2 -0.00084 0.00168 0.00059
Au3 0.00004 0.00140 -0.00092
Au4 0.00122 0.00645 0.00569
Pb1 0.00005 0.00149 -0.00026
Pb2 0.00174 -0.00050 0.00466
Pb3 0.00056 0.00094 0.00263
Pb4 -0.00123 0.00049 0.00185
Pb5 -0.00109 -0.00022 0.00323
Pb6 0.00042 0.00031 0.00566
Pb7 0.00104 -0.00146 0.00394
Pb8 0.00215 0.00142 0.00166
Pb9 -0.00674 -0.01413 0.01599
Pb10 -0.00105 -0.00287 -0.00227
Pb11 0.00132 -0.00149 -0.00233
Pb12 -0.00623 -0.01446 0.01568

K8 moved by -0.00163 -0.00111 -0.01487
O1 -0.00056 -0.00167 0.00163
O2 -0.00129 0.00138 0.00287
O3 0.00237 -0.00081 0.00088
O4 -0.00094 0.00051 0.00086
O5 -0.00024 -0.00239 0.00051
O6 0.00050 0.00165 0.00111
O7 0.00013 -0.00025 0.00096
O8 0.00009 0.00233 0.00210
O9 0.00074 -0.00032 0.00305
O10 -0.00106 -0.00055 0.00027
O11 0.00059 0.00007 0.00293
O12 -0.00102 0.00088 -0.00007
O13 -0.00091 -0.00019 0.00158
O14 -0.00039 0.00082 0.00322
O15 0.00153 0.00031 0.00079
O16 0.00186 -0.00172 -0.00106
O17 -0.00069 -0.00008 0.00167
O18 -0.00080 -0.00126 -0.00166
O19 -0.00022 -0.00255 -0.00769
O20 -0.00017 -0.00158 -0.00717
O21 0.00278 0.00115 -0.00407
O22 0.00042 -0.00102 -0.00458
O23 -0.00870 0.00575 -0.01176
O24 -0.00928 0.00722 -0.01405
K1 0.00002 0.00087 -0.00105
K2 0.00016 -0.00015 -0.00148
K3 0.00005 -0.00071 -0.00155
K4 0.00002 -0.00047 -0.00146
K5 0.00003 -0.00017 -0.00079
K6 -0.00009 -0.00007 -0.00088
K7 -0.00512 0.00053 0.01221
K8 0.01320 -0.02847 0.08117
Ag1 -0.00024 -0.00449 -0.00462
Ag2 -0.00010 0.00014 -0.00045
Ag3 0.00117 -0.00105 -0.00194
Ag4 -0.00302 0.00160 0.00560
Au1 0.00106 -0.00112 -0.00027
Au2 0.00149 -0.00030 -0.00031
Au3 -0.00029 0.00132 -0.00042
Au4 -0.00130 -0.00494 -0.00538
Pb1 0.00063 0.00017 -0.00393
Pb2 0.00013 -0.00014 -0.00313
Pb3 -0.00073 -0.00089 -0.00369
Pb4 -0.00081 -0.00058 -0.00173
Pb5 -0.00053 -0.00145 -0.00030
Pb6 -0.00086 -0.00116 -0.00046
Pb7 -0.00101 -0.00113 -0.00360
Pb8 0.00275 0.00024 -0.00187
Pb9 0.00635 0.01339 -0.01680
Pb10 -0.00343 0.00298 0.00180
Pb11 -0.00100 0.00369 0.00237
Pb12 0.00672 0.01467 -0.01940

Ag1 moved by 0.01500 0.00003 -0.00002
O1 0.00000 -0.00621 -0.00083
O2 -0.00045 0.00084 0.00049
O3 0.06566 0.05766 0.02664
O4 -0.00065 0.00032 -0.00092
O5 0.00056 -0.00451 0.00145
O6 0.00040 0.00116 -0.00104
O7 0.00055 -0.00078 -0.00107
O8 0.00051 0.00184 0.00011
O9 0.00099 -0.00048 0.00153
O10 -0.00088 -0.00078 -0.00099
O11 0.00045 -0.00049 0.00105
O12 -0.00119 0.00017 -0.00206
O13 -0.00070 -0.00048 -0.00062
O14 -0.00023 0.00057 0.00033
O15 0.00169 0.00012 -0.00046
O16 0.00084 -0.00254 -0.00093
O17 -0.00079 -0.00075 -0.00023
O18 -0.00025 0.00038 -0.00107
O19 -0.00034 -0.00076 -0.00113
O20 -0.00033 -0.00439 -0.00034
O21 -0.00023 0.00225 0.00118
O22 0.06276 0.06223 0.02828
O23 0.00064 -0.00001 0.00119
O24 0.00121 -0.00318 0.00063
K1 0.00081 0.00113 0.00098
K2 -0.00100 -0.00031 0.00024
K3 0.00011 -0.00091 -0.00009
K4 -0.00003 -0.00062 0.00001
K5 0.00016 -0.00036 0.00054
K6 -0.00022 -0.00010 0.00071
K7 0.00044 0.00135 0.00038
K8 -0.00102 0.00010 -0.00019
Ag1 -0.13831 -0.13022 -0.04428
Ag2 0.00002 0.00002 0.00002
Ag3 0.00034 -0.00040 -0.00075
Ag4 -0.00035 -0.00017 0.00051
Au1 -0.00030 -0.00013 -0.00016
Au2 0.00024 0.00076 0.00018
Au3 -0.00011 0.00136 -0.00069
Au4 0.00004 0.00076 0.00006
Pb1 0.00024 0.00056 -0.00212
Pb2 0.01206 0.00217 -0.00116
Pb3 -0.00012 -0.00019 -0.00029
Pb4 -0.00104 -0.00001 0.00018
Pb5 -0.00082 -0.00080 0.00169
Pb6 -0.00017 -0.00037 0.00281
Pb7 -0.00002 -0.00125 0.00036
Pb8 0.00243 0.00087 0.00002
Pb9 -0.00018 -0.00040 -0.00038
Pb10 0.00824 0.00210 -0.00161
Pb11 0.00014 0.00087 0.00000
Pb12 -0.01178 0.02199 -0.00814

Ag1 moved by -0.01500 -0.00003 0.00002
O1 -0.00042 0.00199 -0.00100
O2 -0.00121 0.00061 0.00130
O3 -0.06358 -0.06328 -0.02575
O4 -0.00068 0.00031 -0.00016
O5 -0.00002 0.00353 0.00070
O6 0.00031 0.00082 -0.00017
O7 0.00047 -0.00074 -0.00075
O8 0.00046 0.00192 0.00037
O9 0.00101 -0.00050 0.00160
O10 -0.00091 -0.00075 -0.00083
O11 0.00047 -0.00065 0.00115
O12 -0.00117 0.00026 -0.00181
O13 -0.00072 -0.00044 -0.00034
O14 -0.00029 0.00058 0.00067
O15 0.00167 0.00014 -0.00030
O16 0.00091 -0.00248 -0.00087
O17 -0.00077 -0.00066 0.00002
O18 -0.00022 0.00030 -0.00093
O19 -0.00070 -0.00145 -0.00063
O20 -0.00018 0.00451 -0.00042
O21 -0.00023 0.00223 0.00182
O22 -0.06464 -0.05703 -0.02547
O23 0.00058 -0.00030 0.00204
O24 0.00070 0.00529 -0.00012
K1 -0.00059 0.00028 -0.00082
K2 0.00113 -0.00013 -0.00059
K3 0.00010 -0.00088 -0.00026
K4 -0.00002 -0.00060 -0.00016
K5 0.00014 -0.00033 0.00035
K6 -0.00021 -0.00008 0.00052
K7 -0.00084 0.00046 -0.00130
K8 0.00101 0.00015 -0.00100
Ag1 0.13838 0.13038 0.04433
Ag2 -0.00006 -0.00009 -0.00009
Ag3 0.00044 -0.00049 -0.00090
Ag4 -0.00040 0.00057 0.00140
Au1 -0.00024 0.00024 0.00051
Au2 0.00041 0.00061 0.00011
Au3 -0.00013 0.00136 -0.00065
Au4 -0.00009 0.00059 0.00005
Pb1 0.00043 0.00110 -0.00206
Pb2 -0.01018 -0.00265 0.00263
Pb3 -0.00005 0.00024 -0.00076
Pb4 -0.00101 -0.00009 -0.00007
Pb5 -0.00080 -0.00087 0.00123
Pb6 -0.00026 -0.00048 0.00239
Pb7 0.00000 -0.00133 -0.00005
Pb8 0.00247 0.00079 -0.00023
Pb9 -0.00006 -0.00004 -0.00075
Pb10 -0.01267 -0.00214 0.00121
Pb11 0.00017 0.00130 0.00006
Pb12 0.01210 -0.02210 0.00477

Ag1 moved by 0.00122 0.01495 0.00000
O1 -0.00111 -0.00442 -0.00067
O2 -0.00074 0.00143 0.00078
O3 0.06507 0.09206 0.03468
O4 -0.00074 0.00028 -0.00109
O5 0.00059 -0.00510 0.00159
O6 0.00043 0.00150 -0.00116
O7 0.00051 -0.00069 -0.00085
O8 0.00045 0.00190 0.00038
O9 0.00096 -0.00035 0.00182
O10 -0.00090 -0.00075 -0.00082
O11 0.00046 -0.00028 0.00136
O12 -0.00117 0.00025 -0.00179
O13 -0.00074 -0.00045 -0.00032
O14 -0.00023 0.00060 0.00056
O15 0.00167 0.00014 -0.00028
O16 0.00079 -0.00245 -0.00070
O17 -0.00077 -0.00067 0.00004
O18 -0.00020 0.00061 -0.00073
O19 -0.00045 -0.00045 -0.00095
O20 -0.00083 -0.00283 -0.00007
O21 -0.00030 0.00218 0.00100
O22 0.06647 0.09859 0.03804
O23 0.00065 0.00031 0.00111
O24 0.00098 -0.00341 0.00070
K1 0.00081 0.00094 0.00165
K2 -0.00090 0.00166 0.00448
K3 0.00010 -0.00088 -0.00030
K4 -0.00002 -0.00060 -0.00021
K5 0.00015 -0.00034 0.00032
K6 -0.00021 -0.00008 0.00049
K7 0.00043 0.00117 0.00097
K8 -0.00094 0.00199 0.00394
Ag1 -0.14079 -0.24168 -0.06489
Ag2 0.00004 0.00013 -0.00003
Ag3 0.00043 -0.00048 -0.00090
Ag4 0.00014 -0.00022 -0.00110
Au1 0.00050 -0.00056 -0.00196
Au2 0.00040 0.00062 0.00011
Au3 -0.00014 0.00135 -0.00065
Au4 0.00007 0.00084 0.00018
Pb1 0.00028 0.00025 -0.00246
Pb2 0.00881 0.00480 -0.00448
Pb3 -0.00033 -0.00062 -0.00065
Pb4 -0.00101 -0.00008 -0.00008
Pb5 -0.00079 -0.00087 0.00158
Pb6 -0.00026 -0.00047 0.00236
Pb7 0.00002 -0.00130 0.00025
Pb8 0.00247 0.00080 -0.00024
Pb9 -0.00037 -0.00074 -0.00066
Pb10 0.00485 0.00484 -0.00548
Pb11 0.00013 0.00052 -0.00029
Pb12 -0.00475 0.05104 -0.00457

Ag1 moved by -0.00122 -0.01495 0.00000
O1 0.00069 0.00035 -0.00118
O2 -0.00091 0.00002 0.00101
O3 -0.06689 -0.09950 -0.03507
O4 -0.00059 0.00035 0.00000
O5 -0.00003 0.00395 0.00053
O6 0.00027 0.00048 -0.00005
O7 0.00050 -0.00083 -0.00098
O8 0.00052 0.00186 0.00010
O9 0.00103 -0.00062 0.00131
O10 -0.00089 -0.00078 -0.00101
O11 0.00045 -0.00085 0.00084
O12 -0.00119 0.00018 -0.00208
O13 -0.00069 -0.00047 -0.00064
O14 -0.00029 0.00055 0.00044
O15 0.00169 0.00011 -0.00048
O16 0.00096 -0.00257 -0.00110
O17 -0.00079 -0.00074 -0.00025
O18 -0.00027 0.00006 -0.00127
O19 -0.00060 -0.00176 -0.00080
O20 0.00032 0.00278 -0.00067
O21 -0.00016 0.00231 0.00200
O22 -0.06453 -0.09165 -0.03392
O23 0.00057 -0.00062 0.00212
O24 0.00090 0.00571 -0.00016
K1 -0.00060 0.00048 -0.00150
K2 0.00106 -0.00213 -0.00491
K3 0.00011 -0.00091 -0.00005
K4 -0.00003 -0.00062 0.00005
K5 0.00015 -0.00036 0.00057
K6 -0.00022 -0.00010 0.00075
K7 -0.00083 0.00063 -0.00189
K8 0.00090 -0.00171 -0.00504
Ag1 0.14093 0.24195 0.06494
Ag2 -0.00009 -0.00020 -0.00004
Ag3 0.00034 -0.00042 -0.00075
Ag4 -0.00090 0.00062 0.00311
Au1 -0.00100 0.00067 0.00218
Au2 0.00025 0.00075 0.00017
Au3 -0.00011 0.00137 -0.00069
Au4 -0.00012 0.00052 -0.00006
Pb1 0.00040 0.00141 -0.00172
Pb2 -0.00687 -0.00539 0.00600
Pb3 0.00016 0.00068 -0.00040
Pb4 -0.00104 -0.00001 0.00019
Pb5 -0.00083 -0.00080 0.00135
Pb6 -0.00018 -0.00038 0.00284
Pb7 -0.00004 -0.00128 0.00006
Pb8 0.00243 0.00086 0.00003
Pb9 0.00012 0.00031 -0.00047
Pb10 -0.00933 -0.00478 0.00503
Pb11 0.00018 0.00166 0.00035
Pb12 0.00508 -0.05118 0.00121

Ag1 moved by 0.00163 0.00111 0.01487
O1 -0.00051 -0.00473 0.00067
O2 -0.00117 0.00107 0.00144
O3 0.03458 0.03981 0.02969
O4 -0.00052 0.00028 -0.00083
O5 -0.00002 -0.00324 0.00340
O6 0.00019 0.00085 -0.00115
O7 0.00061 -0.00087 -0.00132
O8 0.00057 0.00178 -0.00017
O9 0.00096 -0.00055 0.00129
O10 -0.00086 -0.00082 -0.00117
O11 0.00048 -0.00060 0.00081
O12 -0.00121 0.00008 -0.00233
O13 -0.00066 -0.00051 -0.00093
O14 -0.00021 0.00054 0.00006
O15 0.00171 0.00009 -0.00065
O16 0.00084 -0.00259 -0.00116
O17 -0.00080 -0.00083 -0.00051
O18 -0.00022 0.00030 -0.00129
O19 -0.00081 -0.00083 -0.00044
O20 -0.00081 -0.00269 0.00055
O21 -0.00013 0.00223 0.00123
O22 0.03028 0.04075 0.02961
O23 0.00048 -0.00026 0.00106
O24 0.00065 -0.00150 0.00248
K1 0.00067 0.00110 0.00050
K2 -0.00081 0.00327 0.00435
K3 0.00012 -0.00093 0.00011
K4 -0.00004 -0.00064 0.00022
K5 0.00017 -0.00039 0.00075
K6 -0.00023 -0.00011 0.00094
K7 0.00032 0.00121 0.00010
K8 -0.00096 0.00362 0.00429
Ag1 -0.06843 -0.09214 -0.06105
Ag2 0.00003 -0.00002 -0.00018
Ag3 0.00024 -0.00032 -0.00060
Ag4 -0.00031 0.00155 0.00073
Au1 0.00002 0.00157 -0.00037
Au2 0.00008 0.00092 0.00022
Au3 -0.00008 0.00137 -0.00073
Au4 0.00004 0.00076 -0.00023
Pb1 0.00038 0.00080 -0.00186
Pb2 0.00730 -0.00093 -0.00293
Pb3 -0.00007 0.00025 0.00022
Pb4 -0.00107 0.00007 0.00045
Pb5 -0.00083 -0.00071 0.00183
Pb6 -0.00008 -0.00027 0.00327
Pb7 -0.00004 -0.00119 0.00052
Pb8 0.00239 0.00095 0.00027
Pb9 -0.00011 -0.00005 0.00012
Pb10 0.00413 -0.00052 -0.00311
Pb11 0.00018 0.00110 0.00024
Pb12 -0.00645 0.01191 -0.00846

Ag1 moved by -0.00163 -0.00111 -0.01487
O1 0.00010 0.00047 -0.00257
O2 -0.00047 0.00038 0.00034
O3 -0.03186 -0.04317 -0.02707
O4 -0.00082 0.00034 -0.00026
O5 0.00058 0.00218 -0.00126
O6 0.00052 0.00113 -0.00008
O7 0.00041 -0.00065 -0.00051
O8 0.00039 0.00198 0.00065
O9 0.00103 -0.00042 0.00185
O10 -0.00093 -0.00072 -0.00066
O11 0.00043 -0.00053 0.00139
O12 -0.00115 0.00035 -0.00153
O13 -0.00076 -0.00041 -0.00003
O14 -0.00031 0.00061 0.00094
O15 0.00165 0.00017 -0.00011
O16 0.00090 -0.00243 -0.00065
O17 -0.00076 -0.00057 0.00029
O18 -0.00025 0.00038 -0.00071
O19 -0.00023 -0.00139 -0.00133
O20 0.00029 0.00287 -0.00124
O21 -0.00033 0.00225 0.00177
O22 -0.03273 -0.03770 -0.02843
O23 0.00074 -0.00005 0.00218
O24 0.00123 0.00370 -0.00195
K1 -0.00045 0.00032 -0.00031
K2 0.00097 -0.00384 -0.00482
K3 0.00009 -0.00086 -0.00047
K4 -0.00001 -0.00059 -0.00038
K5 0.00013 -0.00030 0.00014
K6 -0.00020 -0.00007 0.00030
K7 -0.00074 0.00059 -0.00105
K8 0.00092 -0.00324 -0.00535
Ag1 0.06843 0.09217 0.06101
Ag2 -0.00007 -0.00005 0.00012
Ag3 0.00054 -0.00057 -0.00104
Ag4 -0.00042 -0.00119 0.00128
Au1 -0.00057 -0.00140 0.00061
Au2 0.00058 0.00046 0.00006
Au3 -0.00016 0.00135 -0.00061
Au4 -0.00009 0.00059 0.00035
Pb1 0.00029 0.00086 -0.00232
Pb2 -0.00549 0.00033 0.00459
Pb3 -0.00011 -0.00021 -0.00127
Pb4 -0.00098 -0.00016 -0.00034
Pb5 -0.00079 -0.00096 0.00111
Pb6 -0.00036 -0.00058 0.00193
Pb7 0.00002 -0.00139 -0.00021
Pb8 0.00252 0.00071 -0.00048
Pb9 -0.00013 -0.00038 -0.00125
Pb10 -0.00850 0.00057 0.00250
Pb11 0.00012 0.00108 -0.00018
Pb12 0.00676 -0.01202 0.00508

Ag2 moved by 0.01500 0.00003 -0.00002
O1 0.00014 -0.00195 -0.00128
O2 -0.00061 -0.00318 0.00103
O3 0.00191 -0.00092 0.00074
O4 0.06051 0.05843 0.02574
O5 0.00032 -0.00037 0.00068
O6 0.00055 -0.00301 -0.00020
O7 0.00070 -0.00473 -0.00081
O8 0.00083 0.00201 -0.00016
O9 0.06082 0.05431 0.02611
O10 -0.00090 -0.00077 -0.00123
O11 0.00064 -0.00443 0.00147
O12 -0.00113 0.00038 -0.00233
O13 -0.00068 -0.00046 -0.00063
O14 -0.00025 0.00056 0.00038
O15 0.00164 0.00009 -0.00040
O16 0.00088 -0.00252 -0.00097
O17 -0.00078 -0.00064 -0.00014
O18 -0.00024 0.00030 -0.00111
O19 -0.00051 -0.00113 -0.00100
O20 -0.00023 0.00003 -0.00055
O21 -0.00022 0.00223 0.00143
O22 -0.00181 0.00075 0.00071
O23 0.00060 -0.00019 0.00151
O24 0.00094 0.00119 0.00021
K1 0.00074 0.00114 0.00091
K2 -0.00097 -0.00034 0.00015
K3 0.00076 -0.00047 0.00067
K4 -0.00107 -0.00071 0.00029
K5 0.00016 -0.00036 0.00052
K6 -0.00022 -0.00010 0.00070
K7 -0.00020 0.00089 -0.00039
K8 -0.00002 0.00012 -0.00052
Ag1 0.00007 0.00011 0.00009
Ag2 -0.13173 -0.12362 -0.04193
Ag3 0.00034 -0.00041 -0.00076
Ag4 -0.00041 0.00025 0.00102
Au1 -0.00025 -0.00019 -0.00007
Au2 0.00036 0.00054 -0.00027
Au3 -0.00005 0.00143 -0.00064
Au4 -0.00002 0.00068 0.00004
Pb1 0.01119 0.00310 -0.00393
Pb2 0.00087 -0.00058 0.00073
Pb3 -0.01183 0.02148 -0.00673
Pb4 -0.00110 -0.00030 -0.00001
Pb5 0.01018 0.00160 -0.00044
Pb6 -0.00026 -0.00063 0.00277
Pb7 -0.00003 -0.00126 0.00026
Pb8 0.00244 0.00086 0.00009
Pb9 -0.00008 -0.00017 -0.00039
Pb10 -0.00225 0.00008 -0.00004
Pb11 0.00014 0.00112 0.00014
Pb12 0.00013 -0.00026 -0.00149

Ag2 moved by -0.01500 -0.00003 0.00002
O1 -0.00056 -0.00221 -0.00052
O2 -0.00104 0.00469 0.00080
O3 0.00190 -0.00092 0.00143
O4 -0.06021 -0.05427 -0.02554
O5 0.00024 -0.00070 0.00149
O6 0.00017 0.00489 -0.00099
O7 0.00032 0.00316 -0.00105
O8 0.00014 0.00175 0.00065
O9 -0.06048 -0.05884 -0.02423
O10 -0.00089 -0.00077 -0.00059
O11 0.00025 0.00340 0.00071
O12 -0.00123 0.00004 -0.00154
O13 -0.00074 -0.00046 -0.00033
O14 -0.00027 0.00059 0.00062
O15 0.00172 0.00016 -0.00036
O16 0.00087 -0.00250 -0.00084
O17 -0.00078 -0.00077 -0.00008
O18 -0.00023 0.00038 -0.00089
O19 -0.00053 -0.00109 -0.00076
O20 -0.00028 0.00003 -0.00024
O21 -0.00024 0.00226 0.00157
O22 -0.00178 0.00074 0.00076
O23 0.00062 -0.00012 0.00172
O24 0.00095 0.00103 0.00028
K1 -0.00052 0.00029 -0.00075
K2 0.00111 -0.00011 -0.00051
K3 -0.00054 -0.00133 -0.00102
K4 0.00102 -0.00051 -0.00045
K5 0.00014 -0.00034 0.00037
K6 -0.00021 -0.00008 0.00054
K7 -0.00021 0.00091 -0.00054
K8 -0.00001 0.00013 -0.00067
Ag1 -0.00001 -0.00001 0.00001
Ag2 0.13172 0.12357 0.04183
Ag3 0.00043 -0.00048 -0.00089
Ag4 -0.00033 0.00017 0.00090
Au1 -0.00027 0.00028 0.00040
Au2 0.00028 0.00085 0.00056
Au3 -0.00019 0.00128 -0.00070
Au4 -0.00004 0.00067 0.00008
Pb1 -0.01049 -0.00160 -0.00017
Pb2 0.00104 -0.00006 0.00083
Pb3 0.01166 -0.02143 0.00567
Pb4 -0.00094 0.00021 0.00013
Pb5 -0.01182 -0.00312 0.00328
Pb6 -0.00018 -0.00022 0.00243
Pb7 0.00001 -0.00133 0.00005
Pb8 0.00246 0.00080 -0.00030
Pb9 -0.00016 -0.00026 -0.00074
Pb10 -0.00222 0.00002 -0.00045
Pb11 0.00017 0.00106 -0.00007
Pb12 0.00020 0.00015 -0.00188

Ag2 moved by 0.00122 0.01495 0.00000
O1 -0.00013 -0.00141 -0.00096
O2 -0.00170 -0.00155 0.00115
O3 0.00181 -0.00096 0.00060
O4 0.06375 0.09286 0.03520
O5 0.00035 -0.00004 0.00060
O6 0.00042 -0.00369 -0.00022
O7 -0.00040 -0.00292 -0.00079
O8 0.00057 0.00253 0.00014
O9 0.06048 0.08698 0.03414
O10 -0.00098 -0.00080 -0.00142
O11 0.00060 -0.00531 0.00144
O12 -0.00109 0.00073 -0.00241
O13 -0.00068 -0.00043 -0.00038
O14 -0.00029 0.00059 0.00071
O15 0.00160 0.00017 -0.00015
O16 0.00086 -0.00249 -0.00078
O17 -0.00077 -0.00044 0.00020
O18 -0.00023 0.00039 -0.00081
O19 -0.00055 -0.00109 -0.00067
O20 -0.00024 0.00008 -0.00027
O21 -0.00024 0.00226 0.00163
O22 -0.00183 0.00088 0.00103
O23 0.00062 -0.00010 0.00181
O24 0.00095 0.00139 0.00055
K1 0.00074 0.00095 0.00154
K2 -0.00087 0.00155 0.00444
K3 0.00075 -0.00064 0.00132
K4 -0.00094 0.00116 0.00445
K5 0.00014 -0.00033 0.00029
K6 -0.00021 -0.00008 0.00045
K7 -0.00021 0.00092 -0.00063
K8 0.00000 0.00014 -0.00077
Ag1 0.00009 0.00022 0.00006
Ag2 -0.13365 -0.23029 -0.06227
Ag3 0.00045 -0.00049 -0.00092
Ag4 -0.00030 0.00016 0.00086
Au1 0.00043 -0.00065 -0.00159
Au2 0.00114 0.00023 -0.00227
Au3 -0.00003 0.00151 -0.00050
Au4 -0.00005 0.00066 0.00009
Pb1 0.00809 0.00579 -0.00726
Pb2 0.00091 -0.00088 0.00038
Pb3 -0.00501 0.05023 -0.00329
Pb4 -0.00108 -0.00059 -0.00036
Pb5 0.00701 0.00426 -0.00361
Pb6 -0.00047 -0.00102 0.00239
Pb7 0.00002 -0.00134 -0.00002
Pb8 0.00248 0.00080 -0.00004
Pb9 -0.00018 -0.00027 -0.00088
Pb10 -0.00220 0.00001 -0.00019
Pb11 0.00018 0.00105 -0.00014
Pb12 -0.00009 -0.00069 -0.00188

Ag2 moved by -0.00122 -0.01495 0.00000
O1 -0.00029 -0.00275 -0.00084
O2 0.00005 0.00291 0.00070
O3 0.00200 -0.00089 0.00157
O4 -0.05981 -0.08703 -0.03375
O5 0.00020 -0.00103 0.00157
O6 0.00027 0.00574 -0.00094
O7 0.00141 0.00150 -0.00108
O8 0.00040 0.00123 0.00034
O9 -0.06380 -0.09319 -0.03350
O10 -0.00081 -0.00074 -0.00040
O11 0.00033 0.00410 0.00071
O12 -0.00127 -0.00030 -0.00146
O13 -0.00074 -0.00049 -0.00059
O14 -0.00023 0.00056 0.00029
O15 0.00176 0.00009 -0.00061
O16 0.00088 -0.00253 -0.00103
O17 -0.00079 -0.00097 -0.00041
O18 -0.00025 0.00029 -0.00119
O19 -0.00049 -0.00112 -0.00109
O20 -0.00027 -0.00003 -0.00052
O21 -0.00022 0.00222 0.00137
O22 -0.00176 0.00062 0.00044
O23 0.00060 -0.00020 0.00142
O24 0.00094 0.00083 -0.00006
K1 -0.00052 0.00048 -0.00137
K2 0.00100 -0.00197 -0.00471
K3 -0.00054 -0.00115 -0.00168
K4 0.00092 -0.00241 -0.00469
K5 0.00016 -0.00037 0.00060
K6 -0.00022 -0.00010 0.00078
K7 -0.00020 0.00088 -0.00030
K8 -0.00002 0.00011 -0.00042
Ag1 -0.00003 -0.00011 0.00005
Ag2 0.13365 0.23025 0.06217
Ag3 0.00033 -0.00041 -0.00073
Ag4 -0.00044 0.00026 0.00106
Au1 -0.00099 0.00073 0.00204
Au2 -0.00045 0.00116 0.00242
Au3 -0.00022 0.00121 -0.00084
Au4 0.00000 0.00069 0.00003
Pb1 -0.00745 -0.00419 0.00311
Pb2 0.00100 0.00024 0.00118
Pb3 0.00484 -0.05018 0.00224
Pb4 -0.00097 0.00050 0.00048
Pb5 -0.00860 -0.00588 0.00651
Pb6 0.00003 0.00017 0.00281
Pb7 -0.00004 -0.00125 0.00033
Pb8 0.00243 0.00085 -0.00017
Pb9 -0.00006 -0.00016 -0.00025
Pb10 -0.00227 0.00010 -0.00031
Pb11 0.00012 0.00113 0.00021
Pb12 0.00042 0.00057 -0.00149

Ag2 moved by 0.00163 0.00111 0.01487
O1 -0.00051 -0.00177 -0.00049
O2 -0.00111 -0.00184 0.00237
O3 0.00207 -0.00095 0.00074
O4 0.03011 0.03916 0.02738
O5 0.00010 -0.00072 0.00044
O6 0.00017 -0.00143 0.00201
O7 0.00022 -0.00339 0.00070
O8 0.00016 0.00221 0.00073
O9 0.03115 0.03752 0.02958
O10 -0.00076 -0.00082 -0.00119
O11 0.00025 -0.00304 0.00373
O12 -0.00137 0.00004 -0.00257
O13 -0.00065 -0.00051 -0.00103
O14 -0.00020 0.00051 -0.00007
O15 0.00164 0.00007 -0.00067
O16 0.00091 -0.00256 -0.00123
O17 -0.00073 -0.00075 -0.00049
O18 -0.00027 0.00017 -0.00152
O19 -0.00046 -0.00117 -0.00145
O20 -0.00018 -0.00005 -0.00097
O21 -0.00019 0.00219 0.00116
O22 -0.00184 0.00066 0.00035
O23 0.00058 -0.00032 0.00109
O24 0.00098 0.00105 -0.00017
K1 0.00063 0.00110 0.00051
K2 -0.00087 0.00349 0.00473
K3 0.00062 -0.00049 0.00020
K4 -0.00089 0.00290 0.00451
K5 0.00018 -0.00041 0.00083
K6 -0.00024 -0.00012 0.00103
K7 -0.00018 0.00084 -0.00006
K8 -0.00003 0.00009 -0.00018
Ag1 0.00009 0.00007 -0.00010
Ag2 -0.06486 -0.08819 -0.05859
Ag3 0.00020 -0.00028 -0.00055
Ag4 -0.00057 0.00038 0.00123
Au1 -0.00001 0.00170 -0.00049
Au2 0.00054 0.00207 -0.00005
Au3 -0.00004 0.00148 -0.00111
Au4 0.00003 0.00070 -0.00003
Pb1 0.00643 -0.00009 -0.00588
Pb2 0.00099 -0.00031 0.00111
Pb3 -0.00667 0.01137 -0.00823
Pb4 -0.00098 -0.00008 0.00036
Pb5 0.00534 -0.00175 -0.00242
Pb6 -0.00018 -0.00018 0.00351
Pb7 -0.00009 -0.00114 0.00064
Pb8 0.00242 0.00096 0.00035
Pb9 0.00006 -0.00003 0.00028
Pb10 -0.00231 0.00021 0.00021
Pb11 0.00007 0.00124 0.00052
Pb12 0.00023 0.00021 -0.00076

Ag2 moved by -0.00163 -0.00111 -0.01487
O1 0.00008 -0.00240 -0.00129
O2 -0.00056 0.00339 -0.00047
O3 0.00174 -0.00089 0.00145
O4 -0.03031 -0.03698 -0.02876
O5 0.00045 -0.00036 0.00174
O6 0.00053 0.00338 -0.00318
O7 0.00081 0.00178 -0.00264
O8 0.00082 0.00155 -0.00026
O9 -0.03026 -0.04001 -0.02609
O10 -0.00103 -0.00072 -0.00064
O11 0.00067 0.00193 -0.00158
O12 -0.00099 0.00040 -0.00130
O13 -0.00077 -0.00042 0.00006
O14 -0.00032 0.00064 0.00107
O15 0.00172 0.00019 -0.00009
O16 0.00084 -0.00246 -0.00057
O17 -0.00083 -0.00066 0.00028
O18 -0.00021 0.00051 -0.00048
O19 -0.00059 -0.00104 -0.00031
O20 -0.00033 0.00011 0.00018
O21 -0.00026 0.00230 0.00183
O22 -0.00176 0.00082 0.00112
O23 0.00064 0.00001 0.00214
O24 0.00091 0.00117 0.00066
K1 -0.00042 0.00033 -0.00037
K2 0.00098 -0.00381 -0.00496
K3 -0.00040 -0.00131 -0.00053
K4 0.00087 -0.00425 -0.00478
K5 0.00012 -0.00029 0.00006
K6 -0.00019 -0.00006 0.00021
K7 -0.00023 0.00096 -0.00086
K8 0.00001 0.00016 -0.00101
Ag1 -0.00003 0.00003 0.00020
Ag2 0.06478 0.08806 0.05849
Ag3 0.00057 -0.00061 -0.00110
Ag4 -0.00017 0.00003 0.00069
Au1 -0.00049 -0.00165 0.00090
Au2 0.00010 -0.00060 0.00023
Au3 -0.00020 0.00124 -0.00022
Au4 -0.00008 0.00065 0.00014
Pb1 -0.00566 0.00169 0.00157
Pb2 0.00092 -0.00032 0.00044
Pb3 0.00650 -0.01132 0.00717
Pb4 -0.00107 -0.00002 -0.00024
Pb5 -0.00706 0.00012 0.00547
Pb6 -0.00026 -0.00068 0.00169
Pb7 0.00007 -0.00144 -0.00033
Pb8 0.00248 0.00070 -0.00055
Pb9 -0.00030 -0.00040 -0.00141
Pb10 -0.00216 -0.00010 -0.00071
Pb11 0.00024 0.00095 -0.00046
Pb12 0.00010 -0.00031 -0.00261

Ag3 moved by 0.01500 0.00003 -0.00002
O1 -0.00041 -0.00183 0.00002
O2 -0.00103 0.00098 0.00182
O3 0.00177 -0.00086 0.00176
O4 -0.00081 0.00038 0.00016
O5 0.00036 -0.00024 0.00196
O6 0.00043 0.00128 0.00025
O7 0.00036 -0.00056 -0.00002
O8 -0.00005 0.00190 0.00050
O9 0.00089 -0.00040 0.00230
O10 -0.00039 -0.00155 0.00044
O11 0.00051 -0.00029 0.00200
O12 -0.00261 0.00076 0.00010
O13 0.06340 -0.05407 -0.03662
O14 0.06563 -0.05620 -0.03790
O15 0.00183 0.00343 0.00009
O16 0.00105 0.00080 -0.00048
O17 0.00078 0.00052 -0.00084
O18 0.00135 0.00160 -0.00171
O19 -0.00103 -0.00115 -0.00055
O20 -0.00031 0.00012 0.00056
O21 0.00032 0.00146 0.00292
O22 -0.00189 0.00082 0.00149
O23 -0.00084 0.00039 0.00362
O24 0.00097 0.00136 0.00118
K1 0.00008 0.00080 -0.00059
K2 0.00009 -0.00015 -0.00083
K3 0.00009 -0.00081 -0.00095
K4 -0.00003 -0.00050 -0.00082
K5 0.00160 -0.00270 0.00313
K6 -0.00240 -0.00093 0.00354
K7 -0.00023 0.00100 -0.00129
K8 -0.00002 0.00025 -0.00140
Ag1 -0.00002 0.00010 -0.00010
Ag2 -0.00006 0.00003 -0.00022
Ag3 -0.14002 0.10984 0.08375
Ag4 -0.00007 -0.00011 0.00050
Au1 0.00032 -0.00045 -0.00003
Au2 0.00083 0.00026 -0.00009
Au3 -0.00007 0.00173 -0.00086
Au4 -0.00003 0.00105 -0.00012
Pb1 0.00047 0.00054 -0.00298
Pb2 0.00109 -0.00061 -0.00011
Pb3 -0.00036 -0.00036 -0.00206
Pb4 -0.00029 -0.00047 -0.00048
Pb5 -0.00068 -0.00112 0.00059
Pb6 -0.00602 -0.00395 -0.00661
Pb7 0.01000 -0.00028 -0.00027
Pb8 0.01258 0.00189 -0.00025
Pb9 -0.00588 -0.00378 -0.00975
Pb10 -0.00206 -0.00022 -0.00110
Pb11 0.00095 0.00069 -0.00046
Pb12 -0.00012 -0.00040 -0.00319

Ag3 moved by -0.01500 -0.00003 0.00002
O1 0.00000 -0.00233 -0.00182
O2 -0.00063 0.00048 -0.00002
O3 0.00204 -0.00099 0.00041
O4 -0.00053 0.00025 -0.00124
O5 0.00019 -0.00083 0.00021
O6 0.00028 0.00070 -0.00147
O7 0.00066 -0.00096 -0.00181
O8 0.00102 0.00186 -0.00001
O9 0.00110 -0.00057 0.00083
O10 -0.00138 -0.00002 -0.00230
O11 0.00041 -0.00084 0.00019
O12 0.00024 -0.00031 -0.00391
O13 -0.06661 0.05636 0.03803
O14 -0.06435 0.05413 0.03653
O15 0.00153 -0.00315 -0.00086
O16 0.00070 -0.00585 -0.00132
O17 -0.00236 -0.00194 0.00058
O18 -0.00180 -0.00091 -0.00024
O19 -0.00001 -0.00106 -0.00121
O20 -0.00020 -0.00006 -0.00135
O21 -0.00079 0.00305 0.00011
O22 -0.00170 0.00067 -0.00002
O23 0.00207 -0.00072 -0.00045
O24 0.00092 0.00086 -0.00069
K1 0.00013 0.00062 0.00075
K2 0.00005 -0.00030 0.00048
K3 0.00013 -0.00097 0.00060
K4 -0.00001 -0.00072 0.00067
K5 -0.00130 0.00201 -0.00225
K6 0.00196 0.00076 -0.00231
K7 -0.00018 0.00080 0.00037
K8 0.00000 0.00000 0.00021
Ag1 0.00008 0.00000 0.00020
Ag2 0.00002 -0.00010 0.00015
Ag3 0.14079 -0.11073 -0.08541
Ag4 -0.00067 0.00053 0.00142
Au1 -0.00085 0.00055 0.00036
Au2 -0.00018 0.00112 0.00037
Au3 -0.00018 0.00099 -0.00048
Au4 -0.00002 0.00030 0.00024
Pb1 0.00020 0.00112 -0.00121
Pb2 0.00082 -0.00003 0.00167
Pb3 0.00019 0.00041 0.00100
Pb4 -0.00174 0.00038 0.00060
Pb5 -0.00094 -0.00056 0.00234
Pb6 0.00553 0.00311 0.01184
Pb7 -0.01008 -0.00232 0.00038
Pb8 -0.00762 -0.00022 0.00025
Pb9 0.00569 0.00333 0.00860
Pb10 -0.00241 0.00033 0.00061
Pb11 -0.00065 0.00149 0.00051
Pb12 0.00045 0.00029 -0.00018

Ag3 moved by 0.00122 0.01495 0.00000
O1 -0.00006 -0.00227 -0.00158
O2 -0.00068 0.00055 0.00022
O3 0.00201 -0.00096 0.00061
O4 -0.00055 0.00029 -0.00104
O5 0.00021 -0.00075 0.00045
O6 0.00029 0.00078 -0.00124
O7 0.00062 -0.00088 -0.00161
O8 0.00089 0.00165 -0.00015
O9 0.00107 -0.00056 0.00100
O10 -0.00074 -0.00010 -0.00250
O11 0.00043 -0.00074 0.00040
O12 -0.00030 0.00030 -0.00396
O13 -0.04893 0.06657 0.03846
O14 -0.04549 0.06582 0.03712
O15 0.00232 -0.00071 -0.00017
O16 0.00155 -0.00338 -0.00067
O17 -0.00133 -0.00133 -0.00019
O18 -0.00080 -0.00038 -0.00111
O19 -0.00008 -0.00134 -0.00133
O20 -0.00024 0.00001 -0.00109
O21 -0.00008 0.00299 -0.00008
O22 -0.00173 0.00069 0.00016
O23 0.00152 -0.00008 -0.00042
O24 0.00093 0.00095 -0.00048
K1 0.00013 0.00065 0.00057
K2 0.00005 -0.00028 0.00030
K3 0.00012 -0.00098 0.00047
K4 -0.00001 -0.00080 0.00044
K5 -0.00122 0.00215 -0.00217
K6 0.00188 0.01589 -0.00176
K7 -0.00019 0.00080 0.00021
K8 0.00000 -0.00006 -0.00004
Ag1 0.00007 0.00002 0.00016
Ag2 0.00001 -0.00008 0.00011
Ag3 0.09899 -0.15404 -0.09945
Ag4 -0.00065 0.00037 0.00140
Au1 -0.00069 0.00042 0.00031
Au2 -0.00012 0.00087 0.00053
Au3 -0.00055 0.00097 0.00117
Au4 -0.00047 0.00025 0.00188
Pb1 0.00024 0.00104 -0.00143
Pb2 0.00085 -0.00011 0.00144
Pb3 0.00011 0.00027 0.00061
Pb4 -0.00117 0.00115 0.00100
Pb5 -0.00092 -0.00066 0.00211
Pb6 0.00221 0.00594 0.01557
Pb7 -0.00609 -0.00597 0.00152
Pb8 -0.00361 -0.00384 0.00123
Pb9 0.00230 0.00618 0.01220
Pb10 -0.00237 0.00023 0.00038
Pb11 -0.00008 0.00229 0.00098
Pb12 0.00036 0.00017 -0.00059

Ag3 moved by -0.00122 -0.01495 0.00000
O1 -0.00036 -0.00190 -0.00022
O2 -0.00098 0.00091 0.00158
O3 0.00180 -0.00089 0.00157
O4 -0.00078 0.00034 -0.00004
O5 0.00034 -0.00033 0.00173
O6 0.00041 0.00119 0.00002
O7 0.00039 -0.00063 -0.00022
O8 0.00007 0.00212 0.00063
O9 0.00093 -0.00041 0.00214
O10 -0.00105 -0.00148 0.00068
O11 0.00049 -0.00039 0.00180
O12 -0.00208 0.00011 0.00012
O13 0.04444 -0.06559 -0.03703
O14 0.04804 -0.06658 -0.03851
O15 0.00105 0.00101 -0.00058
O16 0.00018 -0.00169 -0.00114
O17 -0.00024 -0.00002 -0.00001
O18 0.00034 0.00101 -0.00091
O19 -0.00095 -0.00088 -0.00044
O20 -0.00027 0.00005 0.00030
O21 -0.00038 0.00155 0.00307
O22 -0.00186 0.00080 0.00131
O23 -0.00028 -0.00022 0.00362
O24 0.00096 0.00127 0.00096
K1 0.00009 0.00078 -0.00041
K2 0.00008 -0.00017 -0.00065
K3 0.00010 -0.00081 -0.00083
K4 -0.00003 -0.00042 -0.00060
K5 0.00152 -0.00285 0.00306
K6 -0.00232 -0.01608 0.00299
K7 -0.00022 0.00100 -0.00114
K8 -0.00002 0.00031 -0.00115
Ag1 -0.00001 0.00008 -0.00006
Ag2 -0.00005 0.00000 -0.00018
Ag3 -0.09822 0.15315 0.09780
Ag4 -0.00009 0.00005 0.00052
Au1 0.00017 -0.00032 0.00002
Au2 0.00078 0.00051 -0.00025
Au3 0.00030 0.00174 -0.00249
Au4 0.00042 0.00110 -0.00178
Pb1 0.00044 0.00061 -0.00276
Pb2 0.00106 -0.00053 0.00011
Pb3 -0.00028 -0.00022 -0.00166
Pb4 -0.00086 -0.00125 -0.00090
Pb5 -0.00070 -0.00101 0.00082
Pb6 -0.00270 -0.00679 -0.01029
Pb7 0.00603 0.00334 -0.00119
Pb8 0.00855 0.00555 -0.00145
Pb9 -0.00249 -0.00661 -0.01342
Pb10 -0.00210 -0.00012 -0.00087
Pb11 0.00038 -0.00011 -0.00090
Pb12 -0.00003 -0.00028 -0.00279

Ag3 moved by 0.00163 0.00111 0.01487
O1 0.00008 -0.00244 -0.00220
O2 -0.00055 0.00037 -0.00040
O3 0.00208 -0.00104 0.00012
O4 -0.00050 0.00018 -0.00155
O5 0.00017 -0.00095 -0.00016
O6 0.00026 0.00059 -0.00182
O7 0.00078 -0.00109 -0.00216
O8 0.00078 0.00148 -0.00096
O9 0.00118 -0.00058 0.00056
O10 -0.00063 0.00034 0.00066
O11 0.00036 -0.00096 -0.00014
O12 -0.00080 0.00073 -0.00143
O13 -0.03731 0.04489 0.04237
O14 -0.03461 0.04387 0.04265
O15 0.00194 -0.00052 0.00029
O16 0.00115 -0.00321 -0.00021
O17 -0.00132 -0.00130 0.00089
O18 -0.00082 -0.00038 -0.00009
O19 -0.00033 -0.00138 -0.00221
O20 -0.00010 -0.00015 -0.00176
O21 0.00003 0.00340 0.00285
O22 -0.00164 0.00065 -0.00030
O23 0.00102 0.00041 0.00202
O24 0.00088 0.00073 -0.00104
K1 0.00015 0.00059 0.00103
K2 0.00004 -0.00033 0.00076
K3 0.00024 -0.00100 0.00078
K4 -0.00012 -0.00067 0.00094
K5 -0.00061 0.00114 -0.00333
K6 0.00050 0.00221 -0.00438
K7 -0.00006 0.00076 0.00057
K8 -0.00012 0.00004 0.00050
Ag1 0.00010 -0.00003 0.00026
Ag2 0.00004 -0.00013 0.00023
Ag3 0.07720 -0.10549 -0.11574
Ag4 -0.00086 0.00073 0.00150
Au1 -0.00109 0.00076 0.00045
Au2 -0.00040 0.00151 0.00026
Au3 -0.00107 -0.00089 -0.00075
Au4 -0.00094 -0.00147 -0.00023
Pb1 0.00014 0.00123 -0.00086
Pb2 0.00076 0.00008 0.00203
Pb3 0.00032 0.00059 0.00163
Pb4 -0.00075 0.00009 0.00083
Pb5 -0.00100 -0.00045 0.00266
Pb6 -0.00060 0.00939 0.01569
Pb7 -0.00234 -0.00302 0.00247
Pb8 0.00034 -0.00083 0.00212
Pb9 -0.00043 0.00938 0.01235
Pb10 -0.00250 0.00043 0.00094
Pb11 0.00039 0.00124 0.00084
Pb12 0.00059 0.00047 0.00045

Ag3 moved by -0.00163 -0.00111 -0.01487
O1 -0.00050 -0.00173 0.00040
O2 -0.00111 0.00108 0.00220
O3 0.00173 -0.00080 0.00206
O4 -0.00083 0.00045 0.00046
O5 0.00038 -0.00012 0.00233
O6 0.00044 0.00139 0.00061
O7 0.00023 -0.00043 0.00033
O8 0.00018 0.00228 0.00145
O9 0.00082 -0.00039 0.00258
O10 -0.00114 -0.00189 -0.00236
O11 0.00055 -0.00017 0.00233
O12 -0.00157 -0.00033 -0.00242
O13 0.03384 -0.04395 -0.04284
O14 0.03613 -0.04458 -0.04215
O15 0.00144 0.00082 -0.00103
O16 0.00059 -0.00186 -0.00162
O17 -0.00023 -0.00006 -0.00106
O18 0.00035 0.00102 -0.00196
O19 -0.00071 -0.00084 0.00044
O20 -0.00042 0.00020 0.00096
O21 -0.00050 0.00109 0.00002
O22 -0.00196 0.00084 0.00177
O23 0.00021 -0.00068 0.00119
O24 0.00101 0.00149 0.00153
K1 0.00007 0.00084 -0.00086
K2 0.00010 -0.00012 -0.00111
K3 -0.00002 -0.00078 -0.00113
K4 0.00007 -0.00055 -0.00109
K5 0.00091 -0.00183 0.00422
K6 -0.00093 -0.00239 0.00561
K7 -0.00035 0.00104 -0.00150
K8 0.00010 0.00020 -0.00169
Ag1 -0.00004 0.00013 -0.00016
Ag2 -0.00008 0.00006 -0.00030
Ag3 -0.07642 0.10459 0.11409
Ag4 0.00012 -0.00031 0.00043
Au1 0.00056 -0.00067 -0.00011
Au2 0.00106 -0.00014 0.00001
Au3 0.00077 0.00348 -0.00046
Au4 0.00094 0.00295 0.00021
Pb1 0.00053 0.00043 -0.00332
Pb2 0.00115 -0.00073 -0.00047
Pb3 -0.00049 -0.00054 -0.00268
Pb4 -0.00129 -0.00018 -0.00074
Pb5 -0.00062 -0.00123 0.00027
Pb6 0.00010 -0.01003 -0.01036
Pb7 0.00215 0.00034 -0.00214
Pb8 0.00473 0.00259 -0.00234
Pb9 0.00025 -0.01003 -0.01360
Pb10 -0.00197 -0.00032 -0.00143
Pb11 -0.00009 0.00094 -0.00075
Pb12 -0.00026 -0.00059 -0.00383

Ag4 moved by 0.01500 0.00003 -0.00002
O1 -0.00070 -0.00212 -0.00062
O2 -0.00101 0.00095 0.00185
O3 0.00224 -0.00221 0.00243
O4 -0.00078 0.00041 0.00023
O5 -0.00110 0.00015 0.00310
O6 0.00041 0.00128 0.00033
O7 0.00032 -0.00050 0.00004
O8 0.00028 0.00211 0.00119
O9 0.00086 -0.00042 0.00229
O10 -0.00098 -0.00067 -0.00033
O11 0.00053 -0.00027 0.00200
O12 -0.00110 0.00053 -0.00102
O13 -0.00076 -0.00040 0.00049
O14 -0.00076 0.00051 0.00087
O15 0.00162 0.00021 0.00027
O16 0.00148 -0.00330 0.00050
O17 -0.00075 -0.00043 0.00086
O18 -0.00173 0.00085 0.00107
O19 0.06410 -0.05495 -0.03731
O20 0.06872 -0.05904 -0.04089
O21 -0.00006 0.00561 0.00192
O22 -0.00178 0.00484 0.00119
O23 0.00222 0.00116 0.00091
O24 0.00258 0.00246 -0.00050
K1 0.00010 0.00079 -0.00071
K2 0.00006 -0.00012 -0.00094
K3 0.00008 -0.00080 -0.00086
K4 0.00000 -0.00054 -0.00077
K5 0.00012 -0.00025 -0.00040
K6 -0.00022 0.00003 -0.00022
K7 0.00125 -0.00147 0.00229
K8 -0.00220 -0.00087 0.00239
Ag1 0.00006 0.00057 0.00007
Ag2 -0.00007 0.00003 -0.00024
Ag3 0.00068 -0.00075 -0.00133
Ag4 -0.14325 0.11298 0.08739
Au1 0.00026 -0.00043 -0.00003
Au2 0.00092 0.00019 -0.00008
Au3 -0.00021 0.00132 -0.00055
Au4 -0.00004 0.00102 -0.00009
Pb1 0.00047 0.00054 -0.00301
Pb2 0.00169 -0.00075 0.00030
Pb3 -0.00038 -0.00038 -0.00212
Pb4 -0.00092 -0.00031 -0.00087
Pb5 -0.00067 -0.00115 0.00055
Pb6 -0.00050 -0.00075 0.00106
Pb7 0.00078 -0.00171 -0.00034
Pb8 0.00258 0.00057 -0.00099
Pb9 -0.00593 -0.00369 -0.00972
Pb10 0.00692 0.00078 -0.00025
Pb11 0.01011 0.00213 -0.00035
Pb12 -0.00553 -0.00377 -0.01106

Ag4 moved by -0.01500 -0.00003 0.00002
O1 0.00028 -0.00205 -0.00118
O2 -0.00065 0.00051 -0.00005
O3 0.00156 0.00039 -0.00022
O4 -0.00055 0.00022 -0.00131
O5 0.00166 -0.00124 -0.00098
O6 0.00030 0.00070 -0.00155
O7 0.00070 -0.00102 -0.00186
O8 0.00069 0.00166 -0.00070
O9 0.00114 -0.00055 0.00084
O10 -0.00081 -0.00087 -0.00149
O11 0.00038 -0.00086 0.00020
O12 -0.00127 -0.00010 -0.00284
O13 -0.00067 -0.00052 -0.00145
O14 0.00024 0.00064 0.00014
O15 0.00174 0.00004 -0.00103
O16 0.00028 -0.00174 -0.00234
O17 -0.00081 -0.00097 -0.00107
O18 0.00125 -0.00015 -0.00301
O19 -0.06689 0.05595 0.03794
O20 -0.06738 0.05578 0.03762
O21 -0.00039 -0.00109 0.00106
O22 -0.00182 -0.00339 0.00029
O23 -0.00102 -0.00148 0.00228
O24 -0.00067 -0.00023 0.00103
K1 0.00012 0.00064 0.00087
K2 0.00008 -0.00033 0.00059
K3 0.00014 -0.00099 0.00051
K4 -0.00004 -0.00068 0.00061
K5 0.00018 -0.00045 0.00128
K6 -0.00022 -0.00021 0.00145
K7 -0.00166 0.00327 -0.00321
K8 0.00218 0.00112 -0.00358
Ag1 0.00001 -0.00048 0.00003
Ag2 0.00002 -0.00011 0.00017
Ag3 0.00009 -0.00015 -0.00032
Ag4 0.14244 -0.11246 -0.08538
Au1 -0.00079 0.00052 0.00036
Au2 -0.00026 0.00119 0.00037
Au3 -0.00003 0.00140 -0.00079
Au4 -0.00002 0.00034 0.00020
Pb1 0.00020 0.00111 -0.00117
Pb2 0.00021 0.00010 0.00125
Pb3 0.00020 0.00043 0.00107
Pb4 -0.00113 0.00022 0.00098
Pb5 -0.00095 -0.00053 0.00238
Pb6 0.00007 -0.00011 0.00414
Pb7 -0.00080 -0.00087 0.00066
Pb8 0.00232 0.00109 0.00078
Pb9 0.00564 0.00327 0.00861
Pb10 -0.01147 -0.00069 -0.00043
Pb11 -0.00975 0.00007 0.00061
Pb12 0.00591 0.00365 0.00767

Ag4 moved by 0.00122 0.01495 0.00000
O1 0.00017 -0.00240 -0.00138
O2 -0.00068 0.00058 0.00013
O3 0.00219 -0.00005 -0.00044
O4 -0.00058 0.00023 -0.00118
O5 0.00122 -0.00037 -0.00082
O6 0.00031 0.00079 -0.00138
O7 0.00066 -0.00096 -0.00167
O8 0.00064 0.00171 -0.00051
O9 0.00111 -0.00052 0.00101
O10 -0.00083 -0.00084 -0.00136
O11 0.00040 -0.00079 0.00039
O12 -0.00125 -0.00003 -0.00265
O13 -0.00070 -0.00045 -0.00124
O14 0.00016 0.00034 -0.00001
O15 0.00172 0.00006 -0.00091
O16 0.00100 -0.00186 -0.00265
O17 -0.00080 -0.00089 -0.00090
O18 0.00071 0.00040 -0.00314
O19 -0.04844 0.06691 0.03850
O20 -0.04800 0.06831 0.03917
O21 0.00046 0.00145 0.00180
O22 -0.00134 -0.00044 0.00106
O23 0.00007 -0.00094 0.00159
O24 0.00035 0.00040 0.00038
K1 0.00012 0.00063 0.00077
K2 0.00008 -0.00038 0.00043
K3 0.00013 -0.00097 0.00037
K4 -0.00004 -0.00067 0.00046
K5 0.00017 -0.00045 0.00118
K6 -0.00022 -0.00027 0.00125
K7 -0.00160 0.00339 -0.00325
K8 0.00215 0.01615 -0.00320
Ag1 -0.00033 -0.00029 0.00149
Ag2 0.00002 -0.00008 0.00013
Ag3 0.00009 -0.00029 -0.00032
Ag4 0.10041 -0.15841 -0.10025
Au1 -0.00075 0.00035 0.00047
Au2 -0.00014 0.00108 0.00032
Au3 -0.00005 0.00140 -0.00075
Au4 -0.00051 0.00016 0.00198
Pb1 0.00021 0.00102 -0.00137
Pb2 0.00090 0.00077 0.00163
Pb3 0.00014 0.00031 0.00074
Pb4 -0.00110 0.00017 0.00080
Pb5 -0.00092 -0.00059 0.00220
Pb6 -0.00001 -0.00020 0.00381
Pb7 -0.00025 -0.00008 0.00110
Pb8 0.00235 0.00101 0.00059
Pb9 0.00246 0.00634 0.01238
Pb10 -0.00827 -0.00409 0.00112
Pb11 -0.00609 -0.00353 0.00144
Pb12 0.00249 0.00687 0.01071

Ag4 moved by -0.00122 -0.01495 0.00000
O1 -0.00058 -0.00176 -0.00042
O2 -0.00098 0.00088 0.00167
O3 0.00162 -0.00174 0.00262
O4 -0.00076 0.00040 0.00009
O5 -0.00064 -0.00069 0.00296
O6 0.00039 0.00119 0.00017
O7 0.00035 -0.00056 -0.00016
O8 0.00032 0.00206 0.00099
O9 0.00088 -0.00045 0.00213
O10 -0.00096 -0.00070 -0.00046
O11 0.00052 -0.00034 0.00180
O12 -0.00111 0.00045 -0.00122
O13 -0.00072 -0.00047 0.00027
O14 -0.00069 0.00082 0.00101
O15 0.00164 0.00020 0.00016
O16 0.00076 -0.00320 0.00085
O17 -0.00076 -0.00051 0.00069
O18 -0.00120 0.00026 0.00116
O19 0.04432 -0.06717 -0.03782
O20 0.05067 -0.07019 -0.04248
O21 -0.00090 0.00309 0.00120
O22 -0.00227 0.00186 0.00041
O23 0.00114 0.00068 0.00165
O24 0.00155 0.00177 0.00009
K1 0.00009 0.00080 -0.00061
K2 0.00006 -0.00007 -0.00078
K3 0.00009 -0.00082 -0.00072
K4 0.00000 -0.00055 -0.00062
K5 0.00013 -0.00024 -0.00029
K6 -0.00022 0.00009 -0.00001
K7 0.00120 -0.00159 0.00233
K8 -0.00216 -0.01589 0.00202
Ag1 0.00040 0.00040 -0.00141
Ag2 -0.00006 0.00001 -0.00020
Ag3 0.00068 -0.00061 -0.00133
Ag4 -0.10126 0.15879 0.10225
Au1 0.00022 -0.00026 -0.00014
Au2 0.00079 0.00029 -0.00004
Au3 -0.00020 0.00132 -0.00058
Au4 0.00045 0.00119 -0.00185
Pb1 0.00046 0.00063 -0.00281
Pb2 0.00101 -0.00141 -0.00006
Pb3 -0.00031 -0.00026 -0.00179
Pb4 -0.00094 -0.00026 -0.00069
Pb5 -0.00070 -0.00108 0.00073
Pb6 -0.00043 -0.00065 0.00139
Pb7 0.00024 -0.00251 -0.00080
Pb8 0.00256 0.00064 -0.00080
Pb9 -0.00274 -0.00676 -0.01342
Pb10 0.00377 0.00414 -0.00159
Pb11 0.00642 0.00576 -0.00138
Pb12 -0.00212 -0.00700 -0.01418

Ag4 moved by 0.00163 0.00111 0.01487
O1 0.00009 -0.00245 -0.00202
O2 -0.00055 0.00041 -0.00032
O3 0.00168 0.00021 0.00203
O4 -0.00049 0.00021 -0.00151
O5 0.00055 0.00003 0.00160
O6 0.00026 0.00061 -0.00178
O7 0.00075 -0.00109 -0.00213
O8 0.00074 0.00160 -0.00096
O9 0.00115 -0.00059 0.00063
O10 -0.00080 -0.00092 -0.00166
O11 0.00038 -0.00094 -0.00005
O12 -0.00128 -0.00018 -0.00310
O13 -0.00058 -0.00057 -0.00173
O14 -0.00008 0.00031 -0.00077
O15 0.00177 0.00003 -0.00118
O16 0.00118 -0.00135 0.00047
O17 -0.00084 -0.00106 -0.00131
O18 0.00010 0.00088 -0.00048
O19 -0.03745 0.04537 0.04365
O20 -0.03591 0.04525 0.04388
O21 0.00004 0.00158 0.00216
O22 -0.00184 -0.00050 0.00129
O23 0.00003 -0.00081 0.00245
O24 0.00038 0.00035 0.00107
K1 0.00023 0.00061 0.00100
K2 -0.00002 -0.00030 0.00078
K3 0.00015 -0.00101 0.00071
K4 -0.00005 -0.00070 0.00080
K5 0.00029 -0.00048 0.00141
K6 -0.00032 -0.00016 0.00165
K7 -0.00099 0.00250 -0.00408
K8 0.00072 0.00274 -0.00532
Ag1 -0.00041 -0.00193 0.00003
Ag2 0.00004 -0.00013 0.00022
Ag3 -0.00006 0.00001 -0.00029
Ag4 0.07814 -0.10771 -0.11732
Au1 -0.00096 0.00082 0.00032
Au2 -0.00042 0.00133 0.00043
Au3 -0.00001 0.00140 -0.00084
Au4 -0.00094 -0.00141 -0.00024
Pb1 0.00015 0.00118 -0.00095
Pb2 0.00123 -0.00009 0.00139
Pb3 0.00030 0.00056 0.00151
Pb4 -0.00115 0.00029 0.00123
Pb5 -0.00099 -0.00045 0.00262
Pb6 0.00016 0.00001 0.00457
Pb7 0.00025 -0.00114 0.00092
Pb8 0.00227 0.00115 0.00100
Pb9 -0.00051 0.00944 0.01248
Pb10 -0.00398 -0.00187 0.00228
Pb11 -0.00230 -0.00071 0.00235
Pb12 -0.00008 0.00961 0.01110

Ag4 moved by -0.00163 -0.00111 -0.01487
O1 -0.00050 -0.00172 0.00022
O2 -0.00111 0.00105 0.00211
O3 0.00213 -0.00204 0.00004
O4 -0.00084 0.00042 0.00042
O5 0.00002 -0.00107 0.00056
O6 0.00044 0.00136 0.00056
O7 0.00026 -0.00043 0.00030
O8 0.00022 0.00217 0.00145
O9 0.00084 -0.00038 0.00251
O10 -0.00098 -0.00062 -0.00016
O11 0.00054 -0.00019 0.00225
O12 -0.00108 0.00061 -0.00076
O13 -0.00084 -0.00036 0.00076
O14 -0.00045 0.00083 0.00177
O15 0.00159 0.00023 0.00042
O16 0.00058 -0.00367 -0.00216
O17 -0.00072 -0.00035 0.00109
O18 -0.00058 -0.00024 -0.00150
O19 0.03431 -0.04564 -0.04487
O20 0.03752 -0.04714 -0.04523
O21 -0.00048 0.00295 0.00086
O22 -0.00177 0.00195 0.00016
O23 0.00119 0.00054 0.00082
O24 0.00151 0.00183 -0.00063
K1 -0.00002 0.00082 -0.00084
K2 0.00016 -0.00016 -0.00113
K3 0.00007 -0.00078 -0.00106
K4 0.00001 -0.00052 -0.00096
K5 0.00001 -0.00022 -0.00052
K6 -0.00011 -0.00002 -0.00041
K7 0.00058 -0.00070 0.00316
K8 -0.00075 -0.00249 0.00414
Ag1 0.00052 0.00213 -0.00005
Ag2 -0.00008 0.00006 -0.00029
Ag3 0.00083 -0.00090 -0.00136
Ag4 -0.07890 0.10814 0.11924
Au1 0.00043 -0.00073 0.00002
Au2 0.00108 0.00005 -0.00014
Au3 -0.00024 0.00131 -0.00049
Au4 0.00084 0.00264 0.00048
Pb1 0.00053 0.00048 -0.00323
Pb2 0.00068 -0.00055 0.00019
Pb3 -0.00047 -0.00051 -0.00257
Pb4 -0.00089 -0.00039 -0.00111
Pb5 -0.00063 -0.00123 0.00031
Pb6 -0.00060 -0.00086 0.00063
Pb7 -0.00027 -0.00144 -0.00063
Pb8 0.00263 0.00050 -0.00121
Pb9 0.00022 -0.00966 -0.01349
Pb10 -0.00067 0.00189 -0.00277
Pb11 0.00276 0.00298 -0.00229
Pb12 0.00047 -0.00995 -0.01460

Au1 moved by 0.01500 0.00003 -0.00002
O1 0.09335 -0.06902 -0.04396
O2 0.09556 -0.07071 -0.04555
O3 0.00230 0.00554 0.00141
O4 -0.00027 0.00677 -0.00011
O5 0.00269 0.00227 0.00118
O6 0.00274 0.00377 -0.00049
O7 -0.00009 -0.00064 -0.00018
O8 0.00021 0.00219 0.00178
O9 0.00090 -0.00182 0.00377
O10 -0.00100 -0.00058 0.00010
O11 -0.00051 0.00158 0.00471
O12 -0.00107 0.00072 -0.00035
O13 -0.00087 -0.00029 0.00121
O14 -0.00043 0.00076 0.00219
O15 0.00155 0.00026 0.00064
O16 0.00076 -0.00236 0.00009
O17 -0.00069 -0.00022 0.00143
O18 -0.00014 0.00083 0.00056
O19 -0.00065 -0.00097 0.00077
O20 -0.00082 -0.00001 0.00045
O21 -0.00032 0.00241 0.00255
O22 -0.00181 -0.00070 0.00296
O23 0.00069 0.00032 0.00324
O24 -0.00007 0.00329 0.00400
K1 0.00163 -0.00290 0.00453
K2 -0.00226 -0.00378 0.00484
K3 0.00011 -0.00075 -0.00148
K4 -0.00005 -0.00042 -0.00133
K5 0.00008 -0.00017 -0.00076
K6 -0.00017 0.00003 -0.00061
K7 -0.00021 0.00107 -0.00185
K8 -0.00004 0.00034 -0.00194
Ag1 0.00000 0.00081 0.00030
Ag2 -0.00001 0.00067 0.00015
Ag3 0.00097 -0.00093 -0.00168
Ag4 0.00015 -0.00032 0.00024
Au1 -0.19558 0.13803 0.09735
Au2 0.00123 -0.00003 -0.00016
Au3 -0.00027 0.00129 -0.00047
Au4 -0.00020 0.00058 0.00030
Pb1 0.00850 0.00020 -0.00218
Pb2 0.00931 -0.00092 0.00087
Pb3 -0.00769 -0.00519 -0.01416
Pb4 -0.00086 -0.00048 -0.00148
Pb5 0.00003 -0.00196 0.00068
Pb6 -0.00070 -0.00097 0.00003
Pb7 0.00024 -0.00174 -0.00133
Pb8 0.00269 0.00037 -0.00158
Pb9 -0.00062 -0.00071 -0.00310
Pb10 -0.00122 -0.00104 -0.00101
Pb11 0.00039 0.00067 -0.00146
Pb12 -0.00745 -0.00512 -0.01511

Au1 moved by -0.01500 -0.00003 0.00002
O1 -0.09614 0.06915 0.04522
O2 -0.09481 0.06785 0.04427
O3 0.00153 -0.00739 0.00074
O4 -0.00108 -0.00613 -0.00095
O5 -0.00215 -0.00331 0.00097
O6 -0.00201 -0.00182 -0.00071
O7 0.00110 -0.00087 -0.00165
O8 0.00076 0.00158 -0.00129
O9 0.00108 0.00089 -0.00059
O10 -0.00079 -0.00095 -0.00193
O11 0.00140 -0.00278 -0.00260
O12 -0.00129 -0.00029 -0.00352
O13 -0.00055 -0.00064 -0.00217
O14 -0.00009 0.00039 -0.00119
O15 0.00181 0.00000 -0.00140
O16 0.00099 -0.00266 -0.00189
O17 -0.00087 -0.00118 -0.00164
O18 -0.00034 -0.00015 -0.00256
O19 -0.00040 -0.00125 -0.00254
O20 0.00031 0.00007 -0.00124
O21 -0.00014 0.00207 0.00045
O22 -0.00178 0.00215 -0.00153
O23 0.00053 -0.00063 -0.00001
O24 0.00199 -0.00100 -0.00342
K1 -0.00141 0.00433 -0.00436
K2 0.00240 0.00333 -0.00519
K3 0.00011 -0.00104 0.00113
K4 0.00001 -0.00080 0.00117
K5 0.00022 -0.00053 0.00165
K6 -0.00027 -0.00021 0.00185
K7 -0.00019 0.00072 0.00092
K8 0.00002 -0.00009 0.00075
Ag1 0.00006 -0.00070 -0.00019
Ag2 -0.00003 -0.00075 -0.00023
Ag3 -0.00020 0.00003 0.00004
Ag4 -0.00089 0.00073 0.00168
Au1 0.19501 -0.13790 -0.09699
Au2 -0.00057 0.00141 0.00044
Au3 0.00003 0.00142 -0.00087
Au4 0.00014 0.00077 -0.00018
Pb1 -0.00790 0.00147 -0.00223
Pb2 -0.00733 0.00027 0.00092
Pb3 0.00755 0.00522 0.01301
Pb4 -0.00118 0.00039 0.00159
Pb5 -0.00165 0.00029 0.00224
Pb6 0.00026 0.00012 0.00517
Pb7 -0.00026 -0.00084 0.00164
Pb8 0.00221 0.00128 0.00137
Pb9 0.00039 0.00028 0.00197
Pb10 -0.00325 0.00114 0.00053
Pb11 -0.00008 0.00151 0.00152
Pb12 0.00776 0.00502 0.01184

Au1 moved by 0.00122 0.01495 0.00000
O1 -0.05987 0.09522 0.04969
O2 -0.05673 0.09516 0.04836
O3 0.00285 -0.00069 0.00128
O4 0.00018 0.00046 -0.00038
O5 0.00049 -0.00059 0.00293
O6 0.00058 0.00090 0.00122
O7 0.00089 -0.00116 -0.00169
O8 0.00075 0.00167 -0.00098
O9 0.00064 -0.00085 -0.00051
O10 -0.00080 -0.00090 -0.00173
O11 0.00201 0.00023 -0.00134
O12 -0.00126 -0.00014 -0.00319
O13 -0.00059 -0.00059 -0.00180
O14 -0.00013 0.00044 -0.00082
O15 0.00176 0.00002 -0.00117
O16 0.00095 -0.00263 -0.00167
O17 -0.00083 -0.00105 -0.00129
O18 -0.00030 -0.00002 -0.00220
O19 -0.00036 -0.00116 -0.00219
O20 0.00006 -0.00024 -0.00124
O21 -0.00015 0.00212 0.00066
O22 -0.00217 0.00039 -0.00139
O23 0.00055 -0.00049 0.00032
O24 0.00250 0.00187 -0.00220
K1 -0.00226 0.00364 -0.00432
K2 0.00306 0.01671 -0.00415
K3 0.00016 -0.00100 0.00084
K4 -0.00004 -0.00074 0.00093
K5 0.00020 -0.00049 0.00138
K6 -0.00026 -0.00018 0.00158
K7 -0.00014 0.00077 0.00061
K8 -0.00004 -0.00001 0.00048
Ag1 -0.00016 -0.00050 0.00166
Ag2 -0.00024 -0.00064 0.00172
Ag3 -0.00007 -0.00008 -0.00015
Ag4 -0.00080 0.00051 0.00170
Au1 0.12154 -0.21956 -0.12349
Au2 -0.00033 0.00122 0.00063
Au3 0.00000 0.00141 -0.00082
Au4 0.00011 0.00075 -0.00012
Pb1 -0.00943 -0.00475 -0.00161
Pb2 -0.00896 -0.00588 0.00127
Pb3 0.00462 0.00888 0.01520
Pb4 -0.00117 0.00024 0.00120
Pb5 -0.00131 0.00018 0.00245
Pb6 0.00016 -0.00003 0.00460
Pb7 -0.00020 -0.00094 0.00132
Pb8 0.00227 0.00117 0.00105
Pb9 0.00027 0.00015 0.00140
Pb10 -0.00280 0.00104 0.00071
Pb11 -0.00004 0.00137 0.00116
Pb12 0.00484 0.00877 0.01410

Au1 moved by -0.00122 -0.01495 0.00000
O1 0.05524 -0.09650 -0.04809
O2 0.05930 -0.09656 -0.04996
O3 0.00096 -0.00110 0.00091
O4 -0.00152 0.00011 -0.00072
O5 0.00006 -0.00042 -0.00071
O6 0.00013 0.00101 -0.00249
O7 0.00013 -0.00035 -0.00013
O8 0.00021 0.00209 0.00147
O9 0.00133 -0.00006 0.00367
O10 -0.00099 -0.00063 -0.00010
O11 -0.00107 -0.00132 0.00354
O12 -0.00110 0.00057 -0.00068
O13 -0.00084 -0.00033 0.00084
O14 -0.00039 0.00071 0.00182
O15 0.00160 0.00024 0.00041
O16 0.00080 -0.00239 -0.00014
O17 -0.00073 -0.00036 0.00107
O18 -0.00017 0.00070 0.00020
O19 -0.00068 -0.00106 0.00043
O20 -0.00058 0.00029 0.00045
O21 -0.00031 0.00237 0.00233
O22 -0.00140 0.00104 0.00283
O23 0.00067 0.00018 0.00291
O24 -0.00064 0.00030 0.00270
K1 0.00248 -0.00221 0.00448
K2 -0.00292 -0.01713 0.00379
K3 0.00006 -0.00079 -0.00119
K4 0.00000 -0.00048 -0.00109
K5 0.00010 -0.00021 -0.00049
K6 -0.00018 0.00000 -0.00034
K7 -0.00027 0.00103 -0.00153
K8 0.00002 0.00026 -0.00167
Ag1 0.00021 0.00058 -0.00150
Ag2 0.00021 0.00059 -0.00183
Ag3 0.00084 -0.00082 -0.00150
Ag4 0.00006 -0.00009 0.00021
Au1 -0.12208 0.21960 0.12382
Au2 0.00099 0.00015 -0.00034
Au3 -0.00025 0.00131 -0.00052
Au4 -0.00016 0.00060 0.00024
Pb1 0.01011 0.00634 -0.00259
Pb2 0.01085 0.00531 0.00031
Pb3 -0.00477 -0.00891 -0.01643
Pb4 -0.00087 -0.00033 -0.00109
Pb5 -0.00031 -0.00186 0.00049
Pb6 -0.00059 -0.00082 0.00060
Pb7 0.00018 -0.00164 -0.00101
Pb8 0.00263 0.00048 -0.00126
Pb9 -0.00050 -0.00058 -0.00254
Pb10 -0.00167 -0.00093 -0.00121
Pb11 0.00035 0.00081 -0.00109
Pb12 -0.00454 -0.00880 -0.01730

Au1 moved by 0.00163 0.00111 0.01487
O1 -0.03927 0.05562 0.06238
O2 -0.03771 0.05595 0.06348
O3 0.00132 -0.00309 0.00086
O4 -0.00133 -0.00187 -0.00082
O5 -0.00006 -0.00012 0.00157
O6 0.00006 0.00143 -0.00009
O7 0.00085 -0.00086 -0.00149
O8 0.00059 0.00176 -0.00019
O9 0.00131 0.00235 0.00472
O10 -0.00085 -0.00082 -0.00119
O11 0.00063 0.00110 0.00310
O12 -0.00122 0.00006 -0.00237
O13 -0.00066 -0.00051 -0.00097
O14 -0.00021 0.00052 0.00001
O15 0.00171 0.00008 -0.00067
O16 0.00091 -0.00256 -0.00119
O17 -0.00080 -0.00084 -0.00055
O18 -0.00027 0.00019 -0.00145
O19 -0.00049 -0.00115 -0.00132
O20 0.00010 -0.00005 -0.00108
O21 -0.00019 0.00221 0.00121
O22 -0.00142 0.00366 0.00421
O23 0.00058 -0.00030 0.00116
O24 0.00114 0.00273 0.00221
K1 -0.00143 0.00327 -0.00246
K2 0.00179 0.00412 -0.00337
K3 0.00019 -0.00094 0.00016
K4 -0.00007 -0.00067 0.00027
K5 0.00017 -0.00040 0.00079
K6 -0.00023 -0.00012 0.00098
K7 -0.00011 0.00084 -0.00008
K8 -0.00007 0.00005 -0.00020
Ag1 -0.00034 -0.00200 -0.00003
Ag2 -0.00025 -0.00174 -0.00049
Ag3 0.00022 -0.00031 -0.00057
Ag4 -0.00054 0.00049 0.00108
Au1 0.08509 -0.13296 -0.17353
Au2 0.00011 0.00111 0.00010
Au3 -0.00008 0.00138 -0.00075
Au4 0.00002 0.00070 -0.00003
Pb1 -0.00486 -0.00435 0.00138
Pb2 -0.00425 -0.00545 0.00436
Pb3 0.00040 0.01049 0.01699
Pb4 -0.00109 0.00007 0.00049
Pb5 -0.00044 -0.00070 0.00206
Pb6 -0.00007 -0.00026 0.00334
Pb7 -0.00008 -0.00116 0.00058
Pb8 0.00238 0.00096 0.00031
Pb9 0.00003 -0.00006 0.00016
Pb10 -0.00188 0.00023 0.00041
Pb11 0.00008 0.00122 0.00046
Pb12 0.00059 0.01069 0.01606

Au1 moved by -0.00163 -0.00111 -0.01487
O1 0.03615 -0.05715 -0.06336
O2 0.03877 -0.05714 -0.06249
O3 0.00251 0.00124 0.00134
O4 -0.00002 0.00250 -0.00028
O5 0.00059 -0.00089 0.00064
O6 0.00066 0.00048 -0.00116
O7 0.00017 -0.00065 -0.00034
O8 0.00038 0.00201 0.00068
O9 0.00069 -0.00339 -0.00179
O10 -0.00094 -0.00072 -0.00063
O11 0.00025 -0.00222 -0.00092
O12 -0.00114 0.00036 -0.00150
O13 -0.00076 -0.00041 0.00001
O14 -0.00031 0.00063 0.00099
O15 0.00165 0.00017 -0.00008
O16 0.00084 -0.00246 -0.00062
O17 -0.00076 -0.00056 0.00033
O18 -0.00020 0.00049 -0.00055
O19 -0.00056 -0.00106 -0.00044
O20 -0.00061 0.00011 0.00029
O21 -0.00026 0.00228 0.00179
O22 -0.00217 -0.00211 -0.00254
O23 0.00064 -0.00001 0.00207
O24 0.00078 -0.00052 -0.00170
K1 0.00165 -0.00184 0.00263
K2 -0.00166 -0.00457 0.00302
K3 0.00002 -0.00085 -0.00052
K4 0.00003 -0.00056 -0.00043
K5 0.00013 -0.00030 0.00009
K6 -0.00020 -0.00006 0.00026
K7 -0.00030 0.00096 -0.00084
K8 0.00005 0.00020 -0.00098
Ag1 0.00035 0.00199 0.00028
Ag2 0.00025 0.00177 0.00029
Ag3 0.00055 -0.00059 -0.00107
Ag4 -0.00020 -0.00008 0.00083
Au1 -0.08563 0.13307 0.17383
Au2 0.00054 0.00026 0.00019
Au3 -0.00017 0.00134 -0.00058
Au4 -0.00008 0.00065 0.00014
Pb1 0.00540 0.00599 -0.00559
Pb2 0.00630 0.00483 -0.00278
Pb3 -0.00056 -0.01070 -0.01829
Pb4 -0.00096 -0.00016 -0.00038
Pb5 -0.00118 -0.00098 0.00088
Pb6 -0.00037 -0.00060 0.00186
Pb7 0.00006 -0.00142 -0.00027
Pb8 0.00252 0.00070 -0.00052
Pb9 -0.00027 -0.00037 -0.00129
Pb10 -0.00259 -0.00011 -0.00092
Pb11 0.00022 0.00096 -0.00040
Pb12 -0.00028 -0.01054 -0.01919

Au2 moved by 0.01500 0.00003 -0.00002
O1 -0.00049 -0.00174 0.00061
O2 -0.00144 0.00086 0.00160
O3 0.00172 -0.00078 0.00227
O4 -0.00087 -0.00112 0.00163
O5 0.00039 -0.00005 0.00263
O6 -0.00046 0.00344 0.00317
O7 0.09557 -0.06932 -0.04424
O8 0.09461 -0.06687 -0.04526
O9 0.00147 0.00600 0.00188
O10 -0.00033 0.00428 -0.00027
O11 0.00278 0.00220 0.00114
O12 0.00123 0.00288 -0.00154
O13 -0.00135 -0.00041 0.00036
O14 -0.00031 0.00068 0.00205
O15 0.00206 -0.00062 0.00194
O16 0.00079 -0.00235 0.00011
O17 -0.00198 0.00102 0.00351
O18 -0.00017 0.00079 0.00057
O19 -0.00070 -0.00092 0.00075
O20 -0.00044 0.00027 0.00128
O21 -0.00035 0.00239 0.00246
O22 -0.00201 0.00084 0.00192
O23 0.00072 0.00033 0.00312
O24 0.00103 0.00157 0.00174
K1 0.00012 0.00085 -0.00121
K2 0.00003 -0.00002 -0.00138
K3 0.00163 -0.00450 0.00420
K4 -0.00234 -0.00399 0.00486
K5 0.00013 -0.00016 -0.00091
K6 -0.00024 0.00014 -0.00069
K7 -0.00026 0.00108 -0.00164
K8 0.00003 0.00026 -0.00178
Ag1 -0.00006 0.00013 -0.00020
Ag2 0.00002 0.00076 0.00013
Ag3 0.00089 -0.00094 -0.00158
Ag4 0.00022 -0.00031 0.00018
Au1 0.00064 -0.00069 -0.00009
Au2 -0.19559 0.13768 0.09716
Au3 -0.00025 0.00194 -0.00097
Au4 -0.00019 0.00058 0.00029
Pb1 0.00120 -0.00029 -0.00283
Pb2 0.00117 -0.00079 -0.00072
Pb3 -0.00771 -0.00527 -0.01400
Pb4 0.00815 0.00002 -0.00042
Pb5 0.00776 -0.00169 0.00191
Pb6 -0.00808 -0.00511 -0.01106
Pb7 0.00021 -0.00172 -0.00128
Pb8 0.00350 -0.00027 -0.00108
Pb9 -0.00060 -0.00069 -0.00300
Pb10 -0.00192 -0.00042 -0.00169
Pb11 0.00039 0.00067 -0.00141
Pb12 -0.00032 -0.00065 -0.00422

Au2 moved by -0.01500 -0.00003 0.00002
O1 0.00007 -0.00243 -0.00241
O2 -0.00022 0.00060 0.00020
O3 0.00209 -0.00107 -0.00010
O4 -0.00046 0.00169 -0.00276
O5 0.00017 -0.00102 -0.00046
O6 0.00120 -0.00139 -0.00430
O7 -0.09706 0.07224 0.04548
O8 -0.09122 0.06638 0.04269
O9 0.00054 -0.00697 0.00123
O10 -0.00147 -0.00582 -0.00153
O11 -0.00189 -0.00330 0.00104
O12 -0.00358 -0.00248 -0.00231
O13 -0.00008 -0.00052 -0.00133
O14 -0.00021 0.00046 -0.00105
O15 0.00130 0.00091 -0.00267
O16 0.00096 -0.00267 -0.00191
O17 0.00040 -0.00249 -0.00382
O18 -0.00030 -0.00011 -0.00257
O19 -0.00034 -0.00129 -0.00252
O20 -0.00008 -0.00021 -0.00207
O21 -0.00011 0.00209 0.00054
O22 -0.00159 0.00065 -0.00045
O23 0.00050 -0.00064 0.00011
O24 0.00086 0.00065 -0.00125
K1 0.00010 0.00057 0.00138
K2 0.00011 -0.00043 0.00104
K3 -0.00142 0.00271 -0.00456
K4 0.00230 0.00276 -0.00502
K5 0.00017 -0.00054 0.00180
K6 -0.00019 -0.00033 0.00192
K7 -0.00014 0.00072 0.00072
K8 -0.00006 -0.00001 0.00060
Ag1 0.00012 -0.00003 0.00030
Ag2 -0.00007 -0.00082 -0.00019
Ag3 -0.00012 0.00005 -0.00007
Ag4 -0.00096 0.00072 0.00174
Au1 -0.00117 0.00078 0.00042
Au2 0.19628 -0.13650 -0.09688
Au3 0.00000 0.00078 -0.00036
Au4 0.00014 0.00078 -0.00017
Pb1 -0.00052 0.00194 -0.00135
Pb2 0.00073 0.00015 0.00227
Pb3 0.00752 0.00534 0.01305
Pb4 -0.01024 -0.00009 0.00030
Pb5 -0.00929 0.00000 0.00126
Pb6 0.00766 0.00424 0.01616
Pb7 -0.00023 -0.00086 0.00159
Pb8 0.00139 0.00194 0.00085
Pb9 0.00036 0.00026 0.00187
Pb10 -0.00255 0.00053 0.00120
Pb11 -0.00009 0.00152 0.00148
Pb12 0.00065 0.00054 0.00085

Au2 moved by 0.00122 0.01495 0.00000
O1 0.00006 -0.00233 -0.00209
O2 -0.00044 0.00035 0.00015
O3 0.00206 -0.00102 0.00016
O4 -0.00099 -0.00004 -0.00235
O5 0.00020 -0.00087 -0.00011
O6 0.00184 0.00182 -0.00293
O7 -0.06097 0.09812 0.04955
O8 -0.05271 0.09315 0.04514
O9 0.00195 -0.00022 0.00161
O10 -0.00007 -0.00057 -0.00052
O11 0.00068 -0.00036 0.00292
O12 -0.00077 0.00024 -0.00017
O13 -0.00039 -0.00052 -0.00110
O14 -0.00010 0.00053 -0.00076
O15 0.00141 -0.00015 -0.00221
O16 0.00095 -0.00262 -0.00169
O17 0.00071 -0.00007 -0.00267
O18 -0.00029 0.00002 -0.00222
O19 -0.00038 -0.00124 -0.00214
O20 -0.00012 -0.00015 -0.00168
O21 -0.00016 0.00212 0.00076
O22 -0.00166 0.00066 -0.00017
O23 0.00055 -0.00049 0.00048
O24 0.00089 0.00079 -0.00089
K1 0.00015 0.00061 0.00105
K2 0.00006 -0.00037 0.00077
K3 -0.00222 0.00204 -0.00438
K4 0.00289 0.01625 -0.00380
K5 0.00020 -0.00046 0.00145
K6 -0.00024 -0.00021 0.00161
K7 -0.00016 0.00076 0.00044
K8 -0.00005 0.00003 0.00032
Ag1 0.00010 -0.00001 0.00026
Ag2 -0.00018 -0.00043 0.00140
Ag3 0.00000 -0.00027 -0.00002
Ag4 -0.00082 0.00060 0.00156
Au1 -0.00091 0.00058 0.00061
Au2 0.12137 -0.21624 -0.12133
Au3 -0.00032 0.00086 0.00044
Au4 0.00010 0.00075 -0.00011
Pb1 -0.00017 0.00182 -0.00109
Pb2 0.00076 -0.00002 0.00187
Pb3 0.00444 0.00882 0.01545
Pb4 -0.01136 -0.00623 0.00057
Pb5 -0.01054 -0.00654 0.00194
Pb6 0.00461 0.00738 0.01836
Pb7 -0.00020 -0.00103 0.00121
Pb8 0.00194 0.00183 0.00078
Pb9 0.00025 0.00013 0.00130
Pb10 -0.00248 0.00041 0.00087
Pb11 -0.00003 0.00141 0.00114
Pb12 0.00054 0.00038 0.00025

Au2 moved by -0.00122 -0.01495 0.00000
O1 -0.00048 -0.00184 0.00029
O2 -0.00123 0.00109 0.00164
O3 0.00175 -0.00083 0.00202
O4 -0.00033 0.00060 0.00124
O5 0.00036 -0.00021 0.00228
O6 -0.00116 0.00011 0.00172
O7 0.05763 -0.09666 -0.04797
O8 0.05773 -0.09209 -0.04791
O9 0.00005 -0.00068 0.00153
O10 -0.00173 -0.00101 -0.00132
O11 0.00023 -0.00070 -0.00066
O12 -0.00158 0.00013 -0.00375
O13 -0.00103 -0.00040 0.00014
O14 -0.00043 0.00061 0.00176
O15 0.00191 0.00044 0.00147
O16 0.00080 -0.00240 -0.00012
O17 -0.00224 -0.00129 0.00244
O18 -0.00018 0.00065 0.00022
O19 -0.00066 -0.00097 0.00037
O20 -0.00039 0.00021 0.00089
O21 -0.00029 0.00236 0.00223
O22 -0.00193 0.00083 0.00164
O23 0.00067 0.00018 0.00275
O24 0.00100 0.00143 0.00137
K1 0.00007 0.00082 -0.00088
K2 0.00008 -0.00008 -0.00112
K3 0.00243 -0.00382 0.00402
K4 -0.00294 -0.01751 0.00363
K5 0.00010 -0.00023 -0.00056
K6 -0.00019 0.00003 -0.00037
K7 -0.00025 0.00103 -0.00136
K8 0.00002 0.00022 -0.00150
Ag1 -0.00004 0.00011 -0.00015
Ag2 0.00012 0.00034 -0.00141
Ag3 0.00077 -0.00062 -0.00162
Ag4 0.00008 -0.00019 0.00036
Au1 0.00038 -0.00048 -0.00027
Au2 -0.12039 0.21738 0.12145
Au3 0.00009 0.00187 -0.00180
Au4 -0.00015 0.00061 0.00022
Pb1 0.00084 -0.00016 -0.00311
Pb2 0.00115 -0.00063 -0.00032
Pb3 -0.00464 -0.00869 -0.01633
Pb4 0.00932 0.00608 -0.00048
Pb5 0.00891 0.00493 0.00100
Pb6 -0.00501 -0.00829 -0.01332
Pb7 0.00018 -0.00155 -0.00090
Pb8 0.00296 -0.00017 -0.00098
Pb9 -0.00048 -0.00056 -0.00243
Pb10 -0.00200 -0.00030 -0.00136
Pb11 0.00033 0.00077 -0.00108
Pb12 -0.00021 -0.00049 -0.00363

Au2 moved by 0.00163 0.00111 0.01487
O1 -0.00008 -0.00224 -0.00140
O2 -0.00049 0.00062 0.00028
O3 0.00198 -0.00096 0.00071
O4 -0.00031 0.00333 0.00328
O5 0.00023 -0.00070 0.00059
O6 0.00062 0.00264 0.00137
O7 -0.03915 0.05682 0.06118
O8 -0.03548 0.05493 0.06185
O9 0.00038 -0.00268 0.00138
O10 -0.00101 -0.00216 -0.00120
O11 0.00012 -0.00006 0.00176
O12 -0.00130 0.00079 -0.00121
O13 -0.00028 -0.00073 -0.00130
O14 -0.00027 0.00055 0.00008
O15 0.00229 0.00230 0.00288
O16 0.00091 -0.00255 -0.00123
O17 -0.00058 0.00070 0.00166
O18 -0.00026 0.00019 -0.00152
O19 -0.00046 -0.00117 -0.00143
O20 -0.00020 -0.00005 -0.00095
O21 -0.00019 0.00219 0.00118
O22 -0.00174 0.00070 0.00034
O23 0.00057 -0.00032 0.00112
O24 0.00092 0.00096 -0.00025
K1 0.00020 0.00066 0.00047
K2 0.00001 -0.00028 0.00022
K3 -0.00136 0.00151 -0.00286
K4 0.00164 0.00330 -0.00352
K5 0.00025 -0.00043 0.00089
K6 -0.00028 -0.00019 0.00107
K7 -0.00018 0.00084 -0.00007
K8 -0.00003 0.00008 -0.00019
Ag1 0.00006 0.00002 0.00012
Ag2 -0.00047 -0.00235 0.00024
Ag3 0.00018 -0.00008 -0.00072
Ag4 -0.00057 0.00038 0.00122
Au1 -0.00052 0.00052 0.00012
Au2 0.08536 -0.12991 -0.17297
Au3 -0.00083 -0.00026 -0.00076
Au4 0.00003 0.00071 -0.00004
Pb1 0.00070 0.00096 -0.00150
Pb2 0.00087 -0.00017 0.00126
Pb3 0.00035 0.01100 0.01717
Pb4 -0.00724 -0.00506 0.00352
Pb5 -0.00543 -0.00579 0.00507
Pb6 0.00032 0.00999 0.02053
Pb7 -0.00008 -0.00114 0.00063
Pb8 0.00270 0.00102 0.00080
Pb9 0.00003 -0.00006 0.00023
Pb10 -0.00234 0.00021 0.00022
Pb11 0.00007 0.00123 0.00051
Pb12 0.00034 0.00016 -0.00084

Au2 moved by -0.00163 -0.00111 -0.01487
O1 -0.00033 -0.00193 -0.00040
O2 -0.00117 0.00084 0.00152
O3 0.00183 -0.00088 0.00146
O4 -0.00102 -0.00265 -0.00415
O5 0.00033 -0.00037 0.00157
O6 0.00011 -0.00068 -0.00257
O7 0.03750 -0.05578 -0.06233
O8 0.03918 -0.05378 -0.06222
O9 0.00163 0.00171 0.00178
O10 -0.00080 0.00062 -0.00064
O11 0.00078 -0.00100 0.00049
O12 -0.00105 -0.00043 -0.00271
O13 -0.00114 -0.00019 0.00032
O14 -0.00025 0.00059 0.00092
O15 0.00107 -0.00208 -0.00385
O16 0.00084 -0.00247 -0.00058
O17 -0.00101 -0.00209 -0.00189
O18 -0.00021 0.00049 -0.00049
O19 -0.00058 -0.00105 -0.00034
O20 -0.00032 0.00011 0.00016
O21 -0.00027 0.00230 0.00182
O22 -0.00186 0.00079 0.00113
O23 0.00066 0.00001 0.00211
O24 0.00097 0.00126 0.00074
K1 0.00002 0.00076 -0.00030
K2 0.00012 -0.00017 -0.00057
K3 0.00158 -0.00330 0.00251
K4 -0.00169 -0.00453 0.00336
K5 0.00005 -0.00027 -0.00001
K6 -0.00015 0.00001 0.00016
K7 -0.00022 0.00096 -0.00085
K8 0.00000 0.00017 -0.00099
Ag1 0.00000 0.00008 -0.00002
Ag2 0.00037 0.00214 -0.00015
Ag3 0.00059 -0.00082 -0.00092
Ag4 -0.00017 0.00004 0.00070
Au1 -0.00001 -0.00042 0.00021
Au2 -0.08478 0.13135 0.17340
Au3 0.00062 0.00308 -0.00069
Au4 -0.00008 0.00064 0.00016
Pb1 -0.00003 0.00070 -0.00270
Pb2 0.00104 -0.00047 0.00030
Pb3 -0.00054 -0.01068 -0.01799
Pb4 0.00508 0.00494 -0.00342
Pb5 0.00397 0.00415 -0.00212
Pb6 -0.00075 -0.01110 -0.01558
Pb7 0.00005 -0.00144 -0.00031
Pb8 0.00220 0.00063 -0.00100
Pb9 -0.00027 -0.00038 -0.00136
Pb10 -0.00213 -0.00010 -0.00071
Pb11 0.00023 0.00095 -0.00044
Pb12 -0.00001 -0.00027 -0.00253

Au3 moved by 0.01500 0.00003 -0.00002
O1 -0.00016 -0.00216 -0.00113
O2 -0.00076 0.00069 0.00063
O3 0.00194 -0.00094 0.00092
O4 -0.00071 0.00033 -0.00062
O5 0.00026 -0.00062 0.00087
O6 0.00036 0.00114 -0.00070
O7 0.00118 -0.00038 -0.00152
O8 0.00032 -0.00512 -0.00007
O9 0.00106 -0.00048 0.00095
O10 0.09597 0.07520 0.03479
O11 0.00047 -0.00027 0.00043
O12 0.00038 -0.00900 -0.00182
O13 -0.00133 -0.00831 -0.00086
O14 0.00021 0.00122 -0.00007
O15 0.09533 0.07098 0.03214
O16 0.00090 -0.00251 -0.00142
O17 0.00073 -0.01028 -0.00012
O18 -0.00023 0.00060 -0.00164
O19 -0.00047 -0.00112 -0.00117
O20 -0.00023 -0.00001 -0.00064
O21 -0.00031 0.00220 0.00142
O22 -0.00177 0.00073 0.00056
O23 0.00062 -0.00007 0.00149
O24 0.00093 0.00104 0.00002
K1 0.00012 0.00069 0.00023
K2 0.00006 -0.00024 -0.00003
K3 0.00086 -0.00028 0.00123
K4 -0.00127 -0.00044 0.00127
K5 0.00085 0.00033 0.00178
K6 -0.00142 0.00017 0.00190
K7 -0.00019 0.00087 -0.00030
K8 -0.00002 0.00011 -0.00043
Ag1 0.00004 0.00003 0.00009
Ag2 0.00005 0.00006 0.00003
Ag3 0.00045 -0.00087 -0.00173
Ag4 -0.00046 0.00029 0.00108
Au1 -0.00041 0.00018 0.00022
Au2 0.00020 0.00049 -0.00057
Au3 -0.19657 -0.15769 -0.05826
Au4 0.00009 0.00081 0.00005
Pb1 0.00031 0.00088 -0.00172
Pb2 0.00092 -0.00025 0.00100
Pb3 -0.00011 -0.00026 -0.00003
Pb4 0.00935 0.00497 -0.00092
Pb5 -0.00097 -0.00129 0.00137
Pb6 -0.01691 0.03366 -0.00721
Pb7 -0.00010 -0.00168 0.00005
Pb8 0.01251 0.00572 -0.00043
Pb9 -0.00016 -0.00045 -0.00014
Pb10 -0.00228 0.00013 -0.00004
Pb11 0.00013 0.00116 0.00037
Pb12 0.00024 0.00004 -0.00131

Au3 moved by -0.01500 -0.00003 0.00002
O1 -0.00026 -0.00201 -0.00067
O2 -0.00090 0.00077 0.00117
O3 0.00187 -0.00090 0.00125
O4 -0.00062 0.00030 -0.00046
O5 0.00030 -0.00046 0.00130
O6 0.00035 0.00084 -0.00051
O7 -0.00016 -0.00113 -0.00030
O8 0.00064 0.00891 0.00058
O9 0.00094 -0.00048 0.00218
O10 -0.09521 -0.07164 -0.03473
O11 0.00044 -0.00085 0.00177
O12 -0.00268 0.00930 -0.00203
O13 -0.00006 0.00735 -0.00013
O14 -0.00075 -0.00008 0.00107
O15 -0.09455 -0.07582 -0.03473
O16 0.00085 -0.00252 -0.00039
O17 -0.00236 0.00901 -0.00010
O18 -0.00024 0.00008 -0.00036
O19 -0.00057 -0.00110 -0.00060
O20 -0.00028 0.00007 -0.00015
O21 -0.00014 0.00229 0.00157
O22 -0.00183 0.00076 0.00091
O23 0.00060 -0.00024 0.00174
O24 0.00096 0.00118 0.00046
K1 0.00010 0.00073 -0.00007
K2 0.00008 -0.00021 -0.00033
K3 -0.00063 -0.00150 -0.00158
K4 0.00123 -0.00078 -0.00142
K5 -0.00056 -0.00103 -0.00089
K6 0.00099 -0.00035 -0.00068
K7 -0.00022 0.00092 -0.00062
K8 0.00000 0.00014 -0.00076
Ag1 0.00002 0.00007 0.00001
Ag2 -0.00009 -0.00013 -0.00010
Ag3 0.00034 0.00000 0.00008
Ag4 -0.00028 0.00012 0.00084
Au1 -0.00012 -0.00009 0.00012
Au2 0.00045 0.00088 0.00085
Au3 0.19638 0.16042 0.05688
Au4 -0.00015 0.00055 0.00007
Pb1 0.00036 0.00077 -0.00247
Pb2 0.00099 -0.00040 0.00056
Pb3 -0.00006 0.00031 -0.00102
Pb4 -0.01140 -0.00522 0.00117
Pb5 -0.00065 -0.00040 0.00155
Pb6 0.01648 -0.03451 0.01242
Pb7 0.00008 -0.00090 0.00027
Pb8 -0.00765 -0.00390 0.00007
Pb9 -0.00008 0.00002 -0.00099
Pb10 -0.00219 -0.00002 -0.00046
Pb11 0.00017 0.00103 -0.00031
Pb12 0.00008 -0.00016 -0.00206

Au3 moved by 0.00122 0.01495 0.00000
O1 -0.00019 -0.00213 -0.00100
O2 -0.00077 0.00074 0.00071
O3 0.00192 -0.00093 0.00102
O4 -0.00072 0.00041 -0.00046
O5 0.00027 -0.00058 0.00100
O6 0.00036 0.00125 -0.00055
O7 0.00070 -0.00013 -0.00129
O8 -0.00048 0.00005 0.00084
O9 0.00093 -0.00053 0.00072
O10 0.08410 0.13163 0.04536
O11 0.00057 -0.00007 0.00023
O12 -0.00159 -0.00162 0.00024
O13 -0.00140 -0.00196 -0.00006
O14 -0.00007 0.00117 0.00011
O15 0.07870 0.12512 0.04088
O16 0.00078 -0.00263 -0.00166
O17 -0.00149 -0.00260 0.00182
O18 -0.00015 0.00079 -0.00184
O19 -0.00046 -0.00111 -0.00110
O20 -0.00025 0.00000 -0.00050
O21 -0.00034 0.00226 0.00155
O22 -0.00178 0.00074 0.00066
O23 0.00065 0.00010 0.00168
O24 0.00094 0.00107 0.00015
K1 0.00011 0.00070 0.00013
K2 0.00007 -0.00023 -0.00013
K3 0.00140 -0.00071 0.00200
K4 -0.00171 0.00176 0.00598
K5 0.00138 -0.00014 0.00255
K6 -0.00187 0.00236 0.00651
K7 -0.00020 0.00088 -0.00041
K8 -0.00002 0.00011 -0.00054
Ag1 0.00003 0.00004 0.00007
Ag2 0.00006 0.00012 0.00007
Ag3 0.00077 -0.00088 -0.00315
Ag4 -0.00042 0.00026 0.00102
Au1 -0.00034 0.00012 0.00020
Au2 0.00089 0.00010 -0.00156
Au3 -0.17425 -0.32470 -0.07777
Au4 0.00011 0.00088 0.00018
Pb1 0.00031 0.00086 -0.00172
Pb2 0.00094 -0.00028 0.00088
Pb3 -0.00028 -0.00060 -0.00026
Pb4 0.01163 0.00360 -0.00877
Pb5 -0.00091 -0.00143 0.00127
Pb6 -0.00962 0.06327 -0.00481
Pb7 -0.00008 -0.00189 0.00006
Pb8 0.01401 0.00423 -0.00877
Pb9 -0.00032 -0.00073 -0.00027
Pb10 -0.00226 0.00010 -0.00015
Pb11 0.00015 0.00115 0.00039
Pb12 0.00020 -0.00001 -0.00153

Au3 moved by -0.00122 -0.01495 0.00000
O1 -0.00023 -0.00204 -0.00080
O2 -0.00089 0.00072 0.00109
O3 0.00189 -0.00091 0.00115
O4 -0.00062 0.00022 -0.00062
O5 0.00029 -0.00049 0.00117
O6 0.00035 0.00073 -0.00067
O7 0.00030 -0.00137 -0.00054
O8 0.00144 0.00360 -0.00024
O9 0.00106 -0.00044 0.00241
O10 -0.07814 -0.12534 -0.04361
O11 0.00035 -0.00106 0.00196
O12 -0.00081 0.00214 -0.00402
O13 -0.00001 0.00116 -0.00103
O14 -0.00045 -0.00003 0.00089
O15 -0.08311 -0.13272 -0.04511
O16 0.00097 -0.00239 -0.00014
O17 -0.00003 0.00109 -0.00213
O18 -0.00032 -0.00011 -0.00015
O19 -0.00058 -0.00111 -0.00067
O20 -0.00026 0.00005 -0.00029
O21 -0.00012 0.00223 0.00144
O22 -0.00181 0.00076 0.00081
O23 0.00057 -0.00041 0.00156
O24 0.00095 0.00115 0.00034
K1 0.00011 0.00072 0.00003
K2 0.00007 -0.00022 -0.00022
K3 -0.00117 -0.00108 -0.00234
K4 0.00164 -0.00293 -0.00600
K5 -0.00109 -0.00056 -0.00167
K6 0.00147 -0.00260 -0.00541
K7 -0.00021 0.00091 -0.00052
K8 0.00000 0.00014 -0.00065
Ag1 0.00003 0.00006 0.00004
Ag2 -0.00010 -0.00019 -0.00014
Ag3 0.00003 0.00002 0.00140
Ag4 -0.00032 0.00016 0.00090
Au1 -0.00019 -0.00002 0.00014
Au2 -0.00025 0.00124 0.00195
Au3 0.17404 0.32741 0.07632
Au4 -0.00016 0.00048 -0.00006
Pb1 0.00036 0.00080 -0.00247
Pb2 0.00097 -0.00036 0.00068
Pb3 0.00011 0.00064 -0.00080
Pb4 -0.01368 -0.00378 0.00893
Pb5 -0.00071 -0.00025 0.00165
Pb6 0.00919 -0.06409 0.01002
Pb7 0.00006 -0.00069 0.00026
Pb8 -0.00914 -0.00248 0.00851
Pb9 0.00008 0.00030 -0.00086
Pb10 -0.00222 0.00002 -0.00034
Pb11 0.00016 0.00103 -0.00033
Pb12 0.00013 -0.00011 -0.00184

Au3 moved by 0.00163 0.00111 0.01487
O1 -0.00027 -0.00201 -0.00061
O2 -0.00086 0.00080 0.00116
O3 0.00186 -0.00090 0.00131
O4 -0.00058 0.00054 -0.00014
O5 0.00030 -0.00045 0.00137
O6 0.00033 0.00109 -0.00029
O7 -0.00019 -0.00009 0.00050
O8 0.00072 -0.00294 0.00007
O9 0.00090 -0.00067 0.00167
O10 0.04521 0.05097 0.04426
O11 0.00042 -0.00043 0.00095
O12 -0.00242 -0.00463 -0.00135
O13 -0.00041 -0.00624 -0.00141
O14 -0.00142 0.00123 0.00247
O15 0.04429 0.04800 0.04449
O16 0.00086 -0.00248 -0.00086
O17 -0.00200 -0.00556 0.00049
O18 -0.00025 0.00052 -0.00104
O19 -0.00053 -0.00109 -0.00062
O20 -0.00029 0.00007 -0.00007
O21 -0.00019 0.00229 0.00175
O22 -0.00183 0.00077 0.00097
O23 0.00054 -0.00008 0.00201
O24 0.00096 0.00119 0.00053
K1 0.00010 0.00074 -0.00014
K2 0.00008 -0.00021 -0.00040
K3 0.00095 -0.00070 0.00086
K4 -0.00119 0.00365 0.00625
K5 0.00091 -0.00022 0.00153
K6 -0.00141 0.00397 0.00692
K7 -0.00022 0.00093 -0.00069
K8 0.00000 0.00015 -0.00083
Ag1 0.00001 0.00007 0.00000
Ag2 0.00002 0.00015 -0.00048
Ag3 0.00023 0.00134 -0.00140
Ag4 -0.00026 0.00013 0.00079
Au1 -0.00009 -0.00010 0.00008
Au2 0.00005 0.00174 -0.00011
Au3 -0.09017 -0.11099 -0.10214
Au4 -0.00001 0.00082 -0.00015
Pb1 0.00042 0.00079 -0.00230
Pb2 0.00100 -0.00041 0.00050
Pb3 -0.00038 -0.00023 -0.00090
Pb4 0.00698 0.00068 -0.00122
Pb5 -0.00066 -0.00106 0.00121
Pb6 -0.00985 0.01826 -0.00027
Pb7 0.00030 -0.00128 -0.00019
Pb8 0.01041 0.00147 -0.00055
Pb9 -0.00050 -0.00043 -0.00113
Pb10 -0.00218 -0.00003 -0.00052
Pb11 0.00022 0.00102 -0.00019
Pb12 0.00007 -0.00017 -0.00217

Au3 moved by -0.00163 -0.00111 -0.01487
O1 -0.00014 -0.00216 -0.00119
O2 -0.00080 0.00065 0.00064
O3 0.00195 -0.00095 0.00087
O4 -0.00075 0.00009 -0.00094
O5 0.00026 -0.00063 0.00080
O6 0.00038 0.00089 -0.00093
O7 0.00118 -0.00142 -0.00231
O8 0.00027 0.00674 0.00047
O9 0.00109 -0.00030 0.00147
O10 -0.04550 -0.05056 -0.04652
O11 0.00049 -0.00071 0.00126
O12 0.00009 0.00507 -0.00250
O13 -0.00104 0.00525 0.00038
O14 0.00091 -0.00008 -0.00149
O15 -0.04236 -0.04959 -0.04479
O16 0.00089 -0.00254 -0.00095
O17 0.00040 0.00413 -0.00074
O18 -0.00022 0.00016 -0.00097
O19 -0.00051 -0.00112 -0.00115
O20 -0.00022 -0.00001 -0.00072
O21 -0.00026 0.00220 0.00125
O22 -0.00176 0.00072 0.00051
O23 0.00068 -0.00022 0.00123
O24 0.00093 0.00103 -0.00004
K1 0.00012 0.00069 0.00030
K2 0.00006 -0.00024 0.00004
K3 -0.00073 -0.00109 -0.00121
K4 0.00111 -0.00469 -0.00618
K5 -0.00061 -0.00048 -0.00064
K6 0.00102 -0.00434 -0.00592
K7 -0.00019 0.00087 -0.00024
K8 -0.00002 0.00010 -0.00036
Ag1 0.00005 0.00003 0.00010
Ag2 -0.00006 -0.00022 0.00040
Ag3 0.00056 -0.00218 -0.00036
Ag4 -0.00048 0.00029 0.00113
Au1 -0.00044 0.00019 0.00025
Au2 0.00060 -0.00041 0.00047
Au3 0.08984 0.11360 0.10081
Au4 -0.00004 0.00054 0.00027
Pb1 0.00025 0.00087 -0.00189
Pb2 0.00091 -0.00023 0.00106
Pb3 0.00021 0.00029 -0.00015
Pb4 -0.00898 -0.00083 0.00128
Pb5 -0.00096 -0.00061 0.00172
Pb6 0.00942 -0.01911 0.00549
Pb7 -0.00032 -0.00130 0.00050
Pb8 -0.00557 0.00026 0.00041
Pb9 0.00025 -0.00001 0.00000
Pb10 -0.00230 0.00014 0.00002
Pb11 0.00009 0.00116 0.00025
Pb12 0.00026 0.00006 -0.00121

Au4 moved by 0.01500 0.00003 -0.00002
O1 -0.00013 -0.00213 -0.00120
O2 -0.00077 0.00065 0.00064
O3 0.00187 -0.00092 0.00098
O4 -0.00063 0.00029 -0.00074
O5 0.00026 -0.00046 0.00093
O6 0.00033 0.00090 -0.00085
O7 0.00056 -0.00083 -0.00117
O8 0.00056 0.00184 -0.00005
O9 0.00103 -0.00051 0.00137
O10 -0.00097 -0.00081 -0.00100
O11 0.00044 -0.00065 0.00086
O12 -0.00119 0.00029 -0.00208
O13 -0.00022 0.00019 -0.00104
O14 -0.00093 -0.00735 0.00017
O15 0.00171 0.00014 -0.00092
O16 0.09847 0.07517 0.03542
O17 -0.00077 -0.00045 -0.00079
O18 0.00149 -0.00916 -0.00094
O19 -0.00114 -0.00904 -0.00125
O20 0.00022 0.00067 -0.00094
O21 0.09487 0.07481 0.03602
O22 -0.00174 0.00077 0.00014
O23 0.00227 -0.00952 0.00167
O24 0.00095 0.00136 -0.00045
K1 0.00012 0.00069 0.00025
K2 0.00006 -0.00024 0.00000
K3 0.00012 -0.00092 -0.00001
K4 -0.00003 -0.00063 0.00010
K5 0.00092 0.00033 0.00181
K6 -0.00143 0.00023 0.00204
K7 0.00054 0.00155 0.00091
K8 -0.00121 0.00042 0.00078
Ag1 0.00010 0.00014 0.00011
Ag2 -0.00001 -0.00006 0.00002
Ag3 0.00038 -0.00091 -0.00174
Ag4 -0.00038 -0.00027 0.00009
Au1 -0.00043 0.00020 0.00022
Au2 0.00016 0.00083 0.00021
Au3 0.00000 0.00148 -0.00068
Au4 -0.19869 -0.16101 -0.06034
Pb1 0.00030 0.00091 -0.00185
Pb2 0.00093 -0.00025 0.00116
Pb3 0.00000 0.00015 -0.00010
Pb4 -0.00103 0.00003 0.00043
Pb5 -0.00085 -0.00075 0.00171
Pb6 -0.00027 -0.00066 0.00307
Pb7 0.01031 0.00340 -0.00017
Pb8 0.00236 0.00044 -0.00018
Pb9 -0.01668 0.03425 -0.01068
Pb10 -0.00232 -0.00032 -0.00028
Pb11 0.01037 0.00602 -0.00051
Pb12 0.00012 -0.00030 -0.00120

Au4 moved by -0.01500 -0.00003 0.00002
O1 -0.00029 -0.00204 -0.00060
O2 -0.00088 0.00081 0.00116
O3 0.00195 -0.00093 0.00119
O4 -0.00070 0.00034 -0.00035
O5 0.00029 -0.00062 0.00124
O6 0.00037 0.00108 -0.00037
O7 0.00046 -0.00068 -0.00066
O8 0.00041 0.00193 0.00054
O9 0.00096 -0.00046 0.00176
O10 -0.00082 -0.00073 -0.00083
O11 0.00048 -0.00048 0.00134
O12 -0.00117 0.00015 -0.00179
O13 -0.00119 -0.00111 0.00008
O14 0.00038 0.00852 0.00085
O15 0.00165 0.00012 0.00016
O16 -0.09420 -0.07506 -0.03533
O17 -0.00079 -0.00095 0.00058
O18 -0.00190 0.00971 -0.00105
O19 0.00012 0.00680 -0.00053
O20 -0.00075 -0.00062 0.00015
O21 -0.09785 -0.07544 -0.03492
O22 -0.00186 0.00072 0.00133
O23 -0.00111 0.00933 0.00155
O24 0.00094 0.00086 0.00094
K1 0.00010 0.00074 -0.00009
K2 0.00008 -0.00021 -0.00035
K3 0.00010 -0.00087 -0.00034
K4 -0.00001 -0.00060 -0.00025
K5 -0.00061 -0.00102 -0.00092
K6 0.00099 -0.00040 -0.00079
K7 -0.00096 0.00024 -0.00183
K8 0.00120 -0.00017 -0.00198
Ag1 -0.00004 -0.00004 0.00000
Ag2 -0.00003 -0.00001 -0.00009
Ag3 0.00039 -0.00001 0.00010
Ag4 -0.00035 0.00070 0.00182
Au1 -0.00010 -0.00010 0.00011
Au2 0.00049 0.00055 0.00008
Au3 -0.00024 0.00123 -0.00066
Au4 0.19863 0.16237 0.06046
Pb1 0.00037 0.00074 -0.00234
Pb2 0.00098 -0.00040 0.00039
Pb3 -0.00017 -0.00010 -0.00095
Pb4 -0.00101 -0.00012 -0.00032
Pb5 -0.00077 -0.00092 0.00122
Pb6 -0.00017 -0.00019 0.00213
Pb7 -0.01030 -0.00615 0.00063
Pb8 0.00254 0.00121 -0.00004
Pb9 0.01644 -0.03468 0.00954
Pb10 -0.00215 0.00044 -0.00021
Pb11 -0.01010 -0.00368 0.00042
Pb12 0.00021 0.00018 -0.00218

Au4 moved by 0.00122 0.01495 0.00000
O1 -0.00014 -0.00209 -0.00114
O2 -0.00080 0.00067 0.00075
O3 0.00185 -0.00080 0.00114
O4 -0.00064 0.00030 -0.00065
O5 0.00030 -0.00027 0.00111
O6 0.00034 0.00093 -0.00074
O7 0.00054 -0.00081 -0.00106
O8 0.00056 0.00187 0.00000
O9 0.00102 -0.00050 0.00146
O10 -0.00100 -0.00074 -0.00088
O11 0.00045 -0.00062 0.00096
O12 -0.00115 0.00047 -0.00191
O13 -0.00050 0.00020 -0.00094
O14 -0.00091 -0.00135 0.00122
O15 0.00160 0.00002 -0.00119
O16 0.08762 0.13324 0.04626
O17 -0.00070 -0.00024 -0.00103
O18 -0.00070 -0.00135 0.00129
O19 -0.00117 -0.00292 -0.00024
O20 -0.00004 0.00070 -0.00083
O21 0.07855 0.12998 0.04515
O22 -0.00186 0.00065 -0.00011
O23 0.00016 -0.00193 0.00381
O24 0.00102 0.00156 -0.00069
K1 0.00011 0.00070 0.00016
K2 0.00006 -0.00024 -0.00009
K3 0.00012 -0.00091 -0.00009
K4 -0.00003 -0.00062 0.00001
K5 0.00144 -0.00008 0.00261
K6 -0.00190 0.00242 0.00652
K7 0.00108 0.00113 0.00167
K8 -0.00167 0.00258 0.00517
Ag1 0.00012 0.00021 0.00012
Ag2 -0.00002 -0.00005 0.00000
Ag3 0.00075 -0.00095 -0.00307
Ag4 -0.00003 -0.00036 -0.00119
Au1 -0.00037 0.00015 0.00020
Au2 0.00021 0.00078 0.00019
Au3 0.00002 0.00156 -0.00056
Au4 -0.17698 -0.33203 -0.07989
Pb1 0.00031 0.00089 -0.00195
Pb2 0.00094 -0.00027 0.00120
Pb3 -0.00003 0.00010 -0.00028
Pb4 -0.00103 0.00002 0.00048
Pb5 -0.00083 -0.00078 0.00161
Pb6 -0.00042 -0.00096 0.00300
Pb7 0.01155 0.00190 -0.00859
Pb8 0.00236 0.00019 -0.00018
Pb9 -0.00953 0.06455 -0.00839
Pb10 -0.00231 -0.00058 -0.00030
Pb11 0.01169 0.00434 -0.00881
Pb12 -0.00003 -0.00062 -0.00129

Au4 moved by -0.00122 -0.01495 0.00000
O1 -0.00028 -0.00208 -0.00066
O2 -0.00086 0.00079 0.00105
O3 0.00196 -0.00105 0.00104
O4 -0.00069 0.00033 -0.00044
O5 0.00026 -0.00080 0.00106
O6 0.00037 0.00105 -0.00047
O7 0.00048 -0.00070 -0.00076
O8 0.00041 0.00190 0.00049
O9 0.00098 -0.00047 0.00168
O10 -0.00079 -0.00079 -0.00095
O11 0.00047 -0.00051 0.00124
O12 -0.00121 -0.00004 -0.00196
O13 -0.00093 -0.00111 -0.00002
O14 0.00038 0.00237 -0.00011
O15 0.00176 0.00024 0.00043
O16 -0.07800 -0.13024 -0.04442
O17 -0.00086 -0.00116 0.00081
O18 0.00020 0.00212 -0.00320
O19 0.00014 0.00083 -0.00165
O20 -0.00047 -0.00065 0.00003
O21 -0.08687 -0.13350 -0.04580
O22 -0.00174 0.00084 0.00159
O23 0.00109 0.00153 -0.00067
O24 0.00087 0.00065 0.00118
K1 0.00010 0.00073 0.00000
K2 0.00007 -0.00021 -0.00026
K3 0.00010 -0.00088 -0.00026
K4 -0.00001 -0.00060 -0.00017
K5 -0.00113 -0.00061 -0.00171
K6 0.00144 -0.00255 -0.00516
K7 -0.00150 0.00066 -0.00260
K8 0.00168 -0.00238 -0.00648
Ag1 -0.00006 -0.00011 -0.00002
Ag2 -0.00003 -0.00002 -0.00007
Ag3 0.00000 0.00003 0.00153
Ag4 -0.00069 0.00080 0.00301
Au1 -0.00015 -0.00005 0.00013
Au2 0.00044 0.00060 0.00009
Au3 -0.00026 0.00116 -0.00078
Au4 0.17692 0.33338 0.08000
Pb1 0.00036 0.00077 -0.00224
Pb2 0.00097 -0.00038 0.00035
Pb3 -0.00014 -0.00005 -0.00077
Pb4 -0.00102 -0.00011 -0.00037
Pb5 -0.00079 -0.00089 0.00132
Pb6 -0.00002 0.00010 0.00221
Pb7 -0.01155 -0.00456 0.00895
Pb8 0.00254 0.00146 -0.00004
Pb9 0.00929 -0.06498 0.00726
Pb10 -0.00217 0.00069 -0.00019
Pb11 -0.01140 -0.00208 0.00883
Pb12 0.00036 0.00051 -0.00208

Au4 moved by 0.00163 0.00111 0.01487
O1 -0.00026 -0.00200 -0.00059
O2 -0.00090 0.00082 0.00124
O3 0.00193 -0.00085 0.00144
O4 -0.00071 0.00035 -0.00027
O5 0.00021 -0.00044 0.00152
O6 0.00038 0.00109 -0.00028
O7 0.00044 -0.00067 -0.00057
O8 0.00044 0.00195 0.00054
O9 0.00095 -0.00046 0.00183
O10 -0.00086 -0.00071 -0.00062
O11 0.00048 -0.00046 0.00143
O12 -0.00125 0.00031 -0.00149
O13 -0.00190 0.00023 0.00161
O14 0.00013 -0.00543 -0.00029
O15 0.00166 0.00017 -0.00031
O16 0.04750 0.05000 0.04467
O17 -0.00079 -0.00050 -0.00012
O18 -0.00146 -0.00462 -0.00057
O19 -0.00019 -0.00704 -0.00175
O20 -0.00139 0.00071 0.00163
O21 0.04484 0.05271 0.04745
O22 -0.00185 0.00076 0.00085
O23 -0.00063 -0.00510 0.00200
O24 0.00094 0.00132 0.00022
K1 0.00010 0.00075 -0.00017
K2 0.00008 -0.00020 -0.00043
K3 0.00010 -0.00086 -0.00043
K4 -0.00001 -0.00059 -0.00033
K5 0.00096 -0.00021 0.00155
K6 -0.00137 0.00378 0.00660
K7 0.00064 0.00100 0.00068
K8 -0.00114 0.00385 0.00524
Ag1 0.00005 0.00019 -0.00023
Ag2 -0.00004 -0.00001 -0.00011
Ag3 0.00022 0.00128 -0.00136
Ag4 -0.00048 0.00205 0.00018
Au1 -0.00005 -0.00013 0.00008
Au2 0.00053 0.00053 0.00004
Au3 -0.00011 0.00151 -0.00088
Au4 -0.09326 -0.11503 -0.10248
Pb1 0.00039 0.00073 -0.00242
Pb2 0.00103 -0.00042 0.00050
Pb3 -0.00019 -0.00012 -0.00110
Pb4 -0.00096 -0.00014 -0.00021
Pb5 -0.00076 -0.00094 0.00114
Pb6 -0.00063 -0.00069 0.00194
Pb7 0.00818 -0.00047 -0.00041
Pb8 0.00277 0.00081 -0.00049
Pb9 -0.00979 0.01953 -0.00300
Pb10 -0.00193 0.00000 -0.00063
Pb11 0.00822 0.00201 -0.00048
Pb12 -0.00023 -0.00037 -0.00236

Au4 moved by -0.00163 -0.00111 -0.01487
O1 -0.00015 -0.00217 -0.00121
O2 -0.00076 0.00064 0.00055
O3 0.00188 -0.00100 0.00074
O4 -0.00062 0.00028 -0.00081
O5 0.00034 -0.00063 0.00065
O6 0.00033 0.00088 -0.00094
O7 0.00058 -0.00085 -0.00126
O8 0.00053 0.00182 -0.00005
O9 0.00104 -0.00051 0.00130
O10 -0.00093 -0.00083 -0.00120
O11 0.00043 -0.00067 0.00077
O12 -0.00111 0.00012 -0.00238
O13 0.00046 -0.00115 -0.00255
O14 -0.00063 0.00663 0.00133
O15 0.00169 0.00009 -0.00045
O16 -0.04428 -0.05311 -0.04695
O17 -0.00077 -0.00091 -0.00009
O18 0.00103 0.00532 -0.00141
O19 -0.00088 0.00477 -0.00005
O20 0.00090 -0.00066 -0.00244
O21 -0.04677 -0.05013 -0.04399
O22 -0.00174 0.00073 0.00061
O23 0.00181 0.00476 0.00121
O24 0.00095 0.00090 0.00026
K1 0.00012 0.00068 0.00034
K2 0.00006 -0.00025 0.00008
K3 0.00012 -0.00093 0.00008
K4 -0.00003 -0.00064 0.00018
K5 -0.00066 -0.00049 -0.00067
K6 0.00090 -0.00379 -0.00515
K7 -0.00105 0.00080 -0.00160
K8 0.00116 -0.00378 -0.00664
Ag1 0.00001 -0.00009 0.00034
Ag2 -0.00001 -0.00006 0.00004
Ag3 0.00054 -0.00223 -0.00017
Ag4 -0.00024 -0.00159 0.00164
Au1 -0.00048 0.00023 0.00026
Au2 0.00012 0.00085 0.00024
Au3 -0.00013 0.00121 -0.00046
Au4 0.09321 0.11639 0.10260
Pb1 0.00029 0.00093 -0.00177
Pb2 0.00088 -0.00022 0.00106
Pb3 0.00002 0.00017 0.00004
Pb4 -0.00109 0.00004 0.00033
Pb5 -0.00086 -0.00073 0.00179
Pb6 0.00019 -0.00016 0.00326
Pb7 -0.00815 -0.00218 0.00067
Pb8 0.00213 0.00085 0.00028
Pb9 0.00955 -0.01996 0.00186
Pb10 -0.00254 0.00010 0.00014
Pb11 -0.00796 0.00023 0.00059
Pb12 0.00056 0.00025 -0.00102

Pb1 moved by 0.01500 0.00003 -0.00002
O1 -0.00196 0.00175 0.00244
O2 -0.01458 0.00620 -0.00154
O3 0.00188 -0.00062 0.00134
O4 -0.00149 -0.00543 -0.00236
O5 0.00003 -0.00047 0.00121
O6 0.01681 -0.01157 0.00018
O7 -0.00046 0.00268 0.00149
O8 0.00017 0.00226 0.00066
O9 -0.00152 -0.00052 -0.01188
O10 -0.00096 -0.00065 -0.00065
O11 0.01236 0.00036 0.00835
O12 -0.00121 0.00037 -0.00165
O13 -0.00075 -0.00043 -0.00010
O14 -0.00030 0.00062 0.00089
O15 0.00164 0.00018 -0.00016
O16 0.00085 -0.00247 -0.00067
O17 -0.00076 -0.00056 0.00028
O18 -0.00021 0.00045 -0.00064
O19 -0.00056 -0.00107 -0.00049
O20 -0.00032 0.00006 0.00000
O21 -0.00025 0.00228 0.00173
O22 -0.00210 0.00067 0.00069
O23 0.00063 -0.00004 0.00198
O24 0.00100 0.00120 0.00075
K1 -0.00218 0.00293 -0.00084
K2 0.00177 -0.00059 0.00063
K3 -0.00234 -0.00161 -0.00209
K4 0.00186 -0.00114 0.00046
K5 0.00013 -0.00031 0.00016
K6 -0.00021 -0.00006 0.00033
K7 -0.00021 0.00095 -0.00075
K8 -0.00001 0.00017 -0.00089
Ag1 -0.00006 0.00000 0.00012
Ag2 0.01087 0.00698 0.00431
Ag3 0.00052 -0.00056 -0.00102
Ag4 -0.00023 0.00007 0.00077
Au1 0.00791 -0.01038 -0.00502
Au2 0.00118 0.00011 0.00046
Au3 -0.00015 0.00134 -0.00058
Au4 -0.00006 0.00066 0.00011
Pb1 -0.08297 0.01338 -0.00193
Pb2 0.00169 -0.00063 -0.00039
Pb3 0.06979 -0.01132 0.00945
Pb4 -0.00096 -0.00010 -0.00030
Pb5 -0.01384 0.00517 -0.00197
Pb6 -0.00038 -0.00054 0.00203
Pb7 0.00005 -0.00139 -0.00019
Pb8 0.00251 0.00072 -0.00044
Pb9 -0.00024 -0.00034 -0.00115
Pb10 -0.00212 -0.00001 -0.00066
Pb11 0.00021 0.00099 -0.00031
Pb12 -0.00047 0.00025 -0.00216

Pb1 moved by -0.01500 -0.00003 0.00002
O1 0.00161 -0.00593 -0.00420
O2 0.01221 -0.00511 0.00372
O3 0.00194 -0.00123 0.00084
O4 0.00011 0.00611 0.00134
O5 0.00052 -0.00061 0.00097
O6 -0.01567 0.01255 -0.00150
O7 0.00147 -0.00419 -0.00334
O8 0.00079 0.00150 -0.00019
O9 0.00523 -0.00025 0.01384
O10 -0.00083 -0.00089 -0.00118
O11 -0.01197 -0.00217 -0.00691
O12 -0.00116 0.00005 -0.00223
O13 -0.00067 -0.00050 -0.00088
O14 -0.00022 0.00053 0.00010
O15 0.00172 0.00008 -0.00060
O16 0.00090 -0.00255 -0.00114
O17 -0.00080 -0.00085 -0.00051
O18 -0.00026 0.00022 -0.00138
O19 -0.00048 -0.00115 -0.00128
O20 -0.00019 -0.00001 -0.00080
O21 -0.00020 0.00221 0.00126
O22 -0.00151 0.00082 0.00077
O23 0.00059 -0.00027 0.00124
O24 0.00089 0.00102 -0.00027
K1 0.00245 -0.00149 0.00094
K2 -0.00165 0.00013 -0.00099
K3 0.00252 -0.00018 0.00179
K4 -0.00188 -0.00010 -0.00065
K5 0.00016 -0.00039 0.00074
K6 -0.00023 -0.00012 0.00091
K7 -0.00020 0.00085 -0.00017
K8 -0.00001 0.00008 -0.00029
Ag1 0.00012 0.00010 -0.00001
Ag2 -0.01081 -0.00687 -0.00449
Ag3 0.00025 -0.00033 -0.00062
Ag4 -0.00051 0.00035 0.00116
Au1 -0.00851 0.01059 0.00559
Au2 -0.00054 0.00127 -0.00017
Au3 -0.00009 0.00138 -0.00076
Au4 0.00001 0.00070 0.00000
Pb1 0.08260 -0.00925 -0.00020
Pb2 0.00024 -0.00002 0.00192
Pb3 -0.06991 0.01026 -0.01115
Pb4 -0.00109 0.00002 0.00043
Pb5 0.01223 -0.00668 0.00500
Pb6 -0.00005 -0.00031 0.00319
Pb7 -0.00007 -0.00118 0.00051
Pb8 0.00239 0.00094 0.00024
Pb9 0.00001 -0.00009 0.00004
Pb10 -0.00236 0.00013 0.00017
Pb11 0.00009 0.00120 0.00038
Pb12 0.00080 -0.00034 -0.00119

Pb1 moved by 0.00122 0.01495 0.00000
O1 -0.00299 -0.00214 -0.00168
O2 0.00815 0.01851 0.00304
O3 0.00228 -0.00145 0.00240
O4 0.00077 -0.01233 0.00075
O5 -0.00011 -0.00228 0.00199
O6 -0.00714 0.05372 -0.00744
O7 0.00061 -0.00197 -0.00379
O8 0.00070 0.00128 -0.00040
O9 -0.01199 0.01528 0.00527
O10 -0.00090 -0.00089 -0.00130
O11 0.00519 0.02072 0.02179
O12 -0.00127 -0.00008 -0.00269
O13 -0.00063 -0.00057 -0.00128
O14 -0.00019 0.00050 -0.00028
O15 0.00183 0.00010 -0.00084
O16 0.00092 -0.00258 -0.00136
O17 -0.00090 -0.00106 -0.00093
O18 -0.00028 0.00012 -0.00172
O19 -0.00043 -0.00116 -0.00165
O20 -0.00022 -0.00023 -0.00096
O21 -0.00018 0.00217 0.00101
O22 -0.00144 0.00051 -0.00039
O23 0.00057 -0.00037 0.00086
O24 0.00084 -0.00016 -0.00102
K1 0.00175 0.01033 -0.00617
K2 -0.00106 0.00292 -0.00308
K3 -0.00055 -0.00309 -0.00007
K4 0.00029 -0.00142 -0.00015
K5 0.00018 -0.00044 0.00102
K6 -0.00023 -0.00015 0.00119
K7 -0.00018 0.00081 0.00019
K8 -0.00002 0.00004 0.00005
Ag1 -0.00024 -0.00051 0.00009
Ag2 0.00319 0.00529 -0.00120
Ag3 0.00011 -0.00022 -0.00043
Ag4 -0.00064 0.00041 0.00131
Au1 -0.00025 -0.00631 -0.00503
Au2 -0.00071 0.00171 0.00034
Au3 -0.00007 0.00138 -0.00071
Au4 0.00005 0.00072 -0.00005
Pb1 0.00464 -0.13441 -0.03703
Pb2 0.00072 0.00114 0.00324
Pb3 -0.00435 -0.00349 0.01194
Pb4 -0.00102 0.00041 0.00090
Pb5 0.00416 0.03540 0.01857
Pb6 0.00003 -0.00015 0.00380
Pb7 -0.00012 -0.00108 0.00085
Pb8 0.00233 0.00108 0.00059
Pb9 0.00011 0.00001 0.00061
Pb10 -0.00236 0.00051 -0.00034
Pb11 0.00004 0.00127 0.00071
Pb12 0.00102 0.00218 -0.00054

Pb1 moved by -0.00122 -0.01495 0.00000
O1 0.00254 -0.00198 -0.00013
O2 -0.01022 -0.01717 -0.00111
O3 0.00152 -0.00040 -0.00025
O4 -0.00198 0.01289 -0.00176
O5 0.00067 0.00124 0.00017
O6 0.00998 -0.05674 0.00619
O7 0.00033 0.00042 0.00196
O8 0.00027 0.00250 0.00089
O9 0.01385 -0.01607 -0.00203
O10 -0.00089 -0.00064 -0.00053
O11 -0.00493 -0.02264 -0.02083
O12 -0.00109 0.00052 -0.00118
O13 -0.00079 -0.00035 0.00032
O14 -0.00033 0.00065 0.00128
O15 0.00153 0.00015 0.00008
O16 0.00083 -0.00244 -0.00044
O17 -0.00066 -0.00034 0.00072
O18 -0.00020 0.00056 -0.00027
O19 -0.00061 -0.00105 -0.00011
O20 -0.00029 0.00029 0.00017
O21 -0.00028 0.00232 0.00199
O22 -0.00218 0.00098 0.00187
O23 0.00066 0.00006 0.00238
O24 0.00106 0.00240 0.00153
K1 -0.00155 -0.00894 0.00650
K2 0.00120 -0.00338 0.00277
K3 0.00076 0.00131 -0.00023
K4 -0.00032 0.00020 0.00000
K5 0.00012 -0.00026 -0.00013
K6 -0.00020 -0.00002 0.00004
K7 -0.00023 0.00099 -0.00112
K8 0.00000 0.00021 -0.00124
Ag1 0.00031 0.00061 0.00001
Ag2 -0.00323 -0.00544 0.00109
Ag3 0.00066 -0.00068 -0.00122
Ag4 -0.00010 0.00000 0.00061
Au1 -0.00032 0.00639 0.00528
Au2 0.00137 -0.00035 -0.00005
Au3 -0.00017 0.00133 -0.00063
Au4 -0.00011 0.00063 0.00017
Pb1 -0.00488 0.14204 0.03416
Pb2 0.00118 -0.00184 -0.00173
Pb3 0.00416 0.00384 -0.01307
Pb4 -0.00103 -0.00050 -0.00079
Pb5 -0.00574 -0.03743 -0.01604
Pb6 -0.00047 -0.00071 0.00139
Pb7 0.00010 -0.00150 -0.00054
Pb8 0.00258 0.00057 -0.00080
Pb9 -0.00035 -0.00044 -0.00175
Pb10 -0.00211 -0.00040 -0.00015
Pb11 0.00027 0.00091 -0.00065
Pb12 -0.00069 -0.00231 -0.00283

Pb1 moved by 0.00163 0.00111 0.01487
O1 -0.00164 -0.00164 -0.00107
O2 0.00676 0.00341 0.01525
O3 0.00186 -0.00102 0.00018
O4 -0.00264 -0.00420 0.00761
O5 0.00034 -0.00282 -0.00019
O6 0.00315 0.00307 0.01891
O7 -0.00135 -0.00568 -0.00156
O8 0.00065 0.00270 -0.00201
O9 -0.00958 0.00394 0.02521
O10 -0.00098 -0.00107 -0.00314
O11 0.00879 0.01528 0.04960
O12 -0.00111 0.00010 -0.00513
O13 -0.00042 -0.00073 -0.00314
O14 -0.00003 0.00030 -0.00201
O15 0.00180 0.00003 -0.00175
O16 0.00103 -0.00274 -0.00238
O17 -0.00090 -0.00109 -0.00220
O18 -0.00037 -0.00040 -0.00333
O19 -0.00026 -0.00136 -0.00338
O20 -0.00004 -0.00047 -0.00294
O21 -0.00006 0.00200 -0.00003
O22 -0.00059 0.00067 -0.00127
O23 0.00047 -0.00089 -0.00076
O24 0.00028 -0.00046 -0.00241
K1 -0.00099 -0.00219 -0.00067
K2 0.00096 -0.00065 -0.00260
K3 -0.00180 -0.00137 0.01108
K4 0.00136 -0.00123 0.00368
K5 0.00025 -0.00062 0.00222
K6 -0.00029 -0.00027 0.00244
K7 -0.00012 0.00061 0.00141
K8 -0.00006 -0.00011 0.00129
Ag1 -0.00003 -0.00037 0.00032
Ag2 -0.00053 -0.00395 -0.00279
Ag3 -0.00050 0.00029 0.00046
Ag4 -0.00129 0.00100 0.00215
Au1 0.00069 -0.00105 0.00270
Au2 -0.00041 0.00177 0.00079
Au3 0.00025 0.00170 -0.00094
Au4 0.00022 0.00080 -0.00031
Pb1 -0.00807 -0.04256 -0.09507
Pb2 -0.00014 0.00232 0.00607
Pb3 0.01113 0.01354 -0.03087
Pb4 -0.00136 -0.00009 0.00196
Pb5 -0.00525 0.01979 -0.00156
Pb6 0.00024 -0.00017 0.00664
Pb7 -0.00038 -0.00061 0.00236
Pb8 0.00210 0.00152 0.00246
Pb9 0.00066 0.00056 0.00320
Pb10 -0.00274 0.00094 0.00157
Pb11 -0.00021 0.00173 0.00223
Pb12 0.00114 0.00175 0.00173

Pb1 moved by -0.00163 -0.00111 -0.01487
O1 0.00121 -0.00249 -0.00068
O2 -0.00828 -0.00179 -0.01328
O3 0.00195 -0.00083 0.00200
O4 0.00134 0.00489 -0.00866
O5 0.00022 0.00172 0.00237
O6 -0.00263 -0.00070 -0.02014
O7 0.00236 0.00420 -0.00033
O8 0.00033 0.00104 0.00248
O9 0.01215 -0.00490 -0.02229
O10 -0.00080 -0.00047 0.00132
O11 -0.00963 -0.01881 -0.05047
O12 -0.00126 0.00031 0.00126
O13 -0.00101 -0.00020 0.00216
O14 -0.00049 0.00085 0.00299
O15 0.00156 0.00022 0.00098
O16 0.00071 -0.00228 0.00057
O17 -0.00066 -0.00033 0.00196
O18 -0.00010 0.00107 0.00131
O19 -0.00078 -0.00085 0.00160
O20 -0.00048 0.00053 0.00213
O21 -0.00039 0.00249 0.00301
O22 -0.00299 0.00082 0.00273
O23 0.00075 0.00058 0.00397
O24 0.00159 0.00267 0.00288
K1 0.00120 0.00359 0.00078
K2 -0.00082 0.00020 0.00220
K3 0.00206 -0.00041 -0.01166
K4 -0.00143 0.00001 -0.00386
K5 0.00005 -0.00008 -0.00132
K6 -0.00014 0.00009 -0.00119
K7 -0.00028 0.00119 -0.00233
K8 0.00004 0.00036 -0.00246
Ag1 0.00009 0.00046 -0.00022
Ag2 0.00049 0.00386 0.00277
Ag3 0.00126 -0.00118 -0.00210
Ag4 0.00054 -0.00058 -0.00022
Au1 -0.00105 0.00106 -0.00234
Au2 0.00104 -0.00039 -0.00050
Au3 -0.00050 0.00101 -0.00040
Au4 -0.00027 0.00055 0.00042
Pb1 0.01005 0.04630 0.09395
Pb2 0.00201 -0.00293 -0.00443
Pb3 -0.01156 -0.01351 0.02999
Pb4 -0.00068 0.00002 -0.00182
Pb5 0.00366 -0.02169 0.00455
Pb6 -0.00066 -0.00067 -0.00142
Pb7 0.00035 -0.00196 -0.00203
Pb8 0.00280 0.00014 -0.00266
Pb9 -0.00090 -0.00099 -0.00431
Pb10 -0.00174 -0.00082 -0.00206
Pb11 0.00052 0.00045 -0.00215
Pb12 -0.00081 -0.00185 -0.00509

Pb2 moved by 0.01500 0.00003 -0.00002
O1 -0.01285 0.00406 -0.00410
O2 -0.00269 0.00461 0.00426
O3 0.00096 -0.00704 -0.00097
O4 -0.00070 0.00063 -0.00028
O5 0.01603 -0.01192 0.00230
O6 0.00012 0.00105 -0.00049
O7 0.00042 -0.00068 -0.00054
O8 0.00040 0.00197 0.00063
O9 0.00070 -0.00057 0.00156
O10 -0.00093 -0.00072 -0.00067
O11 0.00051 -0.00049 0.00159
O12 -0.00115 0.00034 -0.00156
O13 -0.00075 -0.00042 -0.00007
O14 -0.00031 0.00062 0.00090
O15 0.00165 0.00016 -0.00013
O16 0.00082 -0.00246 -0.00067
O17 -0.00076 -0.00059 0.00027
O18 -0.00019 0.00052 -0.00057
O19 -0.00058 -0.00091 -0.00051
O20 -0.00111 0.00376 0.00241
O21 -0.00030 0.00236 0.00175
O22 -0.00657 0.00051 -0.01124
O23 0.00059 0.00004 0.00193
O24 0.01308 0.00214 0.00736
K1 -0.00222 0.00289 -0.00070
K2 0.00180 -0.00060 0.00066
K3 0.00010 -0.00085 -0.00046
K4 -0.00002 -0.00057 -0.00036
K5 0.00013 -0.00030 0.00015
K6 -0.00021 -0.00006 0.00032
K7 -0.00260 0.00019 -0.00247
K8 0.00186 -0.00037 0.00006
Ag1 0.01110 0.00693 0.00482
Ag2 -0.00011 -0.00007 0.00001
Ag3 0.00053 -0.00056 -0.00103
Ag4 0.00038 0.00008 0.00117
Au1 0.00810 -0.01063 -0.00540
Au2 0.00055 0.00047 0.00004
Au3 -0.00016 0.00135 -0.00062
Au4 -0.00005 0.00066 0.00014
Pb1 0.00105 0.00054 -0.00323
Pb2 -0.08031 0.00974 -0.00069
Pb3 -0.00072 0.00031 -0.00105
Pb4 -0.00098 -0.00015 -0.00031
Pb5 -0.00071 -0.00091 0.00103
Pb6 -0.00034 -0.00056 0.00198
Pb7 0.00005 -0.00141 -0.00019
Pb8 0.00251 0.00072 -0.00046
Pb9 -0.00027 -0.00035 -0.00113
Pb10 -0.01516 0.00539 -0.00403
Pb11 0.00019 0.00099 -0.00035
Pb12 0.06910 -0.00984 0.00899

Pb2 moved by -0.01500 -0.00003 0.00002
O1 0.01318 -0.00783 0.00190
O2 0.00096 -0.00315 -0.00250
O3 0.00289 0.00514 0.00309
O4 -0.00064 -0.00001 -0.00081
O5 -0.01591 0.01184 -0.00002
O6 0.00060 0.00093 -0.00072
O7 0.00059 -0.00083 -0.00128
O8 0.00056 0.00179 -0.00013
O9 0.00131 -0.00040 0.00159
O10 -0.00086 -0.00081 -0.00114
O11 0.00040 -0.00064 0.00062
O12 -0.00121 0.00009 -0.00230
O13 -0.00067 -0.00050 -0.00088
O14 -0.00022 0.00053 0.00011
O15 0.00171 0.00009 -0.00062
O16 0.00092 -0.00256 -0.00113
O17 -0.00080 -0.00082 -0.00047
O18 -0.00028 0.00016 -0.00141
O19 -0.00045 -0.00130 -0.00124
O20 0.00060 -0.00372 -0.00318
O21 -0.00016 0.00213 0.00125
O22 0.00129 0.00079 0.01384
O23 0.00064 -0.00035 0.00131
O24 -0.01067 0.00074 -0.00613
K1 0.00238 -0.00148 0.00093
K2 -0.00164 0.00016 -0.00100
K3 0.00011 -0.00094 0.00010
K4 -0.00002 -0.00065 0.00020
K5 0.00016 -0.00039 0.00073
K6 -0.00023 -0.00012 0.00091
K7 0.00224 0.00162 0.00150
K8 -0.00190 0.00064 -0.00122
Ag1 -0.01114 -0.00701 -0.00462
Ag2 0.00007 0.00000 -0.00009
Ag3 0.00025 -0.00034 -0.00062
Ag4 -0.00111 0.00032 0.00075
Au1 -0.00856 0.01062 0.00551
Au2 0.00011 0.00090 0.00024
Au3 -0.00009 0.00137 -0.00072
Au4 0.00000 0.00069 -0.00002
Pb1 -0.00040 0.00112 -0.00094
Pb2 0.08318 -0.01283 0.00028
Pb3 0.00055 -0.00028 -0.00003
Pb4 -0.00107 0.00006 0.00041
Pb5 -0.00091 -0.00077 0.00189
Pb6 -0.00010 -0.00029 0.00321
Pb7 -0.00007 -0.00117 0.00049
Pb8 0.00240 0.00093 0.00024
Pb9 0.00003 -0.00009 -0.00002
Pb10 0.01070 -0.00545 0.00343
Pb11 0.00012 0.00119 0.00040
Pb12 -0.06882 0.01082 -0.01171

Pb2 moved by 0.00122 0.01495 0.00000
O1 0.00938 0.01600 0.00075
O2 -0.00358 0.00064 0.00012
O3 0.00331 -0.01367 0.00228
O4 -0.00032 -0.00023 0.00076
O5 -0.00920 0.05647 -0.00577
O6 -0.00003 -0.00078 0.00029
O7 0.00061 -0.00110 -0.00144
O8 0.00063 0.00175 -0.00048
O9 0.00138 -0.00075 0.00047
O10 -0.00084 -0.00085 -0.00140
O11 0.00032 -0.00188 -0.00016
O12 -0.00124 -0.00002 -0.00269
O13 -0.00064 -0.00054 -0.00128
O14 -0.00019 0.00047 -0.00030
O15 0.00173 0.00006 -0.00086
O16 0.00101 -0.00259 -0.00136
O17 -0.00081 -0.00092 -0.00083
O18 -0.00037 -0.00003 -0.00181
O19 -0.00064 -0.00153 -0.00135
O20 0.00019 -0.00117 -0.00362
O21 -0.00023 0.00219 0.00111
O22 -0.01514 0.01575 0.00442
O23 0.00054 -0.00042 0.00090
O24 0.00611 0.02273 0.02143
K1 0.00176 0.01070 -0.00599
K2 -0.00110 0.00289 -0.00320
K3 0.00012 -0.00097 0.00045
K4 -0.00003 -0.00069 0.00053
K5 0.00018 -0.00044 0.00103
K6 -0.00024 -0.00015 0.00121
K7 -0.00084 -0.00140 -0.00045
K8 0.00027 -0.00075 -0.00068
Ag1 0.00333 0.00555 -0.00080
Ag2 -0.00029 -0.00058 0.00004
Ag3 0.00011 -0.00022 -0.00042
Ag4 -0.00074 0.00133 0.00117
Au1 -0.00015 -0.00636 -0.00493
Au2 -0.00012 0.00102 0.00031
Au3 -0.00005 0.00139 -0.00076
Au4 0.00005 0.00072 -0.00005
Pb1 0.00010 0.00235 0.00040
Pb2 0.00623 -0.14041 -0.03538
Pb3 0.00075 0.00232 0.00065
Pb4 -0.00110 0.00014 0.00076
Pb5 -0.00087 -0.00035 0.00138
Pb6 0.00001 -0.00018 0.00382
Pb7 -0.00014 -0.00107 0.00084
Pb8 0.00234 0.00104 0.00059
Pb9 0.00012 0.00003 0.00054
Pb10 0.00185 0.03675 0.01806
Pb11 0.00014 0.00162 0.00080
Pb12 -0.00366 -0.00387 0.01090

Pb2 moved by -0.00122 -0.01495 0.00000
O1 -0.00937 -0.02003 -0.00269
O2 0.00195 0.00076 0.00169
O3 0.00038 0.01188 -0.00019
O4 -0.00101 0.00086 -0.00183
O5 0.00764 -0.05259 0.00798
O6 0.00073 0.00272 -0.00149
O7 0.00040 -0.00042 -0.00039
O8 0.00033 0.00202 0.00096
O9 0.00063 -0.00022 0.00266
O10 -0.00095 -0.00068 -0.00043
O11 0.00058 0.00072 0.00234
O12 -0.00112 0.00044 -0.00119
O13 -0.00079 -0.00038 0.00031
O14 -0.00033 0.00068 0.00130
O15 0.00163 0.00019 0.00010
O16 0.00074 -0.00243 -0.00045
O17 -0.00075 -0.00049 0.00061
O18 -0.00011 0.00070 -0.00020
O19 -0.00040 -0.00070 -0.00042
O20 -0.00062 0.00126 0.00282
O21 -0.00023 0.00230 0.00189
O22 0.01168 -0.01444 -0.00305
O23 0.00068 0.00011 0.00233
O24 -0.00357 -0.01973 -0.01973
K1 -0.00152 -0.00923 0.00597
K2 0.00123 -0.00333 0.00281
K3 0.00009 -0.00082 -0.00080
K4 -0.00001 -0.00054 -0.00068
K5 0.00012 -0.00026 -0.00013
K6 -0.00020 -0.00003 0.00003
K7 0.00045 0.00319 -0.00053
K8 -0.00031 0.00100 -0.00052
Ag1 -0.00327 -0.00538 0.00095
Ag2 0.00024 0.00051 -0.00011
Ag3 0.00066 -0.00067 -0.00123
Ag4 -0.00001 -0.00090 0.00075
Au1 -0.00033 0.00647 0.00535
Au2 0.00077 0.00036 -0.00002
Au3 -0.00019 0.00133 -0.00057
Au4 -0.00010 0.00063 0.00016
Pb1 0.00058 -0.00063 -0.00454
Pb2 -0.00341 0.13383 0.03564
Pb3 -0.00092 -0.00225 -0.00171
Pb4 -0.00094 -0.00023 -0.00064
Pb5 -0.00075 -0.00132 0.00155
Pb6 -0.00044 -0.00067 0.00139
Pb7 0.00012 -0.00151 -0.00053
Pb8 0.00256 0.00062 -0.00080
Pb9 -0.00035 -0.00045 -0.00166
Pb10 -0.00639 -0.03626 -0.01815
Pb11 0.00016 0.00057 -0.00073
Pb12 0.00401 0.00346 -0.01420

Pb2 moved by 0.00163 0.00111 0.01487
O1 0.00712 0.00047 0.01329
O2 -0.00224 0.00113 0.00064
O3 0.00021 -0.00525 0.00924
O4 -0.00074 0.00019 -0.00154
O5 0.00317 0.00159 0.02066
O6 0.00040 -0.00126 -0.00187
O7 0.00093 -0.00151 -0.00325
O8 0.00098 0.00135 -0.00209
O9 0.00223 -0.00057 -0.00041
O10 -0.00071 -0.00104 -0.00240
O11 -0.00025 -0.00217 -0.00147
O12 -0.00137 -0.00057 -0.00426
O13 -0.00048 -0.00073 -0.00301
O14 0.00004 0.00031 -0.00217
O15 0.00185 -0.00008 -0.00191
O16 0.00097 -0.00267 -0.00228
O17 -0.00089 -0.00143 -0.00241
O18 -0.00039 -0.00008 -0.00311
O19 -0.00058 0.00007 -0.00305
O20 -0.00204 -0.00519 -0.00082
O21 -0.00033 0.00202 -0.00077
O22 -0.01291 0.00492 0.02407
O23 0.00072 -0.00023 -0.00165
O24 0.01045 0.01864 0.05064
K1 -0.00096 -0.00185 -0.00078
K2 0.00099 -0.00073 -0.00249
K3 0.00016 -0.00113 0.00159
K4 -0.00006 -0.00083 0.00167
K5 0.00026 -0.00062 0.00223
K6 -0.00030 -0.00027 0.00245
K7 -0.00220 0.00036 0.01111
K8 0.00146 -0.00055 0.00328
Ag1 -0.00046 -0.00388 -0.00273
Ag2 -0.00010 -0.00047 0.00034
Ag3 -0.00050 0.00029 0.00047
Ag4 -0.00079 0.00115 0.00158
Au1 0.00049 -0.00099 0.00276
Au2 -0.00116 0.00190 0.00070
Au3 0.00010 0.00144 -0.00098
Au4 0.00036 0.00107 -0.00029
Pb1 -0.00073 0.00346 0.00311
Pb2 -0.00826 -0.04564 -0.09412
Pb3 0.00086 0.00190 0.00295
Pb4 -0.00128 0.00061 0.00233
Pb5 -0.00115 0.00008 0.00332
Pb6 0.00054 0.00042 0.00645
Pb7 -0.00036 -0.00062 0.00273
Pb8 0.00209 0.00151 0.00209
Pb9 0.00031 0.00000 0.00338
Pb10 -0.00711 0.02113 -0.00309
Pb11 -0.00020 0.00108 0.00189
Pb12 0.01189 0.01326 -0.03203

Pb2 moved by -0.00163 -0.00111 -0.01487
O1 -0.00768 -0.00480 -0.01525
O2 0.00060 0.00029 0.00110
O3 0.00357 0.00335 -0.00710
O4 -0.00059 0.00044 0.00045
O5 -0.00244 -0.00306 -0.01847
O6 0.00030 0.00327 0.00065
O7 0.00008 0.00000 0.00143
O8 -0.00001 0.00242 0.00259
O9 -0.00025 -0.00040 0.00355
O10 -0.00108 -0.00050 0.00058
O11 0.00117 0.00105 0.00368
O12 -0.00099 0.00100 0.00040
O13 -0.00094 -0.00019 0.00206
O14 -0.00056 0.00085 0.00319
O15 0.00150 0.00034 0.00116
O16 0.00078 -0.00235 0.00048
O17 -0.00067 0.00002 0.00221
O18 -0.00008 0.00077 0.00113
O19 -0.00047 -0.00226 0.00130
O20 0.00155 0.00520 0.00009
O21 -0.00013 0.00246 0.00376
O22 0.00877 -0.00344 -0.02241
O23 0.00051 -0.00007 0.00488
O24 -0.00684 -0.01405 -0.04709
K1 0.00118 0.00328 0.00101
K2 -0.00086 0.00028 0.00219
K3 0.00005 -0.00065 -0.00195
K4 0.00002 -0.00039 -0.00184
K5 0.00004 -0.00007 -0.00135
K6 -0.00013 0.00009 -0.00122
K7 0.00175 0.00144 -0.01181
K8 -0.00146 0.00081 -0.00444
Ag1 0.00052 0.00401 0.00279
Ag2 0.00006 0.00040 -0.00041
Ag3 0.00128 -0.00119 -0.00213
Ag4 0.00006 -0.00075 0.00033
Au1 -0.00118 0.00117 -0.00244
Au2 0.00182 -0.00053 -0.00042
Au3 -0.00034 0.00128 -0.00036
Au4 -0.00041 0.00029 0.00041
Pb1 0.00144 -0.00183 -0.00738
Pb2 0.00888 0.04295 0.09263
Pb3 -0.00103 -0.00187 -0.00401
Pb4 -0.00076 -0.00070 -0.00222
Pb5 -0.00046 -0.00177 -0.00040
Pb6 -0.00098 -0.00128 -0.00127
Pb7 0.00035 -0.00197 -0.00242
Pb8 0.00281 0.00014 -0.00231
Pb9 -0.00055 -0.00045 -0.00453
Pb10 0.00262 -0.02077 0.00254
Pb11 0.00051 0.00108 -0.00185
Pb12 -0.01131 -0.01335 0.02848

Pb3 moved by 0.01500 0.00003 -0.00002
O1 0.00239 -0.00565 -0.00283
O2 0.02334 0.00600 0.03307
O3 0.00207 -0.00128 0.00134
O4 0.02555 -0.02864 0.01615
O5 0.00029 -0.00149 0.00153
O6 0.03294 0.01677 -0.02571
O7 0.02446 0.00432 0.03008
O8 0.00307 -0.00152 -0.00164
O9 0.02723 -0.02846 0.01809
O10 -0.00077 -0.00109 -0.00060
O11 0.03818 0.01656 -0.02661
O12 -0.00115 -0.00074 -0.00153
O13 -0.00068 -0.00055 -0.00117
O14 -0.00017 0.00050 -0.00034
O15 0.00178 0.00003 -0.00089
O16 0.00092 -0.00259 -0.00141
O17 -0.00083 -0.00140 -0.00129
O18 -0.00028 0.00011 -0.00179
O19 -0.00042 -0.00118 -0.00173
O20 -0.00020 -0.00011 -0.00111
O21 -0.00018 0.00216 0.00099
O22 -0.00168 0.00058 0.00007
O23 0.00057 -0.00039 0.00082
O24 0.00091 0.00042 -0.00090
K1 0.00388 0.00010 0.00113
K2 -0.00476 0.00295 -0.00629
K3 0.00392 -0.00148 0.00083
K4 -0.00488 0.00237 -0.00595
K5 0.00017 -0.00044 0.00108
K6 -0.00023 -0.00015 0.00126
K7 -0.00018 0.00081 0.00019
K8 -0.00002 0.00006 0.00006
Ag1 -0.00001 -0.00019 0.00009
Ag2 -0.01172 -0.00393 -0.00508
Ag3 0.00011 -0.00023 -0.00040
Ag4 -0.00066 0.00045 0.00136
Au1 -0.00785 0.00534 0.00103
Au2 -0.00732 0.00590 0.00109
Au3 -0.00015 0.00116 -0.00095
Au4 0.00006 0.00072 -0.00006
Pb1 0.07014 -0.00867 0.00277
Pb2 0.00032 0.00057 0.00174
Pb3 -0.28735 0.02971 -0.03967
Pb4 -0.00155 0.00081 0.00105
Pb5 0.06899 -0.01134 0.00587
Pb6 0.00075 0.00048 0.00380
Pb7 -0.00013 -0.00108 0.00088
Pb8 0.00228 0.00106 0.00032
Pb9 0.00014 0.00003 0.00070
Pb10 -0.00244 0.00031 0.00019
Pb11 0.00003 0.00129 0.00076
Pb12 0.00113 0.00098 -0.00041

Pb3 moved by -0.01500 -0.00003 0.00002
O1 -0.00285 0.00150 0.00103
O2 -0.02497 -0.00418 -0.03023
O3 0.00173 -0.00057 0.00083
O4 -0.02664 0.02787 -0.01684
O5 0.00026 0.00042 0.00064
O6 -0.03755 -0.01619 0.02714
O7 -0.02347 -0.00620 -0.03294
O8 -0.00206 0.00527 0.00213
O9 -0.02548 0.02890 -0.01536
O10 -0.00102 -0.00045 -0.00122
O11 -0.03197 -0.01630 0.02616
O12 -0.00121 0.00116 -0.00233
O13 -0.00075 -0.00037 0.00020
O14 -0.00035 0.00065 0.00134
O15 0.00158 0.00022 0.00013
O16 0.00082 -0.00243 -0.00040
O17 -0.00073 -0.00001 0.00107
O18 -0.00019 0.00057 -0.00021
O19 -0.00062 -0.00103 -0.00004
O20 -0.00031 0.00017 0.00032
O21 -0.00028 0.00233 0.00201
O22 -0.00191 0.00092 0.00140
O23 0.00065 0.00008 0.00241
O24 0.00098 0.00180 0.00139
K1 -0.00369 0.00130 -0.00089
K2 0.00497 -0.00334 0.00581
K3 -0.00368 -0.00028 -0.00126
K4 0.00476 -0.00366 0.00592
K5 0.00013 -0.00026 -0.00019
K6 -0.00021 -0.00003 -0.00003
K7 -0.00023 0.00099 -0.00111
K8 0.00000 0.00019 -0.00125
Ag1 0.00007 0.00029 0.00001
Ag2 0.01168 0.00385 0.00501
Ag3 0.00066 -0.00067 -0.00125
Ag4 -0.00008 -0.00004 0.00056
Au1 0.00739 -0.00533 -0.00081
Au2 0.00791 -0.00444 -0.00069
Au3 -0.00009 0.00155 -0.00039
Au4 -0.00011 0.00063 0.00018
Pb1 -0.06954 0.01134 -0.00645
Pb2 0.00159 -0.00122 -0.00018
Pb3 0.28720 -0.02967 0.03862
Pb4 -0.00049 -0.00090 -0.00094
Pb5 -0.07053 0.00865 -0.00344
Pb6 -0.00118 -0.00133 0.00139
Pb7 0.00011 -0.00150 -0.00057
Pb8 0.00262 0.00059 -0.00053
Pb9 -0.00037 -0.00046 -0.00183
Pb10 -0.00203 -0.00020 -0.00068
Pb11 0.00028 0.00089 -0.00070
Pb12 -0.00080 -0.00109 -0.00296

Pb3 moved by 0.00122 0.01495 0.00000
O1 0.00071 -0.00608 -0.00265
O2 0.01354 0.01789 0.02322
O3 0.00208 -0.00116 0.00228
O4 -0.02967 0.06522 -0.02566
O5 0.00021 -0.00248 0.00225
O6 0.01147 0.02698 -0.00746
O7 0.01474 0.01700 0.02136
O8 0.00141 -0.00195 -0.00150
O9 -0.03205 0.07055 -0.02612
O10 -0.00075 -0.00099 0.00036
O11 0.01163 0.02519 -0.00581
O12 -0.00127 -0.00176 -0.00088
O13 -0.00073 -0.00064 -0.00143
O14 -0.00012 0.00047 -0.00075
O15 0.00191 -0.00003 -0.00160
O16 0.00094 -0.00262 -0.00165
O17 -0.00084 -0.00191 -0.00185
O18 -0.00030 0.00001 -0.00216
O19 -0.00037 -0.00121 -0.00213
O20 -0.00024 -0.00026 -0.00140
O21 -0.00016 0.00212 0.00074
O22 -0.00165 0.00032 -0.00077
O23 0.00055 -0.00048 0.00044
O24 0.00090 -0.00014 -0.00146
K1 -0.00108 0.00009 -0.00520
K2 0.00233 0.00255 -0.01568
K3 -0.00108 -0.00159 -0.00544
K4 0.00216 0.00180 -0.01543
K5 0.00019 -0.00047 0.00139
K6 -0.00024 -0.00017 0.00158
K7 -0.00016 0.00077 0.00051
K8 -0.00004 0.00003 0.00039
Ag1 -0.00018 -0.00060 0.00035
Ag2 0.02033 0.04810 0.00502
Ag3 -0.00001 -0.00015 -0.00020
Ag4 -0.00080 0.00055 0.00155
Au1 -0.00607 0.00978 0.01078
Au2 -0.00559 0.01032 0.01097
Au3 -0.00041 0.00075 -0.00087
Au4 0.00010 0.00075 -0.00012
Pb1 -0.00473 -0.00291 0.01332
Pb2 0.00119 0.00201 0.00255
Pb3 0.00674 -0.27966 0.00266
Pb4 -0.00069 0.00218 0.00188
Pb5 -0.00599 -0.00426 0.01667
Pb6 0.00093 0.00174 0.00410
Pb7 -0.00019 -0.00099 0.00123
Pb8 0.00225 0.00113 0.00026
Pb9 0.00025 0.00014 0.00130
Pb10 -0.00248 0.00040 0.00012
Pb11 -0.00003 0.00138 0.00111
Pb12 0.00132 0.00230 -0.00021

Pb3 moved by -0.00122 -0.01495 0.00000
O1 -0.00115 0.00194 0.00086
O2 -0.01491 -0.01671 -0.02091
O3 0.00173 -0.00068 -0.00011
O4 0.03190 -0.07045 0.02679
O5 0.00034 0.00141 -0.00008
O6 -0.01092 -0.02481 0.00630
O7 -0.01404 -0.01824 -0.02374
O8 -0.00043 0.00569 0.00199
O9 0.03046 -0.06568 0.02702
O10 -0.00105 -0.00055 -0.00218
O11 -0.01056 -0.02651 0.00795
O12 -0.00108 0.00219 -0.00299
O13 -0.00069 -0.00028 0.00046
O14 -0.00041 0.00068 0.00175
O15 0.00145 0.00029 0.00085
O16 0.00080 -0.00240 -0.00015
O17 -0.00072 0.00050 0.00162
O18 -0.00017 0.00067 0.00016
O19 -0.00067 -0.00101 0.00036
O20 -0.00027 0.00032 0.00061
O21 -0.00030 0.00237 0.00226
O22 -0.00195 0.00117 0.00223
O23 0.00067 0.00018 0.00279
O24 0.00099 0.00236 0.00196
K1 0.00130 0.00136 0.00536
K2 -0.00221 -0.00292 0.01543
K3 0.00129 -0.00022 0.00509
K4 -0.00219 -0.00311 0.01517
K5 0.00011 -0.00022 -0.00050
K6 -0.00019 -0.00001 -0.00035
K7 -0.00025 0.00103 -0.00143
K8 0.00002 0.00022 -0.00158
Ag1 0.00024 0.00070 -0.00025
Ag2 -0.02037 -0.04817 -0.00509
Ag3 0.00079 -0.00074 -0.00145
Ag4 0.00006 -0.00013 0.00037
Au1 0.00556 -0.00973 -0.01040
Au2 0.00622 -0.00890 -0.01074
Au3 0.00016 0.00197 -0.00046
Au4 -0.00015 0.00060 0.00023
Pb1 0.00536 0.00428 -0.01740
Pb2 0.00072 -0.00266 -0.00099
Pb3 -0.00687 0.27974 -0.00365
Pb4 -0.00136 -0.00226 -0.00176
Pb5 0.00442 0.00287 -0.01385
Pb6 -0.00137 -0.00259 0.00110
Pb7 0.00017 -0.00159 -0.00092
Pb8 0.00265 0.00053 -0.00047
Pb9 -0.00049 -0.00057 -0.00244
Pb10 -0.00199 -0.00029 -0.00061
Pb11 0.00034 0.00080 -0.00104
Pb12 -0.00100 -0.00242 -0.00316

Pb3 moved by 0.00163 0.00111 0.01487
O1 0.00523 -0.00524 -0.00616
O2 0.03363 0.01316 0.08709
O3 0.00277 -0.00163 -0.00217
O4 0.00593 -0.01525 0.03058
O5 -0.00050 -0.00185 -0.00314
O6 -0.00809 0.00176 0.03550
O7 0.03127 0.00937 0.07794
O8 0.00574 -0.00092 -0.00472
O9 0.00789 -0.01664 0.03321
O10 -0.00031 -0.00153 -0.00364
O11 -0.00796 0.00018 0.03737
O12 -0.00190 -0.00113 -0.00617
O13 -0.00026 -0.00095 -0.00505
O14 0.00017 0.00010 -0.00403
O15 0.00194 -0.00014 -0.00298
O16 0.00116 -0.00293 -0.00359
O17 -0.00106 -0.00203 -0.00445
O18 -0.00048 -0.00100 -0.00523
O19 -0.00003 -0.00161 -0.00544
O20 0.00026 -0.00064 -0.00507
O21 0.00006 0.00180 -0.00122
O22 -0.00126 0.00059 -0.00244
O23 0.00036 -0.00150 -0.00262
O24 0.00067 -0.00019 -0.00412
K1 0.00318 -0.00315 0.00219
K2 -0.00490 -0.01318 0.01639
K3 0.00313 -0.00467 0.00208
K4 -0.00478 -0.01293 0.01631
K5 0.00032 -0.00084 0.00369
K6 -0.00034 -0.00041 0.00395
K7 -0.00004 0.00040 0.00284
K8 -0.00013 -0.00024 0.00275
Ag1 0.00024 -0.00016 0.00081
Ag2 -0.00587 0.00088 -0.00704
Ag3 -0.00119 0.00085 0.00150
Ag4 -0.00201 0.00165 0.00315
Au1 -0.01499 0.01830 0.01907
Au2 -0.01427 0.01869 0.01866
Au3 0.00034 0.00152 -0.00116
Au4 0.00041 0.00090 -0.00060
Pb1 0.01739 0.01113 -0.03307
Pb2 0.00041 0.00114 0.00445
Pb3 -0.06832 -0.01143 -0.29822
Pb4 -0.00134 0.00132 0.00360
Pb5 0.01578 0.00923 -0.02892
Pb6 0.00120 0.00091 0.01000
Pb7 -0.00067 -0.00009 0.00412
Pb8 0.00180 0.00205 0.00395
Pb9 0.00130 0.00120 0.00624
Pb10 -0.00311 0.00138 0.00387
Pb11 -0.00052 0.00226 0.00401
Pb12 0.00170 0.00149 0.00593

Pb3 moved by -0.00163 -0.00111 -0.01487
O1 -0.00562 0.00106 0.00432
O2 -0.03161 -0.00911 -0.07823
O3 0.00105 -0.00023 0.00432
O4 -0.00724 0.01585 -0.03196
O5 0.00104 0.00079 0.00529
O6 0.00862 0.00010 -0.03683
O7 -0.03392 -0.01353 -0.08678
O8 -0.00481 0.00469 0.00525
O9 -0.00594 0.01572 -0.02979
O10 -0.00148 0.00000 0.00183
O11 0.00907 -0.00119 -0.03506
O12 -0.00044 0.00154 0.00232
O13 -0.00116 0.00003 0.00408
O14 -0.00069 0.00105 0.00503
O15 0.00142 0.00039 0.00222
O16 0.00059 -0.00209 0.00179
O17 -0.00051 0.00061 0.00422
O18 0.00001 0.00167 0.00323
O19 -0.00101 -0.00060 0.00367
O20 -0.00077 0.00070 0.00428
O21 -0.00052 0.00269 0.00421
O22 -0.00234 0.00091 0.00391
O23 0.00086 0.00119 0.00585
O24 0.00123 0.00243 0.00462
K1 -0.00290 0.00452 -0.00204
K2 0.00490 0.01241 -0.01642
K3 -0.00297 0.00293 -0.00242
K4 0.00487 0.01201 -0.01679
K5 -0.00002 0.00014 -0.00280
K6 -0.00009 0.00023 -0.00271
K7 -0.00037 0.00140 -0.00376
K8 0.00010 0.00049 -0.00393
Ag1 -0.00018 0.00027 -0.00071
Ag2 0.00582 -0.00095 0.00697
Ag3 0.00196 -0.00174 -0.00314
Ag4 0.00127 -0.00123 -0.00123
Au1 0.01439 -0.01791 -0.01840
Au2 0.01500 -0.01761 -0.01871
Au3 -0.00059 0.00119 -0.00018
Au4 -0.00047 0.00046 0.00072
Pb1 -0.01647 -0.00951 0.02853
Pb2 0.00150 -0.00181 -0.00290
Pb3 0.06813 0.01152 0.29713
Pb4 -0.00070 -0.00138 -0.00347
Pb5 -0.01765 -0.01087 0.03221
Pb6 -0.00164 -0.00175 -0.00483
Pb7 0.00065 -0.00249 -0.00380
Pb8 0.00310 -0.00040 -0.00417
Pb9 -0.00154 -0.00163 -0.00737
Pb10 -0.00136 -0.00127 -0.00435
Pb11 0.00082 -0.00009 -0.00395
Pb12 -0.00137 -0.00161 -0.00926

Pb4 moved by 0.01500 0.00003 -0.00002
O1 -0.00027 -0.00201 -0.00063
O2 -0.00090 0.00077 0.00116
O3 0.00187 -0.00090 0.00129
O4 -0.00087 0.00027 -0.00067
O5 0.00030 -0.00045 0.00135
O6 0.00038 0.00095 -0.00028
O7 -0.00164 0.00307 0.00210
O8 -0.00897 0.00863 -0.00324
O9 0.00094 -0.00026 0.00175
O10 -0.00398 -0.01044 -0.00364
O11 0.00020 -0.00061 0.00115
O12 0.01270 -0.00980 0.00022
O13 -0.00163 0.00313 0.00276
O14 -0.00019 0.00073 0.00073
O15 -0.00704 -0.00194 -0.00877
O16 0.00082 -0.00240 -0.00075
O17 0.01230 0.00070 0.00686
O18 -0.00028 0.00050 -0.00083
O19 -0.00056 -0.00107 -0.00061
O20 -0.00029 0.00007 -0.00010
O21 -0.00028 0.00228 0.00167
O22 -0.00183 0.00077 0.00095
O23 0.00065 0.00001 0.00194
O24 0.00096 0.00119 0.00051
K1 0.00011 0.00074 -0.00011
K2 0.00006 -0.00020 -0.00037
K3 -0.00237 0.00122 -0.00070
K4 0.00175 -0.00087 0.00072
K5 -0.00204 -0.00093 -0.00156
K6 0.00146 -0.00050 0.00146
K7 -0.00021 0.00093 -0.00068
K8 -0.00001 0.00015 -0.00081
Ag1 0.00002 0.00007 0.00001
Ag2 -0.00011 -0.00009 0.00002
Ag3 0.00111 -0.00065 -0.00061
Ag4 -0.00027 0.00012 0.00082
Au1 -0.00011 -0.00012 0.00010
Au2 0.00948 -0.01042 -0.00615
Au3 0.01031 0.01334 0.00534
Au4 -0.00004 0.00067 0.00012
Pb1 0.00040 0.00083 -0.00244
Pb2 0.00100 -0.00041 0.00052
Pb3 -0.00061 0.00041 -0.00081
Pb4 -0.07836 0.00604 -0.00413
Pb5 -0.00023 -0.00101 0.00052
Pb6 0.06795 -0.00606 0.01328
Pb7 0.00001 -0.00142 -0.00011
Pb8 -0.00956 0.00446 -0.00561
Pb9 -0.00024 -0.00033 -0.00093
Pb10 -0.00218 -0.00003 -0.00050
Pb11 0.00020 0.00100 -0.00021
Pb12 0.00007 -0.00017 -0.00213

Pb4 moved by -0.01500 -0.00003 0.00002
O1 -0.00015 -0.00216 -0.00118
O2 -0.00076 0.00069 0.00063
O3 0.00195 -0.00095 0.00088
O4 -0.00048 0.00035 -0.00043
O5 0.00025 -0.00063 0.00082
O6 0.00033 0.00103 -0.00094
O7 0.00273 -0.00458 -0.00389
O8 0.00884 -0.00544 0.00427
O9 0.00106 -0.00071 0.00138
O10 0.00214 0.00891 0.00184
O11 0.00070 -0.00052 0.00105
O12 -0.01456 0.00919 -0.00421
O13 0.00020 -0.00405 -0.00375
O14 -0.00034 0.00041 0.00026
O15 0.01146 0.00231 0.00728
O16 0.00093 -0.00262 -0.00106
O17 -0.01436 -0.00276 -0.00781
O18 -0.00020 0.00018 -0.00118
O19 -0.00048 -0.00115 -0.00117
O20 -0.00022 -0.00001 -0.00070
O21 -0.00017 0.00221 0.00132
O22 -0.00176 0.00072 0.00051
O23 0.00057 -0.00033 0.00128
O24 0.00093 0.00103 -0.00003
K1 0.00011 0.00068 0.00028
K2 0.00007 -0.00025 0.00003
K3 0.00263 -0.00300 0.00028
K4 -0.00181 -0.00037 -0.00089
K5 0.00230 0.00022 0.00250
K6 -0.00187 0.00030 -0.00025
K7 -0.00020 0.00087 -0.00024
K8 -0.00002 0.00010 -0.00037
Ag1 0.00005 0.00003 0.00010
Ag2 0.00006 0.00001 -0.00009
Ag3 -0.00034 -0.00023 -0.00103
Ag4 -0.00048 0.00030 0.00110
Au1 -0.00043 0.00022 0.00024
Au2 -0.00893 0.01185 0.00665
Au3 -0.01043 -0.01040 -0.00673
Au4 -0.00001 0.00068 -0.00001
Pb1 0.00027 0.00083 -0.00174
Pb2 0.00091 -0.00023 0.00105
Pb3 0.00044 -0.00035 -0.00022
Pb4 0.07635 -0.00339 0.00566
Pb5 -0.00136 -0.00067 0.00239
Pb6 -0.06840 0.00415 -0.00871
Pb7 -0.00003 -0.00115 0.00043
Pb8 0.01443 -0.00262 0.00551
Pb9 0.00001 -0.00010 -0.00018
Pb10 -0.00229 0.00014 0.00001
Pb11 0.00010 0.00118 0.00028
Pb12 0.00026 0.00006 -0.00122

Pb4 moved by 0.00122 0.01495 0.00000
O1 -0.00007 -0.00223 -0.00155
O2 -0.00072 0.00041 0.00043
O3 0.00200 -0.00098 0.00056
O4 -0.00028 0.00010 -0.00156
O5 0.00022 -0.00074 0.00041
O6 0.00025 -0.00022 -0.00174
O7 -0.00263 -0.00041 -0.00185
O8 0.01123 0.02206 0.00113
O9 0.00134 -0.00104 0.00283
O10 0.00112 -0.01210 -0.00005
O11 0.00011 -0.00212 0.00192
O12 -0.00783 0.04993 -0.00801
O13 -0.00030 -0.00226 -0.00399
O14 -0.00047 0.00024 0.00022
O15 -0.01340 0.01176 0.00263
O16 0.00086 -0.00255 -0.00127
O17 0.00429 0.01960 0.01956
O18 -0.00029 0.00011 -0.00166
O19 -0.00045 -0.00121 -0.00160
O20 -0.00018 -0.00007 -0.00112
O21 -0.00009 0.00217 0.00110
O22 -0.00172 0.00070 0.00022
O23 0.00047 -0.00050 0.00089
O24 0.00091 0.00092 -0.00040
K1 0.00012 0.00064 0.00065
K2 0.00006 -0.00030 0.00037
K3 0.00156 0.00998 -0.00540
K4 -0.00106 0.00270 -0.00268
K5 -0.00040 -0.00258 0.00020
K6 0.00003 -0.00104 0.00051
K7 -0.00018 0.00082 0.00006
K8 -0.00003 0.00006 -0.00007
Ag1 0.00007 0.00002 0.00016
Ag2 -0.00028 -0.00056 0.00001
Ag3 0.00002 0.00077 -0.00072
Ag4 -0.00063 0.00043 0.00130
Au1 -0.00068 0.00035 0.00031
Au2 0.00113 -0.00639 -0.00499
Au3 0.00580 0.00556 -0.00025
Au4 0.00004 0.00073 -0.00004
Pb1 0.00028 0.00129 -0.00220
Pb2 0.00085 -0.00013 0.00141
Pb3 0.00072 0.00220 0.00056
Pb4 -0.00279 -0.13110 -0.03605
Pb5 -0.00121 0.00037 0.00385
Pb6 -0.00074 -0.00226 0.01633
Pb7 0.00000 -0.00079 0.00083
Pb8 0.00483 0.03593 0.01791
Pb9 0.00007 -0.00003 0.00038
Pb10 -0.00237 0.00026 0.00038
Pb11 0.00003 0.00129 0.00065
Pb12 0.00038 0.00019 -0.00058

Pb4 moved by -0.00122 -0.01495 0.00000
O1 -0.00035 -0.00194 -0.00024
O2 -0.00093 0.00105 0.00137
O3 0.00181 -0.00087 0.00162
O4 -0.00107 0.00054 0.00048
O5 0.00033 -0.00033 0.00177
O6 0.00047 0.00223 0.00055
O7 0.00361 -0.00105 0.00000
O8 -0.01084 -0.01851 -0.00044
O9 0.00065 0.00006 0.00029
O10 -0.00279 0.01053 -0.00169
O11 0.00081 0.00102 0.00026
O12 0.00752 -0.05411 0.00399
O13 -0.00120 0.00131 0.00303
O14 -0.00005 0.00092 0.00079
O15 0.01666 -0.01128 -0.00328
O16 0.00088 -0.00247 -0.00054
O17 -0.00645 -0.02173 -0.02099
O18 -0.00018 0.00057 -0.00034
O19 -0.00059 -0.00101 -0.00016
O20 -0.00033 0.00013 0.00034
O21 -0.00037 0.00232 0.00190
O22 -0.00188 0.00080 0.00126
O23 0.00076 0.00020 0.00235
O24 0.00098 0.00130 0.00090
K1 0.00010 0.00078 -0.00050
K2 0.00007 -0.00014 -0.00073
K3 -0.00136 -0.01180 0.00523
K4 0.00103 -0.00393 0.00256
K5 0.00068 0.00188 0.00075
K6 -0.00045 0.00086 0.00073
K7 -0.00023 0.00098 -0.00099
K8 0.00000 0.00019 -0.00112
Ag1 -0.00001 0.00009 -0.00006
Ag2 0.00024 0.00049 -0.00008
Ag3 0.00076 -0.00167 -0.00093
Ag4 -0.00011 -0.00002 0.00062
Au1 0.00016 -0.00026 0.00003
Au2 -0.00049 0.00775 0.00520
Au3 -0.00604 -0.00293 -0.00116
Au4 -0.00010 0.00062 0.00016
Pb1 0.00039 0.00037 -0.00198
Pb2 0.00106 -0.00051 0.00014
Pb3 -0.00089 -0.00216 -0.00160
Pb4 -0.00003 0.13657 0.03753
Pb5 -0.00042 -0.00211 -0.00097
Pb6 0.00026 0.00167 -0.01119
Pb7 -0.00002 -0.00180 -0.00052
Pb8 0.00015 -0.03461 -0.01850
Pb9 -0.00031 -0.00040 -0.00153
Pb10 -0.00210 -0.00015 -0.00088
Pb11 0.00028 0.00089 -0.00059
Pb12 -0.00005 -0.00031 -0.00280

Pb4 moved by 0.00163 0.00111 0.01487
O1 0.00032 -0.00271 -0.00328
O2 -0.00038 -0.00005 -0.00146
O3 0.00223 -0.00113 -0.00072
O4 0.00070 0.00021 -0.00254
O5 0.00008 -0.00131 -0.00125
O6 -0.00044 -0.00073 -0.00322
O7 -0.00108 -0.00030 -0.00105
O8 0.00691 0.00402 0.01656
O9 0.00088 -0.00057 0.00069
O10 -0.00108 -0.00196 0.00626
O11 0.00059 -0.00292 -0.00003
O12 0.00115 0.00492 0.01737
O13 -0.00236 -0.00564 -0.00150
O14 -0.00041 0.00169 -0.00153
O15 -0.00643 0.00498 0.01846
O16 0.00077 -0.00272 -0.00314
O17 0.00712 0.01462 0.04821
O18 -0.00013 0.00023 -0.00424
O19 -0.00020 -0.00139 -0.00356
O20 0.00001 -0.00035 -0.00299
O21 -0.00010 0.00207 0.00012
O22 -0.00150 0.00056 -0.00112
O23 0.00042 -0.00062 -0.00052
O24 0.00083 0.00039 -0.00208
K1 0.00016 0.00047 0.00188
K2 0.00003 -0.00047 0.00158
K3 -0.00089 -0.00296 -0.00146
K4 0.00088 -0.00107 -0.00288
K5 -0.00185 -0.00129 0.01115
K6 0.00131 -0.00097 0.00435
K7 -0.00010 0.00062 0.00135
K8 -0.00009 -0.00008 0.00124
Ag1 0.00016 -0.00010 0.00045
Ag2 -0.00012 -0.00050 0.00031
Ag3 -0.00011 0.00061 -0.00001
Ag4 -0.00130 0.00103 0.00218
Au1 -0.00181 0.00132 0.00068
Au2 0.00106 -0.00047 0.00258
Au3 0.00034 -0.00583 -0.00048
Au4 0.00035 0.00107 -0.00028
Pb1 -0.00002 0.00174 -0.00027
Pb2 0.00059 0.00041 0.00306
Pb3 0.00091 0.00197 0.00282
Pb4 -0.01320 -0.04463 -0.09274
Pb5 -0.00204 0.00204 0.00721
Pb6 0.01411 0.01192 -0.02655
Pb7 -0.00032 -0.00119 0.00206
Pb8 -0.00426 0.02157 -0.00190
Pb9 0.00030 0.00001 0.00335
Pb10 -0.00273 0.00080 0.00198
Pb11 -0.00021 0.00175 0.00260
Pb12 0.00096 0.00091 0.00225

Pb4 moved by -0.00163 -0.00111 -0.01487
O1 -0.00073 -0.00146 0.00146
O2 -0.00128 0.00150 0.00324
O3 0.00158 -0.00071 0.00288
O4 -0.00201 0.00042 0.00144
O5 0.00048 0.00024 0.00341
O6 0.00113 0.00269 0.00199
O7 0.00208 -0.00117 -0.00072
O8 -0.00583 -0.00010 -0.01592
O9 0.00111 -0.00040 0.00245
O10 -0.00068 0.00046 -0.00805
O11 0.00033 0.00176 0.00223
O12 -0.00370 -0.00410 -0.02122
O13 0.00091 0.00477 0.00046
O14 -0.00010 -0.00057 0.00252
O15 0.01020 -0.00471 -0.01936
O16 0.00098 -0.00230 0.00133
O17 -0.01043 -0.01845 -0.05170
O18 -0.00036 0.00043 0.00224
O19 -0.00084 -0.00082 0.00178
O20 -0.00052 0.00041 0.00219
O21 -0.00035 0.00242 0.00287
O22 -0.00209 0.00093 0.00258
O23 0.00080 0.00030 0.00373
O24 0.00106 0.00182 0.00255
K1 0.00006 0.00096 -0.00170
K2 0.00010 0.00002 -0.00192
K3 0.00110 0.00117 0.00104
K4 -0.00092 -0.00015 0.00267
K5 0.00219 0.00060 -0.01047
K6 -0.00177 0.00078 -0.00315
K7 -0.00030 0.00118 -0.00227
K8 0.00006 0.00033 -0.00242
Ag1 -0.00010 0.00020 -0.00034
Ag2 0.00007 0.00042 -0.00038
Ag3 0.00087 -0.00150 -0.00162
Ag4 0.00055 -0.00061 -0.00026
Au1 0.00127 -0.00122 -0.00034
Au2 -0.00025 0.00175 -0.00230
Au3 -0.00061 0.00855 -0.00080
Au4 -0.00040 0.00028 0.00040
Pb1 0.00070 -0.00008 -0.00391
Pb2 0.00131 -0.00105 -0.00150
Pb3 -0.00107 -0.00190 -0.00387
Pb4 0.01271 0.04665 0.09601
Pb5 0.00038 -0.00368 -0.00418
Pb6 -0.01482 -0.01281 0.03193
Pb7 0.00030 -0.00137 -0.00173
Pb8 0.00920 -0.02017 0.00174
Pb9 -0.00053 -0.00043 -0.00446
Pb10 -0.00175 -0.00069 -0.00246
Pb11 0.00051 0.00043 -0.00253
Pb12 -0.00062 -0.00102 -0.00560

Pb5 moved by 0.01500 0.00003 -0.00002
O1 -0.00052 -0.00169 -0.00048
O2 -0.00180 0.00417 0.00337
O3 0.00182 -0.00080 0.00139
O4 -0.00447 0.00015 -0.01333
O5 0.00026 -0.00038 0.00137
O6 0.01278 0.00252 0.00748
O7 -0.01260 0.00518 -0.00388
O8 -0.00129 0.00562 0.00354
O9 0.00019 -0.00632 -0.00028
O10 -0.00087 -0.00048 -0.00072
O11 0.01638 -0.01167 0.00196
O12 -0.00150 0.00027 -0.00188
O13 -0.00076 -0.00043 -0.00010
O14 -0.00030 0.00061 0.00089
O15 0.00147 0.00017 -0.00044
O16 0.00085 -0.00247 -0.00067
O17 -0.00069 -0.00053 0.00046
O18 -0.00021 0.00045 -0.00063
O19 -0.00056 -0.00106 -0.00049
O20 -0.00031 0.00008 0.00000
O21 -0.00025 0.00228 0.00173
O22 -0.00185 0.00079 0.00100
O23 0.00063 -0.00004 0.00198
O24 0.00097 0.00125 0.00063
K1 -0.00235 0.00000 -0.00192
K2 0.00198 -0.00073 0.00045
K3 -0.00223 0.00138 -0.00110
K4 0.00169 -0.00091 0.00071
K5 0.00014 -0.00030 0.00016
K6 -0.00022 -0.00005 0.00032
K7 -0.00022 0.00094 -0.00075
K8 0.00000 0.00016 -0.00088
Ag1 0.00002 0.00007 0.00003
Ag2 0.01093 0.00682 0.00456
Ag3 0.00051 -0.00057 -0.00102
Ag4 -0.00023 0.00008 0.00077
Au1 0.00059 -0.00053 0.00050
Au2 0.00889 -0.00983 -0.00489
Au3 -0.00028 0.00127 -0.00049
Au4 -0.00006 0.00066 0.00011
Pb1 -0.01270 0.00682 -0.00562
Pb2 0.00105 -0.00039 0.00042
Pb3 0.06965 -0.01037 0.00990
Pb4 -0.00047 -0.00049 -0.00118
Pb5 -0.08357 0.00863 -0.00026
Pb6 -0.00089 -0.00009 0.00229
Pb7 0.00005 -0.00139 -0.00018
Pb8 0.00256 0.00076 -0.00048
Pb9 -0.00024 -0.00033 -0.00115
Pb10 -0.00216 -0.00006 -0.00058
Pb11 0.00021 0.00099 -0.00031
Pb12 0.00001 -0.00020 -0.00228

Pb5 moved by -0.01500 -0.00003 0.00002
O1 0.00011 -0.00247 -0.00131
O2 0.00015 -0.00273 -0.00155
O3 0.00199 -0.00105 0.00079
O4 0.00137 0.00028 0.01344
O5 0.00030 -0.00069 0.00081
O6 -0.01155 0.00014 -0.00794
O7 0.01432 -0.00634 0.00167
O8 0.00218 -0.00185 -0.00309
O9 0.00185 0.00530 0.00336
O10 -0.00092 -0.00106 -0.00111
O11 -0.01591 0.01152 0.00034
O12 -0.00085 0.00017 -0.00199
O13 -0.00066 -0.00050 -0.00085
O14 -0.00023 0.00054 0.00013
O15 0.00190 0.00009 -0.00030
O16 0.00090 -0.00254 -0.00113
O17 -0.00088 -0.00088 -0.00067
O18 -0.00026 0.00023 -0.00136
O19 -0.00048 -0.00115 -0.00126
O20 -0.00021 -0.00002 -0.00078
O21 -0.00020 0.00221 0.00127
O22 -0.00175 0.00070 0.00048
O23 0.00059 -0.00027 0.00126
O24 0.00092 0.00097 -0.00013
K1 0.00260 0.00143 0.00203
K2 -0.00186 0.00030 -0.00078
K3 0.00239 -0.00318 0.00081
K4 -0.00171 -0.00030 -0.00086
K5 0.00015 -0.00040 0.00073
K6 -0.00021 -0.00013 0.00091
K7 -0.00019 0.00086 -0.00018
K8 -0.00002 0.00009 -0.00031
Ag1 0.00004 0.00003 0.00008
Ag2 -0.01107 -0.00707 -0.00453
Ag3 0.00026 -0.00033 -0.00063
Ag4 -0.00051 0.00033 0.00114
Au1 -0.00110 0.00062 -0.00016
Au2 -0.00818 0.01110 0.00493
Au3 0.00004 0.00145 -0.00084
Au4 0.00001 0.00070 0.00000
Pb1 0.01337 -0.00533 0.00134
Pb2 0.00086 -0.00026 0.00113
Pb3 -0.06989 0.01153 -0.01031
Pb4 -0.00159 0.00040 0.00132
Pb5 0.08305 -0.01276 0.00112
Pb6 0.00045 -0.00079 0.00288
Pb7 -0.00007 -0.00119 0.00048
Pb8 0.00234 0.00090 0.00026
Pb9 0.00000 -0.00010 0.00000
Pb10 -0.00231 0.00017 0.00008
Pb11 0.00010 0.00119 0.00037
Pb12 0.00032 0.00008 -0.00111

Pb5 moved by 0.00122 0.01495 0.00000
O1 0.00003 -0.00274 -0.00160
O2 -0.00064 -0.00042 -0.00197
O3 0.00194 -0.00105 0.00060
O4 -0.01338 0.01582 0.00295
O5 0.00018 -0.00084 0.00031
O6 0.00588 0.02310 0.02164
O7 0.00983 0.01715 0.00118
O8 -0.00215 0.00173 -0.00059
O9 0.00230 -0.01302 0.00288
O10 -0.00047 -0.00115 0.00035
O11 -0.00858 0.05604 -0.00569
O12 -0.00162 -0.00156 -0.00115
O13 -0.00069 -0.00065 -0.00104
O14 -0.00018 0.00051 -0.00031
O15 0.00212 0.00009 -0.00138
O16 0.00092 -0.00259 -0.00141
O17 -0.00090 -0.00192 -0.00145
O18 -0.00028 0.00011 -0.00179
O19 -0.00043 -0.00120 -0.00170
O20 -0.00017 -0.00011 -0.00124
O21 -0.00018 0.00216 0.00101
O22 -0.00159 0.00075 0.00017
O23 0.00057 -0.00038 0.00086
O24 0.00083 0.00074 -0.00061
K1 -0.00054 -0.00154 0.00011
K2 0.00038 -0.00106 -0.00023
K3 0.00177 0.00863 -0.00674
K4 -0.00113 0.00249 -0.00311
K5 0.00017 -0.00044 0.00111
K6 -0.00023 -0.00018 0.00127
K7 -0.00018 0.00081 0.00014
K8 -0.00003 0.00005 0.00001
Ag1 0.00006 0.00001 0.00017
Ag2 0.00322 0.00545 -0.00120
Ag3 0.00012 -0.00026 -0.00043
Ag4 -0.00067 0.00047 0.00135
Au1 -0.00132 0.00112 0.00038
Au2 0.00021 -0.00583 -0.00470
Au3 -0.00058 0.00080 -0.00079
Au4 0.00006 0.00072 -0.00006
Pb1 0.00512 0.03744 0.01535
Pb2 0.00089 0.00016 0.00165
Pb3 -0.00433 -0.00377 0.01173
Pb4 -0.00114 0.00121 0.00278
Pb5 0.00372 -0.14057 -0.03493
Pb6 0.00070 0.00162 0.00387
Pb7 -0.00013 -0.00109 0.00086
Pb8 0.00232 0.00125 -0.00011
Pb9 0.00013 0.00002 0.00066
Pb10 -0.00240 0.00034 0.00048
Pb11 0.00003 0.00130 0.00076
Pb12 0.00044 0.00027 -0.00041

Pb5 moved by -0.00122 -0.01495 0.00000
O1 -0.00045 -0.00144 -0.00021
O2 -0.00094 0.00191 0.00377
O3 0.00188 -0.00080 0.00158
O4 0.01219 -0.01537 -0.00415
O5 0.00037 -0.00024 0.00187
O6 -0.00451 -0.02033 -0.02160
O7 -0.00841 -0.01855 -0.00314
O8 0.00315 0.00198 0.00109
O9 -0.00043 0.01211 0.00017
O10 -0.00131 -0.00038 -0.00216
O11 0.00740 -0.05223 0.00791
O12 -0.00075 0.00196 -0.00270
O13 -0.00074 -0.00028 0.00008
O14 -0.00034 0.00064 0.00130
O15 0.00126 0.00017 0.00061
O16 0.00082 -0.00243 -0.00040
O17 -0.00068 0.00048 0.00121
O18 -0.00019 0.00056 -0.00022
O19 -0.00061 -0.00102 -0.00007
O20 -0.00034 0.00017 0.00044
O21 -0.00028 0.00232 0.00198
O22 -0.00201 0.00074 0.00130
O23 0.00065 0.00007 0.00237
O24 0.00106 0.00147 0.00108
K1 0.00077 0.00296 -0.00001
K2 -0.00026 0.00060 -0.00013
K3 -0.00154 -0.01038 0.00621
K4 0.00108 -0.00370 0.00291
K5 0.00013 -0.00025 -0.00021
K6 -0.00021 -0.00001 -0.00003
K7 -0.00023 0.00099 -0.00106
K8 0.00001 0.00020 -0.00119
Ag1 0.00000 0.00009 -0.00007
Ag2 -0.00326 -0.00545 0.00117
Ag3 0.00065 -0.00064 -0.00121
Ag4 -0.00007 -0.00005 0.00057
Au1 0.00078 -0.00101 -0.00004
Au2 0.00049 0.00722 0.00507
Au3 0.00033 0.00191 -0.00054
Au4 -0.00011 0.00063 0.00017
Pb1 -0.00448 -0.03542 -0.01914
Pb2 0.00101 -0.00080 -0.00009
Pb3 0.00418 0.00352 -0.01271
Pb4 -0.00089 -0.00124 -0.00261
Pb5 -0.00448 0.13298 0.03652
Pb6 -0.00113 -0.00246 0.00132
Pb7 0.00011 -0.00149 -0.00054
Pb8 0.00258 0.00041 -0.00010
Pb9 -0.00036 -0.00045 -0.00179
Pb10 -0.00207 -0.00022 -0.00096
Pb11 0.00027 0.00088 -0.00069
Pb12 -0.00011 -0.00038 -0.00295

Pb5 moved by 0.00163 0.00111 0.01487
O1 -0.00002 -0.00131 -0.00319
O2 -0.00265 -0.00419 0.00031
O3 0.00192 -0.00116 -0.00150
O4 -0.01234 0.00482 0.02354
O5 0.00037 -0.00061 -0.00216
O6 0.01071 0.01967 0.05127
O7 0.00771 0.00169 0.01317
O8 -0.00084 0.00244 0.00023
O9 -0.00100 -0.00519 0.00972
O10 -0.00093 -0.00084 -0.00157
O11 0.00345 0.00093 0.02067
O12 -0.00111 -0.00209 -0.00337
O13 -0.00051 -0.00086 -0.00295
O14 -0.00004 0.00033 -0.00196
O15 0.00265 0.00004 -0.00211
O16 0.00103 -0.00274 -0.00239
O17 -0.00147 -0.00221 -0.00272
O18 -0.00037 -0.00039 -0.00334
O19 -0.00026 -0.00140 -0.00338
O20 0.00006 -0.00031 -0.00309
O21 -0.00007 0.00200 0.00002
O22 -0.00149 0.00081 -0.00088
O23 0.00047 -0.00089 -0.00069
O24 0.00082 0.00077 -0.00184
K1 -0.00186 0.00015 0.01184
K2 0.00153 -0.00091 0.00360
K3 -0.00100 -0.00382 -0.00079
K4 0.00086 -0.00103 -0.00240
K5 0.00024 -0.00063 0.00227
K6 -0.00027 -0.00031 0.00247
K7 -0.00011 0.00062 0.00132
K8 -0.00008 -0.00008 0.00120
Ag1 0.00026 0.00014 0.00039
Ag2 -0.00049 -0.00379 -0.00307
Ag3 -0.00049 0.00026 0.00042
Ag4 -0.00128 0.00102 0.00216
Au1 -0.00102 0.00110 0.00082
Au2 0.00143 -0.00039 0.00279
Au3 -0.00026 0.00113 -0.00089
Au4 0.00022 0.00080 -0.00030
Pb1 -0.00414 0.02176 -0.00518
Pb2 0.00054 -0.00035 0.00270
Pb3 0.01142 0.01345 -0.03084
Pb4 -0.00188 0.00246 0.00569
Pb5 -0.01045 -0.04642 -0.09621
Pb6 0.00066 0.00122 0.00602
Pb7 -0.00037 -0.00064 0.00232
Pb8 0.00207 0.00164 0.00175
Pb9 0.00065 0.00055 0.00316
Pb10 -0.00271 0.00079 0.00234
Pb11 -0.00021 0.00174 0.00222
Pb12 0.00065 0.00022 0.00240

Pb5 moved by -0.00163 -0.00111 -0.01487
O1 -0.00041 -0.00283 0.00140
O2 0.00100 0.00561 0.00155
O3 0.00188 -0.00068 0.00367
O4 0.01043 -0.00420 -0.02442
O5 0.00020 -0.00044 0.00433
O6 -0.00824 -0.01527 -0.04942
O7 -0.00684 -0.00336 -0.01516
O8 0.00181 0.00128 0.00020
O9 0.00296 0.00416 -0.00663
O10 -0.00086 -0.00070 -0.00026
O11 -0.00235 -0.00245 -0.01846
O12 -0.00126 0.00255 -0.00050
O13 -0.00091 -0.00006 0.00200
O14 -0.00048 0.00081 0.00297
O15 0.00069 0.00022 0.00137
O16 0.00072 -0.00228 0.00060
O17 -0.00007 0.00081 0.00252
O18 -0.00010 0.00107 0.00135
O19 -0.00079 -0.00081 0.00163
O20 -0.00057 0.00037 0.00231
O21 -0.00039 0.00249 0.00298
O22 -0.00211 0.00068 0.00237
O23 0.00075 0.00059 0.00394
O24 0.00107 0.00146 0.00234
K1 0.00203 0.00127 -0.01145
K2 -0.00137 0.00046 -0.00393
K3 0.00123 0.00205 0.00050
K4 -0.00091 -0.00020 0.00229
K5 0.00006 -0.00006 -0.00140
K6 -0.00016 0.00013 -0.00124
K7 -0.00030 0.00118 -0.00225
K8 0.00006 0.00033 -0.00240
Ag1 -0.00020 -0.00004 -0.00028
Ag2 0.00045 0.00375 0.00295
Ag3 0.00126 -0.00116 -0.00207
Ag4 0.00055 -0.00061 -0.00025
Au1 0.00052 -0.00101 -0.00048
Au2 -0.00096 0.00184 -0.00253
Au3 0.00002 0.00159 -0.00044
Au4 -0.00027 0.00055 0.00042
Pb1 0.00479 -0.01987 0.00093
Pb2 0.00137 -0.00031 -0.00117
Pb3 -0.01134 -0.01338 0.02962
Pb4 -0.00013 -0.00259 -0.00568
Pb5 0.00754 0.04264 0.09609
Pb6 -0.00111 -0.00209 -0.00083
Pb7 0.00035 -0.00195 -0.00202
Pb8 0.00283 0.00001 -0.00197
Pb9 -0.00090 -0.00099 -0.00431
Pb10 -0.00176 -0.00068 -0.00284
Pb11 0.00052 0.00043 -0.00217
Pb12 -0.00033 -0.00035 -0.00579

Pb6 moved by 0.01500 0.00003 -0.00002
O1 -0.00003 -0.00228 -0.00169
O2 -0.00070 0.00049 0.00024
O3 0.00201 -0.00099 0.00048
O4 -0.00051 0.00012 -0.00120
O5 0.00022 -0.00078 0.00031
O6 0.00028 0.00026 -0.00173
O7 0.00299 -0.00421 -0.00269
O8 0.02499 0.00601 0.03268
O9 0.00115 -0.00084 0.00183
O10 0.02646 -0.02576 0.01534
O11 0.00049 -0.00146 0.00160
O12 0.03153 0.01613 -0.02688
O13 0.02592 0.00456 0.03408
O14 -0.00001 -0.00077 0.00046
O15 0.02827 -0.02266 0.01462
O16 0.00100 -0.00251 -0.00043
O17 0.04039 0.01804 -0.02856
O18 -0.00013 -0.00065 -0.00050
O19 -0.00051 -0.00119 -0.00154
O20 -0.00014 -0.00008 -0.00127
O21 -0.00004 0.00198 0.00099
O22 -0.00170 0.00069 0.00011
O23 0.00034 -0.00110 0.00044
O24 0.00090 0.00088 -0.00054
K1 0.00012 0.00064 0.00070
K2 0.00006 -0.00030 0.00044
K3 0.00373 -0.00163 0.00063
K4 -0.00456 0.00238 -0.00613
K5 0.00398 -0.00122 0.00129
K6 -0.00510 0.00280 -0.00558
K7 -0.00019 0.00081 0.00018
K8 -0.00002 0.00007 0.00006
Ag1 0.00008 0.00000 0.00019
Ag2 -0.00006 -0.00028 0.00003
Ag3 -0.00541 0.00252 -0.00071
Ag4 -0.00065 0.00044 0.00135
Au1 -0.00074 0.00046 0.00034
Au2 -0.00751 0.00611 0.00107
Au3 -0.01674 -0.00660 -0.00794
Au4 -0.00008 0.00048 -0.00033
Pb1 0.00017 0.00109 -0.00164
Pb2 0.00083 -0.00009 0.00154
Pb3 0.00088 0.00110 0.00071
Pb4 0.06715 -0.00565 0.00797
Pb5 -0.00148 0.00013 0.00236
Pb6 -0.28834 0.01295 -0.04240
Pb7 0.00000 0.00023 0.00106
Pb8 0.07216 -0.00275 0.00817
Pb9 0.00053 0.00062 -0.00003
Pb10 -0.00240 0.00028 0.00049
Pb11 -0.00001 0.00126 0.00039
Pb12 0.00042 0.00025 -0.00037

Pb6 moved by -0.01500 -0.00003 0.00002
O1 -0.00038 -0.00189 -0.00011
O2 -0.00096 0.00097 0.00156
O3 0.00180 -0.00086 0.00169
O4 -0.00082 0.00051 0.00011
O5 0.00034 -0.00030 0.00186
O6 0.00043 0.00172 0.00052
O7 -0.00201 0.00271 0.00086
O8 -0.02394 -0.00188 -0.03105
O9 0.00084 -0.00013 0.00129
O10 -0.02814 0.02310 -0.01685
O11 0.00042 0.00034 0.00059
O12 -0.03919 -0.01712 0.02566
O13 -0.02756 -0.00595 -0.03644
O14 -0.00048 0.00191 0.00056
O15 -0.02506 0.02403 -0.01569
O16 0.00075 -0.00251 -0.00137
O17 -0.03640 -0.01796 0.02560
O18 -0.00034 0.00133 -0.00150
O19 -0.00054 -0.00102 -0.00023
O20 -0.00037 0.00014 0.00048
O21 -0.00041 0.00251 0.00200
O22 -0.00189 0.00081 0.00136
O23 0.00088 0.00079 0.00279
O24 0.00098 0.00133 0.00102
K1 0.00010 0.00079 -0.00054
K2 0.00007 -0.00015 -0.00079
K3 -0.00354 -0.00019 -0.00091
K4 0.00459 -0.00354 0.00586
K5 -0.00366 0.00055 -0.00048
K6 0.00459 -0.00305 0.00694
K7 -0.00022 0.00099 -0.00111
K8 0.00000 0.00018 -0.00124
Ag1 -0.00001 0.00010 -0.00008
Ag2 0.00002 0.00022 -0.00010
Ag3 0.00613 -0.00334 -0.00084
Ag4 -0.00009 -0.00003 0.00056
Au1 0.00022 -0.00037 0.00000
Au2 0.00823 -0.00482 -0.00090
Au3 0.01650 0.00932 0.00660
Au4 0.00002 0.00087 0.00045
Pb1 0.00050 0.00057 -0.00254
Pb2 0.00107 -0.00056 0.00002
Pb3 -0.00105 -0.00105 -0.00176
Pb4 -0.06919 0.00653 -0.00732
Pb5 -0.00014 -0.00181 0.00057
Pb6 0.28788 -0.01376 0.04799
Pb7 -0.00002 -0.00280 -0.00075
Pb8 -0.06732 0.00343 -0.00895
Pb9 -0.00077 -0.00105 -0.00111
Pb10 -0.00207 -0.00017 -0.00098
Pb11 0.00031 0.00092 -0.00033
Pb12 -0.00010 -0.00037 -0.00300

Pb6 moved by 0.00122 0.01495 0.00000
O1 0.00000 -0.00230 -0.00185
O2 -0.00072 0.00037 0.00015
O3 0.00203 -0.00100 0.00035
O4 -0.00051 -0.00009 -0.00183
O5 0.00021 -0.00082 0.00014
O6 0.00029 -0.00015 -0.00202
O7 0.00124 -0.00430 -0.00236
O8 0.01379 0.01651 0.02035
O9 0.00107 -0.00069 0.00273
O10 -0.03613 0.05396 -0.02558
O11 0.00043 -0.00231 0.00225
O12 0.00932 0.02347 -0.00875
O13 0.01325 0.01698 0.02261
O14 -0.00028 -0.00192 -0.00031
O15 -0.03510 0.05716 -0.02554
O16 0.00090 -0.00248 0.00027
O17 0.01098 0.02297 -0.00720
O18 -0.00011 -0.00135 0.00004
O19 -0.00054 -0.00126 -0.00163
O20 -0.00012 -0.00010 -0.00146
O21 0.00003 0.00202 0.00057
O22 -0.00168 0.00067 -0.00003
O23 0.00042 -0.00131 0.00015
O24 0.00090 0.00085 -0.00071
K1 0.00013 0.00062 0.00085
K2 0.00005 -0.00031 0.00058
K3 -0.00116 -0.00111 -0.00528
K4 0.00206 0.00252 -0.01470
K5 -0.00111 -0.00081 -0.00442
K6 0.00191 0.00287 -0.01439
K7 -0.00018 0.00080 0.00033
K8 -0.00003 0.00005 0.00020
Ag1 0.00009 0.00000 0.00022
Ag2 -0.00023 -0.00064 0.00029
Ag3 -0.00361 0.00647 0.00879
Ag4 -0.00071 0.00048 0.00145
Au1 -0.00085 0.00052 0.00038
Au2 -0.00496 0.00931 0.01074
Au3 0.03241 0.06160 0.00928
Au4 -0.00026 0.00015 -0.00018
Pb1 0.00020 0.00114 -0.00182
Pb2 0.00081 -0.00004 0.00169
Pb3 0.00089 0.00221 0.00066
Pb4 -0.00054 -0.00226 0.01384
Pb5 -0.00051 0.00125 0.00301
Pb6 -0.00982 -0.26396 0.00199
Pb7 0.00029 0.00087 0.00166
Pb8 0.00667 -0.00008 0.01325
Pb9 0.00081 0.00154 0.00036
Pb10 -0.00243 0.00032 0.00064
Pb11 -0.00003 0.00129 0.00032
Pb12 0.00047 0.00030 -0.00009

Pb6 moved by -0.00122 -0.01495 0.00000
O1 -0.00042 -0.00187 0.00005
O2 -0.00094 0.00109 0.00164
O3 0.00178 -0.00085 0.00183
O4 -0.00082 0.00071 0.00074
O5 0.00035 -0.00025 0.00203
O6 0.00042 0.00213 0.00081
O7 -0.00024 0.00281 0.00054
O8 -0.01263 -0.01308 -0.01959
O9 0.00093 -0.00028 0.00040
O10 0.03779 -0.06133 0.02584
O11 0.00048 0.00119 -0.00006
O12 -0.01182 -0.02285 0.00494
O13 -0.01489 -0.01755 -0.02392
O14 -0.00025 0.00306 0.00133
O15 0.03513 -0.05132 0.02278
O16 0.00084 -0.00254 -0.00207
O17 -0.01239 -0.02459 0.00693
O18 -0.00035 0.00202 -0.00204
O19 -0.00050 -0.00096 -0.00013
O20 -0.00039 0.00016 0.00066
O21 -0.00048 0.00247 0.00243
O22 -0.00191 0.00082 0.00150
O23 0.00080 0.00099 0.00308
O24 0.00099 0.00137 0.00119
K1 0.00008 0.00080 -0.00069
K2 0.00009 -0.00014 -0.00093
K3 0.00138 -0.00065 0.00494
K4 -0.00212 -0.00367 0.01466
K5 0.00140 0.00008 0.00530
K6 -0.00232 -0.00313 0.01550
K7 -0.00023 0.00100 -0.00125
K8 0.00000 0.00020 -0.00139
Ag1 -0.00003 0.00010 -0.00011
Ag2 0.00018 0.00057 -0.00036
Ag3 0.00437 -0.00731 -0.01052
Ag4 -0.00003 -0.00006 0.00047
Au1 0.00032 -0.00043 -0.00004
Au2 0.00564 -0.00801 -0.01041
Au3 -0.03264 -0.05890 -0.01062
Au4 0.00021 0.00120 0.00029
Pb1 0.00047 0.00052 -0.00237
Pb2 0.00110 -0.00060 -0.00013
Pb3 -0.00107 -0.00215 -0.00171
Pb4 -0.00151 0.00184 -0.01362
Pb5 -0.00110 -0.00293 -0.00009
Pb6 0.00933 0.26337 0.00322
Pb7 -0.00030 -0.00343 -0.00134
Pb8 -0.00181 0.00207 -0.01357
Pb9 -0.00105 -0.00198 -0.00150
Pb10 -0.00204 -0.00021 -0.00113
Pb11 0.00033 0.00090 -0.00025
Pb12 -0.00014 -0.00042 -0.00328

Pb6 moved by 0.00163 0.00111 0.01487
O1 0.00070 -0.00322 -0.00504
O2 0.00008 -0.00040 -0.00325
O3 0.00247 -0.00129 -0.00201
O4 -0.00005 0.00014 -0.00362
O5 -0.00006 -0.00190 -0.00293
O6 -0.00005 -0.00038 -0.00471
O7 0.00566 -0.00381 -0.00571
O8 0.03594 0.01100 0.08736
O9 0.00179 -0.00118 -0.00163
O10 0.00777 -0.01286 0.02581
O11 -0.00024 -0.00183 -0.00287
O12 -0.00987 0.00125 0.03479
O13 0.03127 0.00874 0.08776
O14 0.00145 0.00091 -0.00082
O15 0.00964 -0.01200 0.02582
O16 0.00138 -0.00256 -0.00351
O17 -0.01059 0.00062 0.03706
O18 -0.00074 -0.00082 -0.00519
O19 -0.00007 -0.00158 -0.00528
O20 0.00023 -0.00063 -0.00492
O21 0.00007 0.00161 -0.00095
O22 -0.00129 0.00042 -0.00250
O23 -0.00007 -0.00175 -0.00247
O24 0.00074 -0.00014 -0.00380
K1 0.00022 0.00031 0.00311
K2 -0.00001 -0.00058 0.00281
K3 0.00304 -0.00499 0.00140
K4 -0.00482 -0.01340 0.01505
K5 0.00318 -0.00454 0.00279
K6 -0.00515 -0.01326 0.01655
K7 -0.00005 0.00043 0.00271
K8 -0.00013 -0.00019 0.00263
Ag1 0.00025 -0.00022 0.00075
Ag2 0.00013 -0.00033 0.00091
Ag3 -0.00962 0.01384 0.01279
Ag4 -0.00195 0.00158 0.00308
Au1 -0.00291 0.00232 0.00106
Au2 -0.01441 0.01891 0.01947
Au3 -0.00914 -0.00158 -0.00201
Au4 0.00041 0.00097 -0.00073
Pb1 -0.00026 0.00213 0.00198
Pb2 0.00032 0.00098 0.00475
Pb3 0.00129 0.00169 0.00689
Pb4 0.01697 0.01197 -0.02972
Pb5 -0.00115 0.00070 0.00503
Pb6 -0.07552 -0.01553 -0.30046
Pb7 0.00048 0.00089 0.00344
Pb8 0.02399 0.01364 -0.02991
Pb9 0.00064 0.00081 0.00556
Pb10 -0.00309 0.00133 0.00360
Pb11 -0.00044 0.00210 0.00392
Pb12 0.00156 0.00165 0.00515

Pb6 moved by -0.00163 -0.00111 -0.01487
O1 -0.00112 -0.00095 0.00324
O2 -0.00174 0.00186 0.00505
O3 0.00134 -0.00056 0.00419
O4 -0.00129 0.00049 0.00253
O5 0.00061 0.00082 0.00510
O6 0.00076 0.00237 0.00351
O7 -0.00461 0.00228 0.00383
O8 -0.03114 -0.00495 -0.07970
O9 0.00022 0.00020 0.00475
O10 -0.00955 0.01144 -0.02790
O11 0.00113 0.00071 0.00506
O12 0.00730 -0.00095 -0.03880
O13 -0.03696 -0.01216 -0.09631
O14 -0.00198 0.00022 0.00180
O15 -0.00630 0.01213 -0.02633
O16 0.00036 -0.00246 0.00171
O17 0.00924 -0.00191 -0.03713
O18 0.00028 0.00148 0.00320
O19 -0.00097 -0.00064 0.00351
O20 -0.00075 0.00068 0.00413
O21 -0.00052 0.00289 0.00395
O22 -0.00231 0.00107 0.00397
O23 0.00128 0.00142 0.00568
O24 0.00115 0.00236 0.00429
K1 0.00000 0.00112 -0.00294
K2 0.00015 0.00013 -0.00316
K3 -0.00277 0.00315 -0.00177
K4 0.00464 0.01188 -0.01492
K5 -0.00294 0.00390 -0.00189
K6 0.00485 0.01340 -0.01562
K7 -0.00036 0.00137 -0.00363
K8 0.00011 0.00044 -0.00381
Ag1 -0.00019 0.00032 -0.00064
Ag2 -0.00017 0.00026 -0.00097
Ag3 0.01045 -0.01501 -0.01467
Ag4 0.00121 -0.00117 -0.00116
Au1 0.00238 -0.00223 -0.00072
Au2 0.01498 -0.01723 -0.01885
Au3 0.00890 0.00430 0.00066
Au4 -0.00047 0.00038 0.00085
Pb1 0.00094 -0.00047 -0.00615
Pb2 0.00158 -0.00162 -0.00320
Pb3 -0.00146 -0.00164 -0.00790
Pb4 -0.01874 -0.01207 0.02945
Pb5 -0.00047 -0.00240 -0.00211
Pb6 0.07553 0.01489 0.30605
Pb7 -0.00051 -0.00344 -0.00311
Pb8 -0.01939 -0.01199 0.03008
Pb9 -0.00087 -0.00123 -0.00671
Pb10 -0.00138 -0.00122 -0.00409
Pb11 0.00074 0.00009 -0.00386
Pb12 -0.00123 -0.00177 -0.00852

Pb7 moved by 0.01500 0.00003 -0.00002
O1 -0.00030 -0.00197 -0.00052
O2 -0.00091 0.00083 0.00128
O3 0.00181 -0.00088 0.00137
O4 -0.00071 0.00036 -0.00024
O5 0.00034 -0.00032 0.00151
O6 0.00038 0.00111 -0.00024
O7 0.00043 -0.00066 -0.00053
O8 0.00044 0.00195 0.00058
O9 0.00094 -0.00046 0.00186
O10 -0.00108 -0.00050 -0.00093
O11 0.00049 -0.00044 0.00146
O12 -0.00087 0.00060 -0.00149
O13 -0.00102 0.00018 -0.00082
O14 -0.00461 0.00990 -0.00729
O15 0.00162 -0.00009 -0.00040
O16 -0.00185 -0.01275 -0.00386
O17 -0.00109 -0.00060 -0.00004
O18 0.01171 -0.00881 0.00129
O19 -0.00137 0.00253 0.00273
O20 -0.00017 0.00022 -0.00004
O21 -0.01313 0.00012 -0.00564
O22 -0.00186 0.00088 0.00100
O23 0.01671 0.00397 0.01100
O24 0.00090 0.00130 0.00052
K1 0.00010 0.00075 -0.00021
K2 0.00007 -0.00019 -0.00046
K3 0.00011 -0.00086 -0.00045
K4 -0.00002 -0.00060 -0.00036
K5 -0.00264 0.00212 0.00006
K6 0.00182 -0.00011 0.00154
K7 -0.00228 0.00037 -0.00296
K8 0.00158 -0.00019 0.00027
Ag1 0.00002 0.00008 0.00002
Ag2 -0.00004 0.00000 -0.00012
Ag3 0.01040 -0.00736 -0.00358
Ag4 0.00042 -0.00010 0.00116
Au1 -0.00002 -0.00016 0.00009
Au2 0.00054 0.00048 0.00007
Au3 -0.00021 0.00129 -0.00034
Au4 0.01032 0.01158 0.00635
Pb1 0.00039 0.00071 -0.00246
Pb2 0.00101 -0.00046 0.00042
Pb3 -0.00021 -0.00015 -0.00117
Pb4 -0.00100 -0.00004 -0.00026
Pb5 -0.00075 -0.00096 0.00111
Pb6 -0.00021 -0.00012 0.00309
Pb7 -0.08334 -0.00404 -0.00815
Pb8 0.00184 -0.00031 -0.00105
Pb9 0.06913 -0.00183 0.01357
Pb10 -0.00216 -0.00014 -0.00062
Pb11 -0.01168 0.00398 -0.00589
Pb12 0.00001 -0.00025 -0.00226

Pb7 moved by -0.01500 -0.00003 0.00002
O1 -0.00012 -0.00220 -0.00128
O2 -0.00075 0.00062 0.00051
O3 0.00201 -0.00096 0.00080
O4 -0.00062 0.00027 -0.00085
O5 0.00022 -0.00075 0.00066
O6 0.00033 0.00087 -0.00098
O7 0.00059 -0.00086 -0.00130
O8 0.00053 0.00181 -0.00010
O9 0.00105 -0.00051 0.00127
O10 -0.00072 -0.00104 -0.00091
O11 0.00043 -0.00069 0.00073
O12 -0.00149 -0.00017 -0.00238
O13 -0.00035 -0.00108 -0.00010
O14 0.00236 -0.00962 0.00914
O15 0.00174 0.00035 -0.00036
O16 0.00355 0.00773 0.00208
O17 -0.00048 -0.00081 -0.00018
O18 -0.01164 0.00844 -0.00342
O19 0.00032 -0.00473 -0.00451
O20 -0.00035 -0.00017 -0.00076
O21 0.01341 0.00445 0.00810
O22 -0.00173 0.00061 0.00046
O23 -0.01592 -0.00495 -0.00850
O24 0.00098 0.00092 -0.00004
K1 0.00012 0.00067 0.00038
K2 0.00006 -0.00026 0.00011
K3 0.00011 -0.00093 0.00010
K4 -0.00002 -0.00063 0.00021
K5 0.00298 -0.00281 0.00077
K6 -0.00227 -0.00009 -0.00031
K7 0.00182 0.00142 0.00209
K8 -0.00158 0.00042 -0.00149
Ag1 0.00004 0.00002 0.00008
Ag2 0.00000 -0.00007 0.00005
Ag3 -0.00971 0.00647 0.00213
Ag4 -0.00116 0.00052 0.00076
Au1 -0.00051 0.00026 0.00025
Au2 0.00011 0.00090 0.00022
Au3 -0.00003 0.00142 -0.00100
Au4 -0.01028 -0.00995 -0.00627
Pb1 0.00028 0.00095 -0.00172
Pb2 0.00090 -0.00018 0.00114
Pb3 0.00004 0.00020 0.00012
Pb4 -0.00104 -0.00006 0.00037
Pb5 -0.00087 -0.00071 0.00183
Pb6 -0.00024 -0.00072 0.00213
Pb7 0.08433 0.00459 0.00933
Pb8 0.00309 0.00196 0.00081
Pb9 -0.06943 0.00029 -0.01529
Pb10 -0.00231 0.00026 0.00014
Pb11 0.01194 -0.00162 0.00606
Pb12 0.00032 0.00014 -0.00110

Pb7 moved by 0.00122 0.01495 0.00000
O1 -0.00007 -0.00227 -0.00157
O2 -0.00068 0.00055 0.00023
O3 0.00211 -0.00097 0.00064
O4 -0.00057 0.00026 -0.00105
O5 0.00013 -0.00087 0.00040
O6 0.00030 0.00079 -0.00123
O7 0.00063 -0.00090 -0.00156
O8 0.00061 0.00162 -0.00020
O9 0.00108 -0.00054 0.00103
O10 -0.00051 -0.00058 -0.00180
O11 0.00042 -0.00076 0.00044
O12 -0.00102 -0.00072 -0.00325
O13 -0.00232 -0.00278 -0.00451
O14 0.01372 0.02404 -0.00064
O15 0.00206 -0.00077 0.00072
O16 0.00291 -0.01403 0.00002
O17 -0.00121 -0.00228 0.00070
O18 -0.00649 0.04876 -0.00695
O19 -0.00012 -0.00302 -0.00421
O20 -0.00042 -0.00030 -0.00069
O21 -0.01597 0.01340 0.00467
O22 -0.00177 0.00073 0.00024
O23 0.00699 0.02129 0.02276
O24 0.00089 0.00092 -0.00044
K1 0.00012 0.00065 0.00057
K2 0.00006 -0.00029 0.00030
K3 0.00012 -0.00098 0.00040
K4 -0.00002 -0.00072 0.00046
K5 0.00150 0.01080 -0.00564
K6 -0.00112 0.00346 -0.00208
K7 -0.00074 -0.00143 -0.00089
K8 0.00026 -0.00085 -0.00063
Ag1 0.00007 0.00004 0.00014
Ag2 0.00001 -0.00008 0.00011
Ag3 0.00221 -0.00577 -0.00254
Ag4 -0.00073 0.00142 0.00108
Au1 -0.00069 0.00041 0.00031
Au2 -0.00008 0.00096 0.00031
Au3 -0.00051 0.00079 -0.00055
Au4 0.00557 0.00435 0.00067
Pb1 0.00024 0.00104 -0.00145
Pb2 0.00084 -0.00010 0.00142
Pb3 0.00011 0.00029 0.00058
Pb4 -0.00116 0.00047 0.00010
Pb5 -0.00090 -0.00064 0.00209
Pb6 0.00129 0.00162 0.00451
Pb7 -0.01115 -0.13508 -0.03695
Pb8 0.00128 0.00119 0.00246
Pb9 0.00280 -0.00078 0.01390
Pb10 -0.00228 0.00053 0.00041
Pb11 0.00191 0.03697 0.01786
Pb12 0.00034 0.00013 -0.00070

Pb7 moved by -0.00122 -0.01495 0.00000
O1 -0.00035 -0.00189 -0.00022
O2 -0.00098 0.00091 0.00157
O3 0.00170 -0.00088 0.00154
O4 -0.00076 0.00037 -0.00003
O5 0.00043 -0.00020 0.00178
O6 0.00040 0.00119 0.00002
O7 0.00039 -0.00062 -0.00026
O8 0.00036 0.00215 0.00069
O9 0.00091 -0.00043 0.00211
O10 -0.00130 -0.00095 -0.00002
O11 0.00050 -0.00037 0.00177
O12 -0.00132 0.00118 -0.00059
O13 0.00086 0.00191 0.00352
O14 -0.01500 -0.02317 0.00191
O15 0.00130 0.00102 -0.00150
O16 -0.00104 0.00897 -0.00173
O17 -0.00034 0.00091 -0.00094
O18 0.00804 -0.05249 0.00481
O19 -0.00099 0.00078 0.00244
O20 -0.00009 0.00037 -0.00010
O21 0.01540 -0.00866 -0.00158
O22 -0.00182 0.00076 0.00123
O23 -0.00641 -0.02239 -0.02086
O24 0.00100 0.00131 0.00093
K1 0.00009 0.00078 -0.00041
K2 0.00008 -0.00016 -0.00066
K3 0.00010 -0.00081 -0.00075
K4 -0.00002 -0.00051 -0.00062
K5 -0.00121 -0.01155 0.00672
K6 0.00069 -0.00364 0.00335
K7 0.00032 0.00322 0.00002
K8 -0.00026 0.00110 -0.00055
Ag1 -0.00001 0.00006 -0.00004
Ag2 -0.00005 0.00001 -0.00018
Ag3 -0.00147 0.00483 0.00082
Ag4 -0.00001 -0.00102 0.00084
Au1 0.00017 -0.00032 0.00003
Au2 0.00074 0.00041 -0.00003
Au3 0.00027 0.00193 -0.00079
Au4 -0.00562 -0.00308 -0.00062
Pb1 0.00044 0.00062 -0.00274
Pb2 0.00107 -0.00054 0.00013
Pb3 -0.00028 -0.00024 -0.00165
Pb4 -0.00089 -0.00057 0.00002
Pb5 -0.00071 -0.00103 0.00084
Pb6 -0.00173 -0.00248 0.00071
Pb7 0.01066 0.13800 0.03864
Pb8 0.00361 0.00039 -0.00272
Pb9 -0.00313 0.00060 -0.01509
Pb10 -0.00219 -0.00043 -0.00090
Pb11 -0.00151 -0.03513 -0.01818
Pb12 -0.00002 -0.00026 -0.00268

Pb7 moved by 0.00163 0.00111 0.01487
O1 0.00034 -0.00269 -0.00332
O2 -0.00033 0.00008 -0.00142
O3 0.00224 -0.00092 -0.00046
O4 -0.00035 0.00010 -0.00232
O5 0.00003 -0.00099 -0.00092
O6 0.00018 0.00025 -0.00278
O7 0.00096 -0.00135 -0.00318
O8 0.00091 0.00124 -0.00200
O9 0.00131 -0.00067 -0.00022
O10 0.00001 -0.00100 -0.00250
O11 0.00030 -0.00129 -0.00110
O12 -0.00197 -0.00125 -0.00436
O13 -0.00156 -0.00074 -0.00096
O14 0.00489 0.00253 0.01920
O15 0.00158 0.00017 -0.00112
O16 0.00068 -0.00382 0.00622
O17 -0.00046 -0.00285 -0.00130
O18 0.00229 0.00445 0.01797
O19 -0.00224 -0.00621 -0.00178
O20 -0.00039 0.00108 -0.00244
O21 -0.00681 0.00722 0.01794
O22 -0.00178 0.00062 -0.00185
O23 0.01046 0.01779 0.05415
O24 0.00109 0.00108 -0.00294
K1 0.00018 0.00049 0.00174
K2 0.00001 -0.00042 0.00145
K3 0.00017 -0.00113 0.00152
K4 -0.00006 -0.00083 0.00161
K5 -0.00085 -0.00323 -0.00037
K6 0.00065 -0.00075 -0.00185
K7 -0.00240 -0.00024 0.01039
K8 0.00163 -0.00076 0.00315
Ag1 0.00024 0.00013 0.00039
Ag2 0.00008 -0.00022 0.00046
Ag3 0.00129 -0.00019 0.00099
Ag4 -0.00082 0.00125 0.00175
Au1 -0.00175 0.00134 0.00066
Au2 -0.00111 0.00186 0.00069
Au3 -0.00027 0.00122 -0.00095
Au4 0.00105 -0.00663 0.00093
Pb1 -0.00001 0.00155 0.00010
Pb2 0.00061 0.00039 0.00335
Pb3 0.00064 0.00104 0.00330
Pb4 -0.00130 0.00069 0.00190
Pb5 -0.00114 -0.00011 0.00363
Pb6 0.00079 0.00118 0.00586
Pb7 -0.01726 -0.04757 -0.09719
Pb8 0.00140 0.00344 0.00612
Pb9 0.01579 0.01193 -0.03003
Pb10 -0.00264 0.00013 0.00162
Pb11 -0.00686 0.02239 -0.00198
Pb12 0.00057 0.00023 0.00223

Pb7 moved by -0.00163 -0.00111 -0.01487
O1 -0.00075 -0.00148 0.00151
O2 -0.00133 0.00138 0.00320
O3 0.00157 -0.00093 0.00262
O4 -0.00098 0.00053 0.00122
O5 0.00052 -0.00010 0.00308
O6 0.00052 0.00172 0.00155
O7 0.00006 -0.00017 0.00134
O8 0.00006 0.00252 0.00248
O9 0.00069 -0.00030 0.00335
O10 -0.00178 -0.00053 0.00067
O11 0.00062 0.00015 0.00329
O12 -0.00041 0.00167 0.00048
O13 0.00013 -0.00016 0.00004
O14 -0.00528 -0.00125 -0.01810
O15 0.00178 0.00009 0.00036
O16 0.00110 -0.00117 -0.00800
O17 -0.00108 0.00142 0.00109
O18 -0.00295 -0.00339 -0.01997
O19 0.00117 0.00405 -0.00005
O20 -0.00011 -0.00105 0.00163
O21 0.00666 -0.00273 -0.01502
O22 -0.00181 0.00087 0.00332
O23 -0.01112 -0.02078 -0.05451
O24 0.00079 0.00112 0.00343
K1 0.00004 0.00094 -0.00156
K2 0.00012 -0.00003 -0.00180
K3 0.00005 -0.00066 -0.00186
K4 0.00002 -0.00040 -0.00176
K5 0.00114 0.00252 0.00120
K6 -0.00108 0.00057 0.00304
K7 0.00204 0.00206 -0.01152
K8 -0.00168 0.00101 -0.00437
Ag1 -0.00018 -0.00003 -0.00029
Ag2 -0.00012 0.00015 -0.00052
Ag3 -0.00039 -0.00074 -0.00265
Ag4 0.00007 -0.00083 0.00018
Au1 0.00122 -0.00124 -0.00032
Au2 0.00175 -0.00047 -0.00040
Au3 0.00002 0.00150 -0.00038
Au4 -0.00112 0.00800 -0.00076
Pb1 0.00068 0.00011 -0.00428
Pb2 0.00129 -0.00103 -0.00179
Pb3 -0.00081 -0.00098 -0.00434
Pb4 -0.00075 -0.00078 -0.00178
Pb5 -0.00048 -0.00156 -0.00069
Pb6 -0.00123 -0.00202 -0.00066
Pb7 0.01901 0.04736 0.10095
Pb8 0.00347 -0.00174 -0.00620
Pb9 -0.01629 -0.01240 0.02910
Pb10 -0.00184 -0.00001 -0.00210
Pb11 0.00721 -0.02047 0.00210
Pb12 -0.00023 -0.00033 -0.00558

Pb8 moved by 0.01500 0.00003 -0.00002
O1 -0.00029 -0.00198 -0.00052
O2 -0.00092 0.00084 0.00127
O3 0.00186 -0.00089 0.00137
O4 -0.00076 0.00033 -0.00027
O5 0.00030 -0.00042 0.00145
O6 0.00040 0.00117 -0.00020
O7 0.00030 -0.00037 -0.00044
O8 -0.00036 0.00512 0.00358
O9 0.00094 -0.00032 0.00186
O10 -0.01419 -0.00290 -0.00778
O11 0.00043 -0.00041 0.00137
O12 0.01557 0.00529 0.00878
O13 -0.00383 0.00952 -0.00875
O14 -0.00064 0.00121 0.00011
O15 -0.00093 -0.00990 -0.00322
O16 0.00082 -0.00273 -0.00094
O17 0.01060 -0.00861 0.00197
O18 -0.00054 0.00043 -0.00092
O19 -0.00052 -0.00109 -0.00053
O20 -0.00032 0.00009 0.00003
O21 -0.00040 0.00251 0.00148
O22 -0.00185 0.00077 0.00103
O23 0.00091 0.00021 0.00206
O24 0.00097 0.00122 0.00061
K1 0.00010 0.00075 -0.00020
K2 0.00007 -0.00019 -0.00045
K3 -0.00191 -0.00140 -0.00266
K4 0.00153 -0.00093 0.00072
K5 -0.00270 0.00212 0.00010
K6 0.00183 -0.00011 0.00154
K7 -0.00021 0.00094 -0.00075
K8 -0.00001 0.00014 -0.00090
Ag1 0.00001 0.00008 -0.00001
Ag2 -0.00003 -0.00001 -0.00007
Ag3 0.01054 -0.00739 -0.00373
Ag4 -0.00024 0.00009 0.00077
Au1 -0.00002 -0.00016 0.00009
Au2 0.00139 0.00009 0.00032
Au3 0.00991 0.01203 0.00551
Au4 -0.00011 0.00059 0.00040
Pb1 0.00040 0.00070 -0.00245
Pb2 0.00101 -0.00044 0.00042
Pb3 -0.00026 -0.00016 -0.00116
Pb4 -0.01300 0.00323 -0.00568
Pb5 -0.00070 -0.00098 0.00107
Pb6 0.06955 -0.00133 0.01731
Pb7 -0.00065 -0.00241 -0.00073
Pb8 -0.08203 -0.00532 -0.00964
Pb9 -0.00010 0.00010 -0.00008
Pb10 -0.00216 -0.00006 -0.00059
Pb11 0.00018 0.00111 -0.00027
Pb12 0.00003 -0.00022 -0.00231

Pb8 moved by -0.01500 -0.00003 0.00002
O1 -0.00013 -0.00218 -0.00127
O2 -0.00074 0.00062 0.00053
O3 0.00195 -0.00096 0.00081
O4 -0.00058 0.00030 -0.00081
O5 0.00025 -0.00066 0.00072
O6 0.00031 0.00081 -0.00101
O7 0.00072 -0.00115 -0.00138
O8 0.00133 -0.00137 -0.00308
O9 0.00106 -0.00065 0.00128
O10 0.01164 0.00128 0.00650
O11 0.00049 -0.00071 0.00083
O12 -0.01749 -0.00419 -0.01191
O13 0.00409 -0.00959 0.00696
O14 0.00006 -0.00009 0.00084
O15 0.00433 0.01016 0.00244
O16 0.00092 -0.00230 -0.00087
O17 -0.01271 0.00824 -0.00205
O18 0.00007 0.00025 -0.00107
O19 -0.00052 -0.00112 -0.00123
O20 -0.00020 -0.00003 -0.00082
O21 -0.00005 0.00198 0.00152
O22 -0.00175 0.00072 0.00045
O23 0.00030 -0.00053 0.00117
O24 0.00092 0.00100 -0.00012
K1 0.00012 0.00067 0.00036
K2 0.00006 -0.00026 0.00010
K3 0.00217 -0.00038 0.00226
K4 -0.00159 -0.00028 -0.00086
K5 0.00296 -0.00283 0.00085
K6 -0.00224 -0.00006 -0.00030
K7 -0.00020 0.00086 -0.00018
K8 -0.00001 0.00011 -0.00029
Ag1 0.00005 0.00003 0.00012
Ag2 -0.00001 -0.00006 0.00000
Ag3 -0.00968 0.00649 0.00189
Ag4 -0.00050 0.00032 0.00115
Au1 -0.00050 0.00025 0.00025
Au2 -0.00072 0.00129 -0.00004
Au3 -0.01025 -0.00958 -0.00681
Au4 0.00006 0.00076 -0.00028
Pb1 0.00028 0.00096 -0.00174
Pb2 0.00090 -0.00020 0.00114
Pb3 0.00009 0.00021 0.00009
Pb4 0.01099 -0.00351 0.00570
Pb5 -0.00092 -0.00070 0.00184
Pb6 -0.06993 0.00159 -0.01152
Pb7 0.00060 -0.00017 0.00107
Pb8 0.08601 0.00386 0.00848
Pb9 -0.00013 -0.00055 -0.00107
Pb10 -0.00232 0.00017 0.00010
Pb11 0.00012 0.00107 0.00033
Pb12 0.00029 0.00010 -0.00107

Pb8 moved by 0.00122 0.01495 0.00000
O1 -0.00006 -0.00226 -0.00157
O2 -0.00069 0.00053 0.00022
O3 0.00200 -0.00098 0.00059
O4 -0.00044 0.00035 -0.00100
O5 0.00022 -0.00075 0.00044
O6 0.00022 0.00064 -0.00133
O7 0.00073 -0.00136 -0.00151
O8 0.00080 0.00032 -0.00270
O9 0.00100 -0.00061 0.00109
O10 -0.01611 0.01042 0.00210
O11 0.00038 -0.00081 0.00039
O12 0.00572 0.02243 0.02084
O13 0.01385 0.02313 -0.00150
O14 -0.00186 -0.00180 -0.00351
O15 0.00350 -0.01117 0.00051
O16 0.00128 -0.00341 0.00027
O17 -0.00888 0.05223 -0.00533
O18 -0.00068 -0.00131 -0.00017
O19 -0.00044 -0.00132 -0.00137
O20 -0.00020 -0.00004 -0.00110
O21 0.00017 0.00246 0.00058
O22 -0.00172 0.00070 0.00018
O23 0.00076 -0.00112 0.00025
O24 0.00092 0.00093 -0.00045
K1 0.00012 0.00064 0.00058
K2 0.00006 -0.00029 0.00031
K3 -0.00042 -0.00310 -0.00074
K4 0.00024 -0.00153 -0.00016
K5 0.00148 0.01082 -0.00595
K6 -0.00110 0.00351 -0.00208
K7 -0.00019 0.00080 0.00015
K8 -0.00001 0.00001 -0.00001
Ag1 0.00007 0.00002 0.00016
Ag2 0.00001 -0.00006 0.00009
Ag3 0.00229 -0.00577 -0.00250
Ag4 -0.00062 0.00040 0.00129
Au1 -0.00070 0.00041 0.00031
Au2 -0.00069 0.00173 0.00039
Au3 0.00549 0.00524 -0.00026
Au4 -0.00042 0.00006 0.00016
Pb1 0.00023 0.00108 -0.00144
Pb2 0.00085 -0.00011 0.00143
Pb3 0.00014 0.00029 0.00061
Pb4 0.00145 0.03537 0.01778
Pb5 -0.00087 -0.00042 0.00223
Pb6 0.00245 -0.00150 0.01709
Pb7 -0.00119 -0.00085 0.00279
Pb8 -0.00851 -0.13787 -0.03933
Pb9 0.00140 0.00183 0.00131
Pb10 -0.00237 0.00024 0.00037
Pb11 -0.00003 0.00159 0.00005
Pb12 0.00037 0.00019 -0.00058

Pb8 moved by -0.00122 -0.01495 0.00000
O1 -0.00036 -0.00190 -0.00023
O2 -0.00097 0.00092 0.00157
O3 0.00181 -0.00087 0.00158
O4 -0.00089 0.00028 -0.00009
O5 0.00033 -0.00033 0.00172
O6 0.00049 0.00133 0.00011
O7 0.00029 -0.00017 -0.00033
O8 0.00024 0.00346 0.00319
O9 0.00099 -0.00036 0.00205
O10 0.01444 -0.01220 -0.00403
O11 0.00054 -0.00032 0.00181
O12 -0.00745 -0.02125 -0.02340
O13 -0.01453 -0.02377 0.00027
O14 0.00138 0.00288 0.00455
O15 -0.00027 0.01147 -0.00137
O16 0.00048 -0.00161 -0.00206
O17 0.00531 -0.04924 0.00530
O18 0.00021 0.00195 -0.00181
O19 -0.00060 -0.00090 -0.00040
O20 -0.00032 0.00009 0.00030
O21 -0.00060 0.00202 0.00241
O22 -0.00187 0.00080 0.00128
O23 0.00044 0.00077 0.00296
O24 0.00097 0.00129 0.00093
K1 0.00010 0.00078 -0.00041
K2 0.00008 -0.00016 -0.00065
K3 0.00065 0.00131 0.00033
K4 -0.00030 0.00031 0.00000
K5 -0.00117 -0.01147 0.00664
K6 0.00067 -0.00369 0.00328
K7 -0.00022 0.00100 -0.00107
K8 -0.00001 0.00024 -0.00117
Ag1 -0.00001 0.00008 -0.00006
Ag2 -0.00005 -0.00001 -0.00016
Ag3 -0.00148 0.00492 0.00092
Ag4 -0.00012 0.00001 0.00064
Au1 0.00017 -0.00031 0.00003
Au2 0.00134 -0.00034 -0.00011
Au3 -0.00573 -0.00245 -0.00100
Au4 0.00036 0.00128 -0.00004
Pb1 0.00044 0.00058 -0.00274
Pb2 0.00105 -0.00053 0.00013
Pb3 -0.00030 -0.00024 -0.00165
Pb4 -0.00357 -0.03515 -0.01728
Pb5 -0.00075 -0.00125 0.00071
Pb6 -0.00279 0.00039 -0.01183
Pb7 0.00118 -0.00166 -0.00244
Pb8 0.01388 0.13408 0.03772
Pb9 -0.00164 -0.00226 -0.00246
Pb10 -0.00211 -0.00013 -0.00086
Pb11 0.00034 0.00059 0.00001
Pb12 -0.00004 -0.00030 -0.00278

Pb8 moved by 0.00163 0.00111 0.01487
O1 0.00030 -0.00272 -0.00318
O2 -0.00030 0.00013 -0.00150
O3 0.00222 -0.00112 -0.00060
O4 -0.00028 0.00040 -0.00209
O5 0.00009 -0.00129 -0.00110
O6 0.00014 0.00058 -0.00258
O7 0.00066 -0.00006 -0.00309
O8 -0.00121 -0.00288 -0.00086
O9 0.00099 -0.00074 -0.00100
O10 -0.00801 0.00441 0.01600
O11 0.00058 -0.00063 -0.00203
O12 0.01086 0.02118 0.05551
O13 0.00454 0.00142 0.01816
O14 -0.00113 0.00027 -0.00004
O15 0.00125 -0.00151 0.00663
O16 0.00077 -0.00248 -0.00158
O17 0.00193 0.00312 0.01883
O18 0.00005 -0.00182 -0.00219
O19 -0.00032 -0.00150 -0.00327
O20 -0.00001 -0.00030 -0.00285
O21 0.00062 0.00204 -0.00012
O22 -0.00152 0.00057 -0.00106
O23 -0.00010 -0.00157 -0.00086
O24 0.00083 0.00043 -0.00200
K1 0.00018 0.00049 0.00171
K2 0.00002 -0.00042 0.00143
K3 -0.00206 -0.00210 0.01068
K4 0.00157 -0.00149 0.00356
K5 -0.00084 -0.00326 -0.00030
K6 0.00064 -0.00069 -0.00189
K7 -0.00012 0.00062 0.00133
K8 -0.00007 -0.00011 0.00121
Ag1 0.00015 -0.00009 0.00043
Ag2 0.00017 0.00001 0.00039
Ag3 0.00125 -0.00018 0.00093
Ag4 -0.00125 0.00097 0.00211
Au1 -0.00173 0.00132 0.00065
Au2 -0.00058 0.00165 0.00111
Au3 0.00110 -0.00584 0.00015
Au4 -0.00013 0.00056 -0.00027
Pb1 0.00000 0.00155 0.00046
Pb2 0.00061 0.00040 0.00297
Pb3 0.00033 0.00035 0.00348
Pb4 -0.00763 0.02160 -0.00185
Pb5 -0.00117 -0.00081 0.00337
Pb6 0.01568 0.01202 -0.02682
Pb7 -0.00106 0.00126 0.00625
Pb8 -0.01694 -0.04851 -0.10258
Pb9 0.00093 0.00133 0.00263
Pb10 -0.00270 0.00075 0.00186
Pb11 -0.00024 0.00179 0.00180
Pb12 0.00092 0.00087 0.00206

Pb8 moved by -0.00163 -0.00111 -0.01487
O1 -0.00072 -0.00144 0.00139
O2 -0.00136 0.00133 0.00331
O3 0.00159 -0.00073 0.00278
O4 -0.00105 0.00023 0.00101
O5 0.00047 0.00021 0.00328
O6 0.00056 0.00140 0.00138
O7 0.00034 -0.00143 0.00127
O8 0.00219 0.00660 0.00140
O9 0.00099 -0.00023 0.00413
O10 0.00591 -0.00595 -0.01775
O11 0.00035 -0.00048 0.00423
O12 -0.01130 -0.01806 -0.05572
O13 -0.00611 -0.00249 -0.01923
O14 0.00061 0.00086 0.00099
O15 0.00208 0.00172 -0.00741
O16 0.00099 -0.00255 -0.00023
O17 -0.00330 -0.00491 -0.01905
O18 -0.00053 0.00252 0.00018
O19 -0.00073 -0.00071 0.00152
O20 -0.00050 0.00036 0.00207
O21 -0.00109 0.00245 0.00313
O22 -0.00208 0.00092 0.00255
O23 0.00134 0.00127 0.00410
O24 0.00106 0.00179 0.00250
K1 0.00004 0.00094 -0.00156
K2 0.00012 -0.00002 -0.00179
K3 0.00224 0.00029 -0.01083
K4 -0.00159 0.00026 -0.00368
K5 0.00114 0.00257 0.00125
K6 -0.00107 0.00050 0.00318
K7 -0.00029 0.00118 -0.00226
K8 0.00004 0.00036 -0.00240
Ag1 -0.00009 0.00019 -0.00033
Ag2 -0.00021 -0.00008 -0.00046
Ag3 -0.00060 -0.00067 -0.00256
Ag4 0.00051 -0.00056 -0.00019
Au1 0.00121 -0.00123 -0.00032
Au2 0.00127 -0.00028 -0.00083
Au3 -0.00133 0.00853 -0.00154
Au4 0.00008 0.00080 0.00039
Pb1 0.00067 0.00010 -0.00465
Pb2 0.00130 -0.00105 -0.00143
Pb3 -0.00051 -0.00031 -0.00455
Pb4 0.00555 -0.02143 0.00192
Pb5 -0.00045 -0.00089 -0.00046
Pb6 -0.01585 -0.01283 0.03182
Pb7 0.00108 -0.00388 -0.00607
Pb8 0.02005 0.04778 0.09886
Pb9 -0.00118 -0.00178 -0.00377
Pb10 -0.00177 -0.00064 -0.00236
Pb11 0.00055 0.00038 -0.00174
Pb12 -0.00059 -0.00099 -0.00545

Pb9 moved by 0.01500 0.00003 -0.00002
O1 -0.00008 -0.00234 -0.00158
O2 -0.00065 0.00053 0.00007
O3 0.00211 -0.00134 0.00040
O4 -0.00056 0.00024 -0.00120
O5 0.00000 -0.00152 -0.00009
O6 0.00029 0.00074 -0.00140
O7 0.00067 -0.00096 -0.00173
O8 0.00059 0.00168 -0.00040
O9 0.00111 -0.00055 0.00093
O10 -0.00070 -0.00105 -0.00143
O11 0.00040 -0.00081 0.00031
O12 -0.00147 -0.00076 -0.00313
O13 -0.00049 -0.00179 -0.00058
O14 0.02645 0.00624 0.03624
O15 0.00181 0.00012 0.00003
O16 0.02796 -0.02729 0.01515
O17 -0.00067 -0.00169 0.00034
O18 0.03295 0.01673 -0.02598
O19 0.02590 0.00386 0.03322
O20 0.00012 -0.00147 -0.00055
O21 0.02667 -0.02127 0.01718
O22 -0.00163 0.00073 0.00109
O23 0.03902 0.01756 -0.02604
O24 0.00105 0.00011 0.00073
K1 0.00012 0.00063 0.00073
K2 0.00006 -0.00029 0.00046
K3 0.00012 -0.00097 0.00045
K4 -0.00003 -0.00067 0.00055
K5 0.00395 -0.00129 0.00144
K6 -0.00498 0.00279 -0.00572
K7 0.00359 0.00002 0.00040
K8 -0.00488 0.00301 -0.00687
Ag1 -0.00003 -0.00019 0.00009
Ag2 0.00002 -0.00010 0.00015
Ag3 -0.00537 0.00239 -0.00079
Ag4 -0.00618 0.00332 0.00104
Au1 -0.00077 0.00047 0.00034
Au2 -0.00015 0.00109 0.00031
Au3 -0.00017 0.00116 -0.00103
Au4 -0.01651 -0.00730 -0.00727
Pb1 0.00021 0.00107 -0.00132
Pb2 0.00081 -0.00007 0.00120
Pb3 0.00017 0.00037 0.00085
Pb4 -0.00115 0.00016 0.00047
Pb5 -0.00093 -0.00058 0.00224
Pb6 0.00043 0.00045 0.00323
Pb7 0.06930 -0.00351 0.00930
Pb8 0.00246 0.00235 0.00084
Pb9 -0.28873 0.00964 -0.05094
Pb10 -0.00239 0.00160 0.00068
Pb11 0.06936 -0.00222 0.00855
Pb12 0.00082 0.00095 -0.00099

Pb9 moved by -0.01500 -0.00003 0.00002
O1 -0.00034 -0.00182 -0.00022
O2 -0.00101 0.00093 0.00172
O3 0.00170 -0.00051 0.00178
O4 -0.00077 0.00039 0.00011
O5 0.00055 0.00044 0.00226
O6 0.00041 0.00123 0.00018
O7 0.00034 -0.00056 -0.00010
O8 0.00038 0.00208 0.00089
O9 0.00089 -0.00043 0.00221
O10 -0.00109 -0.00048 -0.00040
O11 0.00051 -0.00032 0.00188
O12 -0.00089 0.00119 -0.00074
O13 -0.00096 0.00087 -0.00040
O14 -0.02676 -0.00462 -0.03384
O15 0.00155 0.00013 -0.00079
O16 -0.02611 0.02117 -0.01664
O17 -0.00089 0.00029 -0.00056
O18 -0.03875 -0.01746 0.02665
O19 -0.02715 -0.00654 -0.03637
O20 -0.00060 0.00152 -0.00022
O21 -0.02722 0.02685 -0.01449
O22 -0.00196 0.00077 0.00039
O23 -0.03247 -0.01647 0.02661
O24 0.00085 0.00210 -0.00024
K1 0.00010 0.00079 -0.00057
K2 0.00008 -0.00016 -0.00081
K3 0.00010 -0.00082 -0.00080
K4 -0.00002 -0.00055 -0.00070
K5 -0.00368 0.00056 -0.00048
K6 0.00463 -0.00290 0.00683
K7 -0.00397 0.00181 -0.00140
K8 0.00478 -0.00282 0.00580
Ag1 0.00009 0.00029 0.00002
Ag2 -0.00006 0.00003 -0.00022
Ag3 0.00620 -0.00336 -0.00095
Ag4 0.00539 -0.00284 0.00097
Au1 0.00024 -0.00038 0.00000
Au2 0.00080 0.00028 -0.00003
Au3 -0.00008 0.00156 -0.00031
Au4 0.01645 0.00865 0.00738
Pb1 0.00046 0.00059 -0.00287
Pb2 0.00110 -0.00057 0.00035
Pb3 -0.00034 -0.00032 -0.00190
Pb4 -0.00090 -0.00025 -0.00035
Pb5 -0.00069 -0.00109 0.00069
Pb6 -0.00087 -0.00131 0.00198
Pb7 -0.06926 0.00190 -0.00842
Pb8 0.00243 -0.00070 -0.00105
Pb9 0.28849 -0.01007 0.04978
Pb10 -0.00207 -0.00148 -0.00117
Pb11 -0.06912 0.00343 -0.00906
Pb12 -0.00049 -0.00106 -0.00239

Pb9 moved by 0.00122 0.01495 0.00000
O1 -0.00011 -0.00242 -0.00158
O2 -0.00064 0.00053 0.00001
O3 0.00212 -0.00137 0.00001
O4 -0.00055 0.00023 -0.00126
O5 0.00008 -0.00173 -0.00029
O6 0.00029 0.00073 -0.00147
O7 0.00069 -0.00096 -0.00179
O8 0.00055 0.00163 -0.00040
O9 0.00111 -0.00055 0.00087
O10 -0.00064 -0.00101 -0.00178
O11 0.00040 -0.00082 0.00025
O12 -0.00139 -0.00093 -0.00332
O13 -0.00073 -0.00293 -0.00123
O14 0.01402 0.01783 0.02434
O15 0.00169 0.00014 0.00077
O16 -0.03412 0.05090 -0.02529
O17 -0.00066 -0.00236 0.00096
O18 0.01019 0.02369 -0.00752
O19 0.01327 0.01623 0.02205
O20 -0.00020 -0.00259 -0.00119
O21 -0.03844 0.06146 -0.02487
O22 -0.00179 0.00073 0.00184
O23 0.01113 0.02297 -0.00494
O24 0.00107 -0.00055 0.00138
K1 0.00012 0.00063 0.00080
K2 0.00006 -0.00030 0.00053
K3 0.00012 -0.00097 0.00052
K4 -0.00003 -0.00068 0.00061
K5 -0.00114 -0.00076 -0.00446
K6 0.00182 0.00269 -0.01407
K7 -0.00150 0.00054 -0.00539
K8 0.00207 0.00291 -0.01546
Ag1 -0.00015 -0.00048 0.00028
Ag2 0.00002 -0.00010 0.00016
Ag3 -0.00362 0.00644 0.00887
Ag4 -0.00431 0.00732 0.01039
Au1 -0.00080 0.00049 0.00036
Au2 -0.00018 0.00110 0.00034
Au3 -0.00036 0.00084 -0.00085
Au4 0.03288 0.06198 0.01096
Pb1 0.00020 0.00108 -0.00126
Pb2 0.00081 -0.00005 0.00104
Pb3 0.00018 0.00039 0.00096
Pb4 -0.00115 0.00016 0.00031
Pb5 -0.00094 -0.00057 0.00230
Pb6 0.00067 0.00134 0.00347
Pb7 0.00461 -0.00228 0.01333
Pb8 0.00277 0.00297 0.00134
Pb9 -0.01322 -0.26802 -0.00416
Pb10 -0.00204 0.00227 0.00118
Pb11 0.00470 0.00033 0.01316
Pb12 0.00106 0.00187 -0.00081

Pb9 moved by -0.00122 -0.01495 0.00000
O1 -0.00030 -0.00175 -0.00022
O2 -0.00102 0.00093 0.00178
O3 0.00169 -0.00047 0.00217
O4 -0.00078 0.00040 0.00017
O5 0.00047 0.00065 0.00246
O6 0.00041 0.00124 0.00025
O7 0.00033 -0.00056 -0.00004
O8 0.00041 0.00214 0.00088
O9 0.00088 -0.00042 0.00226
O10 -0.00115 -0.00053 -0.00005
O11 0.00052 -0.00031 0.00195
O12 -0.00097 0.00137 -0.00055
O13 -0.00069 0.00201 0.00025
O14 -0.01430 -0.01702 -0.02296
O15 0.00167 0.00011 -0.00153
O16 0.03927 -0.06170 0.02559
O17 -0.00090 0.00096 -0.00118
O18 -0.01078 -0.02281 0.00557
O19 -0.01454 -0.01811 -0.02418
O20 -0.00031 0.00264 0.00042
O21 0.03460 -0.05118 0.02577
O22 -0.00181 0.00077 -0.00036
O23 -0.00979 -0.02348 0.00811
O24 0.00082 0.00277 -0.00089
K1 0.00009 0.00080 -0.00064
K2 0.00008 -0.00015 -0.00088
K3 0.00009 -0.00081 -0.00087
K4 -0.00001 -0.00055 -0.00077
K5 0.00145 0.00010 0.00536
K6 -0.00227 -0.00278 0.01543
K7 0.00108 0.00123 0.00446
K8 -0.00207 -0.00274 0.01416
Ag1 0.00021 0.00058 -0.00017
Ag2 -0.00007 0.00003 -0.00023
Ag3 0.00441 -0.00739 -0.01043
Ag4 0.00356 -0.00685 -0.00855
Au1 0.00027 -0.00039 -0.00002
Au2 0.00084 0.00027 -0.00006
Au3 0.00012 0.00187 -0.00049
Au4 -0.03294 -0.06063 -0.01084
Pb1 0.00047 0.00058 -0.00293
Pb2 0.00110 -0.00059 0.00052
Pb3 -0.00035 -0.00034 -0.00201
Pb4 -0.00090 -0.00026 -0.00019
Pb5 -0.00068 -0.00110 0.00063
Pb6 -0.00110 -0.00219 0.00175
Pb7 -0.00460 -0.00063 -0.01289
Pb8 0.00212 -0.00132 -0.00156
Pb9 0.01297 0.26756 0.00300
Pb10 -0.00243 -0.00214 -0.00166
Pb11 -0.00443 0.00218 -0.01322
Pb12 -0.00073 -0.00199 -0.00258

Pb9 moved by 0.00163 0.00111 0.01487
O1 0.00069 -0.00319 -0.00499
O2 0.00005 -0.00039 -0.00320
O3 0.00250 -0.00155 -0.00183
O4 -0.00012 -0.00008 -0.00372
O5 -0.00048 -0.00219 -0.00291
O6 0.00005 -0.00031 -0.00447
O7 0.00132 -0.00185 -0.00496
O8 0.00132 0.00094 -0.00376
O9 0.00155 -0.00081 -0.00157
O10 -0.00057 -0.00143 -0.00324
O11 0.00017 -0.00186 -0.00275
O12 -0.00194 -0.00142 -0.00584
O13 0.00096 -0.00006 -0.00175
O14 0.03582 0.01273 0.09606
O15 0.00222 0.00011 -0.00305
O16 0.00958 -0.01506 0.02567
O17 -0.00124 -0.00179 -0.00422
O18 -0.00956 0.00191 0.03617
O19 0.03097 0.00816 0.08678
O20 0.00164 0.00008 -0.00196
O21 0.00833 -0.01018 0.02827
O22 -0.00101 0.00085 -0.00247
O23 -0.00840 0.00164 0.03893
O24 0.00045 0.00004 -0.00384
K1 0.00022 0.00032 0.00306
K2 -0.00002 -0.00055 0.00276
K3 0.00022 -0.00127 0.00275
K4 -0.00011 -0.00089 0.00286
K5 0.00327 -0.00466 0.00275
K6 -0.00531 -0.01342 0.01702
K7 0.00282 -0.00339 0.00167
K8 -0.00500 -0.01302 0.01545
Ag1 0.00019 -0.00012 0.00074
Ag2 0.00016 -0.00037 0.00085
Ag3 -0.00964 0.01398 0.01299
Ag4 -0.01033 0.01450 0.01451
Au1 -0.00287 0.00229 0.00104
Au2 -0.00218 0.00281 0.00108
Au3 0.00028 0.00156 -0.00135
Au4 -0.00929 -0.00257 -0.00070
Pb1 -0.00027 0.00210 0.00178
Pb2 0.00038 0.00087 0.00477
Pb3 0.00122 0.00185 0.00626
Pb4 -0.00141 0.00097 0.00399
Pb5 -0.00140 0.00047 0.00531
Pb6 0.00045 0.00067 0.00875
Pb7 0.02181 0.01162 -0.03027
Pb8 0.00297 0.00296 0.00310
Pb9 -0.08110 -0.01864 -0.31017
Pb10 -0.00206 0.00227 0.00312
Pb11 0.02170 0.01414 -0.03013
Pb12 0.00098 0.00121 0.00464

Pb9 moved by -0.00163 -0.00111 -0.01487
O1 -0.00110 -0.00098 0.00319
O2 -0.00171 0.00185 0.00500
O3 0.00132 -0.00030 0.00400
O4 -0.00122 0.00071 0.00263
O5 0.00103 0.00109 0.00507
O6 0.00065 0.00229 0.00326
O7 -0.00031 0.00034 0.00313
O8 -0.00035 0.00282 0.00425
O9 0.00044 -0.00016 0.00470
O10 -0.00123 -0.00011 0.00142
O11 0.00074 0.00073 0.00495
O12 -0.00042 0.00187 0.00199
O13 -0.00238 -0.00084 0.00079
O14 -0.03211 -0.00905 -0.08754
O15 0.00115 0.00014 0.00228
O16 -0.00781 0.01015 -0.02775
O17 -0.00033 0.00040 0.00399
O18 0.00887 -0.00135 -0.03831
O19 -0.03622 -0.01287 -0.09605
O20 -0.00216 -0.00004 0.00116
O21 -0.00880 0.01455 -0.02500
O22 -0.00260 0.00064 0.00396
O23 0.00984 -0.00183 -0.03556
O24 0.00145 0.00217 0.00434
K1 0.00000 0.00110 -0.00289
K2 0.00016 0.00010 -0.00312
K3 0.00000 -0.00052 -0.00310
K4 0.00007 -0.00033 -0.00302
K5 -0.00292 0.00391 -0.00187
K6 0.00474 0.01293 -0.01548
K7 -0.00329 0.00523 -0.00258
K8 0.00512 0.01358 -0.01695
Ag1 -0.00013 0.00022 -0.00064
Ag2 -0.00020 0.00030 -0.00092
Ag3 0.01035 -0.01461 -0.01440
Ag4 0.00964 -0.01435 -0.01283
Au1 0.00234 -0.00220 -0.00070
Au2 0.00283 -0.00144 -0.00080
Au3 -0.00051 0.00116 0.00001
Au4 0.00924 0.00393 0.00082
Pb1 0.00095 -0.00044 -0.00596
Pb2 0.00153 -0.00151 -0.00322
Pb3 -0.00139 -0.00180 -0.00731
Pb4 -0.00063 -0.00106 -0.00387
Pb5 -0.00022 -0.00215 -0.00238
Pb6 -0.00090 -0.00153 -0.00353
Pb7 -0.02154 -0.01419 0.03021
Pb8 0.00194 -0.00133 -0.00332
Pb9 0.08084 0.01817 0.30903
Pb10 -0.00242 -0.00213 -0.00360
Pb11 -0.02169 -0.01198 0.03057
Pb12 -0.00065 -0.00132 -0.00803

Pb10 moved by 0.01500 0.00003 -0.00002
O1 -0.00108 0.00142 0.00196
O2 -0.00115 0.00116 0.00148
O3 -0.00735 -0.00131 -0.00967
O4 -0.00077 0.00047 -0.00013
O5 0.01540 0.00327 0.01105
O6 0.00034 0.00119 -0.00020
O7 0.00040 -0.00062 -0.00042
O8 0.00038 0.00200 0.00074
O9 0.00091 -0.00044 0.00194
O10 -0.00093 -0.00071 -0.00060
O11 0.00050 -0.00036 0.00161
O12 -0.00114 0.00038 -0.00144
O13 -0.00077 -0.00041 0.00007
O14 -0.00028 0.00062 0.00099
O15 0.00164 0.00017 -0.00005
O16 0.00063 -0.00228 -0.00081
O17 -0.00075 -0.00055 0.00039
O18 0.00006 0.00080 -0.00036
O19 -0.00064 -0.00015 -0.00067
O20 -0.01098 0.00732 -0.00635
O21 -0.00028 0.00213 0.00155
O22 -0.00231 -0.00582 -0.00153
O23 0.00033 0.00007 0.00175
O24 0.01563 -0.01099 0.00096
K1 -0.00224 0.00005 -0.00235
K2 0.00184 -0.00066 0.00036
K3 0.00009 -0.00084 -0.00055
K4 -0.00001 -0.00057 -0.00045
K5 0.00014 -0.00029 0.00005
K6 -0.00021 -0.00006 0.00021
K7 -0.00282 0.00347 -0.00114
K8 0.00195 0.00001 0.00039
Ag1 0.01052 0.00642 0.00477
Ag2 -0.00003 0.00000 -0.00011
Ag3 0.00056 -0.00060 -0.00110
Ag4 0.00880 -0.00657 -0.00112
Au1 0.00074 -0.00060 0.00047
Au2 0.00064 0.00042 0.00002
Au3 -0.00017 0.00134 -0.00060
Au4 -0.00011 0.00061 0.00038
Pb1 0.00045 0.00070 -0.00259
Pb2 -0.01198 0.00500 -0.00302
Pb3 -0.00029 -0.00020 -0.00137
Pb4 -0.00097 -0.00019 -0.00043
Pb5 -0.00073 -0.00101 0.00099
Pb6 -0.00038 -0.00061 0.00178
Pb7 0.00007 -0.00134 -0.00026
Pb8 0.00253 0.00069 -0.00057
Pb9 -0.00028 0.00000 -0.00038
Pb10 -0.08679 0.00481 -0.00652
Pb11 -0.00023 -0.00008 -0.00114
Pb12 0.07114 -0.00723 0.01198

Pb10 moved by -0.01500 -0.00003 0.00002
O1 0.00066 -0.00556 -0.00378
O2 -0.00051 0.00029 0.00031
O3 0.01245 -0.00037 0.01098
O4 -0.00056 0.00016 -0.00096
O5 -0.01531 -0.00505 -0.00967
O6 0.00036 0.00078 -0.00102
O7 0.00062 -0.00090 -0.00142
O8 0.00059 0.00176 -0.00026
O9 0.00108 -0.00053 0.00119
O10 -0.00086 -0.00083 -0.00123
O11 0.00041 -0.00077 0.00058
O12 -0.00122 0.00005 -0.00243
O13 -0.00065 -0.00052 -0.00104
O14 -0.00024 0.00053 0.00000
O15 0.00172 0.00008 -0.00071
O16 0.00111 -0.00274 -0.00100
O17 -0.00081 -0.00086 -0.00061
O18 -0.00053 -0.00012 -0.00164
O19 -0.00035 -0.00204 -0.00104
O20 0.00919 -0.00785 0.00621
O21 -0.00017 0.00237 0.00146
O22 -0.00131 0.00737 0.00305
O23 0.00089 -0.00038 0.00148
O24 -0.01327 0.01218 -0.00059
K1 0.00241 0.00137 0.00257
K2 -0.00168 0.00020 -0.00074
K3 0.00012 -0.00094 0.00020
K4 -0.00003 -0.00065 0.00030
K5 0.00016 -0.00041 0.00084
K6 -0.00022 -0.00012 0.00103
K7 0.00246 -0.00165 0.00016
K8 -0.00200 0.00023 -0.00158
Ag1 -0.01038 -0.00612 -0.00475
Ag2 -0.00001 -0.00007 0.00004
Ag3 0.00021 -0.00030 -0.00055
Ag4 -0.00961 0.00702 0.00323
Au1 -0.00128 0.00070 -0.00013
Au2 0.00001 0.00096 0.00026
Au3 -0.00007 0.00137 -0.00074
Au4 0.00006 0.00074 -0.00027
Pb1 0.00022 0.00097 -0.00158
Pb2 0.01388 -0.00546 0.00468
Pb3 0.00012 0.00026 0.00033
Pb4 -0.00108 0.00010 0.00055
Pb5 -0.00089 -0.00066 0.00195
Pb6 -0.00005 -0.00024 0.00344
Pb7 -0.00009 -0.00124 0.00057
Pb8 0.00237 0.00097 0.00036
Pb9 0.00003 -0.00042 -0.00074
Pb10 0.08230 -0.00187 0.00752
Pb11 0.00056 0.00227 0.00118
Pb12 -0.07081 0.00596 -0.01597

Pb10 moved by 0.00122 0.01495 0.00000
O1 -0.00001 -0.00330 -0.00364
O2 -0.00061 0.00013 0.00025
O3 -0.01234 0.01392 0.00532
O4 -0.00065 0.00019 -0.00104
O5 0.00641 0.02208 0.02354
O6 0.00026 0.00073 -0.00135
O7 0.00065 -0.00096 -0.00163
O8 0.00063 0.00172 -0.00047
O9 0.00121 -0.00047 0.00106
O10 -0.00084 -0.00085 -0.00135
O11 0.00033 -0.00092 0.00033
O12 -0.00124 -0.00001 -0.00262
O13 -0.00065 -0.00050 -0.00122
O14 -0.00019 0.00037 -0.00002
O15 0.00173 0.00006 -0.00087
O16 0.00122 -0.00234 -0.00185
O17 -0.00081 -0.00090 -0.00084
O18 -0.00007 -0.00064 -0.00240
O19 -0.00200 -0.00363 -0.00471
O20 0.01094 0.02072 0.00029
O21 0.00017 0.00138 0.00269
O22 -0.00036 -0.01227 0.00195
O23 0.00016 -0.00189 0.00250
O24 -0.00635 0.05352 -0.00597
K1 -0.00054 -0.00158 -0.00013
K2 0.00040 -0.00106 -0.00021
K3 0.00012 -0.00097 0.00035
K4 -0.00003 -0.00067 0.00044
K5 0.00017 -0.00045 0.00108
K6 -0.00022 -0.00019 0.00123
K7 0.00133 0.01110 -0.00728
K8 -0.00101 0.00349 -0.00356
Ag1 0.00299 0.00516 -0.00071
Ag2 0.00001 -0.00008 0.00011
Ag3 0.00013 -0.00026 -0.00045
Ag4 0.00109 -0.00454 -0.00092
Au1 -0.00126 0.00106 0.00040
Au2 -0.00012 0.00106 0.00031
Au3 -0.00005 0.00139 -0.00076
Au4 -0.00040 0.00007 0.00012
Pb1 0.00028 0.00127 -0.00128
Pb2 0.00529 0.03599 0.01805
Pb3 0.00015 0.00033 0.00068
Pb4 -0.00110 0.00015 0.00075
Pb5 -0.00092 -0.00056 0.00215
Pb6 -0.00001 -0.00019 0.00376
Pb7 -0.00020 -0.00080 0.00018
Pb8 0.00235 0.00101 0.00055
Pb9 0.00140 0.00188 0.00135
Pb10 -0.00591 -0.13765 -0.03837
Pb11 -0.00089 0.00170 0.00260
Pb12 -0.00064 -0.00282 0.01159

Pb10 moved by -0.00122 -0.01495 0.00000
O1 -0.00048 -0.00090 0.00184
O2 -0.00105 0.00134 0.00155
O3 0.01599 -0.01555 -0.00303
O4 -0.00069 0.00044 -0.00005
O5 -0.00655 -0.02397 -0.02271
O6 0.00045 0.00125 0.00013
O7 0.00037 -0.00055 -0.00019
O8 0.00033 0.00205 0.00096
O9 0.00078 -0.00050 0.00208
O10 -0.00095 -0.00069 -0.00047
O11 0.00059 -0.00021 0.00187
O12 -0.00112 0.00044 -0.00124
O13 -0.00077 -0.00042 0.00026
O14 -0.00033 0.00078 0.00102
O15 0.00163 0.00019 0.00012
O16 0.00051 -0.00268 0.00005
O17 -0.00075 -0.00050 0.00063
O18 -0.00038 0.00134 0.00042
O19 0.00092 0.00147 0.00292
O20 -0.01200 -0.02085 -0.00090
O21 -0.00063 0.00311 0.00030
O22 -0.00310 0.01369 -0.00040
O23 0.00107 0.00161 0.00071
O24 0.01038 -0.05613 0.00638
K1 0.00075 0.00300 0.00036
K2 -0.00025 0.00061 -0.00013
K3 0.00009 -0.00082 -0.00071
K4 -0.00001 -0.00055 -0.00060
K5 0.00013 -0.00025 -0.00020
K6 -0.00021 0.00001 0.00000
K7 -0.00175 -0.00935 0.00654
K8 0.00099 -0.00324 0.00241
Ag1 -0.00292 -0.00513 0.00077
Ag2 -0.00005 0.00001 -0.00018
Ag3 0.00064 -0.00064 -0.00120
Ag4 -0.00189 0.00492 0.00276
Au1 0.00075 -0.00098 -0.00006
Au2 0.00078 0.00031 -0.00003
Au3 -0.00019 0.00132 -0.00058
Au4 0.00036 0.00129 0.00000
Pb1 0.00040 0.00038 -0.00291
Pb2 -0.00332 -0.03699 -0.01690
Pb3 -0.00033 -0.00029 -0.00174
Pb4 -0.00094 -0.00025 -0.00064
Pb5 -0.00070 -0.00111 0.00077
Pb6 -0.00043 -0.00066 0.00143
Pb7 0.00018 -0.00178 0.00014
Pb8 0.00256 0.00064 -0.00076
Pb9 -0.00164 -0.00231 -0.00246
Pb10 0.00074 0.14365 0.03927
Pb11 0.00119 0.00041 -0.00257
Pb12 0.00089 0.00300 -0.01502

Pb10 moved by 0.00163 0.00111 0.01487
O1 -0.00205 -0.00692 -0.00157
O2 -0.00067 0.00149 -0.00136
O3 -0.00649 0.00366 0.02149
O4 -0.00063 0.00006 -0.00316
O5 0.01092 0.01843 0.05483
O6 0.00045 0.00094 -0.00376
O7 0.00101 -0.00135 -0.00332
O8 0.00097 0.00132 -0.00203
O9 0.00134 -0.00040 0.00000
O10 -0.00071 -0.00103 -0.00232
O11 0.00028 -0.00094 -0.00088
O12 -0.00136 -0.00055 -0.00414
O13 -0.00050 -0.00069 -0.00291
O14 -0.00007 0.00020 -0.00192
O15 0.00185 -0.00008 -0.00189
O16 0.00165 -0.00272 -0.00252
O17 -0.00089 -0.00140 -0.00237
O18 -0.00089 -0.00101 -0.00347
O19 -0.00126 -0.00137 -0.00148
O20 0.00680 0.00301 0.01613
O21 -0.00031 0.00226 0.00074
O22 -0.00362 -0.00369 0.00882
O23 0.00085 -0.00226 0.00031
O24 0.00383 0.00316 0.01956
K1 -0.00199 -0.00011 0.01152
K2 0.00155 -0.00088 0.00356
K3 0.00018 -0.00112 0.00146
K4 -0.00008 -0.00079 0.00155
K5 0.00024 -0.00063 0.00223
K6 -0.00028 -0.00030 0.00244
K7 -0.00128 -0.00256 -0.00085
K8 0.00085 -0.00050 -0.00278
Ag1 -0.00006 -0.00405 -0.00176
Ag2 0.00018 0.00001 0.00041
Ag3 -0.00047 0.00024 0.00041
Ag4 0.00084 0.00048 0.00302
Au1 -0.00101 0.00108 0.00089
Au2 -0.00111 0.00191 0.00068
Au3 0.00009 0.00143 -0.00097
Au4 -0.00010 0.00057 -0.00028
Pb1 -0.00006 0.00079 -0.00021
Pb2 -0.00377 0.02110 -0.00207
Pb3 0.00035 0.00036 0.00353
Pb4 -0.00127 0.00061 0.00227
Pb5 -0.00114 -0.00009 0.00404
Pb6 0.00051 0.00040 0.00632
Pb7 -0.00039 -0.00057 0.00197
Pb8 0.00211 0.00147 0.00200
Pb9 0.00090 0.00131 0.00276
Pb10 -0.01737 -0.04690 -0.09839
Pb11 -0.00085 0.00348 0.00571
Pb12 0.01297 0.01311 -0.03223

Pb10 moved by -0.00163 -0.00111 -0.01487
O1 0.00162 0.00279 -0.00029
O2 -0.00098 -0.00006 0.00315
O3 0.01070 -0.00551 -0.01945
O4 -0.00069 0.00057 0.00207
O5 -0.01230 -0.02219 -0.05615
O6 0.00024 0.00102 0.00255
O7 0.00001 -0.00017 0.00148
O8 0.00000 0.00244 0.00250
O9 0.00065 -0.00058 0.00312
O10 -0.00108 -0.00051 0.00049
O11 0.00063 -0.00020 0.00306
O12 -0.00100 0.00098 0.00026
O13 -0.00093 -0.00023 0.00193
O14 -0.00045 0.00094 0.00291
O15 0.00151 0.00033 0.00112
O16 0.00011 -0.00230 0.00071
O17 -0.00067 -0.00001 0.00214
O18 0.00041 0.00168 0.00146
O19 0.00021 -0.00083 -0.00024
O20 -0.00712 -0.00280 -0.01680
O21 -0.00014 0.00223 0.00226
O22 0.00006 0.00525 -0.00732
O23 0.00038 0.00192 0.00293
O24 -0.00212 -0.00055 -0.01910
K1 0.00225 0.00155 -0.01158
K2 -0.00144 0.00043 -0.00394
K3 0.00004 -0.00067 -0.00180
K4 0.00003 -0.00043 -0.00170
K5 0.00006 -0.00007 -0.00133
K6 -0.00015 0.00011 -0.00119
K7 0.00086 0.00434 -0.00013
K8 -0.00087 0.00075 0.00155
Ag1 0.00014 0.00413 0.00192
Ag2 -0.00022 -0.00008 -0.00047
Ag3 0.00123 -0.00114 -0.00205
Ag4 -0.00145 -0.00011 -0.00110
Au1 0.00045 -0.00098 -0.00055
Au2 0.00176 -0.00053 -0.00039
Au3 -0.00033 0.00128 -0.00037
Au4 0.00004 0.00078 0.00040
Pb1 0.00074 0.00088 -0.00396
Pb2 0.00570 -0.02199 0.00368
Pb3 -0.00051 -0.00030 -0.00456
Pb4 -0.00077 -0.00069 -0.00214
Pb5 -0.00048 -0.00158 -0.00111
Pb6 -0.00095 -0.00125 -0.00110
Pb7 0.00037 -0.00200 -0.00165
Pb8 0.00279 0.00019 -0.00220
Pb9 -0.00113 -0.00172 -0.00388
Pb10 0.01453 0.04938 0.10134
Pb11 0.00113 -0.00126 -0.00553
Pb12 -0.01290 -0.01325 0.02904

Pb11 moved by 0.01500 0.00003 -0.00002
O1 -0.00027 -0.00199 -0.00053
O2 -0.00092 0.00084 0.00130
O3 0.00169 -0.00063 0.00117
O4 -0.00072 0.00035 -0.00024
O5 0.00056 -0.00020 0.00152
O6 0.00038 0.00111 -0.00024
O7 0.00043 -0.00065 -0.00052
O8 0.00040 0.00198 0.00062
O9 0.00095 -0.00045 0.00187
O10 -0.00097 -0.00072 -0.00067
O11 0.00048 -0.00044 0.00147
O12 -0.00112 0.00044 -0.00149
O13 -0.00060 -0.00028 -0.00012
O14 -0.00110 0.00420 0.00412
O15 0.00162 0.00025 -0.00014
O16 -0.01276 -0.00473 -0.00732
O17 -0.00081 -0.00051 0.00018
O18 0.01612 0.00497 0.00886
O19 -0.00317 0.00904 -0.00940
O20 -0.00077 0.00082 -0.00069
O21 -0.00291 -0.00794 -0.00150
O22 -0.00191 0.00045 0.00077
O23 0.01222 -0.00859 0.00405
O24 0.00068 0.00121 0.00034
K1 0.00011 0.00075 -0.00021
K2 0.00007 -0.00020 -0.00047
K3 0.00010 -0.00085 -0.00047
K4 -0.00002 -0.00058 -0.00037
K5 -0.00183 -0.00088 -0.00202
K6 0.00132 -0.00039 0.00148
K7 -0.00301 0.00327 -0.00070
K8 0.00205 0.00006 0.00036
Ag1 0.00002 0.00003 0.00009
Ag2 -0.00004 0.00000 -0.00012
Ag3 0.00119 -0.00075 -0.00065
Ag4 0.00961 -0.00690 -0.00225
Au1 -0.00002 -0.00017 0.00009
Au2 0.00057 0.00049 0.00005
Au3 -0.00014 0.00135 -0.00060
Au4 0.01016 0.01130 0.00632
Pb1 0.00040 0.00071 -0.00246
Pb2 0.00099 -0.00033 0.00041
Pb3 -0.00021 -0.00015 -0.00119
Pb4 -0.00097 -0.00017 -0.00031
Pb5 -0.00075 -0.00096 0.00109
Pb6 -0.00038 -0.00060 0.00202
Pb7 -0.01179 0.00134 -0.00586
Pb8 0.00248 0.00064 -0.00049
Pb9 0.06915 -0.00076 0.01418
Pb10 -0.00264 -0.00096 -0.00111
Pb11 -0.08409 -0.00404 -0.00889
Pb12 0.00017 0.00021 -0.00135

Pb11 moved by -0.01500 -0.00003 0.00002
O1 -0.00014 -0.00218 -0.00126
O2 -0.00074 0.00062 0.00050
O3 0.00213 -0.00121 0.00102
O4 -0.00061 0.00028 -0.00084
O5 -0.00001 -0.00088 0.00065
O6 0.00032 0.00087 -0.00097
O7 0.00058 -0.00086 -0.00130
O8 0.00057 0.00179 -0.00013
O9 0.00105 -0.00052 0.00127
O10 -0.00082 -0.00082 -0.00115
O11 0.00043 -0.00069 0.00073
O12 -0.00124 0.00000 -0.00237
O13 -0.00081 -0.00064 -0.00083
O14 0.00058 -0.00307 -0.00310
O15 0.00173 0.00001 -0.00061
O16 0.01378 -0.00036 0.00604
O17 -0.00074 -0.00089 -0.00039
O18 -0.01616 -0.00364 -0.01013
O19 0.00383 -0.01039 0.00679
O20 0.00021 -0.00078 -0.00015
O21 0.00251 0.01243 0.00448
O22 -0.00169 0.00103 0.00070
O23 -0.01153 0.00934 -0.00070
O24 0.00121 0.00101 0.00015
K1 0.00011 0.00068 0.00037
K2 0.00007 -0.00025 0.00011
K3 0.00012 -0.00093 0.00011
K4 -0.00003 -0.00064 0.00020
K5 0.00218 0.00019 0.00286
K6 -0.00178 0.00023 -0.00022
K7 0.00256 -0.00148 -0.00016
K8 -0.00205 0.00020 -0.00154
Ag1 0.00005 0.00008 0.00001
Ag2 0.00000 -0.00007 0.00005
Ag3 -0.00041 -0.00016 -0.00100
Ag4 -0.01026 0.00730 0.00398
Au1 -0.00050 0.00026 0.00025
Au2 0.00009 0.00089 0.00023
Au3 -0.00010 0.00136 -0.00074
Au4 -0.01031 -0.01022 -0.00617
Pb1 0.00028 0.00095 -0.00173
Pb2 0.00092 -0.00031 0.00114
Pb3 0.00004 0.00020 0.00012
Pb4 -0.00107 0.00008 0.00042
Pb5 -0.00087 -0.00071 0.00183
Pb6 -0.00006 -0.00026 0.00316
Pb7 0.01182 -0.00411 0.00607
Pb8 0.00242 0.00101 0.00028
Pb9 -0.06933 0.00143 -0.01472
Pb10 -0.00186 0.00107 0.00065
Pb11 0.08340 0.00310 0.00808
Pb12 0.00016 -0.00034 -0.00203

Pb11 moved by 0.00122 0.01495 0.00000
O1 -0.00008 -0.00239 -0.00134
O2 -0.00070 0.00059 0.00026
O3 0.00231 -0.00078 0.00012
O4 -0.00058 0.00025 -0.00108
O5 0.00043 -0.00155 -0.00016
O6 0.00031 0.00080 -0.00126
O7 0.00064 -0.00093 -0.00156
O8 0.00061 0.00171 -0.00041
O9 0.00109 -0.00053 0.00107
O10 -0.00074 -0.00084 -0.00128
O11 0.00041 -0.00076 0.00049
O12 -0.00134 -0.00013 -0.00261
O13 -0.00092 -0.00076 -0.00072
O14 0.00023 -0.00133 -0.00286
O15 0.00167 0.00010 -0.00077
O16 -0.01480 0.00841 0.00223
O17 -0.00083 -0.00090 -0.00077
O18 0.00663 0.02246 0.02113
O19 0.01428 0.02259 -0.00235
O20 -0.00200 -0.00227 -0.00430
O21 0.00168 -0.00923 0.00227
O22 -0.00150 -0.00042 0.00194
O23 -0.00811 0.05342 -0.00421
O24 0.00053 -0.00054 0.00114
K1 0.00012 0.00064 0.00065
K2 0.00007 -0.00032 0.00036
K3 0.00012 -0.00096 0.00030
K4 -0.00003 -0.00067 0.00039
K5 -0.00037 -0.00262 0.00005
K6 0.00001 -0.00106 0.00055
K7 0.00116 0.01222 -0.00644
K8 -0.00096 0.00369 -0.00328
Ag1 -0.00018 -0.00051 0.00013
Ag2 0.00001 -0.00008 0.00010
Ag3 0.00004 0.00076 -0.00071
Ag4 0.00149 -0.00508 -0.00087
Au1 -0.00067 0.00034 0.00032
Au2 -0.00008 0.00103 0.00029
Au3 -0.00006 0.00141 -0.00075
Au4 0.00563 0.00441 0.00076
Pb1 0.00024 0.00101 -0.00148
Pb2 0.00086 0.00021 0.00072
Pb3 0.00011 0.00028 0.00056
Pb4 -0.00111 0.00015 0.00069
Pb5 -0.00090 -0.00063 0.00209
Pb6 -0.00006 -0.00026 0.00354
Pb7 0.00173 0.03492 0.01843
Pb8 0.00247 0.00132 0.00053
Pb9 0.00277 -0.00113 0.01413
Pb10 -0.00344 0.00074 0.00216
Pb11 -0.00975 -0.13907 -0.03834
Pb12 0.00156 0.00223 0.00012

Pb11 moved by -0.00122 -0.01495 0.00000
O1 -0.00033 -0.00178 -0.00046
O2 -0.00096 0.00086 0.00153
O3 0.00153 -0.00108 0.00204
O4 -0.00075 0.00038 -0.00001
O5 0.00011 0.00044 0.00231
O6 0.00040 0.00117 0.00004
O7 0.00038 -0.00059 -0.00027
O8 0.00035 0.00205 0.00089
O9 0.00091 -0.00044 0.00206
O10 -0.00104 -0.00070 -0.00055
O11 0.00050 -0.00037 0.00170
O12 -0.00102 0.00055 -0.00126
O13 -0.00051 -0.00017 -0.00025
O14 -0.00068 0.00251 0.00386
O15 0.00169 0.00015 0.00001
O16 0.01667 -0.01368 -0.00413
O17 -0.00074 -0.00051 0.00055
O18 -0.00646 -0.02101 -0.02182
O19 -0.01457 -0.02452 0.00031
O20 0.00153 0.00227 0.00354
O21 -0.00226 0.01376 0.00064
O22 -0.00209 0.00192 -0.00046
O23 0.00729 -0.04928 0.00759
O24 0.00136 0.00273 -0.00064
K1 0.00009 0.00079 -0.00048
K2 0.00007 -0.00013 -0.00071
K3 0.00009 -0.00083 -0.00065
K4 -0.00001 -0.00056 -0.00055
K5 0.00069 0.00193 0.00078
K6 -0.00046 0.00088 0.00068
K7 -0.00156 -0.01038 0.00532
K8 0.00093 -0.00344 0.00206
Ag1 0.00024 0.00060 -0.00003
Ag2 -0.00005 0.00001 -0.00017
Ag3 0.00072 -0.00165 -0.00094
Ag4 -0.00219 0.00553 0.00286
Au1 0.00014 -0.00025 0.00002
Au2 0.00073 0.00035 -0.00001
Au3 -0.00018 0.00131 -0.00059
Au4 -0.00569 -0.00297 -0.00057
Pb1 0.00043 0.00065 -0.00270
Pb2 0.00105 -0.00085 0.00084
Pb3 -0.00028 -0.00023 -0.00161
Pb4 -0.00094 -0.00024 -0.00057
Pb5 -0.00072 -0.00105 0.00084
Pb6 -0.00037 -0.00059 0.00168
Pb7 -0.00185 -0.03717 -0.01774
Pb8 0.00243 0.00035 -0.00074
Pb9 -0.00291 0.00044 -0.01521
Pb10 -0.00103 -0.00057 -0.00261
Pb11 0.01056 0.13571 0.03704
Pb12 -0.00123 -0.00234 -0.00351

Pb11 moved by 0.00163 0.00111 0.01487
O1 0.00023 -0.00282 -0.00318
O2 -0.00033 0.00012 -0.00140
O3 0.00298 -0.00110 -0.00076
O4 -0.00035 0.00009 -0.00235
O5 -0.00044 -0.00203 -0.00136
O6 0.00018 0.00026 -0.00281
O7 0.00097 -0.00139 -0.00320
O8 0.00101 0.00135 -0.00214
O9 0.00131 -0.00067 -0.00019
O10 -0.00075 -0.00094 -0.00219
O11 0.00030 -0.00129 -0.00107
O12 -0.00141 -0.00026 -0.00392
O13 -0.00091 0.00072 -0.00245
O14 -0.00195 -0.00464 -0.00037
O15 0.00159 -0.00004 -0.00260
O16 -0.00581 0.00241 0.01561
O17 -0.00064 -0.00075 -0.00323
O18 0.01115 0.02044 0.05453
O19 0.00467 0.00079 0.01779
O20 -0.00119 -0.00046 -0.00116
O21 -0.00044 0.00098 0.00859
O22 -0.00191 0.00073 -0.00029
O23 0.00329 0.00374 0.02059
O24 0.00119 -0.00099 -0.00085
K1 0.00017 0.00047 0.00180
K2 0.00003 -0.00046 0.00151
K3 0.00018 -0.00112 0.00146
K4 -0.00008 -0.00079 0.00156
K5 -0.00205 -0.00137 0.01121
K6 0.00141 -0.00094 0.00439
K7 -0.00117 -0.00177 -0.00133
K8 0.00088 -0.00055 -0.00303
Ag1 -0.00001 -0.00031 0.00030
Ag2 0.00008 -0.00022 0.00046
Ag3 -0.00003 0.00058 -0.00003
Ag4 0.00025 0.00055 0.00277
Au1 -0.00174 0.00128 0.00067
Au2 -0.00111 0.00191 0.00068
Au3 0.00022 0.00170 -0.00095
Au4 0.00100 -0.00669 0.00088
Pb1 -0.00001 0.00153 0.00008
Pb2 0.00058 0.00050 0.00259
Pb3 0.00064 0.00104 0.00330
Pb4 -0.00126 0.00059 0.00261
Pb5 -0.00114 -0.00009 0.00364
Pb6 0.00013 -0.00018 0.00643
Pb7 -0.00707 0.02020 -0.00191
Pb8 0.00216 0.00088 0.00169
Pb9 0.01599 0.01204 -0.03033
Pb10 -0.00349 0.00265 0.00533
Pb11 -0.01854 -0.04744 -0.09906
Pb12 0.00126 0.00168 0.00163

Pb11 moved by -0.00163 -0.00111 -0.01487
O1 -0.00065 -0.00135 0.00139
O2 -0.00133 0.00134 0.00321
O3 0.00081 -0.00075 0.00294
O4 -0.00098 0.00054 0.00128
O5 0.00100 0.00097 0.00354
O6 0.00052 0.00172 0.00161
O7 0.00004 -0.00012 0.00138
O8 -0.00005 0.00242 0.00264
O9 0.00068 -0.00030 0.00333
O10 -0.00104 -0.00060 0.00038
O11 0.00062 0.00016 0.00327
O12 -0.00095 0.00070 0.00007
O13 -0.00053 -0.00161 0.00150
O14 0.00146 0.00573 0.00143
O15 0.00176 0.00030 0.00184
O16 0.00726 -0.00744 -0.01734
O17 -0.00091 -0.00064 0.00301
O18 -0.00976 -0.01712 -0.05297
O19 -0.00585 -0.00315 -0.01966
O20 0.00068 0.00050 0.00032
O21 -0.00004 0.00347 -0.00562
O22 -0.00168 0.00075 0.00175
O23 -0.00188 -0.00444 -0.01736
O24 0.00069 0.00324 0.00133
K1 0.00005 0.00095 -0.00165
K2 0.00011 0.00001 -0.00187
K3 0.00004 -0.00067 -0.00182
K4 0.00004 -0.00043 -0.00172
K5 0.00231 0.00066 -0.01012
K6 -0.00182 0.00076 -0.00313
K7 0.00076 0.00357 0.00047
K8 -0.00090 0.00080 0.00190
Ag1 0.00008 0.00041 -0.00020
Ag2 -0.00013 0.00015 -0.00053
Ag3 0.00082 -0.00148 -0.00163
Ag4 -0.00111 -0.00010 -0.00084
Au1 0.00122 -0.00119 -0.00033
Au2 0.00177 -0.00054 -0.00040
Au3 -0.00046 0.00102 -0.00039
Au4 -0.00104 0.00803 -0.00082
Pb1 0.00068 0.00012 -0.00428
Pb2 0.00133 -0.00115 -0.00103
Pb3 -0.00082 -0.00099 -0.00437
Pb4 -0.00078 -0.00069 -0.00250
Pb5 -0.00047 -0.00159 -0.00073
Pb6 -0.00058 -0.00068 -0.00125
Pb7 0.00700 -0.02251 0.00216
Pb8 0.00275 0.00076 -0.00192
Pb9 -0.01595 -0.01243 0.02899
Pb10 -0.00095 -0.00257 -0.00593
Pb11 0.01709 0.04728 0.09567
Pb12 -0.00094 -0.00181 -0.00501

Pb12 moved by 0.01500 0.00003 -0.00002
O1 0.02363 0.00259 0.02959
O2 0.00181 -0.00284 -0.00106
O3 0.02881 -0.02953 0.01793
O4 -0.00051 -0.00007 -0.00034
O5 0.03574 0.01581 -0.02583
O6 0.00036 0.00003 -0.00020
O7 0.00064 -0.00100 -0.00160
O8 0.00066 0.00171 -0.00057
O9 0.00113 -0.00066 0.00088
O10 -0.00083 -0.00086 -0.00143
O11 0.00040 -0.00128 -0.00005
O12 -0.00124 -0.00004 -0.00274
O13 -0.00061 -0.00054 -0.00138
O14 -0.00025 0.00049 -0.00020
O15 0.00174 0.00005 -0.00092
O16 0.00104 -0.00277 -0.00143
O17 -0.00082 -0.00094 -0.00092
O18 -0.00048 -0.00057 -0.00220
O19 -0.00009 -0.00257 -0.00115
O20 0.02606 0.00657 0.03472
O21 -0.00009 0.00221 0.00190
O22 0.02410 -0.02769 0.01663
O23 0.00069 -0.00119 0.00200
O24 0.03354 0.01762 -0.02455
K1 0.00389 0.00008 0.00108
K2 -0.00477 0.00277 -0.00618
K3 0.00012 -0.00097 0.00046
K4 -0.00003 -0.00068 0.00056
K5 0.00017 -0.00044 0.00111
K6 -0.00023 -0.00014 0.00129
K7 0.00371 0.00009 0.00069
K8 -0.00505 0.00316 -0.00690
Ag1 -0.01187 -0.00382 -0.00499
Ag2 -0.00006 -0.00029 0.00006
Ag3 0.00010 -0.00023 -0.00038
Ag4 -0.00606 0.00295 0.00105
Au1 -0.00790 0.00542 0.00109
Au2 -0.00016 0.00110 0.00034
Au3 -0.00004 0.00139 -0.00078
Au4 -0.00007 0.00049 -0.00032
Pb1 -0.00030 0.00174 -0.00111
Pb2 0.06994 -0.01033 0.00545
Pb3 0.00088 0.00111 0.00082
Pb4 -0.00111 0.00017 0.00084
Pb5 -0.00097 -0.00055 0.00195
Pb6 0.00004 -0.00014 0.00395
Pb7 -0.00017 -0.00110 0.00056
Pb8 0.00232 0.00105 0.00065
Pb9 0.00054 0.00063 0.00012
Pb10 0.06873 -0.00603 0.00586
Pb11 0.00015 0.00249 0.00104
Pb12 -0.28723 0.02551 -0.04540

Pb12 moved by -0.01500 -0.00003 0.00002
O1 -0.02409 -0.00712 -0.03242
O2 -0.00343 0.00428 0.00286
O3 -0.02520 0.02908 -0.01615
O4 -0.00082 0.00070 -0.00074
O5 -0.03008 -0.01554 0.02543
O6 0.00035 0.00194 -0.00101
O7 0.00038 -0.00052 -0.00022
O8 0.00031 0.00205 0.00106
O9 0.00086 -0.00031 0.00225
O10 -0.00095 -0.00068 -0.00039
O11 0.00051 0.00015 0.00225
O12 -0.00112 0.00047 -0.00113
O13 -0.00082 -0.00038 0.00042
O14 -0.00027 0.00066 0.00120
O15 0.00162 0.00020 0.00016
O16 0.00071 -0.00225 -0.00037
O17 -0.00074 -0.00046 0.00070
O18 0.00001 0.00125 0.00020
O19 -0.00098 0.00036 -0.00063
O20 -0.02641 -0.00604 -0.03422
O21 -0.00037 0.00227 0.00109
O22 -0.02746 0.02782 -0.01479
O23 0.00053 0.00088 0.00122
O24 -0.03696 -0.01681 0.02768
K1 -0.00365 0.00138 -0.00100
K2 0.00483 -0.00328 0.00595
K3 0.00009 -0.00082 -0.00081
K4 -0.00001 -0.00054 -0.00072
K5 0.00013 -0.00026 -0.00022
K6 -0.00020 -0.00004 -0.00006
K7 -0.00414 0.00168 -0.00153
K8 0.00511 -0.00284 0.00559
Ag1 0.01192 0.00392 0.00510
Ag2 0.00002 0.00022 -0.00012
Ag3 0.00067 -0.00067 -0.00126
Ag4 0.00538 -0.00261 0.00077
Au1 0.00731 -0.00524 -0.00065
Au2 0.00081 0.00027 -0.00005
Au3 -0.00020 0.00133 -0.00056
Au4 0.00002 0.00087 0.00044
Pb1 0.00097 -0.00008 -0.00308
Pb2 -0.06797 0.00868 -0.00440
Pb3 -0.00105 -0.00106 -0.00188
Pb4 -0.00093 -0.00027 -0.00073
Pb5 -0.00065 -0.00113 0.00098
Pb6 -0.00048 -0.00071 0.00125
Pb7 0.00014 -0.00148 -0.00024
Pb8 0.00258 0.00061 -0.00086
Pb9 -0.00077 -0.00106 -0.00124
Pb10 -0.07321 0.00715 -0.00581
Pb11 0.00015 -0.00032 -0.00097
Pb12 0.28755 -0.02572 0.04167

Pb12 moved by 0.00122 0.01495 0.00000
O1 0.01350 0.01533 0.02056
O2 0.00013 -0.00324 -0.00082
O3 -0.03255 0.07201 -0.02673
O4 -0.00055 0.00004 0.00068
O5 0.01044 0.02462 -0.00531
O6 0.00027 -0.00093 0.00059
O7 0.00062 -0.00115 -0.00175
O8 0.00071 0.00167 -0.00082
O9 0.00116 -0.00091 0.00018
O10 -0.00082 -0.00089 -0.00160
O11 0.00039 -0.00181 -0.00050
O12 -0.00126 -0.00011 -0.00300
O13 -0.00057 -0.00056 -0.00166
O14 -0.00029 0.00042 -0.00035
O15 0.00175 0.00003 -0.00109
O16 0.00114 -0.00277 -0.00193
O17 -0.00083 -0.00100 -0.00117
O18 -0.00043 -0.00092 -0.00264
O19 -0.00046 -0.00389 -0.00189
O20 0.01458 0.02001 0.02489
O21 -0.00015 0.00225 0.00273
O22 -0.03030 0.06383 -0.02312
O23 0.00070 -0.00200 0.00272
O24 0.01201 0.02717 -0.00637
K1 -0.00116 0.00023 -0.00530
K2 0.00222 0.00210 -0.01542
K3 0.00014 -0.00099 0.00068
K4 -0.00004 -0.00069 0.00078
K5 0.00018 -0.00046 0.00133
K6 -0.00024 -0.00016 0.00152
K7 -0.00143 0.00017 -0.00556
K8 0.00217 0.00266 -0.01614
Ag1 0.02095 0.04905 0.00560
Ag2 -0.00022 -0.00067 0.00030
Ag3 0.00002 -0.00018 -0.00024
Ag4 -0.00453 0.00765 0.01071
Au1 -0.00595 0.00970 0.01075
Au2 -0.00031 0.00120 0.00040
Au3 -0.00001 0.00140 -0.00081
Au4 -0.00027 0.00012 -0.00022
Pb1 0.00058 0.00313 -0.00040
Pb2 -0.00368 -0.00378 0.01583
Pb3 0.00102 0.00239 0.00085
Pb4 -0.00114 0.00023 0.00108
Pb5 -0.00096 -0.00048 0.00178
Pb6 0.00011 -0.00007 0.00437
Pb7 -0.00022 -0.00106 0.00047
Pb8 0.00229 0.00111 0.00089
Pb9 0.00094 0.00170 0.00052
Pb10 -0.00301 -0.00300 0.01444
Pb11 0.00042 0.00346 0.00167
Pb12 0.00294 -0.28198 -0.00148

Pb12 moved by -0.00122 -0.01495 0.00000
O1 -0.01421 -0.01922 -0.02286
O2 -0.00176 0.00467 0.00261
O3 0.03269 -0.06780 0.02664
O4 -0.00079 0.00058 -0.00176
O5 -0.00975 -0.02587 0.00743
O6 0.00044 0.00290 -0.00181
O7 0.00040 -0.00037 -0.00007
O8 0.00026 0.00209 0.00130
O9 0.00084 -0.00005 0.00296
O10 -0.00097 -0.00065 -0.00022
O11 0.00052 0.00068 0.00269
O12 -0.00110 0.00054 -0.00087
O13 -0.00085 -0.00037 0.00069
O14 -0.00023 0.00073 0.00136
O15 0.00161 0.00023 0.00034
O16 0.00061 -0.00225 0.00012
O17 -0.00073 -0.00040 0.00096
O18 -0.00003 0.00161 0.00065
O19 -0.00058 0.00169 0.00011
O20 -0.01475 -0.02024 -0.02511
O21 -0.00030 0.00223 0.00026
O22 0.03022 -0.06816 0.02674
O23 0.00051 0.00169 0.00050
O24 -0.01027 -0.02476 0.00691
K1 0.00137 0.00117 0.00545
K2 -0.00207 -0.00263 0.01497
K3 0.00008 -0.00080 -0.00103
K4 0.00000 -0.00053 -0.00094
K5 0.00012 -0.00023 -0.00044
K6 -0.00020 -0.00002 -0.00028
K7 0.00102 0.00165 0.00464
K8 -0.00221 -0.00233 0.01507
Ag1 -0.02090 -0.04894 -0.00550
Ag2 0.00018 0.00060 -0.00037
Ag3 0.00076 -0.00072 -0.00141
Ag4 0.00380 -0.00728 -0.00871
Au1 0.00540 -0.00956 -0.01046
Au2 0.00096 0.00017 -0.00012
Au3 -0.00023 0.00131 -0.00053
Au4 0.00022 0.00124 0.00034
Pb1 0.00009 -0.00146 -0.00378
Pb2 0.00564 0.00342 -0.01439
Pb3 -0.00119 -0.00234 -0.00191
Pb4 -0.00090 -0.00032 -0.00097
Pb5 -0.00066 -0.00120 0.00115
Pb6 -0.00055 -0.00079 0.00083
Pb7 0.00020 -0.00152 -0.00016
Pb8 0.00262 0.00055 -0.00110
Pb9 -0.00117 -0.00213 -0.00164
Pb10 -0.00148 0.00282 -0.01481
Pb11 -0.00012 -0.00129 -0.00161
Pb12 -0.00253 0.28163 -0.00185

Pb12 moved by 0.00163 0.00111 0.01487
O1 0.02988 0.00747 0.07721
O2 0.00453 -0.00242 -0.00431
O3 0.00921 -0.01680 0.03263
O4 0.00020 -0.00044 -0.00389
O5 -0.00741 0.00077 0.03752
O6 -0.00039 -0.00027 -0.00469
O7 0.00137 -0.00189 -0.00512
O8 0.00137 0.00089 -0.00392
O9 0.00161 -0.00062 -0.00152
O10 -0.00056 -0.00125 -0.00353
O11 0.00009 -0.00193 -0.00310
O12 -0.00151 -0.00119 -0.00602
O13 -0.00027 -0.00093 -0.00501
O14 0.00015 0.00012 -0.00399
O15 0.00199 -0.00025 -0.00312
O16 0.00116 -0.00314 -0.00338
O17 -0.00098 -0.00199 -0.00422
O18 -0.00088 -0.00125 -0.00518
O19 0.00156 -0.00087 -0.00263
O20 0.03441 0.01484 0.09344
O21 0.00033 0.00215 -0.00121
O22 0.00445 -0.01441 0.03097
O23 0.00004 -0.00133 -0.00272
O24 -0.00808 0.00239 0.03672
K1 0.00313 -0.00320 0.00206
K2 -0.00479 -0.01255 0.01627
K3 0.00022 -0.00130 0.00288
K4 -0.00011 -0.00094 0.00298
K5 0.00032 -0.00082 0.00365
K6 -0.00035 -0.00037 0.00391
K7 0.00299 -0.00321 0.00217
K8 -0.00521 -0.01333 0.01687
Ag1 -0.00604 0.00092 -0.00594
Ag2 0.00016 -0.00032 0.00091
Ag3 -0.00116 0.00081 0.00148
Ag4 -0.01058 0.01432 0.01470
Au1 -0.01479 0.01787 0.01872
Au2 -0.00229 0.00290 0.00114
Au3 0.00026 0.00149 -0.00122
Au4 0.00044 0.00097 -0.00075
Pb1 -0.00019 0.00229 0.00151
Pb2 0.01775 0.01010 -0.02966
Pb3 0.00137 0.00168 0.00705
Pb4 -0.00149 0.00114 0.00410
Pb5 -0.00142 0.00053 0.00560
Pb6 0.00114 0.00111 0.00945
Pb7 -0.00061 -0.00022 0.00412
Pb8 0.00181 0.00202 0.00378
Pb9 0.00072 0.00083 0.00579
Pb10 0.01891 0.01127 -0.03180
Pb11 0.00051 0.00317 0.00340
Pb12 -0.07295 -0.01482 -0.30410

Pb12 moved by -0.00163 -0.00111 -0.01487
O1 -0.03393 -0.01420 -0.08598
O2 -0.00622 0.00389 0.00615
O3 -0.00542 0.01497 -0.03015
O4 -0.00154 0.00108 0.00282
O5 0.00814 -0.00173 -0.03523
O6 0.00111 0.00224 0.00350
O7 -0.00036 0.00037 0.00330
O8 -0.00040 0.00288 0.00442
O9 0.00039 -0.00035 0.00466
O10 -0.00122 -0.00029 0.00170
O11 0.00082 0.00078 0.00529
O12 -0.00085 0.00162 0.00216
O13 -0.00115 0.00001 0.00404
O14 -0.00067 0.00103 0.00500
O15 0.00137 0.00051 0.00236
O16 0.00058 -0.00188 0.00158
O17 -0.00058 0.00059 0.00401
O18 0.00042 0.00195 0.00320
O19 -0.00259 -0.00132 0.00087
O20 -0.03083 -0.01203 -0.08684
O21 -0.00078 0.00234 0.00420
O22 -0.00802 0.01591 -0.02979
O23 0.00117 0.00103 0.00593
O24 0.00978 -0.00028 -0.03635
K1 -0.00298 0.00468 -0.00188
K2 0.00507 0.01241 -0.01695
K3 -0.00001 -0.00049 -0.00323
K4 0.00007 -0.00029 -0.00314
K5 -0.00002 0.00012 -0.00277
K6 -0.00009 0.00020 -0.00268
K7 -0.00334 0.00496 -0.00309
K8 0.00504 0.01325 -0.01772
Ag1 0.00610 -0.00082 0.00606
Ag2 -0.00020 0.00025 -0.00099
Ag3 0.00194 -0.00171 -0.00313
Ag4 0.00979 -0.01365 -0.01254
Au1 0.01434 -0.01807 -0.01872
Au2 0.00294 -0.00153 -0.00086
Au3 -0.00051 0.00123 -0.00012
Au4 -0.00048 0.00038 0.00086
Pb1 0.00086 -0.00060 -0.00569
Pb2 -0.01609 -0.01072 0.03158
Pb3 -0.00154 -0.00162 -0.00814
Pb4 -0.00056 -0.00123 -0.00399
Pb5 -0.00021 -0.00221 -0.00268
Pb6 -0.00158 -0.00196 -0.00425
Pb7 0.00060 -0.00236 -0.00380
Pb8 0.00309 -0.00036 -0.00400
Pb9 -0.00097 -0.00127 -0.00691
Pb10 -0.02309 -0.01116 0.03095
Pb11 -0.00020 -0.00102 -0.00336
Pb12 0.07283 0.01447 0.30033
```

### The stretched cell

Its vectors, as rows in Å, are:

```
 5.9660   0.0013   0.0096
 0.5565   6.9482  -0.0011
 2.5694   1.7055  23.0059
```

It returned this stress in GPa, positive in tension:

```
 0.6016   0.0042  -0.0041
 0.0042   0.6058   0.0016
-0.0041   0.0016   0.6011
```

So its pressure is -0.6018 GPa from the relaxed cell's -0.0010, at a volume +1.20% from it. The largest force left on an atom is 2.9 meV/Å. Its displaced cells returned these forces in eV/Å, with the shifts in Å:

```
at rest
O1 -0.00034 -0.00205 -0.00097
O2 -0.00072 0.00076 0.00095
O3 0.00178 -0.00086 0.00102
O4 -0.00051 0.00024 -0.00043
O5 0.00027 -0.00046 0.00101
O6 0.00037 0.00092 -0.00052
O7 0.00040 -0.00080 -0.00095
O8 0.00061 0.00185 0.00032
O9 0.00083 -0.00041 0.00144
O10 -0.00074 -0.00086 -0.00085
O11 0.00043 -0.00051 0.00100
O12 -0.00116 0.00013 -0.00186
O13 -0.00080 -0.00044 -0.00056
O14 -0.00017 0.00055 0.00058
O15 0.00148 0.00022 -0.00050
O16 0.00107 -0.00261 -0.00081
O17 -0.00078 -0.00063 -0.00019
O18 -0.00023 0.00027 -0.00093
O19 -0.00063 -0.00107 -0.00095
O20 -0.00019 0.00002 -0.00035
O21 -0.00042 0.00234 0.00142
O22 -0.00163 0.00068 0.00087
O23 0.00060 -0.00008 0.00154
O24 0.00096 0.00105 0.00034
K1 0.00011 0.00067 0.00006
K2 0.00006 -0.00024 -0.00019
K3 0.00011 -0.00085 -0.00015
K4 -0.00002 -0.00060 -0.00008
K5 0.00016 -0.00033 0.00047
K6 -0.00022 -0.00008 0.00063
K7 -0.00021 0.00086 -0.00050
K8 -0.00001 0.00012 -0.00060
Ag1 0.00003 0.00004 0.00007
Ag2 -0.00002 -0.00003 -0.00004
Ag3 0.00038 -0.00045 -0.00082
Ag4 -0.00036 0.00022 0.00095
Au1 -0.00026 0.00006 0.00017
Au2 0.00032 0.00067 0.00017
Au3 -0.00011 0.00139 -0.00069
Au4 -0.00002 0.00067 0.00006
Pb1 0.00026 0.00094 -0.00206
Pb2 0.00101 -0.00044 0.00075
Pb3 -0.00008 0.00003 -0.00052
Pb4 -0.00106 0.00007 0.00007
Pb5 -0.00073 -0.00094 0.00144
Pb6 -0.00023 -0.00043 0.00260
Pb7 -0.00003 -0.00117 0.00015
Pb8 0.00247 0.00071 -0.00011
Pb9 -0.00012 -0.00021 -0.00057
Pb10 -0.00228 0.00018 -0.00023
Pb11 0.00017 0.00097 0.00003
Pb12 0.00017 -0.00005 -0.00168

O1 moved by 0.01500 0.00000 0.00002
O1 -0.13098 0.05897 0.02418
O2 -0.00698 -0.00863 -0.01033
O3 -0.00443 -0.00193 -0.00010
O4 0.00060 -0.00240 -0.00088
O5 0.01569 0.00091 0.00457
O6 -0.00188 0.00062 -0.00021
O7 0.00062 -0.00080 -0.00124
O8 0.00073 0.00172 -0.00023
O9 -0.00027 0.00012 0.00082
O10 -0.00071 -0.00092 -0.00119
O11 0.00223 0.00071 0.00069
O12 -0.00119 -0.00005 -0.00240
O13 -0.00074 -0.00051 -0.00116
O14 -0.00010 0.00048 -0.00004
O15 0.00151 0.00017 -0.00086
O16 0.00110 -0.00267 -0.00114
O17 -0.00080 -0.00080 -0.00073
O18 -0.00027 0.00012 -0.00146
O19 -0.00052 -0.00097 -0.00141
O20 -0.00009 -0.00085 -0.00171
O21 -0.00037 0.00230 0.00096
O22 0.01932 -0.00663 -0.00115
O23 0.00057 -0.00017 0.00089
O24 0.00091 -0.00164 -0.00529
K1 0.00142 0.00028 -0.00147
K2 0.00443 0.00483 -0.00257
K3 0.00016 -0.00089 0.00022
K4 -0.00006 -0.00062 0.00036
K5 0.00018 -0.00040 0.00089
K6 -0.00024 -0.00013 0.00107
K7 -0.00040 0.00067 0.00020
K8 0.00031 -0.00019 -0.00022
Ag1 0.00035 -0.00076 -0.00019
Ag2 0.00031 0.00003 -0.00035
Ag3 0.00018 -0.00027 -0.00051
Ag4 -0.00085 0.00065 0.00128
Au1 0.09187 -0.06375 -0.04161
Au2 0.00003 0.00097 0.00030
Au3 -0.00006 0.00141 -0.00077
Au4 0.00006 0.00074 -0.00001
Pb1 -0.00132 -0.00145 -0.00322
Pb2 -0.01378 0.00875 0.00950
Pb3 0.00251 0.00069 0.00445
Pb4 -0.00113 0.00022 0.00060
Pb5 -0.00109 -0.00068 0.00163
Pb6 -0.00005 -0.00022 0.00350
Pb7 -0.00012 -0.00102 0.00070
Pb8 0.00238 0.00087 0.00040
Pb9 0.00002 -0.00012 0.00033
Pb10 -0.00322 0.00068 -0.00197
Pb11 0.00010 0.00110 0.00048
Pb12 0.02401 0.01146 0.02639

O1 moved by -0.01500 0.00000 -0.00002
O1 0.12849 -0.05938 -0.02497
O2 0.00543 0.00987 0.01189
O3 0.00812 -0.00009 0.00202
O4 -0.00163 0.00283 0.00003
O5 -0.01512 -0.00169 -0.00237
O6 0.00261 0.00120 -0.00081
O7 0.00018 -0.00080 -0.00067
O8 0.00049 0.00198 0.00087
O9 0.00194 -0.00092 0.00207
O10 -0.00078 -0.00080 -0.00050
O11 -0.00136 -0.00175 0.00128
O12 -0.00113 0.00031 -0.00132
O13 -0.00086 -0.00038 0.00004
O14 -0.00024 0.00061 0.00119
O15 0.00144 0.00027 -0.00014
O16 0.00104 -0.00256 -0.00048
O17 -0.00076 -0.00047 0.00035
O18 -0.00018 0.00041 -0.00040
O19 -0.00074 -0.00116 -0.00049
O20 -0.00029 0.00093 0.00103
O21 -0.00047 0.00238 0.00189
O22 -0.02283 0.00799 0.00300
O23 0.00063 0.00001 0.00219
O24 0.00114 0.00378 0.00604
K1 -0.00132 0.00122 0.00153
K2 -0.00420 -0.00508 0.00208
K3 0.00005 -0.00080 -0.00053
K4 0.00002 -0.00058 -0.00053
K5 0.00014 -0.00027 0.00004
K6 -0.00020 -0.00004 0.00019
K7 -0.00003 0.00104 -0.00120
K8 -0.00033 0.00042 -0.00095
Ag1 -0.00025 0.00087 0.00034
Ag2 -0.00035 -0.00009 0.00027
Ag3 0.00059 -0.00062 -0.00114
Ag4 0.00013 -0.00021 0.00062
Au1 -0.09014 0.06027 0.03969
Au2 0.00061 0.00036 0.00003
Au3 -0.00017 0.00137 -0.00062
Au4 -0.00010 0.00060 0.00014
Pb1 0.00186 0.00335 -0.00089
Pb2 0.01533 -0.01002 -0.00783
Pb3 -0.00266 -0.00066 -0.00551
Pb4 -0.00100 -0.00008 -0.00045
Pb5 -0.00039 -0.00120 0.00124
Pb6 -0.00040 -0.00063 0.00170
Pb7 0.00007 -0.00132 -0.00039
Pb8 0.00255 0.00055 -0.00061
Pb9 -0.00025 -0.00030 -0.00146
Pb10 -0.00140 -0.00034 0.00149
Pb11 0.00025 0.00085 -0.00042
Pb12 -0.02358 -0.01126 -0.02855

O1 moved by 0.00120 0.01495 0.00000
O1 0.04653 -0.14491 -0.08031
O2 -0.01015 0.00235 0.00920
O3 0.00165 0.02157 0.01446
O4 -0.00057 0.00140 -0.00266
O5 0.00301 -0.00352 0.00563
O6 0.00068 0.00364 -0.00327
O7 0.00039 -0.00048 -0.00070
O8 0.00048 0.00193 0.00094
O9 0.00083 -0.00036 0.00259
O10 -0.00078 -0.00079 -0.00041
O11 -0.00039 0.00062 0.00285
O12 -0.00112 0.00031 -0.00119
O13 -0.00087 -0.00038 0.00014
O14 -0.00024 0.00063 0.00125
O15 0.00144 0.00028 -0.00009
O16 0.00100 -0.00255 -0.00038
O17 -0.00076 -0.00046 0.00042
O18 -0.00017 0.00054 -0.00025
O19 -0.00059 -0.00083 -0.00021
O20 -0.00123 -0.00149 -0.00020
O21 -0.00045 0.00241 0.00173
O22 0.00506 -0.00227 -0.00613
O23 0.00062 0.00019 0.00209
O24 -0.00112 -0.00375 0.00374
K1 0.00003 0.00167 0.00315
K2 0.00315 0.00412 0.00086
K3 0.00010 -0.00077 -0.00074
K4 -0.00002 -0.00051 -0.00068
K5 0.00014 -0.00026 -0.00004
K6 -0.00019 -0.00003 0.00012
K7 -0.00001 0.00104 -0.00065
K8 -0.00021 0.00032 -0.00097
Ag1 -0.00394 -0.00236 -0.00177
Ag2 0.00011 0.00063 0.00016
Ag3 0.00062 -0.00065 -0.00118
Ag4 -0.00045 -0.00006 0.00062
Au1 -0.05655 0.09253 0.05026
Au2 0.00065 0.00040 0.00000
Au3 -0.00019 0.00136 -0.00061
Au4 -0.00007 0.00067 0.00016
Pb1 0.00374 0.00029 -0.00221
Pb2 0.00459 0.01697 0.00263
Pb3 -0.00342 -0.00362 -0.00275
Pb4 -0.00098 -0.00007 -0.00051
Pb5 -0.00036 -0.00161 0.00216
Pb6 -0.00041 -0.00062 0.00155
Pb7 0.00008 -0.00136 -0.00041
Pb8 0.00257 0.00053 -0.00071
Pb9 -0.00037 -0.00052 -0.00158
Pb10 0.00115 -0.00107 -0.00539
Pb11 0.00027 0.00067 -0.00066
Pb12 0.00669 0.01824 0.00993

O1 moved by -0.00120 -0.01495 0.00000
O1 -0.05105 0.14251 0.08122
O2 0.00909 -0.00088 -0.00754
O3 0.00185 -0.02273 -0.01214
O4 -0.00044 -0.00093 0.00179
O5 -0.00239 0.00261 -0.00358
O6 0.00005 -0.00179 0.00223
O7 0.00041 -0.00112 -0.00121
O8 0.00075 0.00177 -0.00030
O9 0.00082 -0.00047 0.00029
O10 -0.00070 -0.00093 -0.00129
O11 0.00127 -0.00164 -0.00087
O12 -0.00120 -0.00005 -0.00254
O13 -0.00073 -0.00052 -0.00126
O14 -0.00010 0.00046 -0.00011
O15 0.00151 0.00016 -0.00091
O16 0.00114 -0.00267 -0.00124
O17 -0.00080 -0.00080 -0.00081
O18 -0.00028 -0.00001 -0.00161
O19 -0.00067 -0.00130 -0.00168
O20 0.00083 0.00149 -0.00053
O21 -0.00039 0.00227 0.00111
O22 -0.00826 0.00363 0.00787
O23 0.00058 -0.00034 0.00098
O24 0.00306 0.00576 -0.00315
K1 -0.00002 -0.00009 -0.00315
K2 -0.00262 -0.00411 -0.00149
K3 0.00011 -0.00092 0.00043
K4 -0.00002 -0.00069 0.00051
K5 0.00018 -0.00041 0.00097
K6 -0.00024 -0.00013 0.00115
K7 -0.00042 0.00068 -0.00033
K8 0.00019 -0.00009 -0.00021
Ag1 0.00393 0.00240 0.00191
Ag2 -0.00015 -0.00070 -0.00024
Ag3 0.00014 -0.00025 -0.00046
Ag4 -0.00027 0.00051 0.00127
Au1 0.05950 -0.09514 -0.05302
Au2 -0.00002 0.00094 0.00034
Au3 -0.00004 0.00143 -0.00078
Au4 0.00003 0.00067 -0.00003
Pb1 -0.00326 0.00155 -0.00194
Pb2 -0.00299 -0.01788 -0.00095
Pb3 0.00326 0.00366 0.00169
Pb4 -0.00114 0.00021 0.00067
Pb5 -0.00111 -0.00027 0.00071
Pb6 -0.00004 -0.00023 0.00365
Pb7 -0.00014 -0.00098 0.00072
Pb8 0.00237 0.00089 0.00050
Pb9 0.00014 0.00009 0.00045
Pb10 -0.00571 0.00148 0.00490
Pb11 0.00007 0.00128 0.00072
Pb12 -0.00611 -0.01839 -0.01274

O1 moved by 0.00166 0.00110 0.01487
O1 0.01170 -0.08914 -0.16917
O2 -0.01296 0.00910 -0.00423
O3 0.00071 0.01448 0.00023
O4 -0.00061 0.00092 0.00028
O5 0.00383 0.00177 -0.00447
O6 0.00016 0.00227 0.00005
O7 -0.00006 -0.00008 0.00138
O8 0.00008 0.00242 0.00270
O9 0.00028 -0.00026 0.00292
O10 -0.00091 -0.00059 0.00064
O11 0.00105 0.00086 0.00346
O12 -0.00097 0.00091 0.00048
O13 -0.00106 -0.00017 0.00202
O14 -0.00046 0.00083 0.00320
O15 0.00132 0.00043 0.00105
O16 0.00093 -0.00240 0.00067
O17 -0.00069 0.00008 0.00214
O18 -0.00008 0.00093 0.00139
O19 -0.00072 -0.00109 0.00153
O20 -0.00177 -0.00023 0.00045
O21 -0.00050 0.00258 0.00316
O22 0.00701 -0.00732 0.00436
O23 0.00065 0.00049 0.00422
O24 -0.00735 -0.00115 0.00628
K1 0.00100 -0.00013 0.00742
K2 -0.00134 -0.00267 0.00661
K3 0.00008 -0.00060 -0.00195
K4 0.00002 -0.00039 -0.00190
K5 0.00007 -0.00005 -0.00139
K6 -0.00013 0.00010 -0.00127
K7 -0.00036 0.00111 -0.00295
K8 0.00002 0.00050 -0.00312
Ag1 -0.00019 0.00018 0.00146
Ag2 -0.00034 0.00001 0.00035
Ag3 0.00128 -0.00120 -0.00218
Ag4 -0.00018 -0.00023 -0.00014
Au1 -0.03563 0.05026 0.06297
Au2 0.00180 -0.00065 -0.00039
Au3 -0.00036 0.00131 -0.00036
Au4 -0.00032 0.00047 0.00044
Pb1 0.00343 -0.00031 -0.00283
Pb2 -0.00247 0.00419 0.01574
Pb3 -0.00195 -0.00177 -0.00522
Pb4 -0.00077 -0.00059 -0.00219
Pb5 -0.00034 -0.00166 -0.00069
Pb6 -0.00100 -0.00129 -0.00131
Pb7 0.00035 -0.00185 -0.00216
Pb8 0.00285 0.00003 -0.00230
Pb9 -0.00080 -0.00084 -0.00444
Pb10 0.00076 -0.00267 -0.00145
Pb11 0.00054 0.00050 -0.00219
Pb12 0.03439 0.02256 0.08069

O1 moved by -0.00166 -0.00110 -0.01487
O1 -0.01744 0.08426 0.16090
O2 0.01177 -0.00778 0.00627
O3 0.00276 -0.01572 0.00172
O4 -0.00042 -0.00042 -0.00111
O5 -0.00315 -0.00266 0.00635
O6 0.00060 -0.00043 -0.00107
O7 0.00086 -0.00151 -0.00328
O8 0.00115 0.00129 -0.00203
O9 0.00140 -0.00056 -0.00001
O10 -0.00057 -0.00113 -0.00232
O11 -0.00022 -0.00191 -0.00145
O12 -0.00135 -0.00065 -0.00418
O13 -0.00054 -0.00072 -0.00312
O14 0.00012 0.00026 -0.00203
O15 0.00163 0.00001 -0.00204
O16 0.00121 -0.00283 -0.00228
O17 -0.00087 -0.00134 -0.00251
O18 -0.00037 -0.00039 -0.00323
O19 -0.00053 -0.00104 -0.00340
O20 0.00128 0.00017 -0.00138
O21 -0.00034 0.00210 -0.00030
O22 -0.00985 0.00835 -0.00257
O23 0.00055 -0.00065 -0.00113
O24 0.00891 0.00324 -0.00520
K1 -0.00080 0.00148 -0.00725
K2 0.00150 0.00224 -0.00694
K3 0.00013 -0.00109 0.00163
K4 -0.00006 -0.00081 0.00171
K5 0.00025 -0.00062 0.00231
K6 -0.00031 -0.00027 0.00252
K7 -0.00007 0.00060 0.00193
K8 -0.00004 -0.00027 0.00192
Ag1 0.00023 -0.00010 -0.00136
Ag2 0.00030 -0.00007 -0.00044
Ag3 -0.00050 0.00030 0.00052
Ag4 -0.00056 0.00068 0.00204
Au1 0.03681 -0.05200 -0.06336
Au2 -0.00115 0.00197 0.00072
Au3 0.00013 0.00147 -0.00103
Au4 0.00028 0.00087 -0.00031
Pb1 -0.00292 0.00222 -0.00130
Pb2 0.00425 -0.00497 -0.01403
Pb3 0.00175 0.00179 0.00408
Pb4 -0.00135 0.00072 0.00232
Pb5 -0.00112 -0.00024 0.00356
Pb6 0.00054 0.00043 0.00647
Pb7 -0.00041 -0.00049 0.00244
Pb8 0.00209 0.00138 0.00207
Pb9 0.00056 0.00041 0.00327
Pb10 -0.00526 0.00296 0.00099
Pb11 -0.00020 0.00144 0.00223
Pb12 -0.03067 -0.02000 -0.07730

O2 moved by 0.01500 0.00000 0.00002
O1 -0.00648 -0.01106 -0.01192
O2 -0.12978 0.05998 0.02350
O3 0.00286 -0.00338 0.00068
O4 -0.00682 -0.00097 -0.00155
O5 -0.00197 -0.00078 0.00135
O6 0.01585 0.00230 0.00300
O7 0.00061 -0.00160 -0.00217
O8 0.00084 0.00183 -0.00018
O9 0.02160 -0.00758 -0.00083
O10 -0.00069 -0.00092 -0.00129
O11 0.00038 -0.00308 -0.00455
O12 -0.00120 0.00004 -0.00248
O13 -0.00073 -0.00051 -0.00115
O14 -0.00011 0.00048 0.00000
O15 0.00151 0.00019 -0.00083
O16 0.00110 -0.00267 -0.00115
O17 -0.00081 -0.00076 -0.00070
O18 -0.00025 0.00010 -0.00146
O19 -0.00055 -0.00112 -0.00153
O20 0.00000 0.00008 -0.00067
O21 -0.00039 0.00228 0.00108
O22 -0.00278 0.00117 0.00023
O23 0.00058 -0.00024 0.00099
O24 0.00279 0.00227 0.00008
K1 0.00202 -0.00056 -0.00103
K2 0.00398 0.00406 -0.00215
K3 -0.00008 -0.00101 0.00050
K4 0.00030 -0.00089 0.00024
K5 0.00018 -0.00040 0.00088
K6 -0.00024 -0.00013 0.00106
K7 -0.00015 0.00080 -0.00011
K8 -0.00005 0.00010 -0.00012
Ag1 0.00039 0.00010 -0.00031
Ag2 0.00028 -0.00084 -0.00028
Ag3 0.00018 -0.00028 -0.00052
Ag4 -0.00055 0.00039 0.00125
Au1 0.09028 -0.06088 -0.04001
Au2 -0.00030 0.00113 0.00054
Au3 -0.00003 0.00144 -0.00075
Au4 0.00004 0.00070 -0.00003
Pb1 -0.01471 0.01015 0.00678
Pb2 -0.00064 -0.00284 -0.00039
Pb3 0.02400 0.01156 0.02717
Pb4 -0.00114 0.00018 0.00053
Pb5 -0.00176 -0.00052 -0.00026
Pb6 -0.00009 -0.00032 0.00350
Pb7 -0.00011 -0.00102 0.00065
Pb8 0.00238 0.00086 0.00042
Pb9 0.00006 -0.00004 0.00029
Pb10 -0.00263 0.00042 -0.00009
Pb11 0.00008 0.00111 0.00053
Pb12 0.00275 0.00066 0.00324

O2 moved by -0.01500 0.00000 -0.00002
O1 0.00593 0.00723 0.01031
O2 0.13021 -0.06215 -0.02283
O3 0.00070 0.00172 0.00135
O4 0.00567 0.00174 0.00081
O5 0.00251 -0.00013 0.00067
O6 -0.01517 -0.00061 -0.00420
O7 0.00020 -0.00002 0.00026
O8 0.00039 0.00187 0.00083
O9 -0.01970 0.00676 0.00360
O10 -0.00079 -0.00080 -0.00040
O11 0.00037 0.00201 0.00648
O12 -0.00112 0.00023 -0.00124
O13 -0.00087 -0.00038 0.00004
O14 -0.00023 0.00061 0.00116
O15 0.00144 0.00026 -0.00017
O16 0.00104 -0.00256 -0.00047
O17 -0.00075 -0.00050 0.00032
O18 -0.00020 0.00043 -0.00039
O19 -0.00070 -0.00101 -0.00036
O20 -0.00038 -0.00004 -0.00002
O21 -0.00045 0.00240 0.00177
O22 -0.00049 0.00017 0.00150
O23 0.00062 0.00008 0.00209
O24 -0.00086 -0.00015 0.00063
K1 -0.00168 0.00172 0.00124
K2 -0.00395 -0.00475 0.00187
K3 0.00029 -0.00068 -0.00081
K4 -0.00033 -0.00031 -0.00042
K5 0.00014 -0.00027 0.00005
K6 -0.00020 -0.00004 0.00020
K7 -0.00027 0.00091 -0.00089
K8 0.00004 0.00014 -0.00107
Ag1 -0.00033 -0.00002 0.00045
Ag2 -0.00036 0.00075 0.00018
Ag3 0.00059 -0.00062 -0.00113
Ag4 -0.00018 0.00005 0.00064
Au1 -0.09309 0.06464 0.04264
Au2 0.00092 0.00020 -0.00022
Au3 -0.00019 0.00134 -0.00064
Au4 -0.00008 0.00064 0.00015
Pb1 0.01565 -0.00791 -0.01104
Pb2 0.00267 0.00193 0.00188
Pb3 -0.02425 -0.01182 -0.02943
Pb4 -0.00099 -0.00004 -0.00038
Pb5 0.00036 -0.00135 0.00315
Pb6 -0.00036 -0.00053 0.00169
Pb7 0.00006 -0.00132 -0.00035
Pb8 0.00256 0.00056 -0.00064
Pb9 -0.00030 -0.00039 -0.00143
Pb10 -0.00192 -0.00007 -0.00037
Pb11 0.00026 0.00083 -0.00047
Pb12 -0.00244 -0.00075 -0.00658

O2 moved by 0.00120 0.01495 0.00000
O1 -0.01026 -0.00040 0.00761
O2 0.05184 -0.14358 -0.08261
O3 0.00160 0.00024 -0.00121
O4 -0.00086 0.02177 0.01290
O5 0.00055 0.00223 -0.00175
O6 0.00306 -0.00221 0.00408
O7 -0.00035 -0.00200 -0.00071
O8 0.00063 0.00214 0.00098
O9 0.00708 -0.00341 -0.00534
O10 -0.00078 -0.00078 -0.00055
O11 -0.00148 -0.00525 0.00445
O12 -0.00112 0.00042 -0.00131
O13 -0.00087 -0.00036 0.00013
O14 -0.00025 0.00062 0.00128
O15 0.00139 0.00027 -0.00004
O16 0.00104 -0.00255 -0.00041
O17 -0.00073 -0.00036 0.00049
O18 -0.00020 0.00045 -0.00030
O19 -0.00072 -0.00105 -0.00027
O20 -0.00015 0.00029 -0.00005
O21 -0.00045 0.00240 0.00188
O22 -0.00160 0.00073 0.00206
O23 0.00063 0.00009 0.00224
O24 0.00013 0.00217 0.00225
K1 -0.00038 0.00227 0.00295
K2 0.00218 0.00288 0.00151
K3 0.00031 -0.00067 -0.00030
K4 -0.00022 -0.00040 -0.00041
K5 0.00014 -0.00026 -0.00004
K6 -0.00019 -0.00003 0.00011
K7 -0.00022 0.00094 -0.00112
K8 -0.00001 0.00021 -0.00124
Ag1 0.00015 0.00074 0.00029
Ag2 -0.00374 -0.00226 -0.00191
Ag3 0.00063 -0.00065 -0.00119
Ag4 -0.00015 0.00005 0.00062
Au1 -0.06030 0.09526 0.05353
Au2 0.00036 0.00031 0.00011
Au3 -0.00015 0.00140 -0.00061
Au4 -0.00010 0.00062 0.00017
Pb1 0.00375 0.01804 -0.00024
Pb2 0.00459 -0.00103 0.00060
Pb3 0.00645 0.01840 0.01092
Pb4 -0.00102 -0.00025 -0.00065
Pb5 0.00263 -0.00219 -0.00374
Pb6 -0.00046 -0.00076 0.00155
Pb7 0.00008 -0.00135 -0.00046
Pb8 0.00257 0.00052 -0.00067
Pb9 -0.00031 -0.00039 -0.00162
Pb10 -0.00186 -0.00045 0.00050
Pb11 0.00028 0.00084 -0.00055
Pb12 -0.00317 -0.00364 -0.00390

O2 moved by -0.00120 -0.01495 0.00000
O1 0.00920 -0.00365 -0.00931
O2 -0.04947 0.14340 0.08166
O3 0.00196 -0.00195 0.00325
O4 -0.00009 -0.02184 -0.01404
O5 -0.00002 -0.00316 0.00379
O6 -0.00242 0.00403 -0.00513
O7 0.00117 0.00045 -0.00115
O8 0.00060 0.00156 -0.00033
O9 -0.00549 0.00259 0.00822
O10 -0.00070 -0.00094 -0.00114
O11 0.00234 0.00432 -0.00237
O12 -0.00120 -0.00016 -0.00240
O13 -0.00073 -0.00053 -0.00124
O14 -0.00009 0.00047 -0.00012
O15 0.00156 0.00017 -0.00095
O16 0.00110 -0.00268 -0.00121
O17 -0.00083 -0.00090 -0.00086
O18 -0.00026 0.00009 -0.00156
O19 -0.00054 -0.00108 -0.00162
O20 -0.00023 -0.00024 -0.00063
O21 -0.00039 0.00228 0.00097
O22 -0.00165 0.00064 -0.00033
O23 0.00058 -0.00024 0.00084
O24 0.00179 -0.00008 -0.00156
K1 0.00081 -0.00119 -0.00268
K2 -0.00242 -0.00383 -0.00166
K3 -0.00010 -0.00103 -0.00003
K4 0.00018 -0.00079 0.00023
K5 0.00019 -0.00041 0.00097
K6 -0.00024 -0.00013 0.00115
K7 -0.00020 0.00077 0.00012
K8 -0.00001 0.00002 0.00005
Ag1 -0.00009 -0.00066 -0.00016
Ag2 0.00376 0.00224 0.00184
Ag3 0.00014 -0.00025 -0.00046
Ag4 -0.00058 0.00039 0.00127
Au1 0.05632 -0.09245 -0.05011
Au2 0.00027 0.00102 0.00022
Au3 -0.00007 0.00137 -0.00078
Au4 0.00006 0.00072 -0.00004
Pb1 -0.00281 -0.01613 -0.00406
Pb2 -0.00252 0.00019 0.00094
Pb3 -0.00685 -0.01829 -0.01252
Pb4 -0.00110 0.00039 0.00079
Pb5 -0.00410 0.00026 0.00664
Pb6 0.00001 -0.00009 0.00363
Pb7 -0.00013 -0.00099 0.00076
Pb8 0.00236 0.00090 0.00045
Pb9 0.00008 -0.00004 0.00047
Pb10 -0.00269 0.00080 -0.00097
Pb11 0.00007 0.00111 0.00061
Pb12 0.00349 0.00355 0.00056

O2 moved by 0.00166 0.00110 0.01487
O1 -0.01283 0.00640 -0.00628
O2 0.01512 -0.08657 -0.16272
O3 0.00166 -0.00028 0.00164
O4 -0.00137 0.01473 -0.00090
O5 -0.00003 0.00092 0.00162
O6 0.00379 0.00306 -0.00596
O7 -0.00078 -0.00058 0.00031
O8 0.00037 0.00206 0.00263
O9 0.00868 -0.00762 0.00469
O10 -0.00084 -0.00060 0.00084
O11 -0.00730 -0.00273 0.00643
O12 -0.00106 0.00074 0.00074
O13 -0.00108 -0.00017 0.00206
O14 -0.00044 0.00083 0.00315
O15 0.00131 0.00041 0.00101
O16 0.00093 -0.00237 0.00069
O17 -0.00066 0.00001 0.00208
O18 -0.00010 0.00101 0.00145
O19 -0.00093 -0.00079 0.00162
O20 -0.00045 0.00047 0.00224
O21 -0.00056 0.00259 0.00295
O22 -0.00217 0.00088 0.00237
O23 0.00073 0.00066 0.00394
O24 0.00157 0.00243 0.00293
K1 0.00135 -0.00064 0.00740
K2 -0.00119 -0.00243 0.00657
K3 -0.00001 -0.00062 -0.00247
K4 0.00001 -0.00023 -0.00246
K5 0.00007 -0.00005 -0.00138
K6 -0.00013 0.00010 -0.00126
K7 -0.00027 0.00115 -0.00242
K8 0.00005 0.00034 -0.00256
Ag1 -0.00032 0.00003 0.00064
Ag2 -0.00017 0.00010 0.00116
Ag3 0.00128 -0.00120 -0.00217
Ag4 0.00056 -0.00062 -0.00031
Au1 -0.03780 0.05256 0.06391
Au2 0.00089 -0.00009 -0.00041
Au3 -0.00039 0.00124 -0.00037
Au4 -0.00030 0.00054 0.00046
Pb1 -0.00252 0.00587 0.01263
Pb2 0.00426 -0.00172 -0.00006
Pb3 0.03146 0.02031 0.07646
Pb4 -0.00079 -0.00043 -0.00218
Pb5 0.00181 -0.00384 0.00026
Pb6 -0.00088 -0.00112 -0.00132
Pb7 0.00036 -0.00185 -0.00206
Pb8 0.00284 0.00003 -0.00239
Pb9 -0.00092 -0.00101 -0.00441
Pb10 -0.00171 -0.00050 -0.00233
Pb11 0.00057 0.00033 -0.00217
Pb12 -0.00170 -0.00177 -0.00626

O2 moved by -0.00166 -0.00110 -0.01487
O1 0.01191 -0.01032 0.00420
O2 -0.01145 0.08891 0.17108
O3 0.00191 -0.00146 0.00038
O4 0.00044 -0.01472 0.00013
O5 0.00053 -0.00185 0.00039
O6 -0.00321 -0.00126 0.00508
O7 0.00168 -0.00091 -0.00199
O8 0.00085 0.00165 -0.00200
O9 -0.00743 0.00711 -0.00186
O10 -0.00064 -0.00113 -0.00255
O11 0.00854 0.00171 -0.00482
O12 -0.00126 -0.00049 -0.00448
O13 -0.00051 -0.00073 -0.00319
O14 0.00011 0.00026 -0.00201
O15 0.00165 0.00003 -0.00202
O16 0.00121 -0.00285 -0.00232
O17 -0.00090 -0.00128 -0.00248
O18 -0.00035 -0.00047 -0.00332
O19 -0.00032 -0.00134 -0.00353
O20 0.00008 -0.00043 -0.00294
O21 -0.00028 0.00209 -0.00012
O22 -0.00112 0.00048 -0.00067
O23 0.00047 -0.00082 -0.00088
O24 0.00040 -0.00031 -0.00225
K1 -0.00112 0.00197 -0.00732
K2 0.00130 0.00191 -0.00698
K3 0.00022 -0.00108 0.00218
K4 -0.00005 -0.00097 0.00231
K5 0.00025 -0.00062 0.00233
K6 -0.00031 -0.00027 0.00254
K7 -0.00016 0.00056 0.00144
K8 -0.00006 -0.00011 0.00138
Ag1 0.00038 0.00005 -0.00049
Ag2 0.00014 -0.00015 -0.00120
Ag3 -0.00051 0.00031 0.00053
Ag4 -0.00129 0.00107 0.00221
Au1 0.03557 -0.05058 -0.06286
Au2 -0.00024 0.00140 0.00074
Au3 0.00017 0.00154 -0.00102
Au4 0.00026 0.00080 -0.00034
Pb1 0.00329 -0.00409 -0.01696
Pb2 -0.00222 0.00081 0.00157
Pb3 -0.03504 -0.02295 -0.08436
Pb4 -0.00133 0.00056 0.00235
Pb5 -0.00333 0.00201 0.00261
Pb6 0.00043 0.00027 0.00654
Pb7 -0.00042 -0.00049 0.00238
Pb8 0.00209 0.00140 0.00220
Pb9 0.00069 0.00058 0.00330
Pb10 -0.00285 0.00087 0.00188
Pb11 -0.00023 0.00162 0.00225
Pb12 0.00206 0.00170 0.00300

O3 moved by 0.01500 0.00000 0.00002
O1 -0.00661 -0.00153 -0.00129
O2 0.00035 0.00049 0.00072
O3 -0.10833 -0.02715 -0.02465
O4 0.00077 0.00035 -0.00054
O5 0.01949 -0.00436 0.00197
O6 -0.00057 0.00078 -0.00044
O7 0.00048 -0.00088 -0.00120
O8 0.00068 0.00178 0.00001
O9 0.00072 -0.00064 0.00116
O10 -0.00071 -0.00089 -0.00104
O11 0.00046 -0.00060 0.00068
O12 -0.00119 0.00003 -0.00217
O13 -0.00078 -0.00047 -0.00088
O14 -0.00010 0.00044 0.00020
O15 0.00149 0.00019 -0.00071
O16 0.00140 -0.00251 -0.00106
O17 -0.00079 -0.00072 -0.00051
O18 -0.00039 -0.00009 -0.00141
O19 -0.00164 -0.00131 -0.00137
O20 0.02236 0.00541 0.00595
O21 -0.00044 0.00217 0.00125
O22 -0.00830 0.00424 0.00039
O23 0.00059 -0.00038 0.00124
O24 -0.00060 0.00918 -0.00050
K1 0.00289 0.00129 0.00206
K2 0.00315 -0.00129 -0.00183
K3 0.00011 -0.00087 0.00008
K4 -0.00003 -0.00061 0.00016
K5 0.00017 -0.00038 0.00075
K6 -0.00022 -0.00013 0.00090
K7 -0.00056 0.00104 -0.00037
K8 0.00040 0.00021 -0.00106
Ag1 0.06173 0.05785 0.02089
Ag2 -0.00001 -0.00012 0.00013
Ag3 0.00025 -0.00034 -0.00065
Ag4 0.00002 0.00047 0.00064
Au1 0.00007 0.00087 -0.00059
Au2 0.00014 0.00083 0.00025
Au3 -0.00008 0.00140 -0.00074
Au4 -0.00005 0.00063 0.00010
Pb1 0.00023 0.00131 -0.00213
Pb2 -0.00005 0.00089 -0.00112
Pb3 0.00010 0.00019 0.00028
Pb4 -0.00110 0.00016 0.00038
Pb5 -0.00083 -0.00091 0.00145
Pb6 -0.00013 -0.00032 0.00311
Pb7 -0.00013 -0.00097 0.00046
Pb8 0.00242 0.00080 0.00018
Pb9 0.00008 -0.00003 -0.00004
Pb10 -0.01403 -0.01295 -0.00529
Pb11 -0.00002 0.00137 0.00102
Pb12 0.02710 -0.03392 0.00520

O3 moved by -0.01500 0.00000 -0.00002
O1 0.00594 -0.00239 -0.00056
O2 -0.00181 0.00104 0.00118
O3 0.11116 0.02411 0.02454
O4 -0.00180 0.00012 -0.00032
O5 -0.01894 0.00322 0.00001
O6 0.00130 0.00106 -0.00059
O7 0.00032 -0.00072 -0.00070
O8 0.00054 0.00192 0.00065
O9 0.00094 -0.00019 0.00173
O10 -0.00077 -0.00083 -0.00065
O11 0.00041 -0.00042 0.00133
O12 -0.00113 0.00024 -0.00154
O13 -0.00082 -0.00042 -0.00022
O14 -0.00023 0.00065 0.00097
O15 0.00146 0.00025 -0.00028
O16 0.00073 -0.00272 -0.00055
O17 -0.00077 -0.00054 0.00014
O18 -0.00006 0.00064 -0.00043
O19 0.00040 -0.00081 -0.00052
O20 -0.02294 -0.00541 -0.00655
O21 -0.00040 0.00251 0.00159
O22 0.00494 -0.00260 0.00135
O23 0.00061 0.00023 0.00184
O24 0.00266 -0.00720 0.00116
K1 -0.00281 0.00002 -0.00214
K2 -0.00290 0.00078 0.00127
K3 0.00010 -0.00082 -0.00040
K4 -0.00001 -0.00058 -0.00034
K5 0.00016 -0.00028 0.00018
K6 -0.00021 -0.00003 0.00036
K7 0.00014 0.00067 -0.00062
K8 -0.00041 0.00002 -0.00012
Ag1 -0.06004 -0.05505 -0.01967
Ag2 -0.00003 0.00006 -0.00021
Ag3 0.00052 -0.00057 -0.00100
Ag4 -0.00075 -0.00003 0.00126
Au1 -0.00055 -0.00077 0.00093
Au2 0.00050 0.00049 0.00008
Au3 -0.00015 0.00138 -0.00065
Au4 0.00001 0.00071 0.00002
Pb1 0.00030 0.00056 -0.00200
Pb2 0.00199 -0.00172 0.00263
Pb3 -0.00028 -0.00015 -0.00134
Pb4 -0.00102 -0.00002 -0.00024
Pb5 -0.00064 -0.00098 0.00142
Pb6 -0.00033 -0.00054 0.00206
Pb7 0.00007 -0.00138 -0.00017
Pb8 0.00252 0.00062 -0.00041
Pb9 -0.00032 -0.00040 -0.00110
Pb10 0.00846 0.01334 0.00561
Pb11 0.00037 0.00056 -0.00098
Pb12 -0.02647 0.03235 -0.00803

O3 moved by 0.00120 0.01495 0.00000
O1 -0.00180 0.01995 0.01236
O2 -0.00315 0.00200 0.00169
O3 -0.03634 -0.19817 -0.01132
O4 -0.00033 0.00078 -0.00028
O5 -0.00202 0.00368 0.00084
O6 0.00025 0.00102 -0.00067
O7 0.00037 -0.00073 -0.00078
O8 0.00058 0.00189 0.00050
O9 0.00058 -0.00069 0.00148
O10 -0.00075 -0.00084 -0.00073
O11 0.00053 -0.00018 0.00140
O12 -0.00115 0.00018 -0.00168
O13 -0.00083 -0.00042 -0.00035
O14 -0.00016 0.00053 0.00068
O15 0.00146 0.00023 -0.00039
O16 0.00122 -0.00253 -0.00056
O17 -0.00077 -0.00058 -0.00001
O18 -0.00048 0.00020 -0.00073
O19 -0.00129 -0.00034 0.00046
O20 -0.00516 -0.00358 -0.00726
O21 -0.00056 0.00243 0.00129
O22 0.00131 -0.00278 -0.00028
O23 0.00083 0.00018 0.00134
O24 0.01121 0.01185 -0.00815
K1 0.00077 0.00358 0.00120
K2 -0.00005 0.00239 0.00106
K3 0.00011 -0.00082 -0.00031
K4 -0.00003 -0.00056 -0.00023
K5 0.00015 -0.00032 0.00033
K6 -0.00020 -0.00008 0.00048
K7 -0.00034 -0.00007 -0.00025
K8 0.00022 -0.00139 -0.00074
Ag1 0.06281 0.09430 0.02915
Ag2 -0.00002 -0.00007 -0.00004
Ag3 0.00044 -0.00048 -0.00094
Ag4 -0.00165 0.00123 0.00205
Au1 0.00623 -0.00013 -0.00267
Au2 0.00044 0.00057 0.00013
Au3 -0.00013 0.00138 -0.00067
Au4 -0.00002 0.00078 0.00012
Pb1 0.00056 0.00046 -0.00215
Pb2 -0.00498 -0.01224 -0.00181
Pb3 -0.00042 -0.00019 -0.00111
Pb4 -0.00104 0.00002 -0.00010
Pb5 -0.00062 -0.00107 0.00122
Pb6 -0.00028 -0.00049 0.00230
Pb7 0.00001 -0.00121 0.00017
Pb8 0.00250 0.00066 -0.00027
Pb9 -0.00051 -0.00060 -0.00108
Pb10 -0.00386 0.01386 0.00285
Pb11 0.00045 0.00113 -0.00010
Pb12 -0.02410 0.06524 -0.01748

O3 moved by -0.00120 -0.01495 0.00000
O1 0.00109 -0.02456 -0.01487
O2 0.00176 -0.00055 0.00016
O3 0.03213 0.19763 0.00925
O4 -0.00069 -0.00030 -0.00055
O5 0.00263 -0.00443 0.00116
O6 0.00047 0.00079 -0.00034
O7 0.00044 -0.00087 -0.00113
O8 0.00065 0.00181 0.00014
O9 0.00108 -0.00014 0.00139
O10 -0.00073 -0.00088 -0.00097
O11 0.00033 -0.00086 0.00058
O12 -0.00117 0.00008 -0.00205
O13 -0.00076 -0.00047 -0.00077
O14 -0.00018 0.00056 0.00047
O15 0.00149 0.00021 -0.00062
O16 0.00092 -0.00270 -0.00106
O17 -0.00079 -0.00069 -0.00038
O18 0.00002 0.00033 -0.00114
O19 0.00003 -0.00180 -0.00235
O20 0.00505 0.00383 0.00671
O21 -0.00028 0.00225 0.00156
O22 -0.00444 0.00441 0.00208
O23 0.00037 -0.00035 0.00174
O24 -0.00964 -0.01007 0.00917
K1 -0.00054 -0.00222 -0.00107
K2 0.00018 -0.00287 -0.00146
K3 0.00010 -0.00087 0.00001
K4 -0.00001 -0.00064 0.00006
K5 0.00018 -0.00035 0.00061
K6 -0.00023 -0.00009 0.00079
K7 -0.00008 0.00178 -0.00076
K8 -0.00025 0.00162 -0.00047
Ag1 -0.05826 -0.08895 -0.02695
Ag2 -0.00003 0.00000 -0.00003
Ag3 0.00033 -0.00041 -0.00071
Ag4 0.00093 -0.00077 -0.00018
Au1 -0.00684 0.00031 0.00305
Au2 0.00019 0.00076 0.00021
Au3 -0.00009 0.00140 -0.00072
Au4 -0.00002 0.00055 0.00001
Pb1 -0.00004 0.00144 -0.00194
Pb2 0.00711 0.01133 0.00333
Pb3 0.00026 0.00027 0.00007
Pb4 -0.00108 0.00012 0.00025
Pb5 -0.00084 -0.00081 0.00165
Pb6 -0.00017 -0.00036 0.00291
Pb7 -0.00006 -0.00113 0.00013
Pb8 0.00244 0.00076 0.00006
Pb9 0.00028 0.00018 -0.00005
Pb10 -0.00090 -0.01376 -0.00326
Pb11 -0.00011 0.00083 0.00017
Pb12 0.02780 -0.07134 0.01614

O3 moved by 0.00166 0.00110 0.01487
O1 -0.00214 0.01288 -0.00158
O2 -0.00113 -0.00135 0.00181
O3 -0.03659 -0.02659 -0.07496
O4 -0.00052 0.00044 0.00332
O5 0.00184 -0.00040 -0.00994
O6 0.00015 0.00006 0.00315
O7 -0.00008 -0.00040 0.00106
O8 0.00022 0.00233 0.00208
O9 0.00055 -0.00062 0.00228
O10 -0.00086 -0.00065 0.00021
O11 0.00061 -0.00080 0.00215
O12 -0.00103 0.00072 -0.00019
O13 -0.00101 -0.00024 0.00133
O14 -0.00033 0.00074 0.00238
O15 0.00135 0.00037 0.00064
O16 0.00097 -0.00233 0.00044
O17 -0.00071 -0.00009 0.00154
O18 -0.00014 0.00093 0.00085
O19 -0.00126 -0.00020 0.00066
O20 0.00104 -0.00737 0.00421
O21 -0.00055 0.00242 0.00209
O22 -0.00173 0.00079 -0.00886
O23 0.00069 0.00077 0.00278
O24 -0.00269 -0.00433 -0.00564
K1 0.00227 0.00182 0.00496
K2 -0.00103 0.00069 0.00353
K3 0.00006 -0.00067 -0.00137
K4 0.00003 -0.00046 -0.00130
K5 0.00009 -0.00013 -0.00090
K6 -0.00015 0.00004 -0.00077
K7 -0.00046 0.00136 -0.00040
K8 0.00014 0.00042 -0.00048
Ag1 0.03510 0.04334 0.02655
Ag2 -0.00034 -0.00047 -0.00029
Ag3 0.00102 -0.00097 -0.00181
Ag4 0.00084 -0.00135 0.00165
Au1 0.00060 0.00024 -0.00050
Au2 0.00146 -0.00034 -0.00025
Au3 -0.00029 0.00134 -0.00045
Au4 -0.00015 0.00073 0.00043
Pb1 0.00052 0.00216 -0.00305
Pb2 -0.00152 0.00006 0.00828
Pb3 0.00014 0.00110 -0.00372
Pb4 -0.00085 -0.00045 -0.00161
Pb5 -0.00046 -0.00144 -0.00103
Pb6 -0.00081 -0.00108 -0.00026
Pb7 0.00025 -0.00161 -0.00128
Pb8 0.00275 0.00022 -0.00169
Pb9 -0.00081 -0.00121 -0.00323
Pb10 -0.01275 0.00467 0.01970
Pb11 0.00027 0.00010 -0.00155
Pb12 0.01739 -0.02520 0.02900

O3 moved by -0.00166 -0.00110 -0.01487
O1 0.00149 -0.01710 -0.00028
O2 -0.00032 0.00290 0.00009
O3 0.03996 0.02452 0.07874
O4 -0.00051 0.00003 -0.00422
O5 -0.00137 -0.00052 0.01199
O6 0.00059 0.00179 -0.00422
O7 0.00088 -0.00120 -0.00297
O8 0.00101 0.00137 -0.00144
O9 0.00111 -0.00021 0.00060
O10 -0.00062 -0.00107 -0.00191
O11 0.00025 -0.00022 -0.00015
O12 -0.00129 -0.00047 -0.00354
O13 -0.00059 -0.00065 -0.00246
O14 -0.00001 0.00035 -0.00124
O15 0.00160 0.00007 -0.00165
O16 0.00117 -0.00289 -0.00206
O17 -0.00085 -0.00117 -0.00193
O18 -0.00031 -0.00040 -0.00271
O19 0.00000 -0.00192 -0.00256
O20 -0.00122 0.00733 -0.00482
O21 -0.00029 0.00226 0.00075
O22 -0.00144 0.00069 0.01058
O23 0.00052 -0.00092 0.00029
O24 0.00465 0.00648 0.00628
K1 -0.00246 -0.00057 -0.00539
K2 0.00147 -0.00125 -0.00433
K3 0.00015 -0.00103 0.00107
K4 -0.00007 -0.00074 0.00114
K5 0.00023 -0.00054 0.00184
K6 -0.00028 -0.00021 0.00204
K7 0.00003 0.00035 -0.00058
K8 -0.00015 -0.00019 -0.00069
Ag1 -0.03451 -0.04252 -0.02688
Ag2 0.00030 0.00041 0.00021
Ag3 -0.00026 0.00008 0.00017
Ag4 -0.00156 0.00181 0.00027
Au1 -0.00109 -0.00015 0.00083
Au2 -0.00083 0.00168 0.00058
Au3 0.00006 0.00144 -0.00094
Au4 0.00011 0.00061 -0.00031
Pb1 0.00001 -0.00032 -0.00106
Pb2 0.00352 -0.00099 -0.00685
Pb3 -0.00032 -0.00107 0.00269
Pb4 -0.00127 0.00059 0.00177
Pb5 -0.00101 -0.00045 0.00392
Pb6 0.00036 0.00024 0.00547
Pb7 -0.00031 -0.00073 0.00159
Pb8 0.00218 0.00120 0.00149
Pb9 0.00058 0.00077 0.00211
Pb10 0.00766 -0.00437 -0.02012
Pb11 0.00006 0.00184 0.00162
Pb12 -0.01702 0.02501 -0.03281

O4 moved by 0.01500 0.00000 0.00002
O1 0.00079 -0.00222 -0.00118
O2 -0.00696 0.00081 0.00069
O3 0.00307 -0.00078 0.00087
O4 -0.11057 -0.02260 -0.01598
O5 -0.00068 -0.00058 0.00101
O6 0.01998 -0.00241 0.00102
O7 0.02141 0.00381 0.00473
O8 -0.00049 0.00190 -0.00011
O9 -0.00568 0.00223 0.00149
O10 -0.00081 -0.00104 -0.00109
O11 -0.00210 0.00833 0.00049
O12 -0.00112 -0.00020 -0.00230
O13 -0.00072 -0.00057 -0.00098
O14 -0.00016 0.00052 0.00025
O15 0.00195 0.00034 -0.00074
O16 0.00109 -0.00265 -0.00102
O17 -0.00105 -0.00105 -0.00073
O18 -0.00024 0.00017 -0.00126
O19 -0.00058 -0.00110 -0.00131
O20 -0.00013 -0.00001 -0.00063
O21 -0.00040 0.00231 0.00122
O22 -0.00175 0.00047 0.00058
O23 0.00058 -0.00018 0.00121
O24 0.00100 0.00099 0.00002
K1 0.00250 0.00122 0.00126
K2 0.00358 -0.00134 -0.00251
K3 -0.00022 -0.00075 0.00019
K4 0.00032 -0.00048 -0.00041
K5 0.00016 -0.00039 0.00076
K6 -0.00022 -0.00014 0.00090
K7 -0.00020 0.00082 -0.00024
K8 -0.00002 0.00010 -0.00032
Ag1 0.00005 -0.00003 0.00022
Ag2 0.05580 0.05122 0.01732
Ag3 0.00025 -0.00032 -0.00065
Ag4 -0.00048 0.00032 0.00113
Au1 0.00004 0.00078 -0.00066
Au2 0.00013 0.00035 0.00053
Au3 -0.00015 0.00135 -0.00061
Au4 0.00002 0.00069 0.00001
Pb1 -0.00055 0.00206 -0.00428
Pb2 0.00097 -0.00011 0.00066
Pb3 0.02540 -0.02996 0.00488
Pb4 -0.00124 0.00049 0.00137
Pb5 -0.00286 -0.01317 -0.00897
Pb6 -0.00008 -0.00030 0.00317
Pb7 -0.00008 -0.00107 0.00046
Pb8 0.00237 0.00094 0.00026
Pb9 -0.00001 -0.00011 -0.00005
Pb10 -0.00239 0.00021 -0.00020
Pb11 0.00012 0.00106 0.00033
Pb12 0.00034 0.00006 -0.00083

O4 moved by -0.01500 0.00000 -0.00002
O1 -0.00143 -0.00190 -0.00077
O2 0.00553 0.00053 0.00114
O3 0.00050 -0.00093 0.00117
O4 0.10984 0.02414 0.01752
O5 0.00120 -0.00035 0.00101
O6 -0.01928 0.00447 -0.00200
O7 -0.02042 -0.00538 -0.00674
O8 0.00170 0.00179 0.00075
O9 0.00743 -0.00331 0.00138
O10 -0.00067 -0.00069 -0.00061
O11 0.00281 -0.00924 0.00153
O12 -0.00120 0.00045 -0.00142
O13 -0.00088 -0.00032 -0.00015
O14 -0.00018 0.00057 0.00089
O15 0.00101 0.00011 -0.00026
O16 0.00105 -0.00258 -0.00060
O17 -0.00052 -0.00023 0.00033
O18 -0.00021 0.00036 -0.00060
O19 -0.00067 -0.00103 -0.00060
O20 -0.00024 0.00006 -0.00007
O21 -0.00044 0.00237 0.00162
O22 -0.00151 0.00089 0.00114
O23 0.00063 0.00002 0.00186
O24 0.00093 0.00110 0.00065
K1 -0.00217 0.00015 -0.00097
K2 -0.00358 0.00089 0.00235
K3 0.00043 -0.00094 -0.00050
K4 -0.00036 -0.00071 0.00023
K5 0.00016 -0.00028 0.00018
K6 -0.00022 -0.00002 0.00037
K7 -0.00023 0.00089 -0.00075
K8 0.00001 0.00013 -0.00086
Ag1 0.00001 0.00011 -0.00008
Ag2 -0.05739 -0.05377 -0.01846
Ag3 0.00052 -0.00057 -0.00099
Ag4 -0.00025 0.00012 0.00077
Au1 -0.00060 -0.00064 0.00098
Au2 0.00049 0.00099 -0.00018
Au3 -0.00008 0.00143 -0.00078
Au4 -0.00006 0.00065 0.00012
Pb1 0.00116 -0.00024 0.00016
Pb2 0.00106 -0.00076 0.00085
Pb3 -0.02592 0.03146 -0.00645
Pb4 -0.00089 -0.00034 -0.00119
Pb5 0.00286 0.01133 0.01074
Pb6 -0.00036 -0.00055 0.00203
Pb7 0.00002 -0.00127 -0.00015
Pb8 0.00256 0.00048 -0.00047
Pb9 -0.00022 -0.00031 -0.00108
Pb10 -0.00217 0.00015 -0.00026
Pb11 0.00023 0.00089 -0.00027
Pb12 0.00000 -0.00015 -0.00251

O4 moved by 0.00120 0.01495 0.00000
O1 -0.00288 -0.00066 -0.00010
O2 -0.00258 0.02294 0.01455
O3 0.00200 -0.00032 0.00114
O4 -0.02889 -0.18861 -0.00782
O5 0.00014 -0.00032 0.00082
O6 -0.00164 0.00477 -0.00091
O7 -0.00517 -0.00315 -0.00732
O8 0.00095 0.00195 0.00049
O9 0.00303 -0.00518 0.00095
O10 -0.00091 -0.00105 -0.00106
O11 0.01102 0.01069 -0.00795
O12 -0.00095 0.00040 -0.00216
O13 -0.00075 -0.00049 -0.00046
O14 -0.00022 0.00058 0.00083
O15 0.00163 0.00049 -0.00021
O16 0.00105 -0.00259 -0.00068
O17 -0.00091 -0.00061 -0.00007
O18 -0.00021 0.00033 -0.00073
O19 -0.00064 -0.00105 -0.00074
O20 -0.00022 0.00008 -0.00012
O21 -0.00042 0.00236 0.00156
O22 -0.00188 0.00042 0.00094
O23 0.00061 -0.00002 0.00175
O24 0.00105 0.00141 0.00080
K1 0.00063 0.00364 0.00097
K2 -0.00018 0.00235 0.00131
K3 -0.00004 -0.00168 0.00020
K4 0.00023 -0.00191 -0.00008
K5 0.00015 -0.00032 0.00032
K6 -0.00020 -0.00010 0.00046
K7 -0.00021 0.00089 -0.00069
K8 -0.00002 0.00016 -0.00077
Ag1 0.00004 0.00002 0.00006
Ag2 0.05393 0.08304 0.02404
Ag3 0.00044 -0.00047 -0.00095
Ag4 -0.00028 0.00014 0.00085
Au1 0.00629 -0.00025 -0.00272
Au2 -0.00113 0.00040 0.00332
Au3 -0.00010 0.00148 -0.00047
Au4 -0.00004 0.00066 0.00010
Pb1 -0.00545 -0.01065 -0.00498
Pb2 0.00133 -0.00097 0.00061
Pb3 -0.02632 0.06823 -0.01767
Pb4 -0.00112 -0.00011 0.00007
Pb5 -0.00092 0.01400 0.00389
Pb6 -0.00040 -0.00079 0.00250
Pb7 0.00001 -0.00122 -0.00004
Pb8 0.00248 0.00075 -0.00001
Pb9 -0.00019 -0.00028 -0.00091
Pb10 -0.00214 0.00005 -0.00046
Pb11 0.00020 0.00092 -0.00016
Pb12 -0.00021 -0.00033 -0.00231

O4 moved by -0.00120 -0.01495 0.00000
O1 0.00216 -0.00338 -0.00180
O2 0.00117 -0.02091 -0.01209
O3 0.00156 -0.00139 0.00086
O4 0.03516 0.18778 0.01088
O5 0.00040 -0.00058 0.00119
O6 0.00229 -0.00311 -0.00011
O7 0.00573 0.00136 0.00526
O8 0.00029 0.00176 0.00015
O9 -0.00148 0.00409 0.00187
O10 -0.00058 -0.00067 -0.00064
O11 -0.00979 -0.01139 0.00960
O12 -0.00136 -0.00013 -0.00156
O13 -0.00084 -0.00040 -0.00064
O14 -0.00011 0.00051 0.00033
O15 0.00132 -0.00005 -0.00079
O16 0.00108 -0.00263 -0.00093
O17 -0.00065 -0.00064 -0.00030
O18 -0.00024 0.00021 -0.00112
O19 -0.00061 -0.00108 -0.00115
O20 -0.00016 -0.00003 -0.00056
O21 -0.00042 0.00232 0.00129
O22 -0.00138 0.00095 0.00080
O23 0.00060 -0.00013 0.00133
O24 0.00087 0.00071 -0.00010
K1 -0.00042 -0.00231 -0.00084
K2 0.00031 -0.00284 -0.00167
K3 0.00025 -0.00001 -0.00049
K4 -0.00025 0.00072 -0.00007
K5 0.00018 -0.00034 0.00060
K6 -0.00023 -0.00007 0.00079
K7 -0.00022 0.00082 -0.00032
K8 0.00000 0.00007 -0.00042
Ag1 0.00003 0.00007 0.00007
Ag2 -0.05811 -0.08797 -0.02612
Ag3 0.00033 -0.00043 -0.00070
Ag4 -0.00045 0.00030 0.00104
Au1 -0.00671 0.00031 0.00300
Au2 0.00175 0.00092 -0.00294
Au3 -0.00012 0.00131 -0.00091
Au4 0.00000 0.00068 0.00003
Pb1 0.00587 0.01257 0.00085
Pb2 0.00070 0.00007 0.00087
Pb3 0.02292 -0.06247 0.01470
Pb4 -0.00101 0.00024 0.00006
Pb5 -0.00037 -0.01565 -0.00104
Pb6 -0.00005 -0.00008 0.00268
Pb7 -0.00007 -0.00112 0.00033
Pb8 0.00246 0.00067 -0.00021
Pb9 -0.00005 -0.00015 -0.00024
Pb10 -0.00242 0.00031 0.00000
Pb11 0.00014 0.00103 0.00021
Pb12 0.00053 0.00020 -0.00105

O4 moved by 0.00166 0.00110 0.01487
O1 -0.00085 -0.00416 -0.00002
O2 -0.00269 0.01594 0.00048
O3 0.00182 -0.00067 0.00481
O4 -0.03080 -0.02387 -0.08370
O5 0.00012 -0.00127 0.00485
O6 0.00190 0.00082 -0.01157
O7 0.00006 -0.00720 0.00308
O8 -0.00010 0.00297 0.00174
O9 0.00004 -0.00137 -0.00788
O10 -0.00093 -0.00078 -0.00026
O11 -0.00328 -0.00596 -0.00500
O12 -0.00097 0.00108 -0.00068
O13 -0.00095 -0.00025 0.00131
O14 -0.00040 0.00076 0.00256
O15 0.00140 0.00052 0.00092
O16 0.00095 -0.00243 0.00035
O17 -0.00076 0.00001 0.00159
O18 -0.00013 0.00085 0.00091
O19 -0.00085 -0.00080 0.00103
O20 -0.00054 0.00022 0.00198
O21 -0.00053 0.00254 0.00257
O22 -0.00188 0.00051 0.00178
O23 0.00070 0.00051 0.00334
O24 0.00110 0.00075 0.00162
K1 0.00179 0.00166 0.00406
K2 -0.00215 0.00101 0.00500
K3 -0.00009 -0.00042 0.00019
K4 0.00005 -0.00035 0.00029
K5 0.00009 -0.00012 -0.00096
K6 -0.00014 0.00004 -0.00084
K7 -0.00028 0.00109 -0.00187
K8 0.00006 0.00028 -0.00199
Ag1 -0.00033 -0.00045 -0.00011
Ag2 0.03319 0.04132 0.02616
Ag3 0.00105 -0.00099 -0.00186
Ag4 0.00038 -0.00047 -0.00004
Au1 0.00066 0.00024 -0.00057
Au2 0.00227 -0.00143 0.00365
Au3 -0.00021 0.00148 -0.00026
Au4 -0.00023 0.00058 0.00037
Pb1 -0.00200 0.00150 0.00542
Pb2 0.00128 0.00078 -0.00035
Pb3 0.01645 -0.02424 0.03039
Pb4 -0.00116 -0.00088 -0.00160
Pb5 -0.01346 0.00335 0.02531
Pb6 -0.00088 -0.00162 -0.00019
Pb7 0.00028 -0.00168 -0.00153
Pb8 0.00274 0.00027 -0.00154
Pb9 -0.00075 -0.00085 -0.00351
Pb10 -0.00188 -0.00033 -0.00275
Pb11 0.00048 0.00044 -0.00168
Pb12 0.00035 0.00107 -0.00500

O4 moved by -0.00166 -0.00110 -0.01487
O1 0.00019 0.00002 -0.00192
O2 0.00124 -0.01430 0.00134
O3 0.00175 -0.00105 -0.00273
O4 0.02996 0.02473 0.08133
O5 0.00041 0.00033 -0.00279
O6 -0.00111 0.00101 0.01051
O7 0.00060 0.00566 -0.00507
O8 0.00132 0.00073 -0.00108
O9 0.00154 0.00043 0.01078
O10 -0.00055 -0.00094 -0.00143
O11 0.00412 0.00488 0.00703
O12 -0.00135 -0.00082 -0.00303
O13 -0.00065 -0.00064 -0.00242
O14 0.00006 0.00033 -0.00140
O15 0.00155 -0.00008 -0.00193
O16 0.00118 -0.00279 -0.00197
O17 -0.00081 -0.00127 -0.00197
O18 -0.00033 -0.00031 -0.00276
O19 -0.00041 -0.00133 -0.00292
O20 0.00016 -0.00018 -0.00265
O21 -0.00031 0.00215 0.00028
O22 -0.00138 0.00085 -0.00004
O23 0.00051 -0.00066 -0.00026
O24 0.00083 0.00133 -0.00095
K1 -0.00123 -0.00023 -0.00344
K2 0.00192 -0.00141 -0.00491
K3 0.00031 -0.00127 -0.00051
K4 -0.00009 -0.00085 -0.00048
K5 0.00024 -0.00054 0.00189
K6 -0.00029 -0.00021 0.00210
K7 -0.00014 0.00063 0.00087
K8 -0.00007 -0.00005 0.00079
Ag1 0.00039 0.00053 0.00025
Ag2 -0.03379 -0.04216 -0.02587
Ag3 -0.00028 0.00009 0.00021
Ag4 -0.00110 0.00091 0.00193
Au1 -0.00122 -0.00008 0.00090
Au2 -0.00167 0.00275 -0.00341
Au3 -0.00001 0.00130 -0.00112
Au4 0.00019 0.00076 -0.00024
Pb1 0.00256 0.00043 -0.00947
Pb2 0.00074 -0.00163 0.00185
Pb3 -0.01668 0.02440 -0.03100
Pb4 -0.00095 0.00102 0.00174
Pb5 0.01267 -0.00517 -0.02252
Pb6 0.00042 0.00078 0.00537
Pb7 -0.00033 -0.00066 0.00182
Pb8 0.00220 0.00114 0.00132
Pb9 0.00051 0.00041 0.00236
Pb10 -0.00267 0.00069 0.00227
Pb11 -0.00013 0.00150 0.00174
Pb12 0.00000 -0.00115 0.00163

O5 moved by 0.01500 0.00000 0.00002
O1 0.01499 -0.00069 0.00061
O2 -0.00294 0.00121 0.00088
O3 0.02090 -0.00454 0.00081
O4 -0.00145 0.00018 -0.00046
O5 -0.12308 -0.00087 -0.00463
O6 0.00236 0.00109 -0.00048
O7 0.00036 -0.00075 -0.00084
O8 0.00058 0.00189 0.00052
O9 0.00086 -0.00023 0.00160
O10 -0.00076 -0.00084 -0.00073
O11 0.00051 -0.00039 0.00127
O12 -0.00114 0.00020 -0.00167
O13 -0.00081 -0.00043 -0.00036
O14 -0.00022 0.00062 0.00082
O15 0.00146 0.00024 -0.00037
O16 0.00098 -0.00275 -0.00061
O17 -0.00078 -0.00058 0.00001
O18 -0.00027 0.00031 -0.00065
O19 0.00039 -0.00096 0.00041
O20 -0.00081 -0.00256 -0.01044
O21 -0.00042 0.00258 0.00162
O22 -0.00401 0.01077 -0.00323
O23 0.00075 0.00000 0.00184
O24 0.02014 -0.00574 0.01263
K1 0.00555 0.00414 -0.00469
K2 0.00735 -0.00376 0.00723
K3 0.00011 -0.00083 -0.00030
K4 -0.00002 -0.00059 -0.00024
K5 0.00015 -0.00030 0.00029
K6 -0.00021 -0.00005 0.00047
K7 0.00100 0.00054 -0.00101
K8 -0.00090 -0.00014 -0.00003
Ag1 0.00024 0.00036 -0.00034
Ag2 0.00001 0.00004 -0.00023
Ag3 0.00047 -0.00052 -0.00094
Ag4 -0.00174 0.00128 0.00124
Au1 0.00209 0.00008 -0.00042
Au2 0.00042 0.00057 0.00011
Au3 -0.00013 0.00138 -0.00067
Au4 -0.00003 0.00069 -0.00001
Pb1 0.00007 0.00057 -0.00196
Pb2 0.01774 -0.01115 0.00255
Pb3 -0.00013 -0.00005 -0.00129
Pb4 -0.00104 0.00001 -0.00012
Pb5 -0.00073 -0.00103 0.00154
Pb6 -0.00028 -0.00049 0.00228
Pb7 0.00004 -0.00132 -0.00007
Pb8 0.00250 0.00065 -0.00029
Pb9 -0.00038 -0.00038 -0.00124
Pb10 0.01370 0.00598 0.01034
Pb11 0.00044 0.00105 -0.00071
Pb12 0.02615 0.00550 -0.01003

O5 moved by -0.01500 0.00000 -0.00002
O1 -0.01584 -0.00366 -0.00275
O2 0.00154 0.00028 0.00101
O3 -0.01753 0.00320 0.00132
O4 0.00043 0.00029 -0.00040
O5 0.12751 0.00117 0.00414
O6 -0.00163 0.00074 -0.00057
O7 0.00045 -0.00085 -0.00107
O8 0.00065 0.00181 0.00012
O9 0.00080 -0.00060 0.00128
O10 -0.00072 -0.00088 -0.00098
O11 0.00035 -0.00064 0.00072
O12 -0.00118 0.00006 -0.00206
O13 -0.00079 -0.00046 -0.00076
O14 -0.00011 0.00047 0.00032
O15 0.00149 0.00020 -0.00064
O16 0.00116 -0.00248 -0.00102
O17 -0.00079 -0.00069 -0.00040
O18 -0.00018 0.00022 -0.00121
O19 -0.00165 -0.00119 -0.00232
O20 0.00052 0.00263 0.00993
O21 -0.00041 0.00210 0.00123
O22 0.00086 -0.00954 0.00507
O23 0.00045 -0.00017 0.00123
O24 -0.01793 0.00769 -0.01165
K1 -0.00515 -0.00264 0.00450
K2 -0.00740 0.00346 -0.00798
K3 0.00010 -0.00086 0.00000
K4 -0.00002 -0.00061 0.00008
K5 0.00017 -0.00037 0.00064
K6 -0.00023 -0.00012 0.00081
K7 -0.00143 0.00118 0.00002
K8 0.00089 0.00038 -0.00117
Ag1 -0.00022 -0.00030 0.00045
Ag2 -0.00005 -0.00011 0.00015
Ag3 0.00030 -0.00037 -0.00071
Ag4 0.00102 -0.00084 0.00064
Au1 -0.00266 0.00010 0.00079
Au2 0.00020 0.00076 0.00022
Au3 -0.00009 0.00140 -0.00072
Au4 -0.00001 0.00065 0.00013
Pb1 0.00046 0.00130 -0.00215
Pb2 -0.01546 0.00963 -0.00106
Pb3 -0.00004 0.00011 0.00026
Pb4 -0.00109 0.00012 0.00027
Pb5 -0.00073 -0.00086 0.00135
Pb6 -0.00016 -0.00036 0.00293
Pb7 -0.00009 -0.00101 0.00038
Pb8 0.00244 0.00077 0.00008
Pb9 0.00015 -0.00004 0.00012
Pb10 -0.01795 -0.00521 -0.01020
Pb11 -0.00009 0.00090 0.00077
Pb12 -0.03028 -0.00678 0.00885

O5 moved by 0.00120 0.01495 0.00000
O1 0.00218 -0.00505 0.00148
O2 -0.00123 0.00352 0.00216
O3 -0.00044 0.00312 0.00117
O4 -0.00070 0.00037 -0.00123
O5 -0.01180 -0.10427 0.00767
O6 0.00082 0.00325 -0.00179
O7 0.00032 -0.00051 -0.00036
O8 0.00044 0.00201 0.00110
O9 0.00054 -0.00010 0.00239
O10 -0.00079 -0.00077 -0.00035
O11 0.00050 0.00052 0.00221
O12 -0.00110 0.00037 -0.00108
O13 -0.00088 -0.00038 0.00028
O14 -0.00024 0.00072 0.00132
O15 0.00143 0.00029 0.00002
O16 0.00080 -0.00265 -0.00011
O17 -0.00075 -0.00041 0.00059
O18 -0.00021 0.00100 0.00029
O19 0.00052 0.00070 0.00127
O20 -0.00324 -0.00548 -0.00337
O21 -0.00050 0.00277 0.00114
O22 0.00696 0.01145 -0.00652
O23 0.00074 0.00096 0.00136
O24 -0.00448 -0.00943 -0.01001
K1 0.00337 0.00300 -0.00294
K2 -0.00310 0.00245 -0.00354
K3 0.00010 -0.00077 -0.00079
K4 -0.00001 -0.00053 -0.00072
K5 0.00014 -0.00023 -0.00020
K6 -0.00020 0.00001 -0.00004
K7 0.00015 0.00065 0.00171
K8 -0.00038 -0.00022 0.00136
Ag1 -0.00372 -0.00427 -0.00196
Ag2 0.00013 0.00044 -0.00029
Ag3 0.00067 -0.00069 -0.00126
Ag4 0.00010 0.00042 0.00141
Au1 0.00260 -0.00042 0.00007
Au2 0.00079 0.00029 -0.00002
Au3 -0.00020 0.00135 -0.00059
Au4 0.00004 0.00092 0.00012
Pb1 0.00034 -0.00082 -0.00408
Pb2 -0.00902 0.05348 0.00053
Pb3 -0.00101 -0.00176 -0.00164
Pb4 -0.00097 -0.00014 -0.00067
Pb5 -0.00058 -0.00127 0.00139
Pb6 -0.00046 -0.00068 0.00131
Pb7 0.00019 -0.00152 -0.00028
Pb8 0.00259 0.00050 -0.00083
Pb9 -0.00107 -0.00129 -0.00200
Pb10 0.00351 0.02438 0.01975
Pb11 0.00051 -0.00006 -0.00143
Pb12 0.01659 0.02476 -0.00403

O5 moved by -0.00120 -0.01495 0.00000
O1 -0.00285 0.00105 -0.00342
O2 -0.00021 -0.00201 -0.00028
O3 0.00404 -0.00498 0.00088
O4 -0.00033 0.00011 0.00038
O5 0.01013 0.10731 -0.00704
O6 -0.00008 -0.00143 0.00077
O7 0.00048 -0.00109 -0.00155
O8 0.00079 0.00169 -0.00046
O9 0.00112 -0.00072 0.00049
O10 -0.00069 -0.00095 -0.00135
O11 0.00037 -0.00155 -0.00021
O12 -0.00122 -0.00011 -0.00264
O13 -0.00072 -0.00051 -0.00140
O14 -0.00010 0.00037 -0.00017
O15 0.00152 0.00015 -0.00103
O16 0.00133 -0.00258 -0.00151
O17 -0.00081 -0.00085 -0.00098
O18 -0.00024 -0.00046 -0.00215
O19 -0.00176 -0.00282 -0.00315
O20 0.00293 0.00547 0.00253
O21 -0.00034 0.00191 0.00170
O22 -0.01035 -0.01031 0.00844
O23 0.00047 -0.00112 0.00172
O24 0.00635 0.01159 0.01059
K1 -0.00304 -0.00161 0.00292
K2 0.00320 -0.00297 0.00311
K3 0.00012 -0.00092 0.00049
K4 -0.00003 -0.00067 0.00055
K5 0.00018 -0.00044 0.00114
K6 -0.00023 -0.00017 0.00130
K7 -0.00057 0.00105 -0.00271
K8 0.00036 0.00044 -0.00256
Ag1 0.00377 0.00436 0.00207
Ag2 -0.00017 -0.00051 0.00021
Ag3 0.00009 -0.00021 -0.00039
Ag4 -0.00087 0.00006 0.00047
Au1 -0.00315 0.00051 0.00020
Au2 -0.00016 0.00104 0.00036
Au3 -0.00003 0.00143 -0.00080
Au4 -0.00008 0.00041 0.00000
Pb1 0.00019 0.00269 -0.00002
Pb2 0.01310 -0.05876 0.00130
Pb3 0.00084 0.00183 0.00059
Pb4 -0.00116 0.00027 0.00082
Pb5 -0.00089 -0.00062 0.00149
Pb6 0.00001 -0.00017 0.00389
Pb7 -0.00025 -0.00082 0.00058
Pb8 0.00235 0.00092 0.00062
Pb9 0.00083 0.00087 0.00086
Pb10 -0.00736 -0.02336 -0.01901
Pb11 -0.00016 0.00201 0.00148
Pb12 -0.01675 -0.02481 0.00087

O5 moved by 0.00166 0.00110 0.01487
O1 0.00489 0.00217 -0.00669
O2 -0.00065 -0.00176 0.00183
O3 0.00464 -0.00120 -0.01008
O4 -0.00063 0.00007 0.00333
O5 -0.01849 -0.00231 -0.12424
O6 0.00067 -0.00021 0.00468
O7 -0.00019 -0.00019 0.00173
O8 0.00008 0.00249 0.00271
O9 0.00039 -0.00066 0.00275
O10 -0.00091 -0.00058 0.00059
O11 0.00078 -0.00059 0.00275
O12 -0.00097 0.00093 0.00042
O13 -0.00106 -0.00018 0.00200
O14 -0.00042 0.00087 0.00304
O15 0.00131 0.00043 0.00106
O16 0.00079 -0.00239 0.00077
O17 -0.00069 0.00009 0.00216
O18 -0.00006 0.00141 0.00172
O19 0.00005 0.00037 0.00190
O20 -0.00692 0.00302 0.00702
O21 -0.00062 0.00274 0.00234
O22 -0.00151 -0.00555 -0.00554
O23 0.00083 0.00119 0.00320
O24 0.01453 -0.01132 -0.00061
K1 -0.00406 -0.00114 0.00671
K2 0.00780 -0.00428 0.01099
K3 0.00004 -0.00060 -0.00183
K4 0.00005 -0.00041 -0.00176
K5 0.00008 -0.00004 -0.00142
K6 -0.00014 0.00011 -0.00130
K7 -0.00023 0.00111 -0.00047
K8 0.00014 0.00032 0.00009
Ag1 0.00020 0.00018 0.00203
Ag2 -0.00040 -0.00042 -0.00061
Ag3 0.00126 -0.00118 -0.00216
Ag4 0.00145 -0.00168 0.00143
Au1 0.00027 0.00175 0.00027
Au2 0.00186 -0.00069 -0.00040
Au3 -0.00035 0.00132 -0.00036
Au4 -0.00019 0.00072 0.00053
Pb1 0.00038 0.00162 -0.00351
Pb2 0.00321 -0.00412 0.02090
Pb3 0.00023 0.00096 -0.00483
Pb4 -0.00078 -0.00063 -0.00221
Pb5 -0.00045 -0.00172 -0.00163
Pb6 -0.00101 -0.00131 -0.00129
Pb7 0.00043 -0.00191 -0.00181
Pb8 0.00285 0.00005 -0.00227
Pb9 -0.00135 -0.00155 -0.00439
Pb10 0.01145 0.02625 0.05731
Pb11 0.00065 -0.00034 -0.00248
Pb12 -0.01923 -0.00120 0.03561

O5 moved by -0.00166 -0.00110 -0.01487
O1 -0.00561 -0.00629 0.00483
O2 -0.00078 0.00330 0.00009
O3 -0.00103 -0.00051 0.01206
O4 -0.00039 0.00042 -0.00421
O5 0.01779 -0.00172 0.12387
O6 0.00006 0.00205 -0.00574
O7 0.00100 -0.00140 -0.00364
O8 0.00115 0.00122 -0.00206
O9 0.00127 -0.00016 0.00014
O10 -0.00057 -0.00114 -0.00229
O11 0.00008 -0.00042 -0.00074
O12 -0.00135 -0.00067 -0.00414
O13 -0.00054 -0.00071 -0.00311
O14 0.00009 0.00022 -0.00189
O15 0.00164 0.00002 -0.00206
O16 0.00135 -0.00284 -0.00239
O17 -0.00088 -0.00135 -0.00255
O18 -0.00039 -0.00086 -0.00357
O19 -0.00129 -0.00248 -0.00378
O20 0.00635 -0.00289 -0.00740
O21 -0.00022 0.00194 0.00050
O22 -0.00173 0.00692 0.00720
O23 0.00038 -0.00134 -0.00013
O24 -0.01233 0.01332 0.00134
K1 0.00458 0.00266 -0.00689
K2 -0.00824 0.00421 -0.01200
K3 0.00017 -0.00109 0.00152
K4 -0.00009 -0.00079 0.00159
K5 0.00024 -0.00062 0.00235
K6 -0.00029 -0.00028 0.00256
K7 -0.00019 0.00060 -0.00051
K8 -0.00016 -0.00009 -0.00125
Ag1 -0.00017 -0.00008 -0.00192
Ag2 0.00036 0.00036 0.00053
Ag3 -0.00049 0.00028 0.00051
Ag4 -0.00219 0.00210 0.00046
Au1 -0.00077 -0.00164 0.00007
Au2 -0.00123 0.00202 0.00073
Au3 0.00013 0.00146 -0.00103
Au4 0.00016 0.00062 -0.00040
Pb1 0.00016 0.00025 -0.00062
Pb2 -0.00124 0.00357 -0.01956
Pb3 -0.00041 -0.00093 0.00378
Pb4 -0.00135 0.00076 0.00236
Pb5 -0.00102 -0.00017 0.00451
Pb6 0.00056 0.00046 0.00648
Pb7 -0.00048 -0.00043 0.00211
Pb8 0.00209 0.00138 0.00206
Pb9 0.00111 0.00111 0.00325
Pb10 -0.01410 -0.02361 -0.05458
Pb11 -0.00031 0.00227 0.00253
Pb12 0.01915 0.00102 -0.03902

O6 moved by 0.01500 0.00000 0.00002
O1 -0.00259 -0.00155 -0.00097
O2 0.01489 0.00240 0.00273
O3 0.00084 -0.00089 0.00091
O4 0.01923 -0.00350 -0.00091
O5 0.00226 -0.00017 0.00109
O6 -0.12808 -0.00046 -0.00179
O7 0.00038 -0.00278 -0.00909
O8 0.00238 0.00095 0.00087
O9 -0.00164 0.01033 -0.00295
O10 -0.00073 -0.00079 -0.00067
O11 0.01929 -0.00758 0.01318
O12 -0.00107 0.00021 -0.00151
O13 -0.00084 -0.00038 -0.00032
O14 -0.00018 0.00056 0.00076
O15 0.00129 0.00018 -0.00034
O16 0.00106 -0.00259 -0.00069
O17 -0.00067 -0.00046 0.00008
O18 -0.00022 0.00032 -0.00074
O19 -0.00065 -0.00104 -0.00074
O20 -0.00021 0.00005 -0.00025
O21 -0.00043 0.00236 0.00154
O22 -0.00159 0.00086 0.00103
O23 0.00062 -0.00002 0.00173
O24 0.00103 0.00117 0.00061
K1 0.00514 0.00355 -0.00423
K2 0.00733 -0.00405 0.00729
K3 0.00128 -0.00111 -0.00080
K4 -0.00087 -0.00078 0.00038
K5 0.00016 -0.00030 0.00031
K6 -0.00021 -0.00005 0.00048
K7 -0.00021 0.00087 -0.00065
K8 -0.00001 0.00012 -0.00075
Ag1 0.00007 0.00013 -0.00011
Ag2 0.00010 0.00006 -0.00026
Ag3 0.00046 -0.00052 -0.00092
Ag4 -0.00030 0.00017 0.00085
Au1 0.00210 0.00001 -0.00046
Au2 -0.00047 0.00229 0.00032
Au3 -0.00010 0.00139 -0.00072
Au4 -0.00004 0.00066 0.00009
Pb1 0.01704 -0.00926 -0.00016
Pb2 0.00083 -0.00079 0.00083
Pb3 0.03294 0.00780 -0.01210
Pb4 -0.00106 -0.00009 -0.00069
Pb5 0.01139 0.00329 0.00942
Pb6 -0.00029 -0.00049 0.00223
Pb7 0.00000 -0.00123 -0.00002
Pb8 0.00252 0.00057 -0.00031
Pb9 -0.00018 -0.00027 -0.00086
Pb10 -0.00227 0.00009 -0.00011
Pb11 0.00021 0.00093 -0.00014
Pb12 0.00011 -0.00017 -0.00244

O6 moved by -0.01500 0.00000 -0.00002
O1 0.00189 -0.00253 -0.00096
O2 -0.01614 -0.00064 -0.00062
O3 0.00272 -0.00082 0.00113
O4 -0.02005 0.00359 -0.00005
O5 -0.00173 -0.00075 0.00095
O6 0.12483 0.00100 0.00338
O7 0.00036 0.00116 0.00697
O8 -0.00114 0.00276 -0.00021
O9 0.00318 -0.01101 0.00572
O10 -0.00075 -0.00093 -0.00102
O11 -0.01872 0.00671 -0.01149
O12 -0.00125 0.00006 -0.00221
O13 -0.00076 -0.00051 -0.00078
O14 -0.00016 0.00053 0.00040
O15 0.00166 0.00026 -0.00065
O16 0.00108 -0.00263 -0.00092
O17 -0.00089 -0.00079 -0.00045
O18 -0.00023 0.00022 -0.00111
O19 -0.00061 -0.00108 -0.00114
O20 -0.00016 0.00000 -0.00044
O21 -0.00041 0.00232 0.00131
O22 -0.00167 0.00051 0.00071
O23 0.00059 -0.00013 0.00136
O24 0.00089 0.00093 0.00007
K1 -0.00511 -0.00236 0.00467
K2 -0.00703 0.00338 -0.00731
K3 -0.00106 -0.00059 0.00049
K4 0.00083 -0.00042 -0.00054
K5 0.00017 -0.00036 0.00062
K6 -0.00022 -0.00011 0.00078
K7 -0.00021 0.00084 -0.00035
K8 -0.00001 0.00011 -0.00044
Ag1 -0.00001 -0.00004 0.00024
Ag2 -0.00011 -0.00009 0.00021
Ag3 0.00031 -0.00038 -0.00073
Ag4 -0.00042 0.00027 0.00104
Au1 -0.00257 0.00006 0.00076
Au2 0.00111 -0.00095 0.00006
Au3 -0.00012 0.00139 -0.00067
Au4 0.00000 0.00068 0.00004
Pb1 -0.01677 0.01178 -0.00394
Pb2 0.00120 -0.00009 0.00066
Pb3 -0.02843 -0.00651 0.00880
Pb4 -0.00107 0.00022 0.00083
Pb5 -0.01325 -0.00560 -0.00714
Pb6 -0.00017 -0.00037 0.00295
Pb7 -0.00005 -0.00112 0.00032
Pb8 0.00242 0.00084 0.00009
Pb9 -0.00006 -0.00016 -0.00029
Pb10 -0.00228 0.00026 -0.00036
Pb11 0.00014 0.00102 0.00020
Pb12 0.00022 0.00006 -0.00093

O6 moved by 0.00120 0.01495 0.00000
O1 -0.00080 0.00073 0.00022
O2 0.00196 -0.00241 0.00333
O3 0.00157 -0.00073 0.00014
O4 -0.00240 0.00424 -0.00049
O5 0.00060 0.00189 -0.00032
O6 -0.00932 -0.10725 0.00997
O7 -0.00212 -0.00559 -0.00316
O8 0.00194 0.00282 0.00157
O9 0.00952 0.01097 -0.00635
O10 -0.00083 -0.00058 -0.00117
O11 -0.00512 -0.01084 -0.00856
O12 -0.00102 0.00119 -0.00194
O13 -0.00086 -0.00027 0.00017
O14 -0.00025 0.00062 0.00138
O15 0.00113 0.00024 0.00018
O16 0.00103 -0.00254 -0.00032
O17 -0.00062 0.00023 0.00101
O18 -0.00019 0.00048 -0.00016
O19 -0.00073 -0.00100 -0.00013
O20 -0.00019 0.00022 0.00028
O21 -0.00046 0.00242 0.00192
O22 -0.00190 0.00097 0.00184
O23 0.00065 0.00014 0.00232
O24 0.00100 0.00206 0.00155
K1 0.00285 0.00282 -0.00240
K2 -0.00313 0.00254 -0.00348
K3 0.00042 -0.00106 0.00201
K4 -0.00034 -0.00095 0.00186
K5 0.00014 -0.00023 -0.00018
K6 -0.00020 0.00000 -0.00001
K7 -0.00023 0.00095 -0.00116
K8 0.00001 0.00019 -0.00126
Ag1 0.00019 0.00054 -0.00014
Ag2 -0.00370 -0.00459 -0.00170
Ag3 0.00067 -0.00068 -0.00124
Ag4 -0.00008 -0.00001 0.00055
Au1 0.00264 -0.00034 0.00024
Au2 0.00261 0.00142 0.00154
Au3 0.00002 0.00164 -0.00063
Au4 -0.00011 0.00062 0.00019
Pb1 -0.01198 0.05983 -0.00312
Pb2 0.00108 -0.00217 -0.00129
Pb3 0.01788 0.02549 -0.00381
Pb4 -0.00111 -0.00116 -0.00154
Pb5 0.00087 0.02123 0.01737
Pb6 -0.00092 -0.00147 0.00141
Pb7 0.00009 -0.00138 -0.00055
Pb8 0.00265 0.00035 -0.00050
Pb9 -0.00036 -0.00044 -0.00180
Pb10 -0.00207 -0.00011 -0.00024
Pb11 0.00030 0.00078 -0.00067
Pb12 -0.00076 -0.00184 -0.00272

O6 moved by -0.00120 -0.01495 0.00000
O1 0.00014 -0.00483 -0.00215
O2 -0.00341 0.00383 -0.00144
O3 0.00200 -0.00097 0.00189
O4 0.00132 -0.00363 -0.00038
O5 -0.00007 -0.00280 0.00233
O6 0.01222 0.10508 -0.00964
O7 0.00287 0.00404 0.00135
O8 -0.00074 0.00089 -0.00093
O9 -0.00773 -0.01156 0.00904
O10 -0.00066 -0.00115 -0.00052
O11 0.00604 0.00976 0.01066
O12 -0.00130 -0.00093 -0.00178
O13 -0.00074 -0.00062 -0.00128
O14 -0.00009 0.00047 -0.00023
O15 0.00182 0.00021 -0.00118
O16 0.00111 -0.00269 -0.00130
O17 -0.00094 -0.00149 -0.00139
O18 -0.00026 0.00005 -0.00169
O19 -0.00052 -0.00113 -0.00177
O20 -0.00018 -0.00018 -0.00097
O21 -0.00038 0.00226 0.00092
O22 -0.00136 0.00040 -0.00009
O23 0.00056 -0.00030 0.00076
O24 0.00092 0.00004 -0.00088
K1 -0.00273 -0.00152 0.00266
K2 0.00330 -0.00300 0.00318
K3 -0.00021 -0.00063 -0.00231
K4 0.00031 -0.00024 -0.00202
K5 0.00018 -0.00043 0.00111
K6 -0.00023 -0.00017 0.00127
K7 -0.00020 0.00077 0.00016
K8 -0.00002 0.00004 0.00007
Ag1 -0.00013 -0.00045 0.00028
Ag2 0.00367 0.00453 0.00165
Ag3 0.00010 -0.00022 -0.00041
Ag4 -0.00064 0.00045 0.00134
Au1 -0.00313 0.00049 0.00015
Au2 -0.00193 -0.00013 -0.00119
Au3 -0.00024 0.00114 -0.00075
Au4 0.00007 0.00072 -0.00006
Pb1 0.01044 -0.05352 -0.00134
Pb2 0.00095 0.00130 0.00277
Pb3 -0.01754 -0.02551 0.00256
Pb4 -0.00101 0.00130 0.00170
Pb5 -0.00304 -0.02376 -0.01560
Pb6 0.00047 0.00061 0.00377
Pb7 -0.00015 -0.00096 0.00086
Pb8 0.00228 0.00107 0.00028
Pb9 0.00012 0.00001 0.00066
Pb10 -0.00248 0.00046 -0.00022
Pb11 0.00005 0.00116 0.00073
Pb12 0.00109 0.00172 -0.00064

O6 moved by 0.00166 0.00110 0.01487
O1 -0.00031 -0.00456 -0.00016
O2 0.00471 0.00499 -0.00497
O3 0.00173 -0.00102 0.00464
O4 0.00290 -0.00037 -0.01161
O5 0.00054 -0.00154 0.00624
O6 -0.01552 0.00435 -0.11608
O7 -0.00516 0.00244 0.00391
O8 0.00062 0.00358 0.00279
O9 0.00063 -0.00708 -0.00483
O10 -0.00095 -0.00041 0.00005
O11 0.01409 -0.01243 0.00042
O12 -0.00088 0.00141 -0.00016
O13 -0.00105 -0.00013 0.00187
O14 -0.00043 0.00081 0.00306
O15 0.00114 0.00037 0.00107
O16 0.00093 -0.00238 0.00067
O17 -0.00060 0.00050 0.00239
O18 -0.00010 0.00100 0.00141
O19 -0.00090 -0.00074 0.00156
O20 -0.00058 0.00034 0.00255
O21 -0.00056 0.00259 0.00288
O22 -0.00202 0.00046 0.00216
O23 0.00073 0.00066 0.00383
O24 0.00124 0.00092 0.00211
K1 -0.00425 -0.00116 0.00695
K2 0.00796 -0.00469 0.01119
K3 0.00010 -0.00072 -0.00017
K4 0.00010 -0.00054 0.00054
K5 0.00008 -0.00005 -0.00138
K6 -0.00014 0.00012 -0.00124
K7 -0.00030 0.00115 -0.00226
K8 0.00008 0.00033 -0.00237
Ag1 -0.00038 -0.00042 -0.00037
Ag2 0.00020 -0.00013 0.00225
Ag3 0.00124 -0.00117 -0.00212
Ag4 0.00057 -0.00065 -0.00030
Au1 0.00026 0.00181 0.00034
Au2 0.00402 -0.00169 0.00204
Au3 -0.00022 0.00148 -0.00035
Au4 -0.00028 0.00055 0.00045
Pb1 0.00218 -0.00291 0.01818
Pb2 0.00111 0.00022 -0.00067
Pb3 -0.01961 -0.00136 0.03658
Pb4 -0.00074 -0.00117 -0.00258
Pb5 0.00768 0.02123 0.05033
Pb6 -0.00136 -0.00179 -0.00130
Pb7 0.00035 -0.00182 -0.00198
Pb8 0.00289 -0.00005 -0.00204
Pb9 -0.00091 -0.00100 -0.00429
Pb10 -0.00185 -0.00056 -0.00323
Pb11 0.00056 0.00030 -0.00214
Pb12 0.00045 0.00094 -0.00585

O6 moved by -0.00166 -0.00110 -0.01487
O1 -0.00036 0.00044 -0.00180
O2 -0.00610 -0.00345 0.00680
O3 0.00183 -0.00070 -0.00259
O4 -0.00397 0.00084 0.01081
O5 0.00000 0.00060 -0.00418
O6 0.01741 0.00034 0.11694
O7 0.00614 -0.00412 -0.00608
O8 0.00060 0.00010 -0.00216
O9 0.00102 0.00625 0.00778
O10 -0.00053 -0.00132 -0.00174
O11 -0.01351 0.01150 0.00152
O12 -0.00144 -0.00115 -0.00355
O13 -0.00055 -0.00076 -0.00299
O14 0.00009 0.00028 -0.00191
O15 0.00181 0.00008 -0.00207
O16 0.00121 -0.00284 -0.00229
O17 -0.00096 -0.00176 -0.00278
O18 -0.00035 -0.00046 -0.00326
O19 -0.00035 -0.00139 -0.00345
O20 0.00021 -0.00029 -0.00324
O21 -0.00028 0.00210 -0.00003
O22 -0.00125 0.00090 -0.00042
O23 0.00048 -0.00082 -0.00075
O24 0.00069 0.00117 -0.00144
K1 0.00414 0.00232 -0.00651
K2 -0.00729 0.00379 -0.01097
K3 0.00011 -0.00096 -0.00016
K4 -0.00014 -0.00065 -0.00073
K5 0.00024 -0.00062 0.00231
K6 -0.00029 -0.00028 0.00251
K7 -0.00013 0.00057 0.00126
K8 -0.00009 -0.00010 0.00118
Ag1 0.00044 0.00050 0.00051
Ag2 -0.00021 0.00006 -0.00232
Ag3 -0.00048 0.00027 0.00047
Ag4 -0.00130 0.00109 0.00219
Au1 -0.00080 -0.00167 -0.00002
Au2 -0.00338 0.00305 -0.00171
Au3 0.00000 0.00130 -0.00104
Au4 0.00024 0.00079 -0.00033
Pb1 -0.00159 0.00446 -0.02214
Pb2 0.00091 -0.00109 0.00217
Pb3 0.01985 0.00149 -0.03755
Pb4 -0.00138 0.00131 0.00274
Pb5 -0.01089 -0.02517 -0.05019
Pb6 0.00091 0.00094 0.00649
Pb7 -0.00041 -0.00052 0.00228
Pb8 0.00204 0.00147 0.00182
Pb9 0.00067 0.00057 0.00315
Pb10 -0.00271 0.00092 0.00276
Pb11 -0.00021 0.00164 0.00220
Pb12 -0.00011 -0.00102 0.00250

O7 moved by 0.01500 0.00000 0.00002
O1 -0.00012 -0.00208 -0.00145
O2 -0.00051 -0.00001 -0.00025
O3 0.00186 -0.00090 0.00053
O4 0.02029 -0.00692 -0.00244
O5 0.00022 -0.00054 0.00043
O6 0.00043 -0.00158 -0.00598
O7 -0.13169 0.06315 0.02299
O8 -0.00534 -0.00713 -0.01040
O9 -0.00535 -0.00196 0.00013
O10 -0.00001 -0.00300 -0.00113
O11 0.01581 0.00114 0.00467
O12 -0.00339 -0.00003 -0.00160
O13 -0.00064 -0.00037 -0.00081
O14 -0.00010 0.00049 0.00003
O15 0.00024 0.00044 -0.00109
O16 0.00109 -0.00266 -0.00112
O17 0.00117 0.00072 -0.00031
O18 -0.00024 0.00012 -0.00143
O19 -0.00056 -0.00113 -0.00148
O20 -0.00012 -0.00006 -0.00091
O21 -0.00039 0.00229 0.00111
O22 -0.00156 0.00067 0.00051
O23 0.00058 -0.00023 0.00105
O24 0.00093 0.00093 -0.00014
K1 -0.00008 0.00051 0.00070
K2 0.00039 -0.00054 0.00010
K3 0.00188 -0.00188 -0.00114
K4 0.00400 0.00388 -0.00209
K5 0.00023 -0.00038 0.00082
K6 -0.00027 -0.00009 0.00107
K7 -0.00020 0.00080 -0.00011
K8 -0.00002 0.00007 -0.00020
Ag1 0.00007 0.00004 0.00016
Ag2 0.00030 -0.00084 -0.00027
Ag3 0.00023 -0.00032 -0.00053
Ag4 -0.00056 0.00040 0.00121
Au1 -0.00084 0.00051 0.00055
Au2 0.09463 -0.06547 -0.04265
Au3 0.00052 0.00154 -0.00141
Au4 0.00004 0.00070 -0.00002
Pb1 -0.00082 0.00133 -0.00380
Pb2 0.00092 -0.00033 0.00117
Pb3 0.02389 0.01206 0.02841
Pb4 -0.00313 -0.00262 -0.00114
Pb5 -0.01623 0.00781 0.01020
Pb6 0.00228 0.00009 0.00726
Pb7 -0.00011 -0.00104 0.00061
Pb8 0.00223 0.00095 0.00003
Pb9 0.00005 -0.00005 0.00023
Pb10 -0.00239 0.00033 0.00027
Pb11 0.00009 0.00111 0.00049
Pb12 0.00030 0.00005 -0.00082

O7 moved by -0.01500 0.00000 -0.00002
O1 -0.00056 -0.00202 -0.00048
O2 -0.00093 0.00155 0.00215
O3 0.00170 -0.00081 0.00150
O4 -0.02157 0.00739 0.00171
O5 0.00031 -0.00038 0.00160
O6 0.00042 0.00345 0.00503
O7 0.13055 -0.06094 -0.02366
O8 0.00645 0.01056 0.01071
O9 0.00714 0.00084 0.00264
O10 -0.00148 0.00124 -0.00057
O11 -0.01489 -0.00202 -0.00251
O12 0.00107 0.00028 -0.00211
O13 -0.00096 -0.00052 -0.00031
O14 -0.00024 0.00060 0.00112
O15 0.00272 0.00002 0.00009
O16 0.00104 -0.00256 -0.00049
O17 -0.00274 -0.00201 -0.00011
O18 -0.00021 0.00042 -0.00043
O19 -0.00069 -0.00100 -0.00041
O20 -0.00026 0.00010 0.00022
O21 -0.00045 0.00239 0.00174
O22 -0.00170 0.00069 0.00123
O23 0.00063 0.00007 0.00203
O24 0.00099 0.00116 0.00081
K1 0.00030 0.00083 -0.00058
K2 -0.00026 0.00006 -0.00046
K3 -0.00180 0.00036 0.00074
K4 -0.00394 -0.00487 0.00182
K5 0.00009 -0.00029 0.00012
K6 -0.00017 -0.00008 0.00019
K7 -0.00023 0.00092 -0.00088
K8 0.00001 0.00016 -0.00099
Ag1 -0.00001 0.00004 -0.00002
Ag2 -0.00030 0.00080 0.00020
Ag3 0.00054 -0.00058 -0.00112
Ag4 -0.00017 0.00005 0.00068
Au1 0.00034 -0.00039 -0.00021
Au2 -0.09159 0.06305 0.04068
Au3 -0.00074 0.00124 0.00004
Au4 -0.00008 0.00064 0.00015
Pb1 0.00128 0.00052 -0.00033
Pb2 0.00111 -0.00054 0.00033
Pb3 -0.02398 -0.01169 -0.02825
Pb4 0.00101 0.00279 0.00130
Pb5 0.01435 -0.01006 -0.00719
Pb6 -0.00270 -0.00096 -0.00208
Pb7 0.00006 -0.00130 -0.00030
Pb8 0.00270 0.00048 -0.00024
Pb9 -0.00029 -0.00038 -0.00136
Pb10 -0.00217 0.00003 -0.00073
Pb11 0.00025 0.00084 -0.00043
Pb12 0.00003 -0.00016 -0.00253

O7 moved by 0.00120 0.01495 0.00000
O1 -0.00032 -0.00173 -0.00031
O2 -0.00150 -0.00049 0.00117
O3 0.00171 -0.00079 0.00138
O4 0.00578 -0.00296 -0.00738
O5 0.00031 -0.00018 0.00154
O6 -0.00159 -0.00399 0.00287
O7 0.04999 -0.14440 -0.08102
O8 -0.00870 0.00267 0.00803
O9 0.00044 0.02186 0.01492
O10 -0.00100 -0.00007 -0.00308
O11 0.00329 -0.00359 0.00565
O12 -0.00088 0.00275 -0.00438
O13 -0.00074 -0.00027 -0.00032
O14 -0.00025 0.00056 0.00123
O15 0.00141 0.00008 0.00050
O16 0.00104 -0.00255 -0.00037
O17 -0.00155 0.00042 0.00178
O18 -0.00020 0.00043 -0.00026
O19 -0.00071 -0.00099 -0.00026
O20 -0.00026 0.00014 0.00034
O21 -0.00045 0.00241 0.00182
O22 -0.00174 0.00073 0.00140
O23 0.00063 0.00009 0.00215
O24 0.00102 0.00131 0.00099
K1 0.00031 0.00085 -0.00006
K2 -0.00014 -0.00004 -0.00049
K3 -0.00060 0.00098 0.00248
K4 0.00246 0.00305 0.00128
K5 0.00015 -0.00025 -0.00013
K6 -0.00022 0.00001 0.00004
K7 -0.00024 0.00093 -0.00100
K8 0.00001 0.00017 -0.00110
Ag1 0.00001 0.00011 -0.00004
Ag2 -0.00380 -0.00229 -0.00188
Ag3 0.00058 -0.00059 -0.00116
Ag4 -0.00012 0.00000 0.00061
Au1 -0.00023 -0.00032 0.00012
Au2 -0.05771 0.09464 0.05032
Au3 0.00027 0.00200 -0.00019
Au4 -0.00010 0.00062 0.00017
Pb1 0.00361 -0.00028 -0.00730
Pb2 0.00109 -0.00077 0.00005
Pb3 0.00685 0.01867 0.01177
Pb4 0.00242 -0.00020 -0.00017
Pb5 0.00243 0.01613 0.00335
Pb6 -0.00344 -0.00365 0.00045
Pb7 0.00007 -0.00131 -0.00041
Pb8 0.00285 0.00010 0.00054
Pb9 -0.00031 -0.00039 -0.00158
Pb10 -0.00215 -0.00003 -0.00078
Pb11 0.00028 0.00080 -0.00057
Pb12 -0.00007 -0.00042 -0.00270

O7 moved by -0.00120 -0.01495 0.00000
O1 -0.00036 -0.00237 -0.00163
O2 0.00004 0.00196 0.00067
O3 0.00186 -0.00093 0.00065
O4 -0.00674 0.00343 0.00653
O5 0.00022 -0.00074 0.00047
O6 0.00234 0.00573 -0.00398
O7 -0.05309 0.14458 0.08193
O8 0.01031 0.00100 -0.00762
O9 0.00115 -0.02214 -0.01175
O10 -0.00047 -0.00165 0.00137
O11 -0.00234 0.00258 -0.00362
O12 -0.00143 -0.00248 0.00065
O13 -0.00086 -0.00062 -0.00080
O14 -0.00009 0.00052 -0.00009
O15 0.00153 0.00037 -0.00149
O16 0.00110 -0.00267 -0.00125
O17 0.00000 -0.00168 -0.00218
O18 -0.00025 0.00010 -0.00161
O19 -0.00054 -0.00114 -0.00164
O20 -0.00011 -0.00010 -0.00104
O21 -0.00039 0.00227 0.00102
O22 -0.00152 0.00063 0.00033
O23 0.00057 -0.00025 0.00092
O24 0.00091 0.00078 -0.00033
K1 -0.00010 0.00049 0.00021
K2 0.00027 -0.00045 0.00013
K3 0.00059 -0.00241 -0.00293
K4 -0.00214 -0.00377 -0.00169
K5 0.00017 -0.00042 0.00106
K6 -0.00021 -0.00018 0.00123
K7 -0.00019 0.00078 0.00001
K8 -0.00003 0.00006 -0.00008
Ag1 0.00005 -0.00003 0.00018
Ag2 0.00370 0.00218 0.00179
Ag3 0.00019 -0.00031 -0.00049
Ag4 -0.00061 0.00044 0.00128
Au1 -0.00030 0.00044 0.00021
Au2 0.06191 -0.09609 -0.05303
Au3 -0.00050 0.00079 -0.00120
Au4 0.00006 0.00072 -0.00004
Pb1 -0.00308 0.00220 0.00316
Pb2 0.00094 -0.00010 0.00145
Pb3 -0.00676 -0.01866 -0.01224
Pb4 -0.00459 0.00030 0.00028
Pb5 -0.00431 -0.01805 -0.00030
Pb6 0.00301 0.00278 0.00474
Pb7 -0.00013 -0.00103 0.00072
Pb8 0.00208 0.00132 -0.00075
Pb9 0.00007 -0.00004 0.00046
Pb10 -0.00241 0.00039 0.00033
Pb11 0.00007 0.00115 0.00063
Pb12 0.00040 0.00031 -0.00064

O7 moved by 0.00166 0.00110 0.01487
O1 -0.00060 -0.00175 0.00138
O2 -0.00201 0.00084 0.00198
O3 0.00153 -0.00066 0.00303
O4 0.00803 -0.00762 0.00281
O5 0.00037 0.00014 0.00363
O6 -0.00793 -0.00131 0.00536
O7 0.01128 -0.08834 -0.16970
O8 -0.01127 0.00953 -0.00545
O9 -0.00016 0.01452 0.00067
O10 -0.00077 -0.00035 -0.00052
O11 0.00410 0.00161 -0.00462
O12 -0.00156 0.00159 -0.00119
O13 -0.00101 -0.00011 0.00194
O14 -0.00045 0.00080 0.00312
O15 0.00114 0.00038 0.00061
O16 0.00093 -0.00238 0.00070
O17 -0.00009 0.00085 0.00244
O18 -0.00010 0.00100 0.00145
O19 -0.00093 -0.00076 0.00161
O20 -0.00050 0.00041 0.00233
O21 -0.00056 0.00259 0.00293
O22 -0.00195 0.00080 0.00269
O23 0.00073 0.00066 0.00390
O24 0.00109 0.00167 0.00262
K1 -0.00002 0.00091 -0.00227
K2 0.00009 0.00017 -0.00254
K3 0.00129 -0.00209 0.00712
K4 -0.00123 -0.00267 0.00666
K5 0.00010 -0.00004 -0.00142
K6 -0.00016 0.00012 -0.00131
K7 -0.00030 0.00115 -0.00236
K8 0.00008 0.00033 -0.00248
Ag1 -0.00013 0.00013 -0.00031
Ag2 -0.00019 0.00001 0.00138
Ag3 0.00126 -0.00121 -0.00212
Ag4 0.00056 -0.00062 -0.00032
Au1 0.00034 -0.00071 -0.00035
Au2 -0.03564 0.05097 0.06212
Au3 -0.00063 0.00116 0.00076
Au4 -0.00029 0.00054 0.00046
Pb1 0.00281 -0.00202 -0.00322
Pb2 0.00137 -0.00099 -0.00152
Pb3 0.03473 0.02357 0.08304
Pb4 0.00177 -0.00126 -0.00068
Pb5 -0.00388 0.00420 0.01624
Pb6 -0.00192 -0.00192 -0.00164
Pb7 0.00036 -0.00183 -0.00203
Pb8 0.00294 0.00010 -0.00215
Pb9 -0.00092 -0.00100 -0.00439
Pb10 -0.00178 -0.00055 -0.00254
Pb11 0.00057 0.00032 -0.00217
Pb12 -0.00052 -0.00085 -0.00567

O7 moved by -0.00166 -0.00110 -0.01487
O1 -0.00007 -0.00235 -0.00330
O2 0.00048 0.00057 -0.00033
O3 0.00203 -0.00105 -0.00098
O4 -0.00864 0.00777 -0.00361
O5 0.00016 -0.00106 -0.00158
O6 0.00830 0.00314 -0.00600
O7 -0.01549 0.08579 0.16128
O8 0.01274 -0.00602 0.00624
O9 0.00174 -0.01489 0.00213
O10 -0.00072 -0.00136 -0.00116
O11 -0.00310 -0.00260 0.00648
O12 -0.00073 -0.00132 -0.00251
O13 -0.00059 -0.00078 -0.00305
O14 0.00011 0.00029 -0.00195
O15 0.00183 0.00006 -0.00158
O16 0.00120 -0.00284 -0.00231
O17 -0.00152 -0.00215 -0.00283
O18 -0.00035 -0.00046 -0.00329
O19 -0.00033 -0.00136 -0.00349
O20 0.00012 -0.00036 -0.00300
O21 -0.00028 0.00209 -0.00007
O22 -0.00132 0.00056 -0.00094
O23 0.00048 -0.00081 -0.00081
O24 0.00083 0.00043 -0.00193
K1 0.00023 0.00043 0.00238
K2 0.00004 -0.00065 0.00215
K3 -0.00110 0.00042 -0.00739
K4 0.00122 0.00151 -0.00680
K5 0.00022 -0.00062 0.00234
K6 -0.00027 -0.00028 0.00256
K7 -0.00013 0.00057 0.00136
K8 -0.00009 -0.00009 0.00128
Ag1 0.00019 -0.00004 0.00045
Ag2 0.00013 -0.00008 -0.00150
Ag3 -0.00049 0.00031 0.00047
Ag4 -0.00128 0.00105 0.00220
Au1 -0.00087 0.00086 0.00069
Au2 0.03791 -0.05138 -0.06238
Au3 0.00041 0.00163 -0.00215
Au4 0.00025 0.00080 -0.00033
Pb1 -0.00224 0.00383 -0.00089
Pb2 0.00066 0.00012 0.00300
Pb3 -0.03149 -0.02078 -0.07727
Pb4 -0.00390 0.00145 0.00082
Pb5 0.00217 -0.00599 -0.01316
Pb6 0.00145 0.00104 0.00675
Pb7 -0.00042 -0.00052 0.00232
Pb8 0.00200 0.00132 0.00193
Pb9 0.00068 0.00057 0.00322
Pb10 -0.00277 0.00091 0.00206
Pb11 -0.00022 0.00163 0.00222
Pb12 0.00085 0.00074 0.00229

O8 moved by 0.01500 0.00000 0.00002
O1 -0.00022 -0.00220 -0.00150
O2 -0.00049 0.00076 0.00068
O3 0.00185 -0.00090 0.00061
O4 -0.00161 0.00065 -0.00105
O5 0.00023 -0.00063 0.00049
O6 0.00213 0.00213 -0.00078
O7 -0.00543 -0.00972 -0.01158
O8 -0.13014 0.05496 0.02448
O9 0.00195 -0.00287 0.00103
O10 -0.00724 -0.00074 -0.00159
O11 -0.00176 -0.00079 0.00134
O12 0.01530 0.00073 0.00104
O13 -0.00093 -0.00161 -0.00232
O14 -0.00011 0.00067 0.00019
O15 0.02158 -0.00600 -0.00283
O16 0.00110 -0.00265 -0.00127
O17 -0.00180 -0.00356 -0.00652
O18 -0.00024 0.00019 -0.00157
O19 -0.00055 -0.00113 -0.00154
O20 -0.00012 -0.00007 -0.00093
O21 -0.00038 0.00229 0.00111
O22 -0.00157 0.00064 0.00045
O23 0.00055 -0.00022 0.00103
O24 0.00094 0.00089 -0.00018
K1 0.00016 0.00063 0.00042
K2 0.00002 -0.00026 0.00024
K3 0.00180 -0.00178 -0.00155
K4 0.00403 0.00382 -0.00219
K5 -0.00003 -0.00053 0.00128
K6 0.00007 -0.00040 0.00100
K7 -0.00020 0.00079 -0.00008
K8 -0.00003 0.00007 -0.00017
Ag1 0.00006 0.00001 0.00016
Ag2 0.00031 0.00002 -0.00038
Ag3 -0.00015 0.00002 -0.00049
Ag4 -0.00057 0.00041 0.00123
Au1 -0.00055 0.00037 0.00028
Au2 0.08818 -0.05681 -0.03886
Au3 -0.00024 0.00053 -0.00039
Au4 0.00006 0.00074 -0.00001
Pb1 -0.00008 0.00117 -0.00189
Pb2 0.00093 -0.00027 0.00125
Pb3 0.00245 0.00071 0.00435
Pb4 -0.01054 0.01135 0.00680
Pb5 -0.00228 -0.00326 0.00036
Pb6 0.02397 0.01007 0.03062
Pb7 -0.00008 -0.00104 0.00058
Pb8 0.00164 0.00132 -0.00167
Pb9 0.00000 -0.00014 0.00028
Pb10 -0.00239 0.00034 0.00026
Pb11 0.00008 0.00111 0.00057
Pb12 0.00035 0.00017 -0.00079

O8 moved by -0.01500 0.00000 -0.00002
O1 -0.00046 -0.00190 -0.00043
O2 -0.00094 0.00075 0.00121
O3 0.00171 -0.00081 0.00142
O4 0.00058 -0.00020 0.00019
O5 0.00030 -0.00029 0.00153
O6 -0.00140 -0.00028 -0.00022
O7 0.00636 0.00839 0.01001
O8 0.13305 -0.05502 -0.02471
O9 -0.00029 0.00209 0.00186
O10 0.00570 -0.00072 0.00000
O11 0.00263 -0.00023 0.00066
O12 -0.01767 -0.00062 -0.00493
O13 -0.00066 0.00070 0.00119
O14 -0.00022 0.00042 0.00096
O15 -0.01838 0.00652 0.00174
O16 0.00103 -0.00258 -0.00035
O17 0.00009 0.00226 0.00606
O18 -0.00021 0.00034 -0.00029
O19 -0.00070 -0.00100 -0.00035
O20 -0.00025 0.00011 0.00024
O21 -0.00046 0.00239 0.00173
O22 -0.00169 0.00073 0.00129
O23 0.00066 0.00006 0.00204
O24 0.00098 0.00120 0.00086
K1 0.00006 0.00071 -0.00030
K2 0.00010 -0.00022 -0.00062
K3 -0.00148 -0.00007 0.00130
K4 -0.00418 -0.00524 0.00213
K5 0.00035 -0.00013 -0.00035
K6 -0.00050 0.00023 0.00026
K7 -0.00023 0.00092 -0.00091
K8 0.00001 0.00016 -0.00102
Ag1 0.00000 0.00008 -0.00002
Ag2 -0.00035 -0.00010 0.00030
Ag3 0.00091 -0.00091 -0.00116
Ag4 -0.00015 0.00003 0.00066
Au1 0.00003 -0.00024 0.00005
Au2 -0.08988 0.06162 0.04141
Au3 -0.00006 0.00223 -0.00101
Au4 -0.00010 0.00060 0.00013
Pb1 0.00061 0.00069 -0.00223
Pb2 0.00110 -0.00060 0.00025
Pb3 -0.00265 -0.00063 -0.00539
Pb4 0.00918 -0.01067 -0.00697
Pb5 0.00081 0.00134 0.00251
Pb6 -0.02460 -0.01122 -0.02673
Pb7 0.00003 -0.00130 -0.00028
Pb8 0.00335 0.00012 0.00150
Pb9 -0.00023 -0.00028 -0.00142
Pb10 -0.00217 0.00002 -0.00073
Pb11 0.00027 0.00083 -0.00051
Pb12 -0.00001 -0.00027 -0.00256

O8 moved by 0.00120 0.01495 0.00000
O1 -0.00046 -0.00197 -0.00044
O2 -0.00071 0.00105 0.00111
O3 0.00172 -0.00082 0.00147
O4 -0.00054 0.00036 0.00064
O5 0.00030 -0.00032 0.00160
O6 -0.00041 0.00205 0.00124
O7 -0.00908 0.00004 0.00699
O8 0.04679 -0.14051 -0.07493
O9 0.00073 0.00061 -0.00076
O10 0.00123 0.01898 0.01222
O11 0.00074 0.00209 -0.00175
O12 0.00099 -0.00323 0.00292
O13 -0.00205 -0.00141 -0.00044
O14 -0.00007 0.00069 0.00115
O15 0.01116 0.00088 -0.00617
O16 0.00105 -0.00255 -0.00052
O17 -0.00287 -0.00526 0.00336
O18 -0.00022 0.00047 -0.00042
O19 -0.00069 -0.00098 -0.00036
O20 -0.00026 0.00011 0.00026
O21 -0.00049 0.00238 0.00178
O22 -0.00169 0.00072 0.00129
O23 0.00067 0.00016 0.00212
O24 0.00098 0.00119 0.00086
K1 0.00011 0.00073 -0.00045
K2 0.00006 -0.00015 -0.00071
K3 -0.00006 0.00021 0.00268
K4 0.00235 0.00274 0.00134
K5 0.00033 -0.00016 0.00031
K6 -0.00037 0.00012 0.00022
K7 -0.00023 0.00092 -0.00093
K8 0.00001 0.00017 -0.00103
Ag1 -0.00001 0.00007 -0.00002
Ag2 0.00011 0.00060 0.00017
Ag3 0.00035 -0.00065 -0.00119
Ag4 -0.00015 0.00003 0.00066
Au1 0.00004 -0.00017 0.00003
Au2 -0.05683 0.09232 0.05109
Au3 -0.00698 -0.00018 -0.00454
Au4 -0.00007 0.00066 0.00014
Pb1 0.00063 0.00030 -0.00127
Pb2 0.00110 -0.00057 0.00025
Pb3 -0.00325 -0.00342 -0.00243
Pb4 0.00470 0.02011 0.00062
Pb5 0.00269 -0.00159 0.00149
Pb6 0.00520 0.01543 0.01108
Pb7 0.00005 -0.00143 -0.00044
Pb8 0.00563 -0.00096 -0.00504
Pb9 -0.00032 -0.00045 -0.00143
Pb10 -0.00216 0.00002 -0.00075
Pb11 0.00027 0.00081 -0.00047
Pb12 0.00000 -0.00024 -0.00259

O8 moved by -0.00120 -0.01495 0.00000
O1 -0.00022 -0.00213 -0.00150
O2 -0.00072 0.00046 0.00078
O3 0.00185 -0.00089 0.00057
O4 -0.00047 0.00011 -0.00149
O5 0.00023 -0.00060 0.00043
O6 0.00113 -0.00022 -0.00226
O7 0.00952 -0.00160 -0.00868
O8 -0.04212 0.14256 0.07284
O9 0.00093 -0.00144 0.00365
O10 -0.00269 -0.02126 -0.01422
O11 0.00012 -0.00312 0.00376
O12 -0.00339 0.00348 -0.00665
O13 0.00047 0.00055 -0.00065
O14 -0.00026 0.00040 0.00000
O15 -0.00826 -0.00044 0.00517
O16 0.00108 -0.00267 -0.00109
O17 0.00129 0.00409 -0.00364
O18 -0.00023 0.00006 -0.00143
O19 -0.00056 -0.00114 -0.00153
O20 -0.00012 -0.00006 -0.00095
O21 -0.00035 0.00230 0.00106
O22 -0.00157 0.00065 0.00045
O23 0.00054 -0.00032 0.00096
O24 0.00094 0.00091 -0.00018
K1 0.00010 0.00061 0.00058
K2 0.00007 -0.00033 0.00033
K3 0.00048 -0.00217 -0.00286
K4 -0.00276 -0.00440 -0.00129
K5 0.00000 -0.00050 0.00060
K6 -0.00007 -0.00028 0.00103
K7 -0.00020 0.00079 -0.00007
K8 -0.00002 0.00007 -0.00016
Ag1 0.00007 0.00002 0.00016
Ag2 -0.00016 -0.00067 -0.00026
Ag3 0.00042 -0.00025 -0.00046
Ag4 -0.00057 0.00041 0.00123
Au1 -0.00055 0.00029 0.00030
Au2 0.05421 -0.08845 -0.04786
Au3 0.00681 0.00305 0.00313
Au4 0.00002 0.00068 -0.00001
Pb1 -0.00010 0.00157 -0.00286
Pb2 0.00093 -0.00031 0.00125
Pb3 0.00307 0.00350 0.00139
Pb4 -0.00628 -0.01988 -0.00072
Pb5 -0.00411 -0.00026 0.00142
Pb6 -0.00582 -0.01619 -0.00622
Pb7 -0.00010 -0.00091 0.00074
Pb8 -0.00069 0.00233 0.00484
Pb9 0.00008 0.00002 0.00028
Pb10 -0.00239 0.00034 0.00029
Pb11 0.00008 0.00114 0.00052
Pb12 0.00033 0.00013 -0.00077

O8 moved by 0.00166 0.00110 0.01487
O1 -0.00088 -0.00140 0.00138
O2 -0.00120 0.00147 0.00325
O3 0.00146 -0.00065 0.00278
O4 -0.00107 0.00049 0.00101
O5 0.00046 0.00029 0.00330
O6 0.00104 0.00235 0.00191
O7 -0.01148 0.00702 -0.00690
O8 0.01724 -0.07801 -0.16264
O9 0.00077 0.00012 0.00202
O10 -0.00158 0.01028 -0.00083
O11 0.00013 0.00080 0.00145
O12 0.00190 0.00178 -0.00697
O13 -0.00274 -0.00058 0.00009
O14 -0.00016 0.00045 0.00292
O15 0.00996 -0.00410 0.00306
O16 0.00100 -0.00239 0.00090
O17 -0.00942 -0.00307 0.00636
O18 -0.00019 0.00080 0.00171
O19 -0.00094 -0.00077 0.00162
O20 -0.00048 0.00041 0.00223
O21 -0.00057 0.00256 0.00287
O22 -0.00190 0.00086 0.00270
O23 0.00076 0.00057 0.00379
O24 0.00106 0.00173 0.00263
K1 0.00008 0.00091 -0.00171
K2 0.00010 -0.00001 -0.00195
K3 0.00111 -0.00173 0.00714
K4 -0.00127 -0.00253 0.00668
K5 0.00004 -0.00002 -0.00198
K6 -0.00023 0.00035 -0.00189
K7 -0.00030 0.00114 -0.00233
K8 0.00008 0.00032 -0.00245
Ag1 -0.00011 0.00019 -0.00032
Ag2 -0.00037 -0.00003 0.00045
Ag3 0.00057 -0.00081 -0.00202
Ag4 0.00055 -0.00060 -0.00029
Au1 0.00124 -0.00128 -0.00032
Au2 -0.03612 0.05010 0.06273
Au3 -0.00097 0.00194 -0.00118
Au4 -0.00032 0.00046 0.00042
Pb1 0.00067 0.00027 -0.00414
Pb2 0.00138 -0.00116 -0.00147
Pb3 -0.00187 -0.00172 -0.00487
Pb4 -0.00470 0.00396 0.01686
Pb5 0.00244 -0.00229 0.00091
Pb6 0.03119 0.01747 0.07941
Pb7 0.00032 -0.00164 -0.00200
Pb8 0.00590 -0.00230 -0.00176
Pb9 -0.00076 -0.00080 -0.00433
Pb10 -0.00178 -0.00054 -0.00239
Pb11 0.00055 0.00032 -0.00224
Pb12 -0.00062 -0.00102 -0.00557

O8 moved by -0.00166 -0.00110 -0.01487
O1 0.00021 -0.00270 -0.00334
O2 -0.00023 0.00004 -0.00136
O3 0.00210 -0.00106 -0.00076
O4 0.00003 -0.00002 -0.00190
O5 0.00007 -0.00122 -0.00129
O6 -0.00027 -0.00048 -0.00294
O7 0.01203 -0.00843 0.00484
O8 -0.01090 0.08226 0.16977
O9 0.00090 -0.00097 0.00084
O10 0.00019 -0.01247 -0.00081
O11 0.00071 -0.00184 0.00054
O12 -0.00438 -0.00155 0.00340
O13 0.00128 -0.00022 -0.00096
O14 -0.00018 0.00064 -0.00179
O15 -0.00741 0.00485 -0.00411
O16 0.00113 -0.00284 -0.00254
O17 0.00827 0.00182 -0.00719
O18 -0.00026 -0.00026 -0.00359
O19 -0.00031 -0.00137 -0.00353
O20 0.00010 -0.00037 -0.00294
O21 -0.00027 0.00213 -0.00003
O22 -0.00135 0.00050 -0.00098
O23 0.00045 -0.00074 -0.00073
O24 0.00086 0.00036 -0.00197
K1 0.00013 0.00042 0.00185
K2 0.00003 -0.00047 0.00159
K3 -0.00089 0.00003 -0.00749
K4 0.00121 0.00129 -0.00689
K5 0.00028 -0.00065 0.00293
K6 -0.00020 -0.00053 0.00317
K7 -0.00013 0.00057 0.00135
K8 -0.00009 -0.00009 0.00127
Ag1 0.00017 -0.00011 0.00046
Ag2 0.00032 -0.00005 -0.00052
Ag3 0.00021 -0.00010 0.00037
Ag4 -0.00128 0.00105 0.00219
Au1 -0.00177 0.00141 0.00066
Au2 0.03509 -0.04701 -0.06167
Au3 0.00077 0.00085 -0.00013
Au4 0.00028 0.00088 -0.00030
Pb1 -0.00015 0.00161 0.00003
Pb2 0.00064 0.00029 0.00298
Pb3 0.00173 0.00182 0.00391
Pb4 0.00284 -0.00392 -0.01692
Pb5 -0.00389 0.00037 0.00198
Pb6 -0.03518 -0.02069 -0.08106
Pb7 -0.00037 -0.00070 0.00232
Pb8 -0.00103 0.00380 0.00155
Pb9 0.00053 0.00037 0.00323
Pb10 -0.00278 0.00090 0.00195
Pb11 -0.00021 0.00163 0.00231
Pb12 0.00096 0.00092 0.00225

O9 moved by 0.01500 0.00000 0.00002
O1 -0.00144 -0.00195 -0.00141
O2 0.01983 0.00539 0.00648
O3 0.00167 -0.00110 0.00077
O4 -0.00711 0.00315 -0.00067
O5 0.00030 -0.00075 0.00059
O6 -0.00198 0.00969 -0.00112
O7 -0.00584 -0.00054 -0.00119
O8 0.00172 0.00167 0.00015
O9 -0.10934 -0.02435 -0.01679
O10 0.00038 -0.00084 -0.00102
O11 0.02025 -0.00399 0.00244
O12 -0.00205 0.00002 -0.00183
O13 -0.00078 -0.00043 -0.00080
O14 -0.00012 0.00051 0.00022
O15 0.00139 0.00008 -0.00068
O16 0.00109 -0.00264 -0.00100
O17 -0.00074 -0.00068 -0.00047
O18 -0.00025 0.00017 -0.00124
O19 -0.00060 -0.00110 -0.00127
O20 -0.00013 -0.00008 -0.00073
O21 -0.00040 0.00231 0.00121
O22 -0.00106 0.00089 0.00067
O23 0.00059 -0.00017 0.00122
O24 0.00074 0.00068 -0.00013
K1 -0.00020 0.00077 0.00042
K2 0.00040 -0.00016 -0.00049
K3 0.00224 -0.00040 0.00065
K4 0.00347 -0.00166 -0.00234
K5 0.00017 -0.00036 0.00070
K6 -0.00023 -0.00009 0.00089
K7 -0.00021 0.00081 -0.00022
K8 -0.00001 0.00006 -0.00034
Ag1 0.00003 0.00002 0.00004
Ag2 0.05761 0.05400 0.01880
Ag3 0.00028 -0.00037 -0.00064
Ag4 -0.00050 0.00035 0.00110
Au1 -0.00031 -0.00028 0.00048
Au2 0.00073 0.00146 -0.00063
Au3 -0.00005 0.00133 -0.00079
Au4 0.00002 0.00069 0.00001
Pb1 -0.00381 -0.01145 -0.01078
Pb2 0.00073 -0.00005 0.00191
Pb3 0.02599 -0.03189 0.00573
Pb4 -0.00114 0.00039 -0.00006
Pb5 -0.00167 0.00022 -0.00076
Pb6 -0.00006 -0.00038 0.00335
Pb7 -0.00008 -0.00109 0.00044
Pb8 0.00240 0.00072 -0.00010
Pb9 -0.00001 -0.00011 -0.00006
Pb10 -0.00236 0.00039 0.00009
Pb11 0.00012 0.00106 0.00032
Pb12 0.00028 0.00007 -0.00113

O9 moved by -0.01500 0.00000 -0.00002
O1 0.00077 -0.00215 -0.00052
O2 -0.02144 -0.00390 -0.00448
O3 0.00189 -0.00061 0.00127
O4 0.00599 -0.00242 -0.00017
O5 0.00023 -0.00016 0.00144
O6 0.00286 -0.00797 0.00007
O7 0.00665 -0.00088 -0.00065
O8 -0.00052 0.00205 0.00050
O9 0.11063 0.02245 0.01730
O10 -0.00186 -0.00088 -0.00068
O11 -0.01936 0.00274 -0.00049
O12 -0.00027 0.00025 -0.00189
O13 -0.00082 -0.00045 -0.00031
O14 -0.00022 0.00059 0.00094
O15 0.00156 0.00036 -0.00031
O16 0.00105 -0.00258 -0.00061
O17 -0.00082 -0.00058 0.00009
O18 -0.00020 0.00037 -0.00061
O19 -0.00065 -0.00103 -0.00061
O20 -0.00025 0.00013 0.00005
O21 -0.00044 0.00237 0.00164
O22 -0.00221 0.00047 0.00107
O23 0.00062 0.00002 0.00187
O24 0.00119 0.00142 0.00082
K1 0.00041 0.00057 -0.00030
K2 -0.00027 -0.00032 0.00013
K3 -0.00215 -0.00133 -0.00112
K4 -0.00338 0.00043 0.00196
K5 0.00015 -0.00030 0.00022
K6 -0.00020 -0.00008 0.00036
K7 -0.00022 0.00090 -0.00078
K8 -0.00001 0.00017 -0.00086
Ag1 0.00003 0.00007 0.00010
Ag2 -0.05609 -0.05156 -0.01784
Ag3 0.00049 -0.00053 -0.00101
Ag4 -0.00023 0.00009 0.00079
Au1 -0.00020 0.00039 -0.00016
Au2 -0.00005 -0.00015 0.00097
Au3 -0.00018 0.00145 -0.00060
Au4 -0.00006 0.00065 0.00012
Pb1 0.00291 0.01329 0.00774
Pb2 0.00130 -0.00084 -0.00044
Pb3 -0.02581 0.03049 -0.00625
Pb4 -0.00099 -0.00026 0.00020
Pb5 0.00012 -0.00206 0.00364
Pb6 -0.00040 -0.00048 0.00183
Pb7 0.00003 -0.00126 -0.00015
Pb8 0.00254 0.00070 -0.00011
Pb9 -0.00023 -0.00032 -0.00109
Pb10 -0.00219 -0.00004 -0.00056
Pb11 0.00022 0.00088 -0.00027
Pb12 0.00005 -0.00018 -0.00223

O9 moved by 0.00120 0.01495 0.00000
O1 0.00009 -0.00203 -0.00091
O2 -0.00608 -0.00121 -0.00497
O3 0.00155 -0.00114 0.00084
O4 0.00179 -0.00427 -0.00127
O5 0.00045 -0.00020 0.00069
O6 0.01064 0.01188 -0.00905
O7 -0.00153 0.02107 0.01206
O8 -0.00175 0.00303 0.00102
O9 -0.03488 -0.18892 -0.00900
O10 -0.00058 -0.00045 -0.00067
O11 -0.00146 0.00350 0.00064
O12 -0.00129 0.00025 -0.00203
O13 -0.00084 -0.00037 -0.00036
O14 -0.00016 0.00055 0.00072
O15 0.00132 0.00005 -0.00044
O16 0.00107 -0.00260 -0.00070
O17 -0.00068 -0.00029 0.00025
O18 -0.00022 0.00031 -0.00076
O19 -0.00066 -0.00104 -0.00076
O20 -0.00016 0.00003 -0.00026
O21 -0.00043 0.00236 0.00152
O22 -0.00138 0.00111 0.00124
O23 0.00062 -0.00003 0.00169
O24 0.00085 0.00108 0.00045
K1 -0.00003 -0.00017 0.00037
K2 0.00030 -0.00160 -0.00025
K3 0.00058 0.00219 0.00066
K4 -0.00022 0.00199 0.00134
K5 0.00017 -0.00030 0.00031
K6 -0.00023 -0.00004 0.00049
K7 -0.00023 0.00087 -0.00062
K8 0.00001 0.00010 -0.00073
Ag1 0.00004 0.00017 -0.00002
Ag2 0.05833 0.08807 0.02674
Ag3 0.00045 -0.00052 -0.00090
Ag4 -0.00031 0.00019 0.00085
Au1 -0.00163 -0.00027 0.00313
Au2 0.00681 0.00048 -0.00269
Au3 -0.00011 0.00136 -0.00087
Au4 -0.00004 0.00066 0.00009
Pb1 -0.00021 0.01570 0.00038
Pb2 0.00090 -0.00065 0.00079
Pb3 -0.02348 0.06286 -0.01634
Pb4 -0.00084 -0.00043 0.00001
Pb5 -0.00637 -0.01253 -0.00160
Pb6 -0.00056 -0.00062 0.00204
Pb7 -0.00001 -0.00122 0.00001
Pb8 0.00262 0.00058 -0.00034
Pb9 -0.00017 -0.00026 -0.00082
Pb10 -0.00224 0.00020 -0.00012
Pb11 0.00020 0.00094 -0.00011
Pb12 0.00002 -0.00043 -0.00171

O9 moved by -0.00120 -0.01495 0.00000
O1 -0.00077 -0.00208 -0.00102
O2 0.00489 0.00291 0.00701
O3 0.00202 -0.00058 0.00120
O4 -0.00270 0.00500 0.00047
O5 0.00007 -0.00074 0.00134
O6 -0.01027 -0.01036 0.00837
O7 0.00231 -0.02318 -0.01452
O8 0.00302 0.00061 -0.00041
O9 0.02919 0.18938 0.00798
O10 -0.00089 -0.00128 -0.00100
O11 0.00241 -0.00435 0.00134
O12 -0.00103 -0.00001 -0.00167
O13 -0.00076 -0.00053 -0.00077
O14 -0.00017 0.00054 0.00042
O15 0.00164 0.00039 -0.00057
O16 0.00107 -0.00263 -0.00092
O17 -0.00088 -0.00099 -0.00066
O18 -0.00023 0.00023 -0.00110
O19 -0.00059 -0.00109 -0.00114
O20 -0.00021 0.00001 -0.00044
O21 -0.00041 0.00232 0.00132
O22 -0.00188 0.00025 0.00048
O23 0.00059 -0.00013 0.00138
O24 0.00108 0.00100 0.00022
K1 0.00025 0.00151 -0.00026
K2 -0.00018 0.00112 -0.00015
K3 -0.00036 -0.00387 -0.00098
K4 0.00018 -0.00318 -0.00153
K5 0.00016 -0.00037 0.00063
K6 -0.00021 -0.00013 0.00078
K7 -0.00020 0.00085 -0.00037
K8 -0.00002 0.00013 -0.00045
Ag1 0.00002 -0.00009 0.00016
Ag2 -0.05421 -0.08324 -0.02485
Ag3 0.00031 -0.00038 -0.00074
Ag4 -0.00041 0.00025 0.00104
Au1 0.00112 0.00040 -0.00285
Au2 -0.00627 0.00091 0.00307
Au3 -0.00012 0.00141 -0.00052
Au4 0.00000 0.00068 0.00004
Pb1 0.00057 -0.01407 -0.00447
Pb2 0.00113 -0.00021 0.00073
Pb3 0.02656 -0.06850 0.01724
Pb4 -0.00129 0.00059 0.00017
Pb5 0.00501 0.01060 0.00449
Pb6 0.00013 -0.00021 0.00317
Pb7 -0.00005 -0.00112 0.00030
Pb8 0.00231 0.00084 0.00012
Pb9 -0.00007 -0.00017 -0.00030
Pb10 -0.00232 0.00016 -0.00033
Pb11 0.00014 0.00101 0.00018
Pb12 0.00032 0.00033 -0.00164

O9 moved by 0.00166 0.00110 0.01487
O1 -0.00104 -0.00084 0.00043
O2 -0.00109 -0.00551 0.00513
O3 0.00147 -0.00083 0.00184
O4 -0.00092 -0.00022 -0.00983
O5 0.00044 0.00046 0.00216
O6 -0.00339 -0.00462 -0.00652
O7 -0.00163 0.01414 -0.00155
O8 0.00014 -0.00022 0.00116
O9 -0.02990 -0.02407 -0.07861
O10 -0.00058 -0.00061 0.00256
O11 0.00194 -0.00056 -0.01009
O12 -0.00132 -0.00066 0.00184
O13 -0.00114 -0.00027 0.00170
O14 -0.00035 0.00078 0.00250
O15 0.00147 0.00034 0.00024
O16 0.00097 -0.00243 0.00031
O17 -0.00067 -0.00086 0.00104
O18 -0.00014 0.00084 0.00084
O19 -0.00087 -0.00084 0.00100
O20 -0.00037 0.00034 0.00157
O21 -0.00053 0.00253 0.00258
O22 -0.00172 0.00110 0.00259
O23 0.00071 0.00050 0.00335
O24 0.00100 0.00170 0.00212
K1 -0.00010 0.00110 0.00040
K2 0.00014 0.00001 0.00018
K3 0.00114 -0.00001 0.00309
K4 -0.00162 0.00045 0.00422
K5 0.00009 -0.00011 -0.00088
K6 -0.00014 0.00006 -0.00075
K7 -0.00029 0.00107 -0.00193
K8 0.00006 0.00026 -0.00206
Ag1 -0.00001 0.00031 -0.00024
Ag2 0.03331 0.04149 0.02574
Ag3 0.00109 -0.00107 -0.00185
Ag4 0.00033 -0.00039 -0.00001
Au1 0.00174 -0.00232 0.00329
Au2 0.00119 0.00070 -0.00048
Au3 -0.00068 0.00063 -0.00048
Au4 -0.00022 0.00058 0.00037
Pb1 -0.01267 0.00522 0.02164
Pb2 0.00096 -0.00147 -0.00092
Pb3 0.01673 -0.02473 0.03015
Pb4 -0.00088 0.00124 -0.00090
Pb5 -0.00300 -0.00034 0.00887
Pb6 0.00002 0.00062 -0.00055
Pb7 0.00027 -0.00170 -0.00152
Pb8 0.00274 0.00023 -0.00255
Pb9 -0.00074 -0.00083 -0.00346
Pb10 -0.00191 -0.00031 -0.00167
Pb11 0.00048 0.00048 -0.00163
Pb12 -0.00051 -0.00136 -0.00446

O9 moved by -0.00166 -0.00110 -0.01487
O1 0.00037 -0.00325 -0.00238
O2 -0.00020 0.00696 -0.00315
O3 0.00209 -0.00088 0.00019
O4 -0.00001 0.00081 0.00896
O5 0.00009 -0.00138 -0.00014
O6 0.00415 0.00650 0.00546
O7 0.00245 -0.01586 -0.00029
O8 0.00108 0.00396 -0.00050
O9 0.03140 0.02292 0.08302
O10 -0.00091 -0.00112 -0.00431
O11 -0.00113 -0.00046 0.01212
O12 -0.00099 0.00094 -0.00559
O13 -0.00046 -0.00062 -0.00283
O14 0.00002 0.00031 -0.00136
O15 0.00148 0.00010 -0.00124
O16 0.00117 -0.00279 -0.00193
O17 -0.00090 -0.00039 -0.00142
O18 -0.00032 -0.00030 -0.00271
O19 -0.00039 -0.00129 -0.00290
O20 0.00000 -0.00030 -0.00227
O21 -0.00031 0.00215 0.00026
O22 -0.00153 0.00026 -0.00086
O23 0.00050 -0.00066 -0.00028
O24 0.00092 0.00039 -0.00146
K1 0.00031 0.00023 -0.00026
K2 -0.00001 -0.00050 -0.00053
K3 -0.00126 -0.00177 -0.00387
K4 0.00192 -0.00172 -0.00484
K5 0.00024 -0.00056 0.00181
K6 -0.00029 -0.00023 0.00202
K7 -0.00014 0.00064 0.00094
K8 -0.00008 -0.00003 0.00087
Ag1 0.00007 -0.00022 0.00037
Ag2 -0.03282 -0.04082 -0.02621
Ag3 -0.00032 0.00017 0.00021
Ag4 -0.00106 0.00083 0.00191
Au1 -0.00223 0.00244 -0.00287
Au2 -0.00053 0.00060 0.00081
Au3 0.00047 0.00216 -0.00091
Au4 0.00018 0.00076 -0.00024
Pb1 0.01253 -0.00342 -0.02566
Pb2 0.00105 0.00059 0.00243
Pb3 -0.01684 0.02468 -0.03164
Pb4 -0.00124 -0.00113 0.00106
Pb5 0.00150 -0.00161 -0.00606
Pb6 -0.00048 -0.00150 0.00576
Pb7 -0.00032 -0.00063 0.00184
Pb8 0.00219 0.00120 0.00235
Pb9 0.00050 0.00040 0.00233
Pb10 -0.00265 0.00068 0.00122
Pb11 -0.00013 0.00146 0.00169
Pb12 0.00085 0.00124 0.00112

O10 moved by 0.01500 0.00000 0.00002
O1 -0.00030 -0.00209 -0.00114
O2 -0.00067 0.00071 0.00084
O3 0.00181 -0.00087 0.00089
O4 -0.00058 0.00007 -0.00060
O5 0.00025 -0.00051 0.00084
O6 0.00038 0.00083 -0.00073
O7 0.00116 -0.00114 -0.00104
O8 -0.00590 0.00425 -0.00009
O9 0.00195 -0.00035 0.00149
O10 -0.13262 -0.05145 -0.03742
O11 -0.00041 -0.00065 0.00123
O12 0.01621 -0.00235 -0.00230
O13 0.02051 0.00840 0.00588
O14 -0.00115 0.00021 0.00025
O15 -0.00532 0.01667 0.00073
O16 0.00106 -0.00275 -0.00078
O17 -0.00219 0.00701 -0.00117
O18 -0.00024 -0.00004 -0.00096
O19 -0.00059 -0.00114 -0.00115
O20 -0.00018 0.00001 -0.00052
O21 -0.00012 0.00244 0.00124
O22 -0.00161 0.00067 0.00072
O23 0.00048 -0.00039 0.00120
O24 0.00096 0.00100 0.00016
K1 0.00011 0.00065 0.00020
K2 0.00006 -0.00025 -0.00005
K3 0.00269 -0.00054 0.00192
K4 0.00348 -0.00213 -0.00313
K5 -0.00031 -0.00004 0.00009
K6 0.00040 -0.00001 -0.00035
K7 -0.00021 0.00083 -0.00033
K8 -0.00001 0.00008 -0.00044
Ag1 0.00004 0.00003 0.00010
Ag2 -0.00003 -0.00011 0.00010
Ag3 0.00092 -0.00034 -0.00066
Ag4 -0.00044 0.00029 0.00103
Au1 -0.00036 0.00015 0.00021
Au2 0.00086 0.00136 -0.00012
Au3 0.09063 0.06891 0.02708
Au4 -0.00009 0.00058 0.00012
Pb1 0.00019 0.00094 -0.00216
Pb2 0.00099 -0.00038 0.00092
Pb3 0.00006 0.00016 0.00000
Pb4 -0.00404 0.00207 -0.00022
Pb5 -0.00071 -0.00053 0.00136
Pb6 0.02693 -0.03752 0.01089
Pb7 -0.00018 -0.00078 0.00095
Pb8 -0.01194 -0.01334 -0.00345
Pb9 0.00006 0.00000 -0.00031
Pb10 -0.00231 0.00023 -0.00007
Pb11 0.00010 0.00112 0.00016
Pb12 0.00022 0.00001 -0.00139

O10 moved by -0.01500 0.00000 -0.00002
O1 -0.00037 -0.00201 -0.00080
O2 -0.00077 0.00080 0.00104
O3 0.00176 -0.00085 0.00114
O4 -0.00044 0.00040 -0.00026
O5 0.00028 -0.00041 0.00117
O6 0.00035 0.00100 -0.00032
O7 -0.00031 -0.00048 -0.00088
O8 0.00705 -0.00076 0.00062
O9 -0.00029 -0.00048 0.00140
O10 0.13312 0.05287 0.03822
O11 0.00127 -0.00039 0.00076
O12 -0.01858 0.00280 -0.00136
O13 -0.02189 -0.00922 -0.00709
O14 0.00080 0.00088 0.00089
O15 0.00839 -0.01666 -0.00174
O16 0.00108 -0.00248 -0.00084
O17 0.00051 -0.00816 0.00079
O18 -0.00021 0.00056 -0.00090
O19 -0.00066 -0.00099 -0.00076
O20 -0.00020 0.00004 -0.00018
O21 -0.00071 0.00225 0.00160
O22 -0.00165 0.00070 0.00100
O23 0.00072 0.00022 0.00186
O24 0.00097 0.00109 0.00050
K1 0.00010 0.00068 -0.00006
K2 0.00007 -0.00023 -0.00032
K3 -0.00235 -0.00112 -0.00203
K4 -0.00363 0.00096 0.00318
K5 0.00063 -0.00062 0.00084
K6 -0.00083 -0.00015 0.00161
K7 -0.00021 0.00089 -0.00066
K8 -0.00001 0.00015 -0.00074
Ag1 0.00002 0.00005 0.00004
Ag2 -0.00002 0.00004 -0.00018
Ag3 -0.00016 -0.00055 -0.00100
Ag4 -0.00029 0.00016 0.00086
Au1 -0.00017 -0.00003 0.00012
Au2 -0.00028 -0.00001 0.00045
Au3 -0.09332 -0.07016 -0.03023
Au4 0.00005 0.00075 0.00001
Pb1 0.00034 0.00094 -0.00195
Pb2 0.00104 -0.00049 0.00059
Pb3 -0.00022 -0.00009 -0.00103
Pb4 0.00197 -0.00197 0.00036
Pb5 -0.00076 -0.00135 0.00152
Pb6 -0.02753 0.03787 -0.00620
Pb7 0.00012 -0.00154 -0.00062
Pb8 0.01736 0.01467 0.00278
Pb9 -0.00029 -0.00042 -0.00082
Pb10 -0.00225 0.00013 -0.00038
Pb11 0.00024 0.00083 -0.00009
Pb12 0.00012 -0.00011 -0.00195

O10 moved by 0.00120 0.01495 0.00000
O1 -0.00040 -0.00198 -0.00070
O2 -0.00077 0.00084 0.00120
O3 0.00175 -0.00083 0.00122
O4 -0.00069 0.00005 -0.00032
O5 0.00029 -0.00038 0.00128
O6 0.00044 0.00120 -0.00010
O7 -0.00167 0.00017 -0.00027
O8 0.00012 0.02246 0.01058
O9 0.00094 0.00001 0.00165
O10 -0.05837 -0.23416 -0.02645
O11 0.00036 -0.00041 0.00099
O12 -0.00227 0.00528 -0.00319
O13 -0.00521 -0.00003 -0.00482
O14 -0.00081 0.00090 0.00167
O15 0.01766 0.01175 0.00247
O16 0.00098 -0.00253 -0.00068
O17 0.00700 0.00986 -0.00736
O18 -0.00006 0.00040 -0.00079
O19 -0.00065 -0.00106 -0.00070
O20 -0.00023 0.00007 -0.00004
O21 -0.00031 0.00242 0.00165
O22 -0.00167 0.00070 0.00107
O23 0.00044 -0.00012 0.00180
O24 0.00097 0.00112 0.00060
K1 0.00011 0.00070 -0.00015
K2 0.00006 -0.00020 -0.00039
K3 0.00051 0.00163 0.00069
K4 0.00007 0.00126 0.00065
K5 -0.00041 -0.00112 -0.00007
K6 0.00047 -0.00144 -0.00022
K7 -0.00023 0.00088 -0.00070
K8 0.00001 0.00013 -0.00081
Ag1 0.00001 0.00006 0.00003
Ag2 -0.00003 -0.00006 -0.00007
Ag3 -0.00033 0.00034 0.00029
Ag4 -0.00027 0.00014 0.00080
Au1 -0.00008 -0.00009 0.00011
Au2 0.00545 0.00055 -0.00173
Au3 0.07295 0.12336 0.03234
Au4 -0.00007 0.00069 0.00013
Pb1 0.00037 0.00080 -0.00235
Pb2 0.00106 -0.00052 0.00050
Pb3 -0.00039 -0.00019 -0.00121
Pb4 -0.01077 -0.01012 0.00089
Pb5 -0.00045 -0.00132 0.00133
Pb6 -0.02287 0.05825 -0.01100
Pb7 0.00023 -0.00098 -0.00006
Pb8 -0.00093 0.01106 0.00417
Pb9 -0.00039 -0.00042 -0.00117
Pb10 -0.00222 0.00010 -0.00048
Pb11 0.00022 0.00090 -0.00013
Pb12 0.00008 -0.00016 -0.00212

O10 moved by -0.00120 -0.01495 0.00000
O1 -0.00028 -0.00212 -0.00123
O2 -0.00066 0.00068 0.00069
O3 0.00181 -0.00088 0.00082
O4 -0.00033 0.00043 -0.00053
O5 0.00025 -0.00054 0.00075
O6 0.00030 0.00065 -0.00092
O7 0.00244 -0.00170 -0.00161
O8 0.00121 -0.01817 -0.00926
O9 0.00072 -0.00083 0.00120
O10 0.06664 0.23372 0.02978
O11 0.00051 -0.00059 0.00099
O12 -0.00021 -0.00516 -0.00046
O13 0.00332 -0.00107 0.00348
O14 0.00048 0.00020 -0.00051
O15 -0.01514 -0.01176 -0.00365
O16 0.00115 -0.00270 -0.00094
O17 -0.00815 -0.01076 0.00664
O18 -0.00038 0.00015 -0.00107
O19 -0.00060 -0.00107 -0.00119
O20 -0.00015 -0.00002 -0.00064
O21 -0.00053 0.00226 0.00120
O22 -0.00160 0.00067 0.00066
O23 0.00076 -0.00003 0.00129
O24 0.00095 0.00097 0.00008
K1 0.00010 0.00064 0.00027
K2 0.00007 -0.00028 0.00001
K3 -0.00031 -0.00332 -0.00101
K4 -0.00011 -0.00243 -0.00078
K5 0.00073 0.00045 0.00102
K6 -0.00091 0.00127 0.00151
K7 -0.00020 0.00083 -0.00030
K8 -0.00002 0.00010 -0.00039
Ag1 0.00005 0.00003 0.00011
Ag2 -0.00001 0.00000 -0.00001
Ag3 0.00109 -0.00124 -0.00193
Ag4 -0.00046 0.00030 0.00109
Au1 -0.00044 0.00021 0.00022
Au2 -0.00471 0.00071 0.00203
Au3 -0.07968 -0.12812 -0.03681
Au4 0.00003 0.00065 0.00000
Pb1 0.00015 0.00107 -0.00176
Pb2 0.00097 -0.00036 0.00100
Pb3 0.00021 0.00022 0.00016
Pb4 0.00861 0.01016 -0.00079
Pb5 -0.00102 -0.00060 0.00152
Pb6 0.01935 -0.05323 0.01435
Pb7 -0.00028 -0.00137 0.00036
Pb8 0.00607 -0.00930 -0.00444
Pb9 0.00015 -0.00002 0.00003
Pb10 -0.00233 0.00026 0.00001
Pb11 0.00013 0.00104 0.00019
Pb12 0.00026 0.00005 -0.00124

O10 moved by 0.00166 0.00110 0.01487
O1 -0.00068 -0.00158 0.00052
O2 -0.00116 0.00108 0.00268
O3 0.00158 -0.00072 0.00209
O4 -0.00077 0.00002 0.00019
O5 0.00039 0.00003 0.00241
O6 0.00054 0.00059 0.00039
O7 0.00005 -0.00298 -0.00040
O8 -0.00090 0.01690 0.00010
O9 0.00078 -0.00020 0.00493
O10 -0.05621 -0.04800 -0.08520
O11 0.00025 -0.00144 0.00436
O12 0.00136 0.00163 -0.01184
O13 0.00011 -0.00543 0.00428
O14 -0.00063 0.00115 0.00161
O15 0.00347 0.00602 -0.01394
O16 0.00099 -0.00258 -0.00022
O17 -0.00396 -0.00406 -0.00612
O18 -0.00019 0.00096 0.00015
O19 -0.00078 -0.00088 0.00057
O20 -0.00038 0.00027 0.00128
O21 -0.00054 0.00257 0.00246
O22 -0.00181 0.00079 0.00203
O23 0.00074 0.00052 0.00303
O24 0.00103 0.00149 0.00179
K1 0.00007 0.00083 -0.00096
K2 0.00010 -0.00011 -0.00119
K3 0.00242 0.00022 0.00454
K4 -0.00241 0.00057 0.00520
K5 -0.00022 0.00021 0.00034
K6 0.00007 0.00034 0.00061
K7 -0.00027 0.00103 -0.00166
K8 0.00004 0.00024 -0.00177
Ag1 -0.00005 0.00015 -0.00018
Ag2 -0.00033 -0.00050 -0.00022
Ag3 0.00167 -0.00211 0.00040
Ag4 0.00020 -0.00028 0.00017
Au1 0.00073 -0.00084 -0.00014
Au2 0.00134 0.00108 -0.00042
Au3 0.04749 0.05668 0.04322
Au4 -0.00013 0.00070 0.00038
Pb1 0.00051 0.00055 -0.00422
Pb2 0.00125 -0.00092 -0.00067
Pb3 0.00021 0.00121 -0.00329
Pb4 -0.00479 0.00045 0.00720
Pb5 -0.00053 0.00026 0.00069
Pb6 0.01662 -0.02614 0.02977
Pb7 -0.00001 -0.00196 -0.00120
Pb8 -0.00477 0.00353 0.01590
Pb9 -0.00063 -0.00100 -0.00274
Pb10 -0.00197 -0.00027 -0.00158
Pb11 0.00041 0.00062 -0.00120
Pb12 -0.00034 -0.00069 -0.00412

O10 moved by -0.00166 -0.00110 -0.01487
O1 0.00000 -0.00251 -0.00245
O2 -0.00028 0.00043 -0.00077
O3 0.00198 -0.00099 -0.00005
O4 -0.00026 0.00046 -0.00104
O5 0.00015 -0.00095 -0.00038
O6 0.00019 0.00124 -0.00142
O7 0.00076 0.00134 -0.00151
O8 0.00211 -0.01303 0.00051
O9 0.00088 -0.00063 -0.00200
O10 0.05553 0.04730 0.08144
O11 0.00061 0.00039 -0.00232
O12 -0.00360 -0.00136 0.00809
O13 -0.00188 0.00462 -0.00546
O14 0.00030 -0.00007 -0.00045
O15 -0.00063 -0.00573 0.01298
O16 0.00115 -0.00264 -0.00138
O17 0.00232 0.00269 0.00575
O18 -0.00026 -0.00042 -0.00200
O19 -0.00048 -0.00125 -0.00246
O20 0.00000 -0.00022 -0.00196
O21 -0.00030 0.00211 0.00038
O22 -0.00145 0.00057 -0.00029
O23 0.00047 -0.00067 0.00006
O24 0.00090 0.00060 -0.00111
K1 0.00015 0.00052 0.00108
K2 0.00003 -0.00037 0.00081
K3 -0.00184 -0.00184 -0.00435
K4 0.00201 -0.00169 -0.00490
K5 0.00054 -0.00087 0.00058
K6 -0.00051 -0.00050 0.00063
K7 -0.00016 0.00069 0.00065
K8 -0.00006 0.00000 0.00057
Ag1 0.00011 -0.00006 0.00031
Ag2 0.00028 0.00042 0.00014
Ag3 -0.00090 0.00121 -0.00207
Ag4 -0.00092 0.00071 0.00172
Au1 -0.00124 0.00095 0.00047
Au2 -0.00073 0.00028 0.00076
Au3 -0.04863 -0.05510 -0.04401
Au4 0.00009 0.00064 -0.00025
Pb1 0.00002 0.00133 0.00008
Pb2 0.00078 0.00004 0.00215
Pb3 -0.00037 -0.00113 0.00222
Pb4 0.00268 -0.00027 -0.00696
Pb5 -0.00094 -0.00213 0.00218
Pb6 -0.01708 0.02524 -0.02409
Pb7 -0.00003 -0.00038 0.00150
Pb8 0.01010 -0.00205 -0.01610
Pb9 0.00039 0.00057 0.00159
Pb10 -0.00259 0.00062 0.00110
Pb11 -0.00006 0.00133 0.00124
Pb12 0.00067 0.00057 0.00075

O11 moved by 0.01500 0.00000 0.00002
O1 0.00145 -0.00303 -0.00045
O2 -0.00068 -0.00115 -0.00679
O3 0.00181 -0.00076 0.00119
O4 -0.00290 0.01079 -0.00463
O5 0.00035 -0.00040 0.00136
O6 0.01952 -0.00630 0.01197
O7 0.01567 0.00068 0.00073
O8 -0.00157 0.00232 0.00024
O9 0.02054 -0.00375 0.00107
O10 -0.00158 -0.00087 -0.00093
O11 -0.12332 -0.00105 -0.00291
O12 0.00073 0.00041 -0.00177
O13 -0.00081 -0.00045 -0.00049
O14 -0.00019 0.00056 0.00077
O15 0.00150 0.00033 -0.00041
O16 0.00106 -0.00260 -0.00070
O17 -0.00072 -0.00052 0.00004
O18 -0.00021 0.00032 -0.00076
O19 -0.00064 -0.00105 -0.00078
O20 -0.00022 0.00008 -0.00014
O21 -0.00043 0.00236 0.00153
O22 -0.00186 0.00059 0.00099
O23 0.00061 -0.00003 0.00171
O24 0.00107 0.00121 0.00057
K1 0.00127 0.00040 -0.00061
K2 -0.00079 -0.00041 0.00026
K3 0.00520 0.00192 -0.00465
K4 0.00694 -0.00401 0.00676
K5 0.00016 -0.00032 0.00034
K6 -0.00022 -0.00008 0.00049
K7 -0.00022 0.00088 -0.00064
K8 0.00000 0.00014 -0.00073
Ag1 0.00002 0.00004 0.00010
Ag2 0.00007 0.00008 -0.00033
Ag3 0.00043 -0.00048 -0.00092
Ag4 -0.00029 0.00016 0.00086
Au1 -0.00119 0.00172 0.00021
Au2 0.00257 0.00066 -0.00045
Au3 -0.00011 0.00150 -0.00074
Au4 -0.00004 0.00066 0.00009
Pb1 0.01284 0.00550 0.00631
Pb2 0.00106 -0.00060 0.00007
Pb3 0.02802 0.00646 -0.00995
Pb4 -0.00125 -0.00025 0.00023
Pb5 0.01623 -0.01124 0.00329
Pb6 -0.00025 -0.00048 0.00191
Pb7 0.00000 -0.00121 0.00000
Pb8 0.00245 0.00064 0.00003
Pb9 -0.00017 -0.00027 -0.00084
Pb10 -0.00223 0.00005 -0.00040
Pb11 0.00020 0.00093 -0.00012
Pb12 0.00013 -0.00010 -0.00199

O11 moved by -0.01500 0.00000 -0.00002
O1 -0.00214 -0.00108 -0.00149
O2 -0.00069 0.00268 0.00888
O3 0.00176 -0.00096 0.00084
O4 0.00199 -0.01045 0.00389
O5 0.00018 -0.00053 0.00067
O6 -0.01849 0.00798 -0.01269
O7 -0.01504 -0.00253 -0.00285
O8 0.00282 0.00136 0.00040
O9 -0.01908 0.00331 0.00191
O10 0.00010 -0.00086 -0.00076
O11 0.12818 0.00132 0.00229
O12 -0.00305 -0.00015 -0.00196
O13 -0.00079 -0.00044 -0.00064
O14 -0.00015 0.00053 0.00038
O15 0.00145 0.00011 -0.00060
O16 0.00108 -0.00263 -0.00092
O17 -0.00085 -0.00074 -0.00043
O18 -0.00024 0.00021 -0.00110
O19 -0.00061 -0.00108 -0.00113
O20 -0.00015 -0.00004 -0.00056
O21 -0.00041 0.00232 0.00131
O22 -0.00140 0.00077 0.00074
O23 0.00060 -0.00013 0.00136
O24 0.00085 0.00088 0.00009
K1 -0.00106 0.00094 0.00074
K2 0.00093 -0.00007 -0.00064
K3 -0.00480 -0.00348 0.00403
K4 -0.00715 0.00299 -0.00729
K5 0.00016 -0.00035 0.00060
K6 -0.00022 -0.00008 0.00078
K7 -0.00021 0.00083 -0.00035
K8 -0.00001 0.00009 -0.00046
Ag1 0.00004 0.00004 0.00004
Ag2 -0.00015 -0.00018 0.00022
Ag3 0.00033 -0.00041 -0.00072
Ag4 -0.00044 0.00029 0.00103
Au1 0.00066 -0.00161 0.00007
Au2 -0.00199 0.00072 0.00082
Au3 -0.00012 0.00128 -0.00065
Au4 0.00000 0.00068 0.00004
Pb1 -0.01192 -0.00321 -0.00984
Pb2 0.00097 -0.00027 0.00144
Pb3 -0.03285 -0.00763 0.01115
Pb4 -0.00088 0.00039 -0.00008
Pb5 -0.01743 0.00871 -0.00043
Pb6 -0.00020 -0.00037 0.00330
Pb7 -0.00006 -0.00113 0.00031
Pb8 0.00248 0.00078 -0.00024
Pb9 -0.00006 -0.00016 -0.00029
Pb10 -0.00233 0.00031 -0.00006
Pb11 0.00015 0.00102 0.00019
Pb12 0.00021 0.00000 -0.00135

O11 moved by 0.00120 0.01495 0.00000
O1 0.00104 -0.00110 0.00025
O2 -0.00322 -0.00400 -0.00134
O3 0.00170 -0.00050 0.00072
O4 0.00800 0.01131 -0.00787
O5 0.00040 0.00057 0.00087
O6 -0.00526 -0.00936 -0.01010
O7 0.00320 -0.00384 0.00137
O8 0.00015 0.00452 0.00147
O9 -0.00092 0.00343 0.00143
O10 -0.00094 -0.00076 -0.00177
O11 -0.01179 -0.10343 0.00994
O12 -0.00081 0.00245 -0.00294
O13 -0.00079 -0.00032 0.00002
O14 -0.00026 0.00062 0.00139
O15 0.00119 0.00033 0.00030
O16 0.00103 -0.00254 -0.00032
O17 -0.00072 0.00032 0.00102
O18 -0.00019 0.00049 -0.00017
O19 -0.00072 -0.00099 -0.00014
O20 -0.00025 0.00023 0.00039
O21 -0.00046 0.00242 0.00191
O22 -0.00201 0.00074 0.00163
O23 0.00064 0.00014 0.00230
O24 0.00111 0.00192 0.00149
K1 0.00042 0.00043 0.00221
K2 -0.00027 -0.00060 0.00171
K3 0.00273 0.00127 -0.00253
K4 -0.00305 0.00205 -0.00314
K5 0.00014 -0.00025 -0.00017
K6 -0.00020 -0.00002 -0.00001
K7 -0.00023 0.00095 -0.00114
K8 0.00001 0.00020 -0.00123
Ag1 0.00010 0.00031 0.00000
Ag2 -0.00368 -0.00459 -0.00181
Ag3 0.00065 -0.00064 -0.00124
Ag4 -0.00007 -0.00003 0.00056
Au1 0.00173 0.00079 0.00153
Au2 0.00315 0.00048 0.00017
Au3 0.00015 0.00186 -0.00062
Au4 -0.00011 0.00062 0.00019
Pb1 0.00270 0.02377 0.01461
Pb2 0.00107 -0.00174 -0.00078
Pb3 0.01727 0.02551 -0.00373
Pb4 -0.00109 -0.00149 -0.00202
Pb5 -0.01051 0.05250 0.00058
Pb6 -0.00110 -0.00204 0.00153
Pb7 0.00010 -0.00136 -0.00054
Pb8 0.00262 0.00045 -0.00015
Pb9 -0.00036 -0.00044 -0.00179
Pb10 -0.00208 -0.00019 -0.00058
Pb11 0.00030 0.00078 -0.00067
Pb12 -0.00050 -0.00119 -0.00282

O11 moved by -0.00120 -0.01495 0.00000
O1 -0.00169 -0.00301 -0.00218
O2 0.00184 0.00546 0.00314
O3 0.00187 -0.00121 0.00131
O4 -0.00915 -0.01106 0.00721
O5 0.00013 -0.00149 0.00116
O6 0.00593 0.01125 0.00897
O7 -0.00239 0.00233 -0.00328
O8 0.00107 -0.00082 -0.00084
O9 0.00263 -0.00440 0.00147
O10 -0.00055 -0.00096 0.00008
O11 0.01054 0.10638 -0.00931
O12 -0.00150 -0.00220 -0.00077
O13 -0.00081 -0.00057 -0.00114
O14 -0.00007 0.00047 -0.00024
O15 0.00177 0.00011 -0.00131
O16 0.00111 -0.00269 -0.00130
O17 -0.00084 -0.00159 -0.00141
O18 -0.00027 0.00005 -0.00169
O19 -0.00053 -0.00114 -0.00175
O20 -0.00012 -0.00019 -0.00108
O21 -0.00038 0.00226 0.00093
O22 -0.00125 0.00062 0.00010
O23 0.00057 -0.00029 0.00077
O24 0.00081 0.00018 -0.00081
K1 -0.00020 0.00091 -0.00209
K2 0.00039 0.00011 -0.00209
K3 -0.00243 -0.00292 0.00210
K4 0.00298 -0.00327 0.00291
K5 0.00018 -0.00042 0.00110
K6 -0.00023 -0.00015 0.00128
K7 -0.00020 0.00076 0.00015
K8 -0.00002 0.00003 0.00004
Ag1 -0.00004 -0.00023 0.00014
Ag2 0.00363 0.00452 0.00170
Ag3 0.00012 -0.00025 -0.00041
Ag4 -0.00066 0.00047 0.00133
Au1 -0.00229 -0.00062 -0.00122
Au2 -0.00254 0.00081 0.00010
Au3 -0.00038 0.00091 -0.00077
Au4 0.00007 0.00072 -0.00006
Pb1 -0.00149 -0.02125 -0.01764
Pb2 0.00095 0.00086 0.00227
Pb3 -0.01795 -0.02538 0.00289
Pb4 -0.00103 0.00163 0.00218
Pb5 0.01107 -0.05877 0.00265
Pb6 0.00066 0.00120 0.00367
Pb7 -0.00015 -0.00098 0.00085
Pb8 0.00231 0.00097 -0.00007
Pb9 0.00012 0.00002 0.00065
Pb10 -0.00248 0.00055 0.00012
Pb11 0.00005 0.00117 0.00073
Pb12 0.00084 0.00109 -0.00053

O11 moved by 0.00166 0.00110 0.01487
O1 -0.00034 -0.00019 0.00153
O2 -0.00647 0.00408 0.00604
O3 0.00146 -0.00038 0.00216
O4 -0.00063 -0.00651 -0.00677
O5 0.00056 0.00080 0.00266
O6 0.01432 -0.01117 -0.00103
O7 0.00577 0.00345 -0.00683
O8 0.00069 -0.00066 0.00103
O9 0.00427 -0.00097 -0.00986
O10 -0.00062 -0.00087 0.00238
O11 -0.01658 -0.00003 -0.11571
O12 -0.00091 -0.00096 0.00321
O13 -0.00118 -0.00018 0.00229
O14 -0.00041 0.00084 0.00305
O15 0.00137 0.00029 0.00059
O16 0.00093 -0.00238 0.00063
O17 -0.00052 -0.00070 0.00152
O18 -0.00011 0.00100 0.00135
O19 -0.00092 -0.00079 0.00154
O20 -0.00047 0.00046 0.00214
O21 -0.00056 0.00258 0.00291
O22 -0.00210 0.00082 0.00275
O23 0.00074 0.00066 0.00387
O24 0.00115 0.00218 0.00290
K1 0.00010 0.00078 0.00008
K2 0.00018 -0.00018 0.00049
K3 -0.00380 -0.00231 0.00633
K4 0.00715 -0.00436 0.01040
K5 0.00007 -0.00005 -0.00128
K6 -0.00012 0.00010 -0.00115
K7 -0.00029 0.00114 -0.00236
K8 0.00006 0.00034 -0.00247
Ag1 -0.00003 0.00032 -0.00023
Ag2 0.00015 -0.00011 0.00229
Ag3 0.00128 -0.00124 -0.00214
Ag4 0.00053 -0.00058 -0.00027
Au1 0.00331 -0.00244 0.00209
Au2 0.00080 0.00236 0.00046
Au3 -0.00074 0.00065 -0.00067
Au4 -0.00028 0.00055 0.00045
Pb1 0.01042 0.02490 0.04934
Pb2 0.00148 -0.00180 -0.00188
Pb3 -0.01997 -0.00144 0.03650
Pb4 -0.00103 0.00068 -0.00121
Pb5 0.00111 -0.00446 0.02154
Pb6 0.00015 0.00050 -0.00146
Pb7 0.00035 -0.00185 -0.00200
Pb8 0.00275 0.00001 -0.00306
Pb9 -0.00091 -0.00100 -0.00428
Pb10 -0.00175 -0.00064 -0.00215
Pb11 0.00056 0.00034 -0.00210
Pb12 -0.00098 -0.00160 -0.00563

O11 moved by -0.00166 -0.00110 -0.01487
O1 -0.00033 -0.00388 -0.00345
O2 0.00487 -0.00249 -0.00389
O3 0.00211 -0.00132 -0.00014
O4 -0.00038 0.00698 0.00586
O5 -0.00002 -0.00172 -0.00064
O6 -0.01330 0.01291 0.00006
O7 -0.00500 -0.00507 0.00499
O8 0.00054 0.00438 -0.00036
O9 -0.00256 0.00014 0.01269
O10 -0.00087 -0.00085 -0.00410
O11 0.01631 -0.00380 0.11583
O12 -0.00141 0.00123 -0.00696
O13 -0.00041 -0.00071 -0.00342
O14 0.00007 0.00025 -0.00190
O15 0.00159 0.00015 -0.00158
O16 0.00120 -0.00284 -0.00225
O17 -0.00104 -0.00055 -0.00190
O18 -0.00035 -0.00046 -0.00321
O19 -0.00033 -0.00134 -0.00344
O20 0.00009 -0.00041 -0.00284
O21 -0.00028 0.00210 -0.00007
O22 -0.00117 0.00054 -0.00101
O23 0.00047 -0.00082 -0.00080
O24 0.00078 -0.00008 -0.00223
K1 0.00012 0.00055 0.00007
K2 -0.00005 -0.00031 -0.00084
K3 0.00433 0.00079 -0.00696
K4 -0.00772 0.00357 -0.01116
K5 0.00026 -0.00062 0.00221
K6 -0.00031 -0.00027 0.00242
K7 -0.00014 0.00057 0.00137
K8 -0.00008 -0.00010 0.00128
Ag1 0.00009 -0.00024 0.00037
Ag2 -0.00023 0.00006 -0.00239
Ag3 -0.00051 0.00034 0.00049
Ag4 -0.00126 0.00103 0.00217
Au1 -0.00384 0.00254 -0.00175
Au2 -0.00014 -0.00105 -0.00012
Au3 0.00052 0.00214 -0.00072
Au4 0.00024 0.00079 -0.00033
Pb1 -0.00816 -0.02099 -0.05072
Pb2 0.00054 0.00092 0.00337
Pb3 0.01938 0.00142 -0.03762
Pb4 -0.00109 -0.00055 0.00136
Pb5 -0.00263 0.00289 -0.01883
Pb6 -0.00062 -0.00138 0.00665
Pb7 -0.00040 -0.00049 0.00231
Pb8 0.00218 0.00141 0.00285
Pb9 0.00067 0.00057 0.00315
Pb10 -0.00281 0.00100 0.00169
Pb11 -0.00021 0.00161 0.00217
Pb12 0.00131 0.00148 0.00228

O12 moved by 0.01500 0.00000 0.00002
O1 -0.00037 -0.00200 -0.00077
O2 -0.00076 0.00080 0.00106
O3 0.00175 -0.00084 0.00116
O4 -0.00047 0.00044 -0.00025
O5 0.00029 -0.00040 0.00120
O6 0.00046 0.00105 -0.00025
O7 -0.00184 -0.00034 -0.00115
O8 0.01719 0.00286 0.00169
O9 -0.00006 -0.00047 0.00139
O10 0.01675 -0.00347 -0.00017
O11 0.00233 -0.00032 0.00104
O12 -0.12845 0.00058 -0.00371
O13 -0.00241 -0.00309 -0.01143
O14 0.00094 0.00073 0.00201
O15 -0.00076 0.00759 -0.00400
O16 0.00106 -0.00236 -0.00064
O17 0.01842 -0.00783 0.01249
O18 -0.00007 0.00038 -0.00065
O19 -0.00068 -0.00098 -0.00070
O20 -0.00020 0.00004 -0.00015
O21 -0.00054 0.00219 0.00163
O22 -0.00165 0.00070 0.00103
O23 0.00056 -0.00002 0.00183
O24 0.00097 0.00110 0.00053
K1 0.00011 0.00069 -0.00009
K2 0.00007 -0.00023 -0.00034
K3 0.00452 0.00224 -0.00360
K4 0.00697 -0.00432 0.00679
K5 0.00137 -0.00074 -0.00003
K6 -0.00114 -0.00034 0.00125
K7 -0.00022 0.00089 -0.00067
K8 0.00000 0.00015 -0.00076
Ag1 0.00002 0.00005 0.00004
Ag2 0.00002 0.00005 -0.00024
Ag3 -0.00104 0.00055 -0.00040
Ag4 -0.00028 0.00014 0.00084
Au1 -0.00015 -0.00003 0.00012
Au2 0.00267 0.00086 -0.00023
Au3 0.00138 0.00105 -0.00215
Au4 -0.00002 0.00070 -0.00001
Pb1 0.00026 0.00086 -0.00197
Pb2 0.00105 -0.00050 0.00056
Pb3 -0.00011 -0.00008 -0.00125
Pb4 0.01293 -0.00899 0.00168
Pb5 -0.00101 -0.00134 0.00156
Pb6 0.03269 0.00653 -0.00911
Pb7 0.00026 -0.00111 -0.00064
Pb8 0.01951 0.00616 0.00930
Pb9 -0.00041 -0.00040 -0.00124
Pb10 -0.00224 0.00012 -0.00041
Pb11 0.00024 0.00081 -0.00019
Pb12 0.00011 -0.00013 -0.00200

O12 moved by -0.01500 0.00000 -0.00002
O1 -0.00031 -0.00209 -0.00116
O2 -0.00068 0.00071 0.00084
O3 0.00181 -0.00087 0.00088
O4 -0.00055 0.00004 -0.00059
O5 0.00025 -0.00052 0.00083
O6 0.00028 0.00079 -0.00077
O7 0.00262 -0.00124 -0.00075
O8 -0.01579 0.00109 -0.00081
O9 0.00172 -0.00035 0.00150
O10 -0.01804 0.00138 -0.00162
O11 -0.00146 -0.00071 0.00097
O12 0.12210 -0.00175 0.00256
O13 0.00071 0.00218 0.01012
O14 -0.00126 0.00037 -0.00084
O15 0.00361 -0.00702 0.00288
O16 0.00107 -0.00286 -0.00098
O17 -0.02030 0.00670 -0.01320
O18 -0.00038 0.00017 -0.00121
O19 -0.00057 -0.00114 -0.00118
O20 -0.00018 0.00000 -0.00053
O21 -0.00030 0.00249 0.00122
O22 -0.00161 0.00067 0.00072
O23 0.00064 -0.00013 0.00126
O24 0.00096 0.00100 0.00015
K1 0.00011 0.00065 0.00021
K2 0.00006 -0.00025 -0.00004
K3 -0.00448 -0.00408 0.00357
K4 -0.00685 0.00294 -0.00662
K5 -0.00104 0.00007 0.00096
K6 0.00069 0.00017 0.00002
K7 -0.00020 0.00082 -0.00033
K8 -0.00001 0.00008 -0.00044
Ag1 0.00004 0.00003 0.00010
Ag2 -0.00006 -0.00011 0.00016
Ag3 0.00181 -0.00144 -0.00123
Ag4 -0.00044 0.00030 0.00105
Au1 -0.00036 0.00015 0.00021
Au2 -0.00198 0.00041 0.00052
Au3 -0.00153 0.00176 0.00080
Au4 -0.00002 0.00064 0.00014
Pb1 0.00027 0.00101 -0.00216
Pb2 0.00099 -0.00038 0.00093
Pb3 -0.00006 0.00013 0.00018
Pb4 -0.01539 0.00983 -0.00150
Pb5 -0.00046 -0.00055 0.00131
Pb6 -0.02848 -0.00612 0.01208
Pb7 -0.00031 -0.00123 0.00094
Pb8 -0.01483 -0.00509 -0.01005
Pb9 0.00016 -0.00004 0.00009
Pb10 -0.00231 0.00024 -0.00006
Pb11 0.00011 0.00113 0.00024
Pb12 0.00022 0.00001 -0.00137

O12 moved by 0.00120 0.01495 0.00000
O1 -0.00052 -0.00186 -0.00016
O2 -0.00082 0.00106 0.00156
O3 0.00167 -0.00079 0.00163
O4 -0.00083 0.00054 0.00056
O5 0.00033 -0.00022 0.00181
O6 0.00045 0.00199 0.00071
O7 0.00008 0.00187 0.00032
O8 0.00259 -0.00154 0.00228
O9 0.00065 -0.00028 0.00063
O10 -0.00195 0.00443 0.00059
O11 0.00086 0.00181 -0.00030
O12 -0.00889 -0.10588 0.00325
O13 -0.00433 -0.00573 -0.00379
O14 0.00110 0.00219 0.00282
O15 0.00946 0.01046 -0.00585
O16 0.00099 -0.00218 -0.00104
O17 -0.00672 -0.00929 -0.01013
O18 -0.00010 0.00127 -0.00105
O19 -0.00072 -0.00088 -0.00017
O20 -0.00028 0.00013 0.00053
O21 -0.00072 0.00230 0.00212
O22 -0.00172 0.00074 0.00151
O23 0.00063 0.00066 0.00277
O24 0.00099 0.00126 0.00114
K1 0.00010 0.00075 -0.00060
K2 0.00008 -0.00016 -0.00083
K3 0.00283 0.00117 -0.00266
K4 -0.00303 0.00224 -0.00331
K5 0.00052 -0.00076 0.00255
K6 -0.00058 -0.00050 0.00235
K7 -0.00023 0.00097 -0.00119
K8 0.00001 0.00022 -0.00128
Ag1 -0.00002 0.00009 -0.00007
Ag2 0.00014 0.00046 -0.00029
Ag3 0.00074 -0.00036 -0.00033
Ag4 -0.00005 -0.00005 0.00053
Au1 0.00024 -0.00034 -0.00001
Au2 0.00308 0.00037 0.00034
Au3 -0.00876 -0.00004 -0.00465
Au4 0.00004 0.00091 0.00013
Pb1 0.00042 0.00061 -0.00214
Pb2 0.00114 -0.00067 -0.00002
Pb3 -0.00101 -0.00181 -0.00167
Pb4 -0.01093 0.05551 0.00173
Pb5 -0.00069 -0.00271 -0.00066
Pb6 0.01787 0.02214 -0.00002
Pb7 0.00036 -0.00217 -0.00129
Pb8 0.00839 0.02312 0.01810
Pb9 -0.00107 -0.00126 -0.00201
Pb10 -0.00211 -0.00006 -0.00098
Pb11 0.00040 0.00061 -0.00044
Pb12 -0.00009 -0.00036 -0.00302

O12 moved by -0.00120 -0.01495 0.00000
O1 -0.00016 -0.00224 -0.00177
O2 -0.00062 0.00046 0.00033
O3 0.00189 -0.00092 0.00040
O4 -0.00019 -0.00007 -0.00141
O5 0.00020 -0.00070 0.00022
O6 0.00028 -0.00015 -0.00174
O7 0.00074 -0.00347 -0.00222
O8 -0.00138 0.00514 -0.00163
O9 0.00101 -0.00054 0.00225
O10 0.00042 -0.00604 -0.00231
O11 0.00000 -0.00283 0.00230
O12 0.00867 0.10256 -0.00579
O13 0.00268 0.00489 0.00282
O14 -0.00145 -0.00111 -0.00169
O15 -0.00638 -0.00978 0.00469
O16 0.00114 -0.00304 -0.00058
O17 0.00522 0.00795 0.00984
O18 -0.00035 -0.00073 -0.00080
O19 -0.00054 -0.00125 -0.00172
O20 -0.00010 -0.00008 -0.00122
O21 -0.00012 0.00239 0.00073
O22 -0.00154 0.00062 0.00022
O23 0.00057 -0.00082 0.00031
O24 0.00093 0.00083 -0.00046
K1 0.00012 0.00059 0.00072
K2 0.00005 -0.00032 0.00045
K3 -0.00274 -0.00293 0.00250
K4 0.00304 -0.00342 0.00323
K5 -0.00020 0.00010 -0.00161
K6 0.00016 0.00034 -0.00108
K7 -0.00019 0.00074 0.00019
K8 -0.00002 0.00001 0.00008
Ag1 0.00008 0.00000 0.00020
Ag2 -0.00018 -0.00052 0.00021
Ag3 0.00007 -0.00057 -0.00130
Ag4 -0.00067 0.00049 0.00136
Au1 -0.00076 0.00046 0.00034
Au2 -0.00242 0.00100 0.00004
Au3 0.00857 0.00280 0.00326
Au4 -0.00008 0.00043 0.00001
Pb1 0.00011 0.00126 -0.00198
Pb2 0.00089 -0.00020 0.00151
Pb3 0.00084 0.00185 0.00061
Pb4 0.00678 -0.05130 -0.00175
Pb5 -0.00078 0.00081 0.00351
Pb6 -0.01781 -0.02304 0.00503
Pb7 -0.00041 -0.00017 0.00161
Pb8 -0.00412 -0.02231 -0.01950
Pb9 0.00083 0.00083 0.00087
Pb10 -0.00244 0.00042 0.00051
Pb11 -0.00006 0.00134 0.00049
Pb12 0.00042 0.00025 -0.00034

O12 moved by 0.00166 0.00110 0.01487
O1 -0.00090 -0.00132 0.00145
O2 -0.00134 0.00137 0.00364
O3 0.00146 -0.00064 0.00277
O4 -0.00097 0.00002 0.00090
O5 0.00046 0.00033 0.00329
O6 0.00073 0.00090 0.00126
O7 0.00040 -0.00309 -0.00007
O8 0.00547 0.00623 -0.00529
O9 0.00075 -0.00060 0.00511
O10 0.00051 -0.00206 -0.01046
O11 0.00076 -0.00141 0.00608
O12 -0.01729 -0.00117 -0.12352
O13 -0.00812 0.00261 0.00747
O14 0.00080 0.00194 0.00334
O15 0.00143 -0.00480 -0.00649
O16 0.00089 -0.00222 0.00007
O17 0.01311 -0.01258 -0.00171
O18 -0.00003 0.00154 0.00067
O19 -0.00091 -0.00072 0.00151
O20 -0.00048 0.00040 0.00227
O21 -0.00075 0.00256 0.00300
O22 -0.00192 0.00086 0.00276
O23 0.00081 0.00111 0.00420
O24 0.00107 0.00176 0.00270
K1 0.00005 0.00092 -0.00163
K2 0.00013 -0.00003 -0.00185
K3 -0.00335 -0.00246 0.00577
K4 0.00728 -0.00488 0.01070
K5 0.00013 -0.00012 0.00060
K6 -0.00008 0.00020 0.00143
K7 -0.00029 0.00115 -0.00241
K8 0.00006 0.00034 -0.00252
Ag1 -0.00011 0.00020 -0.00033
Ag2 -0.00039 -0.00042 -0.00061
Ag3 0.00216 -0.00249 -0.00033
Ag4 0.00055 -0.00060 -0.00030
Au1 0.00133 -0.00136 -0.00034
Au2 0.00110 0.00233 0.00056
Au3 -0.00036 0.00323 -0.00083
Au4 -0.00019 0.00072 0.00053
Pb1 0.00056 0.00019 -0.00509
Pb2 0.00139 -0.00121 -0.00154
Pb3 0.00019 0.00088 -0.00485
Pb4 0.00216 -0.00323 0.02006
Pb5 -0.00070 -0.00039 -0.00014
Pb6 -0.01947 -0.00204 0.04040
Pb7 0.00046 -0.00257 -0.00233
Pb8 0.01456 0.02350 0.05440
Pb9 -0.00136 -0.00155 -0.00432
Pb10 -0.00177 -0.00054 -0.00242
Pb11 0.00064 0.00024 -0.00193
Pb12 -0.00064 -0.00106 -0.00564

O12 moved by -0.00166 -0.00110 -0.01487
O1 0.00022 -0.00278 -0.00338
O2 -0.00009 0.00014 -0.00174
O3 0.00211 -0.00107 -0.00074
O4 -0.00005 0.00045 -0.00176
O5 0.00007 -0.00125 -0.00127
O6 0.00001 0.00093 -0.00230
O7 0.00041 0.00147 -0.00186
O8 -0.00420 -0.00250 0.00587
O9 0.00091 -0.00024 -0.00221
O10 -0.00206 0.00033 0.00880
O11 0.00012 0.00038 -0.00405
O12 0.01618 0.00456 0.12255
O13 0.00673 -0.00357 -0.00893
O14 -0.00115 -0.00088 -0.00220
O15 0.00151 0.00526 0.00554
O16 0.00125 -0.00301 -0.00168
O17 -0.01494 0.01140 0.00128
O18 -0.00042 -0.00101 -0.00252
O19 -0.00034 -0.00141 -0.00341
O20 0.00011 -0.00036 -0.00296
O21 -0.00009 0.00212 -0.00016
O22 -0.00134 0.00050 -0.00102
O23 0.00040 -0.00128 -0.00113
O24 0.00086 0.00034 -0.00202
K1 0.00017 0.00042 0.00176
K2 0.00000 -0.00046 0.00148
K3 0.00330 0.00060 -0.00582
K4 -0.00681 0.00328 -0.01030
K5 0.00019 -0.00053 0.00031
K6 -0.00034 -0.00037 -0.00020
K7 -0.00014 0.00056 0.00142
K8 -0.00008 -0.00011 0.00133
Ag1 0.00017 -0.00012 0.00047
Ag2 0.00035 0.00034 0.00052
Ag3 -0.00138 0.00162 -0.00132
Ag4 -0.00128 0.00104 0.00219
Au1 -0.00185 0.00149 0.00067
Au2 -0.00048 -0.00098 -0.00023
Au3 0.00019 -0.00048 -0.00051
Au4 0.00015 0.00061 -0.00041
Pb1 -0.00003 0.00169 0.00096
Pb2 0.00064 0.00034 0.00304
Pb3 -0.00035 -0.00080 0.00380
Pb4 -0.00424 0.00305 -0.01979
Pb5 -0.00078 -0.00149 0.00302
Pb6 0.01942 0.00125 -0.03515
Pb7 -0.00052 0.00024 0.00265
Pb8 -0.01149 -0.02439 -0.05801
Pb9 0.00113 0.00113 0.00319
Pb10 -0.00278 0.00090 0.00196
Pb11 -0.00030 0.00171 0.00199
Pb12 0.00098 0.00095 0.00229

O13 moved by 0.01500 0.00000 0.00002
O1 -0.00028 -0.00213 -0.00123
O2 -0.00065 0.00068 0.00066
O3 0.00180 -0.00089 0.00081
O4 -0.00044 0.00028 -0.00058
O5 0.00026 -0.00054 0.00076
O6 0.00032 0.00086 -0.00076
O7 0.00056 -0.00075 -0.00118
O8 0.00047 0.00060 -0.00160
O9 0.00085 -0.00045 0.00110
O10 0.02037 -0.00689 -0.00172
O11 0.00043 -0.00050 0.00062
O12 -0.00265 -0.00325 -0.00887
O13 -0.11447 0.03281 0.00977
O14 -0.00489 0.00064 0.00013
O15 -0.00521 0.00136 -0.00062
O16 0.00196 -0.00272 -0.00090
O17 0.01787 0.00029 0.00335
O18 -0.00207 0.00043 -0.00098
O19 -0.00064 -0.00088 -0.00094
O20 -0.00009 -0.00005 -0.00070
O21 -0.00138 0.00179 0.00111
O22 -0.00159 0.00066 0.00068
O23 0.00169 0.00109 0.00229
O24 0.00095 0.00096 0.00010
K1 0.00011 0.00064 0.00025
K2 0.00006 -0.00027 0.00000
K3 -0.00018 -0.00104 0.00059
K4 0.00031 -0.00094 0.00004
K5 0.00290 -0.00291 0.00041
K6 0.00310 0.00225 -0.00005
K7 -0.00015 0.00088 -0.00040
K8 -0.00007 0.00022 -0.00038
Ag1 0.00004 0.00002 0.00012
Ag2 0.00001 -0.00001 0.00002
Ag3 0.06226 -0.04965 -0.03780
Ag4 -0.00042 0.00024 0.00110
Au1 -0.00043 0.00021 0.00022
Au2 -0.00033 0.00106 0.00064
Au3 -0.00072 0.00090 -0.00028
Au4 0.00043 0.00086 -0.00114
Pb1 0.00022 0.00102 -0.00176
Pb2 0.00097 -0.00035 0.00099
Pb3 -0.00004 0.00001 -0.00005
Pb4 -0.00199 0.00088 -0.00149
Pb5 -0.00079 -0.00091 0.00165
Pb6 0.02623 0.01103 0.03188
Pb7 -0.00041 -0.00259 -0.00057
Pb8 -0.00266 0.01418 0.00509
Pb9 0.00018 -0.00024 0.00103
Pb10 -0.00235 0.00025 0.00000
Pb11 0.00025 0.00078 -0.00015
Pb12 0.00028 0.00008 -0.00124

O13 moved by -0.01500 0.00000 -0.00002
O1 -0.00040 -0.00197 -0.00071
O2 -0.00078 0.00083 0.00123
O3 0.00176 -0.00082 0.00122
O4 -0.00059 0.00020 -0.00027
O5 0.00027 -0.00038 0.00127
O6 0.00041 0.00097 -0.00027
O7 0.00024 -0.00085 -0.00072
O8 0.00073 0.00311 0.00223
O9 0.00080 -0.00037 0.00178
O10 -0.02206 0.00509 0.00011
O11 0.00044 -0.00052 0.00139
O12 0.00049 0.00355 0.00522
O13 0.11234 -0.03105 -0.01119
O14 0.00447 0.00027 0.00082
O15 0.00818 -0.00112 -0.00049
O16 0.00017 -0.00253 -0.00073
O17 -0.01939 -0.00140 -0.00355
O18 0.00162 0.00010 -0.00087
O19 -0.00061 -0.00125 -0.00096
O20 -0.00029 0.00010 0.00002
O21 0.00054 0.00291 0.00174
O22 -0.00167 0.00070 0.00105
O23 -0.00049 -0.00127 0.00075
O24 0.00098 0.00114 0.00057
K1 0.00010 0.00070 -0.00013
K2 0.00007 -0.00022 -0.00038
K3 0.00039 -0.00066 -0.00090
K4 -0.00035 -0.00025 -0.00020
K5 -0.00271 0.00245 0.00043
K6 -0.00341 -0.00223 0.00123
K7 -0.00028 0.00083 -0.00060
K8 0.00006 0.00001 -0.00081
Ag1 0.00002 0.00007 0.00002
Ag2 -0.00005 -0.00006 -0.00010
Ag3 -0.05980 0.04634 0.03455
Ag4 -0.00031 0.00020 0.00080
Au1 -0.00009 -0.00009 0.00011
Au2 0.00098 0.00027 -0.00030
Au3 0.00056 0.00191 -0.00112
Au4 -0.00047 0.00049 0.00130
Pb1 0.00031 0.00085 -0.00236
Pb2 0.00106 -0.00052 0.00051
Pb3 -0.00013 0.00004 -0.00100
Pb4 -0.00020 -0.00075 0.00160
Pb5 -0.00068 -0.00098 0.00122
Pb6 -0.02637 -0.01144 -0.02516
Pb7 0.00033 0.00027 0.00088
Pb8 0.00624 -0.01359 -0.00470
Pb9 -0.00038 -0.00020 -0.00216
Pb10 -0.00221 0.00011 -0.00046
Pb11 0.00009 0.00118 0.00021
Pb12 0.00006 -0.00019 -0.00212

O13 moved by 0.00120 0.01495 0.00000
O1 -0.00040 -0.00198 -0.00071
O2 -0.00077 0.00084 0.00120
O3 0.00176 -0.00083 0.00120
O4 -0.00063 0.00021 -0.00023
O5 0.00028 -0.00040 0.00125
O6 0.00043 0.00108 -0.00024
O7 0.00049 -0.00062 -0.00066
O8 -0.00056 0.00084 0.00017
O9 0.00084 -0.00034 0.00157
O10 0.00976 -0.00150 -0.00694
O11 0.00043 -0.00039 0.00122
O12 -0.00389 -0.00527 0.00131
O13 0.02102 -0.11843 -0.05600
O14 -0.00021 -0.00149 -0.00073
O15 0.00359 0.02412 0.01388
O16 0.00078 -0.00298 -0.00319
O17 0.00230 -0.00496 0.00466
O18 -0.00003 0.00283 -0.00329
O19 -0.00045 -0.00098 -0.00111
O20 -0.00024 0.00003 -0.00006
O21 -0.00083 0.00264 0.00203
O22 -0.00166 0.00069 0.00109
O23 0.00086 0.00164 0.00286
O24 0.00098 0.00110 0.00061
K1 0.00010 0.00070 -0.00013
K2 0.00007 -0.00021 -0.00037
K3 0.00027 -0.00069 -0.00004
K4 -0.00019 -0.00037 -0.00025
K5 -0.00163 0.00295 0.00163
K6 0.00191 0.00300 0.00164
K7 -0.00019 0.00089 -0.00079
K8 -0.00003 0.00015 -0.00086
Ag1 0.00001 0.00005 0.00003
Ag2 -0.00002 0.00000 -0.00009
Ag3 -0.04446 0.06199 0.03841
Ag4 -0.00031 0.00022 0.00084
Au1 -0.00009 -0.00008 0.00011
Au2 0.00029 0.00063 -0.00005
Au3 -0.00786 0.00002 -0.00536
Au4 0.00061 0.00129 0.00054
Pb1 0.00030 0.00083 -0.00229
Pb2 0.00105 -0.00051 0.00050
Pb3 -0.00017 -0.00015 -0.00096
Pb4 0.00242 -0.00171 -0.00534
Pb5 -0.00071 -0.00113 0.00107
Pb6 0.00684 0.01774 0.01341
Pb7 0.00049 -0.00363 -0.00024
Pb8 0.01058 0.02407 -0.00005
Pb9 -0.00138 -0.00255 0.00017
Pb10 -0.00223 0.00014 -0.00044
Pb11 0.00036 0.00064 0.00112
Pb12 0.00009 -0.00013 -0.00210

O13 moved by -0.00120 -0.01495 0.00000
O1 -0.00028 -0.00212 -0.00123
O2 -0.00066 0.00067 0.00068
O3 0.00181 -0.00088 0.00083
O4 -0.00039 0.00027 -0.00063
O5 0.00025 -0.00052 0.00077
O6 0.00030 0.00076 -0.00080
O7 0.00031 -0.00097 -0.00125
O8 0.00177 0.00282 0.00044
O9 0.00082 -0.00049 0.00130
O10 -0.01121 -0.00018 0.00525
O11 0.00044 -0.00064 0.00077
O12 0.00162 0.00547 -0.00513
O13 -0.02477 0.11832 0.05645
O14 0.00007 0.00263 0.00178
O15 -0.00064 -0.02315 -0.01457
O16 0.00136 -0.00225 0.00156
O17 -0.00379 0.00373 -0.00502
O18 -0.00043 -0.00229 0.00141
O19 -0.00080 -0.00115 -0.00079
O20 -0.00013 0.00001 -0.00064
O21 0.00000 0.00204 0.00081
O22 -0.00160 0.00067 0.00064
O23 0.00034 -0.00181 0.00020
O24 0.00095 0.00099 0.00006
K1 0.00011 0.00064 0.00026
K2 0.00006 -0.00027 0.00000
K3 -0.00006 -0.00101 -0.00025
K4 0.00015 -0.00083 0.00010
K5 0.00170 -0.00331 -0.00087
K6 -0.00201 -0.00275 -0.00058
K7 -0.00024 0.00082 -0.00020
K8 0.00001 0.00008 -0.00033
Ag1 0.00005 0.00003 0.00011
Ag2 -0.00002 -0.00006 0.00000
Ag3 0.04749 -0.06459 -0.04200
Ag4 -0.00042 0.00022 0.00106
Au1 -0.00043 0.00021 0.00022
Au2 0.00034 0.00070 0.00039
Au3 0.00758 0.00268 0.00399
Au4 -0.00065 0.00005 -0.00040
Pb1 0.00023 0.00104 -0.00182
Pb2 0.00097 -0.00036 0.00100
Pb3 0.00000 0.00020 -0.00008
Pb4 -0.00456 0.00191 0.00548
Pb5 -0.00076 -0.00076 0.00181
Pb6 -0.00707 -0.01873 -0.00782
Pb7 -0.00056 0.00128 0.00053
Pb8 -0.00630 -0.02281 0.00010
Pb9 0.00115 0.00211 -0.00129
Pb10 -0.00233 0.00022 -0.00001
Pb11 -0.00002 0.00131 -0.00105
Pb12 0.00024 0.00003 -0.00124

O13 moved by 0.00166 0.00110 0.01487
O1 -0.00093 -0.00131 0.00160
O2 -0.00131 0.00149 0.00358
O3 0.00145 -0.00062 0.00293
O4 -0.00093 0.00036 0.00148
O5 0.00046 0.00035 0.00348
O6 0.00059 0.00163 0.00183
O7 0.00018 -0.00053 0.00155
O8 -0.00128 0.00184 0.00068
O9 0.00059 -0.00019 0.00369
O10 0.00887 -0.00633 0.00312
O11 0.00050 0.00007 0.00378
O12 -0.01243 -0.00305 0.00745
O13 -0.00282 -0.06333 -0.16192
O14 -0.00091 -0.00089 -0.00898
O15 0.00045 0.01376 -0.00105
O16 0.00098 -0.00367 -0.00085
O17 0.00267 0.00078 -0.00669
O18 -0.00087 0.00172 -0.00033
O19 -0.00071 -0.00080 0.00156
O20 -0.00057 0.00046 0.00252
O21 -0.00085 0.00339 0.00249
O22 -0.00194 0.00087 0.00287
O23 0.00206 0.00221 0.00422
O24 0.00109 0.00180 0.00283
K1 0.00004 0.00093 -0.00182
K2 0.00013 -0.00001 -0.00204
K3 -0.00003 -0.00046 -0.00264
K4 -0.00006 -0.00008 -0.00264
K5 0.00139 -0.00150 0.00793
K6 -0.00057 -0.00039 0.00758
K7 -0.00026 0.00114 -0.00250
K8 0.00005 0.00027 -0.00266
Ag1 -0.00012 0.00022 -0.00036
Ag2 -0.00018 0.00010 -0.00057
Ag3 -0.03029 0.03698 0.04102
Ag4 0.00059 -0.00062 -0.00035
Au1 0.00140 -0.00141 -0.00038
Au2 0.00103 0.00005 -0.00063
Au3 -0.00114 0.00196 -0.00206
Au4 -0.00051 0.00035 0.00214
Pb1 0.00064 0.00014 -0.00459
Pb2 0.00141 -0.00124 -0.00168
Pb3 -0.00075 -0.00087 -0.00486
Pb4 0.00239 -0.00355 -0.00138
Pb5 -0.00038 -0.00153 -0.00096
Pb6 0.03831 0.02293 0.09396
Pb7 -0.00049 -0.00520 -0.00029
Pb8 -0.00486 0.00393 0.01991
Pb9 -0.00023 -0.00112 -0.00166
Pb10 -0.00173 -0.00058 -0.00256
Pb11 0.00055 0.00069 -0.00183
Pb12 -0.00071 -0.00113 -0.00593

O13 moved by -0.00166 -0.00110 -0.01487
O1 0.00025 -0.00279 -0.00354
O2 -0.00012 0.00003 -0.00168
O3 0.00211 -0.00109 -0.00089
O4 -0.00010 0.00011 -0.00233
O5 0.00007 -0.00127 -0.00145
O6 0.00014 0.00021 -0.00286
O7 0.00063 -0.00108 -0.00345
O8 0.00240 0.00176 -0.00030
O9 0.00107 -0.00064 -0.00080
O10 -0.00996 0.00431 -0.00478
O11 0.00037 -0.00110 -0.00178
O12 0.00969 0.00331 -0.01069
O13 -0.00358 0.06102 0.15379
O14 0.00074 0.00184 0.01022
O15 0.00241 -0.01292 -0.00002
O16 0.00115 -0.00154 -0.00076
O17 -0.00407 -0.00204 0.00618
O18 0.00044 -0.00119 -0.00151
O19 -0.00054 -0.00133 -0.00345
O20 0.00019 -0.00041 -0.00320
O21 0.00002 0.00130 0.00037
O22 -0.00132 0.00049 -0.00113
O23 -0.00089 -0.00241 -0.00118
O24 0.00084 0.00029 -0.00216
K1 0.00017 0.00041 0.00194
K2 0.00000 -0.00047 0.00166
K3 0.00024 -0.00123 0.00232
K4 0.00002 -0.00112 0.00247
K5 -0.00111 0.00089 -0.00699
K6 0.00015 0.00027 -0.00633
K7 -0.00017 0.00057 0.00150
K8 -0.00007 -0.00004 0.00147
Ag1 0.00018 -0.00013 0.00050
Ag2 0.00013 -0.00016 0.00049
Ag3 0.03214 -0.03898 -0.04300
Ag4 -0.00131 0.00106 0.00224
Au1 -0.00192 0.00153 0.00071
Au2 -0.00043 0.00131 0.00097
Au3 0.00091 0.00082 0.00058
Au4 0.00047 0.00099 -0.00202
Pb1 -0.00011 0.00174 0.00047
Pb2 0.00061 0.00036 0.00317
Pb3 0.00059 0.00093 0.00380
Pb4 -0.00446 0.00361 0.00154
Pb5 -0.00109 -0.00035 0.00383
Pb6 -0.03480 -0.02125 -0.08161
Pb7 0.00044 0.00292 0.00061
Pb8 0.00947 -0.00245 -0.01999
Pb9 -0.00001 0.00069 0.00049
Pb10 -0.00283 0.00094 0.00210
Pb11 -0.00021 0.00126 0.00189
Pb12 0.00104 0.00102 0.00257

O14 moved by 0.01500 0.00000 0.00002
O1 -0.00027 -0.00212 -0.00126
O2 -0.00066 0.00067 0.00067
O3 0.00185 -0.00085 0.00085
O4 -0.00050 0.00018 -0.00065
O5 0.00021 -0.00053 0.00077
O6 0.00036 0.00084 -0.00077
O7 0.00048 -0.00089 -0.00123
O8 0.00067 0.00194 0.00032
O9 0.00088 -0.00041 0.00125
O10 -0.00172 -0.00144 -0.00117
O11 0.00041 -0.00061 0.00077
O12 -0.00006 0.00134 -0.00107
O13 -0.00543 -0.00012 -0.00080
O14 -0.11370 0.03024 0.01199
O15 0.00240 0.00012 -0.00063
O16 -0.00551 -0.00085 -0.00082
O17 -0.00262 -0.00043 -0.00027
O18 0.01851 0.00100 0.00231
O19 -0.00083 -0.00256 -0.00299
O20 -0.00019 0.00019 -0.00042
O21 0.02100 -0.00378 0.00070
O22 -0.00160 0.00069 0.00052
O23 -0.00122 -0.00366 -0.00560
O24 0.00096 0.00107 -0.00005
K1 0.00011 0.00064 0.00026
K2 0.00006 -0.00026 0.00001
K3 0.00016 -0.00082 -0.00006
K4 -0.00008 -0.00050 0.00012
K5 0.00285 -0.00281 0.00035
K6 0.00300 0.00212 -0.00001
K7 -0.00051 0.00066 0.00027
K8 0.00033 -0.00025 -0.00047
Ag1 0.00006 0.00007 0.00012
Ag2 -0.00001 -0.00007 0.00003
Ag3 0.06045 -0.04723 -0.03594
Ag4 -0.00087 0.00071 0.00115
Au1 -0.00044 0.00022 0.00022
Au2 0.00025 0.00084 0.00016
Au3 0.00033 0.00155 -0.00191
Au4 -0.00074 0.00019 0.00057
Pb1 0.00022 0.00102 -0.00181
Pb2 0.00097 -0.00036 0.00106
Pb3 0.00001 0.00017 -0.00008
Pb4 -0.00101 -0.00014 -0.00007
Pb5 -0.00077 -0.00086 0.00167
Pb6 0.00003 -0.00043 0.00424
Pb7 -0.00306 0.01341 0.00433
Pb8 0.00210 -0.00076 -0.00086
Pb9 0.02586 0.01091 0.02703
Pb10 -0.00231 0.00025 -0.00003
Pb11 -0.00062 0.00178 -0.00155
Pb12 0.00019 -0.00007 -0.00123

O14 moved by -0.01500 0.00000 -0.00002
O1 -0.00041 -0.00198 -0.00068
O2 -0.00078 0.00084 0.00122
O3 0.00172 -0.00086 0.00118
O4 -0.00052 0.00029 -0.00020
O5 0.00032 -0.00039 0.00125
O6 0.00037 0.00100 -0.00027
O7 0.00033 -0.00071 -0.00068
O8 0.00056 0.00176 0.00032
O9 0.00078 -0.00041 0.00163
O10 0.00023 -0.00030 -0.00053
O11 0.00045 -0.00042 0.00123
O12 -0.00225 -0.00105 -0.00262
O13 0.00392 -0.00059 -0.00011
O14 0.11390 -0.03183 -0.01050
O15 0.00056 0.00035 -0.00036
O16 0.00764 -0.00418 -0.00069
O17 0.00105 -0.00083 -0.00012
O18 -0.01900 -0.00062 -0.00435
O19 -0.00040 0.00042 0.00111
O20 -0.00018 -0.00015 -0.00027
O21 -0.02163 0.00854 0.00207
O22 -0.00166 0.00067 0.00121
O23 0.00226 0.00346 0.00861
O24 0.00097 0.00102 0.00072
K1 0.00010 0.00070 -0.00013
K2 0.00007 -0.00022 -0.00038
K3 0.00005 -0.00087 -0.00025
K4 0.00004 -0.00070 -0.00029
K5 -0.00240 0.00195 0.00067
K6 -0.00357 -0.00248 0.00136
K7 0.00008 0.00105 -0.00126
K8 -0.00035 0.00048 -0.00073
Ag1 0.00000 0.00002 0.00002
Ag2 -0.00003 0.00000 -0.00011
Ag3 -0.06137 0.04874 0.03589
Ag4 0.00014 -0.00026 0.00074
Au1 -0.00008 -0.00010 0.00011
Au2 0.00039 0.00049 0.00017
Au3 -0.00056 0.00123 0.00049
Au4 0.00063 0.00113 -0.00044
Pb1 0.00031 0.00086 -0.00230
Pb2 0.00106 -0.00051 0.00044
Pb3 -0.00018 -0.00011 -0.00097
Pb4 -0.00111 0.00027 0.00022
Pb5 -0.00070 -0.00103 0.00121
Pb6 -0.00052 -0.00040 0.00094
Pb7 0.00440 -0.01490 -0.00465
Pb8 0.00286 0.00216 0.00064
Pb9 -0.02641 -0.01179 -0.02968
Pb10 -0.00225 0.00012 -0.00043
Pb11 0.00102 0.00017 0.00165
Pb12 0.00015 -0.00003 -0.00212

O14 moved by 0.00120 0.01495 0.00000
O1 -0.00040 -0.00196 -0.00070
O2 -0.00078 0.00083 0.00122
O3 0.00168 -0.00086 0.00122
O4 -0.00054 0.00027 -0.00022
O5 0.00034 -0.00030 0.00130
O6 0.00038 0.00098 -0.00028
O7 0.00036 -0.00078 -0.00071
O8 0.00074 0.00199 0.00021
O9 0.00079 -0.00041 0.00167
O10 -0.00116 -0.00053 -0.00025
O11 0.00045 -0.00045 0.00128
O12 -0.00089 0.00187 -0.00051
O13 -0.00109 -0.00252 -0.00177
O14 0.02289 -0.11835 -0.05645
O15 0.00123 -0.00009 -0.00280
O16 0.00354 0.02109 0.01317
O17 -0.00057 0.00190 -0.00247
O18 0.00283 -0.00405 0.00391
O19 -0.00211 -0.00197 -0.00103
O20 -0.00001 0.00011 -0.00012
O21 0.01036 0.00174 -0.00463
O22 -0.00162 0.00072 0.00103
O23 -0.00246 -0.00536 0.00494
O24 0.00094 0.00115 0.00058
K1 0.00010 0.00070 -0.00014
K2 0.00007 -0.00022 -0.00038
K3 0.00013 -0.00082 -0.00044
K4 -0.00004 -0.00056 -0.00034
K5 -0.00112 0.00234 0.00194
K6 0.00160 0.00265 0.00184
K7 -0.00006 0.00102 -0.00042
K8 -0.00018 0.00037 -0.00083
Ag1 0.00002 0.00007 0.00003
Ag2 -0.00004 -0.00002 -0.00010
Ag3 -0.04666 0.06381 0.04015
Ag4 -0.00047 0.00002 0.00073
Au1 -0.00009 -0.00009 0.00011
Au2 0.00043 0.00062 0.00013
Au3 0.00052 0.00195 -0.00027
Au4 -0.00784 -0.00090 -0.00489
Pb1 0.00030 0.00086 -0.00231
Pb2 0.00105 -0.00054 0.00050
Pb3 -0.00016 -0.00006 -0.00097
Pb4 -0.00089 -0.00032 0.00113
Pb5 -0.00070 -0.00100 0.00121
Pb6 -0.00150 -0.00277 0.00328
Pb7 0.00913 0.02261 -0.00027
Pb8 0.00302 -0.00174 -0.00049
Pb9 0.00688 0.01822 0.01022
Pb10 -0.00224 -0.00002 -0.00057
Pb11 0.00371 -0.00103 -0.00534
Pb12 0.00008 -0.00020 -0.00209

O14 moved by -0.00120 -0.01495 0.00000
O1 -0.00028 -0.00213 -0.00123
O2 -0.00066 0.00068 0.00068
O3 0.00188 -0.00085 0.00082
O4 -0.00049 0.00021 -0.00062
O5 0.00020 -0.00062 0.00073
O6 0.00035 0.00085 -0.00075
O7 0.00045 -0.00081 -0.00119
O8 0.00048 0.00171 0.00045
O9 0.00086 -0.00042 0.00122
O10 -0.00033 -0.00119 -0.00145
O11 0.00042 -0.00057 0.00073
O12 -0.00142 -0.00160 -0.00319
O13 -0.00071 0.00159 0.00076
O14 -0.02105 0.11866 0.05607
O15 0.00172 0.00053 0.00182
O16 -0.00140 -0.02685 -0.01510
O17 -0.00099 -0.00317 0.00211
O18 -0.00335 0.00456 -0.00579
O19 0.00088 -0.00012 -0.00083
O20 -0.00036 -0.00007 -0.00057
O21 -0.01123 0.00289 0.00747
O22 -0.00164 0.00065 0.00072
O23 0.00361 0.00526 -0.00176
O24 0.00098 0.00094 0.00011
K1 0.00011 0.00064 0.00026
K2 0.00006 -0.00027 0.00000
K3 0.00008 -0.00088 0.00013
K4 0.00000 -0.00064 0.00017
K5 0.00170 -0.00331 -0.00083
K6 -0.00236 -0.00324 -0.00036
K7 -0.00037 0.00069 -0.00059
K8 0.00016 -0.00013 -0.00038
Ag1 0.00004 0.00002 0.00011
Ag2 -0.00001 -0.00005 0.00002
Ag3 0.04516 -0.06299 -0.03987
Ag4 -0.00026 0.00042 0.00116
Au1 -0.00043 0.00021 0.00022
Au2 0.00021 0.00071 0.00020
Au3 -0.00074 0.00083 -0.00113
Au4 0.00786 0.00232 0.00501
Pb1 0.00022 0.00101 -0.00181
Pb2 0.00098 -0.00034 0.00099
Pb3 -0.00002 0.00012 -0.00010
Pb4 -0.00124 0.00045 -0.00099
Pb5 -0.00077 -0.00089 0.00166
Pb6 0.00104 0.00192 0.00189
Pb7 -0.00853 -0.02480 0.00030
Pb8 0.00194 0.00317 0.00029
Pb9 -0.00737 -0.01852 -0.01179
Pb10 -0.00232 0.00038 0.00010
Pb11 -0.00335 0.00292 0.00541
Pb12 0.00025 0.00009 -0.00128

O14 moved by 0.00166 0.00110 0.01487
O1 -0.00095 -0.00132 0.00164
O2 -0.00129 0.00150 0.00352
O3 0.00140 -0.00072 0.00285
O4 -0.00083 0.00051 0.00156
O5 0.00051 0.00027 0.00339
O6 0.00054 0.00170 0.00188
O7 -0.00014 -0.00011 0.00158
O8 0.00024 0.00247 0.00267
O9 0.00047 -0.00024 0.00339
O10 -0.00120 0.00021 0.00014
O11 0.00062 0.00028 0.00339
O12 0.00040 0.00254 0.00079
O13 -0.00171 -0.00172 -0.01020
O14 0.00325 -0.06110 -0.15291
O15 0.00140 -0.00084 -0.00048
O16 0.00012 0.01068 -0.00163
O17 -0.00147 0.00084 0.00039
O18 0.00317 0.00180 -0.00733
O19 -0.00273 -0.00119 -0.00053
O20 -0.00021 0.00001 0.00225
O21 0.00901 -0.00318 0.00573
O22 -0.00185 0.00086 0.00316
O23 -0.01048 -0.00312 0.01044
O24 0.00097 0.00157 0.00321
K1 0.00004 0.00093 -0.00181
K2 0.00013 -0.00002 -0.00204
K3 0.00009 -0.00061 -0.00201
K4 0.00002 -0.00046 -0.00199
K5 0.00129 -0.00134 0.00789
K6 -0.00061 -0.00047 0.00757
K7 -0.00039 0.00126 -0.00311
K8 -0.00004 0.00064 -0.00333
Ag1 -0.00015 0.00013 -0.00035
Ag2 -0.00015 0.00019 -0.00060
Ag3 -0.03118 0.03802 0.04108
Ag4 -0.00006 -0.00027 -0.00031
Au1 0.00139 -0.00141 -0.00038
Au2 0.00184 -0.00072 -0.00032
Au3 -0.00060 0.00114 0.00126
Au4 -0.00103 0.00141 -0.00115
Pb1 0.00065 0.00015 -0.00445
Pb2 0.00140 -0.00123 -0.00180
Pb3 -0.00090 -0.00112 -0.00479
Pb4 -0.00080 -0.00027 -0.00183
Pb5 -0.00037 -0.00175 -0.00092
Pb6 -0.00031 -0.00141 0.00149
Pb7 -0.00741 0.00159 0.02005
Pb8 0.00200 -0.00341 -0.00058
Pb9 0.03426 0.02103 0.08339
Pb10 -0.00179 -0.00037 -0.00258
Pb11 0.00391 -0.00246 -0.00139
Pb12 -0.00052 -0.00085 -0.00592

O14 moved by -0.00166 -0.00110 -0.01487
O1 0.00027 -0.00278 -0.00358
O2 -0.00014 0.00001 -0.00163
O3 0.00217 -0.00099 -0.00082
O4 -0.00019 -0.00003 -0.00241
O5 0.00002 -0.00119 -0.00137
O6 0.00019 0.00013 -0.00291
O7 0.00094 -0.00149 -0.00349
O8 0.00099 0.00123 -0.00202
O9 0.00119 -0.00059 -0.00051
O10 -0.00030 -0.00194 -0.00185
O11 0.00025 -0.00130 -0.00140
O12 -0.00268 -0.00223 -0.00448
O13 -0.00005 0.00097 0.00900
O14 0.00119 0.06365 0.16100
O15 0.00156 0.00128 -0.00054
O16 0.00211 -0.01631 0.00009
O17 -0.00011 -0.00209 -0.00079
O18 -0.00378 -0.00127 0.00560
O19 0.00161 -0.00084 -0.00108
O20 -0.00017 0.00004 -0.00295
O21 -0.01025 0.00817 -0.00293
O22 -0.00142 0.00050 -0.00143
O23 0.01211 0.00295 -0.00785
O24 0.00096 0.00052 -0.00254
K1 0.00017 0.00041 0.00194
K2 0.00000 -0.00047 0.00166
K3 0.00013 -0.00108 0.00170
K4 -0.00006 -0.00074 0.00182
K5 -0.00093 0.00063 -0.00696
K6 0.00014 0.00026 -0.00629
K7 -0.00005 0.00045 0.00212
K8 0.00003 -0.00041 0.00214
Ag1 0.00021 -0.00004 0.00048
Ag2 0.00011 -0.00025 0.00052
Ag3 0.03088 -0.03783 -0.04239
Ag4 -0.00064 0.00070 0.00220
Au1 -0.00192 0.00153 0.00071
Au2 -0.00121 0.00205 0.00066
Au3 0.00038 0.00164 -0.00265
Au4 0.00100 -0.00007 0.00137
Pb1 -0.00012 0.00172 0.00033
Pb2 0.00063 0.00036 0.00330
Pb3 0.00073 0.00118 0.00374
Pb4 -0.00133 0.00040 0.00197
Pb5 -0.00110 -0.00014 0.00379
Pb6 -0.00014 0.00057 0.00374
Pb7 0.00768 -0.00398 -0.01988
Pb8 0.00293 0.00477 0.00035
Pb9 -0.03843 -0.02405 -0.09163
Pb10 -0.00277 0.00073 0.00212
Pb11 -0.00363 0.00448 0.00144
Pb12 0.00086 0.00075 0.00258

O15 moved by 0.01500 0.00000 0.00002
O1 -0.00031 -0.00209 -0.00112
O2 -0.00068 0.00067 0.00078
O3 0.00180 -0.00087 0.00090
O4 -0.00005 0.00036 -0.00056
O5 0.00025 -0.00050 0.00086
O6 0.00019 0.00059 -0.00080
O7 -0.00083 -0.00076 -0.00116
O8 0.02047 0.00996 0.00631
O9 0.00074 -0.00057 0.00146
O10 -0.00766 0.01635 0.00071
O11 0.00046 -0.00080 0.00091
O12 -0.00328 0.00818 -0.00227
O13 -0.00744 0.00236 -0.00092
O14 0.00074 0.00022 0.00041
O15 -0.13244 -0.05539 -0.03495
O16 0.00205 -0.00261 -0.00090
O17 0.01711 -0.00276 -0.00025
O18 -0.00099 0.00020 -0.00078
O19 -0.00061 -0.00106 -0.00103
O20 -0.00016 0.00000 -0.00052
O21 -0.00043 0.00227 0.00134
O22 -0.00161 0.00068 0.00075
O23 0.00060 -0.00014 0.00135
O24 0.00095 0.00100 0.00019
K1 0.00010 0.00065 0.00020
K2 0.00007 -0.00027 -0.00007
K3 -0.00032 -0.00052 -0.00042
K4 0.00056 -0.00055 -0.00100
K5 0.00223 -0.00009 0.00172
K6 0.00356 -0.00169 -0.00274
K7 -0.00021 0.00084 -0.00038
K8 -0.00001 0.00011 -0.00047
Ag1 0.00004 0.00004 0.00009
Ag2 -0.00005 -0.00009 -0.00007
Ag3 0.00056 0.00010 -0.00067
Ag4 -0.00041 0.00026 0.00103
Au1 -0.00037 0.00014 0.00020
Au2 0.00078 0.00041 0.00075
Au3 0.09210 0.07235 0.02666
Au4 0.00002 0.00061 0.00006
Pb1 0.00023 0.00108 -0.00197
Pb2 0.00099 -0.00039 0.00089
Pb3 -0.00001 0.00021 -0.00034
Pb4 -0.01211 -0.01412 -0.00471
Pb5 -0.00093 -0.00054 0.00230
Pb6 0.02648 -0.03657 0.01055
Pb7 -0.00010 -0.00082 0.00001
Pb8 -0.00011 0.00262 -0.00068
Pb9 0.00002 -0.00024 -0.00009
Pb10 -0.00231 0.00022 -0.00009
Pb11 0.00011 0.00096 -0.00006
Pb12 0.00022 0.00000 -0.00142

O15 moved by -0.01500 0.00000 -0.00002
O1 -0.00037 -0.00201 -0.00081
O2 -0.00075 0.00084 0.00112
O3 0.00176 -0.00084 0.00114
O4 -0.00099 0.00012 -0.00029
O5 0.00028 -0.00041 0.00117
O6 0.00055 0.00125 -0.00022
O7 0.00165 -0.00084 -0.00074
O8 -0.01946 -0.00630 -0.00556
O9 0.00092 -0.00026 0.00143
O10 0.00605 -0.01766 -0.00240
O11 0.00041 -0.00022 0.00109
O12 0.00110 -0.00805 -0.00146
O13 0.00595 -0.00301 -0.00006
O14 -0.00109 0.00088 0.00074
O15 0.13353 0.05278 0.03139
O16 0.00008 -0.00261 -0.00072
O17 -0.01863 0.00130 -0.00019
O18 0.00054 0.00035 -0.00108
O19 -0.00065 -0.00107 -0.00086
O20 -0.00021 0.00005 -0.00016
O21 -0.00041 0.00242 0.00151
O22 -0.00165 0.00069 0.00099
O23 0.00061 -0.00001 0.00174
O24 0.00097 0.00109 0.00049
K1 0.00011 0.00069 -0.00008
K2 0.00006 -0.00021 -0.00031
K3 0.00054 -0.00118 0.00012
K4 -0.00059 -0.00066 0.00083
K5 -0.00203 -0.00061 -0.00096
K6 -0.00387 0.00149 0.00378
K7 -0.00022 0.00087 -0.00062
K8 0.00000 0.00012 -0.00073
Ag1 0.00002 0.00005 0.00004
Ag2 0.00001 0.00003 -0.00001
Ag3 0.00025 -0.00101 -0.00099
Ag4 -0.00031 0.00018 0.00086
Au1 -0.00014 -0.00002 0.00013
Au2 -0.00014 0.00091 -0.00042
Au3 -0.08984 -0.06559 -0.02637
Au4 -0.00006 0.00074 0.00007
Pb1 0.00029 0.00079 -0.00216
Pb2 0.00104 -0.00048 0.00060
Pb3 -0.00016 -0.00015 -0.00072
Pb4 0.00926 0.01431 0.00546
Pb5 -0.00053 -0.00137 0.00055
Pb6 -0.02672 0.03453 -0.00487
Pb7 0.00004 -0.00154 0.00029
Pb8 0.00497 -0.00117 0.00048
Pb9 -0.00026 -0.00020 -0.00106
Pb10 -0.00224 0.00013 -0.00038
Pb11 0.00024 0.00098 0.00012
Pb12 0.00012 -0.00011 -0.00194

O15 moved by 0.00120 0.01495 0.00000
O1 -0.00039 -0.00199 -0.00077
O2 -0.00075 0.00080 0.00112
O3 0.00175 -0.00084 0.00116
O4 -0.00036 0.00051 -0.00017
O5 0.00028 -0.00040 0.00120
O6 0.00031 0.00091 -0.00039
O7 0.00051 -0.00096 -0.00082
O8 -0.00388 0.00376 -0.00297
O9 0.00068 -0.00058 0.00159
O10 0.01555 0.01115 0.00266
O11 0.00054 -0.00044 0.00105
O12 0.00575 0.01014 -0.00831
O13 -0.00018 0.02300 0.01061
O14 -0.00021 0.00020 -0.00047
O15 -0.06777 -0.23197 -0.03165
O16 0.00116 -0.00260 -0.00063
O17 -0.00136 0.00462 -0.00148
O18 -0.00037 0.00030 -0.00102
O19 -0.00063 -0.00104 -0.00075
O20 -0.00021 0.00005 -0.00014
O21 -0.00054 0.00243 0.00145
O22 -0.00165 0.00070 0.00102
O23 0.00083 0.00030 0.00184
O24 0.00097 0.00110 0.00053
K1 0.00010 0.00068 -0.00007
K2 0.00008 -0.00024 -0.00033
K3 -0.00048 -0.00155 -0.00079
K4 0.00066 -0.00182 -0.00099
K5 0.00043 0.00242 0.00108
K6 -0.00019 0.00179 0.00144
K7 -0.00021 0.00088 -0.00066
K8 -0.00001 0.00014 -0.00076
Ag1 0.00002 0.00006 0.00004
Ag2 -0.00005 0.00000 -0.00011
Ag3 0.00359 -0.00151 -0.00171
Ag4 -0.00029 0.00015 0.00085
Au1 -0.00015 -0.00005 0.00012
Au2 -0.00038 0.00041 0.00244
Au3 0.07909 0.13127 0.03309
Au4 -0.00002 0.00056 0.00012
Pb1 0.00031 0.00092 -0.00215
Pb2 0.00104 -0.00050 0.00057
Pb3 -0.00016 -0.00009 -0.00074
Pb4 -0.00436 0.01032 0.00392
Pb5 -0.00072 -0.00094 0.00143
Pb6 -0.01872 0.04853 -0.00891
Pb7 -0.00025 -0.00195 0.00027
Pb8 -0.00744 -0.00936 0.00031
Pb9 -0.00010 -0.00020 -0.00054
Pb10 -0.00224 0.00012 -0.00041
Pb11 0.00028 0.00095 -0.00014
Pb12 0.00010 -0.00013 -0.00200

O15 moved by -0.00120 -0.01495 0.00000
O1 -0.00029 -0.00211 -0.00117
O2 -0.00068 0.00071 0.00077
O3 0.00181 -0.00087 0.00087
O4 -0.00066 -0.00004 -0.00069
O5 0.00025 -0.00052 0.00082
O6 0.00042 0.00092 -0.00064
O7 0.00029 -0.00064 -0.00109
O8 0.00540 0.00014 0.00386
O9 0.00098 -0.00025 0.00130
O10 -0.01657 -0.01241 -0.00417
O11 0.00032 -0.00060 0.00096
O12 -0.00847 -0.01023 0.00491
O13 -0.00154 -0.02451 -0.01240
O14 -0.00012 0.00086 0.00162
O15 0.06110 0.23081 0.02584
O16 0.00098 -0.00263 -0.00095
O17 -0.00004 -0.00574 0.00103
O18 -0.00008 0.00022 -0.00081
O19 -0.00063 -0.00110 -0.00115
O20 -0.00016 -0.00001 -0.00056
O21 -0.00029 0.00225 0.00139
O22 -0.00161 0.00066 0.00071
O23 0.00037 -0.00048 0.00122
O24 0.00095 0.00099 0.00014
K1 0.00012 0.00065 0.00020
K2 0.00005 -0.00024 -0.00004
K3 0.00069 -0.00013 0.00046
K4 -0.00070 0.00063 0.00079
K5 -0.00010 -0.00309 -0.00015
K6 -0.00024 -0.00198 -0.00022
K7 -0.00022 0.00083 -0.00033
K8 0.00000 0.00009 -0.00043
Ag1 0.00004 0.00003 0.00010
Ag2 0.00001 -0.00007 0.00003
Ag3 -0.00291 0.00066 0.00009
Ag4 -0.00044 0.00029 0.00104
Au1 -0.00038 0.00017 0.00021
Au2 0.00103 0.00092 -0.00214
Au3 -0.07281 -0.12090 -0.03149
Au4 -0.00003 0.00077 0.00001
Pb1 0.00022 0.00095 -0.00197
Pb2 0.00098 -0.00037 0.00093
Pb3 0.00000 0.00016 -0.00030
Pb4 0.00201 -0.01052 -0.00370
Pb5 -0.00074 -0.00094 0.00146
Pb6 0.02123 -0.05496 0.01587
Pb7 0.00020 -0.00035 0.00006
Pb8 0.01239 0.01088 -0.00048
Pb9 -0.00012 -0.00021 -0.00060
Pb10 -0.00232 0.00024 -0.00005
Pb11 0.00006 0.00101 0.00019
Pb12 0.00023 0.00003 -0.00135

O15 moved by 0.00166 0.00110 0.01487
O1 -0.00070 -0.00162 0.00058
O2 -0.00104 0.00123 0.00245
O3 0.00157 -0.00072 0.00217
O4 -0.00069 0.00058 0.00101
O5 0.00040 0.00005 0.00251
O6 0.00049 0.00154 0.00096
O7 -0.00031 0.00023 0.00011
O8 0.00015 -0.00265 0.00497
O9 0.00063 -0.00037 0.00220
O10 0.00102 0.00480 -0.01427
O11 0.00054 0.00026 0.00200
O12 -0.00422 -0.00318 -0.00766
O13 -0.00151 0.01565 -0.00128
O14 -0.00021 -0.00178 0.00070
O15 -0.05029 -0.04890 -0.08447
O16 0.00113 -0.00239 0.00230
O17 0.00167 0.00062 -0.01027
O18 -0.00031 -0.00051 0.00245
O19 -0.00095 -0.00091 0.00100
O20 -0.00036 0.00030 0.00134
O21 -0.00039 0.00248 0.00205
O22 -0.00181 0.00080 0.00206
O23 0.00075 -0.00030 0.00252
O24 0.00103 0.00151 0.00182
K1 0.00007 0.00082 -0.00109
K2 0.00011 -0.00011 -0.00133
K3 -0.00024 -0.00037 -0.00003
K4 0.00021 -0.00020 0.00013
K5 0.00147 0.00058 0.00384
K6 -0.00251 0.00102 0.00570
K7 -0.00028 0.00104 -0.00165
K8 0.00006 0.00025 -0.00176
Ag1 -0.00006 0.00015 -0.00019
Ag2 -0.00005 0.00020 -0.00036
Ag3 0.00112 -0.00033 -0.00032
Ag4 0.00026 -0.00036 0.00013
Au1 0.00072 -0.00081 -0.00016
Au2 0.00256 -0.00145 0.00333
Au3 0.04685 0.05646 0.04176
Au4 -0.00052 -0.00007 0.00026
Pb1 0.00048 0.00049 -0.00334
Pb2 0.00126 -0.00091 -0.00070
Pb3 -0.00059 -0.00111 -0.00292
Pb4 -0.00939 0.00285 0.01814
Pb5 -0.00083 -0.00187 -0.00004
Pb6 0.01575 -0.02442 0.02844
Pb7 -0.00008 -0.00015 -0.00064
Pb8 -0.00135 0.00115 0.00673
Pb9 0.00028 0.00083 -0.00320
Pb10 -0.00195 -0.00031 -0.00166
Pb11 0.00040 0.00058 -0.00209
Pb12 -0.00036 -0.00070 -0.00422

O15 moved by -0.00166 -0.00110 -0.01487
O1 0.00002 -0.00249 -0.00252
O2 -0.00039 0.00028 -0.00057
O3 0.00200 -0.00099 -0.00015
O4 -0.00033 -0.00010 -0.00186
O5 0.00013 -0.00097 -0.00050
O6 0.00024 0.00029 -0.00200
O7 0.00111 -0.00182 -0.00203
O8 0.00120 0.00629 -0.00426
O9 0.00103 -0.00046 0.00066
O10 -0.00239 -0.00636 0.01254
O11 0.00033 -0.00128 -0.00002
O12 0.00198 0.00356 0.00393
O13 -0.00007 -0.01670 0.00023
O14 -0.00013 0.00291 0.00046
O15 0.05255 0.04842 0.08540
O16 0.00101 -0.00284 -0.00396
O17 -0.00331 -0.00189 0.00993
O18 -0.00014 0.00106 -0.00435
O19 -0.00030 -0.00122 -0.00291
O20 -0.00001 -0.00026 -0.00204
O21 -0.00046 0.00220 0.00079
O22 -0.00145 0.00056 -0.00033
O23 0.00046 0.00015 0.00056
O24 0.00090 0.00058 -0.00116
K1 0.00015 0.00052 0.00122
K2 0.00002 -0.00037 0.00096
K3 0.00045 -0.00132 -0.00026
K4 -0.00024 -0.00100 -0.00027
K5 -0.00148 -0.00133 -0.00337
K6 0.00245 -0.00126 -0.00492
K7 -0.00015 0.00067 0.00066
K8 -0.00007 -0.00002 0.00058
Ag1 0.00012 -0.00006 0.00033
Ag2 0.00001 -0.00026 0.00028
Ag3 -0.00034 -0.00060 -0.00134
Ag4 -0.00099 0.00081 0.00177
Au1 -0.00125 0.00094 0.00050
Au2 -0.00190 0.00279 -0.00290
Au3 -0.04624 -0.05258 -0.04376
Au4 0.00049 0.00142 -0.00013
Pb1 0.00005 0.00139 -0.00076
Pb2 0.00077 0.00004 0.00221
Pb3 0.00042 0.00116 0.00189
Pb4 0.00680 -0.00277 -0.01798
Pb5 -0.00065 -0.00003 0.00293
Pb6 -0.01619 0.02361 -0.02372
Pb7 0.00002 -0.00222 0.00095
Pb8 0.00627 0.00021 -0.00703
Pb9 -0.00053 -0.00128 0.00209
Pb10 -0.00261 0.00068 0.00121
Pb11 -0.00005 0.00137 0.00217
Pb12 0.00070 0.00060 0.00088

O16 moved by 0.01500 0.00000 0.00002
O1 -0.00031 -0.00212 -0.00111
O2 -0.00069 0.00072 0.00080
O3 0.00212 -0.00073 0.00087
O4 -0.00049 0.00022 -0.00054
O5 0.00017 -0.00073 0.00076
O6 0.00036 0.00088 -0.00066
O7 0.00043 -0.00083 -0.00109
O8 0.00065 0.00183 0.00025
O9 0.00085 -0.00042 0.00133
O10 -0.00075 -0.00095 -0.00092
O11 0.00042 -0.00055 0.00087
O12 -0.00116 0.00005 -0.00204
O13 0.00011 -0.00082 -0.00071
O14 -0.00680 0.00346 0.00001
O15 0.00246 0.00023 -0.00054
O16 -0.13040 -0.05548 -0.03851
O17 -0.00155 -0.00072 0.00000
O18 0.01716 -0.00221 -0.00135
O19 0.02059 0.00807 0.00558
O20 -0.00116 -0.00030 -0.00066
O21 -0.00721 0.01929 0.00282
O22 -0.00167 0.00050 0.00091
O23 -0.00105 0.00751 0.00078
O24 0.00094 0.00077 0.00034
K1 0.00010 0.00065 0.00019
K2 0.00007 -0.00027 -0.00007
K3 0.00011 -0.00086 -0.00005
K4 -0.00002 -0.00060 0.00003
K5 0.00258 0.00003 0.00237
K6 0.00338 -0.00170 -0.00238
K7 -0.00069 0.00123 -0.00090
K8 0.00063 0.00018 -0.00159
Ag1 0.00000 -0.00003 0.00005
Ag2 -0.00001 -0.00004 -0.00001
Ag3 0.00055 0.00016 -0.00064
Ag4 0.00028 0.00029 0.00116
Au1 -0.00036 0.00013 0.00020
Au2 0.00025 0.00074 0.00020
Au3 -0.00008 0.00130 -0.00070
Au4 0.09113 0.06956 0.02820
Pb1 0.00024 0.00098 -0.00192
Pb2 0.00097 -0.00031 0.00082
Pb3 -0.00004 0.00009 -0.00029
Pb4 -0.00113 0.00006 -0.00004
Pb5 -0.00076 -0.00090 0.00157
Pb6 -0.00008 -0.00042 0.00305
Pb7 -0.00262 0.00085 -0.00020
Pb8 0.00240 0.00110 -0.00026
Pb9 0.02681 -0.03703 0.00786
Pb10 -0.00249 0.00053 0.00045
Pb11 -0.01457 -0.01355 -0.00282
Pb12 0.00031 0.00016 -0.00146

O16 moved by -0.01500 0.00000 -0.00002
O1 -0.00037 -0.00198 -0.00083
O2 -0.00075 0.00079 0.00108
O3 0.00145 -0.00098 0.00116
O4 -0.00053 0.00026 -0.00032
O5 0.00036 -0.00021 0.00125
O6 0.00037 0.00095 -0.00039
O7 0.00038 -0.00077 -0.00082
O8 0.00058 0.00187 0.00038
O9 0.00081 -0.00041 0.00154
O10 -0.00073 -0.00078 -0.00078
O11 0.00044 -0.00047 0.00112
O12 -0.00116 0.00020 -0.00169
O13 -0.00169 -0.00008 -0.00040
O14 0.00634 -0.00261 0.00100
O15 0.00050 0.00021 -0.00045
O16 0.13450 0.05343 0.03935
O17 -0.00002 -0.00056 -0.00039
O18 -0.01765 0.00295 -0.00045
O19 -0.02161 -0.01013 -0.00756
O20 0.00077 0.00034 -0.00004
O21 0.00650 -0.01503 0.00002
O22 -0.00159 0.00086 0.00082
O23 0.00214 -0.00756 0.00231
O24 0.00098 0.00131 0.00033
K1 0.00011 0.00069 -0.00006
K2 0.00006 -0.00022 -0.00029
K3 0.00011 -0.00084 -0.00025
K4 -0.00002 -0.00060 -0.00019
K5 -0.00214 -0.00066 -0.00125
K6 -0.00392 0.00157 0.00387
K7 0.00026 0.00049 -0.00010
K8 -0.00064 0.00006 0.00039
Ag1 0.00006 0.00011 0.00009
Ag2 -0.00003 -0.00002 -0.00007
Ag3 0.00017 -0.00105 -0.00100
Ag4 -0.00101 0.00016 0.00072
Au1 -0.00017 -0.00001 0.00013
Au2 0.00038 0.00060 0.00014
Au3 -0.00015 0.00147 -0.00069
Au4 -0.09358 -0.07226 -0.02983
Pb1 0.00028 0.00090 -0.00218
Pb2 0.00106 -0.00056 0.00068
Pb3 -0.00012 -0.00002 -0.00075
Pb4 -0.00100 0.00008 0.00019
Pb5 -0.00071 -0.00099 0.00131
Pb6 -0.00037 -0.00042 0.00215
Pb7 0.00264 -0.00322 0.00049
Pb8 0.00254 0.00033 0.00005
Pb9 -0.02718 0.03778 -0.00949
Pb10 -0.00207 -0.00015 -0.00089
Pb11 0.01537 0.01540 0.00245
Pb12 0.00003 -0.00026 -0.00188

O16 moved by 0.00120 0.01495 0.00000
O1 -0.00039 -0.00199 -0.00076
O2 -0.00077 0.00082 0.00118
O3 0.00191 -0.00077 0.00127
O4 -0.00054 0.00026 -0.00025
O5 0.00013 -0.00050 0.00124
O6 0.00038 0.00099 -0.00030
O7 0.00036 -0.00074 -0.00073
O8 0.00058 0.00191 0.00055
O9 0.00080 -0.00040 0.00162
O10 -0.00088 -0.00077 -0.00081
O11 0.00045 -0.00044 0.00122
O12 -0.00091 0.00055 -0.00152
O13 -0.00083 -0.00081 -0.00160
O14 0.00101 0.02494 0.01250
O15 0.00155 0.00024 -0.00030
O16 -0.05877 -0.23978 -0.02845
O17 -0.00093 -0.00059 -0.00024
O18 -0.00165 0.00541 -0.00208
O19 -0.00518 -0.00046 -0.00539
O20 -0.00075 0.00034 0.00068
O21 0.01589 0.01508 0.00487
O22 -0.00174 0.00076 0.00104
O23 0.00801 0.00997 -0.00532
O24 0.00111 0.00116 0.00047
K1 0.00010 0.00069 -0.00010
K2 0.00008 -0.00023 -0.00036
K3 0.00011 -0.00082 -0.00033
K4 -0.00002 -0.00057 -0.00026
K5 0.00051 0.00242 0.00120
K6 -0.00017 0.00184 0.00137
K7 -0.00081 0.00008 -0.00112
K8 0.00069 -0.00123 -0.00147
Ag1 0.00000 0.00010 -0.00002
Ag2 -0.00003 -0.00001 -0.00009
Ag3 0.00371 -0.00155 -0.00174
Ag4 -0.00108 0.00101 0.00211
Au1 -0.00012 -0.00007 0.00011
Au2 0.00046 0.00055 0.00012
Au3 -0.00011 0.00129 -0.00065
Au4 0.07449 0.12592 0.03355
Pb1 0.00030 0.00087 -0.00227
Pb2 0.00106 -0.00051 0.00059
Pb3 -0.00016 -0.00007 -0.00091
Pb4 -0.00096 0.00002 -0.00013
Pb5 -0.00070 -0.00102 0.00122
Pb6 -0.00022 -0.00042 0.00258
Pb7 -0.01016 -0.01150 0.00090
Pb8 0.00225 -0.00011 -0.00003
Pb9 -0.02262 0.05708 -0.01461
Pb10 -0.00207 0.00036 -0.00042
Pb11 -0.00330 0.01101 0.00411
Pb12 -0.00008 -0.00028 -0.00225

O16 moved by -0.00120 -0.01495 0.00000
O1 -0.00029 -0.00211 -0.00117
O2 -0.00066 0.00069 0.00072
O3 0.00165 -0.00094 0.00077
O4 -0.00048 0.00022 -0.00060
O5 0.00041 -0.00041 0.00079
O6 0.00035 0.00085 -0.00073
O7 0.00045 -0.00086 -0.00117
O8 0.00065 0.00179 0.00010
O9 0.00086 -0.00043 0.00127
O10 -0.00061 -0.00095 -0.00088
O11 0.00042 -0.00058 0.00079
O12 -0.00140 -0.00026 -0.00218
O13 -0.00078 -0.00004 0.00049
O14 -0.00121 -0.02322 -0.01067
O15 0.00140 0.00020 -0.00074
O16 0.07074 0.23613 0.03197
O17 -0.00063 -0.00065 -0.00016
O18 0.00105 -0.00502 0.00030
O19 0.00363 -0.00188 0.00327
O20 0.00039 -0.00028 -0.00137
O21 -0.01720 -0.01087 -0.00223
O22 -0.00153 0.00061 0.00069
O23 -0.00641 -0.00979 0.00808
O24 0.00082 0.00094 0.00020
K1 0.00012 0.00065 0.00023
K2 0.00005 -0.00026 -0.00002
K3 0.00010 -0.00087 0.00002
K4 -0.00002 -0.00062 0.00008
K5 -0.00019 -0.00309 -0.00026
K6 -0.00027 -0.00199 -0.00007
K7 0.00038 0.00162 0.00015
K8 -0.00070 0.00146 0.00030
Ag1 0.00006 -0.00001 0.00015
Ag2 -0.00001 -0.00005 0.00001
Ag3 -0.00287 0.00060 0.00007
Ag4 0.00034 -0.00057 -0.00022
Au1 -0.00040 0.00019 0.00022
Au2 0.00017 0.00078 0.00021
Au3 -0.00011 0.00150 -0.00074
Au4 -0.08116 -0.13235 -0.03659
Pb1 0.00023 0.00101 -0.00185
Pb2 0.00097 -0.00036 0.00091
Pb3 -0.00001 0.00013 -0.00015
Pb4 -0.00117 0.00011 0.00029
Pb5 -0.00077 -0.00087 0.00165
Pb6 -0.00025 -0.00046 0.00262
Pb7 0.01009 0.00906 -0.00063
Pb8 0.00268 0.00150 -0.00021
Pb9 0.01933 -0.05167 0.01159
Pb10 -0.00249 0.00000 -0.00005
Pb11 0.00386 -0.00873 -0.00413
Pb12 0.00041 0.00016 -0.00111

O16 moved by 0.00166 0.00110 0.01487
O1 -0.00067 -0.00160 0.00051
O2 -0.00106 0.00118 0.00247
O3 0.00157 -0.00057 0.00228
O4 -0.00073 0.00038 0.00075
O5 0.00045 0.00019 0.00252
O6 0.00048 0.00140 0.00092
O7 0.00009 -0.00034 0.00056
O8 0.00016 0.00217 0.00209
O9 0.00063 -0.00029 0.00258
O10 -0.00073 -0.00073 -0.00029
O11 0.00054 -0.00003 0.00240
O12 -0.00097 -0.00010 -0.00098
O13 -0.00079 -0.00288 -0.00052
O14 -0.00085 0.01677 -0.00055
O15 0.00149 0.00039 0.00266
O16 -0.05559 -0.05228 -0.08521
O17 -0.00090 -0.00149 0.00319
O18 0.00230 0.00167 -0.01102
O19 0.00034 -0.00590 0.00426
O20 -0.00067 0.00072 0.00078
O21 0.00148 0.00849 -0.01205
O22 -0.00179 0.00070 0.00172
O23 -0.00267 -0.00371 -0.00422
O24 0.00098 0.00172 0.00144
K1 0.00007 0.00082 -0.00106
K2 0.00011 -0.00011 -0.00130
K3 0.00006 -0.00070 -0.00119
K4 0.00003 -0.00048 -0.00113
K5 0.00219 0.00078 0.00497
K6 -0.00276 0.00109 0.00616
K7 -0.00061 0.00142 -0.00064
K8 0.00029 0.00059 -0.00068
Ag1 -0.00002 0.00024 -0.00020
Ag2 -0.00009 0.00010 -0.00037
Ag3 0.00105 -0.00026 -0.00024
Ag4 0.00100 -0.00161 0.00201
Au1 0.00071 -0.00079 -0.00016
Au2 0.00131 -0.00020 -0.00020
Au3 -0.00060 0.00069 -0.00053
Au4 0.04841 0.05731 0.04452
Pb1 0.00049 0.00047 -0.00347
Pb2 0.00124 -0.00089 -0.00057
Pb3 -0.00057 -0.00066 -0.00305
Pb4 -0.00091 -0.00029 -0.00208
Pb5 -0.00051 -0.00145 0.00001
Pb6 0.00025 0.00065 -0.00003
Pb7 -0.00398 -0.00072 0.00724
Pb8 0.00241 0.00182 -0.00084
Pb9 0.01660 -0.02581 0.02653
Pb10 -0.00217 -0.00068 -0.00164
Pb11 -0.00672 0.00379 0.01562
Pb12 -0.00036 -0.00099 -0.00401

O16 moved by -0.00166 -0.00110 -0.01487
O1 -0.00001 -0.00250 -0.00244
O2 -0.00038 0.00033 -0.00056
O3 0.00199 -0.00115 -0.00024
O4 -0.00030 0.00010 -0.00160
O5 0.00009 -0.00111 -0.00048
O6 0.00025 0.00044 -0.00194
O7 0.00072 -0.00126 -0.00245
O8 0.00107 0.00153 -0.00143
O9 0.00103 -0.00054 0.00031
O10 -0.00075 -0.00099 -0.00141
O11 0.00033 -0.00099 -0.00039
O12 -0.00135 0.00035 -0.00274
O13 -0.00081 0.00196 -0.00060
O14 0.00050 -0.01552 0.00163
O15 0.00146 0.00005 -0.00362
O16 0.05858 0.04809 0.08152
O17 -0.00066 0.00021 -0.00353
O18 -0.00267 -0.00112 0.00913
O19 -0.00176 0.00386 -0.00621
O20 0.00030 -0.00069 -0.00147
O21 -0.00243 -0.00397 0.01493
O22 -0.00147 0.00066 0.00003
O23 0.00379 0.00344 0.00732
O24 0.00094 0.00037 -0.00075
K1 0.00014 0.00052 0.00118
K2 0.00002 -0.00037 0.00092
K3 0.00015 -0.00099 0.00088
K4 -0.00007 -0.00071 0.00095
K5 -0.00151 -0.00136 -0.00355
K6 0.00196 -0.00118 -0.00441
K7 0.00019 0.00029 -0.00037
K8 -0.00030 -0.00036 -0.00054
Ag1 0.00007 -0.00015 0.00034
Ag2 0.00005 -0.00016 0.00028
Ag3 -0.00030 -0.00060 -0.00139
Ag4 -0.00172 0.00205 -0.00015
Au1 -0.00122 0.00091 0.00049
Au2 -0.00067 0.00153 0.00053
Au3 0.00037 0.00208 -0.00086
Au4 -0.04939 -0.05721 -0.04377
Pb1 0.00004 0.00140 -0.00066
Pb2 0.00079 0.00001 0.00205
Pb3 0.00040 0.00071 0.00198
Pb4 -0.00121 0.00043 0.00221
Pb5 -0.00095 -0.00045 0.00285
Pb6 -0.00069 -0.00148 0.00520
Pb7 0.00394 -0.00157 -0.00685
Pb8 0.00253 -0.00037 0.00062
Pb9 -0.01686 0.02535 -0.02718
Pb10 -0.00237 0.00104 0.00117
Pb11 0.00745 -0.00180 -0.01555
Pb12 0.00069 0.00089 0.00063

O17 moved by 0.01500 0.00000 0.00002
O1 -0.00036 -0.00203 -0.00088
O2 -0.00075 0.00081 0.00106
O3 0.00177 -0.00085 0.00109
O4 -0.00077 0.00012 -0.00036
O5 0.00027 -0.00043 0.00110
O6 0.00048 0.00106 -0.00036
O7 0.00235 -0.00174 -0.00038
O8 -0.00029 -0.00015 -0.00822
O9 0.00087 -0.00032 0.00155
O10 -0.00204 0.00676 -0.00438
O11 0.00050 -0.00046 0.00125
O12 0.01836 -0.00750 0.01084
O13 0.01774 0.00099 0.00052
O14 -0.00200 0.00090 0.00007
O15 0.01925 -0.00169 0.00020
O16 0.00031 -0.00270 -0.00083
O17 -0.12667 0.00116 -0.00131
O18 0.00161 0.00040 -0.00081
O19 -0.00063 -0.00108 -0.00095
O20 -0.00020 0.00004 -0.00023
O21 -0.00044 0.00249 0.00143
O22 -0.00165 0.00069 0.00094
O23 0.00075 0.00002 0.00168
O24 0.00097 0.00107 0.00043
K1 0.00011 0.00068 -0.00002
K2 0.00006 -0.00022 -0.00026
K3 0.00125 -0.00126 -0.00078
K4 -0.00088 -0.00078 0.00045
K5 0.00492 0.00255 -0.00367
K6 0.00675 -0.00383 0.00722
K7 -0.00021 0.00086 -0.00057
K8 -0.00001 0.00011 -0.00067
Ag1 0.00002 0.00005 0.00005
Ag2 -0.00002 -0.00003 0.00001
Ag3 0.00186 -0.00109 -0.00149
Ag4 -0.00034 0.00021 0.00090
Au1 -0.00019 0.00001 0.00014
Au2 -0.00090 0.00223 0.00023
Au3 0.00134 0.00062 -0.00211
Au4 -0.00002 0.00074 0.00005
Pb1 0.00028 0.00083 -0.00215
Pb2 0.00103 -0.00046 0.00066
Pb3 -0.00011 0.00000 -0.00071
Pb4 0.01290 0.00482 0.00791
Pb5 -0.00065 -0.00109 0.00078
Pb6 0.03101 0.00615 -0.00878
Pb7 -0.00028 -0.00154 0.00052
Pb8 0.01462 -0.00806 0.00179
Pb9 -0.00005 -0.00011 -0.00102
Pb10 -0.00226 0.00015 -0.00032
Pb11 0.00015 0.00095 0.00020
Pb12 0.00014 -0.00009 -0.00183

O17 moved by -0.01500 0.00000 -0.00002
O1 -0.00032 -0.00208 -0.00107
O2 -0.00068 0.00070 0.00082
O3 0.00179 -0.00087 0.00094
O4 -0.00025 0.00035 -0.00050
O5 0.00026 -0.00049 0.00091
O6 0.00025 0.00076 -0.00069
O7 -0.00156 0.00013 -0.00153
O8 0.00160 0.00387 0.00909
O9 0.00079 -0.00051 0.00134
O10 0.00066 -0.00863 0.00281
O11 0.00037 -0.00057 0.00075
O12 -0.02036 0.00762 -0.01424
O13 -0.01953 -0.00215 -0.00186
O14 0.00167 0.00019 0.00109
O15 -0.01650 0.00250 -0.00111
O16 0.00183 -0.00252 -0.00079
O17 0.12923 -0.00085 -0.00173
O18 -0.00206 0.00013 -0.00106
O19 -0.00062 -0.00105 -0.00096
O20 -0.00017 0.00001 -0.00047
O21 -0.00040 0.00219 0.00141
O22 -0.00161 0.00068 0.00079
O23 0.00045 -0.00019 0.00138
O24 0.00095 0.00102 0.00024
K1 0.00011 0.00065 0.00015
K2 0.00007 -0.00026 -0.00011
K3 -0.00105 -0.00043 0.00047
K4 0.00085 -0.00041 -0.00063
K5 -0.00441 -0.00308 0.00432
K6 -0.00735 0.00385 -0.00630
K7 -0.00022 0.00085 -0.00042
K8 0.00000 0.00012 -0.00051
Ag1 0.00004 0.00004 0.00009
Ag2 -0.00002 -0.00004 -0.00009
Ag3 -0.00113 0.00024 -0.00013
Ag4 -0.00039 0.00024 0.00100
Au1 -0.00034 0.00011 0.00019
Au2 0.00152 -0.00091 0.00006
Au3 -0.00164 0.00214 0.00067
Au4 -0.00002 0.00060 0.00008
Pb1 0.00024 0.00105 -0.00197
Pb2 0.00100 -0.00040 0.00085
Pb3 -0.00006 0.00007 -0.00032
Pb4 -0.01470 -0.00434 -0.00723
Pb5 -0.00082 -0.00080 0.00210
Pb6 -0.03637 -0.00833 0.01631
Pb7 0.00023 -0.00079 -0.00022
Pb8 -0.00926 0.00873 -0.00205
Pb9 -0.00018 -0.00032 -0.00011
Pb10 -0.00230 0.00021 -0.00014
Pb11 0.00019 0.00101 -0.00013
Pb12 0.00020 -0.00001 -0.00151

O17 moved by 0.00120 0.01495 0.00000
O1 -0.00050 -0.00187 -0.00024
O2 -0.00085 0.00104 0.00160
O3 0.00169 -0.00079 0.00157
O4 -0.00094 0.00028 0.00026
O5 0.00032 -0.00025 0.00172
O6 0.00054 0.00177 0.00055
O7 0.00193 0.00006 0.00038
O8 -0.00233 -0.00278 -0.00223
O9 0.00078 -0.00005 0.00119
O10 0.00665 0.00934 -0.00601
O11 0.00055 0.00044 0.00086
O12 -0.00687 -0.00848 -0.01155
O13 0.00153 -0.00467 0.00119
O14 -0.00012 0.00309 0.00179
O15 0.00090 0.00534 0.00066
O16 0.00093 -0.00259 -0.00165
O17 -0.01096 -0.09941 0.00773
O18 0.00002 0.00245 -0.00218
O19 -0.00062 -0.00095 -0.00042
O20 -0.00029 0.00012 0.00045
O21 -0.00071 0.00247 0.00214
O22 -0.00172 0.00073 0.00145
O23 0.00070 0.00089 0.00274
O24 0.00100 0.00124 0.00106
K1 0.00010 0.00075 -0.00053
K2 0.00007 -0.00015 -0.00075
K3 0.00042 -0.00145 0.00189
K4 -0.00034 -0.00102 0.00158
K5 0.00279 0.00174 -0.00209
K6 -0.00338 0.00286 -0.00297
K7 -0.00023 0.00094 -0.00112
K8 0.00000 0.00019 -0.00121
Ag1 -0.00002 0.00008 -0.00005
Ag2 0.00004 0.00022 -0.00011
Ag3 0.00166 -0.00135 -0.00171
Ag4 -0.00010 0.00001 0.00058
Au1 0.00021 -0.00032 0.00001
Au2 0.00185 0.00122 0.00129
Au3 -0.00931 0.00001 -0.00460
Au4 0.00020 0.00110 0.00021
Pb1 0.00040 0.00056 -0.00241
Pb2 0.00113 -0.00065 0.00006
Pb3 -0.00073 -0.00107 -0.00164
Pb4 0.00211 0.02199 0.01631
Pb5 -0.00057 -0.00216 -0.00002
Pb6 0.01902 0.02282 -0.00010
Pb7 0.00007 -0.00277 -0.00173
Pb8 -0.00415 0.05029 0.00127
Pb9 -0.00108 -0.00171 -0.00144
Pb10 -0.00213 -0.00002 -0.00089
Pb11 0.00037 0.00076 0.00001
Pb12 -0.00006 -0.00033 -0.00289

O17 moved by -0.00120 -0.01495 0.00000
O1 -0.00017 -0.00224 -0.00169
O2 -0.00058 0.00047 0.00029
O3 0.00188 -0.00092 0.00046
O4 -0.00008 0.00020 -0.00112
O5 0.00021 -0.00068 0.00030
O6 0.00019 0.00006 -0.00159
O7 -0.00110 -0.00167 -0.00228
O8 0.00361 0.00643 0.00277
O9 0.00088 -0.00078 0.00169
O10 -0.00826 -0.01130 0.00448
O11 0.00032 -0.00146 0.00114
O12 0.00449 0.00881 0.00775
O13 -0.00312 0.00390 -0.00231
O14 -0.00022 -0.00201 -0.00066
O15 0.00210 -0.00501 -0.00164
O16 0.00121 -0.00264 0.00004
O17 0.00737 0.10144 -0.00924
O18 -0.00047 -0.00192 0.00033
O19 -0.00063 -0.00118 -0.00148
O20 -0.00009 -0.00008 -0.00115
O21 -0.00013 0.00221 0.00070
O22 -0.00154 0.00063 0.00029
O23 0.00051 -0.00106 0.00033
O24 0.00093 0.00085 -0.00039
K1 0.00011 0.00059 0.00066
K2 0.00006 -0.00033 0.00038
K3 -0.00020 -0.00025 -0.00221
K4 0.00029 -0.00019 -0.00176
K5 -0.00236 -0.00236 0.00288
K6 0.00289 -0.00306 0.00415
K7 -0.00020 0.00077 0.00012
K8 -0.00002 0.00004 0.00002
Ag1 0.00008 0.00000 0.00019
Ag2 -0.00008 -0.00028 0.00003
Ag3 -0.00090 0.00044 0.00004
Ag4 -0.00062 0.00043 0.00132
Au1 -0.00073 0.00045 0.00032
Au2 -0.00126 0.00015 -0.00098
Au3 0.00905 0.00278 0.00320
Au4 -0.00024 0.00023 -0.00008
Pb1 0.00012 0.00131 -0.00171
Pb2 0.00090 -0.00022 0.00144
Pb3 0.00056 0.00113 0.00060
Pb4 -0.00360 -0.02126 -0.01508
Pb5 -0.00090 0.00027 0.00288
Pb6 -0.01999 -0.02359 0.00548
Pb7 -0.00013 0.00043 0.00205
Pb8 0.01107 -0.05267 -0.00133
Pb9 0.00085 0.00129 0.00032
Pb10 -0.00243 0.00038 0.00044
Pb11 -0.00002 0.00119 0.00006
Pb12 0.00040 0.00022 -0.00046

O17 moved by 0.00166 0.00110 0.01487
O1 -0.00089 -0.00138 0.00143
O2 -0.00124 0.00149 0.00329
O3 0.00145 -0.00064 0.00282
O4 -0.00110 0.00039 0.00146
O5 0.00047 0.00032 0.00335
O6 0.00065 0.00217 0.00205
O7 0.00062 0.00115 0.00172
O8 -0.00605 0.00532 0.00656
O9 0.00055 0.00010 0.00265
O10 -0.00129 -0.00619 -0.00695
O11 0.00068 0.00076 0.00260
O12 0.01332 -0.01228 -0.00333
O13 0.00472 0.00393 -0.00742
O14 -0.00043 -0.00150 0.00139
O15 0.00333 -0.00087 -0.01037
O16 0.00117 -0.00267 0.00246
O17 -0.01510 -0.00100 -0.11627
O18 0.00011 -0.00077 0.00413
O19 -0.00104 -0.00078 0.00196
O20 -0.00047 0.00044 0.00228
O21 -0.00044 0.00251 0.00258
O22 -0.00191 0.00087 0.00272
O23 0.00083 -0.00018 0.00327
O24 0.00107 0.00176 0.00265
K1 0.00006 0.00092 -0.00175
K2 0.00011 -0.00001 -0.00196
K3 0.00011 -0.00087 0.00003
K4 0.00008 -0.00044 0.00073
K5 -0.00322 -0.00164 0.00639
K6 0.00685 -0.00417 0.01118
K7 -0.00031 0.00115 -0.00231
K8 0.00009 0.00032 -0.00244
Ag1 -0.00011 0.00020 -0.00033
Ag2 -0.00006 0.00029 -0.00044
Ag3 -0.00005 -0.00066 0.00001
Ag4 0.00059 -0.00067 -0.00033
Au1 0.00128 -0.00129 -0.00035
Au2 0.00383 -0.00201 0.00184
Au3 -0.00057 0.00307 -0.00081
Au4 -0.00066 -0.00014 0.00024
Pb1 0.00066 0.00007 -0.00407
Pb2 0.00139 -0.00118 -0.00152
Pb3 -0.00125 -0.00165 -0.00462
Pb4 0.00902 0.02305 0.05168
Pb5 -0.00018 -0.00240 -0.00124
Pb6 -0.02033 -0.00214 0.04059
Pb7 0.00003 -0.00056 -0.00117
Pb8 0.00534 -0.00155 0.01934
Pb9 0.00020 0.00066 -0.00473
Pb10 -0.00177 -0.00058 -0.00245
Pb11 0.00048 0.00032 -0.00293
Pb12 -0.00064 -0.00105 -0.00564

O17 moved by -0.00166 -0.00110 -0.01487
O1 0.00021 -0.00272 -0.00337
O2 -0.00019 0.00002 -0.00140
O3 0.00211 -0.00107 -0.00079
O4 0.00007 0.00009 -0.00231
O5 0.00006 -0.00125 -0.00133
O6 0.00008 -0.00033 -0.00308
O7 0.00020 -0.00273 -0.00360
O8 0.00709 -0.00154 -0.00561
O9 0.00111 -0.00092 0.00022
O10 -0.00018 0.00445 0.00521
O11 0.00019 -0.00178 -0.00061
O12 -0.01536 0.01247 -0.00033
O13 -0.00638 -0.00485 0.00639
O14 0.00010 0.00260 -0.00022
O15 -0.00031 0.00131 0.00933
O16 0.00097 -0.00255 -0.00409
O17 0.01239 -0.00316 0.11365
O18 -0.00057 0.00132 -0.00601
O19 -0.00022 -0.00135 -0.00386
O20 0.00009 -0.00040 -0.00297
O21 -0.00040 0.00217 0.00027
O22 -0.00135 0.00050 -0.00099
O23 0.00038 0.00003 -0.00018
O24 0.00086 0.00033 -0.00198
K1 0.00015 0.00042 0.00188
K2 0.00002 -0.00047 0.00159
K3 0.00011 -0.00083 -0.00032
K4 -0.00013 -0.00076 -0.00087
K5 0.00382 0.00114 -0.00575
K6 -0.00781 0.00442 -0.01050
K7 -0.00012 0.00056 0.00131
K8 -0.00011 -0.00009 0.00125
Ag1 0.00017 -0.00011 0.00047
Ag2 0.00002 -0.00035 0.00035
Ag3 0.00086 -0.00022 -0.00167
Ag4 -0.00132 0.00112 0.00222
Au1 -0.00181 0.00141 0.00068
Au2 -0.00321 0.00331 -0.00150
Au3 0.00029 -0.00025 -0.00062
Au4 0.00063 0.00149 -0.00011
Pb1 -0.00013 0.00180 -0.00005
Pb2 0.00064 0.00031 0.00301
Pb3 0.00108 0.00170 0.00357
Pb4 -0.00944 -0.02085 -0.04855
Pb5 -0.00129 0.00050 0.00411
Pb6 0.01950 0.00122 -0.03549
Pb7 -0.00009 -0.00178 0.00147
Pb8 -0.00045 0.00328 -0.01968
Pb9 -0.00045 -0.00111 0.00360
Pb10 -0.00278 0.00094 0.00199
Pb11 -0.00013 0.00163 0.00299
Pb12 0.00098 0.00095 0.00229

O18 moved by 0.01500 0.00000 0.00002
O1 -0.00038 -0.00198 -0.00082
O2 -0.00075 0.00079 0.00108
O3 0.00162 -0.00109 0.00115
O4 -0.00053 0.00026 -0.00032
O5 0.00022 -0.00044 0.00120
O6 0.00037 0.00095 -0.00039
O7 0.00038 -0.00077 -0.00082
O8 0.00059 0.00186 0.00037
O9 0.00081 -0.00041 0.00154
O10 -0.00076 -0.00070 -0.00082
O11 0.00045 -0.00047 0.00112
O12 -0.00100 0.00025 -0.00168
O13 -0.00265 -0.00010 -0.00104
O14 0.01868 0.00229 0.00197
O15 0.00071 0.00013 -0.00049
O16 0.01857 -0.00554 -0.00010
O17 0.00106 -0.00053 -0.00005
O18 -0.12906 0.00103 -0.00070
O19 -0.00236 -0.00396 -0.01185
O20 0.00096 0.00016 0.00098
O21 -0.00202 0.00978 -0.00224
O22 -0.00162 0.00099 0.00100
O23 0.01982 -0.00701 0.01371
O24 0.00111 0.00113 0.00055
K1 0.00010 0.00069 -0.00005
K2 0.00007 -0.00022 -0.00029
K3 0.00011 -0.00084 -0.00025
K4 -0.00002 -0.00060 -0.00019
K5 0.00505 0.00269 -0.00374
K6 0.00717 -0.00411 0.00793
K7 0.00100 0.00040 -0.00097
K8 -0.00093 -0.00014 0.00007
Ag1 0.00002 0.00008 0.00008
Ag2 -0.00003 -0.00002 -0.00007
Ag3 0.00190 -0.00115 -0.00155
Ag4 -0.00185 0.00130 0.00132
Au1 -0.00016 -0.00001 0.00013
Au2 0.00038 0.00061 0.00014
Au3 -0.00012 0.00147 -0.00071
Au4 0.00168 0.00023 -0.00139
Pb1 0.00028 0.00090 -0.00218
Pb2 0.00106 -0.00056 0.00061
Pb3 -0.00013 -0.00003 -0.00075
Pb4 -0.00108 0.00003 0.00020
Pb5 -0.00071 -0.00099 0.00131
Pb6 -0.00016 -0.00032 0.00207
Pb7 0.01176 -0.00942 0.00211
Pb8 0.00221 0.00032 0.00024
Pb9 0.03342 0.00663 -0.01313
Pb10 -0.00200 0.00025 -0.00088
Pb11 0.01683 0.00643 0.00879
Pb12 -0.00006 -0.00022 -0.00223

O18 moved by -0.01500 0.00000 -0.00002
O1 -0.00030 -0.00211 -0.00111
O2 -0.00069 0.00072 0.00082
O3 0.00195 -0.00062 0.00089
O4 -0.00050 0.00022 -0.00053
O5 0.00031 -0.00048 0.00084
O6 0.00036 0.00088 -0.00064
O7 0.00042 -0.00082 -0.00108
O8 0.00063 0.00184 0.00029
O9 0.00085 -0.00042 0.00135
O10 -0.00072 -0.00102 -0.00087
O11 0.00042 -0.00055 0.00089
O12 -0.00131 0.00002 -0.00203
O13 0.00104 -0.00079 -0.00008
O14 -0.01883 -0.00093 -0.00060
O15 0.00224 0.00031 -0.00051
O16 -0.01624 -0.00004 -0.00161
O17 -0.00262 -0.00073 -0.00032
O18 0.12461 -0.00197 0.00139
O19 0.00100 0.00181 0.00976
O20 -0.00133 -0.00010 -0.00165
O21 0.00108 -0.00496 0.00496
O22 -0.00165 0.00038 0.00073
O23 -0.01891 0.00698 -0.01096
O24 0.00082 0.00098 0.00012
K1 0.00011 0.00065 0.00017
K2 0.00006 -0.00027 -0.00009
K3 0.00010 -0.00085 -0.00007
K4 -0.00002 -0.00059 0.00001
K5 -0.00492 -0.00351 0.00498
K6 -0.00744 0.00376 -0.00630
K7 -0.00142 0.00131 -0.00002
K8 0.00091 0.00037 -0.00125
Ag1 0.00004 0.00001 0.00006
Ag2 -0.00001 -0.00004 -0.00001
Ag3 -0.00110 0.00021 -0.00013
Ag4 0.00112 -0.00085 0.00059
Au1 -0.00035 0.00013 0.00020
Au2 0.00026 0.00072 0.00019
Au3 -0.00010 0.00131 -0.00068
Au4 -0.00164 0.00113 0.00156
Pb1 0.00024 0.00097 -0.00194
Pb2 0.00097 -0.00031 0.00088
Pb3 -0.00005 0.00008 -0.00032
Pb4 -0.00104 0.00011 -0.00007
Pb5 -0.00075 -0.00090 0.00155
Pb6 -0.00028 -0.00054 0.00311
Pb7 -0.01222 0.00783 -0.00177
Pb8 0.00272 0.00109 -0.00046
Pb9 -0.02896 -0.00581 0.00972
Pb10 -0.00255 0.00011 0.00041
Pb11 -0.01673 -0.00482 -0.00925
Pb12 0.00039 0.00010 -0.00114

O18 moved by 0.00120 0.01495 0.00000
O1 -0.00049 -0.00176 -0.00029
O2 -0.00088 0.00095 0.00171
O3 0.00141 -0.00091 0.00174
O4 -0.00061 0.00031 0.00017
O5 0.00030 0.00027 0.00211
O6 0.00042 0.00113 0.00021
O7 0.00025 -0.00062 -0.00021
O8 0.00054 0.00207 0.00085
O9 0.00073 -0.00036 0.00203
O10 -0.00104 -0.00070 -0.00013
O11 0.00049 -0.00029 0.00173
O12 -0.00104 0.00114 -0.00064
O13 -0.00078 0.00214 0.00067
O14 0.00213 -0.00376 0.00246
O15 0.00134 0.00026 -0.00129
O16 -0.00014 0.00265 0.00054
O17 -0.00050 0.00155 -0.00141
O18 -0.00777 -0.10184 0.00675
O19 -0.00434 -0.00623 -0.00399
O20 0.00109 0.00167 0.00181
O21 0.00700 0.01229 -0.00399
O22 -0.00169 0.00122 0.00068
O23 -0.00475 -0.00909 -0.00852
O24 0.00109 0.00201 0.00014
K1 0.00010 0.00076 -0.00055
K2 0.00007 -0.00015 -0.00078
K3 0.00010 -0.00077 -0.00076
K4 -0.00001 -0.00053 -0.00068
K5 0.00300 0.00187 -0.00230
K6 -0.00345 0.00293 -0.00306
K7 0.00012 0.00032 0.00163
K8 -0.00035 -0.00026 0.00113
Ag1 0.00006 0.00031 0.00001
Ag2 -0.00006 0.00002 -0.00021
Ag3 0.00170 -0.00138 -0.00177
Ag4 -0.00003 0.00028 0.00146
Au1 0.00023 -0.00034 -0.00001
Au2 0.00076 0.00031 0.00000
Au3 0.00012 0.00182 -0.00057
Au4 -0.00894 -0.00058 -0.00401
Pb1 0.00038 0.00072 -0.00277
Pb2 0.00119 -0.00081 0.00035
Pb3 -0.00031 -0.00028 -0.00179
Pb4 -0.00090 -0.00019 0.00000
Pb5 -0.00063 -0.00117 0.00073
Pb6 -0.00119 -0.00196 0.00164
Pb7 -0.00887 0.05224 0.00125
Pb8 0.00255 -0.00093 -0.00204
Pb9 0.01853 0.02240 -0.00279
Pb10 -0.00183 -0.00086 -0.00155
Pb11 0.00563 0.02337 0.01736
Pb12 -0.00071 -0.00121 -0.00306

O18 moved by -0.00120 -0.01495 0.00000
O1 -0.00019 -0.00234 -0.00164
O2 -0.00055 0.00056 0.00019
O3 0.00216 -0.00080 0.00030
O4 -0.00042 0.00017 -0.00102
O5 0.00023 -0.00119 -0.00008
O6 0.00031 0.00070 -0.00124
O7 0.00055 -0.00098 -0.00170
O8 0.00069 0.00164 -0.00020
O9 0.00093 -0.00046 0.00085
O10 -0.00044 -0.00102 -0.00156
O11 0.00038 -0.00073 0.00028
O12 -0.00128 -0.00087 -0.00307
O13 -0.00081 -0.00302 -0.00176
O14 -0.00247 0.00472 -0.00130
O15 0.00161 0.00019 0.00028
O16 0.00223 -0.00776 -0.00217
O17 -0.00107 -0.00281 0.00102
O18 0.00939 0.09911 -0.00739
O19 0.00303 0.00416 0.00225
O20 -0.00147 -0.00163 -0.00252
O21 -0.00771 -0.00739 0.00668
O22 -0.00157 0.00014 0.00106
O23 0.00601 0.00885 0.01168
O24 0.00084 0.00008 0.00054
K1 0.00012 0.00058 0.00068
K2 0.00006 -0.00033 0.00040
K3 0.00011 -0.00092 0.00045
K4 -0.00003 -0.00067 0.00051
K5 -0.00279 -0.00259 0.00338
K6 0.00306 -0.00307 0.00441
K7 -0.00056 0.00140 -0.00262
K8 0.00035 0.00051 -0.00232
Ag1 0.00000 -0.00022 0.00013
Ag2 0.00002 -0.00009 0.00012
Ag3 -0.00092 0.00050 0.00014
Ag4 -0.00065 0.00013 0.00045
Au1 -0.00074 0.00046 0.00033
Au2 -0.00012 0.00102 0.00034
Au3 -0.00034 0.00097 -0.00082
Au4 0.00894 0.00191 0.00414
Pb1 0.00015 0.00116 -0.00135
Pb2 0.00084 -0.00006 0.00115
Pb3 0.00014 0.00034 0.00074
Pb4 -0.00123 0.00032 0.00015
Pb5 -0.00084 -0.00072 0.00214
Pb6 0.00073 0.00109 0.00354
Pb7 0.00683 -0.05078 -0.00114
Pb8 0.00238 0.00235 0.00181
Pb9 -0.01826 -0.02290 0.00147
Pb10 -0.00273 0.00122 0.00109
Pb11 -0.00595 -0.02205 -0.01848
Pb12 0.00104 0.00109 -0.00030

O18 moved by 0.00166 0.00110 0.01487
O1 -0.00088 -0.00130 0.00141
O2 -0.00127 0.00144 0.00341
O3 0.00125 -0.00064 0.00290
O4 -0.00085 0.00047 0.00149
O5 0.00053 0.00078 0.00363
O6 0.00055 0.00169 0.00181
O7 -0.00011 -0.00007 0.00149
O8 -0.00003 0.00242 0.00305
O9 0.00050 -0.00022 0.00329
O10 -0.00080 -0.00069 0.00027
O11 0.00060 0.00026 0.00328
O12 -0.00086 0.00007 -0.00018
O13 -0.00105 -0.00255 0.00024
O14 0.00531 0.00497 -0.00637
O15 0.00153 0.00010 0.00285
O16 0.00234 -0.00367 -0.01055
O17 -0.00045 -0.00172 0.00490
O18 -0.01446 0.00164 -0.12088
O19 -0.00800 0.00210 0.00703
O20 0.00071 0.00157 0.00254
O21 -0.00079 -0.00281 -0.00452
O22 -0.00192 0.00112 0.00214
O23 0.01436 -0.01254 -0.00011
O24 0.00115 0.00230 0.00196
K1 0.00006 0.00092 -0.00179
K2 0.00012 -0.00001 -0.00200
K3 0.00003 -0.00061 -0.00186
K4 0.00006 -0.00041 -0.00181
K5 -0.00378 -0.00196 0.00693
K6 0.00782 -0.00476 0.01224
K7 -0.00025 0.00101 -0.00037
K8 0.00014 0.00043 0.00013
Ag1 -0.00005 0.00034 -0.00023
Ag2 -0.00014 0.00018 -0.00057
Ag3 -0.00012 -0.00069 -0.00002
Ag4 0.00145 -0.00196 0.00146
Au1 0.00131 -0.00132 -0.00036
Au2 0.00189 -0.00072 -0.00042
Au3 -0.00072 0.00065 -0.00055
Au4 -0.00032 0.00264 -0.00024
Pb1 0.00063 0.00019 -0.00434
Pb2 0.00145 -0.00129 -0.00131
Pb3 -0.00087 -0.00108 -0.00461
Pb4 -0.00086 -0.00057 -0.00300
Pb5 -0.00038 -0.00175 -0.00086
Pb6 0.00015 0.00044 -0.00168
Pb7 0.00325 -0.00442 0.01978
Pb8 0.00253 0.00133 -0.00141
Pb9 -0.01938 -0.00154 0.03769
Pb10 -0.00160 -0.00131 -0.00275
Pb11 0.01130 0.02320 0.05255
Pb12 -0.00106 -0.00165 -0.00568

O18 moved by -0.00166 -0.00110 -0.01487
O1 0.00020 -0.00280 -0.00334
O2 -0.00017 0.00007 -0.00151
O3 0.00232 -0.00107 -0.00087
O4 -0.00017 0.00001 -0.00234
O5 0.00000 -0.00171 -0.00161
O6 0.00018 0.00015 -0.00284
O7 0.00091 -0.00153 -0.00340
O8 0.00126 0.00128 -0.00240
O9 0.00116 -0.00061 -0.00041
O10 -0.00068 -0.00103 -0.00197
O11 0.00026 -0.00128 -0.00127
O12 -0.00146 0.00018 -0.00355
O13 -0.00056 0.00166 -0.00138
O14 -0.00558 -0.00385 0.00743
O15 0.00143 0.00034 -0.00383
O16 -0.00027 -0.00156 0.00897
O17 -0.00110 0.00045 -0.00525
O18 0.01517 0.00201 0.12162
O19 0.00696 -0.00431 -0.00926
O20 -0.00109 -0.00155 -0.00325
O21 -0.00006 0.00750 0.00742
O22 -0.00134 0.00024 -0.00040
O23 -0.01343 0.01246 0.00313
O24 0.00077 -0.00021 -0.00128
K1 0.00016 0.00042 0.00191
K2 0.00001 -0.00047 0.00163
K3 0.00018 -0.00109 0.00156
K4 -0.00010 -0.00078 0.00164
K5 0.00381 0.00112 -0.00571
K6 -0.00771 0.00417 -0.01037
K7 -0.00018 0.00071 -0.00064
K8 -0.00015 -0.00019 -0.00136
Ag1 0.00011 -0.00025 0.00036
Ag2 0.00010 -0.00024 0.00049
Ag3 0.00084 -0.00023 -0.00162
Ag4 -0.00215 0.00242 0.00042
Au1 -0.00183 0.00144 0.00069
Au2 -0.00125 0.00205 0.00076
Au3 0.00049 0.00212 -0.00084
Au4 0.00034 -0.00134 0.00041
Pb1 -0.00011 0.00168 0.00022
Pb2 0.00058 0.00042 0.00281
Pb3 0.00070 0.00113 0.00356
Pb4 -0.00126 0.00071 0.00314
Pb5 -0.00109 -0.00014 0.00373
Pb6 -0.00059 -0.00127 0.00687
Pb7 -0.00326 0.00177 -0.01934
Pb8 0.00240 0.00010 0.00121
Pb9 0.01955 0.00119 -0.03876
Pb10 -0.00296 0.00168 0.00229
Pb11 -0.01275 -0.02351 -0.05579
Pb12 0.00140 0.00155 0.00232

O19 moved by 0.01500 0.00000 0.00002
O1 -0.00023 -0.00202 -0.00108
O2 -0.00064 0.00066 0.00064
O3 0.00077 -0.00142 0.00055
O4 -0.00047 0.00022 -0.00065
O5 0.00129 0.00059 0.00149
O6 0.00035 0.00082 -0.00078
O7 0.00046 -0.00089 -0.00125
O8 0.00069 0.00178 0.00001
O9 0.00086 -0.00045 0.00120
O10 -0.00071 -0.00089 -0.00100
O11 0.00042 -0.00060 0.00072
O12 -0.00122 0.00005 -0.00213
O13 -0.00081 -0.00027 -0.00065
O14 -0.00040 -0.00093 -0.00148
O15 0.00150 0.00022 -0.00082
O16 0.02207 -0.00877 -0.00160
O17 -0.00078 -0.00062 -0.00060
O18 -0.00183 -0.00328 -0.00797
O19 -0.11471 0.03130 0.01103
O20 -0.00511 -0.00047 -0.00124
O21 -0.00696 0.00385 0.00136
O22 -0.00040 0.00049 0.00053
O23 0.01933 0.00073 0.00501
O24 -0.00086 0.00112 0.00028
K1 0.00016 0.00067 0.00021
K2 0.00001 -0.00019 0.00004
K3 0.00011 -0.00088 0.00006
K4 -0.00003 -0.00062 0.00013
K5 -0.00012 -0.00053 0.00121
K6 0.00012 -0.00043 0.00079
K7 0.00205 -0.00095 -0.00109
K8 0.00350 0.00276 -0.00151
Ag1 0.00019 0.00010 -0.00020
Ag2 -0.00001 -0.00006 0.00003
Ag3 -0.00013 0.00004 -0.00061
Ag4 0.06172 -0.04855 -0.03624
Au1 -0.00040 0.00024 0.00021
Au2 0.00013 0.00083 0.00024
Au3 -0.00006 0.00145 -0.00072
Au4 -0.00064 0.00020 0.00053
Pb1 0.00022 0.00103 -0.00179
Pb2 0.00091 -0.00053 0.00072
Pb3 0.00002 0.00018 -0.00003
Pb4 -0.00110 0.00014 0.00041
Pb5 -0.00078 -0.00085 0.00171
Pb6 -0.00020 -0.00044 0.00307
Pb7 -0.00088 -0.00039 -0.00147
Pb8 0.00246 0.00079 0.00010
Pb9 0.02610 0.01113 0.02819
Pb10 -0.00244 -0.00113 -0.00088
Pb11 -0.00421 0.01481 0.00498
Pb12 0.00068 -0.00003 0.00033

O19 moved by -0.01500 0.00000 -0.00002
O1 -0.00045 -0.00208 -0.00086
O2 -0.00079 0.00085 0.00125
O3 0.00281 -0.00027 0.00150
O4 -0.00056 0.00026 -0.00020
O5 -0.00076 -0.00153 0.00051
O6 0.00038 0.00102 -0.00025
O7 0.00034 -0.00071 -0.00065
O8 0.00054 0.00192 0.00064
O9 0.00080 -0.00037 0.00168
O10 -0.00077 -0.00084 -0.00070
O11 0.00045 -0.00042 0.00128
O12 -0.00110 0.00021 -0.00159
O13 -0.00078 -0.00062 -0.00046
O14 0.00004 0.00203 0.00263
O15 0.00145 0.00022 -0.00018
O16 -0.02015 0.00347 0.00007
O17 -0.00078 -0.00064 0.00022
O18 0.00154 0.00386 0.00618
O19 0.11296 -0.03074 -0.01327
O20 0.00464 0.00034 0.00033
O21 0.00613 0.00063 0.00137
O22 -0.00287 0.00084 0.00120
O23 -0.01809 -0.00073 -0.00174
O24 0.00279 0.00097 0.00040
K1 0.00005 0.00067 -0.00009
K2 0.00012 -0.00030 -0.00042
K3 0.00010 -0.00082 -0.00037
K4 -0.00001 -0.00057 -0.00030
K5 0.00044 -0.00014 -0.00029
K6 -0.00055 0.00027 0.00048
K7 -0.00259 0.00284 0.00002
K8 -0.00337 -0.00233 0.00022
Ag1 -0.00013 -0.00002 0.00035
Ag2 -0.00003 0.00000 -0.00011
Ag3 0.00090 -0.00094 -0.00103
Ag4 -0.06083 0.04660 0.03655
Au1 -0.00012 -0.00012 0.00012
Au2 0.00051 0.00050 0.00009
Au3 -0.00016 0.00133 -0.00067
Au4 0.00066 0.00116 -0.00040
Pb1 0.00031 0.00084 -0.00233
Pb2 0.00111 -0.00033 0.00078
Pb3 -0.00019 -0.00012 -0.00102
Pb4 -0.00102 -0.00001 -0.00026
Pb5 -0.00069 -0.00104 0.00116
Pb6 -0.00025 -0.00042 0.00212
Pb7 0.00077 -0.00196 0.00174
Pb8 0.00248 0.00063 -0.00032
Pb9 -0.02603 -0.01111 -0.02783
Pb10 -0.00214 0.00151 0.00042
Pb11 0.00318 -0.01371 -0.00431
Pb12 -0.00031 -0.00010 -0.00367

O19 moved by 0.00120 0.01495 0.00000
O1 -0.00023 -0.00182 -0.00103
O2 -0.00077 0.00076 0.00120
O3 0.00146 -0.00015 0.00181
O4 -0.00055 0.00025 -0.00018
O5 0.00046 0.00137 0.00233
O6 0.00038 0.00097 -0.00022
O7 0.00035 -0.00073 -0.00068
O8 0.00055 0.00193 0.00059
O9 0.00080 -0.00039 0.00164
O10 -0.00082 -0.00085 -0.00067
O11 0.00045 -0.00045 0.00125
O12 -0.00109 0.00031 -0.00156
O13 -0.00062 -0.00036 -0.00033
O14 -0.00168 -0.00040 0.00045
O15 0.00148 0.00025 -0.00037
O16 0.01185 -0.00309 -0.00679
O17 -0.00080 -0.00051 0.00005
O18 -0.00321 -0.00502 0.00237
O19 0.02021 -0.11995 -0.05764
O20 -0.00047 -0.00183 -0.00154
O21 0.00203 0.02642 0.01569
O22 -0.00172 0.00047 -0.00151
O23 0.00372 -0.00435 0.00636
O24 0.00114 0.00369 -0.00217
K1 0.00013 0.00070 -0.00026
K2 0.00005 -0.00020 -0.00049
K3 0.00010 -0.00082 -0.00036
K4 -0.00001 -0.00057 -0.00028
K5 0.00032 -0.00016 0.00055
K6 -0.00038 0.00016 0.00041
K7 -0.00132 0.00325 0.00118
K8 0.00235 0.00349 0.00035
Ag1 0.00035 0.00067 0.00022
Ag2 -0.00004 -0.00002 -0.00010
Ag3 0.00029 -0.00064 -0.00105
Ag4 -0.04536 0.06375 0.04125
Au1 -0.00012 0.00000 0.00011
Au2 0.00049 0.00052 0.00010
Au3 -0.00012 0.00140 -0.00068
Au4 -0.00788 -0.00100 -0.00477
Pb1 0.00030 0.00089 -0.00229
Pb2 0.00120 -0.00089 0.00186
Pb3 -0.00015 -0.00006 -0.00098
Pb4 -0.00103 -0.00003 -0.00018
Pb5 -0.00069 -0.00103 0.00117
Pb6 -0.00031 -0.00057 0.00218
Pb7 0.00349 -0.00311 -0.00518
Pb8 0.00248 0.00051 -0.00046
Pb9 0.00692 0.01786 0.01034
Pb10 -0.00144 -0.00250 -0.00060
Pb11 0.00867 0.02455 -0.00003
Pb12 -0.00120 -0.00269 -0.00103

O19 moved by -0.00120 -0.01495 0.00000
O1 -0.00044 -0.00228 -0.00091
O2 -0.00066 0.00074 0.00068
O3 0.00211 -0.00156 0.00022
O4 -0.00048 0.00022 -0.00068
O5 0.00007 -0.00230 -0.00033
O6 0.00035 0.00086 -0.00082
O7 0.00046 -0.00087 -0.00123
O8 0.00068 0.00177 0.00004
O9 0.00086 -0.00044 0.00123
O10 -0.00067 -0.00087 -0.00103
O11 0.00042 -0.00058 0.00075
O12 -0.00123 -0.00005 -0.00217
O13 -0.00098 -0.00052 -0.00079
O14 0.00132 0.00145 0.00067
O15 0.00147 0.00019 -0.00063
O16 -0.00968 -0.00208 0.00518
O17 -0.00076 -0.00075 -0.00045
O18 0.00281 0.00549 -0.00433
O19 -0.02370 0.11866 0.05734
O20 0.00030 0.00192 0.00074
O21 -0.00287 -0.02121 -0.01253
O22 -0.00153 0.00090 0.00323
O23 -0.00244 0.00422 -0.00326
O24 0.00079 -0.00159 0.00283
K1 0.00008 0.00064 0.00039
K2 0.00008 -0.00029 0.00012
K3 0.00011 -0.00088 0.00005
K4 -0.00003 -0.00062 0.00012
K5 0.00000 -0.00050 0.00040
K6 -0.00005 -0.00033 0.00088
K7 0.00067 -0.00125 -0.00233
K8 -0.00202 -0.00284 -0.00175
Ag1 -0.00029 -0.00058 -0.00008
Ag2 0.00000 -0.00005 0.00002
Ag3 0.00048 -0.00026 -0.00060
Ag4 0.04694 -0.06509 -0.04136
Au1 -0.00040 0.00012 0.00022
Au2 0.00014 0.00081 0.00023
Au3 -0.00010 0.00139 -0.00072
Au4 0.00779 0.00225 0.00491
Pb1 0.00022 0.00099 -0.00182
Pb2 0.00083 0.00002 -0.00036
Pb3 -0.00001 0.00012 -0.00005
Pb4 -0.00110 0.00016 0.00034
Pb5 -0.00077 -0.00086 0.00171
Pb6 -0.00014 -0.00028 0.00303
Pb7 -0.00356 0.00083 0.00548
Pb8 0.00245 0.00091 0.00026
Pb9 -0.00692 -0.01842 -0.01106
Pb10 -0.00314 0.00285 0.00013
Pb11 -0.00898 -0.02276 0.00036
Pb12 0.00154 0.00257 -0.00231

O19 moved by 0.00166 0.00110 0.01487
O1 -0.00078 -0.00126 0.00148
O2 -0.00130 0.00146 0.00352
O3 0.00124 0.00057 0.00258
O4 -0.00087 0.00047 0.00157
O5 0.00172 0.00186 0.00369
O6 0.00056 0.00171 0.00190
O7 -0.00013 -0.00008 0.00160
O8 0.00003 0.00248 0.00290
O9 0.00050 -0.00020 0.00340
O10 -0.00094 -0.00060 0.00067
O11 0.00060 0.00027 0.00340
O12 -0.00093 0.00088 0.00052
O13 -0.00078 -0.00058 0.00197
O14 -0.00240 0.00033 0.00071
O15 0.00139 0.00043 0.00142
O16 0.01077 -0.00827 0.00356
O17 -0.00078 -0.00009 0.00266
O18 -0.01156 -0.00273 0.00832
O19 -0.00111 -0.06547 -0.16196
O20 -0.00169 -0.00065 -0.00960
O21 -0.00144 0.01599 0.00059
O22 -0.00188 -0.00057 0.00126
O23 0.00413 0.00149 -0.00495
O24 0.00037 0.00242 0.00091
K1 0.00008 0.00092 -0.00186
K2 0.00011 -0.00005 -0.00211
K3 0.00004 -0.00059 -0.00201
K4 0.00005 -0.00040 -0.00194
K5 0.00000 0.00005 -0.00214
K6 -0.00024 0.00040 -0.00211
K7 0.00065 0.00025 0.00692
K8 -0.00044 -0.00039 0.00634
Ag1 -0.00017 0.00007 0.00048
Ag2 -0.00015 0.00018 -0.00060
Ag3 0.00063 -0.00086 -0.00214
Ag4 -0.03108 0.03800 0.04441
Au1 0.00136 -0.00139 -0.00033
Au2 0.00192 -0.00072 -0.00044
Au3 -0.00041 0.00121 -0.00037
Au4 -0.00104 0.00144 -0.00127
Pb1 0.00065 0.00016 -0.00444
Pb2 0.00138 -0.00096 -0.00128
Pb3 -0.00090 -0.00112 -0.00480
Pb4 -0.00077 -0.00065 -0.00246
Pb5 -0.00036 -0.00176 -0.00095
Pb6 -0.00088 -0.00112 -0.00156
Pb7 0.00378 -0.00466 -0.00122
Pb8 0.00282 0.00021 -0.00242
Pb9 0.03795 0.02312 0.09015
Pb10 -0.00214 -0.00371 -0.00088
Pb11 -0.00747 0.00370 0.02012
Pb12 -0.00012 -0.00122 -0.00321

O19 moved by -0.00166 -0.00110 -0.01487
O1 0.00010 -0.00284 -0.00341
O2 -0.00014 0.00005 -0.00163
O3 0.00234 -0.00228 -0.00053
O4 -0.00016 0.00001 -0.00242
O5 -0.00122 -0.00281 -0.00168
O6 0.00017 0.00012 -0.00293
O7 0.00093 -0.00152 -0.00350
O8 0.00120 0.00123 -0.00225
O9 0.00116 -0.00062 -0.00052
O10 -0.00054 -0.00112 -0.00236
O11 0.00027 -0.00129 -0.00140
O12 -0.00139 -0.00062 -0.00423
O13 -0.00081 -0.00031 -0.00308
O14 0.00193 0.00066 0.00016
O15 0.00156 0.00001 -0.00242
O16 -0.00824 0.00274 -0.00512
O17 -0.00078 -0.00117 -0.00303
O18 0.01069 0.00328 -0.00970
O19 -0.00496 0.06200 0.15314
O20 0.00149 0.00055 0.00899
O21 0.00051 -0.01090 0.00218
O22 -0.00139 0.00194 0.00049
O23 -0.00276 -0.00165 0.00790
O24 0.00157 -0.00033 -0.00022
K1 0.00013 0.00042 0.00199
K2 0.00002 -0.00044 0.00173
K3 0.00017 -0.00110 0.00170
K4 -0.00009 -0.00080 0.00177
K5 0.00033 -0.00071 0.00306
K6 -0.00020 -0.00057 0.00337
K7 -0.00111 0.00151 -0.00792
K8 0.00045 0.00067 -0.00753
Ag1 0.00023 0.00001 -0.00034
Ag2 0.00011 -0.00025 0.00052
Ag3 0.00012 -0.00003 0.00050
Ag4 0.03147 -0.03873 -0.04290
Au1 -0.00188 0.00151 0.00066
Au2 -0.00128 0.00205 0.00078
Au3 0.00018 0.00156 -0.00102
Au4 0.00100 -0.00011 0.00131
Pb1 -0.00012 0.00171 0.00032
Pb2 0.00065 0.00008 0.00278
Pb3 0.00073 0.00117 0.00375
Pb4 -0.00136 0.00079 0.00261
Pb5 -0.00111 -0.00013 0.00382
Pb6 0.00043 0.00027 0.00675
Pb7 -0.00377 0.00224 0.00154
Pb8 0.00211 0.00122 0.00221
Pb9 -0.03428 -0.02100 -0.08419
Pb10 -0.00241 0.00412 0.00044
Pb11 0.00748 -0.00170 -0.01993
Pb12 0.00045 0.00110 -0.00018

O20 moved by 0.01500 0.00000 0.00002
O1 -0.00023 -0.00309 -0.00243
O2 -0.00053 0.00078 0.00066
O3 0.02456 -0.00779 0.00009
O4 -0.00046 0.00021 -0.00078
O5 -0.00047 -0.00353 -0.00540
O6 0.00034 0.00091 -0.00091
O7 0.00047 -0.00088 -0.00126
O8 0.00068 0.00178 0.00003
O9 0.00089 -0.00039 0.00125
O10 -0.00073 -0.00090 -0.00104
O11 0.00040 -0.00057 0.00073
O12 -0.00117 0.00004 -0.00214
O13 -0.00070 -0.00051 -0.00094
O14 -0.00018 0.00072 0.00055
O15 0.00150 0.00019 -0.00067
O16 0.00010 -0.00312 -0.00115
O17 -0.00079 -0.00073 -0.00046
O18 0.00092 0.00148 -0.00021
O19 -0.00546 -0.00097 -0.00191
O20 -0.11048 0.03603 0.01014
O21 0.00047 0.00215 0.00133
O22 -0.00849 0.00165 0.00068
O23 -0.00127 0.00004 0.00147
O24 0.01854 0.00228 0.00406
K1 -0.00017 0.00051 0.00066
K2 0.00042 -0.00057 -0.00008
K3 0.00011 -0.00088 0.00006
K4 -0.00003 -0.00062 0.00013
K5 0.00023 -0.00032 0.00060
K6 -0.00028 0.00002 0.00088
K7 0.00243 -0.00152 -0.00053
K8 0.00316 0.00223 -0.00111
Ag1 -0.00001 -0.00044 -0.00045
Ag2 0.00001 -0.00002 0.00003
Ag3 0.00032 -0.00043 -0.00064
Ag4 0.06296 -0.04958 -0.03571
Au1 -0.00085 0.00045 0.00055
Au2 0.00013 0.00083 0.00024
Au3 -0.00008 0.00139 -0.00074
Au4 0.00043 0.00084 -0.00113
Pb1 0.00020 0.00098 -0.00183
Pb2 0.00019 0.00029 -0.00095
Pb3 -0.00002 0.00005 0.00001
Pb4 -0.00110 0.00015 0.00035
Pb5 -0.00078 -0.00085 0.00176
Pb6 -0.00011 -0.00030 0.00309
Pb7 0.00004 -0.00134 0.00000
Pb8 0.00241 0.00078 0.00015
Pb9 0.00028 -0.00016 0.00121
Pb10 -0.01351 0.01170 0.00742
Pb11 -0.00034 -0.00060 -0.00076
Pb12 0.02605 0.01165 0.02513

O20 moved by -0.01500 0.00000 -0.00002
O1 -0.00043 -0.00101 0.00051
O2 -0.00091 0.00073 0.00123
O3 -0.02077 0.00611 0.00183
O4 -0.00057 0.00027 -0.00007
O5 0.00086 0.00257 0.00736
O6 0.00039 0.00092 -0.00013
O7 0.00033 -0.00072 -0.00064
O8 0.00055 0.00192 0.00061
O9 0.00077 -0.00044 0.00163
O10 -0.00075 -0.00082 -0.00066
O11 0.00047 -0.00045 0.00127
O12 -0.00115 0.00022 -0.00157
O13 -0.00090 -0.00038 -0.00017
O14 -0.00016 0.00037 0.00061
O15 0.00145 0.00025 -0.00033
O16 0.00203 -0.00213 -0.00047
O17 -0.00077 -0.00053 0.00008
O18 -0.00137 -0.00092 -0.00161
O19 0.00430 -0.00098 0.00023
O20 0.11097 -0.03854 -0.01089
O21 -0.00131 0.00256 0.00153
O22 0.00516 -0.00004 0.00117
O23 0.00246 -0.00019 0.00160
O24 -0.01665 -0.00034 -0.00357
K1 0.00038 0.00084 -0.00053
K2 -0.00029 0.00008 -0.00031
K3 0.00010 -0.00082 -0.00037
K4 -0.00001 -0.00057 -0.00030
K5 0.00010 -0.00035 0.00033
K6 -0.00015 -0.00018 0.00038
K7 -0.00273 0.00304 -0.00037
K8 -0.00329 -0.00218 0.00001
Ag1 0.00003 0.00051 0.00057
Ag2 -0.00005 -0.00005 -0.00011
Ag3 0.00045 -0.00047 -0.00101
Ag4 -0.06541 0.05256 0.03933
Au1 0.00032 -0.00033 -0.00023
Au2 0.00050 0.00050 0.00010
Au3 -0.00014 0.00139 -0.00065
Au4 -0.00046 0.00049 0.00123
Pb1 0.00033 0.00090 -0.00229
Pb2 0.00191 -0.00115 0.00248
Pb3 -0.00015 0.00001 -0.00105
Pb4 -0.00103 -0.00001 -0.00020
Pb5 -0.00068 -0.00104 0.00112
Pb6 -0.00034 -0.00055 0.00211
Pb7 -0.00008 -0.00101 0.00030
Pb8 0.00253 0.00064 -0.00036
Pb9 -0.00055 -0.00025 -0.00236
Pb10 0.00993 -0.01074 -0.00827
Pb11 0.00071 0.00253 0.00081
Pb12 -0.02594 -0.01223 -0.02993

O20 moved by 0.00120 0.01495 0.00000
O1 -0.00121 -0.00353 -0.00106
O2 -0.00064 0.00102 0.00135
O3 0.00897 -0.00557 -0.00674
O4 -0.00054 0.00030 -0.00025
O5 -0.00240 -0.00594 0.00419
O6 0.00038 0.00111 -0.00024
O7 0.00033 -0.00068 -0.00058
O8 0.00053 0.00194 0.00070
O9 0.00073 -0.00039 0.00176
O10 -0.00076 -0.00082 -0.00062
O11 0.00049 -0.00031 0.00140
O12 -0.00114 0.00023 -0.00151
O13 -0.00087 -0.00043 -0.00014
O14 0.00000 0.00064 0.00054
O15 0.00145 0.00025 -0.00023
O16 0.00067 -0.00232 -0.00011
O17 -0.00077 -0.00054 0.00021
O18 0.00000 0.00201 0.00057
O19 -0.00153 -0.00292 -0.00139
O20 0.02952 -0.11824 -0.06608
O21 -0.00072 0.00202 -0.00094
O22 -0.00151 0.02613 0.01522
O23 0.00077 0.00256 -0.00075
O24 0.00431 -0.00322 0.00492
K1 0.00031 0.00082 0.00018
K2 -0.00015 -0.00003 -0.00033
K3 0.00010 -0.00081 -0.00044
K4 -0.00001 -0.00057 -0.00036
K5 0.00018 -0.00029 0.00008
K6 -0.00023 -0.00004 0.00027
K7 -0.00148 0.00359 0.00118
K8 0.00166 0.00272 0.00086
Ag1 -0.00422 -0.00271 -0.00191
Ag2 -0.00002 0.00003 -0.00012
Ag3 0.00048 -0.00048 -0.00101
Ag4 -0.04955 0.06769 0.04400
Au1 -0.00037 -0.00017 0.00015
Au2 0.00055 0.00046 0.00008
Au3 -0.00016 0.00137 -0.00064
Au4 0.00060 0.00131 0.00053
Pb1 0.00029 0.00067 -0.00253
Pb2 0.00468 -0.00169 -0.00473
Pb3 -0.00023 -0.00025 -0.00114
Pb4 -0.00102 -0.00003 -0.00029
Pb5 -0.00068 -0.00108 0.00112
Pb6 -0.00034 -0.00054 0.00197
Pb7 0.00018 -0.00154 0.00114
Pb8 0.00253 0.00064 -0.00043
Pb9 -0.00155 -0.00267 -0.00014
Pb10 0.00342 0.02063 0.00143
Pb11 0.00087 -0.00142 -0.00055
Pb12 0.00805 0.02110 0.01145

O20 moved by -0.00120 -0.01495 0.00000
O1 0.00055 -0.00053 -0.00083
O2 -0.00079 0.00049 0.00055
O3 -0.00545 0.00381 0.00877
O4 -0.00048 0.00018 -0.00059
O5 0.00289 0.00508 -0.00208
O6 0.00035 0.00072 -0.00078
O7 0.00048 -0.00092 -0.00131
O8 0.00070 0.00177 -0.00004
O9 0.00093 -0.00043 0.00113
O10 -0.00072 -0.00090 -0.00107
O11 0.00038 -0.00071 0.00061
O12 -0.00118 0.00003 -0.00220
O13 -0.00073 -0.00046 -0.00096
O14 -0.00034 0.00045 0.00063
O15 0.00150 0.00019 -0.00076
O16 0.00147 -0.00290 -0.00150
O17 -0.00080 -0.00072 -0.00058
O18 -0.00045 -0.00146 -0.00241
O19 0.00006 0.00076 -0.00039
O20 -0.02739 0.11755 0.06376
O21 -0.00012 0.00267 0.00380
O22 -0.00171 -0.02526 -0.01379
O23 0.00043 -0.00272 0.00385
O24 -0.00245 0.00529 -0.00427
K1 -0.00010 0.00052 -0.00007
K2 0.00028 -0.00045 -0.00006
K3 0.00011 -0.00088 0.00012
K4 -0.00003 -0.00063 0.00019
K5 0.00014 -0.00038 0.00084
K6 -0.00020 -0.00013 0.00099
K7 0.00129 -0.00216 -0.00200
K8 -0.00200 -0.00292 -0.00183
Ag1 0.00434 0.00282 0.00207
Ag2 -0.00002 -0.00009 0.00004
Ag3 0.00029 -0.00042 -0.00064
Ag4 0.04643 -0.06549 -0.04004
Au1 -0.00014 0.00029 0.00018
Au2 0.00009 0.00086 0.00025
Au3 -0.00007 0.00141 -0.00074
Au4 -0.00064 0.00003 -0.00041
Pb1 0.00023 0.00120 -0.00160
Pb2 -0.00265 0.00077 0.00625
Pb3 0.00006 0.00031 0.00007
Pb4 -0.00111 0.00017 0.00043
Pb5 -0.00078 -0.00081 0.00175
Pb6 -0.00012 -0.00031 0.00320
Pb7 -0.00024 -0.00081 -0.00084
Pb8 0.00241 0.00078 0.00021
Pb9 0.00131 0.00225 -0.00102
Pb10 -0.00750 -0.02018 -0.00208
Pb11 -0.00050 0.00338 0.00063
Pb12 -0.00802 -0.02111 -0.01540

O20 moved by 0.00166 0.00110 0.01487
O1 -0.00170 -0.00194 0.00005
O2 -0.00102 0.00109 0.00355
O3 0.01067 -0.00921 0.00470
O4 -0.00079 0.00048 0.00187
O5 -0.00991 -0.00332 0.00884
O6 0.00045 0.00154 0.00230
O7 -0.00016 -0.00007 0.00171
O8 0.00003 0.00250 0.00293
O9 0.00044 -0.00029 0.00340
O10 -0.00091 -0.00055 0.00076
O11 0.00064 0.00021 0.00341
O12 -0.00097 0.00098 0.00067
O13 -0.00115 -0.00014 0.00231
O14 -0.00024 0.00080 0.00316
O15 0.00130 0.00045 0.00119
O16 0.00062 -0.00160 0.00028
O17 -0.00067 0.00015 0.00236
O18 0.00123 0.00259 0.00187
O19 -0.00204 -0.00220 -0.01027
O20 0.00335 -0.06942 -0.15421
O21 -0.00054 0.00134 0.00144
O22 -0.00264 0.01769 -0.00027
O23 -0.00001 0.00145 0.00225
O24 0.00449 0.00296 -0.00638
K1 -0.00005 0.00100 -0.00241
K2 0.00005 0.00020 -0.00276
K3 0.00004 -0.00059 -0.00206
K4 0.00006 -0.00039 -0.00200
K5 0.00011 -0.00005 -0.00156
K6 -0.00015 0.00005 -0.00149
K7 0.00093 -0.00027 0.00700
K8 -0.00035 -0.00049 0.00633
Ag1 -0.00025 0.00024 0.00068
Ag2 -0.00018 0.00012 -0.00060
Ag3 0.00132 -0.00122 -0.00225
Ag4 -0.03405 0.04229 0.04530
Au1 0.00047 -0.00082 -0.00048
Au2 0.00196 -0.00077 -0.00046
Au3 -0.00038 0.00131 -0.00032
Au4 -0.00050 0.00039 0.00211
Pb1 0.00065 0.00034 -0.00452
Pb2 0.00396 -0.00365 -0.00024
Pb3 -0.00079 -0.00093 -0.00496
Pb4 -0.00075 -0.00067 -0.00241
Pb5 -0.00036 -0.00179 -0.00114
Pb6 -0.00109 -0.00139 -0.00168
Pb7 0.00035 -0.00151 -0.00177
Pb8 0.00290 0.00000 -0.00247
Pb9 -0.00031 -0.00118 -0.00190
Pb10 -0.00820 0.00442 0.01731
Pb11 -0.00020 -0.00302 -0.00069
Pb12 0.03436 0.02285 0.08151

O20 moved by -0.00166 -0.00110 -0.01487
O1 0.00112 -0.00205 -0.00172
O2 -0.00042 0.00042 -0.00166
O3 -0.00753 0.00782 -0.00271
O4 -0.00024 0.00000 -0.00273
O5 0.01083 0.00237 -0.00727
O6 0.00028 0.00029 -0.00334
O7 0.00096 -0.00153 -0.00362
O8 0.00120 0.00120 -0.00228
O9 0.00122 -0.00054 -0.00052
O10 -0.00057 -0.00117 -0.00246
O11 0.00022 -0.00123 -0.00142
O12 -0.00135 -0.00072 -0.00439
O13 -0.00044 -0.00076 -0.00343
O14 -0.00010 0.00029 -0.00201
O15 0.00165 0.00000 -0.00220
O16 0.00150 -0.00363 -0.00191
O17 -0.00089 -0.00142 -0.00275
O18 -0.00165 -0.00202 -0.00370
O19 0.00063 0.00021 0.00828
O20 0.00113 0.07105 0.16042
O21 -0.00029 0.00334 0.00139
O22 -0.00052 -0.01673 0.00211
O23 0.00119 -0.00160 0.00081
O24 -0.00270 -0.00088 0.00718
K1 0.00026 0.00034 0.00255
K2 0.00008 -0.00068 0.00239
K3 0.00017 -0.00111 0.00176
K4 -0.00009 -0.00081 0.00183
K5 0.00022 -0.00062 0.00250
K6 -0.00029 -0.00022 0.00276
K7 -0.00131 0.00193 -0.00800
K8 0.00031 0.00068 -0.00751
Ag1 0.00032 -0.00015 -0.00049
Ag2 0.00013 -0.00018 0.00052
Ag3 -0.00055 0.00032 0.00060
Ag4 0.03214 -0.04063 -0.04300
Au1 -0.00096 0.00092 0.00080
Au2 -0.00133 0.00210 0.00079
Au3 0.00016 0.00147 -0.00107
Au4 0.00046 0.00095 -0.00199
Pb1 -0.00012 0.00153 0.00040
Pb2 -0.00198 0.00285 0.00172
Pb3 0.00062 0.00098 0.00392
Pb4 -0.00138 0.00080 0.00256
Pb5 -0.00111 -0.00010 0.00402
Pb6 0.00064 0.00054 0.00688
Pb7 -0.00041 -0.00082 0.00208
Pb8 0.00204 0.00142 0.00226
Pb9 0.00008 0.00076 0.00080
Pb10 0.00396 -0.00411 -0.01794
Pb11 0.00053 0.00491 0.00074
Pb12 -0.03785 -0.02579 -0.09195

O21 moved by 0.01500 0.00000 0.00002
O1 -0.00029 -0.00208 -0.00104
O2 -0.00069 0.00072 0.00081
O3 0.00176 -0.00099 0.00091
O4 -0.00049 0.00023 -0.00053
O5 0.00026 -0.00053 0.00082
O6 0.00035 0.00088 -0.00065
O7 0.00043 -0.00083 -0.00108
O8 0.00065 0.00178 0.00018
O9 0.00085 -0.00043 0.00133
O10 -0.00045 -0.00077 -0.00100
O11 0.00042 -0.00055 0.00087
O12 -0.00127 -0.00015 -0.00214
O13 -0.00175 -0.00078 -0.00086
O14 0.02102 0.00962 0.00728
O15 0.00146 0.00009 -0.00045
O16 -0.00585 0.01476 0.00064
O17 -0.00080 -0.00091 -0.00019
O18 -0.00172 0.00771 -0.00169
O19 -0.00711 0.00206 -0.00135
O20 0.00069 -0.00035 -0.00054
O21 -0.13413 -0.05378 -0.03920
O22 -0.00055 0.00073 0.00085
O23 0.01794 -0.00283 0.00107
O24 0.00016 0.00097 0.00055
K1 0.00011 0.00066 0.00017
K2 0.00006 -0.00025 -0.00008
K3 0.00010 -0.00087 -0.00003
K4 -0.00002 -0.00063 0.00003
K5 -0.00033 0.00000 0.00005
K6 0.00041 -0.00002 -0.00038
K7 0.00235 0.00124 0.00160
K8 0.00365 -0.00158 -0.00378
Ag1 0.00003 -0.00001 0.00017
Ag2 -0.00001 -0.00004 -0.00001
Ag3 0.00098 -0.00036 -0.00064
Ag4 -0.00016 0.00082 0.00111
Au1 -0.00033 0.00013 0.00020
Au2 0.00022 0.00073 0.00021
Au3 -0.00019 0.00130 -0.00064
Au4 0.09362 0.07358 0.02991
Pb1 0.00024 0.00098 -0.00193
Pb2 0.00094 -0.00044 0.00063
Pb3 -0.00005 0.00008 -0.00030
Pb4 -0.00112 0.00020 0.00017
Pb5 -0.00075 -0.00090 0.00157
Pb6 -0.00006 -0.00022 0.00281
Pb7 -0.01527 -0.01553 -0.00243
Pb8 0.00232 0.00107 0.00063
Pb9 0.02687 -0.03806 0.00824
Pb10 -0.00234 0.00056 -0.00036
Pb11 -0.00250 0.00301 -0.00030
Pb12 0.00032 -0.00001 -0.00119

O21 moved by -0.01500 0.00000 -0.00002
O1 -0.00039 -0.00201 -0.00088
O2 -0.00074 0.00079 0.00109
O3 0.00180 -0.00072 0.00114
O4 -0.00054 0.00025 -0.00032
O5 0.00027 -0.00038 0.00122
O6 0.00038 0.00096 -0.00038
O7 0.00037 -0.00077 -0.00081
O8 0.00058 0.00193 0.00048
O9 0.00081 -0.00040 0.00156
O10 -0.00104 -0.00095 -0.00069
O11 0.00044 -0.00047 0.00114
O12 -0.00104 0.00043 -0.00156
O13 0.00017 -0.00010 -0.00025
O14 -0.02158 -0.00861 -0.00605
O15 0.00149 0.00035 -0.00055
O16 0.00786 -0.01956 -0.00225
O17 -0.00076 -0.00034 -0.00019
O18 0.00138 -0.00728 -0.00018
O19 0.00598 -0.00396 -0.00040
O20 -0.00109 0.00040 -0.00015
O21 0.13134 0.05527 0.03959
O22 -0.00272 0.00063 0.00088
O23 -0.01669 0.00248 0.00196
O24 0.00177 0.00113 0.00013
K1 0.00011 0.00068 -0.00005
K2 0.00007 -0.00023 -0.00030
K3 0.00011 -0.00082 -0.00029
K4 -0.00002 -0.00057 -0.00020
K5 0.00065 -0.00067 0.00089
K6 -0.00085 -0.00015 0.00166
K7 -0.00291 0.00044 -0.00280
K8 -0.00356 0.00177 0.00237
Ag1 0.00003 0.00010 -0.00003
Ag2 -0.00003 -0.00002 -0.00007
Ag3 -0.00022 -0.00055 -0.00099
Ag4 -0.00052 -0.00039 0.00078
Au1 -0.00018 -0.00002 0.00013
Au2 0.00042 0.00060 0.00012
Au3 -0.00003 0.00148 -0.00075
Au4 -0.09125 -0.06820 -0.02802
Pb1 0.00029 0.00089 -0.00220
Pb2 0.00109 -0.00043 0.00086
Pb3 -0.00013 -0.00003 -0.00077
Pb4 -0.00101 -0.00007 -0.00003
Pb5 -0.00071 -0.00099 0.00130
Pb6 -0.00039 -0.00064 0.00238
Pb7 0.01476 0.01329 0.00316
Pb8 0.00262 0.00033 -0.00087
Pb9 -0.02697 0.03646 -0.00889
Pb10 -0.00222 -0.00021 -0.00011
Pb11 0.00278 -0.00104 0.00037
Pb12 0.00001 -0.00011 -0.00217

O21 moved by 0.00120 0.01495 0.00000
O1 -0.00037 -0.00198 -0.00074
O2 -0.00077 0.00082 0.00118
O3 0.00161 -0.00077 0.00109
O4 -0.00054 0.00026 -0.00024
O5 0.00050 -0.00007 0.00134
O6 0.00038 0.00099 -0.00029
O7 0.00035 -0.00073 -0.00071
O8 0.00057 0.00189 0.00053
O9 0.00080 -0.00040 0.00162
O10 -0.00062 -0.00078 -0.00065
O11 0.00045 -0.00044 0.00122
O12 -0.00132 0.00007 -0.00164
O13 -0.00144 -0.00013 0.00050
O14 -0.00445 0.00130 -0.00379
O15 0.00140 0.00030 -0.00035
O16 0.01784 0.01060 0.00291
O17 -0.00063 -0.00054 -0.00004
O18 0.00681 0.00995 -0.00752
O19 0.00037 0.02255 0.01026
O20 -0.00031 -0.00034 -0.00132
O21 -0.07019 -0.23623 -0.03159
O22 -0.00156 0.00070 0.00112
O23 -0.00072 0.00520 0.00030
O24 0.00082 0.00105 0.00031
K1 0.00011 0.00070 -0.00012
K2 0.00006 -0.00022 -0.00037
K3 0.00009 -0.00083 -0.00032
K4 -0.00001 -0.00059 -0.00026
K5 -0.00044 -0.00111 -0.00016
K6 0.00048 -0.00143 -0.00027
K7 0.00022 0.00352 0.00034
K8 0.00003 0.00204 0.00011
Ag1 0.00003 -0.00002 0.00008
Ag2 -0.00003 -0.00001 -0.00009
Ag3 -0.00034 0.00038 0.00033
Ag4 0.00292 -0.00081 0.00005
Au1 -0.00010 -0.00007 0.00012
Au2 0.00045 0.00054 0.00011
Au3 -0.00016 0.00140 -0.00065
Au4 0.08117 0.13371 0.03663
Pb1 0.00030 0.00086 -0.00228
Pb2 0.00112 -0.00050 0.00053
Pb3 -0.00016 -0.00008 -0.00092
Pb4 -0.00103 0.00000 -0.00009
Pb5 -0.00070 -0.00102 0.00122
Pb6 -0.00047 -0.00060 0.00202
Pb7 -0.00371 0.00855 0.00436
Pb8 0.00272 0.00094 -0.00028
Pb9 -0.01941 0.05123 -0.01255
Pb10 -0.00240 -0.00057 -0.00017
Pb11 -0.00990 -0.00925 0.00088
Pb12 0.00017 -0.00004 -0.00174

O21 moved by -0.00120 -0.01495 0.00000
O1 -0.00031 -0.00212 -0.00120
O2 -0.00066 0.00069 0.00071
O3 0.00196 -0.00095 0.00093
O4 -0.00048 0.00021 -0.00062
O5 0.00002 -0.00088 0.00067
O6 0.00035 0.00084 -0.00075
O7 0.00045 -0.00087 -0.00119
O8 0.00066 0.00181 0.00012
O9 0.00086 -0.00043 0.00126
O10 -0.00086 -0.00094 -0.00106
O11 0.00042 -0.00059 0.00077
O12 -0.00100 0.00019 -0.00208
O13 -0.00016 -0.00077 -0.00162
O14 0.00441 0.00001 0.00517
O15 0.00155 0.00014 -0.00064
O16 -0.01525 -0.01535 -0.00433
O17 -0.00093 -0.00073 -0.00033
O18 -0.00766 -0.00975 0.00598
O19 -0.00175 -0.02530 -0.01284
O20 -0.00004 0.00034 0.00063
O21 0.05951 0.23936 0.02929
O22 -0.00170 0.00067 0.00065
O23 0.00207 -0.00521 0.00271
O24 0.00111 0.00101 0.00039
K1 0.00010 0.00064 0.00025
K2 0.00007 -0.00027 -0.00001
K3 0.00012 -0.00087 0.00002
K4 -0.00003 -0.00061 0.00009
K5 0.00076 0.00046 0.00107
K6 -0.00092 0.00127 0.00151
K7 -0.00063 -0.00180 -0.00132
K8 -0.00004 -0.00182 -0.00134
Ag1 0.00002 0.00010 0.00006
Ag2 -0.00001 -0.00005 0.00001
Ag3 0.00112 -0.00128 -0.00199
Ag4 -0.00372 0.00130 0.00187
Au1 -0.00042 0.00019 0.00021
Au2 0.00018 0.00079 0.00023
Au3 -0.00007 0.00137 -0.00074
Au4 -0.07459 -0.12461 -0.03333
Pb1 0.00023 0.00101 -0.00183
Pb2 0.00091 -0.00037 0.00097
Pb3 -0.00001 0.00014 -0.00012
Pb4 -0.00110 0.00013 0.00023
Pb5 -0.00077 -0.00087 0.00166
Pb6 0.00003 -0.00024 0.00318
Pb7 0.00344 -0.01122 -0.00398
Pb8 0.00222 0.00049 0.00008
Pb9 0.02222 -0.05751 0.01329
Pb10 -0.00215 0.00097 -0.00028
Pb11 0.01027 0.01129 -0.00079
Pb12 0.00018 -0.00005 -0.00162

O21 moved by 0.00166 0.00110 0.01487
O1 -0.00080 -0.00171 0.00079
O2 -0.00106 0.00124 0.00248
O3 0.00160 -0.00098 0.00171
O4 -0.00071 0.00039 0.00073
O5 0.00047 -0.00073 0.00193
O6 0.00048 0.00140 0.00089
O7 0.00009 -0.00038 0.00055
O8 0.00030 0.00223 0.00177
O9 0.00062 -0.00030 0.00261
O10 -0.00088 -0.00060 0.00019
O11 0.00054 -0.00003 0.00243
O12 -0.00099 0.00077 -0.00038
O13 -0.00127 0.00018 0.00053
O14 0.00114 -0.00446 0.00582
O15 0.00139 0.00025 0.00014
O16 0.00303 0.00364 -0.01431
O17 -0.00076 0.00006 0.00091
O18 -0.00337 -0.00318 -0.00671
O19 -0.00123 0.01496 -0.00194
O20 -0.00020 -0.00237 -0.00022
O21 -0.05842 -0.04856 -0.08146
O22 -0.00174 0.00079 0.00426
O23 0.00301 0.00129 -0.00848
O24 0.00084 0.00018 0.00375
K1 0.00006 0.00082 -0.00098
K2 0.00011 -0.00011 -0.00122
K3 0.00007 -0.00070 -0.00126
K4 0.00002 -0.00049 -0.00120
K5 -0.00024 0.00022 0.00033
K6 0.00008 0.00038 0.00059
K7 0.00191 0.00197 0.00399
K8 -0.00216 0.00126 0.00444
Ag1 -0.00027 -0.00041 -0.00011
Ag2 -0.00009 0.00010 -0.00037
Ag3 0.00171 -0.00210 0.00033
Ag4 0.00032 0.00044 0.00145
Au1 0.00076 -0.00086 -0.00016
Au2 0.00125 -0.00014 -0.00019
Au3 -0.00021 0.00145 -0.00043
Au4 0.04944 0.05866 0.04377
Pb1 0.00049 0.00045 -0.00349
Pb2 0.00124 -0.00082 -0.00141
Pb3 -0.00058 -0.00067 -0.00305
Pb4 -0.00089 -0.00031 -0.00122
Pb5 -0.00051 -0.00143 0.00004
Pb6 -0.00073 -0.00128 0.00031
Pb7 -0.00743 0.00157 0.01573
Pb8 0.00246 -0.00010 -0.00149
Pb9 0.01658 -0.02567 0.02599
Pb10 -0.00225 0.00129 -0.00105
Pb11 -0.00381 0.00132 0.00704
Pb12 0.00057 0.00107 -0.00436

O21 moved by -0.00166 -0.00110 -0.01487
O1 0.00012 -0.00240 -0.00274
O2 -0.00037 0.00027 -0.00061
O3 0.00197 -0.00072 0.00032
O4 -0.00031 0.00008 -0.00159
O5 0.00006 -0.00019 0.00009
O6 0.00025 0.00042 -0.00193
O7 0.00072 -0.00122 -0.00247
O8 0.00093 0.00147 -0.00114
O9 0.00104 -0.00053 0.00026
O10 -0.00060 -0.00112 -0.00189
O11 0.00033 -0.00100 -0.00045
O12 -0.00134 -0.00052 -0.00335
O13 -0.00034 -0.00106 -0.00166
O14 -0.00130 0.00545 -0.00461
O15 0.00156 0.00019 -0.00116
O16 -0.00079 -0.00870 0.01266
O17 -0.00080 -0.00132 -0.00132
O18 0.00301 0.00383 0.00484
O19 -0.00001 -0.01724 0.00012
O20 -0.00017 0.00245 -0.00047
O21 0.05675 0.05219 0.08641
O22 -0.00152 0.00058 -0.00258
O23 -0.00189 -0.00145 0.01160
O24 0.00109 0.00193 -0.00312
K1 0.00015 0.00051 0.00112
K2 0.00002 -0.00037 0.00085
K3 0.00014 -0.00099 0.00096
K4 -0.00006 -0.00071 0.00104
K5 0.00056 -0.00089 0.00062
K6 -0.00051 -0.00054 0.00071
K7 -0.00272 -0.00034 -0.00550
K8 0.00251 -0.00111 -0.00611
Ag1 0.00033 0.00050 0.00025
Ag2 0.00005 -0.00017 0.00029
Ag3 -0.00095 0.00121 -0.00195
Ag4 -0.00103 -0.00003 0.00042
Au1 -0.00129 0.00099 0.00049
Au2 -0.00062 0.00148 0.00052
Au3 -0.00001 0.00134 -0.00097
Au4 -0.04854 -0.05608 -0.04427
Pb1 0.00003 0.00143 -0.00061
Pb2 0.00079 -0.00005 0.00294
Pb3 0.00041 0.00073 0.00202
Pb4 -0.00124 0.00046 0.00139
Pb5 -0.00096 -0.00046 0.00285
Pb6 0.00028 0.00042 0.00490
Pb7 0.00699 -0.00395 -0.01544
Pb8 0.00246 0.00152 0.00129
Pb9 -0.01679 0.02527 -0.02760
Pb10 -0.00230 -0.00096 0.00060
Pb11 0.00414 0.00057 -0.00708
Pb12 -0.00024 -0.00120 0.00103

O22 moved by 0.01500 0.00000 0.00002
O1 0.02082 0.00295 0.00477
O2 -0.00187 0.00087 0.00054
O3 -0.00479 0.00243 0.00134
O4 -0.00063 0.00000 -0.00065
O5 -0.00225 0.00847 0.00073
O6 0.00041 0.00064 -0.00089
O7 0.00048 -0.00092 -0.00127
O8 0.00067 0.00178 0.00004
O9 0.00141 -0.00021 0.00127
O10 -0.00072 -0.00090 -0.00103
O11 0.00020 -0.00088 0.00058
O12 -0.00118 0.00004 -0.00214
O13 -0.00076 -0.00048 -0.00088
O14 -0.00013 0.00055 0.00036
O15 0.00150 0.00020 -0.00068
O16 0.00103 -0.00272 -0.00096
O17 -0.00080 -0.00072 -0.00047
O18 -0.00021 0.00021 -0.00122
O19 0.00062 -0.00127 -0.00131
O20 -0.00703 0.00060 -0.00075
O21 0.00067 0.00233 0.00120
O22 -0.11225 -0.02644 -0.01678
O23 -0.00026 -0.00015 0.00150
O24 0.02041 -0.00225 0.00179
K1 -0.00019 0.00087 0.00036
K2 0.00045 -0.00014 -0.00053
K3 0.00010 -0.00088 0.00008
K4 -0.00002 -0.00064 0.00013
K5 0.00017 -0.00036 0.00068
K6 -0.00023 -0.00009 0.00087
K7 0.00198 0.00136 0.00047
K8 0.00336 -0.00094 -0.00254
Ag1 0.05894 0.05451 0.01804
Ag2 -0.00003 -0.00006 -0.00008
Ag3 0.00029 -0.00038 -0.00066
Ag4 -0.00039 0.00062 0.00085
Au1 -0.00023 -0.00031 0.00057
Au2 0.00012 0.00082 0.00024
Au3 -0.00008 0.00140 -0.00073
Au4 0.00005 0.00062 0.00001
Pb1 -0.00002 0.00133 -0.00093
Pb2 -0.00275 -0.01336 -0.00859
Pb3 0.00001 0.00014 -0.00004
Pb4 -0.00110 0.00015 0.00035
Pb5 -0.00078 -0.00074 0.00172
Pb6 -0.00013 -0.00032 0.00307
Pb7 -0.00010 -0.00114 0.00017
Pb8 0.00242 0.00079 0.00016
Pb9 0.00006 -0.00023 0.00019
Pb10 -0.00277 0.00130 -0.00235
Pb11 0.00005 0.00126 -0.00010
Pb12 0.02548 -0.02971 0.00353

O22 moved by -0.01500 0.00000 -0.00002
O1 -0.02130 -0.00702 -0.00680
O2 0.00042 0.00064 0.00135
O3 0.00846 -0.00440 0.00069
O4 -0.00040 0.00048 -0.00021
O5 0.00263 -0.00927 0.00131
O6 0.00033 0.00119 -0.00015
O7 0.00033 -0.00068 -0.00064
O8 0.00055 0.00192 0.00060
O9 0.00026 -0.00062 0.00161
O10 -0.00076 -0.00083 -0.00067
O11 0.00066 -0.00016 0.00141
O12 -0.00114 0.00022 -0.00158
O13 -0.00084 -0.00041 -0.00025
O14 -0.00020 0.00054 0.00079
O15 0.00145 0.00024 -0.00032
O16 0.00111 -0.00251 -0.00067
O17 -0.00077 -0.00055 0.00008
O18 -0.00024 0.00033 -0.00064
O19 -0.00185 -0.00087 -0.00058
O20 0.00661 -0.00075 -0.00004
O21 -0.00150 0.00235 0.00165
O22 0.10944 0.02904 0.02091
O23 0.00147 -0.00002 0.00158
O24 -0.01851 0.00457 -0.00106
K1 0.00041 0.00047 -0.00022
K2 -0.00033 -0.00034 0.00015
K3 0.00011 -0.00081 -0.00038
K4 -0.00002 -0.00055 -0.00029
K5 0.00015 -0.00031 0.00026
K6 -0.00021 -0.00008 0.00040
K7 -0.00230 0.00039 -0.00130
K8 -0.00350 0.00121 0.00156
Ag1 -0.06049 -0.05704 -0.01902
Ag2 -0.00001 -0.00001 -0.00001
Ag3 0.00047 -0.00052 -0.00098
Ag4 -0.00037 -0.00017 0.00104
Au1 -0.00030 0.00044 -0.00023
Au2 0.00051 0.00052 0.00010
Au3 -0.00014 0.00138 -0.00066
Au4 -0.00009 0.00072 0.00012
Pb1 0.00054 0.00056 -0.00316
Pb2 0.00614 0.01251 0.00906
Pb3 -0.00018 -0.00008 -0.00100
Pb4 -0.00103 -0.00001 -0.00019
Pb5 -0.00069 -0.00115 0.00116
Pb6 -0.00031 -0.00052 0.00214
Pb7 0.00005 -0.00119 0.00014
Pb8 0.00251 0.00063 -0.00036
Pb9 -0.00029 -0.00019 -0.00132
Pb10 -0.00170 -0.00099 0.00188
Pb11 0.00030 0.00069 0.00017
Pb12 -0.02548 0.03100 -0.00738

O22 moved by 0.00120 0.01495 0.00000
O1 -0.00606 -0.00412 -0.00747
O2 -0.00031 0.00078 0.00106
O3 0.00459 -0.00459 0.00096
O4 -0.00073 -0.00003 -0.00057
O5 0.01038 0.01047 -0.00732
O6 0.00054 0.00117 -0.00081
O7 0.00040 -0.00076 -0.00086
O8 0.00057 0.00189 0.00049
O9 0.00108 0.00002 0.00180
O10 -0.00075 -0.00084 -0.00075
O11 0.00032 -0.00047 0.00112
O12 -0.00115 0.00018 -0.00170
O13 -0.00082 -0.00043 -0.00039
O14 -0.00015 0.00058 0.00074
O15 0.00147 0.00024 -0.00039
O16 0.00088 -0.00253 -0.00078
O17 -0.00078 -0.00059 -0.00003
O18 0.00008 0.00079 -0.00057
O19 -0.00071 -0.00126 -0.00219
O20 0.00011 0.02597 0.01524
O21 -0.00028 0.00235 0.00149
O22 -0.03430 -0.19310 -0.00994
O23 0.00040 0.00002 0.00125
O24 -0.00138 0.00488 0.00025
K1 -0.00004 -0.00021 0.00027
K2 0.00031 -0.00154 -0.00022
K3 0.00009 -0.00084 -0.00027
K4 0.00000 -0.00061 -0.00022
K5 0.00017 -0.00031 0.00032
K6 -0.00022 -0.00006 0.00049
K7 0.00017 0.00408 0.00025
K8 -0.00022 0.00280 0.00087
Ag1 0.05728 0.08841 0.02457
Ag2 -0.00002 0.00009 -0.00015
Ag3 0.00045 -0.00050 -0.00090
Ag4 0.00377 -0.00125 -0.00064
Au1 -0.00171 -0.00020 0.00321
Au2 0.00040 0.00059 0.00013
Au3 -0.00013 0.00138 -0.00067
Au4 0.00001 0.00059 0.00010
Pb1 0.00015 0.00074 -0.00203
Pb2 0.00062 0.01392 0.00302
Pb3 -0.00024 -0.00036 -0.00060
Pb4 -0.00104 0.00003 -0.00007
Pb5 -0.00069 -0.00094 0.00152
Pb6 -0.00028 -0.00048 0.00233
Pb7 0.00010 -0.00119 0.00004
Pb8 0.00249 0.00067 -0.00025
Pb9 -0.00013 -0.00027 -0.00040
Pb10 -0.00879 -0.01175 -0.00292
Pb11 -0.00012 -0.00011 0.00010
Pb12 -0.02579 0.06671 -0.01849

O22 moved by -0.00120 -0.01495 0.00000
O1 0.00513 -0.00018 0.00538
O2 -0.00112 0.00075 0.00083
O3 -0.00117 0.00260 0.00099
O4 -0.00029 0.00051 -0.00028
O5 -0.00950 -0.01109 0.00902
O6 0.00019 0.00067 -0.00022
O7 0.00040 -0.00084 -0.00104
O8 0.00065 0.00182 0.00017
O9 0.00057 -0.00084 0.00109
O10 -0.00073 -0.00088 -0.00094
O11 0.00055 -0.00054 0.00089
O12 -0.00117 0.00008 -0.00201
O13 -0.00078 -0.00046 -0.00072
O14 -0.00018 0.00051 0.00042
O15 0.00148 0.00020 -0.00061
O16 0.00125 -0.00269 -0.00082
O17 -0.00078 -0.00067 -0.00035
O18 -0.00052 -0.00023 -0.00126
O19 -0.00056 -0.00083 0.00032
O20 -0.00043 -0.02539 -0.01535
O21 -0.00056 0.00233 0.00133
O22 0.03855 0.19341 0.01562
O23 0.00081 -0.00015 0.00182
O24 0.00323 -0.00296 0.00045
K1 0.00025 0.00155 -0.00012
K2 -0.00017 0.00106 -0.00013
K3 0.00012 -0.00085 -0.00004
K4 -0.00003 -0.00059 0.00004
K5 0.00015 -0.00035 0.00061
K6 -0.00021 -0.00010 0.00077
K7 -0.00060 -0.00238 -0.00124
K8 0.00021 -0.00257 -0.00204
Ag1 -0.06160 -0.09346 -0.02654
Ag2 -0.00003 -0.00016 0.00006
Ag3 0.00032 -0.00040 -0.00075
Ag4 -0.00442 0.00167 0.00249
Au1 0.00119 0.00031 -0.00284
Au2 0.00024 0.00074 0.00021
Au3 -0.00010 0.00140 -0.00072
Au4 -0.00004 0.00076 0.00003
Pb1 0.00037 0.00112 -0.00210
Pb2 0.00160 -0.01454 -0.00156
Pb3 0.00006 0.00040 -0.00046
Pb4 -0.00108 0.00011 0.00022
Pb5 -0.00078 -0.00096 0.00135
Pb6 -0.00018 -0.00037 0.00285
Pb7 -0.00015 -0.00115 0.00026
Pb8 0.00244 0.00075 0.00003
Pb9 -0.00012 -0.00018 -0.00075
Pb10 0.00414 0.01216 0.00244
Pb11 0.00047 0.00203 -0.00007
Pb12 0.02292 -0.06110 0.01327

O22 moved by 0.00166 0.00110 0.01487
O1 -0.00068 -0.00844 0.00332
O2 -0.00144 0.00200 0.00242
O3 0.00080 -0.00196 -0.00852
O4 -0.00082 0.00029 0.00048
O5 -0.00338 -0.00587 -0.00499
O6 0.00053 0.00185 0.00063
O7 0.00005 -0.00025 0.00084
O8 0.00020 0.00230 0.00216
O9 0.00070 0.00003 0.00317
O10 -0.00088 -0.00065 0.00030
O11 0.00053 0.00020 0.00278
O12 -0.00101 0.00076 -0.00005
O13 -0.00098 -0.00021 0.00143
O14 -0.00051 0.00073 0.00289
O15 0.00136 0.00039 0.00068
O16 0.00109 -0.00244 0.00000
O17 -0.00071 -0.00006 0.00160
O18 -0.00007 0.00009 0.00034
O19 -0.00084 -0.00345 -0.00048
O20 -0.00114 0.01648 -0.00154
O21 -0.00031 0.00257 0.00483
O22 -0.03436 -0.02747 -0.08029
O23 0.00051 -0.00080 0.00538
O24 0.00247 0.00095 -0.01070
K1 -0.00010 0.00108 0.00043
K2 0.00016 0.00006 0.00014
K3 0.00005 -0.00067 -0.00153
K4 0.00004 -0.00046 -0.00147
K5 0.00008 -0.00011 -0.00091
K6 -0.00014 0.00006 -0.00079
K7 0.00107 0.00179 0.00312
K8 -0.00202 0.00122 0.00434
Ag1 0.03506 0.04364 0.02716
Ag2 -0.00006 0.00027 -0.00046
Ag3 0.00111 -0.00108 -0.00188
Ag4 0.00039 0.00045 0.00125
Au1 0.00179 -0.00235 0.00333
Au2 0.00146 -0.00033 -0.00028
Au3 -0.00030 0.00134 -0.00043
Au4 -0.00057 -0.00011 0.00031
Pb1 0.00020 -0.00013 -0.00376
Pb2 -0.01081 0.00391 0.02356
Pb3 -0.00075 -0.00138 -0.00342
Pb4 -0.00084 -0.00045 -0.00167
Pb5 -0.00048 -0.00149 -0.00008
Pb6 -0.00083 -0.00111 -0.00042
Pb7 0.00023 -0.00167 -0.00232
Pb8 0.00276 0.00016 -0.00182
Pb9 0.00023 0.00079 -0.00372
Pb10 -0.00506 0.00064 0.00729
Pb11 0.00017 0.00207 -0.00106
Pb12 0.01603 -0.02320 0.02839

O22 moved by -0.00166 -0.00110 -0.01487
O1 -0.00015 0.00440 -0.00534
O2 0.00000 -0.00050 -0.00051
O3 0.00269 0.00013 0.01058
O4 -0.00020 0.00019 -0.00132
O5 0.00387 0.00489 0.00704
O6 0.00020 -0.00002 -0.00165
O7 0.00075 -0.00135 -0.00273
O8 0.00103 0.00141 -0.00151
O9 0.00095 -0.00086 -0.00029
O10 -0.00060 -0.00107 -0.00199
O11 0.00034 -0.00123 -0.00077
O12 -0.00131 -0.00049 -0.00366
O13 -0.00061 -0.00068 -0.00254
O14 0.00017 0.00036 -0.00172
O15 0.00159 0.00006 -0.00168
O16 0.00105 -0.00278 -0.00162
O17 -0.00085 -0.00119 -0.00198
O18 -0.00038 0.00043 -0.00219
O19 -0.00042 0.00128 -0.00142
O20 0.00074 -0.01632 0.00075
O21 -0.00052 0.00211 -0.00194
O22 0.03135 0.02927 0.08050
O23 0.00070 0.00062 -0.00226
O24 -0.00048 0.00115 0.01134
K1 0.00032 0.00026 -0.00032
K2 -0.00004 -0.00054 -0.00054
K3 0.00016 -0.00102 0.00121
K4 -0.00008 -0.00073 0.00129
K5 0.00024 -0.00056 0.00184
K6 -0.00030 -0.00023 0.00205
K7 -0.00117 0.00001 -0.00364
K8 0.00166 -0.00091 -0.00507
Ag1 -0.03559 -0.04436 -0.02663
Ag2 0.00001 -0.00034 0.00038
Ag3 -0.00034 0.00018 0.00023
Ag4 -0.00114 0.00003 0.00065
Au1 -0.00234 0.00247 -0.00309
Au2 -0.00082 0.00166 0.00061
Au3 0.00007 0.00144 -0.00096
Au4 0.00053 0.00144 -0.00019
Pb1 0.00035 0.00201 -0.00036
Pb2 0.01347 -0.00472 -0.02214
Pb3 0.00057 0.00145 0.00236
Pb4 -0.00129 0.00058 0.00181
Pb5 -0.00099 -0.00040 0.00294
Pb6 0.00038 0.00026 0.00560
Pb7 -0.00028 -0.00067 0.00260
Pb8 0.00218 0.00126 0.00159
Pb9 -0.00046 -0.00120 0.00256
Pb10 0.00053 -0.00022 -0.00768
Pb11 0.00017 -0.00010 0.00112
Pb12 -0.01574 0.02316 -0.03131

O23 moved by 0.01500 0.00000 0.00002
O1 -0.00037 -0.00203 -0.00092
O2 -0.00074 0.00078 0.00108
O3 0.00177 -0.00062 0.00108
O4 -0.00053 0.00024 -0.00033
O5 0.00042 -0.00034 0.00121
O6 0.00038 0.00096 -0.00039
O7 0.00038 -0.00077 -0.00083
O8 0.00056 0.00192 0.00048
O9 0.00081 -0.00040 0.00155
O10 -0.00086 -0.00101 -0.00069
O11 0.00044 -0.00048 0.00113
O12 -0.00120 0.00017 -0.00165
O13 0.00028 -0.00027 0.00079
O14 -0.00185 -0.00235 -0.01030
O15 0.00147 0.00045 -0.00037
O16 -0.00047 0.00467 -0.00438
O17 -0.00063 -0.00055 0.00002
O18 0.01928 -0.00676 0.01160
O19 0.01800 0.00040 0.00020
O20 -0.00205 0.00034 -0.00076
O21 0.01680 -0.00027 0.00220
O22 -0.00249 0.00054 0.00088
O23 -0.12456 0.00230 -0.00101
O24 0.00290 0.00111 0.00042
K1 0.00011 0.00068 -0.00003
K2 0.00006 -0.00024 -0.00029
K3 0.00010 -0.00082 -0.00027
K4 -0.00002 -0.00057 -0.00019
K5 0.00138 -0.00076 0.00003
K6 -0.00113 -0.00035 0.00130
K7 0.00494 0.00433 -0.00505
K8 0.00730 -0.00378 0.00656
Ag1 0.00005 0.00008 -0.00006
Ag2 -0.00003 -0.00002 -0.00007
Ag3 -0.00107 0.00055 -0.00039
Ag4 0.00117 -0.00040 0.00026
Au1 -0.00019 0.00000 0.00013
Au2 0.00041 0.00060 0.00012
Au3 -0.00010 0.00142 -0.00078
Au4 0.00160 0.00020 -0.00141
Pb1 0.00028 0.00090 -0.00218
Pb2 0.00101 -0.00049 0.00088
Pb3 -0.00012 -0.00002 -0.00074
Pb4 -0.00102 -0.00007 -0.00009
Pb5 -0.00071 -0.00098 0.00131
Pb6 -0.00048 -0.00058 0.00204
Pb7 0.01704 0.00475 0.00975
Pb8 0.00274 0.00079 -0.00083
Pb9 0.02865 0.00539 -0.01076
Pb10 -0.00251 -0.00022 0.00005
Pb11 0.01257 -0.00845 0.00192
Pb12 0.00019 0.00004 -0.00223

O23 moved by -0.01500 0.00000 -0.00002
O1 -0.00031 -0.00208 -0.00103
O2 -0.00069 0.00072 0.00080
O3 0.00179 -0.00109 0.00094
O4 -0.00049 0.00023 -0.00053
O5 0.00011 -0.00059 0.00080
O6 0.00035 0.00087 -0.00065
O7 0.00043 -0.00083 -0.00109
O8 0.00067 0.00178 0.00016
O9 0.00085 -0.00043 0.00133
O10 -0.00062 -0.00071 -0.00101
O11 0.00043 -0.00055 0.00086
O12 -0.00111 0.00009 -0.00208
O13 -0.00189 -0.00063 -0.00193
O14 0.00162 0.00346 0.01164
O15 0.00148 -0.00002 -0.00063
O16 0.00270 -0.01003 0.00289
O17 -0.00093 -0.00072 -0.00040
O18 -0.01944 0.00717 -0.01313
O19 -0.01944 -0.00280 -0.00231
O20 0.00168 -0.00030 0.00008
O21 -0.01783 0.00531 0.00074
O22 -0.00077 0.00082 0.00085
O23 0.12976 -0.00098 0.00155
O24 -0.00097 0.00098 0.00024
K1 0.00010 0.00066 0.00017
K2 0.00007 -0.00025 -0.00008
K3 0.00011 -0.00087 -0.00003
K4 -0.00002 -0.00063 0.00003
K5 -0.00106 0.00010 0.00090
K6 0.00070 0.00019 -0.00005
K7 -0.00519 -0.00246 0.00375
K8 -0.00748 0.00421 -0.00812
Ag1 0.00001 0.00001 0.00020
Ag2 -0.00001 -0.00004 -0.00001
Ag3 0.00184 -0.00146 -0.00128
Ag4 -0.00193 0.00089 0.00166
Au1 -0.00033 0.00013 0.00020
Au2 0.00021 0.00073 0.00022
Au3 -0.00013 0.00136 -0.00062
Au4 -0.00172 0.00111 0.00149
Pb1 0.00024 0.00098 -0.00192
Pb2 0.00102 -0.00038 0.00063
Pb3 -0.00004 0.00008 -0.00029
Pb4 -0.00111 0.00021 0.00024
Pb5 -0.00076 -0.00090 0.00157
Pb6 0.00004 -0.00026 0.00318
Pb7 -0.01684 -0.00675 -0.00892
Pb8 0.00219 0.00064 0.00062
Pb9 -0.03359 -0.00707 0.01189
Pb10 -0.00204 0.00058 -0.00051
Pb11 -0.01181 0.00965 -0.00190
Pb12 0.00014 -0.00014 -0.00111

O23 moved by 0.00120 0.01495 0.00000
O1 -0.00043 -0.00178 -0.00040
O2 -0.00088 0.00094 0.00170
O3 0.00148 -0.00055 0.00188
O4 -0.00062 0.00030 0.00018
O5 0.00036 0.00058 0.00221
O6 0.00042 0.00113 0.00022
O7 0.00025 -0.00061 -0.00020
O8 0.00047 0.00211 0.00099
O9 0.00073 -0.00035 0.00203
O10 -0.00106 -0.00089 -0.00020
O11 0.00048 -0.00030 0.00173
O12 -0.00111 0.00087 -0.00070
O13 0.00047 0.00120 0.00163
O14 -0.00382 -0.00475 -0.00267
O15 0.00141 0.00064 -0.00073
O16 0.00840 0.00714 -0.00615
O17 -0.00066 0.00034 -0.00037
O18 -0.00566 -0.00866 -0.01115
O19 0.00159 -0.00522 0.00097
O20 -0.00023 0.00267 0.00093
O21 -0.00166 0.00748 0.00276
O22 -0.00177 0.00076 0.00016
O23 -0.00892 -0.09981 0.00785
O24 0.00128 0.00326 -0.00104
K1 0.00010 0.00075 -0.00056
K2 0.00007 -0.00016 -0.00079
K3 0.00009 -0.00076 -0.00077
K4 -0.00001 -0.00051 -0.00068
K5 0.00052 -0.00082 0.00260
K6 -0.00057 -0.00048 0.00240
K7 0.00296 0.00321 -0.00364
K8 -0.00335 0.00311 -0.00455
Ag1 0.00016 0.00048 -0.00009
Ag2 -0.00006 0.00002 -0.00021
Ag3 0.00072 -0.00036 -0.00033
Ag4 0.00102 -0.00086 0.00000
Au1 0.00021 -0.00032 0.00000
Au2 0.00079 0.00029 -0.00003
Au3 -0.00004 0.00163 -0.00066
Au4 -0.00896 -0.00055 -0.00397
Pb1 0.00038 0.00072 -0.00277
Pb2 0.00121 -0.00073 0.00069
Pb3 -0.00031 -0.00028 -0.00180
Pb4 -0.00088 -0.00030 -0.00036
Pb5 -0.00062 -0.00117 0.00073
Pb6 -0.00115 -0.00147 0.00122
Pb7 0.00627 0.02194 0.01916
Pb8 0.00283 -0.00029 -0.00151
Pb9 0.01795 0.02246 -0.00248
Pb10 -0.00206 -0.00158 -0.00207
Pb11 -0.00696 0.05123 0.00146
Pb12 -0.00083 -0.00172 -0.00265

O23 moved by -0.00120 -0.01495 0.00000
O1 -0.00025 -0.00232 -0.00153
O2 -0.00055 0.00057 0.00018
O3 0.00209 -0.00116 0.00015
O4 -0.00041 0.00018 -0.00103
O5 0.00017 -0.00150 -0.00019
O6 0.00031 0.00070 -0.00125
O7 0.00056 -0.00099 -0.00171
O8 0.00076 0.00159 -0.00035
O9 0.00093 -0.00047 0.00084
O10 -0.00043 -0.00083 -0.00149
O11 0.00038 -0.00073 0.00027
O12 -0.00121 -0.00061 -0.00302
O13 -0.00206 -0.00208 -0.00273
O14 0.00354 0.00578 0.00366
O15 0.00155 -0.00019 -0.00027
O16 -0.00638 -0.01259 0.00468
O17 -0.00090 -0.00160 -0.00002
O18 0.00515 0.00928 0.00921
O19 -0.00284 0.00322 -0.00287
O20 -0.00015 -0.00264 -0.00165
O21 0.00087 -0.00291 0.00010
O22 -0.00150 0.00060 0.00159
O23 0.00801 0.10295 -0.00599
O24 0.00065 -0.00117 0.00172
K1 0.00011 0.00059 0.00069
K2 0.00006 -0.00032 0.00042
K3 0.00012 -0.00094 0.00046
K4 -0.00003 -0.00069 0.00051
K5 -0.00018 0.00014 -0.00167
K6 0.00013 0.00030 -0.00114
K7 -0.00326 -0.00143 0.00249
K8 0.00328 -0.00292 0.00328
Ag1 -0.00010 -0.00040 0.00023
Ag2 0.00002 -0.00009 0.00012
Ag3 0.00001 -0.00051 -0.00133
Ag4 -0.00175 0.00129 0.00187
Au1 -0.00073 0.00044 0.00033
Au2 -0.00016 0.00104 0.00036
Au3 -0.00019 0.00115 -0.00073
Au4 0.00889 0.00191 0.00409
Pb1 0.00015 0.00116 -0.00135
Pb2 0.00082 -0.00014 0.00081
Pb3 0.00014 0.00034 0.00075
Pb4 -0.00124 0.00043 0.00052
Pb5 -0.00084 -0.00071 0.00215
Pb6 0.00070 0.00062 0.00398
Pb7 -0.00565 -0.02364 -0.01766
Pb8 0.00211 0.00171 0.00129
Pb9 -0.01869 -0.02282 0.00153
Pb10 -0.00250 0.00194 0.00163
Pb11 0.00932 -0.05313 -0.00122
Pb12 0.00117 0.00162 -0.00070

O23 moved by 0.00166 0.00110 0.01487
O1 -0.00099 -0.00142 0.00178
O2 -0.00128 0.00151 0.00343
O3 0.00146 -0.00098 0.00238
O4 -0.00084 0.00048 0.00145
O5 0.00059 -0.00057 0.00277
O6 0.00055 0.00170 0.00176
O7 -0.00010 -0.00013 0.00148
O8 0.00009 0.00250 0.00266
O9 0.00050 -0.00022 0.00334
O10 -0.00111 -0.00060 0.00071
O11 0.00060 0.00025 0.00333
O12 -0.00088 0.00140 0.00080
O13 0.00017 0.00097 0.00228
O14 -0.00779 0.00379 0.00901
O15 0.00128 0.00060 0.00047
O16 0.00070 -0.00772 -0.00682
O17 -0.00061 0.00064 0.00144
O18 0.01377 -0.01218 -0.00252
O19 0.00482 0.00329 -0.00776
O20 -0.00044 -0.00202 0.00061
O21 0.00091 0.00127 -0.00833
O22 -0.00178 0.00040 0.00465
O23 -0.01505 -0.00202 -0.12213
O24 0.00133 -0.00006 0.00552
K1 0.00004 0.00092 -0.00167
K2 0.00014 -0.00003 -0.00190
K3 0.00005 -0.00060 -0.00198
K4 0.00004 -0.00039 -0.00190
K5 0.00013 -0.00014 0.00060
K6 -0.00007 0.00022 0.00141
K7 -0.00391 -0.00075 0.00570
K8 0.00761 -0.00425 0.01067
Ag1 -0.00037 -0.00037 -0.00040
Ag2 -0.00014 0.00018 -0.00057
Ag3 0.00218 -0.00251 -0.00040
Ag4 -0.00076 0.00007 0.00161
Au1 0.00137 -0.00141 -0.00036
Au2 0.00183 -0.00064 -0.00041
Au3 -0.00025 0.00149 -0.00028
Au4 -0.00037 0.00268 -0.00030
Pb1 0.00063 0.00016 -0.00438
Pb2 0.00134 -0.00115 -0.00235
Pb3 -0.00087 -0.00108 -0.00462
Pb4 -0.00070 -0.00070 -0.00199
Pb5 -0.00038 -0.00172 -0.00084
Pb6 -0.00146 -0.00185 -0.00131
Pb7 0.01318 0.02364 0.05657
Pb8 0.00295 -0.00072 -0.00264
Pb9 -0.01984 -0.00161 0.03766
Pb10 -0.00214 0.00085 -0.00168
Pb11 0.00343 -0.00199 0.01954
Pb12 0.00042 0.00085 -0.00608

O23 moved by -0.00166 -0.00110 -0.01487
O1 0.00032 -0.00268 -0.00372
O2 -0.00016 0.00000 -0.00154
O3 0.00210 -0.00073 -0.00034
O4 -0.00018 0.00000 -0.00230
O5 -0.00006 -0.00035 -0.00074
O6 0.00018 0.00014 -0.00280
O7 0.00091 -0.00147 -0.00339
O8 0.00114 0.00121 -0.00202
O9 0.00116 -0.00060 -0.00046
O10 -0.00037 -0.00112 -0.00241
O11 0.00026 -0.00128 -0.00133
O12 -0.00143 -0.00113 -0.00451
O13 -0.00176 -0.00183 -0.00337
O14 0.00724 -0.00263 -0.00751
O15 0.00167 -0.00015 -0.00148
O16 0.00144 0.00248 0.00515
O17 -0.00095 -0.00189 -0.00183
O18 -0.01394 0.01264 0.00072
O19 -0.00614 -0.00544 0.00596
O20 0.00008 0.00208 -0.00129
O21 -0.00168 0.00341 0.01114
O22 -0.00148 0.00098 -0.00294
O23 0.01510 -0.00129 0.12260
O24 0.00059 0.00216 -0.00487
K1 0.00017 0.00042 0.00179
K2 -0.00001 -0.00045 0.00152
K3 0.00016 -0.00110 0.00167
K4 -0.00007 -0.00081 0.00174
K5 0.00020 -0.00053 0.00035
K6 -0.00037 -0.00039 -0.00011
K7 0.00376 0.00264 -0.00698
K8 -0.00818 0.00491 -0.01247
Ag1 0.00043 0.00047 0.00054
Ag2 0.00010 -0.00024 0.00049
Ag3 -0.00143 0.00159 -0.00124
Ag4 0.00008 0.00039 0.00028
Au1 -0.00189 0.00153 0.00069
Au2 -0.00120 0.00197 0.00074
Au3 0.00003 0.00130 -0.00111
Au4 0.00028 -0.00131 0.00038
Pb1 -0.00011 0.00172 0.00026
Pb2 0.00068 0.00027 0.00386
Pb3 0.00070 0.00114 0.00357
Pb4 -0.00142 0.00084 0.00215
Pb5 -0.00109 -0.00017 0.00371
Pb6 0.00100 0.00099 0.00650
Pb7 -0.01142 -0.02369 -0.05295
Pb8 0.00199 0.00213 0.00242
Pb9 0.01920 0.00110 -0.03886
Pb10 -0.00241 -0.00050 0.00121
Pb11 -0.00313 0.00425 -0.01961
Pb12 -0.00010 -0.00098 0.00273

O24 moved by 0.01500 0.00000 0.00002
O1 -0.00048 -0.00414 -0.00909
O2 0.00111 -0.00022 0.00141
O3 0.00010 0.00979 -0.00336
O4 -0.00048 0.00033 -0.00030
O5 0.01916 -0.00736 0.01279
O6 0.00044 0.00096 -0.00024
O7 0.00037 -0.00074 -0.00082
O8 0.00059 0.00188 0.00043
O9 0.00060 -0.00051 0.00152
O10 -0.00075 -0.00085 -0.00078
O11 0.00054 -0.00037 0.00117
O12 -0.00115 0.00016 -0.00175
O13 -0.00082 -0.00043 -0.00042
O14 -0.00017 0.00053 0.00059
O15 0.00147 0.00023 -0.00043
O16 0.00105 -0.00247 -0.00080
O17 -0.00077 -0.00060 -0.00008
O18 -0.00008 0.00039 -0.00075
O19 -0.00245 -0.00074 -0.00138
O20 0.01751 0.00215 0.00126
O21 -0.00123 0.00226 0.00140
O22 0.01794 -0.00337 0.00040
O23 0.00254 0.00008 0.00170
O24 -0.12816 0.00086 0.00109
K1 0.00129 0.00034 -0.00057
K2 -0.00079 -0.00042 0.00032
K3 0.00011 -0.00083 -0.00025
K4 -0.00002 -0.00058 -0.00017
K5 0.00017 -0.00033 0.00038
K6 -0.00022 -0.00009 0.00054
K7 0.00519 0.00374 -0.00534
K8 0.00760 -0.00393 0.00713
Ag1 0.00024 0.00009 -0.00027
Ag2 -0.00002 -0.00003 -0.00001
Ag3 0.00041 -0.00047 -0.00089
Ag4 0.00124 -0.00055 0.00022
Au1 -0.00127 0.00176 0.00024
Au2 0.00040 0.00061 0.00014
Au3 -0.00012 0.00139 -0.00068
Au4 -0.00003 0.00074 0.00006
Pb1 0.00031 0.00079 -0.00268
Pb2 0.01291 0.00346 0.00793
Pb3 -0.00010 0.00000 -0.00075
Pb4 -0.00105 0.00004 -0.00003
Pb5 -0.00071 -0.00105 0.00133
Pb6 -0.00026 -0.00047 0.00241
Pb7 -0.00005 -0.00122 0.00032
Pb8 0.00249 0.00068 -0.00021
Pb9 -0.00007 -0.00011 -0.00108
Pb10 0.01251 -0.00959 0.00189
Pb11 -0.00004 0.00060 0.00033
Pb12 0.03303 0.00760 -0.01390

O24 moved by -0.01500 0.00000 -0.00002
O1 -0.00026 0.00003 0.00695
O2 -0.00254 0.00174 0.00049
O3 0.00335 -0.01135 0.00528
O4 -0.00054 0.00015 -0.00055
O5 -0.01891 0.00659 -0.01108
O6 0.00030 0.00088 -0.00079
O7 0.00043 -0.00085 -0.00108
O8 0.00064 0.00183 0.00022
O9 0.00106 -0.00032 0.00137
O10 -0.00073 -0.00087 -0.00092
O11 0.00032 -0.00065 0.00084
O12 -0.00117 0.00010 -0.00196
O13 -0.00078 -0.00046 -0.00068
O14 -0.00017 0.00056 0.00057
O15 0.00149 0.00021 -0.00057
O16 0.00109 -0.00276 -0.00082
O17 -0.00079 -0.00066 -0.00029
O18 -0.00037 0.00016 -0.00109
O19 0.00119 -0.00138 -0.00053
O20 -0.01769 -0.00183 -0.00175
O21 0.00039 0.00243 0.00145
O22 -0.02100 0.00437 0.00124
O23 -0.00133 -0.00024 0.00139
O24 0.12613 -0.00016 0.00213
K1 -0.00107 0.00100 0.00069
K2 0.00091 -0.00007 -0.00069
K3 0.00011 -0.00086 -0.00007
K4 -0.00002 -0.00062 -0.00001
K5 0.00016 -0.00034 0.00054
K6 -0.00021 -0.00008 0.00072
K7 -0.00581 -0.00218 0.00467
K8 -0.00744 0.00397 -0.00794
Ag1 -0.00014 0.00002 0.00044
Ag2 -0.00002 -0.00003 -0.00008
Ag3 0.00036 -0.00043 -0.00077
Ag4 -0.00193 0.00095 0.00164
Au1 0.00076 -0.00163 0.00013
Au2 0.00024 0.00072 0.00019
Au3 -0.00010 0.00139 -0.00071
Au4 -0.00001 0.00060 0.00007
Pb1 0.00022 0.00108 -0.00144
Pb2 -0.01127 -0.00472 -0.00699
Pb3 -0.00007 0.00005 -0.00032
Pb4 -0.00107 0.00010 0.00017
Pb5 -0.00075 -0.00084 0.00154
Pb6 -0.00019 -0.00039 0.00277
Pb7 0.00000 -0.00113 -0.00003
Pb8 0.00245 0.00074 -0.00001
Pb9 -0.00017 -0.00032 -0.00007
Pb10 -0.01740 0.01066 -0.00233
Pb11 0.00038 0.00134 -0.00027
Pb12 -0.02804 -0.00647 0.00829

O24 moved by 0.00120 0.01495 0.00000
O1 -0.00307 -0.00673 -0.00313
O2 0.00062 0.00171 0.00215
O3 0.00989 0.01041 -0.00654
O4 -0.00057 0.00060 -0.00073
O5 -0.00486 -0.01102 -0.00889
O6 0.00049 0.00192 -0.00071
O7 0.00029 -0.00052 -0.00032
O8 0.00046 0.00200 0.00103
O9 0.00044 -0.00035 0.00214
O10 -0.00079 -0.00078 -0.00040
O11 0.00060 0.00036 0.00207
O12 -0.00111 0.00034 -0.00116
O13 -0.00089 -0.00038 0.00022
O14 -0.00015 0.00065 0.00109
O15 0.00143 0.00028 -0.00003
O16 0.00080 -0.00247 -0.00010
O17 -0.00075 -0.00043 0.00052
O18 -0.00014 0.00124 0.00027
O19 -0.00070 0.00160 0.00021
O20 0.00252 -0.00424 0.00189
O21 -0.00056 0.00236 0.00054
O22 -0.00350 0.00463 0.00080
O23 0.00082 0.00215 0.00026
O24 -0.00756 -0.10419 0.01309
K1 0.00040 0.00027 0.00229
K2 -0.00025 -0.00056 0.00172
K3 0.00010 -0.00077 -0.00073
K4 -0.00001 -0.00052 -0.00065
K5 0.00015 -0.00025 -0.00014
K6 -0.00020 -0.00002 0.00002
K7 0.00263 0.00314 -0.00321
K8 -0.00334 0.00307 -0.00421
Ag1 -0.00394 -0.00432 -0.00177
Ag2 0.00005 0.00023 -0.00013
Ag3 0.00063 -0.00063 -0.00121
Ag4 0.00105 -0.00070 -0.00003
Au1 0.00173 0.00075 0.00149
Au2 0.00076 0.00031 0.00000
Au3 -0.00019 0.00136 -0.00060
Au4 0.00020 0.00111 0.00021
Pb1 0.00034 -0.00034 -0.00353
Pb2 0.00217 0.02132 0.01555
Pb3 -0.00072 -0.00111 -0.00162
Pb4 -0.00098 -0.00012 -0.00060
Pb5 -0.00060 -0.00132 0.00112
Pb6 -0.00044 -0.00066 0.00142
Pb7 0.00016 -0.00138 0.00016
Pb8 0.00258 0.00053 -0.00075
Pb9 -0.00109 -0.00172 -0.00142
Pb10 -0.01406 0.05846 -0.00125
Pb11 0.00028 -0.00066 -0.00185
Pb12 0.01887 0.02539 -0.00457

O24 moved by -0.00120 -0.01495 0.00000
O1 0.00234 0.00268 0.00129
O2 -0.00208 -0.00019 -0.00026
O3 -0.00620 -0.01190 0.00838
O4 -0.00046 -0.00012 -0.00013
O5 0.00545 0.01004 0.01101
O6 0.00024 -0.00009 -0.00033
O7 0.00052 -0.00108 -0.00158
O8 0.00077 0.00170 -0.00038
O9 0.00122 -0.00048 0.00074
O10 -0.00070 -0.00094 -0.00130
O11 0.00027 -0.00138 -0.00007
O12 -0.00121 -0.00008 -0.00256
O13 -0.00071 -0.00051 -0.00133
O14 -0.00019 0.00044 0.00006
O15 0.00152 0.00016 -0.00097
O16 0.00134 -0.00275 -0.00151
O17 -0.00081 -0.00083 -0.00090
O18 -0.00031 -0.00070 -0.00212
O19 -0.00055 -0.00372 -0.00208
O20 -0.00289 0.00417 -0.00258
O21 -0.00027 0.00232 0.00229
O22 0.00020 -0.00313 0.00092
O23 0.00038 -0.00230 0.00281
O24 0.01164 0.10251 -0.01111
K1 -0.00020 0.00107 -0.00215
K2 0.00039 0.00008 -0.00209
K3 0.00011 -0.00092 0.00042
K4 -0.00003 -0.00067 0.00047
K5 0.00018 -0.00042 0.00107
K6 -0.00023 -0.00014 0.00124
K7 -0.00315 -0.00147 0.00235
K8 0.00337 -0.00281 0.00309
Ag1 0.00401 0.00441 0.00194
Ag2 -0.00009 -0.00030 0.00005
Ag3 0.00014 -0.00027 -0.00044
Ag4 -0.00177 0.00116 0.00194
Au1 -0.00221 -0.00067 -0.00114
Au2 -0.00013 0.00102 0.00034
Au3 -0.00004 0.00142 -0.00079
Au4 -0.00024 0.00024 -0.00009
Pb1 0.00019 0.00222 -0.00058
Pb2 -0.00080 -0.02282 -0.01510
Pb3 0.00055 0.00116 0.00056
Pb4 -0.00115 0.00026 0.00075
Pb5 -0.00087 -0.00057 0.00175
Pb6 -0.00001 -0.00019 0.00376
Pb7 -0.00022 -0.00096 0.00014
Pb8 0.00235 0.00089 0.00054
Pb9 0.00084 0.00128 0.00027
Pb10 0.00741 -0.05388 0.00048
Pb11 0.00007 0.00261 0.00189
Pb12 -0.01802 -0.02557 0.00101

O24 moved by 0.00166 0.00110 0.01487
O1 -0.00609 0.00122 0.00398
O2 -0.00071 0.00263 0.00355
O3 0.00139 -0.00747 -0.00519
O4 -0.00083 0.00075 0.00086
O5 0.01377 -0.01313 0.00001
O6 0.00065 0.00218 0.00116
O7 -0.00008 -0.00008 0.00138
O8 0.00008 0.00243 0.00270
O9 0.00030 -0.00027 0.00333
O10 -0.00092 -0.00058 0.00064
O11 0.00069 0.00069 0.00355
O12 -0.00097 0.00093 0.00049
O13 -0.00104 -0.00014 0.00201
O14 -0.00056 0.00082 0.00352
O15 0.00132 0.00043 0.00103
O16 0.00105 -0.00245 0.00033
O17 -0.00069 0.00010 0.00213
O18 0.00000 0.00013 0.00079
O19 -0.00089 -0.00332 -0.00016
O20 0.00568 0.00420 -0.00759
O21 -0.00031 0.00228 0.00478
O22 0.00168 0.00035 -0.01032
O23 0.00091 -0.00128 0.00677
O24 -0.01290 0.00693 -0.11352
K1 0.00009 0.00071 0.00009
K2 0.00019 -0.00015 0.00040
K3 0.00006 -0.00060 -0.00195
K4 0.00004 -0.00039 -0.00188
K5 0.00006 -0.00004 -0.00133
K6 -0.00011 0.00010 -0.00122
K7 -0.00490 -0.00095 0.00677
K8 0.00845 -0.00462 0.01134
Ag1 0.00022 0.00003 0.00194
Ag2 -0.00007 0.00029 -0.00047
Ag3 0.00131 -0.00126 -0.00219
Ag4 -0.00088 0.00025 0.00164
Au1 0.00336 -0.00244 0.00201
Au2 0.00182 -0.00062 -0.00040
Au3 -0.00035 0.00132 -0.00035
Au4 -0.00068 -0.00016 0.00023
Pb1 0.00075 -0.00045 -0.00474
Pb2 0.00836 0.02067 0.04809
Pb3 -0.00122 -0.00162 -0.00465
Pb4 -0.00077 -0.00060 -0.00219
Pb5 -0.00036 -0.00183 -0.00058
Pb6 -0.00101 -0.00131 -0.00130
Pb7 0.00027 -0.00184 -0.00286
Pb8 0.00284 0.00000 -0.00231
Pb9 0.00025 0.00074 -0.00473
Pb10 -0.00054 -0.00299 0.01983
Pb11 0.00026 0.00165 -0.00119
Pb12 -0.01897 -0.00122 0.03577

O24 moved by -0.00166 -0.00110 -0.01487
O1 0.00558 -0.00540 -0.00617
O2 -0.00073 -0.00114 -0.00168
O3 0.00216 0.00575 0.00729
O4 -0.00020 -0.00027 -0.00170
O5 -0.01353 0.01229 0.00195
O6 0.00008 -0.00035 -0.00218
O7 0.00089 -0.00152 -0.00328
O8 0.00115 0.00128 -0.00205
O9 0.00136 -0.00056 -0.00045
O10 -0.00056 -0.00114 -0.00233
O11 0.00018 -0.00172 -0.00155
O12 -0.00135 -0.00067 -0.00420
O13 -0.00056 -0.00075 -0.00313
O14 0.00022 0.00027 -0.00236
O15 0.00163 0.00001 -0.00203
O16 0.00109 -0.00277 -0.00195
O17 -0.00087 -0.00136 -0.00251
O18 -0.00045 0.00039 -0.00265
O19 -0.00037 0.00118 -0.00175
O20 -0.00599 -0.00413 0.00680
O21 -0.00053 0.00240 -0.00191
O22 -0.00499 0.00102 0.01211
O23 0.00030 0.00111 -0.00365
O24 0.01593 -0.00200 0.11602
K1 0.00012 0.00064 0.00002
K2 -0.00006 -0.00033 -0.00080
K3 0.00016 -0.00109 0.00164
K4 -0.00007 -0.00080 0.00170
K5 0.00026 -0.00062 0.00226
K6 -0.00032 -0.00027 0.00248
K7 0.00414 0.00249 -0.00744
K8 -0.00790 0.00443 -0.01191
Ag1 -0.00013 0.00004 -0.00178
Ag2 0.00002 -0.00036 0.00039
Ag3 -0.00054 0.00036 0.00054
Ag4 0.00011 0.00018 0.00025
Au1 -0.00387 0.00259 -0.00169
Au2 -0.00118 0.00195 0.00073
Au3 0.00013 0.00146 -0.00104
Au4 0.00063 0.00149 -0.00011
Pb1 -0.00022 0.00233 0.00063
Pb2 -0.00801 -0.02353 -0.04932
Pb3 0.00105 0.00168 0.00360
Pb4 -0.00135 0.00073 0.00234
Pb5 -0.00111 -0.00006 0.00345
Pb6 0.00056 0.00045 0.00649
Pb7 -0.00033 -0.00049 0.00316
Pb8 0.00209 0.00141 0.00210
Pb9 -0.00048 -0.00115 0.00358
Pb10 -0.00395 0.00303 -0.02013
Pb11 0.00009 0.00030 0.00126
Pb12 0.01972 0.00119 -0.03904

K1 moved by 0.01500 0.00000 0.00002
O1 0.00109 -0.00219 -0.00016
O2 0.00106 0.00009 0.00202
O3 0.00471 -0.00041 0.00315
O4 0.00176 0.00057 0.00073
O5 0.00550 0.00224 -0.00399
O6 0.00561 0.00338 -0.00564
O7 0.00021 -0.00058 -0.00108
O8 0.00067 0.00185 0.00029
O9 0.00053 -0.00052 0.00128
O10 -0.00074 -0.00086 -0.00089
O11 0.00159 -0.00029 0.00085
O12 -0.00116 0.00012 -0.00192
O13 -0.00079 -0.00045 -0.00062
O14 -0.00016 0.00054 0.00051
O15 0.00147 0.00021 -0.00054
O16 0.00107 -0.00262 -0.00085
O17 -0.00078 -0.00064 -0.00024
O18 -0.00023 0.00026 -0.00098
O19 -0.00057 -0.00105 -0.00098
O20 -0.00046 0.00025 -0.00049
O21 -0.00042 0.00235 0.00138
O22 -0.00193 0.00056 0.00070
O23 0.00061 -0.00009 0.00147
O24 0.00214 0.00126 0.00018
K1 -0.06592 -0.00376 0.00673
K2 0.04504 -0.00028 -0.00032
K3 0.00013 -0.00087 -0.00013
K4 -0.00003 -0.00062 -0.00002
K5 0.00016 -0.00034 0.00051
K6 -0.00022 -0.00009 0.00068
K7 -0.00019 0.00083 -0.00046
K8 -0.00002 0.00010 -0.00051
Ag1 0.00070 0.00070 0.00049
Ag2 0.00057 0.00054 0.00033
Ag3 0.00036 -0.00043 -0.00079
Ag4 -0.00037 0.00023 0.00106
Au1 0.00111 -0.00235 -0.00144
Au2 0.00033 0.00070 0.00025
Au3 -0.00010 0.00139 -0.00071
Au4 -0.00001 0.00067 0.00005
Pb1 -0.00195 0.00275 -0.00303
Pb2 -0.00117 0.00136 -0.00019
Pb3 0.00357 -0.00134 0.00202
Pb4 -0.00106 0.00008 0.00012
Pb5 -0.00320 -0.00139 -0.00013
Pb6 -0.00021 -0.00041 0.00269
Pb7 -0.00004 -0.00116 0.00021
Pb8 0.00246 0.00072 -0.00005
Pb9 -0.00011 -0.00020 -0.00048
Pb10 -0.00458 -0.00026 -0.00207
Pb11 0.00017 0.00098 0.00008
Pb12 0.00382 -0.00155 0.00095

K1 moved by -0.01500 0.00000 -0.00002
O1 -0.00164 -0.00204 -0.00172
O2 -0.00264 0.00157 -0.00020
O3 -0.00100 -0.00127 -0.00093
O4 -0.00291 -0.00012 -0.00174
O5 -0.00521 -0.00332 0.00632
O6 -0.00465 -0.00140 0.00430
O7 0.00059 -0.00102 -0.00083
O8 0.00056 0.00185 0.00036
O9 0.00114 -0.00030 0.00160
O10 -0.00074 -0.00086 -0.00081
O11 -0.00073 -0.00074 0.00116
O12 -0.00116 0.00014 -0.00180
O13 -0.00081 -0.00044 -0.00049
O14 -0.00017 0.00055 0.00064
O15 0.00148 0.00023 -0.00046
O16 0.00107 -0.00260 -0.00077
O17 -0.00078 -0.00062 -0.00014
O18 -0.00022 0.00028 -0.00088
O19 -0.00068 -0.00108 -0.00091
O20 0.00009 -0.00020 -0.00020
O21 -0.00042 0.00234 0.00147
O22 -0.00133 0.00080 0.00104
O23 0.00060 -0.00007 0.00161
O24 -0.00021 0.00084 0.00050
K1 0.06613 0.00514 -0.00661
K2 -0.04489 -0.00025 -0.00007
K3 0.00009 -0.00082 -0.00018
K4 -0.00001 -0.00058 -0.00015
K5 0.00016 -0.00033 0.00042
K6 -0.00021 -0.00008 0.00058
K7 -0.00024 0.00088 -0.00053
K8 0.00001 0.00014 -0.00068
Ag1 -0.00064 -0.00061 -0.00034
Ag2 -0.00061 -0.00061 -0.00042
Ag3 0.00041 -0.00047 -0.00086
Ag4 -0.00035 0.00021 0.00083
Au1 -0.00163 0.00247 0.00177
Au2 0.00030 0.00063 0.00009
Au3 -0.00012 0.00139 -0.00068
Au4 -0.00003 0.00066 0.00008
Pb1 0.00246 -0.00090 -0.00107
Pb2 0.00321 -0.00222 0.00166
Pb3 -0.00376 0.00142 -0.00313
Pb4 -0.00106 0.00006 0.00003
Pb5 0.00172 -0.00049 0.00305
Pb6 -0.00024 -0.00045 0.00251
Pb7 -0.00002 -0.00118 0.00009
Pb8 0.00248 0.00070 -0.00016
Pb9 -0.00013 -0.00023 -0.00066
Pb10 0.00004 0.00062 0.00157
Pb11 0.00017 0.00096 -0.00002
Pb12 -0.00347 0.00142 -0.00425

K1 moved by 0.00120 0.01495 0.00000
O1 -0.00059 -0.00128 -0.00167
O2 -0.00182 0.00267 -0.00036
O3 0.00264 0.00201 0.00211
O4 0.00020 0.00321 0.00033
O5 0.00402 0.00177 -0.00175
O6 0.00377 0.00306 -0.00321
O7 0.00023 -0.00059 -0.00072
O8 0.00057 0.00192 0.00057
O9 0.00089 -0.00127 0.00192
O10 -0.00076 -0.00083 -0.00070
O11 0.00026 -0.00070 0.00116
O12 -0.00114 0.00021 -0.00162
O13 -0.00083 -0.00042 -0.00030
O14 -0.00020 0.00057 0.00083
O15 0.00145 0.00024 -0.00035
O16 0.00105 -0.00259 -0.00066
O17 -0.00077 -0.00055 0.00005
O18 -0.00021 0.00035 -0.00068
O19 -0.00062 -0.00103 -0.00070
O20 -0.00038 0.00021 -0.00001
O21 -0.00043 0.00237 0.00157
O22 -0.00144 -0.00022 0.00131
O23 0.00061 0.00000 0.00178
O24 0.00072 0.00067 0.00041
K1 -0.00958 -0.01807 0.01580
K2 0.00353 -0.00848 0.00066
K3 0.00009 -0.00081 -0.00035
K4 0.00000 -0.00056 -0.00025
K5 0.00015 -0.00030 0.00028
K6 -0.00021 -0.00006 0.00044
K7 -0.00024 0.00090 -0.00069
K8 0.00002 0.00017 -0.00075
Ag1 0.00048 0.00028 0.00041
Ag2 0.00044 0.00024 0.00030
Ag3 0.00047 -0.00052 -0.00096
Ag4 -0.00029 0.00012 0.00085
Au1 -0.00362 0.00292 0.00291
Au2 0.00046 0.00055 0.00012
Au3 -0.00014 0.00138 -0.00066
Au4 -0.00005 0.00065 0.00010
Pb1 0.00220 0.00993 -0.00611
Pb2 0.00283 0.00896 -0.00269
Pb3 -0.00024 -0.00081 -0.00388
Pb4 -0.00103 0.00000 -0.00017
Pb5 -0.00164 -0.00313 0.00101
Pb6 -0.00030 -0.00051 0.00221
Pb7 0.00001 -0.00124 -0.00007
Pb8 0.00251 0.00064 -0.00033
Pb9 -0.00020 -0.00029 -0.00094
Pb10 -0.00309 -0.00205 -0.00113
Pb11 0.00021 0.00089 -0.00020
Pb12 -0.00002 -0.00059 -0.00519

K1 moved by -0.00120 -0.01495 0.00000
O1 0.00012 -0.00310 -0.00014
O2 0.00015 -0.00086 0.00211
O3 0.00093 -0.00376 -0.00005
O4 -0.00123 -0.00271 -0.00121
O5 -0.00360 -0.00275 0.00395
O6 -0.00295 -0.00118 0.00203
O7 0.00058 -0.00101 -0.00120
O8 0.00065 0.00178 0.00008
O9 0.00074 0.00045 0.00097
O10 -0.00073 -0.00089 -0.00100
O11 0.00062 -0.00029 0.00086
O12 -0.00117 0.00005 -0.00210
O13 -0.00077 -0.00047 -0.00082
O14 -0.00014 0.00052 0.00032
O15 0.00150 0.00020 -0.00065
O16 0.00109 -0.00263 -0.00096
O17 -0.00080 -0.00071 -0.00043
O18 -0.00024 0.00018 -0.00117
O19 -0.00063 -0.00110 -0.00119
O20 0.00000 -0.00016 -0.00067
O21 -0.00041 0.00231 0.00127
O22 -0.00180 0.00158 0.00042
O23 0.00059 -0.00016 0.00130
O24 0.00119 0.00139 0.00024
K1 0.00986 0.01939 -0.01567
K2 -0.00341 0.00802 -0.00103
K3 0.00013 -0.00088 0.00004
K4 -0.00004 -0.00064 0.00007
K5 0.00017 -0.00036 0.00065
K6 -0.00023 -0.00010 0.00082
K7 -0.00019 0.00081 -0.00030
K8 -0.00003 0.00006 -0.00043
Ag1 -0.00043 -0.00021 -0.00028
Ag2 -0.00048 -0.00029 -0.00037
Ag3 0.00029 -0.00037 -0.00069
Ag4 -0.00044 0.00032 0.00104
Au1 0.00310 -0.00280 -0.00258
Au2 0.00017 0.00079 0.00021
Au3 -0.00009 0.00140 -0.00073
Au4 0.00001 0.00068 0.00002
Pb1 -0.00162 -0.00803 0.00184
Pb2 -0.00085 -0.00987 0.00435
Pb3 0.00006 0.00081 0.00284
Pb4 -0.00110 0.00014 0.00032
Pb5 0.00017 0.00124 0.00193
Pb6 -0.00015 -0.00034 0.00299
Pb7 -0.00007 -0.00110 0.00037
Pb8 0.00243 0.00078 0.00012
Pb9 -0.00004 -0.00014 -0.00019
Pb10 -0.00145 0.00243 0.00060
Pb11 0.00013 0.00105 0.00026
Pb12 0.00037 0.00054 0.00184

K1 moved by 0.00166 0.00110 0.01487
O1 -0.00171 0.00124 0.00634
O2 -0.00175 0.00373 0.00822
O3 0.00443 0.00041 0.00648
O4 0.00071 0.00126 0.00306
O5 -0.00362 -0.00265 0.00793
O6 -0.00311 -0.00074 0.00598
O7 0.00100 -0.00095 -0.00333
O8 0.00098 0.00131 -0.00144
O9 0.00116 -0.00020 0.00172
O10 -0.00061 -0.00108 -0.00186
O11 -0.00013 0.00167 0.00091
O12 -0.00130 -0.00051 -0.00348
O13 -0.00061 -0.00065 -0.00243
O14 0.00003 0.00033 -0.00129
O15 0.00161 0.00007 -0.00165
O16 0.00119 -0.00279 -0.00192
O17 -0.00086 -0.00121 -0.00194
O18 -0.00033 -0.00033 -0.00271
O19 -0.00047 -0.00139 -0.00285
O20 0.00037 0.00014 -0.00288
O21 -0.00031 0.00215 0.00038
O22 -0.00136 0.00077 0.00122
O23 0.00051 -0.00069 -0.00012
O24 0.00044 0.00331 0.00027
K1 -0.00087 0.01392 -0.04631
K2 0.00557 -0.00003 -0.01231
K3 0.00013 -0.00104 0.00093
K4 -0.00004 -0.00075 0.00095
K5 0.00023 -0.00054 0.00183
K6 -0.00028 -0.00022 0.00203
K7 -0.00018 0.00062 0.00067
K8 -0.00004 -0.00005 0.00054
Ag1 0.00098 0.00164 0.00028
Ag2 0.00084 0.00143 0.00019
Ag3 -0.00027 0.00009 0.00016
Ag4 -0.00113 0.00097 0.00191
Au1 0.00397 -0.00473 -0.00249
Au2 -0.00094 0.00174 0.00060
Au3 0.00005 0.00142 -0.00094
Au4 0.00016 0.00074 -0.00023
Pb1 -0.00065 -0.00441 -0.00248
Pb2 0.00022 -0.00528 0.00002
Pb3 0.00099 -0.00533 0.00168
Pb4 -0.00127 0.00064 0.00177
Pb5 -0.00279 -0.00100 0.01259
Pb6 0.00038 0.00027 0.00544
Pb7 -0.00032 -0.00067 0.00173
Pb8 0.00218 0.00121 0.00146
Pb9 0.00052 0.00043 0.00222
Pb10 -0.00494 -0.00026 0.01117
Pb11 -0.00012 0.00154 0.00167
Pb12 0.00133 -0.00559 0.00032

K1 moved by -0.00166 -0.00110 -0.01487
O1 0.00106 -0.00539 -0.00823
O2 0.00028 -0.00216 -0.00638
O3 -0.00045 -0.00203 -0.00385
O4 -0.00209 -0.00088 -0.00445
O5 0.00383 0.00152 -0.00557
O6 0.00416 0.00277 -0.00736
O7 -0.00021 -0.00066 0.00142
O8 0.00025 0.00239 0.00209
O9 0.00050 -0.00062 0.00115
O10 -0.00087 -0.00064 0.00016
O11 0.00100 -0.00273 0.00108
O12 -0.00102 0.00077 -0.00024
O13 -0.00099 -0.00024 0.00132
O14 -0.00037 0.00076 0.00245
O15 0.00134 0.00037 0.00065
O16 0.00094 -0.00244 0.00031
O17 -0.00070 -0.00005 0.00156
O18 -0.00012 0.00086 0.00085
O19 -0.00078 -0.00074 0.00095
O20 -0.00073 -0.00009 0.00221
O21 -0.00053 0.00253 0.00246
O22 -0.00190 0.00058 0.00053
O23 0.00070 0.00053 0.00320
O24 0.00148 -0.00119 0.00042
K1 0.00104 -0.01259 0.04637
K2 -0.00545 -0.00044 0.01195
K3 0.00009 -0.00065 -0.00123
K4 0.00000 -0.00045 -0.00112
K5 0.00010 -0.00012 -0.00090
K6 -0.00016 0.00006 -0.00077
K7 -0.00025 0.00109 -0.00167
K8 0.00003 0.00028 -0.00173
Ag1 -0.00091 -0.00155 -0.00012
Ag2 -0.00089 -0.00150 -0.00029
Ag3 0.00103 -0.00099 -0.00181
Ag4 0.00040 -0.00053 -0.00001
Au1 -0.00449 0.00485 0.00282
Au2 0.00158 -0.00041 -0.00027
Au3 -0.00027 0.00136 -0.00045
Au4 -0.00020 0.00060 0.00036
Pb1 0.00119 0.00632 -0.00160
Pb2 0.00180 0.00439 0.00143
Pb3 -0.00123 0.00544 -0.00274
Pb4 -0.00086 -0.00050 -0.00162
Pb5 0.00139 -0.00087 -0.00994
Pb6 -0.00083 -0.00113 -0.00024
Pb7 0.00027 -0.00167 -0.00143
Pb8 0.00275 0.00021 -0.00168
Pb9 -0.00075 -0.00086 -0.00336
Pb10 0.00031 0.00060 -0.01140
Pb11 0.00046 0.00040 -0.00161
Pb12 -0.00092 0.00543 -0.00366

K2 moved by 0.01500 0.00000 0.00002
O1 0.00391 0.00041 -0.00301
O2 0.00330 0.00282 -0.00094
O3 0.00475 -0.00120 -0.00046
O4 0.00314 -0.00030 -0.00293
O5 0.00774 -0.00431 0.00875
O6 0.00745 -0.00280 0.00650
O7 0.00073 -0.00103 -0.00095
O8 0.00057 0.00185 0.00036
O9 0.00116 -0.00021 0.00146
O10 -0.00074 -0.00087 -0.00081
O11 -0.00043 -0.00077 0.00123
O12 -0.00116 0.00014 -0.00180
O13 -0.00080 -0.00044 -0.00049
O14 -0.00018 0.00055 0.00064
O15 0.00148 0.00023 -0.00046
O16 0.00107 -0.00260 -0.00077
O17 -0.00078 -0.00062 -0.00015
O18 -0.00022 0.00028 -0.00088
O19 -0.00068 -0.00108 -0.00089
O20 0.00017 -0.00022 -0.00039
O21 -0.00042 0.00234 0.00147
O22 -0.00124 0.00090 0.00091
O23 0.00060 -0.00007 0.00161
O24 0.00011 0.00080 0.00057
K1 0.04507 0.00057 0.00061
K2 -0.06734 0.00004 -0.00350
K3 0.00010 -0.00083 -0.00017
K4 -0.00001 -0.00058 -0.00016
K5 0.00016 -0.00033 0.00042
K6 -0.00021 -0.00008 0.00059
K7 -0.00023 0.00087 -0.00053
K8 0.00001 0.00013 -0.00069
Ag1 -0.00097 -0.00083 -0.00059
Ag2 -0.00102 -0.00085 -0.00073
Ag3 0.00041 -0.00047 -0.00086
Ag4 -0.00037 0.00023 0.00085
Au1 -0.00244 0.00313 0.00197
Au2 0.00028 0.00065 0.00011
Au3 -0.00012 0.00139 -0.00068
Au4 -0.00003 0.00066 0.00007
Pb1 0.00190 -0.00026 -0.00130
Pb2 0.00268 -0.00170 0.00157
Pb3 -0.00482 0.00258 -0.00482
Pb4 -0.00107 0.00006 0.00004
Pb5 0.00119 -0.00077 0.00259
Pb6 -0.00024 -0.00045 0.00251
Pb7 -0.00002 -0.00118 0.00009
Pb8 0.00248 0.00070 -0.00016
Pb9 -0.00013 -0.00023 -0.00066
Pb10 -0.00054 0.00038 0.00101
Pb11 0.00018 0.00097 -0.00001
Pb12 -0.00444 0.00239 -0.00614

K2 moved by -0.01500 0.00000 -0.00002
O1 -0.00471 -0.00469 0.00118
O2 -0.00462 -0.00115 0.00274
O3 -0.00131 -0.00050 0.00266
O4 -0.00402 0.00076 0.00187
O5 -0.00701 0.00321 -0.00637
O6 -0.00691 0.00481 -0.00787
O7 0.00008 -0.00057 -0.00095
O8 0.00065 0.00186 0.00029
O9 0.00049 -0.00063 0.00142
O10 -0.00074 -0.00086 -0.00089
O11 0.00129 -0.00025 0.00077
O12 -0.00116 0.00012 -0.00192
O13 -0.00079 -0.00045 -0.00062
O14 -0.00016 0.00054 0.00051
O15 0.00147 0.00021 -0.00054
O16 0.00107 -0.00262 -0.00085
O17 -0.00078 -0.00064 -0.00024
O18 -0.00023 0.00026 -0.00098
O19 -0.00057 -0.00105 -0.00100
O20 -0.00054 0.00027 -0.00031
O21 -0.00042 0.00234 0.00138
O22 -0.00202 0.00048 0.00082
O23 0.00061 -0.00009 0.00147
O24 0.00182 0.00129 0.00010
K1 -0.04487 0.00081 -0.00046
K2 0.06748 -0.00055 0.00311
K3 0.00012 -0.00087 -0.00014
K4 -0.00003 -0.00062 -0.00001
K5 0.00016 -0.00034 0.00051
K6 -0.00022 -0.00009 0.00068
K7 -0.00020 0.00084 -0.00046
K8 -0.00002 0.00010 -0.00050
Ag1 0.00103 0.00090 0.00069
Ag2 0.00097 0.00081 0.00068
Ag3 0.00036 -0.00043 -0.00079
Ag4 -0.00036 0.00022 0.00104
Au1 0.00192 -0.00300 -0.00164
Au2 0.00035 0.00068 0.00022
Au3 -0.00010 0.00139 -0.00071
Au4 -0.00001 0.00067 0.00005
Pb1 -0.00137 0.00215 -0.00283
Pb2 -0.00065 0.00082 -0.00006
Pb3 0.00460 -0.00257 0.00387
Pb4 -0.00106 0.00008 0.00011
Pb5 -0.00266 -0.00112 0.00026
Pb6 -0.00022 -0.00041 0.00269
Pb7 -0.00004 -0.00116 0.00021
Pb8 0.00246 0.00072 -0.00005
Pb9 -0.00011 -0.00020 -0.00047
Pb10 -0.00401 -0.00002 -0.00145
Pb11 0.00017 0.00098 0.00007
Pb12 0.00483 -0.00245 0.00270

K2 moved by 0.00120 0.01495 0.00000
O1 0.00477 0.00161 -0.00431
O2 0.00417 0.00417 -0.00222
O3 0.00099 0.00181 0.00178
O4 -0.00134 0.00290 0.00052
O5 -0.00272 0.00224 -0.00243
O6 -0.00279 0.00368 -0.00407
O7 0.00013 -0.00059 -0.00053
O8 0.00059 0.00194 0.00055
O9 0.00094 -0.00176 0.00180
O10 -0.00075 -0.00082 -0.00072
O11 0.00019 -0.00087 0.00113
O12 -0.00115 0.00021 -0.00164
O13 -0.00083 -0.00042 -0.00032
O14 -0.00019 0.00057 0.00081
O15 0.00144 0.00023 -0.00036
O16 0.00104 -0.00259 -0.00067
O17 -0.00076 -0.00054 0.00004
O18 -0.00020 0.00036 -0.00070
O19 -0.00058 -0.00103 -0.00076
O20 -0.00048 0.00024 0.00012
O21 -0.00043 0.00237 0.00156
O22 -0.00151 -0.00061 0.00126
O23 0.00061 0.00000 0.00175
O24 0.00072 0.00071 0.00048
K1 0.00368 -0.00760 0.00093
K2 -0.00505 -0.03533 0.02725
K3 0.00008 -0.00080 -0.00032
K4 0.00000 -0.00048 -0.00018
K5 0.00015 -0.00031 0.00029
K6 -0.00021 -0.00006 0.00046
K7 -0.00024 0.00091 -0.00067
K8 0.00002 0.00025 -0.00069
Ag1 -0.00013 0.00174 0.00318
Ag2 -0.00020 0.00156 0.00320
Ag3 0.00047 -0.00052 -0.00094
Ag4 -0.00026 0.00006 0.00087
Au1 -0.00411 0.01616 0.00391
Au2 0.00052 0.00050 0.00009
Au3 -0.00013 0.00138 -0.00067
Au4 -0.00004 0.00066 0.00010
Pb1 0.00009 0.00387 -0.00262
Pb2 0.00084 0.00244 0.00011
Pb3 0.00251 0.00255 -0.01381
Pb4 -0.00103 -0.00001 -0.00017
Pb5 -0.00113 -0.00173 0.00097
Pb6 -0.00030 -0.00051 0.00224
Pb7 0.00001 -0.00124 -0.00005
Pb8 0.00251 0.00064 -0.00031
Pb9 -0.00019 -0.00028 -0.00090
Pb10 -0.00259 -0.00060 -0.00068
Pb11 0.00020 0.00088 -0.00020
Pb12 0.00263 0.00206 -0.01444

K2 moved by -0.00120 -0.01495 0.00000
O1 -0.00582 -0.00623 0.00263
O2 -0.00526 -0.00215 0.00388
O3 0.00258 -0.00356 0.00026
O4 0.00031 -0.00238 -0.00138
O5 0.00329 -0.00316 0.00454
O6 0.00347 -0.00184 0.00294
O7 0.00068 -0.00101 -0.00139
O8 0.00064 0.00176 0.00010
O9 0.00073 0.00094 0.00110
O10 -0.00073 -0.00090 -0.00098
O11 0.00067 -0.00014 0.00088
O12 -0.00117 0.00005 -0.00207
O13 -0.00077 -0.00047 -0.00079
O14 -0.00014 0.00052 0.00034
O15 0.00151 0.00021 -0.00064
O16 0.00109 -0.00263 -0.00094
O17 -0.00080 -0.00072 -0.00042
O18 -0.00025 0.00018 -0.00116
O19 -0.00068 -0.00110 -0.00114
O20 0.00011 -0.00020 -0.00080
O21 -0.00041 0.00231 0.00129
O22 -0.00176 0.00197 0.00047
O23 0.00060 -0.00016 0.00133
O24 0.00120 0.00136 0.00018
K1 -0.00346 0.00892 -0.00080
K2 0.00522 0.03492 -0.02762
K3 0.00013 -0.00089 0.00001
K4 -0.00004 -0.00072 0.00001
K5 0.00017 -0.00036 0.00064
K6 -0.00022 -0.00010 0.00081
K7 -0.00019 0.00080 -0.00032
K8 -0.00003 -0.00002 -0.00049
Ag1 0.00017 -0.00165 -0.00297
Ag2 0.00017 -0.00162 -0.00335
Ag3 0.00030 -0.00038 -0.00070
Ag4 -0.00047 0.00038 0.00103
Au1 0.00358 -0.01608 -0.00358
Au2 0.00011 0.00083 0.00024
Au3 -0.00009 0.00140 -0.00072
Au4 0.00000 0.00068 0.00003
Pb1 0.00041 -0.00201 -0.00152
Pb2 0.00121 -0.00330 0.00141
Pb3 -0.00267 -0.00260 0.01264
Pb4 -0.00109 0.00015 0.00032
Pb5 -0.00034 -0.00016 0.00193
Pb6 -0.00015 -0.00034 0.00296
Pb7 -0.00007 -0.00111 0.00035
Pb8 0.00243 0.00078 0.00010
Pb9 -0.00005 -0.00014 -0.00024
Pb10 -0.00197 0.00096 0.00019
Pb11 0.00015 0.00107 0.00026
Pb12 -0.00229 -0.00207 0.01118

K2 moved by 0.00166 0.00110 0.01487
O1 -0.00181 -0.00014 0.00550
O2 -0.00196 0.00294 0.00738
O3 0.00036 0.00072 0.00513
O4 -0.00245 0.00203 0.00425
O5 0.00862 -0.00478 0.01283
O6 0.00784 -0.00296 0.01022
O7 0.00071 -0.00114 -0.00327
O8 0.00104 0.00131 -0.00143
O9 0.00057 -0.00051 0.00186
O10 -0.00061 -0.00107 -0.00183
O11 0.00076 0.00129 0.00150
O12 -0.00130 -0.00049 -0.00344
O13 -0.00061 -0.00064 -0.00239
O14 0.00003 0.00034 -0.00126
O15 0.00159 0.00007 -0.00163
O16 0.00118 -0.00279 -0.00190
O17 -0.00085 -0.00118 -0.00190
O18 -0.00032 -0.00030 -0.00267
O19 -0.00039 -0.00138 -0.00285
O20 -0.00006 -0.00013 -0.00289
O21 -0.00031 0.00215 0.00040
O22 -0.00192 0.00059 0.00128
O23 0.00050 -0.00067 -0.00009
O24 0.00137 0.00285 0.00079
K1 0.00498 0.00089 -0.01200
K2 -0.01058 0.02473 -0.07239
K3 0.00017 -0.00100 0.00085
K4 -0.00009 -0.00065 0.00109
K5 0.00022 -0.00054 0.00180
K6 -0.00028 -0.00022 0.00200
K7 -0.00013 0.00066 0.00061
K8 -0.00009 0.00004 0.00069
Ag1 0.00033 0.00449 0.00408
Ag2 0.00021 0.00428 0.00428
Ag3 -0.00025 0.00008 0.00014
Ag4 -0.00110 0.00089 0.00192
Au1 0.00418 -0.00293 -0.00266
Au2 -0.00086 0.00171 0.00060
Au3 0.00005 0.00142 -0.00094
Au4 0.00016 0.00074 -0.00023
Pb1 0.00120 -0.00188 -0.00422
Pb2 0.00200 -0.00337 -0.00134
Pb3 -0.00590 -0.01380 0.01501
Pb4 -0.00127 0.00061 0.00173
Pb5 -0.00007 -0.00114 0.00508
Pb6 0.00037 0.00026 0.00538
Pb7 -0.00031 -0.00068 0.00170
Pb8 0.00219 0.00119 0.00143
Pb9 0.00050 0.00042 0.00218
Pb10 -0.00166 0.00001 0.00342
Pb11 -0.00012 0.00151 0.00164
Pb12 -0.00584 -0.01382 0.01455

K2 moved by -0.00166 -0.00110 -0.01487
O1 0.00114 -0.00397 -0.00741
O2 0.00052 -0.00142 -0.00552
O3 0.00293 -0.00237 -0.00266
O4 0.00176 -0.00161 -0.00558
O5 -0.00753 0.00343 -0.01013
O6 -0.00764 0.00522 -0.01189
O7 0.00011 -0.00045 0.00137
O8 0.00019 0.00240 0.00208
O9 0.00110 -0.00030 0.00101
O10 -0.00087 -0.00065 0.00013
O11 0.00009 -0.00232 0.00048
O12 -0.00102 0.00075 -0.00028
O13 -0.00099 -0.00025 0.00128
O14 -0.00036 0.00075 0.00241
O15 0.00136 0.00037 0.00063
O16 0.00096 -0.00244 0.00028
O17 -0.00071 -0.00008 0.00151
O18 -0.00013 0.00084 0.00081
O19 -0.00086 -0.00075 0.00096
O20 -0.00033 0.00018 0.00220
O21 -0.00053 0.00253 0.00244
O22 -0.00135 0.00077 0.00046
O23 0.00070 0.00051 0.00317
O24 0.00058 -0.00075 -0.00010
K1 -0.00476 0.00044 0.01212
K2 0.01063 -0.02520 0.07203
K3 0.00004 -0.00069 -0.00116
K4 0.00005 -0.00054 -0.00126
K5 0.00010 -0.00013 -0.00087
K6 -0.00016 0.00005 -0.00074
K7 -0.00030 0.00105 -0.00161
K8 0.00008 0.00019 -0.00188
Ag1 -0.00030 -0.00429 -0.00383
Ag2 -0.00023 -0.00446 -0.00449
Ag3 0.00102 -0.00098 -0.00179
Ag4 0.00037 -0.00044 -0.00003
Au1 -0.00470 0.00305 0.00300
Au2 0.00149 -0.00038 -0.00027
Au3 -0.00027 0.00136 -0.00045
Au4 -0.00020 0.00060 0.00036
Pb1 -0.00068 0.00375 0.00013
Pb2 0.00004 0.00250 0.00281
Pb3 0.00587 0.01416 -0.01638
Pb4 -0.00085 -0.00047 -0.00158
Pb5 -0.00144 -0.00074 -0.00223
Pb6 -0.00082 -0.00111 -0.00019
Pb7 0.00026 -0.00165 -0.00140
Pb8 0.00274 0.00023 -0.00164
Pb9 -0.00074 -0.00085 -0.00331
Pb10 -0.00285 0.00034 -0.00386
Pb11 0.00047 0.00043 -0.00158
Pb12 0.00603 0.01341 -0.01758

K3 moved by 0.01500 0.00000 0.00002
O1 -0.00029 -0.00206 -0.00101
O2 -0.00090 0.00097 0.00083
O3 0.00179 -0.00085 0.00096
O4 -0.00084 0.00011 -0.00058
O5 0.00027 -0.00047 0.00095
O6 0.00154 0.00114 -0.00067
O7 0.00231 -0.00161 0.00015
O8 0.00219 0.00152 0.00117
O9 0.00309 -0.00010 0.00246
O10 0.00171 -0.00066 0.00092
O11 0.00532 0.00160 -0.00366
O12 0.00345 0.00263 -0.00601
O13 -0.00108 -0.00026 -0.00068
O14 -0.00011 0.00057 0.00054
O15 0.00105 -0.00033 -0.00076
O16 0.00107 -0.00261 -0.00086
O17 0.00037 -0.00041 -0.00034
O18 -0.00022 0.00026 -0.00100
O19 -0.00062 -0.00107 -0.00102
O20 -0.00018 0.00001 -0.00042
O21 -0.00042 0.00233 0.00138
O22 -0.00163 0.00067 0.00081
O23 0.00060 -0.00009 0.00149
O24 0.00096 0.00104 0.00028
K1 0.00013 0.00065 0.00008
K2 0.00006 -0.00026 -0.00012
K3 -0.06470 -0.00435 0.00543
K4 0.04506 -0.00054 -0.00017
K5 0.00019 -0.00036 0.00052
K6 -0.00024 -0.00011 0.00072
K7 -0.00021 0.00085 -0.00045
K8 -0.00001 0.00011 -0.00055
Ag1 0.00003 0.00004 0.00008
Ag2 0.00059 0.00056 0.00032
Ag3 0.00037 -0.00044 -0.00070
Ag4 -0.00039 0.00024 0.00098
Au1 -0.00025 0.00010 0.00024
Au2 0.00170 -0.00170 -0.00137
Au3 0.00056 0.00265 -0.00006
Au4 -0.00001 0.00068 0.00005
Pb1 -0.00214 0.00049 -0.00366
Pb2 0.00101 -0.00042 0.00079
Pb3 0.00360 -0.00136 0.00209
Pb4 -0.00348 0.00169 -0.00071
Pb5 -0.00293 0.00089 0.00043
Pb6 0.00328 -0.00189 0.00503
Pb7 -0.00003 -0.00116 0.00020
Pb8 0.00047 0.00037 -0.00200
Pb9 -0.00011 -0.00020 -0.00048
Pb10 -0.00229 0.00019 -0.00017
Pb11 0.00017 0.00099 0.00009
Pb12 0.00018 -0.00003 -0.00158

K3 moved by -0.01500 0.00000 -0.00002
O1 -0.00039 -0.00204 -0.00093
O2 -0.00053 0.00054 0.00107
O3 0.00177 -0.00086 0.00107
O4 -0.00019 0.00035 -0.00027
O5 0.00027 -0.00045 0.00108
O6 -0.00080 0.00069 -0.00036
O7 -0.00137 -0.00013 -0.00198
O8 -0.00109 0.00232 -0.00058
O9 -0.00130 -0.00070 0.00057
O10 -0.00333 -0.00108 -0.00279
O11 -0.00468 -0.00277 0.00596
O12 -0.00555 -0.00222 0.00203
O13 -0.00051 -0.00063 -0.00044
O14 -0.00023 0.00052 0.00061
O15 0.00191 0.00078 -0.00024
O16 0.00107 -0.00262 -0.00076
O17 -0.00193 -0.00085 -0.00005
O18 -0.00023 0.00028 -0.00085
O19 -0.00063 -0.00106 -0.00088
O20 -0.00019 0.00003 -0.00027
O21 -0.00042 0.00235 0.00146
O22 -0.00163 0.00070 0.00092
O23 0.00061 -0.00007 0.00159
O24 0.00096 0.00106 0.00039
K1 0.00009 0.00069 0.00004
K2 0.00007 -0.00022 -0.00026
K3 0.06486 0.00261 -0.00578
K4 -0.04503 -0.00061 0.00003
K5 0.00013 -0.00031 0.00042
K6 -0.00019 -0.00006 0.00054
K7 -0.00022 0.00086 -0.00054
K8 0.00000 0.00012 -0.00064
Ag1 0.00003 0.00005 0.00005
Ag2 -0.00063 -0.00062 -0.00039
Ag3 0.00040 -0.00045 -0.00095
Ag4 -0.00034 0.00020 0.00091
Au1 -0.00026 0.00002 0.00009
Au2 -0.00106 0.00303 0.00170
Au3 -0.00080 0.00013 -0.00133
Au4 -0.00003 0.00066 0.00008
Pb1 0.00268 0.00139 -0.00050
Pb2 0.00102 -0.00045 0.00070
Pb3 -0.00375 0.00140 -0.00308
Pb4 0.00135 -0.00157 0.00089
Pb5 0.00148 -0.00276 0.00242
Pb6 -0.00374 0.00107 0.00011
Pb7 -0.00003 -0.00118 0.00010
Pb8 0.00446 0.00106 0.00182
Pb9 -0.00012 -0.00023 -0.00066
Pb10 -0.00227 0.00017 -0.00029
Pb11 0.00018 0.00096 -0.00003
Pb12 0.00015 -0.00008 -0.00177

K3 moved by 0.00120 0.01495 0.00000
O1 -0.00038 -0.00197 -0.00073
O2 -0.00090 0.00096 0.00118
O3 0.00175 -0.00083 0.00119
O4 -0.00043 -0.00062 0.00004
O5 0.00028 -0.00039 0.00125
O6 0.00019 0.00072 -0.00038
O7 -0.00045 0.00078 -0.00207
O8 -0.00022 0.00323 -0.00056
O9 0.00148 0.00259 0.00214
O10 -0.00026 0.00162 0.00011
O11 0.00348 0.00152 -0.00131
O12 0.00241 0.00216 -0.00429
O13 -0.00101 -0.00026 -0.00018
O14 -0.00014 0.00058 0.00080
O15 0.00176 -0.00056 -0.00002
O16 0.00106 -0.00259 -0.00066
O17 -0.00110 -0.00116 -0.00012
O18 -0.00022 0.00034 -0.00070
O19 -0.00066 -0.00103 -0.00070
O20 -0.00022 0.00006 -0.00009
O21 -0.00044 0.00236 0.00157
O22 -0.00167 0.00069 0.00105
O23 0.00063 0.00001 0.00178
O24 0.00098 0.00112 0.00057
K1 0.00009 0.00070 -0.00013
K2 0.00009 -0.00020 -0.00034
K3 -0.00857 -0.02028 0.01546
K4 0.00345 -0.00888 0.00074
K5 0.00014 -0.00028 0.00028
K6 -0.00019 -0.00002 0.00049
K7 -0.00022 0.00088 -0.00068
K8 0.00000 0.00014 -0.00078
Ag1 0.00002 0.00006 0.00003
Ag2 0.00044 0.00024 0.00031
Ag3 0.00047 -0.00055 -0.00093
Ag4 -0.00027 0.00014 0.00082
Au1 -0.00011 -0.00006 0.00013
Au2 -0.00303 0.00354 0.00276
Au3 0.00053 0.00162 -0.00057
Au4 -0.00005 0.00065 0.00010
Pb1 -0.00063 -0.00120 -0.00247
Pb2 0.00106 -0.00051 0.00052
Pb3 -0.00022 -0.00081 -0.00384
Pb4 0.00069 0.01046 -0.00311
Pb5 0.00121 0.00789 -0.00251
Pb6 -0.00052 -0.00076 -0.00108
Pb7 0.00001 -0.00126 -0.00008
Pb8 0.00182 -0.00145 -0.00135
Pb9 -0.00019 -0.00029 -0.00093
Pb10 -0.00223 0.00011 -0.00045
Pb11 0.00021 0.00091 -0.00019
Pb12 0.00009 -0.00015 -0.00207

K3 moved by -0.00120 -0.01495 0.00000
O1 -0.00030 -0.00212 -0.00121
O2 -0.00054 0.00054 0.00072
O3 0.00181 -0.00088 0.00084
O4 -0.00057 0.00109 -0.00090
O5 0.00025 -0.00054 0.00078
O6 0.00053 0.00107 -0.00068
O7 0.00149 -0.00267 0.00031
O8 0.00122 0.00077 0.00108
O9 0.00020 -0.00344 0.00078
O10 -0.00123 -0.00332 -0.00183
O11 -0.00270 -0.00259 0.00345
O12 -0.00461 -0.00182 0.00040
O13 -0.00058 -0.00063 -0.00095
O14 -0.00020 0.00051 0.00035
O15 0.00117 0.00100 -0.00097
O16 0.00108 -0.00264 -0.00095
O17 -0.00045 -0.00007 -0.00024
O18 -0.00023 0.00019 -0.00116
O19 -0.00060 -0.00110 -0.00120
O20 -0.00016 -0.00002 -0.00060
O21 -0.00040 0.00232 0.00128
O22 -0.00159 0.00067 0.00069
O23 0.00058 -0.00017 0.00130
O24 0.00095 0.00097 0.00010
K1 0.00013 0.00064 0.00026
K2 0.00005 -0.00029 -0.00003
K3 0.00873 0.01857 -0.01574
K4 -0.00349 0.00767 -0.00091
K5 0.00019 -0.00038 0.00065
K6 -0.00024 -0.00015 0.00077
K7 -0.00021 0.00083 -0.00031
K8 -0.00001 0.00009 -0.00041
Ag1 0.00004 0.00003 0.00011
Ag2 -0.00049 -0.00033 -0.00040
Ag3 0.00030 -0.00035 -0.00072
Ag4 -0.00045 0.00030 0.00107
Au1 -0.00041 0.00018 0.00020
Au2 0.00367 -0.00220 -0.00243
Au3 -0.00073 0.00118 -0.00081
Au4 0.00001 0.00068 0.00003
Pb1 0.00117 0.00307 -0.00172
Pb2 0.00097 -0.00036 0.00098
Pb3 0.00007 0.00092 0.00279
Pb4 -0.00278 -0.01029 0.00310
Pb5 -0.00273 -0.00980 0.00554
Pb6 0.00004 -0.00014 0.00627
Pb7 -0.00006 -0.00108 0.00038
Pb8 0.00310 0.00285 0.00120
Pb9 -0.00004 -0.00014 -0.00021
Pb10 -0.00233 0.00025 -0.00001
Pb11 0.00013 0.00104 0.00024
Pb12 0.00025 0.00004 -0.00129

K3 moved by 0.00166 0.00110 0.01487
O1 0.00003 -0.00266 -0.00274
O2 -0.00009 0.00061 -0.00143
O3 0.00202 -0.00103 -0.00021
O4 -0.00020 0.00047 -0.00011
O5 0.00012 -0.00108 -0.00059
O6 -0.00017 0.00314 -0.00061
O7 -0.00040 0.00199 0.00625
O8 -0.00071 0.00479 0.00760
O9 0.00215 0.00064 0.00518
O10 0.00132 0.00000 0.00332
O11 -0.00329 -0.00219 0.00776
O12 -0.00385 -0.00165 0.00377
O13 -0.00011 -0.00037 -0.00311
O14 -0.00006 0.00026 -0.00126
O15 0.00119 -0.00049 -0.00031
O16 0.00117 -0.00279 -0.00184
O17 -0.00130 0.00143 -0.00012
O18 -0.00031 -0.00032 -0.00258
O19 -0.00041 -0.00129 -0.00280
O20 0.00003 -0.00027 -0.00225
O21 -0.00029 0.00216 0.00032
O22 -0.00140 0.00055 -0.00051
O23 0.00049 -0.00068 -0.00022
O24 0.00088 0.00049 -0.00140
K1 0.00013 0.00047 0.00114
K2 0.00005 -0.00040 0.00083
K3 -0.00165 0.01241 -0.04300
K4 0.00549 -0.00042 -0.01219
K5 0.00022 -0.00056 0.00163
K6 -0.00028 -0.00024 0.00179
K7 -0.00015 0.00065 0.00087
K8 -0.00006 -0.00004 0.00079
Ag1 0.00012 -0.00009 0.00035
Ag2 0.00086 0.00147 0.00012
Ag3 -0.00037 0.00026 0.00018
Ag4 -0.00103 0.00082 0.00186
Au1 -0.00153 0.00119 0.00055
Au2 0.00448 -0.00391 -0.00265
Au3 0.00130 0.00361 -0.00001
Au4 0.00016 0.00074 -0.00023
Pb1 -0.00182 0.00090 0.00904
Pb2 0.00074 0.00019 0.00243
Pb3 0.00109 -0.00536 0.00183
Pb4 -0.00151 -0.00409 -0.00100
Pb5 -0.00173 -0.00648 0.00107
Pb6 0.00057 -0.00559 0.00417
Pb7 -0.00030 -0.00059 0.00177
Pb8 -0.00009 0.00002 0.01022
Pb9 0.00050 0.00041 0.00218
Pb10 -0.00265 0.00072 0.00134
Pb11 -0.00012 0.00146 0.00160
Pb12 0.00079 0.00073 0.00119

K3 moved by -0.00166 -0.00110 -0.01487
O1 -0.00071 -0.00144 0.00080
O2 -0.00133 0.00091 0.00333
O3 0.00155 -0.00068 0.00224
O4 -0.00083 -0.00001 -0.00073
O5 0.00041 0.00016 0.00262
O6 0.00090 -0.00128 -0.00041
O7 0.00125 -0.00365 -0.00811
O8 0.00191 -0.00104 -0.00699
O9 -0.00015 -0.00137 -0.00178
O10 -0.00319 -0.00180 -0.00556
O11 0.00383 0.00097 -0.00541
O12 0.00181 0.00211 -0.00777
O13 -0.00150 -0.00053 0.00198
O14 -0.00027 0.00083 0.00241
O15 0.00177 0.00094 -0.00070
O16 0.00097 -0.00243 0.00022
O17 -0.00026 -0.00272 -0.00028
O18 -0.00014 0.00086 0.00072
O19 -0.00084 -0.00084 0.00090
O20 -0.00040 0.00031 0.00156
O21 -0.00055 0.00252 0.00253
O22 -0.00186 0.00082 0.00225
O23 0.00072 0.00052 0.00330
O24 0.00105 0.00161 0.00207
K1 0.00009 0.00087 -0.00102
K2 0.00009 -0.00008 -0.00121
K3 0.00195 -0.01409 0.04263
K4 -0.00553 -0.00078 0.01201
K5 0.00011 -0.00011 -0.00069
K6 -0.00016 0.00007 -0.00053
K7 -0.00027 0.00107 -0.00187
K8 0.00005 0.00027 -0.00198
Ag1 -0.00006 0.00017 -0.00021
Ag2 -0.00090 -0.00153 -0.00019
Ag3 0.00114 -0.00116 -0.00182
Ag4 0.00031 -0.00038 0.00003
Au1 0.00101 -0.00107 -0.00022
Au2 -0.00385 0.00524 0.00298
Au3 -0.00154 -0.00082 -0.00141
Au4 -0.00020 0.00060 0.00035
Pb1 0.00228 0.00097 -0.01293
Pb2 0.00129 -0.00106 -0.00093
Pb3 -0.00118 0.00537 -0.00287
Pb4 -0.00060 0.00424 0.00120
Pb5 0.00024 0.00455 0.00176
Pb6 -0.00109 0.00479 0.00102
Pb7 0.00025 -0.00175 -0.00146
Pb8 0.00511 0.00143 -0.01064
Pb9 -0.00073 -0.00084 -0.00331
Pb10 -0.00191 -0.00036 -0.00180
Pb11 0.00047 0.00049 -0.00154
Pb12 -0.00045 -0.00084 -0.00454

K4 moved by 0.01500 0.00000 0.00002
O1 -0.00038 -0.00205 -0.00093
O2 -0.00040 0.00053 0.00095
O3 0.00177 -0.00087 0.00107
O4 -0.00017 0.00046 -0.00041
O5 0.00027 -0.00045 0.00108
O6 -0.00048 0.00066 -0.00028
O7 0.00431 0.00111 -0.00272
O8 0.00478 0.00418 -0.00159
O9 0.00418 -0.00088 -0.00058
O10 0.00287 -0.00106 -0.00355
O11 0.00757 -0.00420 0.00816
O12 0.00566 -0.00339 0.00460
O13 -0.00047 -0.00064 -0.00062
O14 -0.00023 0.00053 0.00062
O15 0.00205 0.00085 -0.00038
O16 0.00107 -0.00262 -0.00076
O17 -0.00165 -0.00088 0.00003
O18 -0.00023 0.00028 -0.00085
O19 -0.00063 -0.00106 -0.00088
O20 -0.00019 0.00003 -0.00027
O21 -0.00042 0.00235 0.00146
O22 -0.00163 0.00070 0.00092
O23 0.00061 -0.00007 0.00159
O24 0.00096 0.00105 0.00039
K1 0.00010 0.00069 0.00004
K2 0.00008 -0.00022 -0.00026
K3 0.04512 -0.00100 0.00036
K4 -0.06712 -0.00022 -0.00182
K5 0.00014 -0.00031 0.00041
K6 -0.00019 -0.00007 0.00052
K7 -0.00022 0.00086 -0.00055
K8 0.00000 0.00012 -0.00064
Ag1 0.00003 0.00005 0.00005
Ag2 -0.00102 -0.00087 -0.00072
Ag3 0.00038 -0.00044 -0.00092
Ag4 -0.00034 0.00020 0.00091
Au1 -0.00028 0.00003 0.00011
Au2 -0.00186 0.00366 0.00191
Au3 -0.00126 -0.00013 -0.00148
Au4 -0.00003 0.00066 0.00008
Pb1 0.00214 0.00110 -0.00093
Pb2 0.00101 -0.00045 0.00070
Pb3 -0.00472 0.00253 -0.00483
Pb4 0.00069 -0.00106 0.00082
Pb5 0.00089 -0.00213 0.00220
Pb6 -0.00467 0.00189 -0.00160
Pb7 -0.00002 -0.00117 0.00010
Pb8 0.00398 0.00086 0.00122
Pb9 -0.00013 -0.00023 -0.00067
Pb10 -0.00227 0.00017 -0.00029
Pb11 0.00018 0.00096 -0.00003
Pb12 0.00015 -0.00008 -0.00178

K4 moved by -0.01500 0.00000 -0.00002
O1 -0.00030 -0.00205 -0.00101
O2 -0.00103 0.00098 0.00094
O3 0.00179 -0.00085 0.00096
O4 -0.00085 0.00003 -0.00045
O5 0.00027 -0.00047 0.00095
O6 0.00121 0.00117 -0.00075
O7 -0.00362 -0.00287 0.00091
O8 -0.00343 -0.00029 0.00214
O9 -0.00266 0.00007 0.00366
O10 -0.00424 -0.00067 0.00166
O11 -0.00652 0.00299 -0.00583
O12 -0.00816 0.00382 -0.00864
O13 -0.00113 -0.00025 -0.00049
O14 -0.00011 0.00056 0.00053
O15 0.00090 -0.00042 -0.00061
O16 0.00107 -0.00261 -0.00086
O17 0.00009 -0.00038 -0.00041
O18 -0.00022 0.00026 -0.00101
O19 -0.00062 -0.00107 -0.00102
O20 -0.00018 0.00001 -0.00042
O21 -0.00042 0.00233 0.00138
O22 -0.00163 0.00067 0.00081
O23 0.00060 -0.00009 0.00149
O24 0.00096 0.00104 0.00028
K1 0.00012 0.00065 0.00009
K2 0.00005 -0.00026 -0.00011
K3 -0.04497 -0.00074 -0.00069
K4 0.06714 -0.00095 0.00166
K5 0.00018 -0.00035 0.00052
K6 -0.00025 -0.00010 0.00074
K7 -0.00021 0.00085 -0.00045
K8 -0.00001 0.00011 -0.00055
Ag1 0.00003 0.00004 0.00009
Ag2 0.00099 0.00079 0.00061
Ag3 0.00038 -0.00046 -0.00072
Ag4 -0.00039 0.00024 0.00098
Au1 -0.00024 0.00009 0.00022
Au2 0.00249 -0.00233 -0.00158
Au3 0.00103 0.00293 0.00013
Au4 -0.00001 0.00068 0.00005
Pb1 -0.00161 0.00077 -0.00316
Pb2 0.00102 -0.00042 0.00079
Pb3 0.00460 -0.00243 0.00369
Pb4 -0.00282 0.00121 -0.00069
Pb5 -0.00236 0.00023 0.00069
Pb6 0.00417 -0.00278 0.00688
Pb7 -0.00003 -0.00117 0.00020
Pb8 0.00095 0.00056 -0.00146
Pb9 -0.00011 -0.00020 -0.00047
Pb10 -0.00229 0.00019 -0.00017
Pb11 0.00017 0.00099 0.00009
Pb12 0.00018 -0.00003 -0.00158

K4 moved by 0.00120 0.01495 0.00000
O1 -0.00036 -0.00195 -0.00076
O2 -0.00098 0.00095 0.00134
O3 0.00177 -0.00082 0.00116
O4 -0.00038 -0.00107 -0.00009
O5 0.00027 -0.00039 0.00120
O6 0.00012 0.00054 -0.00040
O7 0.00491 0.00217 -0.00379
O8 0.00564 0.00548 -0.00260
O9 0.00007 0.00220 0.00228
O10 -0.00201 0.00111 0.00011
O11 -0.00247 0.00213 -0.00221
O12 -0.00425 0.00297 -0.00531
O13 -0.00111 -0.00020 -0.00003
O14 -0.00007 0.00058 0.00071
O15 0.00158 -0.00096 0.00000
O16 0.00107 -0.00259 -0.00069
O17 -0.00103 -0.00104 0.00004
O18 -0.00023 0.00034 -0.00074
O19 -0.00065 -0.00104 -0.00074
O20 -0.00021 0.00006 -0.00013
O21 -0.00045 0.00235 0.00154
O22 -0.00168 0.00068 0.00101
O23 0.00063 0.00001 0.00175
O24 0.00098 0.00112 0.00054
K1 0.00009 0.00072 -0.00009
K2 0.00009 -0.00012 -0.00026
K3 0.00373 -0.00913 0.00069
K4 -0.00506 -0.03542 0.02611
K5 0.00013 -0.00026 0.00029
K6 -0.00020 0.00009 0.00058
K7 -0.00022 0.00088 -0.00065
K8 0.00000 0.00014 -0.00075
Ag1 0.00002 0.00005 0.00005
Ag2 -0.00020 0.00158 0.00321
Ag3 0.00049 -0.00064 -0.00089
Ag4 -0.00029 0.00015 0.00084
Au1 -0.00007 -0.00009 0.00010
Au2 -0.00334 0.01673 0.00345
Au3 0.00003 0.00340 0.00272
Au4 -0.00004 0.00066 0.00010
Pb1 -0.00013 0.00017 -0.00250
Pb2 0.00105 -0.00052 0.00053
Pb3 0.00238 0.00239 -0.01334
Pb4 -0.00112 0.00314 -0.00059
Pb5 -0.00083 0.00195 0.00092
Pb6 0.00216 0.00231 -0.01047
Pb7 -0.00001 -0.00127 -0.00006
Pb8 0.00226 -0.00017 -0.00075
Pb9 -0.00018 -0.00028 -0.00085
Pb10 -0.00224 0.00011 -0.00041
Pb11 0.00021 0.00092 -0.00015
Pb12 0.00010 -0.00014 -0.00200

K4 moved by -0.00120 -0.01495 0.00000
O1 -0.00031 -0.00214 -0.00118
O2 -0.00046 0.00055 0.00056
O3 0.00180 -0.00089 0.00087
O4 -0.00066 0.00154 -0.00077
O5 0.00026 -0.00053 0.00082
O6 0.00061 0.00127 -0.00064
O7 -0.00445 -0.00427 0.00213
O8 -0.00406 -0.00128 0.00302
O9 0.00160 -0.00306 0.00060
O10 0.00051 -0.00280 -0.00180
O11 0.00338 -0.00317 0.00430
O12 0.00188 -0.00269 0.00149
O13 -0.00048 -0.00069 -0.00110
O14 -0.00026 0.00051 0.00044
O15 0.00138 0.00139 -0.00099
O16 0.00107 -0.00264 -0.00093
O17 -0.00053 -0.00020 -0.00042
O18 -0.00022 0.00020 -0.00112
O19 -0.00060 -0.00109 -0.00116
O20 -0.00016 -0.00001 -0.00056
O21 -0.00039 0.00233 0.00130
O22 -0.00159 0.00069 0.00072
O23 0.00057 -0.00017 0.00133
O24 0.00094 0.00097 0.00013
K1 0.00013 0.00062 0.00022
K2 0.00004 -0.00036 -0.00011
K3 -0.00352 0.00745 -0.00099
K4 0.00501 0.03418 -0.02626
K5 0.00019 -0.00041 0.00064
K6 -0.00024 -0.00026 0.00068
K7 -0.00021 0.00083 -0.00034
K8 -0.00001 0.00010 -0.00044
Ag1 0.00004 0.00003 0.00009
Ag2 0.00014 -0.00165 -0.00323
Ag3 0.00027 -0.00026 -0.00075
Ag4 -0.00044 0.00029 0.00105
Au1 -0.00045 0.00021 0.00023
Au2 0.00398 -0.01536 -0.00311
Au3 -0.00023 -0.00062 -0.00420
Au4 0.00000 0.00068 0.00003
Pb1 0.00066 0.00170 -0.00164
Pb2 0.00098 -0.00036 0.00097
Pb3 -0.00255 -0.00223 0.01239
Pb4 -0.00103 -0.00302 0.00071
Pb5 -0.00062 -0.00382 0.00198
Pb6 -0.00261 -0.00325 0.01555
Pb7 -0.00004 -0.00107 0.00036
Pb8 0.00268 0.00159 0.00057
Pb9 -0.00006 -0.00015 -0.00028
Pb10 -0.00232 0.00025 -0.00005
Pb11 0.00014 0.00103 0.00021
Pb12 0.00024 0.00003 -0.00135

K4 moved by 0.00166 0.00110 0.01487
O1 0.00010 -0.00267 -0.00276
O2 -0.00038 0.00040 -0.00142
O3 0.00203 -0.00102 -0.00020
O4 -0.00078 0.00018 0.00002
O5 0.00011 -0.00107 -0.00057
O6 0.00072 0.00276 -0.00003
O7 -0.00078 0.00128 0.00548
O8 -0.00075 0.00382 0.00682
O9 -0.00117 0.00136 0.00616
O10 -0.00344 0.00020 0.00404
O11 0.00817 -0.00446 0.01207
O12 0.00572 -0.00362 0.00832
O13 -0.00066 -0.00063 -0.00308
O14 0.00004 0.00028 -0.00132
O15 0.00064 -0.00060 -0.00010
O16 0.00118 -0.00279 -0.00184
O17 -0.00037 0.00093 0.00045
O18 -0.00032 -0.00031 -0.00258
O19 -0.00041 -0.00128 -0.00279
O20 0.00002 -0.00027 -0.00224
O21 -0.00031 0.00216 0.00032
O22 -0.00142 0.00054 -0.00051
O23 0.00050 -0.00065 -0.00021
O24 0.00089 0.00050 -0.00138
K1 0.00017 0.00051 0.00109
K2 -0.00001 -0.00031 0.00099
K3 0.00502 -0.00064 -0.01218
K4 -0.00905 0.02305 -0.07094
K5 0.00025 -0.00050 0.00159
K6 -0.00032 -0.00010 0.00201
K7 -0.00015 0.00065 0.00086
K8 -0.00007 -0.00004 0.00078
Ag1 0.00012 -0.00009 0.00036
Ag2 0.00023 0.00440 0.00422
Ag3 -0.00033 0.00013 0.00022
Ag4 -0.00103 0.00082 0.00186
Au1 -0.00148 0.00118 0.00055
Au2 0.00470 -0.00206 -0.00297
Au3 0.00116 0.00678 0.00441
Au4 0.00017 0.00074 -0.00023
Pb1 0.00090 0.00072 0.00162
Pb2 0.00074 0.00017 0.00242
Pb3 -0.00592 -0.01390 0.01546
Pb4 -0.00006 -0.00246 -0.00245
Pb5 0.00018 -0.00383 -0.00069
Pb6 -0.00604 -0.01338 0.01693
Pb7 -0.00032 -0.00063 0.00176
Pb8 0.00327 0.00049 0.00336
Pb9 0.00050 0.00041 0.00218
Pb10 -0.00265 0.00071 0.00133
Pb11 -0.00012 0.00145 0.00160
Pb12 0.00079 0.00073 0.00118

K4 moved by -0.00166 -0.00110 -0.01487
O1 -0.00078 -0.00143 0.00082
O2 -0.00107 0.00111 0.00331
O3 0.00154 -0.00069 0.00223
O4 -0.00024 0.00029 -0.00086
O5 0.00042 0.00015 0.00260
O6 0.00003 -0.00092 -0.00098
O7 0.00159 -0.00288 -0.00736
O8 0.00197 -0.00011 -0.00620
O9 0.00252 -0.00213 -0.00282
O10 0.00227 -0.00198 -0.00621
O11 -0.00678 0.00303 -0.00944
O12 -0.00854 0.00429 -0.01264
O13 -0.00093 -0.00025 0.00196
O14 -0.00038 0.00081 0.00247
O15 0.00232 0.00106 -0.00091
O16 0.00096 -0.00244 0.00022
O17 -0.00121 -0.00219 -0.00086
O18 -0.00013 0.00084 0.00072
O19 -0.00084 -0.00085 0.00089
O20 -0.00040 0.00031 0.00155
O21 -0.00053 0.00252 0.00252
O22 -0.00184 0.00083 0.00225
O23 0.00070 0.00050 0.00328
O24 0.00104 0.00159 0.00206
K1 0.00004 0.00083 -0.00097
K2 0.00014 -0.00017 -0.00136
K3 -0.00480 -0.00104 0.01189
K4 0.00899 -0.02421 0.07078
K5 0.00007 -0.00016 -0.00066
K6 -0.00011 -0.00007 -0.00075
K7 -0.00027 0.00106 -0.00186
K8 0.00005 0.00027 -0.00197
Ag1 -0.00006 0.00018 -0.00022
Ag2 -0.00029 -0.00436 -0.00418
Ag3 0.00110 -0.00102 -0.00187
Ag4 0.00030 -0.00038 0.00003
Au1 0.00096 -0.00105 -0.00022
Au2 -0.00407 0.00340 0.00330
Au3 -0.00136 -0.00415 -0.00599
Au4 -0.00021 0.00060 0.00036
Pb1 -0.00033 0.00115 -0.00572
Pb2 0.00129 -0.00104 -0.00092
Pb3 0.00561 0.01366 -0.01619
Pb4 -0.00208 0.00259 0.00262
Pb5 -0.00164 0.00195 0.00355
Pb6 0.00572 0.01281 -0.01201
Pb7 0.00027 -0.00171 -0.00145
Pb8 0.00162 0.00094 -0.00360
Pb9 -0.00073 -0.00083 -0.00332
Pb10 -0.00191 -0.00035 -0.00179
Pb11 0.00046 0.00050 -0.00154
Pb12 -0.00045 -0.00084 -0.00454

K5 moved by 0.01500 0.00000 0.00002
O1 -0.00032 -0.00208 -0.00106
O2 -0.00070 0.00073 0.00085
O3 0.00179 -0.00087 0.00095
O4 -0.00051 0.00022 -0.00050
O5 0.00026 -0.00048 0.00093
O6 0.00036 0.00090 -0.00059
O7 0.00047 -0.00081 -0.00102
O8 0.00042 0.00203 0.00021
O9 0.00084 -0.00041 0.00136
O10 -0.00122 -0.00140 -0.00114
O11 0.00043 -0.00053 0.00090
O12 0.00005 0.00040 -0.00204
O13 0.00208 -0.00242 0.00058
O14 0.00239 -0.00099 0.00150
O15 0.00367 0.00033 0.00083
O16 0.00336 -0.00246 0.00070
O17 0.00378 0.00150 -0.00428
O18 0.00488 0.00285 -0.00564
O19 -0.00090 -0.00088 -0.00111
O20 -0.00012 0.00004 -0.00041
O21 -0.00091 0.00178 0.00112
O22 -0.00162 0.00069 0.00078
O23 0.00182 0.00017 0.00135
O24 0.00097 0.00103 0.00023
K1 0.00011 0.00066 0.00013
K2 0.00006 -0.00025 -0.00012
K3 0.00014 -0.00087 -0.00010
K4 -0.00004 -0.00062 0.00002
K5 -0.06607 -0.00214 0.00500
K6 0.04486 0.00001 0.00051
K7 -0.00018 0.00083 -0.00043
K8 -0.00004 0.00009 -0.00048
Ag1 0.00004 0.00004 0.00009
Ag2 -0.00002 -0.00004 -0.00002
Ag3 0.00175 -0.00187 -0.00166
Ag4 -0.00040 0.00024 0.00108
Au1 -0.00032 0.00012 0.00019
Au2 0.00030 0.00071 0.00026
Au3 0.00053 0.00258 -0.00015
Au4 0.00066 0.00192 0.00066
Pb1 0.00025 0.00096 -0.00197
Pb2 0.00100 -0.00041 0.00084
Pb3 -0.00007 0.00006 -0.00037
Pb4 -0.00318 -0.00028 -0.00168
Pb5 -0.00074 -0.00093 0.00151
Pb6 0.00348 -0.00188 0.00520
Pb7 -0.00279 0.00038 -0.00059
Pb8 -0.00031 0.00226 -0.00088
Pb9 0.00357 -0.00170 0.00203
Pb10 -0.00229 0.00020 -0.00015
Pb11 -0.00179 0.00063 -0.00189
Pb12 0.00019 -0.00003 -0.00153

K5 moved by -0.01500 0.00000 -0.00002
O1 -0.00036 -0.00202 -0.00087
O2 -0.00074 0.00078 0.00104
O3 0.00178 -0.00084 0.00109
O4 -0.00052 0.00025 -0.00035
O5 0.00028 -0.00044 0.00110
O6 0.00037 0.00093 -0.00044
O7 0.00033 -0.00078 -0.00089
O8 0.00080 0.00167 0.00044
O9 0.00082 -0.00042 0.00152
O10 -0.00027 -0.00033 -0.00056
O11 0.00043 -0.00049 0.00110
O12 -0.00236 -0.00014 -0.00168
O13 -0.00353 0.00136 -0.00162
O14 -0.00286 0.00225 -0.00042
O15 -0.00059 0.00014 -0.00167
O16 -0.00136 -0.00279 -0.00249
O17 -0.00556 -0.00291 0.00417
O18 -0.00510 -0.00216 0.00349
O19 -0.00035 -0.00125 -0.00080
O20 -0.00025 0.00001 -0.00028
O21 0.00007 0.00291 0.00172
O22 -0.00164 0.00068 0.00095
O23 -0.00062 -0.00034 0.00173
O24 0.00096 0.00106 0.00044
K1 0.00010 0.00068 0.00000
K2 0.00007 -0.00023 -0.00025
K3 0.00008 -0.00082 -0.00021
K4 0.00000 -0.00057 -0.00018
K5 0.06641 0.00146 -0.00406
K6 -0.04532 -0.00017 0.00077
K7 -0.00025 0.00089 -0.00057
K8 0.00002 0.00014 -0.00072
Ag1 0.00002 0.00005 0.00005
Ag2 -0.00003 -0.00002 -0.00007
Ag3 -0.00098 0.00097 0.00001
Ag4 -0.00033 0.00020 0.00081
Au1 -0.00020 0.00001 0.00015
Au2 0.00034 0.00062 0.00008
Au3 -0.00074 0.00020 -0.00124
Au4 -0.00071 -0.00058 -0.00053
Pb1 0.00028 0.00091 -0.00215
Pb2 0.00103 -0.00046 0.00066
Pb3 -0.00010 -0.00001 -0.00068
Pb4 0.00107 0.00042 0.00179
Pb5 -0.00073 -0.00096 0.00136
Pb6 -0.00392 0.00100 0.00005
Pb7 0.00273 -0.00274 0.00093
Pb8 0.00526 -0.00081 0.00064
Pb9 -0.00383 0.00130 -0.00322
Pb10 -0.00227 0.00016 -0.00031
Pb11 0.00212 0.00132 0.00199
Pb12 0.00015 -0.00008 -0.00183

K5 moved by 0.00120 0.01495 0.00000
O1 -0.00040 -0.00197 -0.00069
O2 -0.00078 0.00084 0.00123
O3 0.00173 -0.00084 0.00122
O4 -0.00056 0.00025 -0.00022
O5 0.00030 -0.00036 0.00129
O6 0.00039 0.00101 -0.00025
O7 0.00036 -0.00071 -0.00067
O8 0.00040 0.00205 0.00064
O9 0.00080 -0.00038 0.00166
O10 -0.00048 -0.00171 -0.00030
O11 0.00045 -0.00043 0.00127
O12 -0.00147 -0.00026 -0.00160
O13 -0.00311 0.00257 -0.00153
O14 -0.00246 0.00361 -0.00039
O15 0.00191 0.00295 0.00034
O16 0.00159 0.00015 0.00013
O17 0.00235 0.00134 -0.00230
O18 0.00332 0.00248 -0.00342
O19 -0.00084 -0.00086 -0.00058
O20 -0.00017 0.00007 -0.00007
O21 -0.00013 0.00148 0.00198
O22 -0.00166 0.00071 0.00109
O23 0.00028 -0.00049 0.00181
O24 0.00097 0.00113 0.00061
K1 0.00010 0.00070 -0.00014
K2 0.00007 -0.00021 -0.00039
K3 0.00008 -0.00080 -0.00038
K4 0.00000 -0.00053 -0.00025
K5 -0.00695 -0.02431 0.01857
K6 0.00304 -0.00853 0.00162
K7 -0.00024 0.00092 -0.00073
K8 0.00001 0.00019 -0.00078
Ag1 0.00001 0.00006 0.00003
Ag2 -0.00003 -0.00001 -0.00010
Ag3 -0.00177 0.00203 0.00075
Ag4 -0.00026 0.00011 0.00082
Au1 -0.00008 -0.00010 0.00011
Au2 0.00051 0.00053 0.00009
Au3 0.00060 0.00164 -0.00065
Au4 0.00069 0.00098 0.00013
Pb1 0.00031 0.00085 -0.00232
Pb2 0.00106 -0.00053 0.00048
Pb3 -0.00017 -0.00009 -0.00099
Pb4 -0.00179 -0.00209 -0.00086
Pb5 -0.00068 -0.00104 0.00116
Pb6 -0.00064 -0.00098 -0.00116
Pb7 0.00206 0.00947 -0.00404
Pb8 0.00453 0.01123 -0.00423
Pb9 -0.00060 -0.00078 -0.00441
Pb10 -0.00222 0.00008 -0.00050
Pb11 -0.00051 -0.00125 -0.00098
Pb12 0.00008 -0.00016 -0.00213

K5 moved by -0.00120 -0.01495 0.00000
O1 -0.00027 -0.00213 -0.00125
O2 -0.00065 0.00067 0.00066
O3 0.00183 -0.00088 0.00081
O4 -0.00046 0.00022 -0.00063
O5 0.00023 -0.00056 0.00074
O6 0.00034 0.00082 -0.00079
O7 0.00044 -0.00089 -0.00124
O8 0.00083 0.00165 0.00002
O9 0.00086 -0.00045 0.00122
O10 -0.00098 -0.00001 -0.00140
O11 0.00042 -0.00060 0.00073
O12 -0.00086 0.00049 -0.00214
O13 0.00179 -0.00381 0.00060
O14 0.00186 -0.00217 0.00137
O15 0.00105 -0.00253 -0.00131
O16 0.00054 -0.00534 -0.00179
O17 -0.00401 -0.00266 0.00207
O18 -0.00366 -0.00188 0.00139
O19 -0.00041 -0.00126 -0.00133
O20 -0.00021 -0.00002 -0.00062
O21 -0.00073 0.00320 0.00086
O22 -0.00160 0.00066 0.00065
O23 0.00094 0.00036 0.00129
O24 0.00096 0.00096 0.00006
K1 0.00011 0.00064 0.00027
K2 0.00006 -0.00027 0.00001
K3 0.00013 -0.00090 0.00007
K4 -0.00004 -0.00067 0.00009
K5 0.00725 0.02365 -0.01764
K6 -0.00346 0.00835 -0.00036
K7 -0.00019 0.00080 -0.00027
K8 -0.00003 0.00004 -0.00041
Ag1 0.00005 0.00003 0.00011
Ag2 -0.00001 -0.00005 0.00001
Ag3 0.00253 -0.00293 -0.00240
Ag4 -0.00047 0.00034 0.00107
Au1 -0.00044 0.00022 0.00022
Au2 0.00013 0.00080 0.00024
Au3 -0.00083 0.00113 -0.00075
Au4 -0.00072 0.00037 0.00001
Pb1 0.00022 0.00103 -0.00179
Pb2 0.00097 -0.00035 0.00101
Pb3 0.00000 0.00015 -0.00006
Pb4 -0.00033 0.00223 0.00096
Pb5 -0.00078 -0.00085 0.00171
Pb6 0.00021 0.00018 0.00635
Pb7 -0.00208 -0.01176 0.00418
Pb8 0.00036 -0.00986 0.00418
Pb9 0.00034 0.00031 0.00327
Pb10 -0.00234 0.00028 0.00004
Pb11 0.00084 0.00318 0.00110
Pb12 0.00026 0.00005 -0.00123

K5 moved by 0.00166 0.00110 0.01487
O1 0.00009 -0.00258 -0.00281
O2 -0.00030 0.00022 -0.00091
O3 0.00206 -0.00102 -0.00036
O4 -0.00023 0.00007 -0.00186
O5 0.00010 -0.00111 -0.00080
O6 0.00021 0.00029 -0.00228
O7 0.00076 -0.00141 -0.00281
O8 0.00140 0.00168 -0.00219
O9 0.00107 -0.00059 0.00009
O10 -0.00115 -0.00150 -0.00087
O11 0.00031 -0.00113 -0.00067
O12 -0.00155 0.00225 -0.00181
O13 -0.00069 0.00080 0.00687
O14 -0.00024 0.00202 0.00793
O15 0.00323 0.00098 0.00336
O16 0.00296 -0.00186 0.00318
O17 -0.00417 -0.00250 0.00603
O18 -0.00363 -0.00168 0.00525
O19 0.00007 -0.00102 -0.00363
O20 -0.00004 -0.00036 -0.00235
O21 -0.00086 0.00165 0.00137
O22 -0.00142 0.00052 -0.00051
O23 0.00028 0.00206 0.00155
O24 0.00089 0.00046 -0.00140
K1 0.00015 0.00048 0.00143
K2 0.00002 -0.00041 0.00116
K3 0.00015 -0.00104 0.00100
K4 -0.00007 -0.00076 0.00105
K5 -0.00274 0.01534 -0.04188
K6 0.00536 0.00021 -0.01179
K7 -0.00014 0.00062 0.00076
K8 -0.00008 -0.00007 0.00066
Ag1 0.00013 -0.00009 0.00037
Ag2 0.00006 -0.00020 0.00035
Ag3 0.00298 -0.00323 -0.00470
Ag4 -0.00118 0.00103 0.00196
Au1 -0.00145 0.00111 0.00056
Au2 -0.00101 0.00179 0.00067
Au3 0.00122 0.00353 0.00007
Au4 0.00134 0.00288 0.00082
Pb1 -0.00002 0.00152 -0.00036
Pb2 0.00072 0.00015 0.00247
Pb3 0.00053 0.00091 0.00254
Pb4 -0.00323 -0.00035 0.01059
Pb5 -0.00101 -0.00028 0.00319
Pb6 0.00074 -0.00536 0.00498
Pb7 -0.00037 -0.00629 -0.00043
Pb8 0.00209 -0.00463 -0.00068
Pb9 0.00086 -0.00518 0.00175
Pb10 -0.00267 0.00083 0.00148
Pb11 -0.00235 0.00049 0.01025
Pb12 0.00081 0.00076 0.00135

K5 moved by -0.00166 -0.00110 -0.01487
O1 -0.00076 -0.00152 0.00088
O2 -0.00113 0.00129 0.00280
O3 0.00150 -0.00070 0.00240
O4 -0.00080 0.00040 0.00101
O5 0.00044 0.00019 0.00282
O6 0.00052 0.00154 0.00125
O7 0.00005 -0.00018 0.00091
O8 -0.00016 0.00203 0.00285
O9 0.00059 -0.00024 0.00279
O10 -0.00034 -0.00024 -0.00081
O11 0.00056 0.00011 0.00267
O12 -0.00077 -0.00196 -0.00190
O13 -0.00087 -0.00177 -0.00794
O14 -0.00013 -0.00086 -0.00682
O15 0.00007 -0.00045 -0.00386
O16 -0.00120 -0.00347 -0.00533
O17 0.00232 0.00105 -0.00610
O18 0.00348 0.00242 -0.00741
O19 -0.00134 -0.00111 0.00172
O20 -0.00033 0.00041 0.00166
O21 0.00003 0.00305 0.00147
O22 -0.00184 0.00084 0.00225
O23 0.00093 -0.00225 0.00152
O24 0.00104 0.00164 0.00207
K1 0.00006 0.00086 -0.00130
K2 0.00011 -0.00007 -0.00153
K3 0.00006 -0.00066 -0.00131
K4 0.00004 -0.00043 -0.00122
K5 0.00308 -0.01600 0.04284
K6 -0.00579 -0.00038 0.01305
K7 -0.00028 0.00109 -0.00175
K8 0.00006 0.00030 -0.00185
Ag1 -0.00007 0.00018 -0.00023
Ag2 -0.00010 0.00013 -0.00043
Ag3 -0.00222 0.00233 0.00305
Ag4 0.00046 -0.00059 -0.00006
Au1 0.00093 -0.00099 -0.00023
Au2 0.00164 -0.00046 -0.00034
Au3 -0.00143 -0.00075 -0.00143
Au4 -0.00139 -0.00154 -0.00073
Pb1 0.00054 0.00036 -0.00376
Pb2 0.00131 -0.00102 -0.00097
Pb3 -0.00070 -0.00085 -0.00359
Pb4 0.00104 0.00046 -0.01024
Pb5 -0.00046 -0.00161 -0.00032
Pb6 -0.00112 0.00446 0.00021
Pb7 0.00032 0.00397 0.00079
Pb8 0.00284 0.00602 0.00041
Pb9 -0.00117 0.00480 -0.00288
Pb10 -0.00189 -0.00047 -0.00194
Pb11 0.00277 0.00148 -0.01039
Pb12 -0.00048 -0.00087 -0.00470

K6 moved by 0.01500 0.00000 0.00002
O1 -0.00036 -0.00203 -0.00088
O2 -0.00074 0.00078 0.00103
O3 0.00178 -0.00084 0.00108
O4 -0.00051 0.00026 -0.00035
O5 0.00027 -0.00045 0.00109
O6 0.00037 0.00093 -0.00045
O7 0.00035 -0.00080 -0.00089
O8 0.00090 0.00167 0.00029
O9 0.00082 -0.00042 0.00152
O10 -0.00013 -0.00022 -0.00067
O11 0.00043 -0.00050 0.00109
O12 -0.00207 -0.00017 -0.00160
O13 0.00239 0.00118 -0.00135
O14 0.00319 0.00235 -0.00034
O15 0.00513 -0.00005 -0.00328
O16 0.00477 -0.00286 -0.00367
O17 0.00636 -0.00444 0.00687
O18 0.00699 -0.00349 0.00622
O19 -0.00029 -0.00126 -0.00099
O20 -0.00025 0.00001 -0.00027
O21 0.00021 0.00299 0.00160
O22 -0.00164 0.00068 0.00095
O23 -0.00031 -0.00035 0.00182
O24 0.00096 0.00106 0.00044
K1 0.00010 0.00068 0.00000
K2 0.00007 -0.00024 -0.00025
K3 0.00008 -0.00082 -0.00021
K4 0.00001 -0.00058 -0.00020
K5 0.04526 -0.00069 0.00106
K6 -0.06701 0.00255 -0.00146
K7 -0.00024 0.00088 -0.00057
K8 0.00003 0.00013 -0.00072
Ag1 0.00002 0.00005 0.00005
Ag2 -0.00003 -0.00003 -0.00006
Ag3 -0.00170 0.00173 0.00000
Ag4 -0.00036 0.00022 0.00084
Au1 -0.00020 0.00001 0.00015
Au2 0.00030 0.00063 0.00010
Au3 -0.00122 -0.00016 -0.00160
Au4 -0.00113 -0.00086 -0.00072
Pb1 0.00028 0.00092 -0.00214
Pb2 0.00103 -0.00046 0.00066
Pb3 -0.00010 0.00000 -0.00066
Pb4 0.00058 0.00017 0.00138
Pb5 -0.00073 -0.00096 0.00137
Pb6 -0.00492 0.00198 -0.00189
Pb7 0.00200 -0.00217 0.00082
Pb8 0.00449 -0.00028 0.00056
Pb9 -0.00481 0.00207 -0.00501
Pb10 -0.00227 0.00017 -0.00030
Pb11 0.00168 0.00109 0.00140
Pb12 0.00015 -0.00008 -0.00182

K6 moved by -0.01500 0.00000 -0.00002
O1 -0.00032 -0.00207 -0.00106
O2 -0.00070 0.00073 0.00086
O3 0.00179 -0.00087 0.00095
O4 -0.00051 0.00022 -0.00050
O5 0.00026 -0.00048 0.00094
O6 0.00036 0.00090 -0.00059
O7 0.00045 -0.00080 -0.00101
O8 0.00033 0.00203 0.00035
O9 0.00084 -0.00040 0.00137
O10 -0.00135 -0.00150 -0.00103
O11 0.00043 -0.00053 0.00091
O12 -0.00025 0.00042 -0.00212
O13 -0.00413 -0.00223 0.00033
O14 -0.00338 -0.00110 0.00139
O15 -0.00230 0.00050 0.00249
O16 -0.00252 -0.00238 0.00186
O17 -0.00774 0.00299 -0.00693
O18 -0.00762 0.00421 -0.00842
O19 -0.00096 -0.00087 -0.00090
O20 -0.00012 0.00003 -0.00042
O21 -0.00105 0.00169 0.00125
O22 -0.00162 0.00069 0.00079
O23 0.00152 0.00020 0.00126
O24 0.00097 0.00103 0.00024
K1 0.00011 0.00066 0.00012
K2 0.00006 -0.00025 -0.00013
K3 0.00013 -0.00087 -0.00010
K4 -0.00005 -0.00062 0.00003
K5 -0.04491 0.00001 -0.00014
K6 0.06656 -0.00270 0.00275
K7 -0.00019 0.00083 -0.00043
K8 -0.00004 0.00010 -0.00046
Ag1 0.00004 0.00004 0.00009
Ag2 -0.00002 -0.00004 -0.00002
Ag3 0.00247 -0.00262 -0.00165
Ag4 -0.00037 0.00023 0.00106
Au1 -0.00031 0.00011 0.00018
Au2 0.00033 0.00070 0.00023
Au3 0.00100 0.00292 0.00018
Au4 0.00108 0.00222 0.00088
Pb1 0.00025 0.00096 -0.00197
Pb2 0.00100 -0.00041 0.00084
Pb3 -0.00007 0.00006 -0.00039
Pb4 -0.00271 -0.00004 -0.00120
Pb5 -0.00073 -0.00093 0.00150
Pb6 0.00452 -0.00279 0.00699
Pb7 -0.00206 -0.00016 -0.00053
Pb8 0.00045 0.00169 -0.00076
Pb9 0.00452 -0.00254 0.00397
Pb10 -0.00229 0.00019 -0.00016
Pb11 -0.00134 0.00086 -0.00136
Pb12 0.00018 -0.00003 -0.00154

K6 moved by 0.00120 0.01495 0.00000
O1 -0.00038 -0.00199 -0.00077
O2 -0.00076 0.00081 0.00114
O3 0.00173 -0.00085 0.00115
O4 -0.00057 0.00023 -0.00029
O5 0.00030 -0.00037 0.00121
O6 0.00039 0.00100 -0.00032
O7 0.00040 -0.00070 -0.00075
O8 0.00033 0.00206 0.00079
O9 0.00083 -0.00037 0.00159
O10 -0.00062 -0.00217 -0.00032
O11 0.00043 -0.00044 0.00119
O12 -0.00149 -0.00030 -0.00150
O13 0.00153 0.00216 -0.00131
O14 0.00255 0.00367 -0.00043
O15 0.00020 0.00219 0.00043
O16 -0.00028 -0.00057 0.00015
O17 -0.00401 0.00234 -0.00372
O18 -0.00359 0.00328 -0.00469
O19 -0.00095 -0.00081 -0.00045
O20 -0.00010 0.00006 -0.00021
O21 -0.00030 0.00103 0.00200
O22 -0.00164 0.00070 0.00102
O23 0.00026 -0.00046 0.00193
O24 0.00096 0.00111 0.00053
K1 0.00010 0.00069 -0.00008
K2 0.00007 -0.00022 -0.00033
K3 0.00008 -0.00078 -0.00032
K4 0.00000 -0.00042 -0.00012
K5 0.00385 -0.00881 0.00143
K6 -0.00297 -0.03410 0.02678
K7 -0.00024 0.00093 -0.00068
K8 0.00001 0.00030 -0.00065
Ag1 0.00002 0.00005 0.00005
Ag2 -0.00003 -0.00002 -0.00007
Ag3 -0.00072 0.01468 0.00049
Ag4 -0.00025 0.00003 0.00087
Au1 -0.00013 -0.00005 0.00012
Au2 0.00055 0.00052 0.00005
Au3 0.00008 0.00355 0.00286
Au4 0.00025 0.00281 0.00310
Pb1 0.00029 0.00087 -0.00225
Pb2 0.00105 -0.00050 0.00056
Pb3 -0.00015 -0.00005 -0.00085
Pb4 -0.00134 -0.00084 -0.00060
Pb5 -0.00069 -0.00103 0.00121
Pb6 0.00208 0.00239 -0.01109
Pb7 0.00020 0.00212 -0.00076
Pb8 0.00271 0.00408 -0.00092
Pb9 0.00212 0.00219 -0.01416
Pb10 -0.00225 0.00008 -0.00044
Pb11 -0.00002 0.00004 -0.00060
Pb12 0.00012 -0.00012 -0.00197

K6 moved by -0.00120 -0.01495 0.00000
O1 -0.00029 -0.00211 -0.00116
O2 -0.00067 0.00070 0.00075
O3 0.00183 -0.00086 0.00088
O4 -0.00045 0.00025 -0.00056
O5 0.00023 -0.00055 0.00082
O6 0.00034 0.00083 -0.00071
O7 0.00041 -0.00090 -0.00115
O8 0.00090 0.00164 -0.00013
O9 0.00083 -0.00046 0.00129
O10 -0.00086 0.00045 -0.00138
O11 0.00043 -0.00058 0.00081
O12 -0.00083 0.00055 -0.00223
O13 -0.00345 -0.00350 0.00040
O14 -0.00256 -0.00213 0.00137
O15 0.00278 -0.00179 -0.00145
O16 0.00240 -0.00462 -0.00176
O17 0.00251 -0.00360 0.00345
O18 0.00308 -0.00274 0.00273
O19 -0.00030 -0.00132 -0.00146
O20 -0.00028 -0.00001 -0.00048
O21 -0.00053 0.00364 0.00086
O22 -0.00162 0.00066 0.00072
O23 0.00094 0.00032 0.00116
O24 0.00097 0.00098 0.00015
K1 0.00011 0.00065 0.00021
K2 0.00006 -0.00026 -0.00005
K3 0.00013 -0.00091 0.00001
K4 -0.00004 -0.00078 -0.00004
K5 -0.00353 0.00815 -0.00049
K6 0.00254 0.03392 -0.02554
K7 -0.00019 0.00078 -0.00032
K8 -0.00003 -0.00007 -0.00054
Ag1 0.00004 0.00004 0.00009
Ag2 -0.00001 -0.00004 -0.00001
Ag3 0.00149 -0.01557 -0.00214
Ag4 -0.00048 0.00041 0.00102
Au1 -0.00039 0.00017 0.00021
Au2 0.00009 0.00080 0.00028
Au3 -0.00033 -0.00076 -0.00415
Au4 -0.00027 -0.00148 -0.00306
Pb1 0.00023 0.00101 -0.00187
Pb2 0.00098 -0.00037 0.00093
Pb3 -0.00002 0.00011 -0.00020
Pb4 -0.00078 0.00098 0.00073
Pb5 -0.00077 -0.00086 0.00166
Pb6 -0.00254 -0.00316 0.01641
Pb7 -0.00028 -0.00447 0.00104
Pb8 0.00225 -0.00265 0.00073
Pb9 -0.00235 -0.00270 0.01291
Pb10 -0.00231 0.00028 -0.00002
Pb11 0.00036 0.00191 0.00068
Pb12 0.00022 0.00001 -0.00139

K6 moved by 0.00166 0.00110 0.01487
O1 0.00009 -0.00259 -0.00285
O2 -0.00030 0.00021 -0.00094
O3 0.00205 -0.00103 -0.00039
O4 -0.00025 0.00005 -0.00190
O5 0.00010 -0.00111 -0.00083
O6 0.00022 0.00030 -0.00231
O7 0.00084 -0.00142 -0.00287
O8 0.00099 0.00142 -0.00219
O9 0.00109 -0.00058 0.00006
O10 -0.00164 -0.00168 -0.00063
O11 0.00029 -0.00113 -0.00070
O12 -0.00066 0.00172 -0.00117
O13 -0.00092 0.00109 0.00625
O14 -0.00033 0.00210 0.00732
O15 -0.00163 0.00146 0.00510
O16 -0.00160 -0.00156 0.00429
O17 0.00666 -0.00509 0.01097
O18 0.00706 -0.00398 0.01008
O19 -0.00045 -0.00131 -0.00365
O20 0.00006 -0.00036 -0.00245
O21 -0.00135 0.00151 0.00159
O22 -0.00140 0.00053 -0.00054
O23 0.00114 0.00157 0.00214
O24 0.00087 0.00045 -0.00143
K1 0.00015 0.00048 0.00145
K2 0.00002 -0.00041 0.00118
K3 0.00019 -0.00099 0.00099
K4 -0.00013 -0.00062 0.00130
K5 0.00504 0.00000 -0.01188
K6 -0.00937 0.02383 -0.07266
K7 -0.00011 0.00067 0.00075
K8 -0.00013 0.00007 0.00090
Ag1 0.00013 -0.00009 0.00038
Ag2 0.00006 -0.00021 0.00037
Ag3 0.00297 -0.00176 -0.00570
Ag4 -0.00117 0.00092 0.00201
Au1 -0.00147 0.00113 0.00057
Au2 -0.00096 0.00177 0.00066
Au3 0.00108 0.00699 0.00497
Au4 0.00133 0.00595 0.00488
Pb1 -0.00002 0.00152 -0.00032
Pb2 0.00072 0.00015 0.00250
Pb3 0.00054 0.00092 0.00261
Pb4 -0.00015 -0.00022 0.00369
Pb5 -0.00102 -0.00030 0.00321
Pb6 -0.00640 -0.01396 0.01820
Pb7 0.00113 -0.00375 -0.00209
Pb8 0.00362 -0.00180 -0.00247
Pb9 -0.00620 -0.01326 0.01496
Pb10 -0.00269 0.00081 0.00151
Pb11 0.00104 0.00076 0.00364
Pb12 0.00083 0.00078 0.00142

K6 moved by -0.00166 -0.00110 -0.01487
O1 -0.00077 -0.00151 0.00091
O2 -0.00114 0.00130 0.00283
O3 0.00152 -0.00069 0.00243
O4 -0.00077 0.00042 0.00104
O5 0.00043 0.00018 0.00285
O6 0.00051 0.00153 0.00128
O7 -0.00003 -0.00018 0.00097
O8 0.00023 0.00228 0.00283
O9 0.00057 -0.00025 0.00282
O10 0.00015 -0.00005 -0.00106
O11 0.00057 0.00011 0.00270
O12 -0.00164 -0.00146 -0.00253
O13 -0.00068 -0.00200 -0.00733
O14 -0.00001 -0.00099 -0.00621
O15 0.00426 -0.00095 -0.00562
O16 0.00405 -0.00374 -0.00639
O17 -0.00771 0.00341 -0.01073
O18 -0.00805 0.00494 -0.01258
O19 -0.00079 -0.00081 0.00176
O20 -0.00044 0.00040 0.00176
O21 0.00052 0.00318 0.00125
O22 -0.00186 0.00084 0.00228
O23 0.00005 -0.00173 0.00091
O24 0.00105 0.00164 0.00211
K1 0.00006 0.00086 -0.00133
K2 0.00011 -0.00007 -0.00156
K3 0.00002 -0.00071 -0.00130
K4 0.00009 -0.00057 -0.00146
K5 -0.00473 -0.00066 0.01282
K6 0.00897 -0.02402 0.07394
K7 -0.00032 0.00104 -0.00174
K8 0.00012 0.00016 -0.00209
Ag1 -0.00007 0.00018 -0.00024
Ag2 -0.00011 0.00014 -0.00045
Ag3 -0.00220 0.00086 0.00405
Ag4 0.00045 -0.00048 -0.00012
Au1 0.00095 -0.00101 -0.00024
Au2 0.00159 -0.00044 -0.00033
Au3 -0.00133 -0.00405 -0.00616
Au4 -0.00134 -0.00475 -0.00493
Pb1 0.00055 0.00035 -0.00379
Pb2 0.00131 -0.00103 -0.00101
Pb3 -0.00071 -0.00087 -0.00366
Pb4 -0.00194 0.00034 -0.00352
Pb5 -0.00045 -0.00159 -0.00033
Pb6 0.00581 0.01281 -0.01271
Pb7 -0.00119 0.00140 0.00241
Pb8 0.00133 0.00323 0.00223
Pb9 0.00611 0.01312 -0.01640
Pb10 -0.00187 -0.00045 -0.00198
Pb11 -0.00074 0.00120 -0.00360
Pb12 -0.00050 -0.00088 -0.00478

K7 moved by 0.01500 0.00000 0.00002
O1 -0.00053 -0.00183 -0.00112
O2 -0.00065 0.00074 0.00088
O3 0.00144 -0.00095 0.00081
O4 -0.00050 0.00024 -0.00050
O5 0.00148 -0.00020 0.00084
O6 0.00036 0.00090 -0.00060
O7 0.00042 -0.00082 -0.00104
O8 0.00063 0.00183 0.00023
O9 0.00083 -0.00043 0.00137
O10 -0.00074 -0.00088 -0.00090
O11 0.00043 -0.00053 0.00093
O12 -0.00117 0.00011 -0.00193
O13 -0.00074 -0.00042 -0.00062
O14 -0.00046 0.00073 0.00042
O15 0.00148 0.00022 -0.00057
O16 0.00059 -0.00318 -0.00112
O17 -0.00078 -0.00064 -0.00029
O18 0.00099 0.00052 -0.00112
O19 0.00176 -0.00232 -0.00019
O20 0.00232 -0.00148 0.00059
O21 0.00228 0.00257 0.00355
O22 0.00045 0.00089 0.00167
O23 0.00555 0.00255 -0.00295
O24 0.00658 0.00358 -0.00517
K1 0.00013 0.00064 0.00010
K2 0.00005 -0.00027 -0.00010
K3 0.00011 -0.00085 -0.00009
K4 -0.00002 -0.00060 -0.00002
K5 0.00020 -0.00036 0.00054
K6 -0.00025 -0.00011 0.00075
K7 -0.06707 -0.00232 0.00566
K8 0.04494 0.00018 -0.00073
Ag1 0.00062 0.00062 0.00045
Ag2 -0.00002 -0.00004 -0.00002
Ag3 0.00036 -0.00044 -0.00068
Ag4 0.00100 -0.00123 0.00008
Au1 -0.00027 0.00012 0.00025
Au2 0.00026 0.00071 0.00019
Au3 -0.00010 0.00140 -0.00071
Au4 0.00066 0.00193 0.00070
Pb1 0.00026 0.00096 -0.00199
Pb2 -0.00138 -0.00088 -0.00086
Pb3 -0.00006 0.00007 -0.00038
Pb4 -0.00107 0.00009 0.00016
Pb5 -0.00075 -0.00092 0.00152
Pb6 -0.00021 -0.00040 0.00273
Pb7 -0.00202 -0.00151 -0.00185
Pb8 0.00246 0.00072 -0.00004
Pb9 0.00356 -0.00173 0.00204
Pb10 -0.00487 0.00191 -0.00111
Pb11 -0.00255 0.00254 -0.00071
Pb12 0.00396 -0.00145 0.00095

K7 moved by -0.01500 0.00000 -0.00002
O1 -0.00015 -0.00227 -0.00083
O2 -0.00078 0.00077 0.00101
O3 0.00213 -0.00075 0.00122
O4 -0.00052 0.00023 -0.00035
O5 -0.00095 -0.00073 0.00119
O6 0.00037 0.00094 -0.00043
O7 0.00038 -0.00077 -0.00086
O8 0.00059 0.00187 0.00041
O9 0.00083 -0.00040 0.00151
O10 -0.00074 -0.00085 -0.00080
O11 0.00044 -0.00050 0.00107
O12 -0.00115 0.00015 -0.00178
O13 -0.00086 -0.00046 -0.00050
O14 0.00012 0.00037 0.00074
O15 0.00147 0.00022 -0.00043
O16 0.00154 -0.00206 -0.00050
O17 -0.00079 -0.00062 -0.00009
O18 -0.00143 0.00003 -0.00074
O19 -0.00288 0.00004 -0.00164
O20 -0.00284 0.00170 -0.00136
O21 -0.00298 0.00213 -0.00051
O22 -0.00383 0.00045 -0.00008
O23 -0.00458 -0.00287 0.00631
O24 -0.00442 -0.00134 0.00552
K1 0.00008 0.00070 0.00003
K2 0.00008 -0.00022 -0.00028
K3 0.00010 -0.00084 -0.00022
K4 -0.00002 -0.00059 -0.00015
K5 0.00013 -0.00030 0.00040
K6 -0.00019 -0.00006 0.00052
K7 0.06669 0.00407 -0.00663
K8 -0.04503 0.00000 -0.00048
Ag1 -0.00057 -0.00054 -0.00031
Ag2 -0.00003 -0.00002 -0.00006
Ag3 0.00041 -0.00046 -0.00096
Ag4 -0.00173 0.00167 0.00182
Au1 -0.00025 0.00000 0.00008
Au2 0.00037 0.00062 0.00015
Au3 -0.00012 0.00138 -0.00068
Au4 -0.00069 -0.00060 -0.00057
Pb1 0.00027 0.00092 -0.00213
Pb2 0.00340 0.00001 0.00239
Pb3 -0.00010 -0.00001 -0.00067
Pb4 -0.00106 0.00005 -0.00001
Pb5 -0.00072 -0.00097 0.00135
Pb6 -0.00024 -0.00045 0.00246
Pb7 0.00198 -0.00083 0.00211
Pb8 0.00247 0.00070 -0.00018
Pb9 -0.00378 0.00127 -0.00313
Pb10 0.00030 -0.00158 0.00068
Pb11 0.00290 -0.00057 0.00074
Pb12 -0.00364 0.00137 -0.00437

K7 moved by 0.00120 0.01495 0.00000
O1 -0.00054 -0.00184 -0.00072
O2 -0.00077 0.00084 0.00124
O3 0.00193 -0.00180 0.00156
O4 -0.00054 0.00027 -0.00020
O5 0.00005 -0.00060 0.00131
O6 0.00038 0.00100 -0.00024
O7 0.00034 -0.00072 -0.00067
O8 0.00055 0.00192 0.00061
O9 0.00078 -0.00040 0.00165
O10 -0.00077 -0.00083 -0.00068
O11 0.00046 -0.00042 0.00127
O12 -0.00113 0.00024 -0.00158
O13 -0.00077 -0.00041 -0.00028
O14 -0.00039 0.00074 0.00099
O15 0.00146 0.00025 -0.00032
O16 0.00141 -0.00346 -0.00025
O17 -0.00078 -0.00054 0.00009
O18 -0.00059 -0.00023 -0.00071
O19 -0.00221 0.00107 -0.00142
O20 -0.00239 0.00312 -0.00144
O21 0.00019 0.00497 0.00252
O22 -0.00098 0.00391 0.00152
O23 0.00434 0.00215 -0.00098
O24 0.00440 0.00334 -0.00238
K1 0.00009 0.00071 -0.00017
K2 0.00008 -0.00019 -0.00038
K3 0.00010 -0.00082 -0.00036
K4 -0.00001 -0.00057 -0.00029
K5 0.00013 -0.00027 0.00023
K6 -0.00019 -0.00001 0.00045
K7 -0.00873 -0.02194 0.01743
K8 0.00332 -0.00827 0.00041
Ag1 0.00051 0.00035 0.00032
Ag2 -0.00004 -0.00001 -0.00010
Ag3 0.00049 -0.00056 -0.00096
Ag4 -0.00253 0.00269 0.00264
Au1 -0.00008 -0.00008 0.00011
Au2 0.00049 0.00051 0.00010
Au3 -0.00014 0.00138 -0.00066
Au4 0.00065 0.00093 0.00008
Pb1 0.00031 0.00085 -0.00234
Pb2 0.00011 -0.00266 0.00034
Pb3 -0.00017 -0.00009 -0.00100
Pb4 -0.00103 -0.00001 -0.00020
Pb5 -0.00069 -0.00104 0.00117
Pb6 -0.00031 -0.00052 0.00215
Pb7 -0.00069 -0.00343 -0.00108
Pb8 0.00251 0.00061 -0.00038
Pb9 -0.00055 -0.00063 -0.00445
Pb10 -0.00004 0.00979 -0.00499
Pb11 0.00213 0.01171 -0.00374
Pb12 -0.00017 -0.00099 -0.00525

K7 moved by -0.00120 -0.01495 0.00000
O1 -0.00014 -0.00226 -0.00122
O2 -0.00067 0.00067 0.00065
O3 0.00162 0.00009 0.00048
O4 -0.00048 0.00020 -0.00065
O5 0.00050 -0.00029 0.00073
O6 0.00035 0.00083 -0.00079
O7 0.00046 -0.00088 -0.00124
O8 0.00068 0.00178 0.00004
O9 0.00088 -0.00043 0.00123
O10 -0.00071 -0.00089 -0.00102
O11 0.00041 -0.00061 0.00073
O12 -0.00119 0.00002 -0.00214
O13 -0.00083 -0.00048 -0.00083
O14 0.00005 0.00035 0.00018
O15 0.00149 0.00019 -0.00069
O16 0.00075 -0.00177 -0.00137
O17 -0.00079 -0.00072 -0.00047
O18 0.00012 0.00073 -0.00117
O19 0.00120 -0.00354 -0.00032
O20 0.00175 -0.00275 0.00058
O21 -0.00102 -0.00032 0.00035
O22 -0.00229 -0.00252 0.00017
O23 -0.00325 -0.00238 0.00423
O24 -0.00239 -0.00119 0.00290
K1 0.00013 0.00063 0.00030
K2 0.00005 -0.00029 0.00000
K3 0.00011 -0.00088 0.00005
K4 -0.00003 -0.00062 0.00012
K5 0.00019 -0.00039 0.00070
K6 -0.00024 -0.00016 0.00082
K7 0.00835 0.02366 -0.01844
K8 -0.00334 0.00852 -0.00160
Ag1 -0.00044 -0.00024 -0.00017
Ag2 -0.00001 -0.00005 0.00002
Ag3 0.00028 -0.00034 -0.00069
Ag4 0.00180 -0.00224 -0.00075
Au1 -0.00044 0.00020 0.00022
Au2 0.00014 0.00082 0.00023
Au3 -0.00008 0.00140 -0.00073
Au4 -0.00071 0.00039 0.00003
Pb1 0.00021 0.00103 -0.00178
Pb2 0.00191 0.00178 0.00122
Pb3 0.00000 0.00015 -0.00005
Pb4 -0.00110 0.00015 0.00034
Pb5 -0.00078 -0.00085 0.00171
Pb6 -0.00014 -0.00033 0.00304
Pb7 0.00064 0.00110 0.00132
Pb8 0.00243 0.00081 0.00017
Pb9 0.00034 0.00026 0.00332
Pb10 -0.00446 -0.00938 0.00437
Pb11 -0.00182 -0.00981 0.00397
Pb12 0.00049 0.00083 0.00190

K7 moved by 0.00166 0.00110 0.01487
O1 0.00032 -0.00223 -0.00347
O2 -0.00032 0.00011 -0.00097
O3 0.00188 -0.00068 0.00109
O4 -0.00026 0.00004 -0.00180
O5 -0.00014 0.00177 0.00092
O6 0.00022 0.00028 -0.00220
O7 0.00079 -0.00133 -0.00280
O8 0.00103 0.00139 -0.00151
O9 0.00110 -0.00056 -0.00001
O10 -0.00058 -0.00107 -0.00200
O11 0.00029 -0.00114 -0.00079
O12 -0.00132 -0.00054 -0.00369
O13 -0.00069 -0.00074 -0.00253
O14 0.00055 0.00061 -0.00210
O15 0.00160 0.00005 -0.00165
O16 0.00064 -0.00334 -0.00084
O17 -0.00085 -0.00124 -0.00194
O18 -0.00060 0.00243 -0.00089
O19 -0.00106 0.00074 0.00646
O20 -0.00018 0.00170 0.00705
O21 0.00228 0.00326 0.00644
O22 -0.00065 0.00157 0.00399
O23 -0.00311 -0.00242 0.00804
O24 -0.00301 -0.00079 0.00724
K1 0.00014 0.00047 0.00123
K2 0.00003 -0.00041 0.00094
K3 0.00015 -0.00103 0.00121
K4 -0.00007 -0.00075 0.00128
K5 0.00023 -0.00057 0.00172
K6 -0.00029 -0.00025 0.00190
K7 -0.00174 0.01615 -0.04532
K8 0.00558 0.00044 -0.01303
Ag1 0.00089 0.00147 0.00044
Ag2 0.00006 -0.00021 0.00036
Ag3 -0.00042 0.00029 0.00026
Ag4 0.00229 -0.00275 -0.00275
Au1 -0.00161 0.00126 0.00060
Au2 -0.00084 0.00167 0.00061
Au3 0.00006 0.00143 -0.00096
Au4 0.00137 0.00286 0.00090
Pb1 -0.00002 0.00159 -0.00027
Pb2 -0.00104 -0.00051 0.01169
Pb3 0.00054 0.00093 0.00258
Pb4 -0.00129 0.00060 0.00181
Pb5 -0.00101 -0.00034 0.00315
Pb6 0.00041 0.00030 0.00559
Pb7 -0.00273 -0.00179 0.01088
Pb8 0.00218 0.00132 0.00161
Pb9 0.00087 -0.00524 0.00155
Pb10 -0.00292 -0.00576 -0.00027
Pb11 -0.00008 -0.00382 -0.00075
Pb12 0.00130 -0.00522 0.00101

K7 moved by -0.00166 -0.00110 -0.01487
O1 -0.00101 -0.00188 0.00152
O2 -0.00111 0.00140 0.00286
O3 0.00169 -0.00101 0.00093
O4 -0.00076 0.00044 0.00095
O5 0.00067 -0.00273 0.00109
O6 0.00051 0.00156 0.00117
O7 0.00002 -0.00027 0.00090
O8 0.00020 0.00231 0.00216
O9 0.00056 -0.00027 0.00289
O10 -0.00090 -0.00065 0.00030
O11 0.00057 0.00012 0.00279
O12 -0.00099 0.00080 -0.00003
O13 -0.00091 -0.00015 0.00141
O14 -0.00087 0.00049 0.00327
O15 0.00136 0.00039 0.00064
O16 0.00148 -0.00190 -0.00076
O17 -0.00071 -0.00002 0.00155
O18 0.00014 -0.00186 -0.00095
O19 -0.00016 -0.00293 -0.00831
O20 -0.00023 -0.00158 -0.00779
O21 -0.00272 0.00152 -0.00305
O22 -0.00294 -0.00030 -0.00276
O23 0.00402 0.00206 -0.00466
O24 0.00528 0.00309 -0.00692
K1 0.00008 0.00087 -0.00110
K2 0.00010 -0.00007 -0.00131
K3 0.00006 -0.00066 -0.00152
K4 0.00003 -0.00045 -0.00145
K5 0.00009 -0.00010 -0.00079
K6 -0.00014 0.00008 -0.00063
K7 0.00122 -0.01446 0.04434
K8 -0.00559 -0.00020 0.01185
Ag1 -0.00084 -0.00139 -0.00031
Ag2 -0.00010 0.00014 -0.00044
Ag3 0.00119 -0.00119 -0.00191
Ag4 -0.00302 0.00319 0.00464
Au1 0.00109 -0.00113 -0.00027
Au2 0.00148 -0.00034 -0.00028
Au3 -0.00029 0.00135 -0.00043
Au4 -0.00139 -0.00152 -0.00074
Pb1 0.00055 0.00028 -0.00384
Pb2 0.00314 -0.00035 -0.01042
Pb3 -0.00071 -0.00087 -0.00363
Pb4 -0.00083 -0.00046 -0.00166
Pb5 -0.00046 -0.00155 -0.00027
Pb6 -0.00086 -0.00115 -0.00040
Pb7 0.00259 -0.00058 -0.01037
Pb8 0.00275 0.00010 -0.00182
Pb9 -0.00104 0.00476 -0.00269
Pb10 -0.00162 0.00616 -0.00014
Pb11 0.00041 0.00575 0.00075
Pb12 -0.00104 0.00516 -0.00438

K8 moved by 0.01500 0.00000 0.00002
O1 -0.00002 -0.00228 -0.00096
O2 -0.00076 0.00076 0.00100
O3 0.00218 -0.00066 0.00110
O4 -0.00052 0.00023 -0.00036
O5 -0.00063 -0.00075 0.00129
O6 0.00037 0.00093 -0.00044
O7 0.00039 -0.00078 -0.00087
O8 0.00060 0.00187 0.00041
O9 0.00083 -0.00040 0.00151
O10 -0.00074 -0.00085 -0.00080
O11 0.00044 -0.00050 0.00107
O12 -0.00115 0.00014 -0.00179
O13 -0.00086 -0.00046 -0.00049
O14 0.00017 0.00035 0.00051
O15 0.00147 0.00022 -0.00044
O16 0.00170 -0.00197 -0.00063
O17 -0.00078 -0.00062 -0.00010
O18 -0.00115 -0.00001 -0.00066
O19 0.00274 0.00077 -0.00186
O20 0.00310 0.00167 -0.00119
O21 0.00313 0.00210 -0.00121
O22 0.00187 0.00019 -0.00142
O23 0.00808 -0.00409 0.00916
O24 0.00839 -0.00283 0.00788
K1 0.00009 0.00069 0.00003
K2 0.00008 -0.00022 -0.00028
K3 0.00010 -0.00084 -0.00021
K4 -0.00002 -0.00059 -0.00014
K5 0.00013 -0.00031 0.00040
K6 -0.00018 -0.00007 0.00050
K7 0.04480 0.00062 0.00013
K8 -0.06698 0.00281 -0.00437
Ag1 -0.00094 -0.00076 -0.00064
Ag2 -0.00003 -0.00002 -0.00006
Ag3 0.00038 -0.00044 -0.00094
Ag4 -0.00245 0.00245 0.00180
Au1 -0.00028 0.00002 0.00011
Au2 0.00037 0.00062 0.00015
Au3 -0.00012 0.00138 -0.00068
Au4 -0.00111 -0.00087 -0.00076
Pb1 0.00026 0.00092 -0.00212
Pb2 0.00290 -0.00029 0.00192
Pb3 -0.00010 -0.00001 -0.00065
Pb4 -0.00106 0.00005 -0.00001
Pb5 -0.00072 -0.00097 0.00136
Pb6 -0.00024 -0.00044 0.00247
Pb7 0.00150 -0.00103 0.00157
Pb8 0.00247 0.00071 -0.00017
Pb9 -0.00479 0.00213 -0.00515
Pb10 -0.00035 -0.00092 0.00045
Pb11 0.00221 -0.00008 0.00074
Pb12 -0.00481 0.00242 -0.00615

K8 moved by -0.01500 0.00000 -0.00002
O1 -0.00066 -0.00182 -0.00097
O2 -0.00067 0.00075 0.00089
O3 0.00138 -0.00106 0.00093
O4 -0.00050 0.00025 -0.00049
O5 0.00116 -0.00016 0.00074
O6 0.00036 0.00090 -0.00060
O7 0.00042 -0.00082 -0.00103
O8 0.00063 0.00183 0.00024
O9 0.00083 -0.00043 0.00137
O10 -0.00074 -0.00087 -0.00090
O11 0.00043 -0.00052 0.00093
O12 -0.00117 0.00012 -0.00192
O13 -0.00074 -0.00043 -0.00062
O14 -0.00051 0.00074 0.00064
O15 0.00148 0.00022 -0.00056
O16 0.00043 -0.00325 -0.00099
O17 -0.00078 -0.00064 -0.00029
O18 0.00069 0.00054 -0.00120
O19 -0.00414 -0.00306 0.00007
O20 -0.00334 -0.00148 0.00041
O21 -0.00409 0.00260 0.00424
O22 -0.00499 0.00116 0.00297
O23 -0.00669 0.00375 -0.00574
O24 -0.00666 0.00512 -0.00756
K1 0.00012 0.00065 0.00010
K2 0.00005 -0.00026 -0.00010
K3 0.00011 -0.00085 -0.00010
K4 -0.00002 -0.00060 -0.00003
K5 0.00019 -0.00036 0.00053
K6 -0.00025 -0.00010 0.00076
K7 -0.04516 0.00114 -0.00110
K8 0.06690 -0.00260 0.00316
Ag1 0.00099 0.00086 0.00081
Ag2 -0.00002 -0.00004 -0.00002
Ag3 0.00038 -0.00045 -0.00071
Ag4 0.00172 -0.00201 0.00010
Au1 -0.00024 0.00010 0.00022
Au2 0.00027 0.00071 0.00019
Au3 -0.00010 0.00140 -0.00071
Au4 0.00108 0.00219 0.00085
Pb1 0.00026 0.00095 -0.00200
Pb2 -0.00087 -0.00058 -0.00044
Pb3 -0.00007 0.00006 -0.00040
Pb4 -0.00107 0.00009 0.00016
Pb5 -0.00074 -0.00092 0.00151
Pb6 -0.00021 -0.00041 0.00272
Pb7 -0.00156 -0.00131 -0.00124
Pb8 0.00246 0.00071 -0.00005
Pb9 0.00460 -0.00251 0.00392
Pb10 -0.00420 0.00129 -0.00093
Pb11 -0.00187 0.00202 -0.00066
Pb12 0.00509 -0.00257 0.00290

K8 moved by 0.00120 0.01495 0.00000
O1 -0.00062 -0.00184 -0.00057
O2 -0.00074 0.00085 0.00118
O3 0.00191 -0.00235 0.00143
O4 -0.00053 0.00028 -0.00026
O5 -0.00007 -0.00078 0.00130
O6 0.00037 0.00099 -0.00030
O7 0.00036 -0.00074 -0.00073
O8 0.00056 0.00191 0.00054
O9 0.00077 -0.00042 0.00160
O10 -0.00078 -0.00084 -0.00072
O11 0.00046 -0.00043 0.00122
O12 -0.00112 0.00023 -0.00164
O13 -0.00070 -0.00042 -0.00041
O14 -0.00050 0.00081 0.00112
O15 0.00147 0.00024 -0.00036
O16 0.00117 -0.00391 -0.00023
O17 -0.00079 -0.00056 0.00002
O18 -0.00055 -0.00013 -0.00054
O19 0.00202 0.00182 -0.00196
O20 0.00243 0.00302 -0.00155
O21 -0.00179 0.00437 0.00243
O22 -0.00244 0.00343 0.00168
O23 -0.00276 0.00294 -0.00223
O24 -0.00239 0.00398 -0.00345
K1 0.00009 0.00072 -0.00011
K2 0.00008 -0.00011 -0.00029
K3 0.00010 -0.00082 -0.00032
K4 -0.00001 -0.00058 -0.00024
K5 0.00013 -0.00025 0.00027
K6 -0.00020 0.00010 0.00056
K7 0.00347 -0.00757 0.00049
K8 -0.00269 -0.03363 0.02665
Ag1 -0.00005 0.00170 0.00304
Ag2 -0.00003 -0.00002 -0.00008
Ag3 0.00051 -0.00064 -0.00091
Ag4 -0.00162 0.01539 0.00260
Au1 -0.00005 -0.00009 0.00008
Au2 0.00046 0.00055 0.00012
Au3 -0.00013 0.00138 -0.00067
Au4 0.00022 0.00280 0.00316
Pb1 0.00031 0.00085 -0.00230
Pb2 0.00063 -0.00127 0.00029
Pb3 -0.00015 -0.00006 -0.00089
Pb4 -0.00103 0.00000 -0.00013
Pb5 -0.00070 -0.00102 0.00123
Pb6 -0.00028 -0.00050 0.00227
Pb7 -0.00021 -0.00211 -0.00052
Pb8 0.00248 0.00060 -0.00034
Pb9 0.00216 0.00232 -0.01416
Pb10 -0.00216 0.00330 -0.00105
Pb11 0.00036 0.00428 -0.00087
Pb12 0.00255 0.00221 -0.01544

K8 moved by -0.00120 -0.01495 0.00000
O1 -0.00006 -0.00226 -0.00138
O2 -0.00069 0.00066 0.00071
O3 0.00166 0.00065 0.00061
O4 -0.00050 0.00020 -0.00060
O5 0.00060 -0.00012 0.00074
O6 0.00036 0.00084 -0.00073
O7 0.00045 -0.00086 -0.00117
O8 0.00066 0.00180 0.00010
O9 0.00088 -0.00041 0.00128
O10 -0.00070 -0.00088 -0.00098
O11 0.00041 -0.00060 0.00078
O12 -0.00120 0.00003 -0.00208
O13 -0.00090 -0.00047 -0.00071
O14 0.00017 0.00028 0.00004
O15 0.00148 0.00020 -0.00064
O16 0.00096 -0.00131 -0.00140
O17 -0.00077 -0.00070 -0.00040
O18 0.00010 0.00065 -0.00132
O19 -0.00361 -0.00441 0.00028
O20 -0.00249 -0.00252 0.00065
O21 0.00098 0.00028 0.00041
O22 -0.00084 -0.00203 0.00006
O23 0.00402 -0.00310 0.00540
O24 0.00427 -0.00189 0.00403
K1 0.00013 0.00062 0.00024
K2 0.00005 -0.00037 -0.00009
K3 0.00011 -0.00087 0.00001
K4 -0.00002 -0.00062 0.00008
K5 0.00019 -0.00041 0.00066
K6 -0.00024 -0.00027 0.00070
K7 -0.00389 0.00927 -0.00149
K8 0.00269 0.03388 -0.02787
Ag1 0.00012 -0.00162 -0.00297
Ag2 -0.00001 -0.00005 0.00000
Ag3 0.00026 -0.00026 -0.00073
Ag4 0.00089 -0.01497 -0.00071
Au1 -0.00047 0.00022 0.00025
Au2 0.00018 0.00078 0.00022
Au3 -0.00009 0.00140 -0.00072
Au4 -0.00028 -0.00145 -0.00295
Pb1 0.00022 0.00102 -0.00182
Pb2 0.00140 0.00040 0.00124
Pb3 -0.00001 0.00012 -0.00016
Pb4 -0.00109 0.00013 0.00028
Pb5 -0.00077 -0.00087 0.00165
Pb6 -0.00017 -0.00036 0.00292
Pb7 0.00016 -0.00023 0.00080
Pb8 0.00245 0.00082 0.00013
Pb9 -0.00240 -0.00265 0.01314
Pb10 -0.00242 -0.00295 0.00057
Pb11 0.00001 -0.00233 0.00096
Pb12 -0.00221 -0.00242 0.01197

K8 moved by 0.00166 0.00110 0.01487
O1 0.00004 -0.00246 -0.00347
O2 -0.00025 0.00009 -0.00100
O3 0.00137 -0.00103 0.00122
O4 -0.00025 0.00005 -0.00181
O5 0.00070 0.00139 0.00151
O6 0.00022 0.00027 -0.00220
O7 0.00079 -0.00133 -0.00281
O8 0.00103 0.00139 -0.00152
O9 0.00108 -0.00057 -0.00002
O10 -0.00060 -0.00108 -0.00200
O11 0.00031 -0.00113 -0.00079
O12 -0.00131 -0.00053 -0.00370
O13 -0.00058 -0.00073 -0.00261
O14 -0.00003 0.00030 -0.00212
O15 0.00161 0.00005 -0.00166
O16 0.00016 -0.00345 -0.00064
O17 -0.00086 -0.00123 -0.00195
O18 0.00032 0.00187 -0.00031
O19 -0.00093 0.00048 0.00584
O20 -0.00024 0.00179 0.00635
O21 -0.00336 0.00347 0.00699
O22 -0.00321 0.00241 0.00527
O23 0.00866 -0.00496 0.01345
O24 0.00868 -0.00316 0.01164
K1 0.00018 0.00051 0.00119
K2 -0.00003 -0.00032 0.00110
K3 0.00015 -0.00103 0.00122
K4 -0.00007 -0.00075 0.00129
K5 0.00027 -0.00052 0.00170
K6 -0.00034 -0.00011 0.00213
K7 0.00467 0.00122 -0.01287
K8 -0.01083 0.02527 -0.07450
Ag1 0.00035 0.00424 0.00432
Ag2 0.00006 -0.00021 0.00037
Ag3 -0.00040 0.00017 0.00031
Ag4 0.00227 -0.00133 -0.00362
Au1 -0.00157 0.00125 0.00059
Au2 -0.00085 0.00168 0.00061
Au3 0.00007 0.00143 -0.00096
Au4 0.00128 0.00603 0.00505
Pb1 -0.00002 0.00158 -0.00027
Pb2 0.00168 -0.00067 0.00449
Pb3 0.00055 0.00094 0.00261
Pb4 -0.00129 0.00060 0.00182
Pb5 -0.00101 -0.00034 0.00316
Pb6 0.00041 0.00030 0.00563
Pb7 0.00090 -0.00137 0.00377
Pb8 0.00216 0.00129 0.00162
Pb9 -0.00640 -0.01357 0.01527
Pb10 -0.00110 -0.00267 -0.00220
Pb11 0.00136 -0.00157 -0.00223
Pb12 -0.00583 -0.01396 0.01477

K8 moved by -0.00166 -0.00110 -0.01487
O1 -0.00071 -0.00163 0.00153
O2 -0.00118 0.00143 0.00290
O3 0.00220 -0.00067 0.00080
O4 -0.00078 0.00043 0.00096
O5 -0.00019 -0.00231 0.00049
O6 0.00051 0.00156 0.00117
O7 0.00002 -0.00027 0.00091
O8 0.00020 0.00231 0.00217
O9 0.00057 -0.00025 0.00290
O10 -0.00088 -0.00064 0.00031
O11 0.00056 0.00010 0.00279
O12 -0.00101 0.00079 -0.00002
O13 -0.00102 -0.00016 0.00149
O14 -0.00031 0.00078 0.00327
O15 0.00135 0.00039 0.00066
O16 0.00197 -0.00179 -0.00097
O17 -0.00070 -0.00003 0.00157
O18 -0.00075 -0.00134 -0.00152
O19 -0.00033 -0.00262 -0.00769
O20 -0.00014 -0.00173 -0.00708
O21 0.00220 0.00129 -0.00367
O22 0.00026 -0.00111 -0.00400
O23 -0.00691 0.00437 -0.00972
O24 -0.00731 0.00569 -0.01163
K1 0.00003 0.00083 -0.00106
K2 0.00016 -0.00016 -0.00147
K3 0.00006 -0.00066 -0.00153
K4 0.00003 -0.00045 -0.00146
K5 0.00005 -0.00015 -0.00077
K6 -0.00009 -0.00006 -0.00086
K7 -0.00509 0.00049 0.01186
K8 0.01083 -0.02508 0.07328
Ag1 -0.00027 -0.00427 -0.00431
Ag2 -0.00010 0.00015 -0.00045
Ag3 0.00116 -0.00107 -0.00196
Ag4 -0.00300 0.00177 0.00551
Au1 0.00105 -0.00113 -0.00026
Au2 0.00148 -0.00035 -0.00028
Au3 -0.00029 0.00135 -0.00043
Au4 -0.00134 -0.00455 -0.00475
Pb1 0.00055 0.00029 -0.00384
Pb2 0.00031 -0.00019 -0.00301
Pb3 -0.00072 -0.00088 -0.00366
Pb4 -0.00083 -0.00046 -0.00167
Pb5 -0.00046 -0.00155 -0.00028
Pb6 -0.00087 -0.00115 -0.00044
Pb7 -0.00091 -0.00098 -0.00344
Pb8 0.00277 0.00013 -0.00183
Pb9 0.00602 0.01284 -0.01610
Pb10 -0.00346 0.00302 0.00176
Pb11 -0.00101 0.00353 0.00227
Pb12 0.00631 0.01416 -0.01845

Ag1 moved by 0.01500 0.00000 0.00002
O1 -0.00004 -0.00605 -0.00093
O2 -0.00036 0.00085 0.00055
O3 0.06186 0.05327 0.02467
O4 -0.00049 0.00024 -0.00079
O5 0.00049 -0.00420 0.00145
O6 0.00040 0.00107 -0.00094
O7 0.00045 -0.00082 -0.00112
O8 0.00065 0.00181 0.00018
O9 0.00083 -0.00040 0.00140
O10 -0.00073 -0.00088 -0.00093
O11 0.00042 -0.00044 0.00093
O12 -0.00117 0.00008 -0.00199
O13 -0.00079 -0.00046 -0.00071
O14 -0.00014 0.00054 0.00039
O15 0.00149 0.00021 -0.00059
O16 0.00104 -0.00264 -0.00085
O17 -0.00079 -0.00068 -0.00033
O18 -0.00024 0.00030 -0.00101
O19 -0.00046 -0.00075 -0.00119
O20 -0.00021 -0.00424 -0.00030
O21 -0.00041 0.00235 0.00112
O22 0.05886 0.05730 0.02645
O23 0.00062 0.00005 0.00112
O24 0.00116 -0.00301 0.00080
K1 0.00077 0.00107 0.00091
K2 -0.00094 -0.00031 0.00025
K3 0.00011 -0.00086 -0.00006
K4 -0.00002 -0.00061 0.00001
K5 0.00017 -0.00035 0.00057
K6 -0.00022 -0.00009 0.00074
K7 0.00038 0.00129 0.00028
K8 -0.00097 0.00011 -0.00017
Ag1 -0.12907 -0.12136 -0.04048
Ag2 0.00002 0.00002 0.00001
Ag3 0.00033 -0.00040 -0.00074
Ag4 -0.00031 -0.00019 0.00064
Au1 -0.00027 -0.00015 -0.00004
Au2 0.00022 0.00075 0.00020
Au3 -0.00010 0.00139 -0.00072
Au4 0.00004 0.00075 0.00006
Pb1 0.00018 0.00070 -0.00207
Pb2 0.01120 0.00233 -0.00128
Pb3 -0.00012 -0.00016 -0.00028
Pb4 -0.00108 0.00011 0.00021
Pb5 -0.00075 -0.00091 0.00167
Pb6 -0.00018 -0.00037 0.00283
Pb7 -0.00004 -0.00113 0.00036
Pb8 0.00245 0.00075 0.00002
Pb9 -0.00017 -0.00038 -0.00037
Pb10 0.00720 0.00248 -0.00171
Pb11 0.00016 0.00078 0.00002
Pb12 -0.01144 0.02125 -0.00824

Ag1 moved by -0.01500 0.00000 -0.00002
O1 -0.00064 0.00190 -0.00104
O2 -0.00108 0.00066 0.00134
O3 -0.05989 -0.05852 -0.02381
O4 -0.00053 0.00023 -0.00006
O5 0.00003 0.00337 0.00056
O6 0.00033 0.00076 -0.00009
O7 0.00036 -0.00077 -0.00079
O8 0.00058 0.00189 0.00046
O9 0.00083 -0.00042 0.00149
O10 -0.00075 -0.00084 -0.00076
O11 0.00044 -0.00058 0.00106
O12 -0.00115 0.00018 -0.00173
O13 -0.00081 -0.00043 -0.00041
O14 -0.00020 0.00055 0.00076
O15 0.00147 0.00023 -0.00041
O16 0.00110 -0.00258 -0.00077
O17 -0.00078 -0.00059 -0.00006
O18 -0.00021 0.00024 -0.00085
O19 -0.00079 -0.00138 -0.00070
O20 -0.00017 0.00435 -0.00036
O21 -0.00042 0.00233 0.00172
O22 -0.06055 -0.05247 -0.02348
O23 0.00058 -0.00021 0.00196
O24 0.00078 0.00501 -0.00011
K1 -0.00056 0.00026 -0.00079
K2 0.00106 -0.00018 -0.00063
K3 0.00010 -0.00083 -0.00025
K4 -0.00001 -0.00059 -0.00018
K5 0.00016 -0.00032 0.00037
K6 -0.00021 -0.00007 0.00053
K7 -0.00081 0.00043 -0.00127
K8 0.00096 0.00012 -0.00102
Ag1 0.12915 0.12152 0.04056
Ag2 -0.00006 -0.00009 -0.00009
Ag3 0.00044 -0.00050 -0.00091
Ag4 -0.00042 0.00062 0.00125
Au1 -0.00026 0.00028 0.00038
Au2 0.00041 0.00058 0.00013
Au3 -0.00013 0.00139 -0.00068
Au4 -0.00008 0.00059 0.00007
Pb1 0.00035 0.00118 -0.00205
Pb2 -0.00919 -0.00307 0.00271
Pb3 -0.00005 0.00022 -0.00077
Pb4 -0.00105 0.00003 -0.00006
Pb5 -0.00072 -0.00098 0.00121
Pb6 -0.00027 -0.00048 0.00237
Pb7 -0.00002 -0.00121 -0.00006
Pb8 0.00249 0.00067 -0.00024
Pb9 -0.00006 -0.00005 -0.00077
Pb10 -0.01172 -0.00225 0.00132
Pb11 0.00018 0.00117 0.00004
Pb12 0.01177 -0.02136 0.00488

Ag1 moved by 0.00120 0.01495 0.00000
O1 -0.00114 -0.00464 -0.00058
O2 -0.00063 0.00145 0.00085
O3 0.06020 0.08798 0.03221
O4 -0.00058 0.00022 -0.00094
O5 0.00061 -0.00514 0.00144
O6 0.00045 0.00141 -0.00106
O7 0.00041 -0.00073 -0.00088
O8 0.00058 0.00187 0.00047
O9 0.00080 -0.00028 0.00170
O10 -0.00075 -0.00085 -0.00075
O11 0.00044 -0.00024 0.00126
O12 -0.00115 0.00017 -0.00171
O13 -0.00083 -0.00043 -0.00040
O14 -0.00014 0.00057 0.00064
O15 0.00147 0.00023 -0.00040
O16 0.00100 -0.00255 -0.00061
O17 -0.00078 -0.00060 -0.00005
O18 -0.00020 0.00053 -0.00066
O19 -0.00056 -0.00042 -0.00098
O20 -0.00066 -0.00309 0.00013
O21 -0.00048 0.00228 0.00095
O22 0.06132 0.09422 0.03579
O23 0.00064 0.00037 0.00105
O24 0.00101 -0.00361 0.00071
K1 0.00081 0.00089 0.00164
K2 -0.00088 0.00151 0.00419
K3 0.00010 -0.00083 -0.00028
K4 -0.00001 -0.00059 -0.00021
K5 0.00016 -0.00032 0.00034
K6 -0.00021 -0.00008 0.00050
K7 0.00041 0.00114 0.00092
K8 -0.00091 0.00185 0.00372
Ag1 -0.13120 -0.23028 -0.06095
Ag2 0.00004 0.00013 -0.00004
Ag3 0.00043 -0.00048 -0.00090
Ag4 0.00005 -0.00030 -0.00084
Au1 0.00041 -0.00066 -0.00172
Au2 0.00039 0.00060 0.00013
Au3 -0.00013 0.00138 -0.00067
Au4 0.00006 0.00083 0.00018
Pb1 0.00021 0.00037 -0.00241
Pb2 0.00909 0.00470 -0.00430
Pb3 -0.00033 -0.00060 -0.00066
Pb4 -0.00105 0.00003 -0.00006
Pb5 -0.00071 -0.00099 0.00154
Pb6 -0.00027 -0.00047 0.00236
Pb7 0.00001 -0.00118 0.00024
Pb8 0.00249 0.00068 -0.00024
Pb9 -0.00037 -0.00072 -0.00067
Pb10 0.00496 0.00491 -0.00524
Pb11 0.00016 0.00042 -0.00027
Pb12 -0.00479 0.04933 -0.00446

Ag1 moved by -0.00120 -0.01495 0.00000
O1 0.00045 0.00063 -0.00140
O2 -0.00080 0.00005 0.00104
O3 -0.06199 -0.09519 -0.03260
O4 -0.00045 0.00026 0.00009
O5 -0.00008 0.00415 0.00054
O6 0.00028 0.00042 0.00003
O7 0.00040 -0.00087 -0.00102
O8 0.00065 0.00183 0.00018
O9 0.00085 -0.00055 0.00118
O10 -0.00073 -0.00088 -0.00094
O11 0.00043 -0.00079 0.00074
O12 -0.00117 0.00009 -0.00200
O13 -0.00077 -0.00046 -0.00072
O14 -0.00020 0.00052 0.00051
O15 0.00148 0.00021 -0.00060
O16 0.00114 -0.00267 -0.00100
O17 -0.00079 -0.00067 -0.00034
O18 -0.00026 0.00000 -0.00119
O19 -0.00070 -0.00170 -0.00090
O20 0.00029 0.00305 -0.00077
O21 -0.00036 0.00240 0.00189
O22 -0.05933 -0.08751 -0.03153
O23 0.00057 -0.00052 0.00203
O24 0.00091 0.00577 0.00002
K1 -0.00060 0.00045 -0.00152
K2 0.00102 -0.00201 -0.00464
K3 0.00011 -0.00086 -0.00003
K4 -0.00002 -0.00061 0.00005
K5 0.00017 -0.00035 0.00059
K6 -0.00022 -0.00009 0.00076
K7 -0.00083 0.00057 -0.00191
K8 0.00088 -0.00160 -0.00483
Ag1 0.13135 0.23054 0.06102
Ag2 -0.00008 -0.00020 -0.00004
Ag3 0.00034 -0.00042 -0.00074
Ag4 -0.00080 0.00074 0.00281
Au1 -0.00089 0.00080 0.00193
Au2 0.00024 0.00073 0.00020
Au3 -0.00009 0.00140 -0.00072
Au4 -0.00010 0.00051 -0.00005
Pb1 0.00032 0.00151 -0.00170
Pb2 -0.00702 -0.00552 0.00576
Pb3 0.00016 0.00066 -0.00039
Pb4 -0.00108 0.00010 0.00021
Pb5 -0.00076 -0.00090 0.00133
Pb6 -0.00018 -0.00038 0.00284
Pb7 -0.00006 -0.00116 0.00006
Pb8 0.00244 0.00074 0.00002
Pb9 0.00013 0.00029 -0.00047
Pb10 -0.00953 -0.00461 0.00481
Pb11 0.00019 0.00153 0.00033
Pb12 0.00512 -0.04946 0.00111

Ag1 moved by 0.00166 0.00110 0.01487
O1 -0.00062 -0.00451 0.00059
O2 -0.00104 0.00107 0.00148
O3 0.03220 0.03729 0.02867
O4 -0.00036 0.00022 -0.00070
O5 -0.00008 -0.00316 0.00324
O6 0.00020 0.00077 -0.00101
O7 0.00050 -0.00091 -0.00135
O8 0.00071 0.00175 -0.00008
O9 0.00080 -0.00048 0.00116
O10 -0.00071 -0.00091 -0.00109
O11 0.00046 -0.00055 0.00072
O12 -0.00119 0.00000 -0.00225
O13 -0.00075 -0.00050 -0.00099
O14 -0.00012 0.00051 0.00015
O15 0.00150 0.00018 -0.00076
O16 0.00104 -0.00269 -0.00106
O17 -0.00080 -0.00075 -0.00058
O18 -0.00021 0.00023 -0.00121
O19 -0.00088 -0.00082 -0.00055
O20 -0.00074 -0.00253 0.00053
O21 -0.00032 0.00234 0.00117
O22 0.02792 0.03780 0.02891
O23 0.00048 -0.00018 0.00102
O24 0.00063 -0.00154 0.00246
K1 0.00064 0.00103 0.00041
K2 -0.00074 0.00294 0.00392
K3 0.00012 -0.00088 0.00013
K4 -0.00003 -0.00062 0.00021
K5 0.00018 -0.00038 0.00077
K6 -0.00024 -0.00010 0.00095
K7 0.00027 0.00114 0.00000
K8 -0.00091 0.00335 0.00399
Ag1 -0.06325 -0.08707 -0.05799
Ag2 0.00002 -0.00002 -0.00017
Ag3 0.00024 -0.00032 -0.00060
Ag4 -0.00020 0.00179 0.00031
Au1 0.00013 0.00179 -0.00077
Au2 0.00007 0.00089 0.00025
Au3 -0.00007 0.00140 -0.00076
Au4 0.00005 0.00075 -0.00022
Pb1 0.00031 0.00092 -0.00184
Pb2 0.00711 -0.00077 -0.00282
Pb3 -0.00006 0.00026 0.00019
Pb4 -0.00111 0.00018 0.00045
Pb5 -0.00076 -0.00082 0.00178
Pb6 -0.00009 -0.00027 0.00325
Pb7 -0.00006 -0.00108 0.00050
Pb8 0.00240 0.00082 0.00026
Pb9 -0.00010 -0.00005 0.00009
Pb10 0.00377 -0.00012 -0.00290
Pb11 0.00019 0.00099 0.00023
Pb12 -0.00649 0.01166 -0.00808

Ag1 moved by -0.00166 -0.00110 -0.01487
O1 -0.00004 0.00032 -0.00263
O2 -0.00037 0.00044 0.00040
O3 -0.02965 -0.04044 -0.02622
O4 -0.00066 0.00026 -0.00016
O5 0.00061 0.00225 -0.00125
O6 0.00053 0.00106 -0.00003
O7 0.00031 -0.00069 -0.00056
O8 0.00052 0.00195 0.00072
O9 0.00087 -0.00034 0.00172
O10 -0.00077 -0.00081 -0.00060
O11 0.00041 -0.00047 0.00128
O12 -0.00113 0.00026 -0.00147
O13 -0.00085 -0.00039 -0.00012
O14 -0.00022 0.00059 0.00101
O15 0.00145 0.00026 -0.00024
O16 0.00109 -0.00253 -0.00056
O17 -0.00077 -0.00051 0.00020
O18 -0.00024 0.00031 -0.00065
O19 -0.00037 -0.00132 -0.00135
O20 0.00035 0.00270 -0.00112
O21 -0.00051 0.00235 0.00168
O22 -0.03010 -0.03493 -0.02742
O23 0.00073 0.00002 0.00207
O24 0.00129 0.00362 -0.00175
K1 -0.00042 0.00030 -0.00026
K2 0.00089 -0.00353 -0.00441
K3 0.00009 -0.00081 -0.00044
K4 0.00000 -0.00058 -0.00038
K5 0.00014 -0.00029 0.00016
K6 -0.00020 -0.00006 0.00032
K7 -0.00070 0.00058 -0.00101
K8 0.00087 -0.00300 -0.00506
Ag1 0.06324 0.08707 0.05797
Ag2 -0.00006 -0.00004 0.00009
Ag3 0.00053 -0.00057 -0.00104
Ag4 -0.00051 -0.00139 0.00165
Au1 -0.00067 -0.00162 0.00103
Au2 0.00056 0.00044 0.00009
Au3 -0.00015 0.00138 -0.00063
Au4 -0.00009 0.00059 0.00034
Pb1 0.00022 0.00095 -0.00227
Pb2 -0.00517 -0.00006 0.00442
Pb3 -0.00011 -0.00021 -0.00124
Pb4 -0.00101 -0.00004 -0.00030
Pb5 -0.00071 -0.00106 0.00110
Pb6 -0.00036 -0.00058 0.00194
Pb7 0.00000 -0.00126 -0.00020
Pb8 0.00253 0.00060 -0.00047
Pb9 -0.00013 -0.00037 -0.00122
Pb10 -0.00822 0.00043 0.00233
Pb11 0.00015 0.00095 -0.00017
Pb12 0.00681 -0.01176 0.00471

Ag2 moved by 0.01500 0.00000 0.00002
O1 -0.00001 -0.00194 -0.00133
O2 -0.00040 -0.00301 0.00105
O3 0.00179 -0.00085 0.00069
O4 0.05683 0.05360 0.02385
O5 0.00030 -0.00031 0.00062
O6 0.00048 -0.00284 -0.00003
O7 0.00070 -0.00461 -0.00088
O8 0.00094 0.00196 -0.00007
O9 0.05691 0.04985 0.02409
O10 -0.00075 -0.00087 -0.00115
O11 0.00053 -0.00414 0.00145
O12 -0.00112 0.00028 -0.00225
O13 -0.00077 -0.00045 -0.00072
O14 -0.00016 0.00053 0.00045
O15 0.00144 0.00019 -0.00053
O16 0.00108 -0.00262 -0.00088
O17 -0.00078 -0.00057 -0.00024
O18 -0.00023 0.00023 -0.00105
O19 -0.00061 -0.00108 -0.00108
O20 -0.00016 0.00002 -0.00051
O21 -0.00041 0.00233 0.00135
O22 -0.00164 0.00069 0.00083
O23 0.00060 -0.00012 0.00142
O24 0.00096 0.00112 0.00028
K1 0.00070 0.00109 0.00084
K2 -0.00093 -0.00034 0.00016
K3 0.00071 -0.00043 0.00063
K4 -0.00103 -0.00068 0.00031
K5 0.00017 -0.00035 0.00055
K6 -0.00022 -0.00009 0.00072
K7 -0.00021 0.00084 -0.00041
K8 -0.00001 0.00011 -0.00051
Ag1 0.00007 0.00010 0.00011
Ag2 -0.12277 -0.11483 -0.03811
Ag3 0.00034 -0.00041 -0.00075
Ag4 -0.00041 0.00027 0.00101
Au1 -0.00023 -0.00021 0.00006
Au2 0.00038 0.00046 -0.00008
Au3 -0.00005 0.00146 -0.00067
Au4 -0.00001 0.00067 0.00004
Pb1 0.01024 0.00348 -0.00403
Pb2 0.00093 -0.00067 0.00072
Pb3 -0.01152 0.02075 -0.00681
Pb4 -0.00114 -0.00016 0.00003
Pb5 0.00939 0.00176 -0.00058
Pb6 -0.00026 -0.00061 0.00278
Pb7 -0.00005 -0.00113 0.00026
Pb8 0.00246 0.00074 0.00009
Pb9 -0.00008 -0.00017 -0.00038
Pb10 -0.00229 0.00021 -0.00003
Pb11 0.00015 0.00101 0.00014
Pb12 0.00014 -0.00024 -0.00146

Ag2 moved by -0.01500 0.00000 -0.00002
O1 -0.00067 -0.00216 -0.00060
O2 -0.00104 0.00457 0.00088
O3 0.00177 -0.00086 0.00134
O4 -0.05635 -0.04981 -0.02353
O5 0.00024 -0.00061 0.00141
O6 0.00027 0.00458 -0.00098
O7 0.00011 0.00296 -0.00106
O8 0.00029 0.00174 0.00072
O9 -0.05678 -0.05401 -0.02236
O10 -0.00074 -0.00086 -0.00054
O11 0.00032 0.00321 0.00053
O12 -0.00120 -0.00002 -0.00147
O13 -0.00083 -0.00044 -0.00040
O14 -0.00018 0.00056 0.00070
O15 0.00151 0.00025 -0.00048
O16 0.00106 -0.00260 -0.00074
O17 -0.00078 -0.00069 -0.00015
O18 -0.00022 0.00031 -0.00081
O19 -0.00064 -0.00105 -0.00082
O20 -0.00022 0.00003 -0.00019
O21 -0.00043 0.00235 0.00150
O22 -0.00162 0.00068 0.00090
O23 0.00061 -0.00004 0.00166
O24 0.00097 0.00098 0.00039
K1 -0.00048 0.00026 -0.00072
K2 0.00107 -0.00014 -0.00054
K3 -0.00050 -0.00127 -0.00094
K4 0.00098 -0.00051 -0.00047
K5 0.00016 -0.00032 0.00038
K6 -0.00021 -0.00008 0.00054
K7 -0.00022 0.00087 -0.00058
K8 0.00000 0.00013 -0.00068
Ag1 -0.00001 -0.00001 0.00003
Ag2 0.12275 0.11479 0.03801
Ag3 0.00043 -0.00049 -0.00089
Ag4 -0.00032 0.00018 0.00088
Au1 -0.00029 0.00033 0.00027
Au2 0.00024 0.00088 0.00042
Au3 -0.00018 0.00132 -0.00072
Au4 -0.00003 0.00067 0.00008
Pb1 -0.00970 -0.00175 -0.00002
Pb2 0.00110 -0.00020 0.00077
Pb3 0.01135 -0.02069 0.00576
Pb4 -0.00098 0.00030 0.00012
Pb5 -0.01087 -0.00351 0.00339
Pb6 -0.00019 -0.00024 0.00241
Pb7 -0.00001 -0.00121 0.00004
Pb8 0.00248 0.00068 -0.00030
Pb9 -0.00016 -0.00026 -0.00076
Pb10 -0.00226 0.00015 -0.00043
Pb11 0.00019 0.00094 -0.00008
Pb12 0.00020 0.00013 -0.00189

Ag2 moved by 0.00120 0.01495 0.00000
O1 -0.00025 -0.00138 -0.00101
O2 -0.00148 -0.00177 0.00135
O3 0.00169 -0.00088 0.00056
O4 0.05879 0.08822 0.03280
O5 0.00034 0.00002 0.00054
O6 0.00044 -0.00391 -0.00022
O7 -0.00039 -0.00322 -0.00067
O8 0.00070 0.00249 0.00025
O9 0.05543 0.08262 0.03162
O10 -0.00082 -0.00088 -0.00132
O11 0.00058 -0.00541 0.00125
O12 -0.00108 0.00063 -0.00232
O13 -0.00077 -0.00042 -0.00044
O14 -0.00020 0.00056 0.00079
O15 0.00141 0.00026 -0.00027
O16 0.00106 -0.00259 -0.00068
O17 -0.00078 -0.00037 0.00011
O18 -0.00022 0.00032 -0.00073
O19 -0.00066 -0.00105 -0.00074
O20 -0.00017 0.00008 -0.00021
O21 -0.00043 0.00236 0.00155
O22 -0.00166 0.00081 0.00117
O23 0.00061 -0.00003 0.00174
O24 0.00096 0.00131 0.00064
K1 0.00073 0.00092 0.00152
K2 -0.00086 0.00142 0.00424
K3 0.00074 -0.00058 0.00133
K4 -0.00093 0.00107 0.00428
K5 0.00015 -0.00031 0.00030
K6 -0.00021 -0.00007 0.00046
K7 -0.00022 0.00088 -0.00067
K8 0.00000 0.00013 -0.00077
Ag1 0.00009 0.00021 0.00006
Ag2 -0.12416 -0.21826 -0.05842
Ag3 0.00044 -0.00049 -0.00093
Ag4 -0.00030 0.00017 0.00085
Au1 0.00033 -0.00076 -0.00130
Au2 0.00101 0.00008 -0.00189
Au3 -0.00002 0.00154 -0.00053
Au4 -0.00004 0.00066 0.00010
Pb1 0.00824 0.00591 -0.00704
Pb2 0.00098 -0.00099 0.00037
Pb3 -0.00503 0.04843 -0.00314
Pb4 -0.00111 -0.00047 -0.00033
Pb5 0.00732 0.00416 -0.00345
Pb6 -0.00048 -0.00101 0.00238
Pb7 0.00001 -0.00122 -0.00002
Pb8 0.00250 0.00068 -0.00005
Pb9 -0.00018 -0.00027 -0.00088
Pb10 -0.00224 0.00014 -0.00018
Pb11 0.00021 0.00093 -0.00015
Pb12 -0.00009 -0.00067 -0.00188

Ag2 moved by -0.00120 -0.01495 0.00000
O1 -0.00043 -0.00272 -0.00093
O2 0.00005 0.00320 0.00059
O3 0.00187 -0.00083 0.00147
O4 -0.05483 -0.08267 -0.03126
O5 0.00019 -0.00094 0.00148
O6 0.00028 0.00581 -0.00076
O7 0.00119 0.00171 -0.00128
O8 0.00053 0.00121 0.00040
O9 -0.05880 -0.08856 -0.03109
O10 -0.00066 -0.00084 -0.00037
O11 0.00030 0.00431 0.00070
O12 -0.00124 -0.00037 -0.00140
O13 -0.00082 -0.00047 -0.00067
O14 -0.00014 0.00053 0.00036
O15 0.00154 0.00018 -0.00074
O16 0.00108 -0.00263 -0.00093
O17 -0.00078 -0.00089 -0.00049
O18 -0.00023 0.00022 -0.00112
O19 -0.00059 -0.00108 -0.00116
O20 -0.00020 -0.00003 -0.00048
O21 -0.00041 0.00232 0.00129
O22 -0.00160 0.00055 0.00057
O23 0.00059 -0.00013 0.00134
O24 0.00096 0.00078 0.00003
K1 -0.00051 0.00042 -0.00139
K2 0.00097 -0.00188 -0.00454
K3 -0.00053 -0.00112 -0.00165
K4 0.00090 -0.00229 -0.00453
K5 0.00017 -0.00035 0.00063
K6 -0.00022 -0.00009 0.00080
K7 -0.00021 0.00084 -0.00033
K8 -0.00002 0.00010 -0.00042
Ag1 -0.00003 -0.00012 0.00007
Ag2 0.12415 0.21822 0.05831
Ag3 0.00032 -0.00040 -0.00072
Ag4 -0.00043 0.00027 0.00105
Au1 -0.00088 0.00086 0.00174
Au2 -0.00034 0.00127 0.00210
Au3 -0.00020 0.00124 -0.00086
Au4 0.00000 0.00068 0.00003
Pb1 -0.00775 -0.00410 0.00296
Pb2 0.00105 0.00012 0.00113
Pb3 0.00486 -0.04837 0.00210
Pb4 -0.00102 0.00060 0.00048
Pb5 -0.00875 -0.00600 0.00629
Pb6 0.00003 0.00016 0.00282
Pb7 -0.00006 -0.00112 0.00033
Pb8 0.00244 0.00074 -0.00016
Pb9 -0.00006 -0.00016 -0.00025
Pb10 -0.00232 0.00023 -0.00028
Pb11 0.00014 0.00102 0.00021
Pb12 0.00042 0.00056 -0.00147

Ag2 moved by 0.00166 0.00110 0.01487
O1 -0.00061 -0.00176 -0.00059
O2 -0.00097 -0.00162 0.00238
O3 0.00195 -0.00087 0.00068
O4 0.02781 0.03619 0.02657
O5 0.00009 -0.00065 0.00040
O6 0.00014 -0.00148 0.00201
O7 0.00015 -0.00323 0.00063
O8 0.00032 0.00215 0.00077
O9 0.02859 0.03478 0.02850
O10 -0.00061 -0.00091 -0.00111
O11 0.00018 -0.00297 0.00354
O12 -0.00134 -0.00005 -0.00246
O13 -0.00074 -0.00049 -0.00110
O14 -0.00010 0.00048 0.00001
O15 0.00144 0.00016 -0.00079
O16 0.00110 -0.00266 -0.00113
O17 -0.00073 -0.00068 -0.00057
O18 -0.00025 0.00011 -0.00144
O19 -0.00056 -0.00113 -0.00151
O20 -0.00011 -0.00006 -0.00091
O21 -0.00039 0.00229 0.00109
O22 -0.00167 0.00059 0.00048
O23 0.00058 -0.00024 0.00102
O24 0.00100 0.00098 -0.00007
K1 0.00059 0.00104 0.00041
K2 -0.00083 0.00324 0.00444
K3 0.00057 -0.00046 0.00015
K4 -0.00085 0.00271 0.00426
K5 0.00019 -0.00039 0.00085
K6 -0.00024 -0.00011 0.00104
K7 -0.00019 0.00080 -0.00010
K8 -0.00003 0.00008 -0.00018
Ag1 0.00008 0.00005 -0.00006
Ag2 -0.05966 -0.08314 -0.05541
Ag3 0.00020 -0.00029 -0.00054
Ag4 -0.00056 0.00040 0.00122
Au1 0.00010 0.00196 -0.00096
Au2 0.00067 0.00234 -0.00056
Au3 -0.00004 0.00150 -0.00112
Au4 0.00004 0.00070 -0.00003
Pb1 0.00607 0.00028 -0.00569
Pb2 0.00104 -0.00041 0.00106
Pb3 -0.00670 0.01107 -0.00787
Pb4 -0.00104 0.00006 0.00036
Pb5 0.00514 -0.00160 -0.00230
Pb6 -0.00017 -0.00018 0.00348
Pb7 -0.00011 -0.00102 0.00062
Pb8 0.00243 0.00083 0.00032
Pb9 0.00006 -0.00004 0.00026
Pb10 -0.00236 0.00033 0.00021
Pb11 0.00009 0.00112 0.00050
Pb12 0.00024 0.00022 -0.00078

Ag2 moved by -0.00166 -0.00110 -0.01487
O1 -0.00008 -0.00233 -0.00133
O2 -0.00047 0.00323 -0.00038
O3 0.00162 -0.00083 0.00136
O4 -0.02778 -0.03423 -0.02769
O5 0.00044 -0.00028 0.00163
O6 0.00058 0.00330 -0.00300
O7 0.00067 0.00153 -0.00264
O8 0.00092 0.00155 -0.00014
O9 -0.02796 -0.03706 -0.02529
O10 -0.00087 -0.00082 -0.00059
O11 0.00069 0.00197 -0.00158
O12 -0.00097 0.00032 -0.00127
O13 -0.00086 -0.00040 -0.00002
O14 -0.00024 0.00061 0.00114
O15 0.00151 0.00029 -0.00020
O16 0.00104 -0.00256 -0.00048
O17 -0.00084 -0.00059 0.00019
O18 -0.00020 0.00043 -0.00042
O19 -0.00070 -0.00100 -0.00039
O20 -0.00026 0.00010 0.00022
O21 -0.00045 0.00240 0.00175
O22 -0.00160 0.00077 0.00125
O23 0.00063 0.00008 0.00205
O24 0.00093 0.00111 0.00075
K1 -0.00037 0.00031 -0.00031
K2 0.00094 -0.00360 -0.00471
K3 -0.00036 -0.00124 -0.00043
K4 0.00083 -0.00403 -0.00454
K5 0.00014 -0.00028 0.00008
K6 -0.00019 -0.00006 0.00022
K7 -0.00024 0.00092 -0.00090
K8 0.00002 0.00015 -0.00101
Ag1 -0.00002 0.00003 0.00020
Ag2 0.05958 0.08302 0.05529
Ag3 0.00057 -0.00061 -0.00110
Ag4 -0.00016 0.00004 0.00068
Au1 -0.00060 -0.00188 0.00133
Au2 -0.00006 -0.00094 0.00081
Au3 -0.00019 0.00128 -0.00026
Au4 -0.00008 0.00064 0.00015
Pb1 -0.00544 0.00154 0.00145
Pb2 0.00099 -0.00046 0.00043
Pb3 0.00653 -0.01101 0.00683
Pb4 -0.00109 0.00007 -0.00021
Pb5 -0.00671 -0.00024 0.00529
Pb6 -0.00028 -0.00068 0.00172
Pb7 0.00006 -0.00132 -0.00032
Pb8 0.00251 0.00059 -0.00053
Pb9 -0.00030 -0.00039 -0.00140
Pb10 -0.00220 0.00003 -0.00068
Pb11 0.00026 0.00083 -0.00045
Pb12 0.00009 -0.00031 -0.00257

Ag3 moved by 0.01500 0.00000 0.00002
O1 -0.00055 -0.00179 -0.00007
O2 -0.00092 0.00101 0.00185
O3 0.00165 -0.00079 0.00167
O4 -0.00065 0.00031 0.00025
O5 0.00035 -0.00018 0.00187
O6 0.00044 0.00119 0.00032
O7 0.00025 -0.00059 -0.00007
O8 0.00008 0.00186 0.00056
O9 0.00073 -0.00033 0.00215
O10 -0.00020 -0.00163 0.00043
O11 0.00048 -0.00025 0.00188
O12 -0.00259 0.00059 0.00008
O13 0.05940 -0.04989 -0.03391
O14 0.06157 -0.05181 -0.03481
O15 0.00163 0.00348 -0.00003
O16 0.00126 0.00065 -0.00039
O17 0.00071 0.00053 -0.00093
O18 0.00128 0.00147 -0.00165
O19 -0.00114 -0.00112 -0.00063
O20 -0.00025 0.00012 0.00060
O21 0.00017 0.00158 0.00277
O22 -0.00172 0.00075 0.00160
O23 -0.00085 0.00039 0.00346
O24 0.00099 0.00129 0.00125
K1 0.00009 0.00076 -0.00059
K2 0.00009 -0.00016 -0.00083
K3 0.00009 -0.00076 -0.00092
K4 -0.00002 -0.00049 -0.00081
K5 0.00152 -0.00260 0.00310
K6 -0.00230 -0.00102 0.00353
K7 -0.00024 0.00096 -0.00131
K8 0.00000 0.00024 -0.00139
Ag1 -0.00002 0.00009 -0.00008
Ag2 -0.00007 0.00003 -0.00023
Ag3 -0.13042 0.10163 0.07849
Ag4 -0.00007 -0.00010 0.00048
Au1 0.00032 -0.00045 -0.00003
Au2 0.00081 0.00024 -0.00006
Au3 -0.00004 0.00166 -0.00080
Au4 0.00000 0.00095 -0.00003
Pb1 0.00040 0.00066 -0.00291
Pb2 0.00115 -0.00072 -0.00011
Pb3 -0.00035 -0.00035 -0.00202
Pb4 -0.00033 -0.00034 -0.00044
Pb5 -0.00061 -0.00122 0.00059
Pb6 -0.00586 -0.00373 -0.00636
Pb7 0.00906 -0.00031 -0.00071
Pb8 0.01165 0.00164 -0.00069
Pb9 -0.00570 -0.00357 -0.00949
Pb10 -0.00210 -0.00008 -0.00106
Pb11 0.00096 0.00058 -0.00044
Pb12 -0.00011 -0.00040 -0.00315

Ag3 moved by -0.01500 0.00000 -0.00002
O1 -0.00013 -0.00231 -0.00187
O2 -0.00051 0.00050 0.00004
O3 0.00191 -0.00092 0.00036
O4 -0.00038 0.00017 -0.00111
O5 0.00018 -0.00075 0.00016
O6 0.00029 0.00064 -0.00135
O7 0.00056 -0.00101 -0.00183
O8 0.00115 0.00184 0.00009
O9 0.00093 -0.00050 0.00073
O10 -0.00127 -0.00012 -0.00216
O11 0.00039 -0.00077 0.00012
O12 0.00026 -0.00031 -0.00374
O13 -0.06265 0.05199 0.03503
O14 -0.06025 0.04991 0.03373
O15 0.00132 -0.00301 -0.00098
O16 0.00088 -0.00591 -0.00122
O17 -0.00229 -0.00180 0.00050
O18 -0.00171 -0.00092 -0.00017
O19 -0.00011 -0.00101 -0.00126
O20 -0.00012 -0.00008 -0.00128
O21 -0.00103 0.00313 0.00010
O22 -0.00154 0.00061 0.00014
O23 0.00206 -0.00056 -0.00044
O24 0.00094 0.00081 -0.00057
K1 0.00013 0.00058 0.00072
K2 0.00004 -0.00032 0.00046
K3 0.00012 -0.00093 0.00061
K4 -0.00002 -0.00071 0.00065
K5 -0.00120 0.00193 -0.00217
K6 0.00187 0.00085 -0.00227
K7 -0.00019 0.00075 0.00032
K8 -0.00001 -0.00001 0.00020
Ag1 0.00008 0.00000 0.00021
Ag2 0.00002 -0.00010 0.00015
Ag3 0.13118 -0.10252 -0.08015
Ag4 -0.00066 0.00055 0.00141
Au1 -0.00084 0.00057 0.00036
Au2 -0.00018 0.00109 0.00039
Au3 -0.00019 0.00112 -0.00060
Au4 -0.00004 0.00039 0.00016
Pb1 0.00013 0.00122 -0.00121
Pb2 0.00088 -0.00016 0.00161
Pb3 0.00018 0.00040 0.00097
Pb4 -0.00179 0.00048 0.00060
Pb5 -0.00086 -0.00067 0.00228
Pb6 0.00536 0.00289 0.01158
Pb7 -0.00916 -0.00206 0.00084
Pb8 -0.00667 -0.00020 0.00065
Pb9 0.00552 0.00312 0.00833
Pb10 -0.00246 0.00044 0.00060
Pb11 -0.00062 0.00136 0.00049
Pb12 0.00045 0.00029 -0.00020

Ag3 moved by 0.00120 0.01495 0.00000
O1 -0.00018 -0.00224 -0.00165
O2 -0.00056 0.00056 0.00026
O3 0.00189 -0.00089 0.00053
O4 -0.00040 0.00021 -0.00093
O5 0.00020 -0.00067 0.00037
O6 0.00031 0.00071 -0.00115
O7 0.00052 -0.00094 -0.00165
O8 0.00104 0.00161 -0.00005
O9 0.00090 -0.00048 0.00087
O10 -0.00058 -0.00016 -0.00248
O11 0.00041 -0.00068 0.00030
O12 -0.00029 0.00019 -0.00388
O13 -0.04529 0.06354 0.03643
O14 -0.04175 0.06277 0.03518
O15 0.00205 -0.00062 -0.00031
O16 0.00168 -0.00350 -0.00059
O17 -0.00133 -0.00136 -0.00033
O18 -0.00078 -0.00055 -0.00109
O19 -0.00017 -0.00130 -0.00138
O20 -0.00017 0.00000 -0.00104
O21 -0.00028 0.00312 -0.00021
O22 -0.00156 0.00063 0.00029
O23 0.00150 -0.00004 -0.00050
O24 0.00095 0.00089 -0.00039
K1 0.00012 0.00060 0.00056
K2 0.00005 -0.00030 0.00030
K3 0.00011 -0.00094 0.00051
K4 -0.00001 -0.00078 0.00045
K5 -0.00114 0.00208 -0.00215
K6 0.00178 0.01478 -0.00180
K7 -0.00020 0.00075 0.00019
K8 0.00000 -0.00007 -0.00002
Ag1 0.00007 0.00001 0.00018
Ag2 0.00002 -0.00008 0.00011
Ag3 0.09186 -0.14657 -0.09492
Ag4 -0.00064 0.00040 0.00139
Au1 -0.00070 0.00045 0.00031
Au2 -0.00014 0.00086 0.00054
Au3 -0.00059 0.00088 0.00142
Au4 -0.00050 0.00012 0.00216
Pb1 0.00016 0.00115 -0.00140
Pb2 0.00091 -0.00022 0.00141
Pb3 0.00011 0.00028 0.00062
Pb4 -0.00123 0.00124 0.00101
Pb5 -0.00085 -0.00077 0.00208
Pb6 0.00227 0.00580 0.01509
Pb7 -0.00617 -0.00556 0.00157
Pb8 -0.00365 -0.00367 0.00127
Pb9 0.00238 0.00606 0.01173
Pb10 -0.00241 0.00036 0.00039
Pb11 -0.00008 0.00215 0.00096
Pb12 0.00036 0.00017 -0.00057

Ag3 moved by -0.00120 -0.01495 0.00000
O1 -0.00050 -0.00186 -0.00028
O2 -0.00087 0.00095 0.00164
O3 0.00168 -0.00082 0.00150
O4 -0.00063 0.00027 0.00008
O5 0.00033 -0.00025 0.00166
O6 0.00042 0.00112 0.00012
O7 0.00028 -0.00066 -0.00025
O8 0.00019 0.00209 0.00070
O9 0.00076 -0.00034 0.00201
O10 -0.00089 -0.00161 0.00079
O11 0.00046 -0.00034 0.00170
O12 -0.00205 0.00006 0.00018
O13 0.04079 -0.06257 -0.03521
O14 0.04432 -0.06356 -0.03636
O15 0.00091 0.00112 -0.00069
O16 0.00044 -0.00178 -0.00103
O17 -0.00025 0.00014 -0.00004
O18 0.00034 0.00104 -0.00078
O19 -0.00107 -0.00084 -0.00052
O20 -0.00021 0.00005 0.00035
O21 -0.00057 0.00160 0.00305
O22 -0.00170 0.00073 0.00144
O23 -0.00028 -0.00011 0.00355
O24 0.00098 0.00121 0.00106
K1 0.00009 0.00074 -0.00043
K2 0.00008 -0.00018 -0.00068
K3 0.00010 -0.00075 -0.00082
K4 -0.00003 -0.00041 -0.00062
K5 0.00147 -0.00274 0.00308
K6 -0.00222 -0.01496 0.00306
K7 -0.00022 0.00096 -0.00119
K8 -0.00001 0.00030 -0.00117
Ag1 -0.00001 0.00007 -0.00004
Ag2 -0.00006 0.00001 -0.00019
Ag3 -0.09110 0.14569 0.09328
Ag4 -0.00009 0.00005 0.00051
Au1 0.00018 -0.00033 0.00002
Au2 0.00077 0.00047 -0.00021
Au3 0.00036 0.00190 -0.00280
Au4 0.00047 0.00122 -0.00204
Pb1 0.00036 0.00072 -0.00272
Pb2 0.00112 -0.00065 0.00009
Pb3 -0.00028 -0.00023 -0.00167
Pb4 -0.00089 -0.00111 -0.00087
Pb5 -0.00062 -0.00112 0.00080
Pb6 -0.00277 -0.00665 -0.00981
Pb7 0.00609 0.00317 -0.00126
Pb8 0.00861 0.00514 -0.00149
Pb9 -0.00257 -0.00649 -0.01295
Pb10 -0.00214 0.00000 -0.00085
Pb11 0.00042 -0.00019 -0.00089
Pb12 -0.00003 -0.00028 -0.00279

Ag3 moved by 0.00166 0.00110 0.01487
O1 -0.00004 -0.00242 -0.00228
O2 -0.00042 0.00038 -0.00037
O3 0.00195 -0.00098 0.00005
O4 -0.00035 0.00011 -0.00143
O5 0.00016 -0.00087 -0.00023
O6 0.00027 0.00053 -0.00173
O7 0.00069 -0.00115 -0.00221
O8 0.00092 0.00144 -0.00088
O9 0.00101 -0.00051 0.00043
O10 -0.00050 0.00021 0.00036
O11 0.00034 -0.00090 -0.00023
O12 -0.00084 0.00062 -0.00138
O13 -0.03448 0.04263 0.04158
O14 -0.03164 0.04158 0.04189
O15 0.00170 -0.00038 0.00013
O16 0.00131 -0.00327 -0.00013
O17 -0.00133 -0.00136 0.00072
O18 -0.00082 -0.00058 -0.00009
O19 -0.00043 -0.00133 -0.00227
O20 -0.00001 -0.00016 -0.00173
O21 -0.00018 0.00346 0.00242
O22 -0.00147 0.00059 -0.00016
O23 0.00096 0.00045 0.00192
O24 0.00091 0.00068 -0.00095
K1 0.00014 0.00054 0.00102
K2 0.00003 -0.00035 0.00076
K3 0.00023 -0.00096 0.00081
K4 -0.00012 -0.00066 0.00094
K5 -0.00062 0.00124 -0.00335
K6 0.00054 0.00216 -0.00430
K7 -0.00008 0.00071 0.00055
K8 -0.00012 0.00003 0.00051
Ag1 0.00011 -0.00004 0.00028
Ag2 0.00005 -0.00014 0.00023
Ag3 0.07221 -0.10038 -0.11083
Ag4 -0.00086 0.00075 0.00151
Au1 -0.00110 0.00081 0.00044
Au2 -0.00043 0.00150 0.00030
Au3 -0.00092 -0.00060 -0.00122
Au4 -0.00080 -0.00124 -0.00063
Pb1 0.00007 0.00133 -0.00084
Pb2 0.00081 -0.00003 0.00198
Pb3 0.00032 0.00061 0.00165
Pb4 -0.00082 0.00019 0.00084
Pb5 -0.00093 -0.00056 0.00262
Pb6 -0.00057 0.00898 0.01512
Pb7 -0.00281 -0.00285 0.00226
Pb8 -0.00009 -0.00092 0.00193
Pb9 -0.00039 0.00897 0.01175
Pb10 -0.00255 0.00056 0.00095
Pb11 0.00038 0.00111 0.00082
Pb12 0.00060 0.00048 0.00048

Ag3 moved by -0.00166 -0.00110 -0.01487
O1 -0.00064 -0.00168 0.00034
O2 -0.00101 0.00113 0.00226
O3 0.00161 -0.00073 0.00199
O4 -0.00068 0.00037 0.00058
O5 0.00037 -0.00005 0.00226
O6 0.00046 0.00131 0.00070
O7 0.00012 -0.00045 0.00031
O8 0.00030 0.00226 0.00153
O9 0.00065 -0.00032 0.00245
O10 -0.00097 -0.00193 -0.00194
O11 0.00053 -0.00012 0.00223
O12 -0.00149 -0.00039 -0.00231
O13 0.03091 -0.04168 -0.04214
O14 0.03326 -0.04232 -0.04128
O15 0.00126 0.00087 -0.00111
O16 0.00081 -0.00200 -0.00151
O17 -0.00022 0.00013 -0.00106
O18 0.00036 0.00107 -0.00181
O19 -0.00081 -0.00080 0.00038
O20 -0.00037 0.00021 0.00104
O21 -0.00067 0.00123 0.00031
O22 -0.00179 0.00077 0.00190
O23 0.00026 -0.00058 0.00114
O24 0.00102 0.00142 0.00162
K1 0.00007 0.00080 -0.00089
K2 0.00010 -0.00013 -0.00114
K3 -0.00001 -0.00074 -0.00112
K4 0.00008 -0.00053 -0.00111
K5 0.00094 -0.00191 0.00429
K6 -0.00097 -0.00232 0.00557
K7 -0.00035 0.00100 -0.00154
K8 0.00011 0.00020 -0.00171
Ag1 -0.00005 0.00013 -0.00014
Ag2 -0.00009 0.00007 -0.00031
Ag3 -0.07143 0.09947 0.10917
Ag4 0.00014 -0.00031 0.00039
Au1 0.00058 -0.00069 -0.00011
Au2 0.00106 -0.00017 0.00003
Au3 0.00065 0.00326 -0.00006
Au4 0.00081 0.00270 0.00064
Pb1 0.00046 0.00054 -0.00328
Pb2 0.00122 -0.00084 -0.00049
Pb3 -0.00049 -0.00055 -0.00270
Pb4 -0.00130 -0.00006 -0.00071
Pb5 -0.00054 -0.00133 0.00025
Pb6 0.00006 -0.00962 -0.00981
Pb7 0.00261 0.00042 -0.00195
Pb8 0.00517 0.00244 -0.00215
Pb9 0.00021 -0.00961 -0.01300
Pb10 -0.00201 -0.00019 -0.00141
Pb11 -0.00004 0.00084 -0.00074
Pb12 -0.00026 -0.00059 -0.00383

Ag4 moved by 0.01500 0.00000 0.00002
O1 -0.00083 -0.00210 -0.00071
O2 -0.00090 0.00099 0.00188
O3 0.00216 -0.00216 0.00230
O4 -0.00063 0.00033 0.00032
O5 -0.00111 0.00013 0.00294
O6 0.00042 0.00119 0.00040
O7 0.00021 -0.00054 -0.00002
O8 0.00040 0.00208 0.00125
O9 0.00069 -0.00035 0.00215
O10 -0.00081 -0.00076 -0.00028
O11 0.00050 -0.00023 0.00188
O12 -0.00108 0.00044 -0.00097
O13 -0.00086 -0.00038 0.00040
O14 -0.00067 0.00048 0.00093
O15 0.00143 0.00030 0.00013
O16 0.00171 -0.00339 0.00054
O17 -0.00076 -0.00037 0.00075
O18 -0.00172 0.00071 0.00105
O19 0.05985 -0.05070 -0.03437
O20 0.06484 -0.05473 -0.03807
O21 -0.00024 0.00567 0.00184
O22 -0.00165 0.00477 0.00134
O23 0.00214 0.00118 0.00083
O24 0.00256 0.00234 -0.00042
K1 0.00010 0.00075 -0.00071
K2 0.00006 -0.00014 -0.00093
K3 0.00008 -0.00075 -0.00083
K4 0.00001 -0.00052 -0.00076
K5 0.00013 -0.00023 -0.00036
K6 -0.00021 0.00003 -0.00019
K7 0.00115 -0.00142 0.00220
K8 -0.00210 -0.00096 0.00237
Ag1 0.00009 0.00046 0.00018
Ag2 -0.00007 0.00004 -0.00024
Ag3 0.00068 -0.00075 -0.00134
Ag4 -0.13356 0.10483 0.08208
Au1 0.00025 -0.00042 -0.00002
Au2 0.00090 0.00016 -0.00006
Au3 -0.00021 0.00135 -0.00057
Au4 -0.00001 0.00092 -0.00001
Pb1 0.00040 0.00066 -0.00294
Pb2 0.00175 -0.00084 0.00027
Pb3 -0.00037 -0.00037 -0.00209
Pb4 -0.00095 -0.00019 -0.00082
Pb5 -0.00060 -0.00125 0.00055
Pb6 -0.00051 -0.00074 0.00109
Pb7 0.00076 -0.00158 -0.00033
Pb8 0.00260 0.00046 -0.00096
Pb9 -0.00575 -0.00347 -0.00944
Pb10 0.00586 0.00077 -0.00056
Pb11 0.00918 0.00185 -0.00081
Pb12 -0.00535 -0.00354 -0.01083

Ag4 moved by -0.01500 0.00000 -0.00002
O1 0.00015 -0.00200 -0.00122
O2 -0.00053 0.00052 0.00001
O3 0.00139 0.00049 -0.00023
O4 -0.00040 0.00015 -0.00117
O5 0.00165 -0.00106 -0.00096
O6 0.00031 0.00064 -0.00143
O7 0.00060 -0.00106 -0.00188
O8 0.00082 0.00162 -0.00060
O9 0.00096 -0.00048 0.00073
O10 -0.00067 -0.00096 -0.00141
O11 0.00036 -0.00080 0.00013
O12 -0.00124 -0.00017 -0.00275
O13 -0.00074 -0.00051 -0.00152
O14 0.00034 0.00061 0.00023
O15 0.00152 0.00014 -0.00113
O16 0.00043 -0.00186 -0.00218
O17 -0.00080 -0.00089 -0.00113
O18 0.00126 -0.00016 -0.00285
O19 -0.06269 0.05156 0.03471
O20 -0.06352 0.05169 0.03502
O21 -0.00060 -0.00096 0.00100
O22 -0.00162 -0.00344 0.00040
O23 -0.00095 -0.00135 0.00220
O24 -0.00061 -0.00024 0.00113
K1 0.00012 0.00059 0.00084
K2 0.00007 -0.00034 0.00056
K3 0.00013 -0.00094 0.00052
K4 -0.00004 -0.00067 0.00059
K5 0.00019 -0.00044 0.00129
K6 -0.00023 -0.00020 0.00145
K7 -0.00157 0.00313 -0.00319
K8 0.00208 0.00120 -0.00356
Ag1 -0.00002 -0.00038 -0.00005
Ag2 0.00003 -0.00010 0.00016
Ag3 0.00009 -0.00015 -0.00031
Ag4 0.13276 -0.10428 -0.08007
Au1 -0.00077 0.00054 0.00036
Au2 -0.00026 0.00117 0.00039
Au3 -0.00001 0.00143 -0.00082
Au4 -0.00004 0.00042 0.00014
Pb1 0.00013 0.00121 -0.00117
Pb2 0.00027 -0.00003 0.00122
Pb3 0.00020 0.00043 0.00104
Pb4 -0.00117 0.00033 0.00097
Pb5 -0.00087 -0.00064 0.00232
Pb6 0.00006 -0.00011 0.00411
Pb7 -0.00081 -0.00076 0.00064
Pb8 0.00233 0.00096 0.00075
Pb9 0.00546 0.00305 0.00832
Pb10 -0.01048 -0.00044 -0.00006
Pb11 -0.00880 0.00013 0.00103
Pb12 0.00573 0.00342 0.00746

Ag4 moved by 0.00120 0.01495 0.00000
O1 0.00005 -0.00237 -0.00143
O2 -0.00056 0.00059 0.00016
O3 0.00207 0.00005 -0.00057
O4 -0.00042 0.00016 -0.00107
O5 0.00122 -0.00031 -0.00087
O6 0.00032 0.00071 -0.00130
O7 0.00056 -0.00101 -0.00172
O8 0.00079 0.00166 -0.00044
O9 0.00095 -0.00045 0.00087
O10 -0.00068 -0.00094 -0.00130
O11 0.00037 -0.00074 0.00029
O12 -0.00123 -0.00011 -0.00259
O13 -0.00078 -0.00044 -0.00133
O14 0.00027 0.00030 0.00008
O15 0.00151 0.00016 -0.00104
O16 0.00119 -0.00191 -0.00261
O17 -0.00079 -0.00082 -0.00100
O18 0.00072 0.00028 -0.00308
O19 -0.04469 0.06405 0.03632
O20 -0.04453 0.06549 0.03765
O21 0.00020 0.00153 0.00171
O22 -0.00124 -0.00051 0.00119
O23 0.00008 -0.00098 0.00147
O24 0.00035 0.00026 0.00045
K1 0.00012 0.00058 0.00076
K2 0.00007 -0.00040 0.00043
K3 0.00012 -0.00092 0.00040
K4 -0.00004 -0.00066 0.00047
K5 0.00018 -0.00044 0.00122
K6 -0.00022 -0.00026 0.00128
K7 -0.00155 0.00325 -0.00330
K8 0.00205 0.01504 -0.00327
Ag1 -0.00037 -0.00041 0.00175
Ag2 0.00002 -0.00008 0.00012
Ag3 0.00009 -0.00027 -0.00031
Ag4 0.09335 -0.15136 -0.09592
Au1 -0.00075 0.00038 0.00046
Au2 -0.00016 0.00108 0.00035
Au3 -0.00003 0.00143 -0.00079
Au4 -0.00054 0.00003 0.00221
Pb1 0.00014 0.00113 -0.00134
Pb2 0.00095 0.00063 0.00158
Pb3 0.00014 0.00033 0.00077
Pb4 -0.00115 0.00028 0.00082
Pb5 -0.00084 -0.00070 0.00217
Pb6 -0.00001 -0.00020 0.00383
Pb7 -0.00030 0.00001 0.00109
Pb8 0.00236 0.00090 0.00059
Pb9 0.00256 0.00625 0.01192
Pb10 -0.00832 -0.00366 0.00110
Pb11 -0.00616 -0.00335 0.00152
Pb12 0.00255 0.00673 0.01025

Ag4 moved by -0.00120 -0.01495 0.00000
O1 -0.00073 -0.00172 -0.00050
O2 -0.00087 0.00092 0.00173
O3 0.00150 -0.00170 0.00261
O4 -0.00060 0.00032 0.00021
O5 -0.00067 -0.00060 0.00287
O6 0.00041 0.00112 0.00026
O7 0.00024 -0.00059 -0.00018
O8 0.00044 0.00204 0.00109
O9 0.00071 -0.00038 0.00201
O10 -0.00080 -0.00078 -0.00039
O11 0.00049 -0.00029 0.00171
O12 -0.00109 0.00037 -0.00113
O13 -0.00082 -0.00045 0.00021
O14 -0.00061 0.00079 0.00108
O15 0.00144 0.00029 0.00004
O16 0.00095 -0.00335 0.00099
O17 -0.00077 -0.00044 0.00062
O18 -0.00119 0.00024 0.00125
O19 0.04051 -0.06423 -0.03583
O20 0.04718 -0.06734 -0.04082
O21 -0.00103 0.00320 0.00114
O22 -0.00203 0.00181 0.00055
O23 0.00111 0.00086 0.00162
O24 0.00159 0.00180 0.00021
K1 0.00010 0.00076 -0.00063
K2 0.00006 -0.00009 -0.00081
K3 0.00009 -0.00077 -0.00071
K4 0.00000 -0.00054 -0.00064
K5 0.00014 -0.00023 -0.00029
K6 -0.00021 0.00010 -0.00002
K7 0.00112 -0.00154 0.00230
K8 -0.00206 -0.01479 0.00208
Ag1 0.00043 0.00050 -0.00163
Ag2 -0.00006 0.00002 -0.00021
Ag3 0.00068 -0.00063 -0.00134
Ag4 -0.09418 0.15173 0.09791
Au1 0.00023 -0.00026 -0.00013
Au2 0.00080 0.00025 -0.00002
Au3 -0.00019 0.00135 -0.00060
Au4 0.00049 0.00130 -0.00208
Pb1 0.00039 0.00074 -0.00278
Pb2 0.00107 -0.00150 -0.00007
Pb3 -0.00031 -0.00027 -0.00182
Pb4 -0.00097 -0.00015 -0.00067
Pb5 -0.00062 -0.00119 0.00070
Pb6 -0.00044 -0.00065 0.00137
Pb7 0.00025 -0.00236 -0.00079
Pb8 0.00258 0.00052 -0.00080
Pb9 -0.00284 -0.00666 -0.01297
Pb10 0.00374 0.00397 -0.00156
Pb11 0.00653 0.00534 -0.00147
Pb12 -0.00217 -0.00686 -0.01370

Ag4 moved by 0.00166 0.00110 0.01487
O1 -0.00003 -0.00243 -0.00208
O2 -0.00042 0.00042 -0.00028
O3 0.00154 0.00021 0.00163
O4 -0.00034 0.00013 -0.00139
O5 0.00049 0.00008 0.00149
O6 0.00027 0.00055 -0.00168
O7 0.00066 -0.00114 -0.00217
O8 0.00089 0.00155 -0.00089
O9 0.00098 -0.00052 0.00050
O10 -0.00066 -0.00101 -0.00159
O11 0.00035 -0.00088 -0.00014
O12 -0.00126 -0.00026 -0.00303
O13 -0.00065 -0.00056 -0.00182
O14 0.00001 0.00029 -0.00069
O15 0.00156 0.00012 -0.00130
O16 0.00136 -0.00150 0.00023
O17 -0.00083 -0.00098 -0.00139
O18 0.00004 0.00077 -0.00043
O19 -0.03449 0.04322 0.04281
O20 -0.03307 0.04313 0.04338
O21 -0.00018 0.00173 0.00206
O22 -0.00170 -0.00054 0.00135
O23 0.00003 -0.00087 0.00229
O24 0.00038 0.00018 0.00109
K1 0.00022 0.00056 0.00099
K2 -0.00003 -0.00031 0.00077
K3 0.00014 -0.00097 0.00073
K4 -0.00005 -0.00069 0.00081
K5 0.00029 -0.00046 0.00144
K6 -0.00033 -0.00015 0.00168
K7 -0.00103 0.00255 -0.00415
K8 0.00077 0.00267 -0.00526
Ag1 -0.00027 -0.00169 -0.00035
Ag2 0.00004 -0.00013 0.00022
Ag3 -0.00007 0.00001 -0.00026
Ag4 0.07311 -0.10277 -0.11281
Au1 -0.00097 0.00085 0.00032
Au2 -0.00044 0.00133 0.00046
Au3 0.00002 0.00143 -0.00088
Au4 -0.00082 -0.00121 -0.00060
Pb1 0.00007 0.00129 -0.00094
Pb2 0.00126 -0.00020 0.00136
Pb3 0.00030 0.00057 0.00152
Pb4 -0.00121 0.00041 0.00123
Pb5 -0.00091 -0.00056 0.00258
Pb6 0.00016 0.00001 0.00457
Pb7 0.00021 -0.00104 0.00089
Pb8 0.00228 0.00103 0.00098
Pb9 -0.00048 0.00902 0.01182
Pb10 -0.00443 -0.00173 0.00207
Pb11 -0.00274 -0.00075 0.00215
Pb12 -0.00003 0.00922 0.01067

Ag4 moved by -0.00166 -0.00110 -0.01487
O1 -0.00064 -0.00167 0.00014
O2 -0.00101 0.00109 0.00217
O3 0.00203 -0.00191 0.00031
O4 -0.00068 0.00034 0.00054
O5 0.00005 -0.00096 0.00052
O6 0.00046 0.00129 0.00065
O7 0.00015 -0.00046 0.00027
O8 0.00034 0.00215 0.00154
O9 0.00068 -0.00031 0.00238
O10 -0.00082 -0.00071 -0.00010
O11 0.00051 -0.00015 0.00214
O12 -0.00106 0.00052 -0.00069
O13 -0.00094 -0.00033 0.00070
O14 -0.00036 0.00080 0.00184
O15 0.00139 0.00032 0.00030
O16 0.00078 -0.00373 -0.00174
O17 -0.00073 -0.00028 0.00101
O18 -0.00050 -0.00027 -0.00141
O19 0.03123 -0.04343 -0.04411
O20 0.03475 -0.04501 -0.04470
O21 -0.00064 0.00300 0.00080
O22 -0.00157 0.00186 0.00036
O23 0.00118 0.00075 0.00082
O24 0.00155 0.00187 -0.00045
K1 -0.00001 0.00077 -0.00086
K2 0.00016 -0.00017 -0.00115
K3 0.00007 -0.00073 -0.00104
K4 0.00002 -0.00050 -0.00098
K5 0.00003 -0.00020 -0.00051
K6 -0.00011 -0.00002 -0.00041
K7 0.00060 -0.00084 0.00316
K8 -0.00079 -0.00245 0.00407
Ag1 0.00037 0.00187 0.00039
Ag2 -0.00008 0.00007 -0.00030
Ag3 0.00083 -0.00091 -0.00139
Ag4 -0.07387 0.10325 0.11472
Au1 0.00045 -0.00073 0.00002
Au2 0.00108 0.00000 -0.00012
Au3 -0.00024 0.00135 -0.00051
Au4 0.00073 0.00244 0.00083
Pb1 0.00045 0.00059 -0.00318
Pb2 0.00077 -0.00067 0.00016
Pb3 -0.00047 -0.00051 -0.00257
Pb4 -0.00092 -0.00027 -0.00108
Pb5 -0.00056 -0.00133 0.00029
Pb6 -0.00061 -0.00086 0.00062
Pb7 -0.00026 -0.00131 -0.00061
Pb8 0.00266 0.00039 -0.00120
Pb9 0.00019 -0.00925 -0.01284
Pb10 -0.00029 0.00201 -0.00254
Pb11 0.00322 0.00279 -0.00211
Pb12 0.00043 -0.00954 -0.01414

Au1 moved by 0.01500 0.00000 0.00002
O1 0.08958 -0.06542 -0.04127
O2 0.09207 -0.06703 -0.04281
O3 0.00210 0.00567 0.00134
O4 -0.00021 0.00673 0.00002
O5 0.00263 0.00225 0.00107
O6 0.00271 0.00361 -0.00044
O7 -0.00019 -0.00072 -0.00028
O8 0.00032 0.00217 0.00185
O9 0.00077 -0.00176 0.00358
O10 -0.00083 -0.00067 0.00014
O11 -0.00051 0.00155 0.00452
O12 -0.00105 0.00063 -0.00030
O13 -0.00098 -0.00026 0.00112
O14 -0.00035 0.00073 0.00225
O15 0.00136 0.00035 0.00050
O16 0.00097 -0.00247 0.00016
O17 -0.00071 -0.00016 0.00132
O18 -0.00014 0.00075 0.00061
O19 -0.00077 -0.00091 0.00069
O20 -0.00077 -0.00005 0.00045
O21 -0.00050 0.00251 0.00245
O22 -0.00159 -0.00079 0.00304
O23 0.00067 0.00038 0.00314
O24 -0.00005 0.00314 0.00399
K1 0.00147 -0.00280 0.00443
K2 -0.00212 -0.00391 0.00481
K3 0.00011 -0.00070 -0.00145
K4 -0.00004 -0.00041 -0.00132
K5 0.00010 -0.00015 -0.00074
K6 -0.00016 0.00004 -0.00060
K7 -0.00022 0.00104 -0.00187
K8 -0.00002 0.00033 -0.00193
Ag1 0.00002 0.00070 0.00043
Ag2 0.00001 0.00057 0.00026
Ag3 0.00096 -0.00094 -0.00170
Ag4 0.00015 -0.00031 0.00022
Au1 -0.18602 0.13111 0.09243
Au2 0.00120 -0.00007 -0.00013
Au3 -0.00027 0.00133 -0.00048
Au4 -0.00020 0.00057 0.00032
Pb1 0.00710 0.00009 -0.00247
Pb2 0.00805 -0.00124 0.00040
Pb3 -0.00745 -0.00488 -0.01391
Pb4 -0.00089 -0.00036 -0.00142
Pb5 0.00010 -0.00204 0.00067
Pb6 -0.00071 -0.00097 0.00006
Pb7 0.00023 -0.00161 -0.00130
Pb8 0.00271 0.00027 -0.00154
Pb9 -0.00062 -0.00071 -0.00307
Pb10 -0.00126 -0.00089 -0.00097
Pb11 0.00042 0.00056 -0.00142
Pb12 -0.00721 -0.00483 -0.01483

Au1 moved by -0.01500 0.00000 -0.00002
O1 -0.09243 0.06538 0.04225
O2 -0.09129 0.06445 0.04174
O3 0.00148 -0.00738 0.00067
O4 -0.00084 -0.00625 -0.00085
O5 -0.00212 -0.00314 0.00094
O6 -0.00195 -0.00181 -0.00058
O7 0.00099 -0.00088 -0.00162
O8 0.00090 0.00153 -0.00120
O9 0.00088 0.00097 -0.00066
O10 -0.00065 -0.00105 -0.00184
O11 0.00135 -0.00264 -0.00261
O12 -0.00126 -0.00036 -0.00342
O13 -0.00062 -0.00063 -0.00223
O14 0.00001 0.00036 -0.00110
O15 0.00159 0.00010 -0.00150
O16 0.00117 -0.00276 -0.00178
O17 -0.00085 -0.00110 -0.00171
O18 -0.00032 -0.00021 -0.00247
O19 -0.00048 -0.00122 -0.00259
O20 0.00040 0.00010 -0.00113
O21 -0.00034 0.00218 0.00040
O22 -0.00166 0.00211 -0.00134
O23 0.00054 -0.00054 -0.00006
O24 0.00200 -0.00098 -0.00323
K1 -0.00125 0.00414 -0.00430
K2 0.00225 0.00343 -0.00518
K3 0.00010 -0.00100 0.00114
K4 0.00000 -0.00079 0.00115
K5 0.00022 -0.00052 0.00167
K6 -0.00027 -0.00021 0.00186
K7 -0.00021 0.00067 0.00088
K8 0.00001 -0.00010 0.00074
Ag1 0.00003 -0.00060 -0.00028
Ag2 -0.00005 -0.00064 -0.00035
Ag3 -0.00019 0.00004 0.00005
Ag4 -0.00088 0.00076 0.00168
Au1 0.18546 -0.13096 -0.09206
Au2 -0.00057 0.00140 0.00047
Au3 0.00005 0.00145 -0.00091
Au4 0.00016 0.00077 -0.00019
Pb1 -0.00663 0.00180 -0.00184
Pb2 -0.00597 0.00036 0.00129
Pb3 0.00731 0.00492 0.01277
Pb4 -0.00124 0.00049 0.00157
Pb5 -0.00157 0.00016 0.00219
Pb6 0.00026 0.00011 0.00514
Pb7 -0.00028 -0.00073 0.00160
Pb8 0.00222 0.00115 0.00133
Pb9 0.00039 0.00028 0.00193
Pb10 -0.00329 0.00124 0.00052
Pb11 -0.00008 0.00139 0.00148
Pb12 0.00752 0.00474 0.01157

Au1 moved by 0.00120 0.01495 0.00000
O1 -0.05703 0.09297 0.04842
O2 -0.05400 0.09292 0.04740
O3 0.00263 -0.00059 0.00118
O4 0.00022 0.00039 -0.00029
O5 0.00044 -0.00068 0.00278
O6 0.00052 0.00069 0.00125
O7 0.00081 -0.00121 -0.00171
O8 0.00090 0.00163 -0.00093
O9 0.00048 -0.00080 -0.00071
O10 -0.00066 -0.00100 -0.00167
O11 0.00204 0.00025 -0.00145
O12 -0.00124 -0.00023 -0.00313
O13 -0.00066 -0.00059 -0.00191
O14 -0.00002 0.00040 -0.00077
O15 0.00155 0.00011 -0.00130
O16 0.00113 -0.00273 -0.00159
O17 -0.00082 -0.00097 -0.00139
O18 -0.00029 -0.00009 -0.00215
O19 -0.00045 -0.00113 -0.00229
O20 0.00015 -0.00025 -0.00118
O21 -0.00035 0.00222 0.00058
O22 -0.00199 0.00031 -0.00134
O23 0.00055 -0.00042 0.00023
O24 0.00256 0.00176 -0.00213
K1 -0.00218 0.00345 -0.00437
K2 0.00296 0.01536 -0.00431
K3 0.00015 -0.00096 0.00088
K4 -0.00005 -0.00073 0.00095
K5 0.00021 -0.00048 0.00143
K6 -0.00026 -0.00018 0.00162
K7 -0.00016 0.00072 0.00060
K8 -0.00005 -0.00002 0.00051
Ag1 -0.00020 -0.00063 0.00191
Ag2 -0.00028 -0.00076 0.00198
Ag3 -0.00008 -0.00006 -0.00012
Ag4 -0.00080 0.00054 0.00171
Au1 0.11576 -0.21373 -0.12045
Au2 -0.00036 0.00123 0.00064
Au3 0.00002 0.00144 -0.00086
Au4 0.00013 0.00075 -0.00014
Pb1 -0.00930 -0.00419 -0.00168
Pb2 -0.00878 -0.00554 0.00121
Pb3 0.00473 0.00885 0.01487
Pb4 -0.00123 0.00036 0.00123
Pb5 -0.00126 0.00006 0.00241
Pb6 0.00016 -0.00002 0.00463
Pb7 -0.00023 -0.00082 0.00132
Pb8 0.00227 0.00106 0.00105
Pb9 0.00028 0.00016 0.00144
Pb10 -0.00288 0.00115 0.00071
Pb11 -0.00004 0.00126 0.00116
Pb12 0.00498 0.00876 0.01373

Au1 moved by -0.00120 -0.01495 0.00000
O1 0.05226 -0.09414 -0.04694
O2 0.05667 -0.09429 -0.04892
O3 0.00094 -0.00105 0.00087
O4 -0.00125 0.00002 -0.00057
O5 0.00009 -0.00018 -0.00071
O6 0.00021 0.00108 -0.00233
O7 0.00000 -0.00038 -0.00020
O8 0.00033 0.00208 0.00157
O9 0.00115 0.00003 0.00362
O10 -0.00082 -0.00072 -0.00003
O11 -0.00114 -0.00123 0.00345
O12 -0.00108 0.00049 -0.00059
O13 -0.00094 -0.00030 0.00079
O14 -0.00032 0.00069 0.00193
O15 0.00140 0.00033 0.00030
O16 0.00100 -0.00249 -0.00003
O17 -0.00074 -0.00029 0.00101
O18 -0.00017 0.00063 0.00030
O19 -0.00080 -0.00100 0.00039
O20 -0.00053 0.00029 0.00049
O21 -0.00049 0.00246 0.00226
O22 -0.00125 0.00099 0.00305
O23 0.00066 0.00026 0.00285
O24 -0.00067 0.00029 0.00281
K1 0.00239 -0.00211 0.00450
K2 -0.00282 -0.01580 0.00394
K3 0.00006 -0.00073 -0.00119
K4 0.00001 -0.00046 -0.00112
K5 0.00011 -0.00019 -0.00050
K6 -0.00017 0.00001 -0.00036
K7 -0.00027 0.00099 -0.00159
K8 0.00003 0.00025 -0.00170
Ag1 0.00024 0.00069 -0.00173
Ag2 0.00026 0.00071 -0.00210
Ag3 0.00085 -0.00084 -0.00153
Ag4 0.00007 -0.00010 0.00018
Au1 -0.11629 0.21377 0.12077
Au2 0.00099 0.00010 -0.00031
Au3 -0.00025 0.00134 -0.00053
Au4 -0.00017 0.00059 0.00026
Pb1 0.00984 0.00599 -0.00247
Pb2 0.01080 0.00473 0.00031
Pb3 -0.00488 -0.00888 -0.01609
Pb4 -0.00090 -0.00022 -0.00108
Pb5 -0.00021 -0.00196 0.00047
Pb6 -0.00061 -0.00083 0.00056
Pb7 0.00017 -0.00152 -0.00102
Pb8 0.00266 0.00036 -0.00127
Pb9 -0.00051 -0.00059 -0.00257
Pb10 -0.00168 -0.00079 -0.00118
Pb11 0.00038 0.00069 -0.00110
Pb12 -0.00467 -0.00877 -0.01691

Au1 moved by 0.00166 0.00110 0.01487
O1 -0.03654 0.05390 0.06225
O2 -0.03491 0.05423 0.06349
O3 0.00113 -0.00293 0.00070
O4 -0.00124 -0.00185 -0.00081
O5 -0.00008 -0.00018 0.00134
O6 0.00002 0.00125 -0.00016
O7 0.00075 -0.00090 -0.00150
O8 0.00072 0.00173 -0.00010
O9 0.00112 0.00233 0.00424
O10 -0.00070 -0.00091 -0.00111
O11 0.00051 0.00113 0.00299
O12 -0.00120 -0.00002 -0.00228
O13 -0.00075 -0.00049 -0.00103
O14 -0.00012 0.00049 0.00010
O15 0.00150 0.00018 -0.00078
O16 0.00110 -0.00266 -0.00109
O17 -0.00080 -0.00076 -0.00062
O18 -0.00026 0.00013 -0.00137
O19 -0.00059 -0.00111 -0.00137
O20 0.00017 -0.00005 -0.00100
O21 -0.00039 0.00231 0.00115
O22 -0.00127 0.00351 0.00398
O23 0.00057 -0.00022 0.00110
O24 0.00104 0.00262 0.00229
K1 -0.00150 0.00337 -0.00249
K2 0.00184 0.00410 -0.00326
K3 0.00018 -0.00088 0.00017
K4 -0.00007 -0.00065 0.00025
K5 0.00018 -0.00039 0.00081
K6 -0.00023 -0.00012 0.00098
K7 -0.00013 0.00081 -0.00013
K8 -0.00007 0.00005 -0.00022
Ag1 -0.00021 -0.00179 -0.00044
Ag2 -0.00012 -0.00148 -0.00093
Ag3 0.00022 -0.00031 -0.00058
Ag4 -0.00053 0.00050 0.00107
Au1 0.08051 -0.12919 -0.17001
Au2 0.00011 0.00108 0.00013
Au3 -0.00006 0.00141 -0.00078
Au4 0.00003 0.00070 -0.00003
Pb1 -0.00519 -0.00416 0.00104
Pb2 -0.00458 -0.00544 0.00399
Pb3 0.00036 0.01013 0.01668
Pb4 -0.00113 0.00018 0.00049
Pb5 -0.00037 -0.00082 0.00205
Pb6 -0.00008 -0.00026 0.00332
Pb7 -0.00010 -0.00105 0.00055
Pb8 0.00240 0.00083 0.00029
Pb9 0.00002 -0.00007 0.00013
Pb10 -0.00193 0.00033 0.00043
Pb11 0.00010 0.00110 0.00044
Pb12 0.00057 0.01032 0.01566

Au1 moved by -0.00166 -0.00110 -0.01487
O1 0.03322 -0.05533 -0.06325
O2 0.03615 -0.05539 -0.06253
O3 0.00245 0.00123 0.00135
O4 0.00021 0.00232 -0.00006
O5 0.00060 -0.00068 0.00073
O6 0.00072 0.00052 -0.00091
O7 0.00006 -0.00070 -0.00041
O8 0.00051 0.00198 0.00075
O9 0.00055 -0.00322 -0.00154
O10 -0.00078 -0.00081 -0.00058
O11 0.00034 -0.00214 -0.00102
O12 -0.00112 0.00028 -0.00144
O13 -0.00085 -0.00040 -0.00008
O14 -0.00022 0.00060 0.00105
O15 0.00145 0.00026 -0.00022
O16 0.00104 -0.00256 -0.00053
O17 -0.00076 -0.00050 0.00024
O18 -0.00020 0.00041 -0.00049
O19 -0.00067 -0.00102 -0.00052
O20 -0.00054 0.00010 0.00032
O21 -0.00045 0.00238 0.00170
O22 -0.00200 -0.00208 -0.00206
O23 0.00063 0.00006 0.00198
O24 0.00091 -0.00054 -0.00160
K1 0.00172 -0.00203 0.00262
K2 -0.00171 -0.00458 0.00289
K3 0.00003 -0.00081 -0.00048
K4 0.00004 -0.00055 -0.00042
K5 0.00014 -0.00028 0.00012
K6 -0.00020 -0.00005 0.00028
K7 -0.00030 0.00091 -0.00086
K8 0.00006 0.00018 -0.00097
Ag1 0.00023 0.00177 0.00071
Ag2 0.00012 0.00151 0.00075
Ag3 0.00055 -0.00059 -0.00107
Ag4 -0.00020 -0.00006 0.00082
Au1 -0.08105 0.12933 0.17031
Au2 0.00052 0.00025 0.00021
Au3 -0.00016 0.00137 -0.00061
Au4 -0.00007 0.00064 0.00015
Pb1 0.00560 0.00601 -0.00518
Pb2 0.00673 0.00459 -0.00247
Pb3 -0.00051 -0.01033 -0.01797
Pb4 -0.00100 -0.00005 -0.00034
Pb5 -0.00110 -0.00107 0.00084
Pb6 -0.00037 -0.00059 0.00188
Pb7 0.00004 -0.00129 -0.00025
Pb8 0.00254 0.00059 -0.00050
Pb9 -0.00026 -0.00036 -0.00127
Pb10 -0.00262 0.00004 -0.00090
Pb11 0.00024 0.00085 -0.00038
Pb12 -0.00025 -0.01017 -0.01877

Au2 moved by 0.01500 0.00000 0.00002
O1 -0.00063 -0.00169 0.00053
O2 -0.00132 0.00085 0.00158
O3 0.00160 -0.00071 0.00218
O4 -0.00070 -0.00121 0.00167
O5 0.00037 0.00001 0.00252
O6 -0.00042 0.00329 0.00318
O7 0.09235 -0.06604 -0.04188
O8 0.09076 -0.06289 -0.04226
O9 0.00123 0.00612 0.00177
O10 -0.00018 0.00418 -0.00023
O11 0.00270 0.00217 0.00102
O12 0.00117 0.00269 -0.00150
O13 -0.00145 -0.00042 0.00024
O14 -0.00024 0.00066 0.00211
O15 0.00193 -0.00050 0.00177
O16 0.00100 -0.00246 0.00018
O17 -0.00201 0.00100 0.00333
O18 -0.00017 0.00070 0.00062
O19 -0.00082 -0.00087 0.00067
O20 -0.00038 0.00027 0.00131
O21 -0.00052 0.00249 0.00236
O22 -0.00183 0.00077 0.00203
O23 0.00070 0.00039 0.00302
O24 0.00104 0.00149 0.00180
K1 0.00012 0.00082 -0.00122
K2 0.00003 -0.00003 -0.00138
K3 0.00148 -0.00431 0.00414
K4 -0.00219 -0.00409 0.00483
K5 0.00014 -0.00014 -0.00088
K6 -0.00023 0.00015 -0.00067
K7 -0.00027 0.00104 -0.00167
K8 0.00004 0.00025 -0.00178
Ag1 -0.00006 0.00013 -0.00017
Ag2 0.00004 0.00064 0.00028
Ag3 0.00088 -0.00094 -0.00159
Ag4 0.00022 -0.00030 0.00015
Au1 0.00062 -0.00069 -0.00009
Au2 -0.18621 0.13069 0.09246
Au3 -0.00027 0.00189 -0.00094
Au4 -0.00020 0.00057 0.00031
Pb1 0.00112 -0.00016 -0.00277
Pb2 0.00124 -0.00089 -0.00070
Pb3 -0.00749 -0.00497 -0.01380
Pb4 0.00690 -0.00007 -0.00087
Pb5 0.00650 -0.00201 0.00151
Pb6 -0.00788 -0.00483 -0.01074
Pb7 0.00020 -0.00159 -0.00124
Pb8 0.00353 -0.00038 -0.00104
Pb9 -0.00059 -0.00068 -0.00297
Pb10 -0.00196 -0.00028 -0.00163
Pb11 0.00042 0.00056 -0.00138
Pb12 -0.00032 -0.00065 -0.00418

Au2 moved by -0.01500 0.00000 -0.00002
O1 -0.00005 -0.00241 -0.00246
O2 -0.00010 0.00066 0.00031
O3 0.00197 -0.00100 -0.00015
O4 -0.00033 0.00164 -0.00257
O5 0.00016 -0.00093 -0.00050
O6 0.00117 -0.00139 -0.00413
O7 -0.09387 0.06867 0.04294
O8 -0.08730 0.06258 0.03998
O9 0.00045 -0.00694 0.00109
O10 -0.00132 -0.00591 -0.00145
O11 -0.00186 -0.00317 0.00097
O12 -0.00347 -0.00246 -0.00220
O13 -0.00015 -0.00048 -0.00137
O14 -0.00010 0.00043 -0.00096
O15 0.00102 0.00098 -0.00274
O16 0.00114 -0.00277 -0.00180
O17 0.00042 -0.00232 -0.00380
O18 -0.00028 -0.00017 -0.00247
O19 -0.00043 -0.00126 -0.00257
O20 0.00000 -0.00023 -0.00201
O21 -0.00032 0.00219 0.00048
O22 -0.00143 0.00059 -0.00030
O23 0.00051 -0.00055 0.00006
O24 0.00089 0.00060 -0.00113
K1 0.00009 0.00052 0.00135
K2 0.00010 -0.00045 0.00101
K3 -0.00127 0.00262 -0.00446
K4 0.00216 0.00289 -0.00500
K5 0.00018 -0.00053 0.00182
K6 -0.00020 -0.00032 0.00193
K7 -0.00016 0.00067 0.00068
K8 -0.00006 -0.00002 0.00060
Ag1 0.00012 -0.00004 0.00031
Ag2 -0.00009 -0.00070 -0.00034
Ag3 -0.00011 0.00005 -0.00006
Ag4 -0.00095 0.00075 0.00174
Au1 -0.00114 0.00081 0.00042
Au2 0.18690 -0.12958 -0.09216
Au3 0.00004 0.00089 -0.00045
Au4 0.00016 0.00077 -0.00018
Pb1 -0.00059 0.00202 -0.00134
Pb2 0.00079 0.00002 0.00220
Pb3 0.00730 0.00505 0.01284
Pb4 -0.00905 0.00023 0.00082
Pb5 -0.00789 0.00011 0.00157
Pb6 0.00746 0.00397 0.01584
Pb7 -0.00025 -0.00075 0.00155
Pb8 0.00140 0.00181 0.00082
Pb9 0.00036 0.00025 0.00183
Pb10 -0.00260 0.00065 0.00117
Pb11 -0.00008 0.00139 0.00144
Pb12 0.00065 0.00054 0.00083

Au2 moved by 0.00120 0.01495 0.00000
O1 -0.00006 -0.00231 -0.00217
O2 -0.00030 0.00037 0.00022
O3 0.00194 -0.00095 0.00008
O4 -0.00083 -0.00015 -0.00232
O5 0.00018 -0.00079 -0.00019
O6 0.00190 0.00173 -0.00283
O7 -0.05843 0.09581 0.04855
O8 -0.04943 0.09059 0.04379
O9 0.00167 -0.00013 0.00146
O10 -0.00002 -0.00062 -0.00047
O11 0.00058 -0.00043 0.00276
O12 -0.00075 -0.00003 -0.00019
O13 -0.00046 -0.00051 -0.00117
O14 0.00000 0.00049 -0.00071
O15 0.00125 -0.00005 -0.00240
O16 0.00113 -0.00272 -0.00160
O17 0.00071 -0.00007 -0.00279
O18 -0.00028 -0.00005 -0.00217
O19 -0.00047 -0.00121 -0.00222
O20 -0.00004 -0.00017 -0.00166
O21 -0.00036 0.00222 0.00068
O22 -0.00150 0.00060 -0.00005
O23 0.00055 -0.00042 0.00038
O24 0.00092 0.00073 -0.00081
K1 0.00014 0.00056 0.00105
K2 0.00005 -0.00038 0.00078
K3 -0.00214 0.00193 -0.00437
K4 0.00279 0.01491 -0.00395
K5 0.00020 -0.00045 0.00150
K6 -0.00025 -0.00020 0.00165
K7 -0.00017 0.00071 0.00043
K8 -0.00005 0.00001 0.00034
Ag1 0.00010 -0.00002 0.00028
Ag2 -0.00023 -0.00057 0.00173
Ag3 -0.00001 -0.00026 -0.00001
Ag4 -0.00082 0.00064 0.00157
Au1 -0.00092 0.00063 0.00059
Au2 0.11554 -0.21008 -0.11815
Au3 -0.00035 0.00077 0.00061
Au4 0.00012 0.00074 -0.00012
Pb1 -0.00026 0.00191 -0.00107
Pb2 0.00082 -0.00013 0.00185
Pb3 0.00453 0.00878 0.01512
Pb4 -0.01141 -0.00568 0.00069
Pb5 -0.01028 -0.00620 0.00178
Pb6 0.00473 0.00733 0.01790
Pb7 -0.00023 -0.00091 0.00121
Pb8 0.00192 0.00168 0.00076
Pb9 0.00026 0.00014 0.00133
Pb10 -0.00253 0.00054 0.00088
Pb11 -0.00002 0.00130 0.00114
Pb12 0.00055 0.00039 0.00030

Au2 moved by -0.00120 -0.01495 0.00000
O1 -0.00062 -0.00179 0.00024
O2 -0.00113 0.00113 0.00166
O3 0.00162 -0.00076 0.00195
O4 -0.00017 0.00055 0.00144
O5 0.00035 -0.00013 0.00222
O6 -0.00120 0.00006 0.00181
O7 0.05501 -0.09442 -0.04704
O8 0.05458 -0.08961 -0.04640
O9 0.00000 -0.00061 0.00144
O10 -0.00147 -0.00116 -0.00124
O11 0.00028 -0.00053 -0.00071
O12 -0.00156 0.00023 -0.00358
O13 -0.00114 -0.00037 0.00005
O14 -0.00034 0.00060 0.00186
O15 0.00167 0.00054 0.00141
O16 0.00100 -0.00250 -0.00002
O17 -0.00224 -0.00115 0.00240
O18 -0.00018 0.00059 0.00031
O19 -0.00078 -0.00092 0.00033
O20 -0.00034 0.00022 0.00096
O21 -0.00048 0.00246 0.00216
O22 -0.00176 0.00076 0.00178
O23 0.00066 0.00026 0.00269
O24 0.00101 0.00136 0.00148
K1 0.00007 0.00078 -0.00092
K2 0.00008 -0.00010 -0.00115
K3 0.00234 -0.00363 0.00406
K4 -0.00284 -0.01614 0.00377
K5 0.00012 -0.00021 -0.00057
K6 -0.00018 0.00004 -0.00039
K7 -0.00026 0.00100 -0.00142
K8 0.00004 0.00022 -0.00153
Ag1 -0.00004 0.00011 -0.00014
Ag2 0.00017 0.00048 -0.00175
Ag3 0.00077 -0.00064 -0.00163
Ag4 0.00009 -0.00019 0.00032
Au1 0.00040 -0.00050 -0.00027
Au2 -0.11457 0.21118 0.11831
Au3 0.00015 0.00202 -0.00202
Au4 -0.00016 0.00060 0.00025
Pb1 0.00079 -0.00003 -0.00306
Pb2 0.00121 -0.00075 -0.00035
Pb3 -0.00473 -0.00864 -0.01600
Pb4 0.00929 0.00575 -0.00057
Pb5 0.00880 0.00439 0.00111
Pb6 -0.00515 -0.00825 -0.01287
Pb7 0.00017 -0.00143 -0.00091
Pb8 0.00301 -0.00026 -0.00096
Pb9 -0.00049 -0.00056 -0.00246
Pb10 -0.00203 -0.00018 -0.00134
Pb11 0.00036 0.00065 -0.00108
Pb12 -0.00021 -0.00050 -0.00365

Au2 moved by 0.00166 0.00110 0.01487
O1 -0.00021 -0.00221 -0.00146
O2 -0.00037 0.00066 0.00035
O3 0.00186 -0.00090 0.00065
O4 -0.00021 0.00317 0.00302
O5 0.00022 -0.00062 0.00053
O6 0.00053 0.00256 0.00147
O7 -0.03672 0.05513 0.06132
O8 -0.03243 0.05298 0.06161
O9 0.00015 -0.00251 0.00114
O10 -0.00092 -0.00217 -0.00119
O11 0.00004 -0.00011 0.00151
O12 -0.00125 0.00053 -0.00130
O13 -0.00038 -0.00070 -0.00136
O14 -0.00017 0.00052 0.00015
O15 0.00208 0.00233 0.00238
O16 0.00110 -0.00265 -0.00113
O17 -0.00073 0.00071 0.00155
O18 -0.00025 0.00012 -0.00143
O19 -0.00056 -0.00113 -0.00148
O20 -0.00012 -0.00006 -0.00090
O21 -0.00038 0.00228 0.00111
O22 -0.00157 0.00064 0.00048
O23 0.00056 -0.00024 0.00105
O24 0.00094 0.00090 -0.00015
K1 0.00019 0.00063 0.00043
K2 0.00001 -0.00030 0.00020
K3 -0.00143 0.00170 -0.00286
K4 0.00169 0.00330 -0.00342
K5 0.00025 -0.00041 0.00090
K6 -0.00029 -0.00018 0.00108
K7 -0.00020 0.00080 -0.00011
K8 -0.00002 0.00007 -0.00020
Ag1 0.00006 0.00001 0.00014
Ag2 -0.00030 -0.00202 -0.00032
Ag3 0.00018 -0.00009 -0.00071
Ag4 -0.00056 0.00040 0.00121
Au1 -0.00051 0.00052 0.00012
Au2 0.08097 -0.12608 -0.16931
Au3 -0.00074 -0.00001 -0.00114
Au4 0.00004 0.00071 -0.00004
Pb1 0.00062 0.00105 -0.00145
Pb2 0.00093 -0.00029 0.00122
Pb3 0.00029 0.01064 0.01689
Pb4 -0.00777 -0.00484 0.00330
Pb5 -0.00562 -0.00584 0.00466
Pb6 0.00031 0.00959 0.02000
Pb7 -0.00009 -0.00102 0.00061
Pb8 0.00271 0.00087 0.00079
Pb9 0.00003 -0.00006 0.00021
Pb10 -0.00238 0.00033 0.00022
Pb11 0.00009 0.00111 0.00049
Pb12 0.00034 0.00016 -0.00085

Au2 moved by -0.00166 -0.00110 -0.01487
O1 -0.00047 -0.00189 -0.00048
O2 -0.00106 0.00086 0.00155
O3 0.00171 -0.00082 0.00138
O4 -0.00081 -0.00264 -0.00367
O5 0.00031 -0.00030 0.00149
O6 0.00022 -0.00074 -0.00248
O7 0.03490 -0.05414 -0.06244
O8 0.03633 -0.05191 -0.06192
O9 0.00153 0.00169 0.00176
O10 -0.00058 0.00043 -0.00052
O11 0.00081 -0.00085 0.00054
O12 -0.00105 -0.00034 -0.00247
O13 -0.00122 -0.00019 0.00024
O14 -0.00017 0.00057 0.00100
O15 0.00087 -0.00193 -0.00358
O16 0.00104 -0.00258 -0.00049
O17 -0.00085 -0.00196 -0.00196
O18 -0.00020 0.00041 -0.00042
O19 -0.00069 -0.00100 -0.00041
O20 -0.00025 0.00010 0.00020
O21 -0.00046 0.00240 0.00173
O22 -0.00169 0.00072 0.00126
O23 0.00064 0.00008 0.00203
O24 0.00098 0.00119 0.00082
K1 0.00003 0.00071 -0.00030
K2 0.00012 -0.00018 -0.00057
K3 0.00164 -0.00339 0.00255
K4 -0.00173 -0.00450 0.00325
K5 0.00007 -0.00026 0.00003
K6 -0.00015 0.00001 0.00018
K7 -0.00023 0.00092 -0.00089
K8 0.00001 0.00016 -0.00099
Ag1 0.00000 0.00007 0.00000
Ag2 0.00021 0.00184 0.00038
Ag3 0.00058 -0.00081 -0.00093
Ag4 -0.00017 0.00005 0.00068
Au1 0.00000 -0.00040 0.00020
Au2 -0.08040 0.12746 0.16980
Au3 0.00055 0.00289 -0.00035
Au4 -0.00008 0.00063 0.00017
Pb1 -0.00009 0.00083 -0.00268
Pb2 0.00110 -0.00058 0.00028
Pb3 -0.00048 -0.01033 -0.01771
Pb4 0.00555 0.00495 -0.00316
Pb5 0.00429 0.00399 -0.00176
Pb6 -0.00075 -0.01070 -0.01505
Pb7 0.00004 -0.00132 -0.00030
Pb8 0.00223 0.00054 -0.00099
Pb9 -0.00027 -0.00037 -0.00134
Pb10 -0.00217 0.00003 -0.00068
Pb11 0.00025 0.00084 -0.00043
Pb12 0.00000 -0.00027 -0.00250

Au3 moved by 0.01500 0.00000 0.00002
O1 -0.00028 -0.00213 -0.00121
O2 -0.00064 0.00071 0.00066
O3 0.00182 -0.00088 0.00084
O4 -0.00055 0.00025 -0.00052
O5 0.00025 -0.00055 0.00078
O6 0.00037 0.00105 -0.00063
O7 0.00104 -0.00046 -0.00157
O8 0.00052 -0.00506 -0.00002
O9 0.00090 -0.00042 0.00085
O10 0.09240 0.07080 0.03322
O11 0.00044 -0.00025 0.00035
O12 0.00033 -0.00875 -0.00164
O13 -0.00142 -0.00817 -0.00097
O14 0.00027 0.00114 -0.00001
O15 0.09125 0.06674 0.03043
O16 0.00110 -0.00262 -0.00130
O17 0.00068 -0.00990 -0.00011
O18 -0.00024 0.00050 -0.00156
O19 -0.00057 -0.00108 -0.00125
O20 -0.00016 -0.00002 -0.00061
O21 -0.00050 0.00230 0.00133
O22 -0.00160 0.00066 0.00068
O23 0.00062 -0.00001 0.00139
O24 0.00095 0.00097 0.00010
K1 0.00012 0.00065 0.00023
K2 0.00006 -0.00026 -0.00002
K3 0.00079 -0.00026 0.00116
K4 -0.00117 -0.00037 0.00131
K5 0.00079 0.00033 0.00169
K6 -0.00133 0.00021 0.00195
K7 -0.00020 0.00083 -0.00032
K8 -0.00002 0.00010 -0.00041
Ag1 0.00004 0.00003 0.00011
Ag2 0.00004 0.00005 0.00002
Ag3 0.00046 -0.00092 -0.00160
Ag4 -0.00046 0.00031 0.00108
Au1 -0.00042 0.00021 0.00022
Au2 0.00016 0.00043 -0.00045
Au3 -0.18673 -0.14957 -0.05505
Au4 0.00009 0.00079 0.00005
Pb1 0.00023 0.00099 -0.00168
Pb2 0.00098 -0.00036 0.00098
Pb3 -0.00010 -0.00022 0.00000
Pb4 0.00809 0.00544 -0.00099
Pb5 -0.00089 -0.00135 0.00138
Pb6 -0.01652 0.03275 -0.00744
Pb7 -0.00012 -0.00152 0.00008
Pb8 0.01119 0.00592 -0.00049
Pb9 -0.00014 -0.00042 -0.00012
Pb10 -0.00233 0.00026 -0.00001
Pb11 0.00015 0.00104 0.00037
Pb12 0.00025 0.00005 -0.00128

Au3 moved by -0.01500 0.00000 -0.00002
O1 -0.00040 -0.00197 -0.00072
O2 -0.00079 0.00080 0.00123
O3 0.00175 -0.00083 0.00119
O4 -0.00048 0.00022 -0.00033
O5 0.00029 -0.00038 0.00125
O6 0.00036 0.00079 -0.00040
O7 -0.00022 -0.00113 -0.00033
O8 0.00069 0.00878 0.00069
O9 0.00076 -0.00041 0.00203
O10 -0.09152 -0.06767 -0.03315
O11 0.00043 -0.00077 0.00165
O12 -0.00258 0.00888 -0.00206
O13 -0.00014 0.00724 -0.00017
O14 -0.00062 -0.00006 0.00116
O15 -0.09066 -0.07115 -0.03314
O16 0.00103 -0.00261 -0.00032
O17 -0.00231 0.00877 -0.00029
O18 -0.00021 0.00004 -0.00030
O19 -0.00068 -0.00105 -0.00065
O20 -0.00022 0.00007 -0.00008
O21 -0.00034 0.00238 0.00152
O22 -0.00166 0.00070 0.00106
O23 0.00059 -0.00015 0.00169
O24 0.00097 0.00112 0.00057
K1 0.00010 0.00069 -0.00010
K2 0.00007 -0.00022 -0.00035
K3 -0.00057 -0.00142 -0.00147
K4 0.00113 -0.00082 -0.00147
K5 -0.00048 -0.00100 -0.00075
K6 0.00090 -0.00038 -0.00070
K7 -0.00023 0.00088 -0.00067
K8 0.00000 0.00013 -0.00078
Ag1 0.00002 0.00006 0.00003
Ag2 -0.00009 -0.00012 -0.00010
Ag3 0.00031 0.00004 -0.00006
Ag4 -0.00027 0.00013 0.00081
Au1 -0.00010 -0.00009 0.00011
Au2 0.00048 0.00089 0.00078
Au3 0.18653 0.15234 0.05361
Au4 -0.00013 0.00055 0.00008
Pb1 0.00029 0.00088 -0.00243
Pb2 0.00105 -0.00052 0.00052
Pb3 -0.00007 0.00027 -0.00105
Pb4 -0.01023 -0.00543 0.00126
Pb5 -0.00058 -0.00055 0.00149
Pb6 0.01607 -0.03360 0.01264
Pb7 0.00006 -0.00081 0.00023
Pb8 -0.00629 -0.00437 0.00015
Pb9 -0.00009 -0.00001 -0.00102
Pb10 -0.00223 0.00010 -0.00046
Pb11 0.00020 0.00091 -0.00031
Pb12 0.00008 -0.00016 -0.00208

Au3 moved by 0.00120 0.01495 0.00000
O1 -0.00032 -0.00209 -0.00106
O2 -0.00066 0.00076 0.00077
O3 0.00180 -0.00087 0.00095
O4 -0.00055 0.00033 -0.00035
O5 0.00026 -0.00050 0.00093
O6 0.00037 0.00118 -0.00045
O7 0.00060 -0.00017 -0.00130
O8 -0.00025 -0.00030 0.00111
O9 0.00078 -0.00044 0.00063
O10 0.07962 0.12880 0.04315
O11 0.00054 -0.00002 0.00015
O12 -0.00142 -0.00192 0.00021
O13 -0.00135 -0.00230 0.00007
O14 0.00003 0.00114 0.00022
O15 0.07369 0.12234 0.03861
O16 0.00099 -0.00272 -0.00153
O17 -0.00140 -0.00275 0.00162
O18 -0.00015 0.00071 -0.00175
O19 -0.00057 -0.00107 -0.00115
O20 -0.00018 0.00000 -0.00044
O21 -0.00051 0.00236 0.00148
O22 -0.00162 0.00067 0.00080
O23 0.00064 0.00017 0.00160
O24 0.00096 0.00101 0.00025
K1 0.00011 0.00066 0.00011
K2 0.00006 -0.00025 -0.00015
K3 0.00142 -0.00068 0.00204
K4 -0.00166 0.00157 0.00560
K5 0.00139 -0.00012 0.00257
K6 -0.00184 0.00219 0.00623
K7 -0.00021 0.00084 -0.00044
K8 -0.00001 0.00010 -0.00054
Ag1 0.00003 0.00003 0.00008
Ag2 0.00006 0.00012 0.00006
Ag3 0.00067 -0.00101 -0.00286
Ag4 -0.00041 0.00027 0.00100
Au1 -0.00034 0.00013 0.00019
Au2 0.00080 -0.00004 -0.00130
Au3 -0.16538 -0.31587 -0.07438
Au4 0.00010 0.00086 0.00018
Pb1 0.00025 0.00096 -0.00169
Pb2 0.00100 -0.00040 0.00084
Pb3 -0.00028 -0.00058 -0.00026
Pb4 0.01169 0.00376 -0.00841
Pb5 -0.00084 -0.00153 0.00126
Pb6 -0.00961 0.06181 -0.00476
Pb7 -0.00009 -0.00176 0.00006
Pb8 0.01401 0.00406 -0.00834
Pb9 -0.00032 -0.00072 -0.00029
Pb10 -0.00230 0.00022 -0.00014
Pb11 0.00017 0.00102 0.00038
Pb12 0.00020 0.00000 -0.00153

Au3 moved by -0.00120 -0.01495 0.00000
O1 -0.00036 -0.00201 -0.00087
O2 -0.00078 0.00075 0.00113
O3 0.00177 -0.00085 0.00108
O4 -0.00047 0.00015 -0.00050
O5 0.00028 -0.00042 0.00110
O6 0.00036 0.00066 -0.00058
O7 0.00020 -0.00142 -0.00060
O8 0.00146 0.00390 -0.00035
O9 0.00088 -0.00039 0.00225
O10 -0.07359 -0.12263 -0.04136
O11 0.00032 -0.00100 0.00185
O12 -0.00094 0.00227 -0.00384
O13 -0.00024 0.00151 -0.00131
O14 -0.00036 -0.00005 0.00093
O15 -0.07825 -0.12982 -0.04299
O16 0.00115 -0.00251 -0.00008
O17 -0.00012 0.00139 -0.00210
O18 -0.00030 -0.00017 -0.00010
O19 -0.00069 -0.00106 -0.00074
O20 -0.00019 0.00005 -0.00025
O21 -0.00033 0.00232 0.00137
O22 -0.00164 0.00069 0.00094
O23 0.00057 -0.00033 0.00148
O24 0.00097 0.00108 0.00043
K1 0.00010 0.00068 0.00002
K2 0.00007 -0.00023 -0.00023
K3 -0.00120 -0.00101 -0.00233
K4 0.00160 -0.00272 -0.00565
K5 -0.00107 -0.00055 -0.00165
K6 0.00143 -0.00241 -0.00509
K7 -0.00022 0.00087 -0.00055
K8 0.00000 0.00013 -0.00065
Ag1 0.00003 0.00005 0.00005
Ag2 -0.00010 -0.00018 -0.00014
Ag3 0.00011 0.00014 0.00112
Ag4 -0.00031 0.00017 0.00089
Au1 -0.00018 -0.00001 0.00014
Au2 -0.00018 0.00134 0.00174
Au3 0.16517 0.31866 0.07288
Au4 -0.00014 0.00047 -0.00005
Pb1 0.00028 0.00091 -0.00242
Pb2 0.00103 -0.00048 0.00066
Pb3 0.00011 0.00063 -0.00079
Pb4 -0.01384 -0.00372 0.00860
Pb5 -0.00063 -0.00036 0.00161
Pb6 0.00916 -0.06262 0.00995
Pb7 0.00003 -0.00058 0.00024
Pb8 -0.00910 -0.00254 0.00809
Pb9 0.00009 0.00029 -0.00085
Pb10 -0.00226 0.00014 -0.00032
Pb11 0.00017 0.00092 -0.00032
Pb12 0.00013 -0.00010 -0.00183

Au3 moved by 0.00166 0.00110 0.01487
O1 -0.00041 -0.00197 -0.00066
O2 -0.00075 0.00084 0.00123
O3 0.00174 -0.00083 0.00125
O4 -0.00043 0.00046 -0.00003
O5 0.00029 -0.00037 0.00131
O6 0.00034 0.00101 -0.00018
O7 -0.00025 -0.00015 0.00047
O8 0.00086 -0.00285 0.00009
O9 0.00074 -0.00058 0.00156
O10 0.04357 0.04869 0.04360
O11 0.00040 -0.00037 0.00089
O12 -0.00247 -0.00475 -0.00140
O13 -0.00050 -0.00611 -0.00160
O14 -0.00129 0.00118 0.00253
O15 0.04211 0.04580 0.04365
O16 0.00106 -0.00257 -0.00075
O17 -0.00207 -0.00554 0.00027
O18 -0.00024 0.00045 -0.00092
O19 -0.00064 -0.00104 -0.00066
O20 -0.00023 0.00007 -0.00001
O21 -0.00038 0.00238 0.00168
O22 -0.00166 0.00071 0.00111
O23 0.00053 -0.00001 0.00194
O24 0.00097 0.00113 0.00064
K1 0.00010 0.00070 -0.00017
K2 0.00008 -0.00022 -0.00042
K3 0.00090 -0.00070 0.00077
K4 -0.00108 0.00317 0.00561
K5 0.00086 -0.00024 0.00144
K6 -0.00133 0.00359 0.00648
K7 -0.00023 0.00089 -0.00074
K8 0.00000 0.00014 -0.00084
Ag1 0.00001 0.00006 0.00001
Ag2 0.00002 0.00015 -0.00047
Ag3 0.00032 0.00159 -0.00182
Ag4 -0.00025 0.00013 0.00077
Au1 -0.00007 -0.00010 0.00008
Au2 0.00010 0.00190 -0.00045
Au3 -0.08554 -0.10668 -0.09922
Au4 -0.00002 0.00080 -0.00012
Pb1 0.00035 0.00089 -0.00228
Pb2 0.00106 -0.00053 0.00046
Pb3 -0.00038 -0.00023 -0.00094
Pb4 0.00656 0.00121 -0.00098
Pb5 -0.00059 -0.00115 0.00116
Pb6 -0.01003 0.01812 0.00023
Pb7 0.00029 -0.00115 -0.00021
Pb8 0.00997 0.00173 -0.00028
Pb9 -0.00050 -0.00043 -0.00117
Pb10 -0.00221 0.00009 -0.00051
Pb11 0.00024 0.00089 -0.00020
Pb12 0.00007 -0.00018 -0.00218

Au3 moved by -0.00166 -0.00110 -0.01487
O1 -0.00027 -0.00213 -0.00127
O2 -0.00068 0.00067 0.00067
O3 0.00182 -0.00088 0.00079
O4 -0.00059 0.00002 -0.00083
O5 0.00024 -0.00055 0.00072
O6 0.00039 0.00082 -0.00085
O7 0.00103 -0.00144 -0.00234
O8 0.00039 0.00659 0.00060
O9 0.00092 -0.00025 0.00133
O10 -0.04362 -0.04849 -0.04571
O11 0.00047 -0.00065 0.00111
O12 0.00019 0.00503 -0.00230
O13 -0.00112 0.00515 0.00043
O14 0.00097 -0.00008 -0.00139
O15 -0.04052 -0.04717 -0.04422
O16 0.00108 -0.00265 -0.00086
O17 0.00047 0.00426 -0.00069
O18 -0.00022 0.00009 -0.00094
O19 -0.00061 -0.00108 -0.00123
O20 -0.00015 -0.00002 -0.00068
O21 -0.00046 0.00230 0.00117
O22 -0.00160 0.00066 0.00063
O23 0.00068 -0.00015 0.00113
O24 0.00095 0.00096 0.00004
K1 0.00012 0.00064 0.00029
K2 0.00005 -0.00026 0.00004
K3 -0.00069 -0.00099 -0.00108
K4 0.00101 -0.00421 -0.00557
K5 -0.00053 -0.00043 -0.00050
K6 0.00093 -0.00393 -0.00544
K7 -0.00020 0.00082 -0.00026
K8 -0.00002 0.00009 -0.00035
Ag1 0.00005 0.00002 0.00012
Ag2 -0.00006 -0.00021 0.00038
Ag3 0.00046 -0.00244 0.00008
Ag4 -0.00048 0.00031 0.00112
Au1 -0.00045 0.00022 0.00025
Au2 0.00054 -0.00060 0.00083
Au3 0.08523 0.10937 0.09785
Au4 -0.00002 0.00054 0.00026
Pb1 0.00018 0.00098 -0.00184
Pb2 0.00097 -0.00034 0.00104
Pb3 0.00021 0.00029 -0.00011
Pb4 -0.00864 -0.00113 0.00108
Pb5 -0.00088 -0.00073 0.00171
Pb6 0.00959 -0.01897 0.00498
Pb7 -0.00034 -0.00120 0.00051
Pb8 -0.00509 -0.00024 0.00013
Pb9 0.00026 0.00000 0.00003
Pb10 -0.00234 0.00027 0.00005
Pb11 0.00010 0.00105 0.00026
Pb12 0.00027 0.00007 -0.00117

Au4 moved by 0.01500 0.00000 0.00002
O1 -0.00026 -0.00211 -0.00128
O2 -0.00065 0.00067 0.00067
O3 0.00175 -0.00085 0.00089
O4 -0.00047 0.00021 -0.00064
O5 0.00025 -0.00040 0.00083
O6 0.00034 0.00083 -0.00077
O7 0.00046 -0.00088 -0.00123
O8 0.00070 0.00180 0.00002
O9 0.00087 -0.00044 0.00123
O10 -0.00081 -0.00090 -0.00095
O11 0.00041 -0.00060 0.00075
O12 -0.00116 0.00019 -0.00203
O13 -0.00035 0.00016 -0.00114
O14 -0.00086 -0.00727 0.00022
O15 0.00152 0.00022 -0.00102
O16 0.09456 0.07054 0.03396
O17 -0.00078 -0.00041 -0.00086
O18 0.00147 -0.00890 -0.00077
O19 -0.00126 -0.00889 -0.00134
O20 0.00025 0.00061 -0.00092
O21 0.09085 0.07068 0.03449
O22 -0.00156 0.00070 0.00030
O23 0.00223 -0.00911 0.00169
O24 0.00095 0.00127 -0.00034
K1 0.00012 0.00064 0.00025
K2 0.00006 -0.00026 0.00000
K3 0.00012 -0.00087 0.00003
K4 -0.00003 -0.00062 0.00011
K5 0.00086 0.00032 0.00172
K6 -0.00133 0.00028 0.00209
K7 0.00045 0.00148 0.00078
K8 -0.00110 0.00046 0.00083
Ag1 0.00009 0.00012 0.00012
Ag2 -0.00001 -0.00006 0.00002
Ag3 0.00040 -0.00094 -0.00160
Ag4 -0.00034 -0.00028 0.00019
Au1 -0.00044 0.00023 0.00023
Au2 0.00014 0.00082 0.00024
Au3 0.00000 0.00150 -0.00071
Au4 -0.18845 -0.15279 -0.05725
Pb1 0.00022 0.00103 -0.00180
Pb2 0.00099 -0.00036 0.00113
Pb3 0.00001 0.00016 -0.00007
Pb4 -0.00108 0.00014 0.00045
Pb5 -0.00077 -0.00085 0.00169
Pb6 -0.00026 -0.00063 0.00309
Pb7 0.00891 0.00390 -0.00028
Pb8 0.00238 0.00036 -0.00014
Pb9 -0.01621 0.03329 -0.01094
Pb10 -0.00236 -0.00016 -0.00023
Pb11 0.00904 0.00623 -0.00058
Pb12 0.00014 -0.00026 -0.00116

Au4 moved by -0.01500 0.00000 -0.00002
O1 -0.00042 -0.00199 -0.00066
O2 -0.00078 0.00084 0.00122
O3 0.00182 -0.00086 0.00114
O4 -0.00055 0.00027 -0.00022
O5 0.00028 -0.00053 0.00119
O6 0.00039 0.00101 -0.00026
O7 0.00035 -0.00072 -0.00068
O8 0.00053 0.00190 0.00063
O9 0.00079 -0.00039 0.00165
O10 -0.00068 -0.00082 -0.00075
O11 0.00045 -0.00042 0.00126
O12 -0.00116 0.00007 -0.00169
O13 -0.00124 -0.00104 0.00003
O14 0.00050 0.00839 0.00096
O15 0.00143 0.00022 0.00002
O16 -0.09013 -0.07090 -0.03380
O17 -0.00078 -0.00085 0.00047
O18 -0.00186 0.00931 -0.00108
O19 0.00003 0.00674 -0.00058
O20 -0.00064 -0.00057 0.00023
O21 -0.09399 -0.07086 -0.03343
O22 -0.00170 0.00066 0.00143
O23 -0.00109 0.00907 0.00137
O24 0.00097 0.00082 0.00102
K1 0.00010 0.00070 -0.00012
K2 0.00007 -0.00022 -0.00038
K3 0.00010 -0.00082 -0.00034
K4 -0.00001 -0.00058 -0.00028
K5 -0.00052 -0.00098 -0.00079
K6 0.00089 -0.00044 -0.00082
K7 -0.00089 0.00022 -0.00177
K8 0.00109 -0.00023 -0.00203
Ag1 -0.00003 -0.00003 0.00002
Ag2 -0.00003 -0.00001 -0.00010
Ag3 0.00036 0.00003 -0.00004
Ag4 -0.00037 0.00074 0.00169
Au1 -0.00008 -0.00010 0.00010
Au2 0.00049 0.00051 0.00010
Au3 -0.00023 0.00128 -0.00068
Au4 0.18841 0.15414 0.05738
Pb1 0.00030 0.00085 -0.00232
Pb2 0.00104 -0.00051 0.00037
Pb3 -0.00018 -0.00010 -0.00098
Pb4 -0.00105 -0.00001 -0.00030
Pb5 -0.00069 -0.00104 0.00118
Pb6 -0.00020 -0.00023 0.00210
Pb7 -0.00894 -0.00637 0.00070
Pb8 0.00256 0.00106 -0.00008
Pb9 0.01597 -0.03372 0.00980
Pb10 -0.00219 0.00052 -0.00023
Pb11 -0.00871 -0.00416 0.00051
Pb12 0.00020 0.00015 -0.00219

Au4 moved by 0.00120 0.01495 0.00000
O1 -0.00026 -0.00206 -0.00120
O2 -0.00068 0.00070 0.00079
O3 0.00174 -0.00074 0.00106
O4 -0.00049 0.00022 -0.00054
O5 0.00028 -0.00020 0.00103
O6 0.00035 0.00086 -0.00065
O7 0.00043 -0.00086 -0.00111
O8 0.00069 0.00183 0.00008
O9 0.00085 -0.00043 0.00133
O10 -0.00083 -0.00084 -0.00082
O11 0.00042 -0.00057 0.00086
O12 -0.00113 0.00038 -0.00184
O13 -0.00058 0.00021 -0.00099
O14 -0.00070 -0.00171 0.00152
O15 0.00142 0.00012 -0.00128
O16 0.08288 0.13056 0.04427
O17 -0.00071 -0.00018 -0.00111
O18 -0.00056 -0.00163 0.00127
O19 -0.00115 -0.00322 -0.00009
O20 0.00003 0.00069 -0.00075
O21 0.07377 0.12744 0.04304
O22 -0.00167 0.00060 0.00005
O23 0.00030 -0.00204 0.00365
O24 0.00104 0.00149 -0.00059
K1 0.00011 0.00065 0.00015
K2 0.00006 -0.00026 -0.00010
K3 0.00011 -0.00086 -0.00007
K4 -0.00003 -0.00061 0.00001
K5 0.00146 -0.00007 0.00264
K6 -0.00186 0.00224 0.00619
K7 0.00109 0.00107 0.00165
K8 -0.00162 0.00236 0.00478
Ag1 0.00011 0.00020 0.00013
Ag2 -0.00002 -0.00005 -0.00001
Ag3 0.00066 -0.00108 -0.00281
Ag4 -0.00010 -0.00046 -0.00097
Au1 -0.00037 0.00016 0.00020
Au2 0.00020 0.00076 0.00021
Au3 0.00002 0.00158 -0.00059
Au4 -0.16794 -0.32366 -0.07676
Pb1 0.00024 0.00099 -0.00191
Pb2 0.00100 -0.00039 0.00116
Pb3 -0.00003 0.00011 -0.00027
Pb4 -0.00106 0.00013 0.00049
Pb5 -0.00076 -0.00089 0.00158
Pb6 -0.00042 -0.00094 0.00299
Pb7 0.01151 0.00195 -0.00818
Pb8 0.00238 0.00009 -0.00016
Pb9 -0.00952 0.06318 -0.00841
Pb10 -0.00235 -0.00044 -0.00027
Pb11 0.01169 0.00418 -0.00838
Pb12 -0.00002 -0.00060 -0.00128

Au4 moved by -0.00120 -0.01495 0.00000
O1 -0.00041 -0.00204 -0.00073
O2 -0.00075 0.00081 0.00110
O3 0.00183 -0.00098 0.00097
O4 -0.00054 0.00025 -0.00032
O5 0.00025 -0.00072 0.00099
O6 0.00038 0.00097 -0.00038
O7 0.00037 -0.00074 -0.00080
O8 0.00053 0.00187 0.00057
O9 0.00081 -0.00040 0.00155
O10 -0.00065 -0.00089 -0.00088
O11 0.00045 -0.00046 0.00114
O12 -0.00119 -0.00012 -0.00188
O13 -0.00102 -0.00109 -0.00012
O14 0.00035 0.00269 -0.00025
O15 0.00154 0.00032 0.00028
O16 -0.07313 -0.12768 -0.04231
O17 -0.00085 -0.00108 0.00072
O18 0.00007 0.00225 -0.00304
O19 -0.00009 0.00120 -0.00192
O20 -0.00040 -0.00065 0.00005
O21 -0.08222 -0.13085 -0.04377
O22 -0.00159 0.00076 0.00168
O23 0.00094 0.00180 -0.00067
O24 0.00089 0.00060 0.00126
K1 0.00010 0.00069 -0.00002
K2 0.00007 -0.00023 -0.00027
K3 0.00010 -0.00083 -0.00024
K4 -0.00001 -0.00058 -0.00017
K5 -0.00113 -0.00059 -0.00169
K6 0.00140 -0.00235 -0.00481
K7 -0.00153 0.00063 -0.00265
K8 0.00163 -0.00218 -0.00609
Ag1 -0.00005 -0.00011 0.00001
Ag2 -0.00003 -0.00002 -0.00007
Ag3 0.00009 0.00015 0.00125
Ag4 -0.00061 0.00093 0.00277
Au1 -0.00015 -0.00004 0.00013
Au2 0.00043 0.00057 0.00012
Au3 -0.00024 0.00120 -0.00080
Au4 0.16790 0.32499 0.07688
Pb1 0.00029 0.00088 -0.00220
Pb2 0.00102 -0.00049 0.00033
Pb3 -0.00014 -0.00005 -0.00077
Pb4 -0.00106 0.00001 -0.00034
Pb5 -0.00071 -0.00100 0.00129
Pb6 -0.00003 0.00008 0.00221
Pb7 -0.01154 -0.00437 0.00852
Pb8 0.00255 0.00133 -0.00005
Pb9 0.00928 -0.06361 0.00728
Pb10 -0.00221 0.00081 -0.00019
Pb11 -0.01136 -0.00215 0.00840
Pb12 0.00036 0.00049 -0.00207

Au4 moved by 0.00166 0.00110 0.01487
O1 -0.00040 -0.00196 -0.00064
O2 -0.00080 0.00085 0.00131
O3 0.00181 -0.00079 0.00137
O4 -0.00056 0.00027 -0.00015
O5 0.00019 -0.00037 0.00146
O6 0.00039 0.00102 -0.00018
O7 0.00033 -0.00070 -0.00059
O8 0.00056 0.00192 0.00064
O9 0.00078 -0.00039 0.00172
O10 -0.00070 -0.00081 -0.00055
O11 0.00046 -0.00041 0.00134
O12 -0.00123 0.00022 -0.00140
O13 -0.00196 0.00023 0.00153
O14 0.00024 -0.00537 -0.00033
O15 0.00147 0.00027 -0.00042
O16 0.04587 0.04779 0.04423
O17 -0.00079 -0.00043 -0.00016
O18 -0.00152 -0.00475 -0.00061
O19 -0.00028 -0.00692 -0.00191
O20 -0.00129 0.00070 0.00169
O21 0.04292 0.05077 0.04680
O22 -0.00168 0.00072 0.00100
O23 -0.00070 -0.00508 0.00181
O24 0.00096 0.00125 0.00035
K1 0.00010 0.00071 -0.00021
K2 0.00007 -0.00021 -0.00046
K3 0.00010 -0.00081 -0.00042
K4 -0.00001 -0.00057 -0.00035
K5 0.00092 -0.00024 0.00147
K6 -0.00127 0.00332 0.00605
K7 0.00058 0.00092 0.00054
K8 -0.00103 0.00335 0.00461
Ag1 0.00004 0.00018 -0.00021
Ag2 -0.00004 0.00000 -0.00012
Ag3 0.00031 0.00153 -0.00178
Ag4 -0.00041 0.00227 -0.00018
Au1 -0.00004 -0.00013 0.00007
Au2 0.00053 0.00049 0.00006
Au3 -0.00011 0.00153 -0.00089
Au4 -0.08875 -0.11107 -0.09974
Pb1 0.00032 0.00083 -0.00240
Pb2 0.00109 -0.00054 0.00046
Pb3 -0.00020 -0.00013 -0.00112
Pb4 -0.00100 -0.00003 -0.00021
Pb5 -0.00068 -0.00106 0.00110
Pb6 -0.00064 -0.00069 0.00190
Pb7 0.00768 0.00005 -0.00017
Pb8 0.00280 0.00071 -0.00050
Pb9 -0.01000 0.01950 -0.00256
Pb10 -0.00197 0.00014 -0.00063
Pb11 0.00777 0.00229 -0.00025
Pb12 -0.00023 -0.00037 -0.00239

Au4 moved by -0.00166 -0.00110 -0.01487
O1 -0.00028 -0.00214 -0.00129
O2 -0.00064 0.00066 0.00058
O3 0.00175 -0.00092 0.00066
O4 -0.00046 0.00021 -0.00071
O5 0.00034 -0.00055 0.00056
O6 0.00034 0.00081 -0.00086
O7 0.00048 -0.00089 -0.00131
O8 0.00067 0.00178 0.00001
O9 0.00088 -0.00044 0.00116
O10 -0.00078 -0.00092 -0.00114
O11 0.00041 -0.00062 0.00066
O12 -0.00108 0.00004 -0.00232
O13 0.00034 -0.00112 -0.00263
O14 -0.00055 0.00652 0.00152
O15 0.00148 0.00017 -0.00058
O16 -0.04231 -0.05112 -0.04629
O17 -0.00077 -0.00083 -0.00022
O18 0.00110 0.00531 -0.00122
O19 -0.00100 0.00474 -0.00002
O20 0.00093 -0.00065 -0.00241
O21 -0.04518 -0.04798 -0.04352
O22 -0.00158 0.00065 0.00073
O23 0.00187 0.00489 0.00125
O24 0.00097 0.00084 0.00031
K1 0.00012 0.00063 0.00033
K2 0.00006 -0.00027 0.00008
K3 0.00012 -0.00088 0.00011
K4 -0.00003 -0.00063 0.00018
K5 -0.00059 -0.00044 -0.00054
K6 0.00080 -0.00334 -0.00459
K7 -0.00101 0.00080 -0.00154
K8 0.00105 -0.00327 -0.00600
Ag1 0.00002 -0.00009 0.00035
Ag2 0.00000 -0.00006 0.00004
Ag3 0.00045 -0.00247 0.00023
Ag4 -0.00030 -0.00179 0.00198
Au1 -0.00048 0.00026 0.00026
Au2 0.00010 0.00084 0.00027
Au3 -0.00012 0.00125 -0.00051
Au4 0.08871 0.11241 0.09987
Pb1 0.00021 0.00104 -0.00172
Pb2 0.00093 -0.00033 0.00104
Pb3 0.00003 0.00018 0.00008
Pb4 -0.00113 0.00017 0.00036
Pb5 -0.00079 -0.00083 0.00177
Pb6 0.00019 -0.00015 0.00330
Pb7 -0.00768 -0.00246 0.00042
Pb8 0.00214 0.00072 0.00029
Pb9 0.00976 -0.01993 0.00142
Pb10 -0.00259 0.00022 0.00017
Pb11 -0.00747 -0.00028 0.00035
Pb12 0.00057 0.00026 -0.00097

Pb1 moved by 0.01500 0.00000 0.00002
O1 -0.00190 0.00158 0.00216
O2 -0.01617 0.00512 -0.00045
O3 0.00175 -0.00055 0.00125
O4 -0.00139 -0.00536 -0.00217
O5 0.00006 -0.00038 0.00114
O6 0.01749 -0.01215 0.00042
O7 -0.00066 0.00264 0.00144
O8 0.00027 0.00224 0.00073
O9 -0.00165 -0.00043 -0.01144
O10 -0.00082 -0.00075 -0.00061
O11 0.01254 0.00029 0.00858
O12 -0.00116 0.00029 -0.00158
O13 -0.00084 -0.00041 -0.00019
O14 -0.00021 0.00059 0.00096
O15 0.00145 0.00027 -0.00029
O16 0.00105 -0.00258 -0.00059
O17 -0.00076 -0.00049 0.00018
O18 -0.00021 0.00038 -0.00058
O19 -0.00067 -0.00102 -0.00057
O20 -0.00025 0.00006 0.00003
O21 -0.00044 0.00238 0.00165
O22 -0.00192 0.00059 0.00082
O23 0.00062 0.00003 0.00189
O24 0.00101 0.00112 0.00081
K1 -0.00208 0.00276 -0.00081
K2 0.00169 -0.00054 0.00059
K3 -0.00232 -0.00156 -0.00185
K4 0.00187 -0.00116 0.00036
K5 0.00015 -0.00029 0.00019
K6 -0.00021 -0.00006 0.00035
K7 -0.00022 0.00090 -0.00078
K8 -0.00001 0.00016 -0.00088
Ag1 -0.00006 -0.00001 0.00013
Ag2 0.00999 0.00727 0.00407
Ag3 0.00051 -0.00056 -0.00102
Ag4 -0.00023 0.00009 0.00075
Au1 0.00658 -0.01003 -0.00518
Au2 0.00116 0.00007 0.00047
Au3 -0.00014 0.00138 -0.00061
Au4 -0.00006 0.00065 0.00012
Pb1 -0.07912 0.01512 -0.00322
Pb2 0.00177 -0.00068 -0.00026
Pb3 0.06881 -0.01187 0.00905
Pb4 -0.00100 0.00002 -0.00027
Pb5 -0.01388 0.00521 -0.00202
Pb6 -0.00038 -0.00055 0.00204
Pb7 0.00003 -0.00127 -0.00017
Pb8 0.00253 0.00060 -0.00042
Pb9 -0.00024 -0.00033 -0.00114
Pb10 -0.00216 0.00011 -0.00062
Pb11 0.00023 0.00088 -0.00030
Pb12 -0.00043 0.00022 -0.00219

Pb1 moved by -0.01500 0.00000 -0.00002
O1 0.00129 -0.00570 -0.00406
O2 0.01415 -0.00390 0.00264
O3 0.00182 -0.00116 0.00078
O4 0.00032 0.00588 0.00138
O5 0.00046 -0.00055 0.00089
O6 -0.01632 0.01297 -0.00154
O7 0.00145 -0.00423 -0.00337
O8 0.00096 0.00145 -0.00010
O9 0.00507 -0.00020 0.01317
O10 -0.00067 -0.00098 -0.00109
O11 -0.01222 -0.00199 -0.00736
O12 -0.00116 -0.00003 -0.00215
O13 -0.00075 -0.00048 -0.00094
O14 -0.00013 0.00050 0.00018
O15 0.00151 0.00017 -0.00072
O16 0.00109 -0.00265 -0.00104
O17 -0.00080 -0.00077 -0.00058
O18 -0.00025 0.00015 -0.00129
O19 -0.00058 -0.00111 -0.00134
O20 -0.00012 -0.00001 -0.00074
O21 -0.00040 0.00230 0.00119
O22 -0.00136 0.00076 0.00090
O23 0.00058 -0.00019 0.00117
O24 0.00092 0.00098 -0.00014
K1 0.00234 -0.00141 0.00087
K2 -0.00158 0.00004 -0.00098
K3 0.00249 -0.00014 0.00160
K4 -0.00189 -0.00006 -0.00055
K5 0.00017 -0.00038 0.00075
K6 -0.00023 -0.00011 0.00092
K7 -0.00021 0.00081 -0.00021
K8 -0.00001 0.00007 -0.00030
Ag1 0.00012 0.00009 0.00001
Ag2 -0.00993 -0.00717 -0.00424
Ag3 0.00025 -0.00034 -0.00062
Ag4 -0.00050 0.00036 0.00114
Au1 -0.00717 0.01027 0.00572
Au2 -0.00054 0.00126 -0.00014
Au3 -0.00008 0.00140 -0.00078
Au4 0.00002 0.00069 0.00000
Pb1 0.07844 -0.01084 0.00126
Pb2 0.00028 -0.00019 0.00174
Pb3 -0.06891 0.01084 -0.01074
Pb4 -0.00113 0.00013 0.00044
Pb5 0.01243 -0.00693 0.00500
Pb6 -0.00007 -0.00030 0.00318
Pb7 -0.00009 -0.00107 0.00049
Pb8 0.00241 0.00082 0.00022
Pb9 0.00001 -0.00009 0.00002
Pb10 -0.00239 0.00025 0.00017
Pb11 0.00011 0.00108 0.00037
Pb12 0.00077 -0.00031 -0.00114

Pb1 moved by 0.00120 0.01495 0.00000
O1 -0.00287 -0.00218 -0.00170
O2 0.00687 0.01743 0.00367
O3 0.00215 -0.00136 0.00227
O4 0.00063 -0.01194 0.00074
O5 -0.00011 -0.00216 0.00187
O6 -0.00772 0.05491 -0.00724
O7 0.00069 -0.00181 -0.00366
O8 0.00083 0.00124 -0.00029
O9 -0.01185 0.01554 0.00505
O10 -0.00075 -0.00098 -0.00121
O11 0.00540 0.02136 0.02195
O12 -0.00123 -0.00017 -0.00256
O13 -0.00072 -0.00055 -0.00133
O14 -0.00009 0.00047 -0.00018
O15 0.00162 0.00020 -0.00094
O16 0.00111 -0.00268 -0.00125
O17 -0.00089 -0.00098 -0.00099
O18 -0.00026 0.00006 -0.00163
O19 -0.00053 -0.00112 -0.00170
O20 -0.00015 -0.00024 -0.00090
O21 -0.00038 0.00227 0.00095
O22 -0.00128 0.00045 -0.00023
O23 0.00056 -0.00028 0.00080
O24 0.00083 -0.00020 -0.00090
K1 0.00175 0.00965 -0.00618
K2 -0.00100 0.00276 -0.00303
K3 -0.00054 -0.00300 -0.00010
K4 0.00030 -0.00142 -0.00022
K5 0.00018 -0.00042 0.00103
K6 -0.00024 -0.00015 0.00120
K7 -0.00020 0.00077 0.00014
K8 -0.00002 0.00004 0.00004
Ag1 -0.00022 -0.00051 0.00013
Ag2 0.00339 0.00531 -0.00101
Ag3 0.00012 -0.00022 -0.00043
Ag4 -0.00063 0.00043 0.00130
Au1 -0.00058 -0.00578 -0.00496
Au2 -0.00070 0.00167 0.00035
Au3 -0.00006 0.00141 -0.00074
Au4 0.00007 0.00072 -0.00005
Pb1 0.00653 -0.13445 -0.03795
Pb2 0.00083 0.00110 0.00310
Pb3 -0.00513 -0.00431 0.01140
Pb4 -0.00107 0.00052 0.00089
Pb5 0.00439 0.03492 0.01904
Pb6 0.00002 -0.00015 0.00375
Pb7 -0.00014 -0.00097 0.00081
Pb8 0.00234 0.00095 0.00055
Pb9 0.00011 0.00000 0.00057
Pb10 -0.00241 0.00063 -0.00033
Pb11 0.00006 0.00115 0.00068
Pb12 0.00097 0.00211 -0.00058

Pb1 moved by -0.00120 -0.01495 0.00000
O1 0.00216 -0.00187 -0.00025
O2 -0.00867 -0.01603 -0.00166
O3 0.00141 -0.00036 -0.00025
O4 -0.00153 0.01235 -0.00152
O5 0.00065 0.00127 0.00014
O6 0.01062 -0.05812 0.00621
O7 0.00004 0.00018 0.00174
O8 0.00040 0.00248 0.00094
O9 0.01337 -0.01619 -0.00206
O10 -0.00073 -0.00074 -0.00049
O11 -0.00519 -0.02315 -0.02118
O12 -0.00109 0.00044 -0.00116
O13 -0.00088 -0.00034 0.00022
O14 -0.00025 0.00063 0.00134
O15 0.00133 0.00025 -0.00005
O16 0.00103 -0.00254 -0.00036
O17 -0.00067 -0.00027 0.00061
O18 -0.00019 0.00048 -0.00022
O19 -0.00072 -0.00101 -0.00019
O20 -0.00022 0.00029 0.00021
O21 -0.00046 0.00241 0.00190
O22 -0.00200 0.00091 0.00198
O23 0.00064 0.00013 0.00228
O24 0.00111 0.00232 0.00160
K1 -0.00155 -0.00835 0.00647
K2 0.00113 -0.00326 0.00269
K3 0.00074 0.00131 -0.00015
K4 -0.00033 0.00022 0.00006
K5 0.00014 -0.00024 -0.00010
K6 -0.00020 -0.00002 0.00006
K7 -0.00023 0.00094 -0.00114
K8 0.00001 0.00020 -0.00123
Ag1 0.00028 0.00060 0.00001
Ag2 -0.00342 -0.00544 0.00089
Ag3 0.00065 -0.00068 -0.00122
Ag4 -0.00010 0.00001 0.00059
Au1 0.00001 0.00588 0.00521
Au2 0.00134 -0.00035 -0.00001
Au3 -0.00017 0.00137 -0.00065
Au4 -0.00011 0.00062 0.00018
Pb1 -0.00701 0.14235 0.03513
Pb2 0.00119 -0.00202 -0.00164
Pb3 0.00496 0.00466 -0.01252
Pb4 -0.00106 -0.00039 -0.00075
Pb5 -0.00584 -0.03720 -0.01657
Pb6 -0.00048 -0.00071 0.00143
Pb7 0.00009 -0.00137 -0.00051
Pb8 0.00260 0.00047 -0.00077
Pb9 -0.00035 -0.00043 -0.00172
Pb10 -0.00215 -0.00027 -0.00013
Pb11 0.00029 0.00080 -0.00062
Pb12 -0.00064 -0.00223 -0.00276

Pb1 moved by 0.00166 0.00110 0.01487
O1 -0.00185 -0.00171 -0.00131
O2 0.00716 0.00374 0.01479
O3 0.00174 -0.00096 0.00015
O4 -0.00272 -0.00394 0.00738
O5 0.00032 -0.00262 -0.00021
O6 0.00321 0.00293 0.01911
O7 -0.00141 -0.00556 -0.00153
O8 0.00077 0.00261 -0.00184
O9 -0.00937 0.00390 0.02475
O10 -0.00085 -0.00114 -0.00297
O11 0.00917 0.01548 0.04988
O12 -0.00107 0.00003 -0.00491
O13 -0.00049 -0.00071 -0.00313
O14 0.00008 0.00027 -0.00184
O15 0.00158 0.00013 -0.00181
O16 0.00120 -0.00284 -0.00222
O17 -0.00087 -0.00099 -0.00220
O18 -0.00034 -0.00043 -0.00316
O19 -0.00035 -0.00133 -0.00336
O20 0.00004 -0.00048 -0.00280
O21 -0.00029 0.00211 -0.00003
O22 -0.00051 0.00060 -0.00104
O23 0.00048 -0.00078 -0.00074
O24 0.00034 -0.00046 -0.00223
K1 -0.00098 -0.00233 -0.00056
K2 0.00092 -0.00065 -0.00255
K3 -0.00176 -0.00132 0.01074
K4 0.00129 -0.00123 0.00352
K5 0.00025 -0.00061 0.00220
K6 -0.00030 -0.00026 0.00241
K7 -0.00015 0.00057 0.00132
K8 -0.00007 -0.00012 0.00124
Ag1 -0.00001 -0.00036 0.00032
Ag2 -0.00070 -0.00370 -0.00265
Ag3 -0.00047 0.00028 0.00045
Ag4 -0.00125 0.00101 0.00212
Au1 0.00019 -0.00105 0.00233
Au2 -0.00039 0.00173 0.00083
Au3 0.00026 0.00172 -0.00098
Au4 0.00024 0.00079 -0.00032
Pb1 -0.00890 -0.04305 -0.09399
Pb2 0.00008 0.00209 0.00550
Pb3 0.01169 0.01299 -0.03026
Pb4 -0.00140 0.00003 0.00187
Pb5 -0.00520 0.02015 -0.00152
Pb6 0.00021 -0.00018 0.00646
Pb7 -0.00039 -0.00052 0.00224
Pb8 0.00212 0.00136 0.00232
Pb9 0.00064 0.00053 0.00305
Pb10 -0.00277 0.00103 0.00148
Pb11 -0.00020 0.00159 0.00211
Pb12 0.00110 0.00167 0.00159

Pb1 moved by -0.00166 -0.00110 -0.01487
O1 0.00116 -0.00236 -0.00058
O2 -0.00844 -0.00207 -0.01272
O3 0.00182 -0.00075 0.00188
O4 0.00172 0.00447 -0.00820
O5 0.00022 0.00167 0.00224
O6 -0.00267 -0.00071 -0.02016
O7 0.00220 0.00399 -0.00044
O8 0.00047 0.00107 0.00248
O9 0.01160 -0.00472 -0.02208
O10 -0.00062 -0.00058 0.00127
O11 -0.01009 -0.01889 -0.05096
O12 -0.00125 0.00021 0.00119
O13 -0.00110 -0.00018 0.00200
O14 -0.00042 0.00082 0.00298
O15 0.00137 0.00031 0.00080
O16 0.00094 -0.00239 0.00059
O17 -0.00069 -0.00028 0.00179
O18 -0.00011 0.00097 0.00129
O19 -0.00090 -0.00081 0.00145
O20 -0.00041 0.00052 0.00210
O21 -0.00055 0.00257 0.00287
O22 -0.00273 0.00076 0.00277
O23 0.00073 0.00062 0.00380
O24 0.00157 0.00254 0.00289
K1 0.00118 0.00365 0.00063
K2 -0.00079 0.00017 0.00213
K3 0.00201 -0.00037 -0.01126
K4 -0.00135 0.00003 -0.00372
K5 0.00007 -0.00006 -0.00125
K6 -0.00013 0.00010 -0.00113
K7 -0.00028 0.00114 -0.00231
K8 0.00006 0.00035 -0.00241
Ag1 0.00007 0.00044 -0.00018
Ag2 0.00067 0.00361 0.00260
Ag3 0.00123 -0.00118 -0.00209
Ag4 0.00052 -0.00056 -0.00022
Au1 -0.00057 0.00109 -0.00199
Au2 0.00100 -0.00040 -0.00049
Au3 -0.00049 0.00106 -0.00041
Au4 -0.00028 0.00054 0.00044
Pb1 0.01081 0.04702 0.09299
Pb2 0.00192 -0.00293 -0.00392
Pb3 -0.01212 -0.01294 0.02936
Pb4 -0.00072 0.00013 -0.00170
Pb5 0.00375 -0.02227 0.00445
Pb6 -0.00065 -0.00066 -0.00124
Pb7 0.00034 -0.00181 -0.00192
Pb8 0.00282 0.00006 -0.00253
Pb9 -0.00087 -0.00096 -0.00416
Pb10 -0.00179 -0.00066 -0.00194
Pb11 0.00054 0.00036 -0.00204
Pb12 -0.00075 -0.00176 -0.00493

Pb2 moved by 0.01500 0.00000 0.00002
O1 -0.01454 0.00309 -0.00325
O2 -0.00241 0.00446 0.00411
O3 0.00078 -0.00687 -0.00098
O4 -0.00056 0.00056 -0.00018
O5 0.01665 -0.01234 0.00240
O6 0.00018 0.00100 -0.00040
O7 0.00031 -0.00072 -0.00059
O8 0.00053 0.00194 0.00070
O9 0.00055 -0.00050 0.00144
O10 -0.00077 -0.00082 -0.00061
O11 0.00047 -0.00046 0.00146
O12 -0.00113 0.00025 -0.00149
O13 -0.00084 -0.00040 -0.00015
O14 -0.00022 0.00059 0.00097
O15 0.00145 0.00025 -0.00025
O16 0.00102 -0.00256 -0.00058
O17 -0.00077 -0.00052 0.00018
O18 -0.00019 0.00045 -0.00051
O19 -0.00073 -0.00087 -0.00058
O20 -0.00106 0.00376 0.00248
O21 -0.00050 0.00246 0.00165
O22 -0.00692 0.00046 -0.01030
O23 0.00060 0.00012 0.00186
O24 0.01332 0.00193 0.00765
K1 -0.00211 0.00268 -0.00061
K2 0.00174 -0.00055 0.00064
K3 0.00010 -0.00080 -0.00043
K4 -0.00002 -0.00056 -0.00037
K5 0.00015 -0.00029 0.00017
K6 -0.00021 -0.00005 0.00033
K7 -0.00258 0.00015 -0.00229
K8 0.00187 -0.00041 -0.00006
Ag1 0.01016 0.00722 0.00463
Ag2 -0.00010 -0.00006 -0.00001
Ag3 0.00052 -0.00056 -0.00103
Ag4 0.00038 0.00010 0.00112
Au1 0.00680 -0.01038 -0.00565
Au2 0.00054 0.00045 0.00007
Au3 -0.00015 0.00138 -0.00064
Au4 -0.00005 0.00066 0.00015
Pb1 0.00100 0.00070 -0.00304
Pb2 -0.07588 0.01121 -0.00223
Pb3 -0.00069 0.00027 -0.00110
Pb4 -0.00102 -0.00004 -0.00028
Pb5 -0.00064 -0.00101 0.00102
Pb6 -0.00035 -0.00056 0.00198
Pb7 0.00003 -0.00129 -0.00018
Pb8 0.00253 0.00060 -0.00045
Pb9 -0.00027 -0.00035 -0.00114
Pb10 -0.01538 0.00553 -0.00410
Pb11 0.00021 0.00087 -0.00035
Pb12 0.06813 -0.01013 0.00880

Pb2 moved by -0.01500 0.00000 -0.00002
O1 0.01452 -0.00686 0.00098
O2 0.00091 -0.00294 -0.00225
O3 0.00282 0.00511 0.00296
O4 -0.00047 -0.00008 -0.00068
O5 -0.01656 0.01243 -0.00028
O6 0.00055 0.00084 -0.00063
O7 0.00049 -0.00088 -0.00131
O8 0.00070 0.00176 -0.00004
O9 0.00112 -0.00032 0.00146
O10 -0.00071 -0.00090 -0.00108
O11 0.00039 -0.00057 0.00054
O12 -0.00119 0.00001 -0.00222
O13 -0.00076 -0.00049 -0.00095
O14 -0.00012 0.00050 0.00019
O15 0.00150 0.00019 -0.00074
O16 0.00111 -0.00266 -0.00103
O17 -0.00080 -0.00074 -0.00055
O18 -0.00027 0.00010 -0.00134
O19 -0.00052 -0.00126 -0.00130
O20 0.00069 -0.00372 -0.00315
O21 -0.00034 0.00223 0.00120
O22 0.00196 0.00071 0.01313
O23 0.00061 -0.00027 0.00123
O24 -0.01086 0.00083 -0.00622
K1 0.00227 -0.00135 0.00080
K2 -0.00159 0.00009 -0.00101
K3 0.00011 -0.00089 0.00012
K4 -0.00002 -0.00064 0.00019
K5 0.00017 -0.00038 0.00075
K6 -0.00023 -0.00011 0.00093
K7 0.00220 0.00157 0.00125
K8 -0.00190 0.00066 -0.00111
Ag1 -0.01021 -0.00729 -0.00441
Ag2 0.00006 0.00000 -0.00008
Ag3 0.00025 -0.00034 -0.00062
Ag4 -0.00110 0.00033 0.00077
Au1 -0.00724 0.01039 0.00578
Au2 0.00010 0.00088 0.00026
Au3 -0.00007 0.00140 -0.00075
Au4 0.00001 0.00068 -0.00002
Pb1 -0.00049 0.00118 -0.00106
Pb2 0.07896 -0.01448 0.00170
Pb3 0.00052 -0.00023 0.00002
Pb4 -0.00111 0.00017 0.00042
Pb5 -0.00083 -0.00088 0.00185
Pb6 -0.00011 -0.00029 0.00320
Pb7 -0.00009 -0.00105 0.00048
Pb8 0.00241 0.00081 0.00023
Pb9 0.00002 -0.00008 -0.00002
Pb10 0.01082 -0.00535 0.00353
Pb11 0.00013 0.00108 0.00039
Pb12 -0.06785 0.01111 -0.01151

Pb2 moved by 0.00120 0.01495 0.00000
O1 0.00803 0.01508 0.00112
O2 -0.00321 0.00061 0.00023
O3 0.00294 -0.01319 0.00208
O4 -0.00019 -0.00028 0.00082
O5 -0.00987 0.05801 -0.00581
O6 0.00000 -0.00080 0.00033
O7 0.00050 -0.00114 -0.00147
O8 0.00077 0.00171 -0.00038
O9 0.00121 -0.00067 0.00037
O10 -0.00069 -0.00094 -0.00132
O11 0.00027 -0.00181 -0.00023
O12 -0.00121 -0.00009 -0.00259
O13 -0.00072 -0.00052 -0.00134
O14 -0.00009 0.00044 -0.00020
O15 0.00152 0.00016 -0.00096
O16 0.00119 -0.00269 -0.00125
O17 -0.00081 -0.00084 -0.00089
O18 -0.00035 -0.00009 -0.00172
O19 -0.00074 -0.00150 -0.00140
O20 0.00050 -0.00095 -0.00337
O21 -0.00043 0.00229 0.00106
O22 -0.01482 0.01584 0.00452
O23 0.00055 -0.00035 0.00088
O24 0.00629 0.02321 0.02163
K1 0.00173 0.01012 -0.00583
K2 -0.00105 0.00271 -0.00317
K3 0.00012 -0.00092 0.00046
K4 -0.00003 -0.00067 0.00051
K5 0.00018 -0.00042 0.00104
K6 -0.00024 -0.00014 0.00121
K7 -0.00084 -0.00139 -0.00054
K8 0.00028 -0.00077 -0.00075
Ag1 0.00353 0.00555 -0.00057
Ag2 -0.00026 -0.00057 0.00005
Ag3 0.00011 -0.00022 -0.00042
Ag4 -0.00071 0.00131 0.00117
Au1 -0.00047 -0.00583 -0.00484
Au2 -0.00012 0.00099 0.00033
Au3 -0.00003 0.00142 -0.00080
Au4 0.00006 0.00071 -0.00005
Pb1 0.00008 0.00252 0.00031
Pb2 0.00827 -0.14105 -0.03635
Pb3 0.00069 0.00223 0.00059
Pb4 -0.00115 0.00025 0.00075
Pb5 -0.00079 -0.00046 0.00135
Pb6 0.00000 -0.00019 0.00377
Pb7 -0.00016 -0.00096 0.00080
Pb8 0.00235 0.00091 0.00056
Pb9 0.00012 0.00003 0.00049
Pb10 0.00180 0.03652 0.01866
Pb11 0.00016 0.00150 0.00077
Pb12 -0.00429 -0.00467 0.01037

Pb2 moved by -0.00120 -0.01495 0.00000
O1 -0.00833 -0.01906 -0.00318
O2 0.00181 0.00086 0.00167
O3 0.00050 0.01154 -0.00012
O4 -0.00083 0.00076 -0.00165
O5 0.00825 -0.05392 0.00784
O6 0.00073 0.00260 -0.00135
O7 0.00030 -0.00046 -0.00044
O8 0.00046 0.00199 0.00102
O9 0.00047 -0.00016 0.00250
O10 -0.00079 -0.00078 -0.00038
O11 0.00059 0.00076 0.00221
O12 -0.00110 0.00035 -0.00114
O13 -0.00088 -0.00037 0.00021
O14 -0.00024 0.00065 0.00135
O15 0.00143 0.00028 -0.00004
O16 0.00095 -0.00253 -0.00037
O17 -0.00075 -0.00043 0.00050
O18 -0.00011 0.00062 -0.00015
O19 -0.00052 -0.00064 -0.00050
O20 -0.00080 0.00103 0.00268
O21 -0.00041 0.00239 0.00179
O22 0.01169 -0.01467 -0.00290
O23 0.00065 0.00019 0.00220
O24 -0.00373 -0.02036 -0.01975
K1 -0.00150 -0.00874 0.00579
K2 0.00118 -0.00318 0.00276
K3 0.00010 -0.00077 -0.00076
K4 -0.00001 -0.00052 -0.00068
K5 0.00014 -0.00025 -0.00010
K6 -0.00019 -0.00002 0.00006
K7 0.00042 0.00309 -0.00051
K8 -0.00031 0.00100 -0.00045
Ag1 -0.00348 -0.00540 0.00075
Ag2 0.00022 0.00050 -0.00013
Ag3 0.00065 -0.00067 -0.00123
Ag4 -0.00002 -0.00086 0.00073
Au1 -0.00001 0.00597 0.00525
Au2 0.00075 0.00034 0.00000
Au3 -0.00019 0.00136 -0.00060
Au4 -0.00010 0.00063 0.00018
Pb1 0.00046 -0.00060 -0.00439
Pb2 -0.00522 0.13419 0.03658
Pb3 -0.00086 -0.00217 -0.00165
Pb4 -0.00098 -0.00011 -0.00060
Pb5 -0.00067 -0.00142 0.00152
Pb6 -0.00045 -0.00066 0.00143
Pb7 0.00011 -0.00138 -0.00049
Pb8 0.00258 0.00051 -0.00077
Pb9 -0.00036 -0.00046 -0.00162
Pb10 -0.00640 -0.03575 -0.01872
Pb11 0.00019 0.00046 -0.00070
Pb12 0.00462 0.00428 -0.01366

Pb2 moved by 0.00166 0.00110 0.01487
O1 0.00723 0.00075 0.01273
O2 -0.00219 0.00104 0.00052
O3 -0.00012 -0.00483 0.00883
O4 -0.00058 0.00011 -0.00139
O5 0.00319 0.00165 0.02073
O6 0.00040 -0.00121 -0.00173
O7 0.00082 -0.00154 -0.00320
O8 0.00112 0.00132 -0.00193
O9 0.00198 -0.00051 -0.00043
O10 -0.00058 -0.00113 -0.00226
O11 -0.00024 -0.00206 -0.00147
O12 -0.00134 -0.00062 -0.00408
O13 -0.00055 -0.00071 -0.00300
O14 0.00014 0.00028 -0.00200
O15 0.00163 0.00003 -0.00196
O16 0.00114 -0.00277 -0.00212
O17 -0.00087 -0.00131 -0.00240
O18 -0.00036 -0.00012 -0.00295
O19 -0.00068 0.00004 -0.00304
O20 -0.00192 -0.00500 -0.00063
O21 -0.00054 0.00214 -0.00073
O22 -0.01212 0.00477 0.02361
O23 0.00073 -0.00014 -0.00159
O24 0.01080 0.01856 0.05092
K1 -0.00092 -0.00184 -0.00076
K2 0.00097 -0.00077 -0.00241
K3 0.00015 -0.00108 0.00155
K4 -0.00007 -0.00081 0.00161
K5 0.00025 -0.00061 0.00220
K6 -0.00031 -0.00026 0.00242
K7 -0.00216 0.00031 0.01068
K8 0.00139 -0.00057 0.00312
Ag1 -0.00062 -0.00362 -0.00256
Ag2 -0.00007 -0.00045 0.00032
Ag3 -0.00047 0.00028 0.00046
Ag4 -0.00077 0.00114 0.00157
Au1 -0.00005 -0.00094 0.00243
Au2 -0.00113 0.00187 0.00070
Au3 0.00012 0.00146 -0.00102
Au4 0.00036 0.00106 -0.00030
Pb1 -0.00066 0.00345 0.00262
Pb2 -0.00912 -0.04639 -0.09270
Pb3 0.00081 0.00180 0.00280
Pb4 -0.00134 0.00069 0.00222
Pb5 -0.00107 -0.00005 0.00318
Pb6 0.00051 0.00039 0.00629
Pb7 -0.00038 -0.00053 0.00259
Pb8 0.00211 0.00136 0.00197
Pb9 0.00029 0.00000 0.00320
Pb10 -0.00727 0.02177 -0.00297
Pb11 -0.00018 0.00096 0.00179
Pb12 0.01252 0.01265 -0.03144

Pb2 moved by -0.00166 -0.00110 -0.01487
O1 -0.00806 -0.00501 -0.01483
O2 0.00077 0.00044 0.00133
O3 0.00366 0.00306 -0.00683
O4 -0.00044 0.00036 0.00054
O5 -0.00247 -0.00296 -0.01869
O6 0.00032 0.00307 0.00069
O7 -0.00002 -0.00005 0.00131
O8 0.00011 0.00239 0.00259
O9 -0.00034 -0.00032 0.00332
O10 -0.00090 -0.00059 0.00057
O11 0.00112 0.00105 0.00349
O12 -0.00098 0.00088 0.00038
O13 -0.00105 -0.00017 0.00189
O14 -0.00048 0.00081 0.00316
O15 0.00133 0.00042 0.00097
O16 0.00099 -0.00245 0.00051
O17 -0.00069 0.00006 0.00203
O18 -0.00009 0.00067 0.00111
O19 -0.00059 -0.00215 0.00116
O20 0.00157 0.00501 0.00001
O21 -0.00030 0.00254 0.00357
O22 0.00833 -0.00341 -0.02169
O23 0.00049 -0.00001 0.00467
O24 -0.00713 -0.01412 -0.04717
K1 0.00114 0.00320 0.00094
K2 -0.00084 0.00029 0.00208
K3 0.00006 -0.00061 -0.00187
K4 0.00003 -0.00038 -0.00179
K5 0.00007 -0.00006 -0.00128
K6 -0.00013 0.00010 -0.00116
K7 0.00169 0.00140 -0.01146
K8 -0.00138 0.00080 -0.00429
Ag1 0.00067 0.00374 0.00266
Ag2 0.00003 0.00039 -0.00040
Ag3 0.00125 -0.00118 -0.00211
Ag4 0.00006 -0.00071 0.00031
Au1 -0.00060 0.00114 -0.00211
Au2 0.00177 -0.00055 -0.00037
Au3 -0.00035 0.00132 -0.00037
Au4 -0.00040 0.00029 0.00043
Pb1 0.00121 -0.00161 -0.00681
Pb2 0.00978 0.04347 0.09112
Pb3 -0.00098 -0.00176 -0.00386
Pb4 -0.00079 -0.00056 -0.00209
Pb5 -0.00040 -0.00184 -0.00032
Pb6 -0.00096 -0.00125 -0.00112
Pb7 0.00033 -0.00181 -0.00229
Pb8 0.00283 0.00006 -0.00220
Pb9 -0.00054 -0.00044 -0.00436
Pb10 0.00269 -0.02116 0.00245
Pb11 0.00053 0.00098 -0.00175
Pb12 -0.01192 -0.01275 0.02793

Pb3 moved by 0.01500 0.00000 0.00002
O1 0.00224 -0.00560 -0.00287
O2 0.02341 0.00569 0.03203
O3 0.00197 -0.00121 0.00125
O4 0.02525 -0.02716 0.01564
O5 0.00022 -0.00138 0.00140
O6 0.02855 0.01559 -0.02372
O7 0.02433 0.00397 0.02902
O8 0.00319 -0.00154 -0.00153
O9 0.02659 -0.02688 0.01735
O10 -0.00060 -0.00118 -0.00055
O11 0.03340 0.01539 -0.02459
O12 -0.00119 -0.00080 -0.00152
O13 -0.00076 -0.00054 -0.00124
O14 -0.00007 0.00047 -0.00026
O15 0.00155 0.00013 -0.00102
O16 0.00111 -0.00269 -0.00130
O17 -0.00080 -0.00128 -0.00133
O18 -0.00026 0.00004 -0.00171
O19 -0.00052 -0.00115 -0.00178
O20 -0.00012 -0.00012 -0.00106
O21 -0.00038 0.00226 0.00092
O22 -0.00153 0.00052 0.00020
O23 0.00056 -0.00031 0.00076
O24 0.00095 0.00041 -0.00076
K1 0.00376 0.00021 0.00085
K2 -0.00461 0.00274 -0.00585
K3 0.00380 -0.00128 0.00058
K4 -0.00471 0.00220 -0.00551
K5 0.00018 -0.00042 0.00110
K6 -0.00023 -0.00014 0.00128
K7 -0.00019 0.00076 0.00015
K8 -0.00002 0.00005 0.00006
Ag1 0.00000 -0.00020 0.00012
Ag2 -0.01145 -0.00407 -0.00515
Ag3 0.00011 -0.00023 -0.00039
Ag4 -0.00065 0.00047 0.00135
Au1 -0.00763 0.00546 0.00100
Au2 -0.00713 0.00597 0.00108
Au3 -0.00012 0.00119 -0.00098
Au4 0.00007 0.00072 -0.00006
Pb1 0.06909 -0.00912 0.00324
Pb2 0.00040 0.00039 0.00166
Pb3 -0.27587 0.03076 -0.04142
Pb4 -0.00158 0.00085 0.00102
Pb5 0.06806 -0.01201 0.00628
Pb6 0.00071 0.00047 0.00384
Pb7 -0.00016 -0.00096 0.00086
Pb8 0.00229 0.00095 0.00030
Pb9 0.00014 0.00003 0.00068
Pb10 -0.00248 0.00044 0.00019
Pb11 0.00004 0.00117 0.00074
Pb12 0.00110 0.00097 -0.00036

Pb3 moved by -0.01500 0.00000 -0.00002
O1 -0.00296 0.00152 0.00093
O2 -0.02484 -0.00384 -0.02915
O3 0.00159 -0.00050 0.00078
O4 -0.02603 0.02629 -0.01612
O5 0.00031 0.00047 0.00062
O6 -0.03286 -0.01507 0.02516
O7 -0.02353 -0.00591 -0.03190
O8 -0.00193 0.00522 0.00218
O9 -0.02518 0.02742 -0.01485
O10 -0.00088 -0.00054 -0.00114
O11 -0.02752 -0.01511 0.02412
O12 -0.00113 0.00105 -0.00220
O13 -0.00084 -0.00035 0.00012
O14 -0.00027 0.00062 0.00141
O15 0.00140 0.00031 0.00001
O16 0.00103 -0.00254 -0.00031
O17 -0.00076 0.00001 0.00094
O18 -0.00019 0.00049 -0.00015
O19 -0.00073 -0.00098 -0.00011
O20 -0.00025 0.00017 0.00037
O21 -0.00046 0.00242 0.00192
O22 -0.00173 0.00084 0.00154
O23 0.00064 0.00015 0.00232
O24 0.00098 0.00169 0.00144
K1 -0.00357 0.00110 -0.00064
K2 0.00481 -0.00316 0.00536
K3 -0.00356 -0.00038 -0.00096
K4 0.00461 -0.00346 0.00546
K5 0.00014 -0.00024 -0.00016
K6 -0.00020 -0.00002 -0.00002
K7 -0.00023 0.00095 -0.00114
K8 0.00001 0.00018 -0.00125
Ag1 0.00006 0.00028 0.00002
Ag2 0.01141 0.00401 0.00507
Ag3 0.00065 -0.00067 -0.00125
Ag4 -0.00008 -0.00003 0.00054
Au1 0.00718 -0.00542 -0.00078
Au2 0.00770 -0.00455 -0.00064
Au3 -0.00010 0.00159 -0.00041
Au4 -0.00011 0.00062 0.00019
Pb1 -0.06865 0.01199 -0.00687
Pb2 0.00162 -0.00127 -0.00016
Pb3 0.27573 -0.03071 0.04037
Pb4 -0.00054 -0.00071 -0.00088
Pb5 -0.06944 0.00912 -0.00389
Pb6 -0.00116 -0.00132 0.00135
Pb7 0.00010 -0.00138 -0.00056
Pb8 0.00264 0.00047 -0.00052
Pb9 -0.00037 -0.00046 -0.00182
Pb10 -0.00208 -0.00008 -0.00065
Pb11 0.00030 0.00077 -0.00068
Pb12 -0.00076 -0.00108 -0.00299

Pb3 moved by 0.00120 0.01495 0.00000
O1 0.00053 -0.00602 -0.00271
O2 0.01296 0.01842 0.02275
O3 0.00196 -0.00112 0.00213
O4 -0.02737 0.06302 -0.02419
O5 0.00018 -0.00232 0.00213
O6 0.00986 0.02715 -0.00653
O7 0.01395 0.01744 0.02081
O8 0.00150 -0.00195 -0.00142
O9 -0.02995 0.06848 -0.02482
O10 -0.00061 -0.00110 0.00036
O11 0.00994 0.02551 -0.00504
O12 -0.00126 -0.00176 -0.00084
O13 -0.00081 -0.00063 -0.00150
O14 -0.00002 0.00044 -0.00065
O15 0.00166 0.00007 -0.00169
O16 0.00113 -0.00272 -0.00154
O17 -0.00081 -0.00178 -0.00188
O18 -0.00028 -0.00005 -0.00207
O19 -0.00047 -0.00117 -0.00217
O20 -0.00016 -0.00027 -0.00134
O21 -0.00036 0.00222 0.00068
O22 -0.00151 0.00028 -0.00059
O23 0.00055 -0.00040 0.00039
O24 0.00094 -0.00014 -0.00132
K1 -0.00097 -0.00005 -0.00508
K2 0.00227 0.00240 -0.01510
K3 -0.00097 -0.00165 -0.00528
K4 0.00212 0.00170 -0.01487
K5 0.00020 -0.00046 0.00141
K6 -0.00025 -0.00017 0.00159
K7 -0.00018 0.00073 0.00047
K8 -0.00004 0.00002 0.00038
Ag1 -0.00016 -0.00059 0.00038
Ag2 0.01970 0.04639 0.00489
Ag3 -0.00001 -0.00015 -0.00019
Ag4 -0.00078 0.00057 0.00154
Au1 -0.00574 0.00973 0.01040
Au2 -0.00530 0.01022 0.01063
Au3 -0.00035 0.00079 -0.00091
Au4 0.00012 0.00074 -0.00012
Pb1 -0.00561 -0.00363 0.01298
Pb2 0.00121 0.00180 0.00242
Pb3 0.00874 -0.27294 -0.00033
Pb4 -0.00080 0.00221 0.00180
Pb5 -0.00673 -0.00519 0.01628
Pb6 0.00092 0.00165 0.00408
Pb7 -0.00021 -0.00088 0.00119
Pb8 0.00225 0.00101 0.00025
Pb9 0.00025 0.00013 0.00127
Pb10 -0.00254 0.00052 0.00012
Pb11 -0.00002 0.00126 0.00107
Pb12 0.00131 0.00221 -0.00021

Pb3 moved by -0.00120 -0.01495 0.00000
O1 -0.00123 0.00194 0.00078
O2 -0.01410 -0.01717 -0.02034
O3 0.00161 -0.00059 -0.00010
O4 0.02980 -0.06832 0.02548
O5 0.00035 0.00140 -0.00011
O6 -0.00928 -0.02515 0.00554
O7 -0.01345 -0.01879 -0.02328
O8 -0.00025 0.00562 0.00206
O9 0.02813 -0.06353 0.02554
O10 -0.00088 -0.00063 -0.00205
O11 -0.00893 -0.02670 0.00699
O12 -0.00105 0.00202 -0.00287
O13 -0.00079 -0.00026 0.00038
O14 -0.00032 0.00065 0.00181
O15 0.00129 0.00037 0.00069
O16 0.00101 -0.00250 -0.00008
O17 -0.00075 0.00051 0.00149
O18 -0.00017 0.00059 0.00021
O19 -0.00078 -0.00096 0.00028
O20 -0.00021 0.00031 0.00065
O21 -0.00048 0.00246 0.00216
O22 -0.00175 0.00108 0.00232
O23 0.00066 0.00024 0.00269
O24 0.00098 0.00223 0.00200
K1 0.00119 0.00141 0.00522
K2 -0.00215 -0.00281 0.01484
K3 0.00118 -0.00007 0.00497
K4 -0.00214 -0.00298 0.01460
K5 0.00013 -0.00021 -0.00047
K6 -0.00018 0.00000 -0.00033
K7 -0.00025 0.00099 -0.00146
K8 0.00003 0.00021 -0.00158
Ag1 0.00022 0.00068 -0.00024
Ag2 -0.01975 -0.04646 -0.00497
Ag3 0.00078 -0.00075 -0.00146
Ag4 0.00006 -0.00013 0.00035
Au1 0.00525 -0.00966 -0.01003
Au2 0.00591 -0.00884 -0.01035
Au3 0.00013 0.00199 -0.00048
Au4 -0.00016 0.00060 0.00025
Pb1 0.00608 0.00522 -0.01699
Pb2 0.00082 -0.00268 -0.00093
Pb3 -0.00888 0.27302 -0.00065
Pb4 -0.00133 -0.00207 -0.00164
Pb5 0.00532 0.00358 -0.01351
Pb6 -0.00137 -0.00251 0.00110
Pb7 0.00016 -0.00146 -0.00089
Pb8 0.00268 0.00041 -0.00046
Pb9 -0.00049 -0.00056 -0.00240
Pb10 -0.00202 -0.00016 -0.00059
Pb11 0.00036 0.00069 -0.00101
Pb12 -0.00098 -0.00232 -0.00314

Pb3 moved by 0.00166 0.00110 0.01487
O1 0.00496 -0.00533 -0.00633
O2 0.03256 0.01334 0.08585
O3 0.00263 -0.00156 -0.00213
O4 0.00565 -0.01425 0.03056
O5 -0.00051 -0.00174 -0.00302
O6 -0.00618 0.00207 0.03482
O7 0.03014 0.00947 0.07665
O8 0.00577 -0.00106 -0.00474
O9 0.00728 -0.01550 0.03292
O10 -0.00020 -0.00163 -0.00348
O11 -0.00608 0.00062 0.03646
O12 -0.00187 -0.00119 -0.00591
O13 -0.00032 -0.00094 -0.00505
O14 0.00030 0.00006 -0.00388
O15 0.00169 -0.00004 -0.00305
O16 0.00131 -0.00302 -0.00342
O17 -0.00097 -0.00189 -0.00443
O18 -0.00044 -0.00102 -0.00506
O19 -0.00010 -0.00158 -0.00542
O20 0.00036 -0.00066 -0.00494
O21 -0.00017 0.00191 -0.00122
O22 -0.00113 0.00053 -0.00224
O23 0.00038 -0.00138 -0.00261
O24 0.00076 -0.00017 -0.00392
K1 0.00299 -0.00300 0.00195
K2 -0.00466 -0.01269 0.01539
K3 0.00294 -0.00443 0.00187
K4 -0.00454 -0.01243 0.01533
K5 0.00031 -0.00083 0.00369
K6 -0.00036 -0.00041 0.00394
K7 -0.00007 0.00035 0.00277
K8 -0.00014 -0.00025 0.00272
Ag1 0.00026 -0.00018 0.00080
Ag2 -0.00598 0.00085 -0.00671
Ag3 -0.00116 0.00085 0.00151
Ag4 -0.00198 0.00168 0.00315
Au1 -0.01472 0.01794 0.01876
Au2 -0.01407 0.01831 0.01841
Au3 0.00039 0.00154 -0.00123
Au4 0.00045 0.00089 -0.00063
Pb1 0.01704 0.01058 -0.03233
Pb2 0.00041 0.00096 0.00427
Pb3 -0.06857 -0.01363 -0.29237
Pb4 -0.00148 0.00136 0.00347
Pb5 0.01553 0.00847 -0.02825
Pb6 0.00122 0.00090 0.00983
Pb7 -0.00071 0.00000 0.00398
Pb8 0.00179 0.00189 0.00379
Pb9 0.00129 0.00117 0.00609
Pb10 -0.00317 0.00146 0.00372
Pb11 -0.00052 0.00212 0.00387
Pb12 0.00173 0.00148 0.00577

Pb3 moved by -0.00166 -0.00110 -0.01487
O1 -0.00561 0.00121 0.00434
O2 -0.03043 -0.00921 -0.07690
O3 0.00095 -0.00015 0.00415
O4 -0.00665 0.01469 -0.03169
O5 0.00103 0.00083 0.00503
O6 0.00675 -0.00035 -0.03595
O7 -0.03289 -0.01373 -0.08558
O8 -0.00457 0.00478 0.00543
O9 -0.00565 0.01474 -0.02976
O10 -0.00128 -0.00009 0.00180
O11 0.00712 -0.00153 -0.03437
O12 -0.00043 0.00144 0.00220
O13 -0.00128 0.00005 0.00393
O14 -0.00064 0.00103 0.00503
O15 0.00127 0.00048 0.00204
O16 0.00083 -0.00220 0.00181
O17 -0.00060 0.00061 0.00404
O18 -0.00001 0.00156 0.00321
O19 -0.00115 -0.00055 0.00352
O20 -0.00073 0.00071 0.00425
O21 -0.00067 0.00277 0.00406
O22 -0.00213 0.00084 0.00398
O23 0.00083 0.00122 0.00568
O24 0.00117 0.00228 0.00460
K1 -0.00272 0.00429 -0.00183
K2 0.00466 0.01191 -0.01547
K3 -0.00278 0.00278 -0.00217
K4 0.00463 0.01153 -0.01580
K5 0.00001 0.00016 -0.00275
K6 -0.00007 0.00024 -0.00268
K7 -0.00035 0.00136 -0.00376
K8 0.00013 0.00048 -0.00391
Ag1 -0.00020 0.00027 -0.00066
Ag2 0.00594 -0.00092 0.00663
Ag3 0.00193 -0.00175 -0.00316
Ag4 0.00125 -0.00124 -0.00126
Au1 0.01414 -0.01754 -0.01809
Au2 0.01477 -0.01726 -0.01841
Au3 -0.00062 0.00124 -0.00016
Au4 -0.00049 0.00045 0.00076
Pb1 -0.01625 -0.00874 0.02787
Pb2 0.00162 -0.00186 -0.00278
Pb3 0.06837 0.01373 0.29128
Pb4 -0.00064 -0.00120 -0.00330
Pb5 -0.01725 -0.01032 0.03146
Pb6 -0.00167 -0.00174 -0.00467
Pb7 0.00065 -0.00234 -0.00367
Pb8 0.00314 -0.00047 -0.00401
Pb9 -0.00152 -0.00160 -0.00723
Pb10 -0.00139 -0.00110 -0.00417
Pb11 0.00086 -0.00017 -0.00381
Pb12 -0.00139 -0.00159 -0.00909

Pb4 moved by 0.01500 0.00000 0.00002
O1 -0.00040 -0.00197 -0.00068
O2 -0.00079 0.00080 0.00121
O3 0.00174 -0.00083 0.00122
O4 -0.00069 0.00019 -0.00052
O5 0.00029 -0.00037 0.00128
O6 0.00037 0.00086 -0.00020
O7 -0.00165 0.00289 0.00188
O8 -0.00976 0.00789 -0.00257
O9 0.00076 -0.00018 0.00162
O10 -0.00377 -0.01034 -0.00355
O11 0.00024 -0.00053 0.00105
O12 0.01326 -0.01038 0.00050
O13 -0.00170 0.00313 0.00272
O14 -0.00013 0.00072 0.00082
O15 -0.00871 -0.00206 -0.00760
O16 0.00100 -0.00250 -0.00067
O17 0.01277 0.00083 0.00714
O18 -0.00025 0.00043 -0.00075
O19 -0.00067 -0.00103 -0.00066
O20 -0.00022 0.00007 -0.00004
O21 -0.00047 0.00238 0.00160
O22 -0.00166 0.00070 0.00109
O23 0.00065 0.00009 0.00188
O24 0.00097 0.00113 0.00061
K1 0.00011 0.00070 -0.00014
K2 0.00006 -0.00021 -0.00039
K3 -0.00229 0.00109 -0.00052
K4 0.00172 -0.00079 0.00074
K5 -0.00199 -0.00090 -0.00136
K6 0.00144 -0.00051 0.00138
K7 -0.00022 0.00089 -0.00072
K8 0.00000 0.00014 -0.00082
Ag1 0.00001 0.00006 0.00002
Ag2 -0.00010 -0.00007 0.00000
Ag3 0.00111 -0.00067 -0.00064
Ag4 -0.00026 0.00013 0.00080
Au1 -0.00009 -0.00011 0.00010
Au2 0.00824 -0.01033 -0.00653
Au3 0.00910 0.01355 0.00504
Au4 -0.00004 0.00067 0.00013
Pb1 0.00033 0.00093 -0.00240
Pb2 0.00106 -0.00052 0.00048
Pb3 -0.00060 0.00035 -0.00090
Pb4 -0.07379 0.00721 -0.00606
Pb5 -0.00014 -0.00107 0.00064
Pb6 0.06704 -0.00578 0.01346
Pb7 0.00000 -0.00132 -0.00013
Pb8 -0.00976 0.00418 -0.00575
Pb9 -0.00025 -0.00034 -0.00096
Pb10 -0.00222 0.00010 -0.00049
Pb11 0.00023 0.00088 -0.00021
Pb12 0.00007 -0.00017 -0.00214

Pb4 moved by -0.01500 0.00000 -0.00002
O1 -0.00027 -0.00214 -0.00126
O2 -0.00064 0.00071 0.00067
O3 0.00182 -0.00088 0.00080
O4 -0.00035 0.00027 -0.00035
O5 0.00024 -0.00055 0.00073
O6 0.00037 0.00097 -0.00084
O7 0.00252 -0.00448 -0.00375
O8 0.00992 -0.00472 0.00373
O9 0.00091 -0.00064 0.00127
O10 0.00224 0.00862 0.00188
O11 0.00061 -0.00050 0.00095
O12 -0.01506 0.00958 -0.00434
O13 0.00010 -0.00401 -0.00386
O14 -0.00022 0.00037 0.00032
O15 0.01266 0.00260 0.00595
O16 0.00113 -0.00272 -0.00096
O17 -0.01484 -0.00275 -0.00828
O18 -0.00021 0.00010 -0.00112
O19 -0.00058 -0.00111 -0.00125
O20 -0.00015 -0.00002 -0.00067
O21 -0.00037 0.00230 0.00124
O22 -0.00160 0.00066 0.00064
O23 0.00056 -0.00026 0.00119
O24 0.00095 0.00096 0.00005
K1 0.00011 0.00064 0.00027
K2 0.00007 -0.00027 0.00003
K3 0.00254 -0.00278 0.00015
K4 -0.00178 -0.00042 -0.00092
K5 0.00227 0.00023 0.00235
K6 -0.00185 0.00032 -0.00013
K7 -0.00021 0.00082 -0.00026
K8 -0.00001 0.00009 -0.00036
Ag1 0.00005 0.00002 0.00012
Ag2 0.00006 0.00000 -0.00008
Ag3 -0.00034 -0.00022 -0.00101
Ag4 -0.00047 0.00032 0.00110
Au1 -0.00043 0.00024 0.00024
Au2 -0.00773 0.01172 0.00705
Au3 -0.00918 -0.01057 -0.00646
Au4 0.00000 0.00067 -0.00001
Pb1 0.00020 0.00094 -0.00171
Pb2 0.00097 -0.00035 0.00102
Pb3 0.00043 -0.00028 -0.00013
Pb4 0.07174 -0.00433 0.00759
Pb5 -0.00131 -0.00082 0.00221
Pb6 -0.06751 0.00390 -0.00888
Pb7 -0.00005 -0.00102 0.00044
Pb8 0.01466 -0.00257 0.00565
Pb9 0.00002 -0.00008 -0.00016
Pb10 -0.00234 0.00027 0.00004
Pb11 0.00012 0.00107 0.00028
Pb12 0.00027 0.00007 -0.00119

Pb4 moved by 0.00120 0.01495 0.00000
O1 -0.00019 -0.00219 -0.00160
O2 -0.00061 0.00043 0.00048
O3 0.00187 -0.00091 0.00051
O4 -0.00012 0.00003 -0.00141
O5 0.00021 -0.00065 0.00036
O6 0.00022 -0.00029 -0.00162
O7 -0.00248 -0.00051 -0.00180
O8 0.01052 0.02138 0.00148
O9 0.00115 -0.00094 0.00264
O10 0.00109 -0.01194 -0.00012
O11 0.00011 -0.00203 0.00177
O12 -0.00839 0.05118 -0.00786
O13 -0.00010 -0.00205 -0.00384
O14 -0.00037 0.00020 0.00031
O15 -0.01361 0.01171 0.00256
O16 0.00105 -0.00265 -0.00116
O17 0.00455 0.02042 0.01978
O18 -0.00027 0.00003 -0.00154
O19 -0.00055 -0.00116 -0.00164
O20 -0.00011 -0.00008 -0.00106
O21 -0.00029 0.00227 0.00104
O22 -0.00155 0.00064 0.00037
O23 0.00047 -0.00042 0.00084
O24 0.00093 0.00087 -0.00029
K1 0.00012 0.00060 0.00062
K2 0.00005 -0.00032 0.00035
K3 0.00153 0.00954 -0.00523
K4 -0.00100 0.00255 -0.00265
K5 -0.00036 -0.00251 0.00013
K6 0.00003 -0.00103 0.00047
K7 -0.00020 0.00078 0.00002
K8 -0.00003 0.00005 -0.00008
Ag1 0.00007 0.00001 0.00018
Ag2 -0.00026 -0.00055 0.00002
Ag3 0.00003 0.00074 -0.00073
Ag4 -0.00061 0.00045 0.00128
Au1 -0.00067 0.00037 0.00030
Au2 0.00081 -0.00593 -0.00490
Au3 0.00604 0.00562 0.00006
Au4 0.00005 0.00072 -0.00004
Pb1 0.00021 0.00140 -0.00216
Pb2 0.00091 -0.00025 0.00135
Pb3 0.00065 0.00212 0.00049
Pb4 -0.00144 -0.13152 -0.03722
Pb5 -0.00107 0.00036 0.00372
Pb6 -0.00112 -0.00293 0.01581
Pb7 -0.00002 -0.00067 0.00080
Pb8 0.00463 0.03538 0.01847
Pb9 0.00007 -0.00003 0.00034
Pb10 -0.00241 0.00038 0.00037
Pb11 0.00005 0.00116 0.00062
Pb12 0.00037 0.00019 -0.00060

Pb4 moved by -0.00120 -0.01495 0.00000
O1 -0.00049 -0.00190 -0.00032
O2 -0.00082 0.00108 0.00141
O3 0.00170 -0.00080 0.00153
O4 -0.00093 0.00045 0.00057
O5 0.00032 -0.00027 0.00167
O6 0.00053 0.00215 0.00061
O7 0.00325 -0.00104 -0.00013
O8 -0.00984 -0.01787 -0.00065
O9 0.00051 0.00011 0.00022
O10 -0.00246 0.01017 -0.00149
O11 0.00077 0.00104 0.00022
O12 0.00816 -0.05555 0.00401
O13 -0.00158 0.00113 0.00273
O14 0.00004 0.00090 0.00085
O15 0.01645 -0.01103 -0.00346
O16 0.00108 -0.00258 -0.00046
O17 -0.00671 -0.02239 -0.02137
O18 -0.00018 0.00051 -0.00032
O19 -0.00070 -0.00097 -0.00024
O20 -0.00027 0.00013 0.00037
O21 -0.00055 0.00241 0.00181
O22 -0.00171 0.00073 0.00137
O23 0.00074 0.00026 0.00225
O24 0.00099 0.00123 0.00097
K1 0.00010 0.00074 -0.00050
K2 0.00007 -0.00016 -0.00073
K3 -0.00134 -0.01126 0.00509
K4 0.00097 -0.00376 0.00252
K5 0.00067 0.00184 0.00085
K6 -0.00045 0.00087 0.00080
K7 -0.00023 0.00094 -0.00102
K8 0.00001 0.00018 -0.00112
Ag1 -0.00001 0.00008 -0.00004
Ag2 0.00022 0.00049 -0.00010
Ag3 0.00074 -0.00164 -0.00092
Ag4 -0.00011 -0.00001 0.00061
Au1 0.00015 -0.00025 0.00003
Au2 -0.00019 0.00724 0.00516
Au3 -0.00625 -0.00292 -0.00151
Au4 -0.00009 0.00062 0.00017
Pb1 0.00031 0.00047 -0.00195
Pb2 0.00112 -0.00062 0.00014
Pb3 -0.00082 -0.00208 -0.00153
Pb4 -0.00157 0.13724 0.03872
Pb5 -0.00040 -0.00231 -0.00090
Pb6 0.00064 0.00233 -0.01067
Pb7 -0.00004 -0.00168 -0.00050
Pb8 0.00038 -0.03432 -0.01907
Pb9 -0.00032 -0.00041 -0.00149
Pb10 -0.00214 -0.00002 -0.00084
Pb11 0.00030 0.00078 -0.00056
Pb12 -0.00004 -0.00030 -0.00276

Pb4 moved by 0.00166 0.00110 0.01487
O1 0.00019 -0.00268 -0.00326
O2 -0.00026 -0.00002 -0.00133
O3 0.00209 -0.00106 -0.00071
O4 0.00078 0.00012 -0.00232
O5 0.00007 -0.00120 -0.00122
O6 -0.00040 -0.00074 -0.00303
O7 -0.00124 -0.00051 -0.00130
O8 0.00719 0.00416 0.01627
O9 0.00071 -0.00050 0.00059
O10 -0.00121 -0.00179 0.00598
O11 0.00055 -0.00274 -0.00008
O12 0.00117 0.00482 0.01759
O13 -0.00238 -0.00542 -0.00139
O14 -0.00031 0.00159 -0.00139
O15 -0.00562 0.00502 0.01726
O16 0.00095 -0.00280 -0.00293
O17 0.00763 0.01496 0.04864
O18 -0.00010 0.00018 -0.00403
O19 -0.00029 -0.00135 -0.00353
O20 0.00009 -0.00036 -0.00286
O21 -0.00032 0.00217 0.00010
O22 -0.00136 0.00051 -0.00091
O23 0.00044 -0.00052 -0.00051
O24 0.00086 0.00037 -0.00189
K1 0.00015 0.00043 0.00180
K2 0.00002 -0.00049 0.00151
K3 -0.00084 -0.00290 -0.00139
K4 0.00085 -0.00109 -0.00278
K5 -0.00181 -0.00131 0.01081
K6 0.00124 -0.00096 0.00421
K7 -0.00013 0.00058 0.00127
K8 -0.00009 -0.00009 0.00119
Ag1 0.00016 -0.00010 0.00045
Ag2 -0.00009 -0.00047 0.00029
Ag3 -0.00009 0.00059 -0.00003
Ag4 -0.00126 0.00104 0.00215
Au1 -0.00176 0.00133 0.00065
Au2 0.00041 -0.00033 0.00235
Au3 0.00018 -0.00540 -0.00030
Au4 0.00036 0.00106 -0.00029
Pb1 -0.00009 0.00182 -0.00034
Pb2 0.00066 0.00027 0.00291
Pb3 0.00085 0.00186 0.00267
Pb4 -0.01450 -0.04541 -0.09126
Pb5 -0.00181 0.00182 0.00660
Pb6 0.01487 0.01133 -0.02606
Pb7 -0.00033 -0.00109 0.00195
Pb8 -0.00444 0.02192 -0.00178
Pb9 0.00028 0.00000 0.00318
Pb10 -0.00276 0.00089 0.00188
Pb11 -0.00019 0.00160 0.00246
Pb12 0.00093 0.00088 0.00211

Pb4 moved by -0.00166 -0.00110 -0.01487
O1 -0.00086 -0.00142 0.00131
O2 -0.00117 0.00153 0.00321
O3 0.00147 -0.00065 0.00273
O4 -0.00179 0.00035 0.00145
O5 0.00046 0.00027 0.00324
O6 0.00112 0.00256 0.00199
O7 0.00203 -0.00106 -0.00056
O8 -0.00585 -0.00030 -0.01547
O9 0.00094 -0.00033 0.00230
O10 -0.00024 0.00010 -0.00764
O11 0.00032 0.00169 0.00209
O12 -0.00367 -0.00417 -0.02129
O13 0.00076 0.00458 0.00020
O14 -0.00002 -0.00053 0.00253
O15 0.00896 -0.00456 -0.01839
O16 0.00119 -0.00242 0.00132
O17 -0.01098 -0.01864 -0.05234
O18 -0.00036 0.00034 0.00217
O19 -0.00096 -0.00078 0.00162
O20 -0.00046 0.00041 0.00215
O21 -0.00052 0.00251 0.00273
O22 -0.00190 0.00085 0.00264
O23 0.00077 0.00035 0.00357
O24 0.00106 0.00171 0.00255
K1 0.00007 0.00091 -0.00166
K2 0.00011 0.00000 -0.00188
K3 0.00104 0.00121 0.00102
K4 -0.00088 -0.00011 0.00256
K5 0.00218 0.00066 -0.01007
K6 -0.00169 0.00079 -0.00297
K7 -0.00030 0.00113 -0.00225
K8 0.00008 0.00032 -0.00237
Ag1 -0.00010 0.00019 -0.00031
Ag2 0.00005 0.00040 -0.00037
Ag3 0.00085 -0.00148 -0.00160
Ag4 0.00053 -0.00059 -0.00025
Au1 0.00123 -0.00120 -0.00032
Au2 0.00035 0.00157 -0.00203
Au3 -0.00042 0.00818 -0.00105
Au4 -0.00040 0.00028 0.00042
Pb1 0.00061 0.00006 -0.00377
Pb2 0.00137 -0.00114 -0.00140
Pb3 -0.00102 -0.00179 -0.00371
Pb4 0.01403 0.04768 0.09463
Pb5 0.00031 -0.00367 -0.00364
Pb6 -0.01560 -0.01221 0.03142
Pb7 0.00028 -0.00124 -0.00163
Pb8 0.00942 -0.02077 0.00161
Pb9 -0.00051 -0.00042 -0.00429
Pb10 -0.00180 -0.00052 -0.00233
Pb11 0.00053 0.00035 -0.00240
Pb12 -0.00059 -0.00098 -0.00545

Pb5 moved by 0.01500 0.00000 0.00002
O1 -0.00069 -0.00165 -0.00056
O2 -0.00178 0.00421 0.00341
O3 0.00169 -0.00074 0.00129
O4 -0.00427 0.00010 -0.01267
O5 0.00027 -0.00031 0.00129
O6 0.01296 0.00227 0.00786
O7 -0.01457 0.00396 -0.00277
O8 -0.00098 0.00539 0.00341
O9 -0.00004 -0.00608 -0.00032
O10 -0.00072 -0.00058 -0.00067
O11 0.01704 -0.01215 0.00199
O12 -0.00143 0.00020 -0.00179
O13 -0.00086 -0.00041 -0.00019
O14 -0.00021 0.00058 0.00095
O15 0.00129 0.00025 -0.00057
O16 0.00105 -0.00258 -0.00058
O17 -0.00070 -0.00047 0.00034
O18 -0.00021 0.00037 -0.00058
O19 -0.00067 -0.00102 -0.00057
O20 -0.00024 0.00008 0.00003
O21 -0.00044 0.00238 0.00165
O22 -0.00168 0.00073 0.00113
O23 0.00062 0.00003 0.00189
O24 0.00098 0.00118 0.00071
K1 -0.00233 -0.00004 -0.00172
K2 0.00198 -0.00079 0.00034
K3 -0.00212 0.00130 -0.00103
K4 0.00161 -0.00083 0.00067
K5 0.00016 -0.00028 0.00019
K6 -0.00022 -0.00004 0.00034
K7 -0.00023 0.00090 -0.00078
K8 0.00000 0.00015 -0.00088
Ag1 0.00002 0.00007 0.00004
Ag2 0.01004 0.00713 0.00431
Ag3 0.00051 -0.00057 -0.00102
Ag4 -0.00023 0.00010 0.00076
Au1 0.00058 -0.00053 0.00048
Au2 0.00755 -0.00954 -0.00499
Au3 -0.00026 0.00130 -0.00052
Au4 -0.00006 0.00065 0.00012
Pb1 -0.01290 0.00707 -0.00562
Pb2 0.00111 -0.00051 0.00040
Pb3 0.06862 -0.01095 0.00947
Pb4 -0.00048 -0.00031 -0.00101
Pb5 -0.07933 0.01032 -0.00162
Pb6 -0.00086 -0.00011 0.00226
Pb7 0.00003 -0.00127 -0.00017
Pb8 0.00257 0.00064 -0.00046
Pb9 -0.00024 -0.00033 -0.00113
Pb10 -0.00221 0.00007 -0.00055
Pb11 0.00023 0.00088 -0.00030
Pb12 0.00002 -0.00020 -0.00226

Pb5 moved by -0.01500 0.00000 -0.00002
O1 0.00001 -0.00245 -0.00136
O2 0.00036 -0.00271 -0.00149
O3 0.00188 -0.00097 0.00075
O4 0.00144 0.00017 0.01300
O5 0.00027 -0.00061 0.00075
O6 -0.01168 0.00025 -0.00811
O7 0.01596 -0.00527 0.00057
O8 0.00214 -0.00168 -0.00279
O9 0.00174 0.00521 0.00315
O10 -0.00076 -0.00114 -0.00104
O11 -0.01662 0.01213 0.00011
O12 -0.00088 0.00007 -0.00193
O13 -0.00074 -0.00048 -0.00091
O14 -0.00013 0.00051 0.00022
O15 0.00168 0.00020 -0.00042
O16 0.00109 -0.00264 -0.00103
O17 -0.00087 -0.00079 -0.00072
O18 -0.00024 0.00017 -0.00127
O19 -0.00058 -0.00111 -0.00131
O20 -0.00014 -0.00003 -0.00071
O21 -0.00040 0.00231 0.00121
O22 -0.00159 0.00064 0.00061
O23 0.00058 -0.00019 0.00120
O24 0.00094 0.00092 -0.00002
K1 0.00258 0.00139 0.00180
K2 -0.00188 0.00032 -0.00069
K3 0.00229 -0.00300 0.00079
K4 -0.00163 -0.00036 -0.00083
K5 0.00016 -0.00038 0.00074
K6 -0.00022 -0.00012 0.00091
K7 -0.00020 0.00081 -0.00023
K8 -0.00002 0.00009 -0.00032
Ag1 0.00004 0.00002 0.00010
Ag2 -0.01019 -0.00735 -0.00430
Ag3 0.00026 -0.00033 -0.00063
Ag4 -0.00049 0.00034 0.00113
Au1 -0.00109 0.00065 -0.00015
Au2 -0.00686 0.01076 0.00510
Au3 0.00004 0.00148 -0.00086
Au4 0.00002 0.00069 0.00001
Pb1 0.01341 -0.00537 0.00140
Pb2 0.00092 -0.00037 0.00108
Pb3 -0.06886 0.01210 -0.00987
Pb4 -0.00166 0.00045 0.00118
Pb5 0.07913 -0.01459 0.00233
Pb6 0.00041 -0.00076 0.00291
Pb7 -0.00008 -0.00107 0.00046
Pb8 0.00236 0.00078 0.00024
Pb9 0.00000 -0.00010 -0.00002
Pb10 -0.00235 0.00029 0.00008
Pb11 0.00012 0.00107 0.00034
Pb12 0.00032 0.00009 -0.00112

Pb5 moved by 0.00120 0.01495 0.00000
O1 -0.00010 -0.00272 -0.00163
O2 -0.00035 -0.00021 -0.00175
O3 0.00181 -0.00098 0.00055
O4 -0.01289 0.01595 0.00297
O5 0.00018 -0.00077 0.00029
O6 0.00608 0.02353 0.02191
O7 0.00826 0.01601 0.00177
O8 -0.00179 0.00163 -0.00047
O9 0.00184 -0.01249 0.00264
O10 -0.00033 -0.00123 0.00036
O11 -0.00926 0.05744 -0.00570
O12 -0.00158 -0.00161 -0.00112
O13 -0.00077 -0.00063 -0.00111
O14 -0.00008 0.00048 -0.00021
O15 0.00188 0.00019 -0.00148
O16 0.00111 -0.00269 -0.00130
O17 -0.00092 -0.00183 -0.00151
O18 -0.00026 0.00005 -0.00169
O19 -0.00053 -0.00116 -0.00175
O20 -0.00010 -0.00012 -0.00117
O21 -0.00038 0.00226 0.00095
O22 -0.00143 0.00068 0.00031
O23 0.00057 -0.00030 0.00080
O24 0.00086 0.00069 -0.00049
K1 -0.00053 -0.00154 0.00004
K2 0.00039 -0.00108 -0.00032
K3 0.00177 0.00804 -0.00670
K4 -0.00106 0.00236 -0.00304
K5 0.00018 -0.00043 0.00112
K6 -0.00023 -0.00017 0.00127
K7 -0.00019 0.00076 0.00010
K8 -0.00003 0.00004 0.00000
Ag1 0.00007 0.00000 0.00019
Ag2 0.00341 0.00545 -0.00102
Ag3 0.00012 -0.00026 -0.00043
Ag4 -0.00065 0.00048 0.00134
Au1 -0.00129 0.00112 0.00036
Au2 -0.00013 -0.00535 -0.00464
Au3 -0.00053 0.00083 -0.00080
Au4 0.00007 0.00072 -0.00006
Pb1 0.00522 0.03721 0.01589
Pb2 0.00095 0.00005 0.00160
Pb3 -0.00515 -0.00458 0.01118
Pb4 -0.00114 0.00141 0.00268
Pb5 0.00596 -0.14089 -0.03581
Pb6 0.00065 0.00156 0.00382
Pb7 -0.00015 -0.00098 0.00083
Pb8 0.00233 0.00113 -0.00012
Pb9 0.00012 0.00002 0.00063
Pb10 -0.00245 0.00045 0.00045
Pb11 0.00005 0.00118 0.00072
Pb12 0.00045 0.00028 -0.00044

Pb5 moved by -0.00120 -0.01495 0.00000
O1 -0.00057 -0.00140 -0.00031
O2 -0.00101 0.00175 0.00365
O3 0.00176 -0.00074 0.00149
O4 0.01201 -0.01565 -0.00393
O5 0.00035 -0.00016 0.00173
O6 -0.00468 -0.02092 -0.02170
O7 -0.00709 -0.01750 -0.00379
O8 0.00305 0.00203 0.00113
O9 -0.00030 0.01173 0.00017
O10 -0.00114 -0.00049 -0.00204
O11 0.00800 -0.05348 0.00769
O12 -0.00075 0.00184 -0.00258
O13 -0.00083 -0.00026 -0.00001
O14 -0.00025 0.00061 0.00136
O15 0.00109 0.00025 0.00047
O16 0.00103 -0.00254 -0.00032
O17 -0.00065 0.00055 0.00111
O18 -0.00019 0.00048 -0.00017
O19 -0.00072 -0.00098 -0.00015
O20 -0.00028 0.00016 0.00047
O21 -0.00046 0.00242 0.00189
O22 -0.00183 0.00068 0.00141
O23 0.00064 0.00014 0.00227
O24 0.00107 0.00140 0.00115
K1 0.00076 0.00287 0.00003
K2 -0.00027 0.00060 -0.00007
K3 -0.00154 -0.00970 0.00623
K4 0.00102 -0.00355 0.00283
K5 0.00014 -0.00024 -0.00018
K6 -0.00020 0.00000 0.00000
K7 -0.00023 0.00095 -0.00109
K8 0.00001 0.00019 -0.00119
Ag1 -0.00001 0.00008 -0.00005
Ag2 -0.00346 -0.00545 0.00097
Ag3 0.00064 -0.00064 -0.00121
Ag4 -0.00007 -0.00004 0.00056
Au1 0.00076 -0.00098 -0.00003
Au2 0.00082 0.00669 0.00505
Au3 0.00029 0.00195 -0.00058
Au4 -0.00011 0.00062 0.00018
Pb1 -0.00471 -0.03494 -0.01960
Pb2 0.00108 -0.00091 -0.00009
Pb3 0.00498 0.00434 -0.01215
Pb4 -0.00098 -0.00122 -0.00249
Pb5 -0.00647 0.13303 0.03737
Pb6 -0.00110 -0.00240 0.00136
Pb7 0.00009 -0.00136 -0.00052
Pb8 0.00261 0.00029 -0.00010
Pb9 -0.00036 -0.00044 -0.00176
Pb10 -0.00211 -0.00009 -0.00091
Pb11 0.00029 0.00077 -0.00066
Pb12 -0.00010 -0.00038 -0.00290

Pb5 moved by 0.00166 0.00110 0.01487
O1 -0.00017 -0.00134 -0.00317
O2 -0.00248 -0.00400 0.00043
O3 0.00178 -0.00107 -0.00145
O4 -0.01181 0.00464 0.02335
O5 0.00037 -0.00052 -0.00209
O6 0.01110 0.01963 0.05164
O7 0.00789 0.00197 0.01265
O8 -0.00078 0.00231 0.00014
O9 -0.00140 -0.00478 0.00926
O10 -0.00078 -0.00095 -0.00147
O11 0.00347 0.00094 0.02068
O12 -0.00109 -0.00206 -0.00324
O13 -0.00059 -0.00084 -0.00294
O14 0.00007 0.00030 -0.00180
O15 0.00235 0.00014 -0.00215
O16 0.00120 -0.00283 -0.00223
O17 -0.00143 -0.00208 -0.00273
O18 -0.00034 -0.00042 -0.00318
O19 -0.00035 -0.00136 -0.00335
O20 0.00014 -0.00032 -0.00295
O21 -0.00029 0.00211 0.00001
O22 -0.00134 0.00075 -0.00068
O23 0.00048 -0.00078 -0.00068
O24 0.00086 0.00073 -0.00166
K1 -0.00181 0.00010 0.01145
K2 0.00145 -0.00093 0.00344
K3 -0.00099 -0.00388 -0.00064
K4 0.00083 -0.00099 -0.00236
K5 0.00023 -0.00062 0.00225
K6 -0.00029 -0.00030 0.00244
K7 -0.00013 0.00058 0.00123
K8 -0.00009 -0.00009 0.00116
Ag1 0.00026 0.00013 0.00038
Ag2 -0.00067 -0.00354 -0.00291
Ag3 -0.00046 0.00026 0.00041
Ag4 -0.00124 0.00103 0.00213
Au1 -0.00098 0.00110 0.00082
Au2 0.00093 -0.00047 0.00246
Au3 -0.00021 0.00117 -0.00094
Au4 0.00024 0.00079 -0.00031
Pb1 -0.00424 0.02234 -0.00508
Pb2 0.00061 -0.00047 0.00256
Pb3 0.01197 0.01289 -0.03021
Pb4 -0.00178 0.00247 0.00514
Pb5 -0.01110 -0.04705 -0.09512
Pb6 0.00062 0.00115 0.00587
Pb7 -0.00039 -0.00054 0.00220
Pb8 0.00208 0.00150 0.00165
Pb9 0.00063 0.00053 0.00301
Pb10 -0.00275 0.00087 0.00223
Pb11 -0.00020 0.00160 0.00211
Pb12 0.00063 0.00022 0.00224

Pb5 moved by -0.00166 -0.00110 -0.01487
O1 -0.00052 -0.00273 0.00125
O2 0.00107 0.00548 0.00153
O3 0.00177 -0.00064 0.00348
O4 0.01021 -0.00417 -0.02400
O5 0.00018 -0.00039 0.00412
O6 -0.00857 -0.01539 -0.04960
O7 -0.00723 -0.00373 -0.01472
O8 0.00202 0.00136 0.00045
O9 0.00302 0.00389 -0.00641
O10 -0.00070 -0.00077 -0.00023
O11 -0.00242 -0.00235 -0.01867
O12 -0.00123 0.00235 -0.00048
O13 -0.00101 -0.00005 0.00184
O14 -0.00040 0.00079 0.00296
O15 0.00059 0.00031 0.00116
O16 0.00094 -0.00239 0.00063
O17 -0.00012 0.00084 0.00236
O18 -0.00011 0.00096 0.00133
O19 -0.00091 -0.00077 0.00147
O20 -0.00051 0.00037 0.00227
O21 -0.00056 0.00257 0.00284
O22 -0.00192 0.00062 0.00243
O23 0.00073 0.00063 0.00377
O24 0.00107 0.00137 0.00235
K1 0.00199 0.00123 -0.01110
K2 -0.00130 0.00045 -0.00379
K3 0.00121 0.00221 0.00039
K4 -0.00087 -0.00020 0.00224
K5 0.00009 -0.00005 -0.00133
K6 -0.00015 0.00014 -0.00118
K7 -0.00030 0.00113 -0.00224
K8 0.00007 0.00032 -0.00236
Ag1 -0.00020 -0.00004 -0.00024
Ag2 0.00062 0.00351 0.00279
Ag3 0.00123 -0.00116 -0.00206
Ag4 0.00052 -0.00059 -0.00025
Au1 0.00050 -0.00098 -0.00049
Au2 -0.00045 0.00187 -0.00214
Au3 -0.00001 0.00162 -0.00045
Au4 -0.00028 0.00055 0.00044
Pb1 0.00474 -0.02023 0.00090
Pb2 0.00142 -0.00042 -0.00109
Pb3 -0.01187 -0.01283 0.02901
Pb4 -0.00032 -0.00237 -0.00508
Pb5 0.00827 0.04305 0.09491
Pb6 -0.00108 -0.00202 -0.00069
Pb7 0.00034 -0.00180 -0.00191
Pb8 0.00286 -0.00008 -0.00187
Pb9 -0.00087 -0.00096 -0.00417
Pb10 -0.00181 -0.00051 -0.00269
Pb11 0.00055 0.00034 -0.00206
Pb12 -0.00030 -0.00034 -0.00561

Pb6 moved by 0.01500 0.00000 0.00002
O1 -0.00016 -0.00225 -0.00176
O2 -0.00057 0.00051 0.00028
O3 0.00188 -0.00092 0.00042
O4 -0.00037 0.00005 -0.00109
O5 0.00021 -0.00070 0.00024
O6 0.00030 0.00022 -0.00161
O7 0.00288 -0.00423 -0.00269
O8 0.02495 0.00563 0.03147
O9 0.00100 -0.00078 0.00169
O10 0.02652 -0.02472 0.01503
O11 0.00041 -0.00139 0.00145
O12 0.02694 0.01494 -0.02478
O13 0.02539 0.00423 0.03244
O14 0.00013 -0.00075 0.00056
O15 0.02799 -0.02138 0.01417
O16 0.00121 -0.00261 -0.00035
O17 0.03557 0.01695 -0.02655
O18 -0.00017 -0.00071 -0.00049
O19 -0.00060 -0.00116 -0.00161
O20 -0.00007 -0.00010 -0.00123
O21 -0.00025 0.00208 0.00091
O22 -0.00154 0.00062 0.00024
O23 0.00034 -0.00099 0.00039
O24 0.00093 0.00083 -0.00044
K1 0.00012 0.00059 0.00068
K2 0.00005 -0.00031 0.00043
K3 0.00361 -0.00143 0.00037
K4 -0.00441 0.00216 -0.00576
K5 0.00388 -0.00105 0.00101
K6 -0.00497 0.00256 -0.00512
K7 -0.00020 0.00077 0.00015
K8 -0.00002 0.00006 0.00006
Ag1 0.00008 0.00000 0.00020
Ag2 -0.00005 -0.00028 0.00003
Ag3 -0.00527 0.00259 -0.00067
Ag4 -0.00065 0.00046 0.00135
Au1 -0.00075 0.00049 0.00033
Au2 -0.00735 0.00622 0.00112
Au3 -0.01640 -0.00671 -0.00817
Au4 -0.00005 0.00047 -0.00034
Pb1 0.00010 0.00120 -0.00162
Pb2 0.00089 -0.00020 0.00149
Pb3 0.00085 0.00110 0.00077
Pb4 0.06622 -0.00571 0.00861
Pb5 -0.00138 -0.00001 0.00230
Pb6 -0.27693 0.01386 -0.04439
Pb7 -0.00001 0.00029 0.00103
Pb8 0.07121 -0.00290 0.00888
Pb9 0.00050 0.00062 0.00001
Pb10 -0.00245 0.00041 0.00049
Pb11 0.00001 0.00115 0.00038
Pb12 0.00043 0.00026 -0.00036

Pb6 moved by -0.01500 0.00000 -0.00002
O1 -0.00052 -0.00185 -0.00018
O2 -0.00086 0.00101 0.00161
O3 0.00168 -0.00079 0.00162
O4 -0.00065 0.00042 0.00024
O5 0.00033 -0.00022 0.00178
O6 0.00043 0.00161 0.00058
O7 -0.00212 0.00265 0.00078
O8 -0.02363 -0.00158 -0.02971
O9 0.00065 -0.00005 0.00119
O10 -0.02791 0.02193 -0.01643
O11 0.00046 0.00037 0.00055
O12 -0.03427 -0.01600 0.02352
O13 -0.02720 -0.00557 -0.03492
O14 -0.00044 0.00184 0.00060
O15 -0.02518 0.02289 -0.01547
O16 0.00093 -0.00261 -0.00126
O17 -0.03185 -0.01682 0.02360
O18 -0.00028 0.00124 -0.00136
O19 -0.00065 -0.00097 -0.00029
O20 -0.00030 0.00014 0.00054
O21 -0.00059 0.00260 0.00193
O22 -0.00172 0.00074 0.00149
O23 0.00086 0.00082 0.00269
O24 0.00100 0.00127 0.00111
K1 0.00010 0.00075 -0.00056
K2 0.00008 -0.00017 -0.00080
K3 -0.00342 -0.00029 -0.00060
K4 0.00444 -0.00330 0.00548
K5 -0.00353 0.00041 -0.00015
K6 0.00447 -0.00279 0.00650
K7 -0.00023 0.00094 -0.00115
K8 0.00001 0.00017 -0.00125
Ag1 -0.00002 0.00009 -0.00007
Ag2 0.00001 0.00022 -0.00012
Ag3 0.00598 -0.00341 -0.00089
Ag4 -0.00008 -0.00002 0.00054
Au1 0.00023 -0.00037 -0.00001
Au2 0.00804 -0.00497 -0.00090
Au3 0.01618 0.00950 0.00678
Au4 0.00001 0.00086 0.00047
Pb1 0.00042 0.00067 -0.00250
Pb2 0.00114 -0.00067 0.00000
Pb3 -0.00102 -0.00105 -0.00181
Pb4 -0.06834 0.00678 -0.00794
Pb5 -0.00009 -0.00188 0.00057
Pb6 0.27646 -0.01468 0.04999
Pb7 -0.00004 -0.00262 -0.00073
Pb8 -0.06634 0.00338 -0.00965
Pb9 -0.00074 -0.00104 -0.00115
Pb10 -0.00211 -0.00004 -0.00095
Pb11 0.00034 0.00080 -0.00033
Pb12 -0.00009 -0.00037 -0.00299

Pb6 moved by 0.00120 0.01495 0.00000
O1 -0.00012 -0.00228 -0.00190
O2 -0.00060 0.00039 0.00021
O3 0.00190 -0.00093 0.00030
O4 -0.00038 -0.00014 -0.00167
O5 0.00020 -0.00073 0.00009
O6 0.00031 -0.00017 -0.00189
O7 0.00112 -0.00432 -0.00239
O8 0.01323 0.01695 0.01975
O9 0.00089 -0.00065 0.00254
O10 -0.03448 0.05308 -0.02459
O11 0.00037 -0.00220 0.00211
O12 0.00750 0.02353 -0.00776
O13 0.01234 0.01745 0.02158
O14 -0.00016 -0.00190 -0.00024
O15 -0.03347 0.05582 -0.02457
O16 0.00108 -0.00259 0.00030
O17 0.00917 0.02325 -0.00640
O18 -0.00011 -0.00135 0.00007
O19 -0.00063 -0.00121 -0.00169
O20 -0.00005 -0.00011 -0.00139
O21 -0.00020 0.00212 0.00052
O22 -0.00152 0.00061 0.00012
O23 0.00042 -0.00119 0.00011
O24 0.00092 0.00080 -0.00059
K1 0.00013 0.00058 0.00082
K2 0.00004 -0.00033 0.00056
K3 -0.00108 -0.00107 -0.00515
K4 0.00197 0.00224 -0.01411
K5 -0.00098 -0.00087 -0.00424
K6 0.00181 0.00268 -0.01381
K7 -0.00019 0.00075 0.00029
K8 -0.00003 0.00004 0.00019
Ag1 0.00009 -0.00001 0.00023
Ag2 -0.00021 -0.00062 0.00028
Ag3 -0.00339 0.00631 0.00838
Ag4 -0.00070 0.00049 0.00143
Au1 -0.00084 0.00054 0.00037
Au2 -0.00469 0.00921 0.01035
Au3 0.03163 0.06030 0.00925
Au4 -0.00022 0.00016 -0.00018
Pb1 0.00013 0.00125 -0.00179
Pb2 0.00087 -0.00017 0.00163
Pb3 0.00088 0.00213 0.00066
Pb4 -0.00055 -0.00283 0.01335
Pb5 -0.00046 0.00108 0.00292
Pb6 -0.00792 -0.25958 0.00051
Pb7 0.00022 0.00090 0.00156
Pb8 0.00697 -0.00083 0.01269
Pb9 0.00080 0.00148 0.00036
Pb10 -0.00248 0.00044 0.00063
Pb11 -0.00002 0.00117 0.00030
Pb12 0.00047 0.00030 -0.00011

Pb6 moved by -0.00120 -0.01495 0.00000
O1 -0.00055 -0.00182 -0.00003
O2 -0.00083 0.00112 0.00168
O3 0.00166 -0.00078 0.00173
O4 -0.00065 0.00061 0.00082
O5 0.00034 -0.00019 0.00193
O6 0.00042 0.00201 0.00086
O7 -0.00033 0.00275 0.00049
O8 -0.01180 -0.01356 -0.01882
O9 0.00077 -0.00017 0.00034
O10 0.03636 -0.06069 0.02495
O11 0.00049 0.00118 -0.00011
O12 -0.00995 -0.02311 0.00410
O13 -0.01417 -0.01802 -0.02305
O14 -0.00018 0.00299 0.00141
O15 0.03319 -0.04980 0.02161
O16 0.00105 -0.00263 -0.00192
O17 -0.01060 -0.02470 0.00597
O18 -0.00034 0.00188 -0.00192
O19 -0.00062 -0.00092 -0.00021
O20 -0.00032 0.00016 0.00070
O21 -0.00064 0.00256 0.00232
O22 -0.00174 0.00075 0.00161
O23 0.00078 0.00102 0.00296
O24 0.00100 0.00130 0.00126
K1 0.00009 0.00076 -0.00069
K2 0.00009 -0.00016 -0.00094
K3 0.00130 -0.00060 0.00485
K4 -0.00203 -0.00337 0.01405
K5 0.00129 0.00018 0.00516
K6 -0.00223 -0.00292 0.01496
K7 -0.00023 0.00096 -0.00128
K8 0.00001 0.00019 -0.00138
Ag1 -0.00003 0.00010 -0.00009
Ag2 0.00017 0.00055 -0.00037
Ag3 0.00414 -0.00715 -0.01011
Ag4 -0.00003 -0.00005 0.00046
Au1 0.00032 -0.00042 -0.00004
Au2 0.00534 -0.00795 -0.00998
Au3 -0.03185 -0.05754 -0.01064
Au4 0.00018 0.00118 0.00031
Pb1 0.00040 0.00062 -0.00232
Pb2 0.00116 -0.00071 -0.00013
Pb3 -0.00105 -0.00207 -0.00170
Pb4 -0.00159 0.00265 -0.01309
Pb5 -0.00100 -0.00298 -0.00005
Pb6 0.00741 0.25906 0.00467
Pb7 -0.00027 -0.00323 -0.00125
Pb8 -0.00206 0.00257 -0.01302
Pb9 -0.00104 -0.00191 -0.00150
Pb10 -0.00208 -0.00008 -0.00109
Pb11 0.00037 0.00078 -0.00024
Pb12 -0.00013 -0.00041 -0.00324

Pb6 moved by 0.00166 0.00110 0.01487
O1 0.00059 -0.00321 -0.00503
O2 0.00021 -0.00040 -0.00313
O3 0.00232 -0.00121 -0.00200
O4 0.00008 0.00006 -0.00342
O5 -0.00006 -0.00177 -0.00289
O6 0.00001 -0.00038 -0.00450
O7 0.00536 -0.00393 -0.00579
O8 0.03428 0.01087 0.08508
O9 0.00161 -0.00110 -0.00165
O10 0.00794 -0.01231 0.02581
O11 -0.00026 -0.00174 -0.00278
O12 -0.00793 0.00175 0.03419
O13 0.02905 0.00849 0.08491
O14 0.00150 0.00078 -0.00084
O15 0.00940 -0.01117 0.02566
O16 0.00153 -0.00267 -0.00333
O17 -0.00889 0.00119 0.03635
O18 -0.00071 -0.00087 -0.00496
O19 -0.00015 -0.00155 -0.00525
O20 0.00033 -0.00065 -0.00480
O21 -0.00016 0.00171 -0.00097
O22 -0.00115 0.00038 -0.00229
O23 0.00000 -0.00159 -0.00244
O24 0.00078 -0.00014 -0.00361
K1 0.00020 0.00026 0.00304
K2 -0.00003 -0.00060 0.00276
K3 0.00285 -0.00480 0.00111
K4 -0.00462 -0.01284 0.01430
K5 0.00299 -0.00436 0.00258
K6 -0.00492 -0.01276 0.01576
K7 -0.00008 0.00038 0.00264
K8 -0.00014 -0.00021 0.00260
Ag1 0.00026 -0.00022 0.00074
Ag2 0.00014 -0.00034 0.00087
Ag3 -0.00937 0.01332 0.01224
Ag4 -0.00192 0.00161 0.00307
Au1 -0.00287 0.00237 0.00103
Au2 -0.01410 0.01839 0.01897
Au3 -0.00943 -0.00163 -0.00153
Au4 0.00045 0.00096 -0.00078
Pb1 -0.00033 0.00219 0.00184
Pb2 0.00038 0.00082 0.00458
Pb3 0.00130 0.00168 0.00672
Pb4 0.01728 0.01147 -0.02915
Pb5 -0.00111 0.00054 0.00486
Pb6 -0.07604 -0.01645 -0.29218
Pb7 0.00037 0.00090 0.00329
Pb8 0.02443 0.01297 -0.02936
Pb9 0.00066 0.00080 0.00542
Pb10 -0.00313 0.00141 0.00348
Pb11 -0.00045 0.00195 0.00375
Pb12 0.00153 0.00163 0.00502

Pb6 moved by -0.00166 -0.00110 -0.01487
O1 -0.00127 -0.00089 0.00309
O2 -0.00164 0.00191 0.00502
O3 0.00124 -0.00050 0.00403
O4 -0.00111 0.00042 0.00257
O5 0.00059 0.00084 0.00491
O6 0.00073 0.00223 0.00348
O7 -0.00453 0.00232 0.00384
O8 -0.02934 -0.00489 -0.07737
O9 0.00006 0.00026 0.00452
O10 -0.00941 0.01070 -0.02777
O11 0.00111 0.00072 0.00477
O12 0.00544 -0.00160 -0.03802
O13 -0.03477 -0.01185 -0.09347
O14 -0.00184 0.00029 0.00198
O15 -0.00647 0.01150 -0.02642
O16 0.00060 -0.00256 0.00172
O17 0.00752 -0.00234 -0.03661
O18 0.00027 0.00139 0.00311
O19 -0.00111 -0.00059 0.00335
O20 -0.00070 0.00070 0.00411
O21 -0.00067 0.00298 0.00381
O22 -0.00211 0.00099 0.00402
O23 0.00120 0.00141 0.00550
O24 0.00114 0.00224 0.00428
K1 0.00002 0.00108 -0.00292
K2 0.00016 0.00012 -0.00313
K3 -0.00259 0.00306 -0.00144
K4 0.00446 0.01136 -0.01420
K5 -0.00272 0.00374 -0.00164
K6 0.00462 0.01290 -0.01478
K7 -0.00035 0.00133 -0.00363
K8 0.00013 0.00044 -0.00379
Ag1 -0.00020 0.00031 -0.00060
Ag2 -0.00018 0.00027 -0.00095
Ag3 0.01019 -0.01448 -0.01412
Ag4 0.00119 -0.00117 -0.00118
Au1 0.00235 -0.00225 -0.00070
Au2 0.01466 -0.01677 -0.01831
Au3 0.00920 0.00442 0.00013
Au4 -0.00050 0.00038 0.00091
Pb1 0.00086 -0.00031 -0.00594
Pb2 0.00165 -0.00170 -0.00308
Pb3 -0.00147 -0.00162 -0.00773
Pb4 -0.01913 -0.01135 0.02894
Pb5 -0.00036 -0.00245 -0.00199
Pb6 0.07601 0.01579 0.29772
Pb7 -0.00042 -0.00321 -0.00297
Pb8 -0.01981 -0.01157 0.02951
Pb9 -0.00089 -0.00122 -0.00657
Pb10 -0.00142 -0.00105 -0.00394
Pb11 0.00079 0.00000 -0.00370
Pb12 -0.00120 -0.00173 -0.00837

Pb7 moved by 0.01500 0.00000 0.00002
O1 -0.00043 -0.00193 -0.00059
O2 -0.00080 0.00086 0.00134
O3 0.00168 -0.00081 0.00130
O4 -0.00056 0.00028 -0.00012
O5 0.00033 -0.00025 0.00144
O6 0.00039 0.00103 -0.00015
O7 0.00032 -0.00069 -0.00056
O8 0.00056 0.00193 0.00067
O9 0.00077 -0.00039 0.00174
O10 -0.00089 -0.00060 -0.00085
O11 0.00046 -0.00039 0.00136
O12 -0.00087 0.00049 -0.00143
O13 -0.00114 0.00012 -0.00101
O14 -0.00475 0.00929 -0.00686
O15 0.00141 0.00001 -0.00053
O16 -0.00158 -0.01257 -0.00375
O17 -0.00104 -0.00051 -0.00012
O18 0.01204 -0.00907 0.00164
O19 -0.00146 0.00254 0.00268
O20 -0.00013 0.00023 0.00001
O21 -0.01511 -0.00001 -0.00420
O22 -0.00170 0.00081 0.00112
O23 0.01732 0.00424 0.01142
O24 0.00094 0.00124 0.00062
K1 0.00010 0.00071 -0.00023
K2 0.00007 -0.00020 -0.00047
K3 0.00011 -0.00081 -0.00043
K4 -0.00002 -0.00058 -0.00038
K5 -0.00258 0.00197 0.00023
K6 0.00180 -0.00002 0.00156
K7 -0.00224 0.00034 -0.00288
K8 0.00154 -0.00020 0.00017
Ag1 0.00002 0.00008 0.00004
Ag2 -0.00004 0.00000 -0.00013
Ag3 0.00944 -0.00732 -0.00398
Ag4 0.00042 -0.00011 0.00112
Au1 -0.00001 -0.00016 0.00008
Au2 0.00054 0.00045 0.00009
Au3 -0.00020 0.00134 -0.00036
Au4 0.00894 0.01163 0.00601
Pb1 0.00032 0.00082 -0.00242
Pb2 0.00107 -0.00057 0.00040
Pb3 -0.00021 -0.00015 -0.00117
Pb4 -0.00104 0.00008 -0.00023
Pb5 -0.00068 -0.00107 0.00108
Pb6 -0.00021 -0.00018 0.00299
Pb7 -0.07899 -0.00367 -0.01028
Pb8 0.00192 -0.00033 -0.00090
Pb9 0.06820 -0.00118 0.01390
Pb10 -0.00220 -0.00002 -0.00061
Pb11 -0.01186 0.00355 -0.00611
Pb12 0.00001 -0.00026 -0.00227

Pb7 moved by -0.01500 0.00000 -0.00002
O1 -0.00024 -0.00217 -0.00135
O2 -0.00063 0.00064 0.00055
O3 0.00188 -0.00090 0.00072
O4 -0.00046 0.00020 -0.00074
O5 0.00020 -0.00068 0.00058
O6 0.00034 0.00080 -0.00089
O7 0.00049 -0.00091 -0.00135
O8 0.00067 0.00177 -0.00002
O9 0.00089 -0.00044 0.00114
O10 -0.00060 -0.00113 -0.00086
O11 0.00040 -0.00063 0.00063
O12 -0.00144 -0.00023 -0.00229
O13 -0.00040 -0.00099 -0.00007
O14 0.00266 -0.00905 0.00885
O15 0.00155 0.00044 -0.00047
O16 0.00367 0.00733 0.00216
O17 -0.00053 -0.00075 -0.00027
O18 -0.01194 0.00853 -0.00361
O19 0.00021 -0.00465 -0.00459
O20 -0.00025 -0.00019 -0.00071
O21 0.01490 0.00474 0.00661
O22 -0.00156 0.00055 0.00061
O23 -0.01656 -0.00507 -0.00909
O24 0.00099 0.00085 0.00005
K1 0.00011 0.00063 0.00036
K2 0.00006 -0.00028 0.00010
K3 0.00010 -0.00088 0.00013
K4 -0.00002 -0.00061 0.00021
K5 0.00294 -0.00262 0.00065
K6 -0.00226 -0.00017 -0.00030
K7 0.00176 0.00136 0.00193
K8 -0.00153 0.00042 -0.00138
Ag1 0.00004 0.00001 0.00010
Ag2 0.00000 -0.00007 0.00005
Ag3 -0.00878 0.00643 0.00250
Ag4 -0.00114 0.00056 0.00077
Au1 -0.00051 0.00028 0.00025
Au2 0.00009 0.00088 0.00024
Au3 -0.00002 0.00144 -0.00103
Au4 -0.00888 -0.01004 -0.00589
Pb1 0.00020 0.00106 -0.00169
Pb2 0.00095 -0.00030 0.00110
Pb3 0.00004 0.00021 0.00013
Pb4 -0.00109 0.00006 0.00039
Pb5 -0.00079 -0.00082 0.00180
Pb6 -0.00025 -0.00066 0.00222
Pb7 0.08008 0.00449 0.01136
Pb8 0.00304 0.00174 0.00066
Pb9 -0.06851 -0.00034 -0.01561
Pb10 -0.00236 0.00039 0.00016
Pb11 0.01216 -0.00141 0.00627
Pb12 0.00033 0.00016 -0.00108

Pb7 moved by 0.00120 0.01495 0.00000
O1 -0.00020 -0.00224 -0.00162
O2 -0.00057 0.00057 0.00030
O3 0.00198 -0.00091 0.00058
O4 -0.00042 0.00019 -0.00092
O5 0.00012 -0.00078 0.00035
O6 0.00032 0.00072 -0.00112
O7 0.00052 -0.00094 -0.00158
O8 0.00074 0.00159 -0.00012
O9 0.00091 -0.00047 0.00092
O10 -0.00038 -0.00068 -0.00170
O11 0.00039 -0.00069 0.00036
O12 -0.00106 -0.00083 -0.00316
O13 -0.00227 -0.00271 -0.00436
O14 0.01326 0.02371 -0.00038
O15 0.00182 -0.00063 0.00056
O16 0.00294 -0.01387 -0.00003
O17 -0.00118 -0.00218 0.00058
O18 -0.00687 0.04957 -0.00680
O19 0.00006 -0.00283 -0.00406
O20 -0.00035 -0.00031 -0.00062
O21 -0.01606 0.01331 0.00459
O22 -0.00161 0.00067 0.00039
O23 0.00732 0.02224 0.02317
O24 0.00092 0.00085 -0.00030
K1 0.00012 0.00060 0.00054
K2 0.00005 -0.00030 0.00028
K3 0.00011 -0.00093 0.00040
K4 -0.00002 -0.00070 0.00044
K5 0.00150 0.01032 -0.00557
K6 -0.00105 0.00330 -0.00200
K7 -0.00072 -0.00143 -0.00107
K8 0.00026 -0.00086 -0.00067
Ag1 0.00007 0.00003 0.00016
Ag2 0.00001 -0.00008 0.00010
Ag3 0.00197 -0.00545 -0.00253
Ag4 -0.00071 0.00141 0.00105
Au1 -0.00068 0.00043 0.00030
Au2 -0.00008 0.00094 0.00033
Au3 -0.00047 0.00083 -0.00056
Au4 0.00582 0.00424 0.00099
Pb1 0.00017 0.00114 -0.00145
Pb2 0.00090 -0.00023 0.00136
Pb3 0.00011 0.00029 0.00055
Pb4 -0.00121 0.00059 0.00011
Pb5 -0.00083 -0.00076 0.00203
Pb6 0.00122 0.00154 0.00439
Pb7 -0.01058 -0.13539 -0.03805
Pb8 0.00141 0.00126 0.00235
Pb9 0.00262 -0.00133 0.01341
Pb10 -0.00232 0.00065 0.00040
Pb11 0.00163 0.03638 0.01838
Pb12 0.00035 0.00014 -0.00073

Pb7 moved by -0.00120 -0.01495 0.00000
O1 -0.00048 -0.00185 -0.00031
O2 -0.00086 0.00094 0.00160
O3 0.00159 -0.00080 0.00145
O4 -0.00060 0.00029 0.00007
O5 0.00042 -0.00013 0.00168
O6 0.00042 0.00111 0.00009
O7 0.00028 -0.00066 -0.00032
O8 0.00049 0.00212 0.00077
O9 0.00075 -0.00036 0.00196
O10 -0.00112 -0.00104 0.00000
O11 0.00047 -0.00033 0.00164
O12 -0.00124 0.00113 -0.00054
O13 0.00064 0.00188 0.00322
O14 -0.01434 -0.02290 0.00179
O15 0.00112 0.00106 -0.00157
O16 -0.00069 0.00860 -0.00150
O17 -0.00038 0.00094 -0.00098
O18 0.00847 -0.05342 0.00482
O19 -0.00138 0.00067 0.00217
O20 -0.00003 0.00037 -0.00007
O21 0.01509 -0.00838 -0.00166
O22 -0.00165 0.00069 0.00135
O23 -0.00676 -0.02316 -0.02142
O24 0.00101 0.00124 0.00097
K1 0.00010 0.00074 -0.00042
K2 0.00008 -0.00018 -0.00066
K3 0.00010 -0.00076 -0.00072
K4 -0.00002 -0.00050 -0.00061
K5 -0.00119 -0.01103 0.00668
K6 0.00062 -0.00347 0.00331
K7 0.00028 0.00313 0.00013
K8 -0.00026 0.00109 -0.00052
Ag1 -0.00001 0.00006 -0.00002
Ag2 -0.00006 0.00001 -0.00018
Ag3 -0.00123 0.00451 0.00081
Ag4 -0.00001 -0.00098 0.00084
Au1 0.00016 -0.00031 0.00003
Au2 0.00072 0.00038 0.00000
Au3 0.00025 0.00196 -0.00083
Au4 -0.00583 -0.00299 -0.00093
Pb1 0.00036 0.00074 -0.00268
Pb2 0.00113 -0.00065 0.00014
Pb3 -0.00028 -0.00024 -0.00161
Pb4 -0.00091 -0.00045 0.00005
Pb5 -0.00064 -0.00113 0.00084
Pb6 -0.00167 -0.00240 0.00082
Pb7 0.00999 0.13855 0.03972
Pb8 0.00352 0.00009 -0.00260
Pb9 -0.00295 0.00115 -0.01459
Pb10 -0.00223 -0.00029 -0.00087
Pb11 -0.00119 -0.03479 -0.01870
Pb12 -0.00002 -0.00025 -0.00264

Pb7 moved by 0.00166 0.00110 0.01487
O1 0.00021 -0.00266 -0.00330
O2 -0.00021 0.00010 -0.00129
O3 0.00210 -0.00086 -0.00046
O4 -0.00021 0.00003 -0.00213
O5 0.00004 -0.00088 -0.00090
O6 0.00020 0.00022 -0.00259
O7 0.00086 -0.00140 -0.00314
O8 0.00105 0.00121 -0.00184
O9 0.00113 -0.00059 -0.00027
O10 0.00006 -0.00109 -0.00233
O11 0.00028 -0.00119 -0.00110
O12 -0.00191 -0.00129 -0.00421
O13 -0.00167 -0.00087 -0.00120
O14 0.00496 0.00266 0.01923
O15 0.00136 0.00026 -0.00121
O16 0.00059 -0.00368 0.00597
O17 -0.00046 -0.00266 -0.00134
O18 0.00227 0.00437 0.01818
O19 -0.00226 -0.00596 -0.00165
O20 -0.00033 0.00100 -0.00232
O21 -0.00580 0.00726 0.01662
O22 -0.00162 0.00058 -0.00159
O23 0.01112 0.01834 0.05486
O24 0.00113 0.00104 -0.00271
K1 0.00016 0.00044 0.00166
K2 0.00000 -0.00044 0.00139
K3 0.00015 -0.00108 0.00149
K4 -0.00007 -0.00081 0.00155
K5 -0.00079 -0.00333 -0.00026
K6 0.00061 -0.00078 -0.00174
K7 -0.00242 -0.00039 0.01003
K8 0.00155 -0.00076 0.00298
Ag1 0.00024 0.00012 0.00039
Ag2 0.00009 -0.00022 0.00044
Ag3 0.00074 -0.00008 0.00079
Ag4 -0.00080 0.00125 0.00171
Au1 -0.00170 0.00135 0.00063
Au2 -0.00107 0.00183 0.00070
Au3 -0.00022 0.00126 -0.00099
Au4 0.00085 -0.00618 0.00115
Pb1 -0.00007 0.00163 0.00002
Pb2 0.00068 0.00024 0.00319
Pb3 0.00062 0.00101 0.00317
Pb4 -0.00136 0.00078 0.00182
Pb5 -0.00105 -0.00025 0.00349
Pb6 0.00075 0.00108 0.00571
Pb7 -0.01878 -0.04833 -0.09620
Pb8 0.00157 0.00322 0.00544
Pb9 0.01666 0.01132 -0.02956
Pb10 -0.00267 0.00024 0.00153
Pb11 -0.00709 0.02271 -0.00188
Pb12 0.00055 0.00023 0.00207

Pb7 moved by -0.00166 -0.00110 -0.01487
O1 -0.00088 -0.00144 0.00135
O2 -0.00122 0.00141 0.00317
O3 0.00147 -0.00085 0.00248
O4 -0.00081 0.00045 0.00127
O5 0.00049 -0.00005 0.00292
O6 0.00053 0.00160 0.00154
O7 -0.00005 -0.00020 0.00123
O8 0.00018 0.00248 0.00248
O9 0.00053 -0.00024 0.00314
O10 -0.00153 -0.00063 0.00063
O11 0.00059 0.00016 0.00309
O12 -0.00042 0.00154 0.00048
O13 0.00006 0.00000 0.00014
O14 -0.00516 -0.00143 -0.01799
O15 0.00159 0.00019 0.00022
O16 0.00157 -0.00152 -0.00757
O17 -0.00109 0.00137 0.00097
O18 -0.00290 -0.00346 -0.02005
O19 0.00098 0.00388 -0.00031
O20 -0.00003 -0.00098 0.00161
O21 0.00522 -0.00258 -0.01385
O22 -0.00164 0.00078 0.00333
O23 -0.01183 -0.02119 -0.05544
O24 0.00078 0.00104 0.00339
K1 0.00005 0.00089 -0.00153
K2 0.00013 -0.00005 -0.00176
K3 0.00006 -0.00061 -0.00179
K4 0.00003 -0.00039 -0.00171
K5 0.00110 0.00266 0.00113
K6 -0.00104 0.00061 0.00296
K7 0.00204 0.00212 -0.01123
K8 -0.00159 0.00099 -0.00420
Ag1 -0.00018 -0.00003 -0.00025
Ag2 -0.00013 0.00015 -0.00052
Ag3 0.00013 -0.00085 -0.00245
Ag4 0.00006 -0.00080 0.00019
Au1 0.00118 -0.00122 -0.00030
Au2 0.00170 -0.00049 -0.00036
Au3 -0.00001 0.00152 -0.00039
Au4 -0.00091 0.00754 -0.00098
Pb1 0.00060 0.00025 -0.00413
Pb2 0.00135 -0.00111 -0.00169
Pb3 -0.00078 -0.00095 -0.00420
Pb4 -0.00077 -0.00064 -0.00166
Pb5 -0.00042 -0.00164 -0.00061
Pb6 -0.00120 -0.00192 -0.00051
Pb7 0.02061 0.04841 0.10007
Pb8 0.00334 -0.00176 -0.00554
Pb9 -0.01717 -0.01179 0.02862
Pb10 -0.00189 0.00014 -0.00198
Pb11 0.00748 -0.02102 0.00199
Pb12 -0.00021 -0.00032 -0.00541

Pb8 moved by 0.01500 0.00000 0.00002
O1 -0.00043 -0.00194 -0.00059
O2 -0.00081 0.00087 0.00132
O3 0.00173 -0.00082 0.00130
O4 -0.00061 0.00026 -0.00015
O5 0.00029 -0.00034 0.00138
O6 0.00041 0.00110 -0.00011
O7 0.00017 -0.00039 -0.00048
O8 -0.00025 0.00507 0.00368
O9 0.00076 -0.00025 0.00171
O10 -0.01571 -0.00322 -0.00629
O11 0.00042 -0.00035 0.00128
O12 0.01623 0.00540 0.00946
O13 -0.00437 0.00880 -0.00833
O14 -0.00057 0.00111 0.00009
O15 -0.00104 -0.00952 -0.00333
O16 0.00100 -0.00283 -0.00085
O17 0.01088 -0.00866 0.00212
O18 -0.00047 0.00037 -0.00084
O19 -0.00064 -0.00105 -0.00059
O20 -0.00025 0.00009 0.00009
O21 -0.00056 0.00260 0.00142
O22 -0.00168 0.00071 0.00116
O23 0.00088 0.00026 0.00197
O24 0.00098 0.00116 0.00070
K1 0.00010 0.00071 -0.00022
K2 0.00007 -0.00020 -0.00047
K3 -0.00186 -0.00133 -0.00252
K4 0.00148 -0.00092 0.00062
K5 -0.00264 0.00197 0.00025
K6 0.00181 -0.00001 0.00155
K7 -0.00022 0.00090 -0.00079
K8 0.00000 0.00013 -0.00090
Ag1 0.00001 0.00007 0.00000
Ag2 -0.00003 0.00000 -0.00008
Ag3 0.00960 -0.00733 -0.00407
Ag4 -0.00023 0.00010 0.00075
Au1 -0.00001 -0.00015 0.00008
Au2 0.00138 0.00004 0.00034
Au3 0.00857 0.01214 0.00513
Au4 -0.00011 0.00059 0.00041
Pb1 0.00032 0.00080 -0.00241
Pb2 0.00107 -0.00055 0.00039
Pb3 -0.00026 -0.00018 -0.00117
Pb4 -0.01325 0.00312 -0.00584
Pb5 -0.00063 -0.00110 0.00104
Pb6 0.06857 -0.00084 0.01755
Pb7 -0.00060 -0.00218 -0.00058
Pb8 -0.07749 -0.00512 -0.01188
Pb9 -0.00009 0.00006 -0.00017
Pb10 -0.00219 0.00007 -0.00058
Pb11 0.00020 0.00099 -0.00027
Pb12 0.00004 -0.00021 -0.00231

Pb8 moved by -0.01500 0.00000 -0.00002
O1 -0.00025 -0.00216 -0.00134
O2 -0.00063 0.00064 0.00058
O3 0.00183 -0.00089 0.00073
O4 -0.00042 0.00022 -0.00070
O5 0.00024 -0.00058 0.00065
O6 0.00032 0.00074 -0.00092
O7 0.00064 -0.00120 -0.00142
O8 0.00148 -0.00139 -0.00301
O9 0.00090 -0.00057 0.00117
O10 0.01357 0.00143 0.00505
O11 0.00045 -0.00067 0.00073
O12 -0.01811 -0.00447 -0.01241
O13 0.00448 -0.00886 0.00641
O14 0.00018 -0.00004 0.00103
O15 0.00403 0.00997 0.00231
O16 0.00113 -0.00240 -0.00077
O17 -0.01301 0.00846 -0.00238
O18 0.00003 0.00017 -0.00101
O19 -0.00062 -0.00108 -0.00130
O20 -0.00013 -0.00004 -0.00077
O21 -0.00027 0.00208 0.00143
O22 -0.00158 0.00066 0.00058
O23 0.00032 -0.00042 0.00111
O24 0.00094 0.00094 -0.00003
K1 0.00011 0.00063 0.00035
K2 0.00006 -0.00028 0.00009
K3 0.00212 -0.00036 0.00217
K4 -0.00155 -0.00026 -0.00077
K5 0.00293 -0.00265 0.00073
K6 -0.00222 -0.00014 -0.00029
K7 -0.00021 0.00082 -0.00021
K8 -0.00001 0.00010 -0.00029
Ag1 0.00005 0.00002 0.00013
Ag2 -0.00001 -0.00006 0.00000
Ag3 -0.00873 0.00643 0.00226
Ag4 -0.00050 0.00034 0.00114
Au1 -0.00050 0.00027 0.00024
Au2 -0.00074 0.00129 -0.00001
Au3 -0.00889 -0.00962 -0.00650
Au4 0.00007 0.00075 -0.00028
Pb1 0.00020 0.00107 -0.00172
Pb2 0.00096 -0.00032 0.00110
Pb3 0.00009 0.00023 0.00011
Pb4 0.01116 -0.00317 0.00589
Pb5 -0.00084 -0.00080 0.00182
Pb6 -0.06896 0.00107 -0.01178
Pb7 0.00052 -0.00016 0.00091
Pb8 0.08139 0.00340 0.01079
Pb9 -0.00014 -0.00050 -0.00098
Pb10 -0.00236 0.00029 0.00011
Pb11 0.00014 0.00096 0.00033
Pb12 0.00030 0.00010 -0.00105

Pb8 moved by 0.00120 0.01495 0.00000
O1 -0.00019 -0.00223 -0.00162
O2 -0.00057 0.00056 0.00028
O3 0.00187 -0.00091 0.00054
O4 -0.00029 0.00026 -0.00087
O5 0.00021 -0.00066 0.00039
O6 0.00024 0.00058 -0.00121
O7 0.00062 -0.00140 -0.00151
O8 0.00118 0.00043 -0.00241
O9 0.00083 -0.00053 0.00098
O10 -0.01581 0.01013 0.00217
O11 0.00036 -0.00076 0.00035
O12 0.00610 0.02316 0.02144
O13 0.01304 0.02273 -0.00127
O14 -0.00163 -0.00178 -0.00322
O15 0.00310 -0.01080 0.00025
O16 0.00144 -0.00346 0.00032
O17 -0.00924 0.05303 -0.00529
O18 -0.00063 -0.00134 -0.00013
O19 -0.00055 -0.00127 -0.00142
O20 -0.00012 -0.00005 -0.00103
O21 -0.00005 0.00256 0.00055
O22 -0.00156 0.00064 0.00033
O23 0.00069 -0.00107 0.00019
O24 0.00094 0.00088 -0.00033
K1 0.00012 0.00060 0.00055
K2 0.00005 -0.00031 0.00028
K3 -0.00039 -0.00300 -0.00088
K4 0.00025 -0.00152 -0.00021
K5 0.00148 0.01029 -0.00594
K6 -0.00104 0.00336 -0.00198
K7 -0.00020 0.00076 0.00010
K8 -0.00001 0.00001 -0.00002
Ag1 0.00007 0.00001 0.00018
Ag2 0.00001 -0.00006 0.00008
Ag3 0.00205 -0.00546 -0.00251
Ag4 -0.00061 0.00042 0.00127
Au1 -0.00068 0.00043 0.00030
Au2 -0.00069 0.00168 0.00039
Au3 0.00570 0.00519 0.00000
Au4 -0.00038 0.00007 0.00017
Pb1 0.00016 0.00118 -0.00144
Pb2 0.00091 -0.00023 0.00138
Pb3 0.00014 0.00029 0.00057
Pb4 0.00125 0.03507 0.01833
Pb5 -0.00080 -0.00053 0.00218
Pb6 0.00215 -0.00207 0.01660
Pb7 -0.00111 -0.00055 0.00268
Pb8 -0.00772 -0.13809 -0.04054
Pb9 0.00135 0.00176 0.00119
Pb10 -0.00241 0.00036 0.00036
Pb11 -0.00002 0.00147 0.00004
Pb12 0.00037 0.00019 -0.00060

Pb8 moved by -0.00120 -0.01495 0.00000
O1 -0.00049 -0.00187 -0.00032
O2 -0.00086 0.00095 0.00160
O3 0.00169 -0.00080 0.00149
O4 -0.00073 0.00021 0.00001
O5 0.00032 -0.00026 0.00163
O6 0.00049 0.00125 0.00017
O7 0.00019 -0.00021 -0.00040
O8 0.00011 0.00330 0.00307
O9 0.00083 -0.00030 0.00190
O10 0.01446 -0.01210 -0.00397
O11 0.00050 -0.00027 0.00165
O12 -0.00778 -0.02217 -0.02385
O13 -0.01391 -0.02335 -0.00009
O14 0.00133 0.00281 0.00440
O15 -0.00027 0.01130 -0.00134
O16 0.00070 -0.00176 -0.00192
O17 0.00564 -0.04991 0.00508
O18 0.00018 0.00185 -0.00170
O19 -0.00071 -0.00086 -0.00048
O20 -0.00025 0.00009 0.00033
O21 -0.00077 0.00212 0.00229
O22 -0.00170 0.00073 0.00140
O23 0.00049 0.00088 0.00286
O24 0.00099 0.00122 0.00100
K1 0.00010 0.00074 -0.00042
K2 0.00008 -0.00018 -0.00066
K3 0.00061 0.00132 0.00052
K4 -0.00030 0.00032 0.00003
K5 -0.00115 -0.01091 0.00669
K6 0.00060 -0.00353 0.00321
K7 -0.00023 0.00095 -0.00109
K8 0.00000 0.00022 -0.00116
Ag1 -0.00001 0.00008 -0.00004
Ag2 -0.00005 0.00000 -0.00016
Ag3 -0.00125 0.00460 0.00093
Ag4 -0.00012 0.00002 0.00063
Au1 0.00016 -0.00030 0.00003
Au2 0.00132 -0.00034 -0.00006
Au3 -0.00595 -0.00233 -0.00133
Au4 0.00033 0.00127 -0.00004
Pb1 0.00037 0.00070 -0.00267
Pb2 0.00111 -0.00064 0.00013
Pb3 -0.00030 -0.00023 -0.00161
Pb4 -0.00345 -0.03459 -0.01780
Pb5 -0.00067 -0.00135 0.00070
Pb6 -0.00252 0.00097 -0.01136
Pb7 0.00106 -0.00172 -0.00234
Pb8 0.01320 0.13408 0.03892
Pb9 -0.00158 -0.00218 -0.00235
Pb10 -0.00215 0.00000 -0.00082
Pb11 0.00037 0.00048 0.00002
Pb12 -0.00003 -0.00029 -0.00274

Pb8 moved by 0.00166 0.00110 0.01487
O1 0.00017 -0.00269 -0.00316
O2 -0.00019 0.00015 -0.00137
O3 0.00208 -0.00105 -0.00059
O4 -0.00014 0.00032 -0.00190
O5 0.00008 -0.00117 -0.00108
O6 0.00017 0.00054 -0.00240
O7 0.00052 -0.00016 -0.00304
O8 -0.00100 -0.00272 -0.00062
O9 0.00083 -0.00064 -0.00100
O10 -0.00663 0.00425 0.01483
O11 0.00057 -0.00056 -0.00199
O12 0.01165 0.02163 0.05663
O13 0.00448 0.00165 0.01802
O14 -0.00105 0.00010 -0.00014
O15 0.00073 -0.00119 0.00616
O16 0.00094 -0.00260 -0.00145
O17 0.00189 0.00322 0.01888
O18 0.00006 -0.00176 -0.00207
O19 -0.00041 -0.00145 -0.00325
O20 0.00007 -0.00031 -0.00272
O21 0.00033 0.00214 -0.00010
O22 -0.00137 0.00052 -0.00086
O23 -0.00007 -0.00144 -0.00086
O24 0.00087 0.00041 -0.00181
K1 0.00016 0.00044 0.00165
K2 0.00001 -0.00044 0.00137
K3 -0.00207 -0.00218 0.01037
K4 0.00150 -0.00146 0.00338
K5 -0.00078 -0.00342 -0.00015
K6 0.00059 -0.00070 -0.00180
K7 -0.00015 0.00058 0.00124
K8 -0.00007 -0.00012 0.00116
Ag1 0.00016 -0.00010 0.00043
Ag2 0.00017 0.00001 0.00036
Ag3 0.00075 -0.00010 0.00074
Ag4 -0.00121 0.00098 0.00208
Au1 -0.00169 0.00133 0.00063
Au2 -0.00056 0.00160 0.00112
Au3 0.00093 -0.00534 0.00037
Au4 -0.00009 0.00057 -0.00028
Pb1 -0.00006 0.00162 0.00036
Pb2 0.00067 0.00025 0.00283
Pb3 0.00031 0.00034 0.00331
Pb4 -0.00784 0.02221 -0.00171
Pb5 -0.00108 -0.00092 0.00324
Pb6 0.01653 0.01142 -0.02629
Pb7 -0.00093 0.00127 0.00560
Pb8 -0.01869 -0.04963 -0.10197
Pb9 0.00090 0.00123 0.00247
Pb10 -0.00273 0.00084 0.00176
Pb11 -0.00023 0.00165 0.00170
Pb12 0.00090 0.00084 0.00193

Pb8 moved by -0.00166 -0.00110 -0.01487
O1 -0.00085 -0.00140 0.00124
O2 -0.00125 0.00136 0.00327
O3 0.00148 -0.00066 0.00264
O4 -0.00089 0.00016 0.00106
O5 0.00045 0.00025 0.00312
O6 0.00056 0.00130 0.00138
O7 0.00027 -0.00142 0.00115
O8 0.00224 0.00639 0.00133
O9 0.00082 -0.00019 0.00388
O10 0.00488 -0.00597 -0.01645
O11 0.00031 -0.00045 0.00399
O12 -0.01201 -0.01866 -0.05661
O13 -0.00623 -0.00268 -0.01923
O14 0.00072 0.00097 0.00124
O15 0.00219 0.00160 -0.00719
O16 0.00120 -0.00263 -0.00017
O17 -0.00327 -0.00486 -0.01926
O18 -0.00052 0.00233 0.00021
O19 -0.00085 -0.00067 0.00137
O20 -0.00044 0.00036 0.00204
O21 -0.00118 0.00254 0.00295
O22 -0.00189 0.00085 0.00260
O23 0.00129 0.00130 0.00395
O24 0.00106 0.00168 0.00250
K1 0.00005 0.00090 -0.00153
K2 0.00012 -0.00004 -0.00175
K3 0.00224 0.00046 -0.01048
K4 -0.00151 0.00027 -0.00352
K5 0.00111 0.00277 0.00114
K6 -0.00103 0.00053 0.00311
K7 -0.00028 0.00114 -0.00225
K8 0.00006 0.00035 -0.00236
Ag1 -0.00010 0.00018 -0.00029
Ag2 -0.00021 -0.00007 -0.00045
Ag3 -0.00008 -0.00076 -0.00237
Ag4 0.00049 -0.00054 -0.00019
Au1 0.00117 -0.00121 -0.00030
Au2 0.00122 -0.00027 -0.00079
Au3 -0.00113 0.00811 -0.00181
Au4 0.00005 0.00077 0.00041
Pb1 0.00059 0.00025 -0.00448
Pb2 0.00136 -0.00113 -0.00134
Pb3 -0.00049 -0.00030 -0.00437
Pb4 0.00567 -0.02181 0.00181
Pb5 -0.00039 -0.00099 -0.00038
Pb6 -0.01669 -0.01223 0.03128
Pb7 0.00091 -0.00365 -0.00540
Pb8 0.02171 0.04861 0.09812
Pb9 -0.00114 -0.00168 -0.00362
Pb10 -0.00182 -0.00048 -0.00224
Pb11 0.00058 0.00029 -0.00164
Pb12 -0.00056 -0.00095 -0.00530

Pb9 moved by 0.01500 0.00000 0.00002
O1 -0.00020 -0.00232 -0.00165
O2 -0.00053 0.00054 0.00012
O3 0.00198 -0.00127 0.00032
O4 -0.00041 0.00016 -0.00108
O5 0.00000 -0.00140 -0.00014
O6 0.00031 0.00068 -0.00130
O7 0.00057 -0.00101 -0.00177
O8 0.00073 0.00164 -0.00033
O9 0.00094 -0.00047 0.00081
O10 -0.00056 -0.00114 -0.00137
O11 0.00038 -0.00075 0.00022
O12 -0.00144 -0.00080 -0.00302
O13 -0.00053 -0.00173 -0.00062
O14 0.02608 0.00586 0.03473
O15 0.00161 0.00022 -0.00011
O16 0.02809 -0.02631 0.01497
O17 -0.00072 -0.00160 0.00019
O18 0.02845 0.01559 -0.02396
O19 0.02532 0.00359 0.03165
O20 0.00024 -0.00145 -0.00048
O21 0.02645 -0.02015 0.01685
O22 -0.00145 0.00066 0.00120
O23 0.03428 0.01648 -0.02403
O24 0.00101 0.00007 0.00077
K1 0.00011 0.00059 0.00071
K2 0.00005 -0.00031 0.00045
K3 0.00011 -0.00092 0.00048
K4 -0.00003 -0.00066 0.00055
K5 0.00385 -0.00112 0.00118
K6 -0.00485 0.00254 -0.00529
K7 0.00347 0.00012 0.00007
K8 -0.00474 0.00273 -0.00645
Ag1 -0.00003 -0.00020 0.00011
Ag2 0.00002 -0.00010 0.00014
Ag3 -0.00522 0.00247 -0.00074
Ag4 -0.00601 0.00344 0.00107
Au1 -0.00077 0.00050 0.00033
Au2 -0.00016 0.00108 0.00034
Au3 -0.00014 0.00119 -0.00106
Au4 -0.01611 -0.00747 -0.00750
Pb1 0.00014 0.00118 -0.00130
Pb2 0.00087 -0.00018 0.00117
Pb3 0.00017 0.00038 0.00085
Pb4 -0.00120 0.00028 0.00048
Pb5 -0.00085 -0.00069 0.00220
Pb6 0.00039 0.00045 0.00326
Pb7 0.06838 -0.00335 0.01001
Pb8 0.00249 0.00217 0.00082
Pb9 -0.27747 0.01047 -0.05289
Pb10 -0.00243 0.00167 0.00068
Pb11 0.06851 -0.00228 0.00928
Pb12 0.00079 0.00094 -0.00094

Pb9 moved by -0.01500 0.00000 -0.00002
O1 -0.00048 -0.00178 -0.00028
O2 -0.00090 0.00097 0.00177
O3 0.00158 -0.00044 0.00171
O4 -0.00062 0.00032 0.00022
O5 0.00053 0.00047 0.00216
O6 0.00042 0.00116 0.00027
O7 0.00023 -0.00059 -0.00014
O8 0.00050 0.00206 0.00098
O9 0.00072 -0.00036 0.00208
O10 -0.00092 -0.00057 -0.00033
O11 0.00049 -0.00027 0.00178
O12 -0.00087 0.00107 -0.00069
O13 -0.00110 0.00085 -0.00051
O14 -0.02619 -0.00430 -0.03222
O15 0.00133 0.00022 -0.00089
O16 -0.02587 0.02004 -0.01629
O17 -0.00085 0.00035 -0.00058
O18 -0.03397 -0.01636 0.02460
O19 -0.02680 -0.00618 -0.03488
O20 -0.00059 0.00148 -0.00020
O21 -0.02737 0.02587 -0.01430
O22 -0.00181 0.00070 0.00054
O23 -0.02801 -0.01533 0.02461
O24 0.00091 0.00202 -0.00009
K1 0.00010 0.00075 -0.00059
K2 0.00008 -0.00017 -0.00083
K3 0.00010 -0.00077 -0.00079
K4 -0.00001 -0.00054 -0.00071
K5 -0.00356 0.00043 -0.00017
K6 0.00448 -0.00265 0.00643
K7 -0.00387 0.00162 -0.00114
K8 0.00465 -0.00256 0.00538
Ag1 0.00008 0.00028 0.00003
Ag2 -0.00006 0.00003 -0.00022
Ag3 0.00604 -0.00344 -0.00100
Ag4 0.00523 -0.00293 0.00091
Au1 0.00025 -0.00038 0.00000
Au2 0.00080 0.00025 -0.00001
Au3 -0.00009 0.00159 -0.00033
Au4 0.01607 0.00881 0.00763
Pb1 0.00039 0.00070 -0.00282
Pb2 0.00116 -0.00069 0.00033
Pb3 -0.00034 -0.00032 -0.00190
Pb4 -0.00093 -0.00014 -0.00033
Pb5 -0.00062 -0.00120 0.00068
Pb6 -0.00084 -0.00130 0.00194
Pb7 -0.06836 0.00196 -0.00915
Pb8 0.00244 -0.00076 -0.00103
Pb9 0.27723 -0.01090 0.05174
Pb10 -0.00212 -0.00130 -0.00114
Pb11 -0.06824 0.00328 -0.00977
Pb12 -0.00046 -0.00105 -0.00242

Pb9 moved by 0.00120 0.01495 0.00000
O1 -0.00024 -0.00238 -0.00164
O2 -0.00052 0.00055 0.00008
O3 0.00198 -0.00129 -0.00002
O4 -0.00040 0.00016 -0.00112
O5 0.00008 -0.00160 -0.00032
O6 0.00031 0.00067 -0.00135
O7 0.00058 -0.00101 -0.00181
O8 0.00069 0.00159 -0.00031
O9 0.00094 -0.00047 0.00077
O10 -0.00051 -0.00110 -0.00169
O11 0.00038 -0.00076 0.00018
O12 -0.00136 -0.00097 -0.00320
O13 -0.00079 -0.00287 -0.00131
O14 0.01331 0.01826 0.02350
O15 0.00147 0.00022 0.00059
O16 -0.03242 0.04999 -0.02437
O17 -0.00067 -0.00222 0.00083
O18 0.00840 0.02379 -0.00656
O19 0.01238 0.01674 0.02114
O20 -0.00011 -0.00256 -0.00114
O21 -0.03708 0.06076 -0.02413
O22 -0.00164 0.00064 0.00190
O23 0.00933 0.02324 -0.00413
O24 0.00107 -0.00054 0.00143
K1 0.00012 0.00059 0.00077
K2 0.00005 -0.00032 0.00051
K3 0.00012 -0.00093 0.00053
K4 -0.00003 -0.00066 0.00059
K5 -0.00103 -0.00081 -0.00430
K6 0.00172 0.00242 -0.01348
K7 -0.00141 0.00046 -0.00530
K8 0.00196 0.00259 -0.01484
Ag1 -0.00014 -0.00047 0.00029
Ag2 0.00003 -0.00010 0.00015
Ag3 -0.00341 0.00630 0.00845
Ag4 -0.00408 0.00722 0.00996
Au1 -0.00079 0.00051 0.00035
Au2 -0.00018 0.00109 0.00036
Au3 -0.00032 0.00089 -0.00088
Au4 0.03206 0.06074 0.01106
Pb1 0.00013 0.00118 -0.00125
Pb2 0.00087 -0.00016 0.00100
Pb3 0.00018 0.00038 0.00093
Pb4 -0.00120 0.00028 0.00031
Pb5 -0.00086 -0.00069 0.00224
Pb6 0.00065 0.00127 0.00346
Pb7 0.00500 -0.00275 0.01275
Pb8 0.00274 0.00277 0.00125
Pb9 -0.01142 -0.26434 -0.00513
Pb10 -0.00212 0.00231 0.00111
Pb11 0.00513 -0.00041 0.01257
Pb12 0.00105 0.00179 -0.00080

Pb9 moved by -0.00120 -0.01495 0.00000
O1 -0.00044 -0.00172 -0.00030
O2 -0.00091 0.00097 0.00181
O3 0.00159 -0.00042 0.00206
O4 -0.00062 0.00032 0.00026
O5 0.00045 0.00068 0.00234
O6 0.00042 0.00116 0.00031
O7 0.00022 -0.00059 -0.00009
O8 0.00053 0.00211 0.00095
O9 0.00072 -0.00035 0.00212
O10 -0.00097 -0.00062 -0.00001
O11 0.00049 -0.00027 0.00182
O12 -0.00096 0.00124 -0.00051
O13 -0.00080 0.00199 0.00017
O14 -0.01340 -0.01748 -0.02196
O15 0.00149 0.00021 -0.00160
O16 0.03787 -0.06103 0.02483
O17 -0.00090 0.00096 -0.00122
O18 -0.00895 -0.02307 0.00474
O19 -0.01387 -0.01855 -0.02340
O20 -0.00027 0.00260 0.00047
O21 0.03293 -0.05024 0.02489
O22 -0.00163 0.00073 -0.00016
O23 -0.00802 -0.02358 0.00716
O24 0.00086 0.00263 -0.00075
K1 0.00009 0.00075 -0.00064
K2 0.00008 -0.00017 -0.00088
K3 0.00010 -0.00077 -0.00084
K4 -0.00001 -0.00053 -0.00076
K5 0.00136 0.00017 0.00524
K6 -0.00217 -0.00251 0.01485
K7 0.00098 0.00123 0.00429
K8 -0.00196 -0.00243 0.01354
Ag1 0.00020 0.00056 -0.00015
Ag2 -0.00007 0.00003 -0.00023
Ag3 0.00419 -0.00725 -0.01002
Ag4 0.00334 -0.00673 -0.00815
Au1 0.00027 -0.00039 -0.00002
Au2 0.00082 0.00025 -0.00003
Au3 0.00009 0.00189 -0.00051
Au4 -0.03210 -0.05940 -0.01093
Pb1 0.00039 0.00069 -0.00286
Pb2 0.00116 -0.00071 0.00050
Pb3 -0.00035 -0.00033 -0.00198
Pb4 -0.00092 -0.00015 -0.00017
Pb5 -0.00061 -0.00120 0.00064
Pb6 -0.00110 -0.00212 0.00174
Pb7 -0.00503 0.00009 -0.01232
Pb8 0.00219 -0.00136 -0.00147
Pb9 0.01116 0.26389 0.00397
Pb10 -0.00243 -0.00193 -0.00157
Pb11 -0.00481 0.00267 -0.01263
Pb12 -0.00071 -0.00190 -0.00257

Pb9 moved by 0.00166 0.00110 0.01487
O1 0.00058 -0.00319 -0.00496
O2 0.00018 -0.00039 -0.00307
O3 0.00235 -0.00148 -0.00182
O4 0.00002 -0.00015 -0.00351
O5 -0.00045 -0.00202 -0.00286
O6 0.00007 -0.00033 -0.00426
O7 0.00123 -0.00192 -0.00492
O8 0.00148 0.00089 -0.00360
O9 0.00136 -0.00072 -0.00160
O10 -0.00045 -0.00153 -0.00311
O11 0.00016 -0.00175 -0.00274
O12 -0.00185 -0.00142 -0.00565
O13 0.00081 -0.00015 -0.00191
O14 0.03361 0.01240 0.09317
O15 0.00198 0.00021 -0.00308
O16 0.00988 -0.01458 0.02580
O17 -0.00122 -0.00168 -0.00413
O18 -0.00777 0.00241 0.03563
O19 0.02872 0.00799 0.08396
O20 0.00164 -0.00004 -0.00199
O21 0.00826 -0.00953 0.02823
O22 -0.00087 0.00079 -0.00225
O23 -0.00666 0.00228 0.03823
O24 0.00049 0.00002 -0.00357
K1 0.00019 0.00028 0.00299
K2 -0.00004 -0.00058 0.00271
K3 0.00020 -0.00123 0.00272
K4 -0.00013 -0.00088 0.00281
K5 0.00309 -0.00450 0.00250
K6 -0.00510 -0.01287 0.01627
K7 0.00262 -0.00329 0.00135
K8 -0.00480 -0.01248 0.01476
Ag1 0.00021 -0.00014 0.00073
Ag2 0.00017 -0.00037 0.00083
Ag3 -0.00936 0.01347 0.01238
Ag4 -0.01002 0.01402 0.01385
Au1 -0.00283 0.00233 0.00101
Au2 -0.00215 0.00281 0.00109
Au3 0.00032 0.00158 -0.00142
Au4 -0.00962 -0.00273 -0.00024
Pb1 -0.00034 0.00217 0.00167
Pb2 0.00043 0.00071 0.00457
Pb3 0.00119 0.00182 0.00612
Pb4 -0.00149 0.00105 0.00385
Pb5 -0.00131 0.00033 0.00514
Pb6 0.00047 0.00067 0.00860
Pb7 0.02233 0.01120 -0.02977
Pb8 0.00289 0.00273 0.00295
Pb9 -0.08156 -0.01914 -0.30130
Pb10 -0.00218 0.00227 0.00300
Pb11 0.02226 0.01344 -0.02964
Pb12 0.00100 0.00121 0.00450

Pb9 moved by -0.00166 -0.00110 -0.01487
O1 -0.00126 -0.00092 0.00303
O2 -0.00161 0.00190 0.00496
O3 0.00122 -0.00023 0.00385
O4 -0.00105 0.00062 0.00266
O5 0.00097 0.00108 0.00487
O6 0.00066 0.00216 0.00323
O7 -0.00042 0.00032 0.00301
O8 -0.00025 0.00281 0.00425
O9 0.00029 -0.00010 0.00449
O10 -0.00104 -0.00020 0.00142
O11 0.00071 0.00072 0.00474
O12 -0.00046 0.00170 0.00195
O13 -0.00241 -0.00072 0.00080
O14 -0.02986 -0.00880 -0.08466
O15 0.00098 0.00023 0.00207
O16 -0.00772 0.00945 -0.02768
O17 -0.00036 0.00044 0.00374
O18 0.00712 -0.00198 -0.03760
O19 -0.03403 -0.01259 -0.09320
O20 -0.00201 0.00006 0.00130
O21 -0.00912 0.01410 -0.02512
O22 -0.00241 0.00057 0.00400
O23 0.00805 -0.00233 -0.03503
O24 0.00145 0.00206 0.00426
K1 0.00002 0.00106 -0.00286
K2 0.00017 0.00009 -0.00308
K3 0.00002 -0.00047 -0.00303
K4 0.00009 -0.00031 -0.00298
K5 -0.00271 0.00379 -0.00158
K6 0.00454 0.01241 -0.01471
K7 -0.00310 0.00505 -0.00233
K8 0.00492 0.01301 -0.01624
Ag1 -0.00015 0.00022 -0.00059
Ag2 -0.00022 0.00031 -0.00091
Ag3 0.01008 -0.01411 -0.01381
Ag4 0.00934 -0.01383 -0.01219
Au1 0.00231 -0.00221 -0.00068
Au2 0.00279 -0.00148 -0.00076
Au3 -0.00054 0.00120 0.00002
Au4 0.00958 0.00407 0.00037
Pb1 0.00087 -0.00029 -0.00578
Pb2 0.00160 -0.00158 -0.00308
Pb3 -0.00136 -0.00176 -0.00717
Pb4 -0.00063 -0.00091 -0.00369
Pb5 -0.00016 -0.00222 -0.00227
Pb6 -0.00092 -0.00153 -0.00339
Pb7 -0.02209 -0.01351 0.02971
Pb8 0.00205 -0.00134 -0.00318
Pb9 0.08130 0.01868 0.30015
Pb10 -0.00238 -0.00189 -0.00345
Pb11 -0.02221 -0.01152 0.03006
Pb12 -0.00066 -0.00130 -0.00788

Pb10 moved by 0.01500 0.00000 0.00002
O1 -0.00126 0.00147 0.00190
O2 -0.00107 0.00120 0.00152
O3 -0.00883 -0.00135 -0.00836
O4 -0.00062 0.00039 -0.00004
O5 0.01585 0.00341 0.01149
O6 0.00037 0.00112 -0.00011
O7 0.00029 -0.00066 -0.00046
O8 0.00050 0.00197 0.00082
O9 0.00075 -0.00036 0.00181
O10 -0.00077 -0.00080 -0.00054
O11 0.00048 -0.00032 0.00151
O12 -0.00112 0.00029 -0.00137
O13 -0.00087 -0.00039 -0.00001
O14 -0.00020 0.00059 0.00106
O15 0.00144 0.00026 -0.00018
O16 0.00085 -0.00239 -0.00071
O17 -0.00076 -0.00048 0.00030
O18 0.00005 0.00070 -0.00031
O19 -0.00075 -0.00019 -0.00083
O20 -0.01249 0.00619 -0.00533
O21 -0.00048 0.00222 0.00146
O22 -0.00218 -0.00574 -0.00138
O23 0.00037 0.00016 0.00168
O24 0.01616 -0.01141 0.00125
K1 -0.00223 0.00002 -0.00223
K2 0.00181 -0.00070 0.00024
K3 0.00009 -0.00080 -0.00052
K4 -0.00001 -0.00056 -0.00045
K5 0.00015 -0.00028 0.00007
K6 -0.00021 -0.00005 0.00022
K7 -0.00277 0.00328 -0.00108
K8 0.00191 0.00008 0.00037
Ag1 0.00952 0.00664 0.00454
Ag2 -0.00004 0.00001 -0.00012
Ag3 0.00056 -0.00060 -0.00110
Ag4 0.00777 -0.00646 -0.00147
Au1 0.00075 -0.00062 0.00045
Au2 0.00063 0.00039 0.00005
Au3 -0.00016 0.00138 -0.00062
Au4 -0.00011 0.00061 0.00039
Pb1 0.00038 0.00080 -0.00255
Pb2 -0.01209 0.00486 -0.00315
Pb3 -0.00028 -0.00021 -0.00137
Pb4 -0.00100 -0.00007 -0.00040
Pb5 -0.00066 -0.00112 0.00098
Pb6 -0.00039 -0.00061 0.00178
Pb7 0.00005 -0.00122 -0.00024
Pb8 0.00255 0.00057 -0.00056
Pb9 -0.00027 -0.00004 -0.00045
Pb10 -0.08168 0.00619 -0.00894
Pb11 -0.00015 -0.00009 -0.00098
Pb12 0.07016 -0.00729 0.01196

Pb10 moved by -0.01500 0.00000 -0.00002
O1 0.00058 -0.00555 -0.00386
O2 -0.00037 0.00031 0.00036
O3 0.01364 -0.00021 0.00960
O4 -0.00040 0.00009 -0.00082
O5 -0.01579 -0.00504 -0.01028
O6 0.00036 0.00071 -0.00093
O7 0.00051 -0.00094 -0.00145
O8 0.00073 0.00173 -0.00018
O9 0.00091 -0.00046 0.00106
O10 -0.00071 -0.00092 -0.00116
O11 0.00039 -0.00071 0.00049
O12 -0.00120 -0.00003 -0.00235
O13 -0.00073 -0.00050 -0.00112
O14 -0.00014 0.00050 0.00008
O15 0.00151 0.00018 -0.00083
O16 0.00127 -0.00284 -0.00091
O17 -0.00080 -0.00078 -0.00069
O18 -0.00050 -0.00016 -0.00154
O19 -0.00045 -0.00192 -0.00101
O20 0.01090 -0.00667 0.00523
O21 -0.00036 0.00246 0.00139
O22 -0.00111 0.00715 0.00316
O23 0.00083 -0.00032 0.00139
O24 -0.01375 0.01245 -0.00068
K1 0.00239 0.00131 0.00241
K2 -0.00166 0.00020 -0.00064
K3 0.00012 -0.00090 0.00022
K4 -0.00003 -0.00064 0.00029
K5 0.00017 -0.00039 0.00086
K6 -0.00023 -0.00011 0.00105
K7 0.00239 -0.00155 0.00002
K8 -0.00194 0.00013 -0.00157
Ag1 -0.00937 -0.00637 -0.00447
Ag2 -0.00001 -0.00008 0.00004
Ag3 0.00020 -0.00030 -0.00054
Ag4 -0.00858 0.00694 0.00353
Au1 -0.00128 0.00074 -0.00012
Au2 0.00000 0.00094 0.00029
Au3 -0.00006 0.00141 -0.00077
Au4 0.00007 0.00073 -0.00027
Pb1 0.00015 0.00108 -0.00156
Pb2 0.01411 -0.00554 0.00475
Pb3 0.00012 0.00027 0.00033
Pb4 -0.00112 0.00021 0.00056
Pb5 -0.00081 -0.00077 0.00190
Pb6 -0.00006 -0.00024 0.00343
Pb7 -0.00011 -0.00112 0.00055
Pb8 0.00238 0.00085 0.00035
Pb9 0.00003 -0.00038 -0.00067
Pb10 0.07708 -0.00303 0.00998
Pb11 0.00051 0.00204 0.00102
Pb12 -0.06982 0.00605 -0.01593

Pb10 moved by 0.00120 0.01495 0.00000
O1 0.00006 -0.00310 -0.00353
O2 -0.00050 0.00015 0.00033
O3 -0.01231 0.01407 0.00526
O4 -0.00049 0.00012 -0.00090
O5 0.00672 0.02291 0.02389
O6 0.00028 0.00066 -0.00120
O7 0.00054 -0.00101 -0.00165
O8 0.00077 0.00168 -0.00036
O9 0.00104 -0.00040 0.00095
O10 -0.00069 -0.00094 -0.00127
O11 0.00031 -0.00085 0.00026
O12 -0.00121 -0.00009 -0.00252
O13 -0.00074 -0.00049 -0.00128
O14 -0.00010 0.00035 0.00007
O15 0.00152 0.00016 -0.00097
O16 0.00139 -0.00244 -0.00172
O17 -0.00080 -0.00082 -0.00089
O18 -0.00012 -0.00073 -0.00230
O19 -0.00196 -0.00354 -0.00455
O20 0.00979 0.01996 0.00091
O21 -0.00005 0.00153 0.00257
O22 -0.00046 -0.01192 0.00192
O23 0.00019 -0.00177 0.00239
O24 -0.00688 0.05465 -0.00573
K1 -0.00052 -0.00159 -0.00031
K2 0.00041 -0.00108 -0.00027
K3 0.00012 -0.00092 0.00036
K4 -0.00003 -0.00066 0.00042
K5 0.00018 -0.00043 0.00109
K6 -0.00022 -0.00018 0.00124
K7 0.00132 0.01047 -0.00734
K8 -0.00095 0.00332 -0.00347
Ag1 0.00315 0.00510 -0.00047
Ag2 0.00001 -0.00008 0.00010
Ag3 0.00014 -0.00026 -0.00046
Ag4 0.00087 -0.00419 -0.00096
Au1 -0.00124 0.00105 0.00037
Au2 -0.00012 0.00104 0.00033
Au3 -0.00004 0.00142 -0.00079
Au4 -0.00036 0.00007 0.00013
Pb1 0.00020 0.00138 -0.00128
Pb2 0.00537 0.03549 0.01858
Pb3 0.00015 0.00033 0.00063
Pb4 -0.00114 0.00026 0.00074
Pb5 -0.00084 -0.00068 0.00208
Pb6 -0.00002 -0.00020 0.00372
Pb7 -0.00023 -0.00069 0.00016
Pb8 0.00236 0.00089 0.00051
Pb9 0.00134 0.00180 0.00123
Pb10 -0.00429 -0.13794 -0.03963
Pb11 -0.00078 0.00175 0.00247
Pb12 -0.00116 -0.00360 0.01112

Pb10 moved by -0.00120 -0.01495 0.00000
O1 -0.00081 -0.00103 0.00159
O2 -0.00094 0.00137 0.00157
O3 0.01572 -0.01556 -0.00312
O4 -0.00053 0.00036 0.00005
O5 -0.00688 -0.02462 -0.02320
O6 0.00045 0.00118 0.00016
O7 0.00026 -0.00059 -0.00025
O8 0.00046 0.00202 0.00101
O9 0.00062 -0.00042 0.00194
O10 -0.00079 -0.00078 -0.00043
O11 0.00056 -0.00016 0.00174
O12 -0.00110 0.00035 -0.00119
O13 -0.00086 -0.00040 0.00016
O14 -0.00023 0.00074 0.00108
O15 0.00143 0.00028 -0.00003
O16 0.00073 -0.00278 0.00010
O17 -0.00076 -0.00044 0.00052
O18 -0.00031 0.00129 0.00047
O19 0.00068 0.00146 0.00263
O20 -0.01068 -0.02009 -0.00143
O21 -0.00080 0.00315 0.00026
O22 -0.00267 0.01321 -0.00011
O23 0.00102 0.00164 0.00067
O24 0.01098 -0.05740 0.00637
K1 0.00072 0.00293 0.00050
K2 -0.00027 0.00060 -0.00009
K3 0.00009 -0.00077 -0.00067
K4 -0.00001 -0.00054 -0.00059
K5 0.00015 -0.00024 -0.00016
K6 -0.00021 0.00002 0.00002
K7 -0.00176 -0.00880 0.00652
K8 0.00093 -0.00309 0.00232
Ag1 -0.00307 -0.00508 0.00057
Ag2 -0.00005 0.00001 -0.00018
Ag3 0.00063 -0.00064 -0.00119
Ag4 -0.00165 0.00460 0.00277
Au1 0.00072 -0.00094 -0.00004
Au2 0.00076 0.00029 0.00000
Au3 -0.00019 0.00136 -0.00060
Au4 0.00033 0.00128 0.00000
Pb1 0.00033 0.00049 -0.00285
Pb2 -0.00330 -0.03675 -0.01748
Pb3 -0.00032 -0.00028 -0.00169
Pb4 -0.00098 -0.00013 -0.00059
Pb5 -0.00063 -0.00121 0.00079
Pb6 -0.00043 -0.00065 0.00147
Pb7 0.00017 -0.00165 0.00015
Pb8 0.00257 0.00053 -0.00073
Pb9 -0.00158 -0.00223 -0.00235
Pb10 -0.00107 0.14422 0.04055
Pb11 0.00112 0.00014 -0.00245
Pb12 0.00144 0.00378 -0.01453

Pb10 moved by 0.00166 0.00110 0.01487
O1 -0.00212 -0.00672 -0.00154
O2 -0.00059 0.00146 -0.00122
O3 -0.00567 0.00365 0.02058
O4 -0.00048 0.00001 -0.00291
O5 0.01154 0.01887 0.05556
O6 0.00048 0.00089 -0.00353
O7 0.00090 -0.00139 -0.00327
O8 0.00111 0.00129 -0.00187
O9 0.00116 -0.00033 -0.00005
O10 -0.00058 -0.00112 -0.00219
O11 0.00027 -0.00086 -0.00089
O12 -0.00133 -0.00060 -0.00397
O13 -0.00057 -0.00068 -0.00290
O14 0.00003 0.00018 -0.00176
O15 0.00162 0.00003 -0.00194
O16 0.00174 -0.00281 -0.00233
O17 -0.00087 -0.00129 -0.00236
O18 -0.00083 -0.00103 -0.00333
O19 -0.00138 -0.00147 -0.00175
O20 0.00719 0.00338 0.01592
O21 -0.00053 0.00234 0.00070
O22 -0.00370 -0.00339 0.00862
O23 0.00083 -0.00206 0.00028
O24 0.00384 0.00310 0.01980
K1 -0.00198 -0.00027 0.01122
K2 0.00147 -0.00088 0.00338
K3 0.00016 -0.00107 0.00143
K4 -0.00008 -0.00078 0.00150
K5 0.00024 -0.00061 0.00220
K6 -0.00029 -0.00029 0.00241
K7 -0.00126 -0.00277 -0.00072
K8 0.00081 -0.00051 -0.00272
Ag1 -0.00024 -0.00378 -0.00156
Ag2 0.00018 0.00000 0.00038
Ag3 -0.00044 0.00024 0.00040
Ag4 0.00038 0.00052 0.00278
Au1 -0.00098 0.00107 0.00088
Au2 -0.00108 0.00188 0.00069
Au3 0.00011 0.00146 -0.00101
Au4 -0.00006 0.00058 -0.00029
Pb1 -0.00012 0.00090 -0.00029
Pb2 -0.00380 0.02153 -0.00200
Pb3 0.00033 0.00035 0.00335
Pb4 -0.00133 0.00069 0.00217
Pb5 -0.00105 -0.00024 0.00388
Pb6 0.00048 0.00037 0.00617
Pb7 -0.00042 -0.00048 0.00186
Pb8 0.00212 0.00132 0.00189
Pb9 0.00087 0.00122 0.00261
Pb10 -0.01910 -0.04768 -0.09770
Pb11 -0.00070 0.00324 0.00507
Pb12 0.01368 0.01250 -0.03165

Pb10 moved by -0.00166 -0.00110 -0.01487
O1 0.00143 0.00265 -0.00045
O2 -0.00083 0.00002 0.00310
O3 0.00961 -0.00537 -0.01868
O4 -0.00054 0.00047 0.00207
O5 -0.01299 -0.02249 -0.05707
O6 0.00023 0.00092 0.00250
O7 -0.00009 -0.00021 0.00135
O8 0.00012 0.00241 0.00250
O9 0.00050 -0.00050 0.00292
O10 -0.00090 -0.00061 0.00048
O11 0.00060 -0.00018 0.00287
O12 -0.00099 0.00086 0.00025
O13 -0.00103 -0.00021 0.00177
O14 -0.00037 0.00091 0.00290
O15 0.00133 0.00041 0.00093
O16 0.00041 -0.00242 0.00071
O17 -0.00070 0.00002 0.00196
O18 0.00037 0.00155 0.00146
O19 0.00013 -0.00065 -0.00011
O20 -0.00737 -0.00318 -0.01649
O21 -0.00032 0.00235 0.00215
O22 0.00046 0.00481 -0.00685
O23 0.00038 0.00187 0.00280
O24 -0.00210 -0.00062 -0.01916
K1 0.00224 0.00162 -0.01131
K2 -0.00136 0.00040 -0.00379
K3 0.00005 -0.00063 -0.00173
K4 0.00004 -0.00042 -0.00166
K5 0.00009 -0.00006 -0.00126
K6 -0.00015 0.00012 -0.00113
K7 0.00082 0.00446 -0.00033
K8 -0.00083 0.00075 0.00149
Ag1 0.00032 0.00385 0.00174
Ag2 -0.00022 -0.00007 -0.00046
Ag3 0.00120 -0.00113 -0.00204
Ag4 -0.00101 -0.00011 -0.00089
Au1 0.00043 -0.00094 -0.00056
Au2 0.00170 -0.00055 -0.00035
Au3 -0.00033 0.00132 -0.00038
Au4 0.00001 0.00076 0.00042
Pb1 0.00065 0.00099 -0.00381
Pb2 0.00586 -0.02265 0.00355
Pb3 -0.00049 -0.00028 -0.00439
Pb4 -0.00080 -0.00055 -0.00201
Pb5 -0.00042 -0.00165 -0.00100
Pb6 -0.00093 -0.00122 -0.00096
Pb7 0.00036 -0.00186 -0.00155
Pb8 0.00281 0.00010 -0.00209
Pb9 -0.00110 -0.00163 -0.00374
Pb10 0.01628 0.05044 0.10077
Pb11 0.00102 -0.00126 -0.00492
Pb12 -0.01361 -0.01263 0.02846

Pb11 moved by 0.01500 0.00000 0.00002
O1 -0.00041 -0.00194 -0.00059
O2 -0.00081 0.00087 0.00135
O3 0.00160 -0.00055 0.00112
O4 -0.00057 0.00027 -0.00012
O5 0.00053 -0.00015 0.00144
O6 0.00040 0.00104 -0.00014
O7 0.00032 -0.00069 -0.00055
O8 0.00052 0.00195 0.00071
O9 0.00078 -0.00038 0.00175
O10 -0.00081 -0.00081 -0.00060
O11 0.00046 -0.00039 0.00138
O12 -0.00109 0.00036 -0.00141
O13 -0.00071 -0.00025 -0.00020
O14 -0.00100 0.00413 0.00421
O15 0.00141 0.00033 -0.00028
O16 -0.01421 -0.00502 -0.00588
O17 -0.00080 -0.00043 0.00010
O18 0.01677 0.00510 0.00944
O19 -0.00343 0.00852 -0.00915
O20 -0.00074 0.00074 -0.00073
O21 -0.00303 -0.00756 -0.00156
O22 -0.00176 0.00039 0.00090
O23 0.01252 -0.00865 0.00425
O24 0.00075 0.00117 0.00044
K1 0.00011 0.00071 -0.00023
K2 0.00007 -0.00022 -0.00049
K3 0.00010 -0.00081 -0.00045
K4 -0.00001 -0.00056 -0.00038
K5 -0.00177 -0.00085 -0.00187
K6 0.00128 -0.00039 0.00140
K7 -0.00296 0.00305 -0.00058
K8 0.00204 0.00014 0.00037
Ag1 0.00002 0.00003 0.00009
Ag2 -0.00004 0.00000 -0.00013
Ag3 0.00117 -0.00077 -0.00067
Ag4 0.00868 -0.00687 -0.00262
Au1 -0.00001 -0.00017 0.00008
Au2 0.00057 0.00045 0.00007
Au3 -0.00014 0.00139 -0.00062
Au4 0.00879 0.01138 0.00597
Pb1 0.00033 0.00081 -0.00243
Pb2 0.00105 -0.00045 0.00039
Pb3 -0.00021 -0.00015 -0.00119
Pb4 -0.00101 -0.00006 -0.00029
Pb5 -0.00068 -0.00107 0.00106
Pb6 -0.00039 -0.00061 0.00200
Pb7 -0.01201 0.00115 -0.00608
Pb8 0.00250 0.00051 -0.00050
Pb9 0.06828 -0.00014 0.01451
Pb10 -0.00262 -0.00074 -0.00098
Pb11 -0.08000 -0.00398 -0.01088
Pb12 0.00017 0.00015 -0.00144

Pb11 moved by -0.01500 0.00000 -0.00002
O1 -0.00027 -0.00215 -0.00134
O2 -0.00063 0.00064 0.00054
O3 0.00198 -0.00115 0.00092
O4 -0.00046 0.00020 -0.00073
O5 0.00000 -0.00078 0.00059
O6 0.00033 0.00079 -0.00089
O7 0.00048 -0.00091 -0.00134
O8 0.00071 0.00175 -0.00006
O9 0.00088 -0.00045 0.00114
O10 -0.00067 -0.00091 -0.00109
O11 0.00041 -0.00063 0.00063
O12 -0.00122 -0.00009 -0.00230
O13 -0.00088 -0.00063 -0.00091
O14 0.00066 -0.00306 -0.00304
O15 0.00154 0.00011 -0.00072
O16 0.01572 -0.00026 0.00469
O17 -0.00076 -0.00083 -0.00048
O18 -0.01679 -0.00390 -0.01055
O19 0.00391 -0.00980 0.00642
O20 0.00031 -0.00071 0.00000
O21 0.00224 0.01225 0.00439
O22 -0.00151 0.00097 0.00083
O23 -0.01186 0.00957 -0.00106
O24 0.00118 0.00093 0.00024
K1 0.00011 0.00063 0.00036
K2 0.00006 -0.00027 0.00011
K3 0.00011 -0.00089 0.00014
K4 -0.00003 -0.00063 0.00021
K5 0.00214 0.00019 0.00275
K6 -0.00174 0.00024 -0.00011
K7 0.00249 -0.00135 -0.00036
K8 -0.00203 0.00011 -0.00156
Ag1 0.00004 0.00006 0.00005
Ag2 0.00000 -0.00007 0.00005
Ag3 -0.00041 -0.00014 -0.00098
Ag4 -0.00930 0.00731 0.00435
Au1 -0.00051 0.00029 0.00025
Au2 0.00007 0.00087 0.00026
Au3 -0.00009 0.00139 -0.00077
Au4 -0.00894 -0.01029 -0.00583
Pb1 0.00020 0.00106 -0.00169
Pb2 0.00097 -0.00042 0.00110
Pb3 0.00004 0.00020 0.00014
Pb4 -0.00112 0.00020 0.00043
Pb5 -0.00079 -0.00082 0.00180
Pb6 -0.00006 -0.00025 0.00318
Pb7 0.01201 -0.00368 0.00628
Pb8 0.00243 0.00090 0.00028
Pb9 -0.06845 0.00080 -0.01507
Pb10 -0.00196 0.00110 0.00053
Pb11 0.07922 0.00277 0.01015
Pb12 0.00017 -0.00027 -0.00193

Pb11 moved by 0.00120 0.01495 0.00000
O1 -0.00022 -0.00236 -0.00140
O2 -0.00058 0.00062 0.00032
O3 0.00218 -0.00071 0.00009
O4 -0.00043 0.00018 -0.00094
O5 0.00036 -0.00149 -0.00021
O6 0.00032 0.00074 -0.00114
O7 0.00054 -0.00097 -0.00158
O8 0.00075 0.00168 -0.00031
O9 0.00092 -0.00046 0.00096
O10 -0.00060 -0.00094 -0.00120
O11 0.00039 -0.00070 0.00041
O12 -0.00131 -0.00021 -0.00252
O13 -0.00099 -0.00075 -0.00078
O14 0.00061 -0.00120 -0.00257
O15 0.00146 0.00020 -0.00087
O16 -0.01450 0.00809 0.00232
O17 -0.00081 -0.00083 -0.00081
O18 0.00700 0.02327 0.02170
O19 0.01366 0.02232 -0.00224
O20 -0.00177 -0.00223 -0.00401
O21 0.00133 -0.00886 0.00206
O22 -0.00136 -0.00043 0.00202
O23 -0.00851 0.05431 -0.00424
O24 0.00057 -0.00056 0.00119
K1 0.00011 0.00059 0.00062
K2 0.00006 -0.00033 0.00034
K3 0.00012 -0.00091 0.00031
K4 -0.00003 -0.00065 0.00038
K5 -0.00033 -0.00256 -0.00004
K6 0.00001 -0.00105 0.00052
K7 0.00113 0.01169 -0.00637
K8 -0.00089 0.00351 -0.00324
Ag1 -0.00017 -0.00050 0.00015
Ag2 0.00001 -0.00008 0.00009
Ag3 0.00005 0.00073 -0.00072
Ag4 0.00123 -0.00474 -0.00085
Au1 -0.00065 0.00036 0.00031
Au2 -0.00008 0.00101 0.00032
Au3 -0.00005 0.00144 -0.00078
Au4 0.00585 0.00432 0.00108
Pb1 0.00017 0.00111 -0.00147
Pb2 0.00091 0.00009 0.00068
Pb3 0.00010 0.00028 0.00054
Pb4 -0.00115 0.00026 0.00067
Pb5 -0.00083 -0.00074 0.00204
Pb6 -0.00006 -0.00025 0.00350
Pb7 0.00140 0.03459 0.01894
Pb8 0.00249 0.00119 0.00051
Pb9 0.00258 -0.00169 0.01360
Pb10 -0.00337 0.00103 0.00204
Pb11 -0.00912 -0.13956 -0.03947
Pb12 0.00149 0.00214 0.00001

Pb11 moved by -0.00120 -0.01495 0.00000
O1 -0.00046 -0.00174 -0.00054
O2 -0.00085 0.00089 0.00156
O3 0.00140 -0.00100 0.00193
O4 -0.00059 0.00030 0.00009
O5 0.00016 0.00054 0.00221
O6 0.00041 0.00109 0.00011
O7 0.00027 -0.00063 -0.00033
O8 0.00048 0.00202 0.00095
O9 0.00074 -0.00037 0.00191
O10 -0.00088 -0.00078 -0.00050
O11 0.00048 -0.00033 0.00158
O12 -0.00101 0.00046 -0.00121
O13 -0.00060 -0.00015 -0.00035
O14 -0.00087 0.00232 0.00372
O15 0.00149 0.00024 -0.00013
O16 0.01676 -0.01357 -0.00403
O17 -0.00075 -0.00043 0.00042
O18 -0.00682 -0.02197 -0.02225
O19 -0.01417 -0.02418 0.00009
O20 0.00142 0.00222 0.00334
O21 -0.00229 0.01359 0.00070
O22 -0.00190 0.00180 -0.00027
O23 0.00764 -0.05004 0.00745
O24 0.00135 0.00263 -0.00050
K1 0.00010 0.00075 -0.00049
K2 0.00007 -0.00015 -0.00071
K3 0.00009 -0.00078 -0.00062
K4 -0.00001 -0.00055 -0.00054
K5 0.00067 0.00190 0.00093
K6 -0.00046 0.00088 0.00073
K7 -0.00155 -0.00993 0.00519
K8 0.00087 -0.00327 0.00201
Ag1 0.00022 0.00058 -0.00001
Ag2 -0.00005 0.00001 -0.00018
Ag3 0.00071 -0.00162 -0.00092
Ag4 -0.00193 0.00522 0.00281
Au1 0.00013 -0.00024 0.00002
Au2 0.00071 0.00033 0.00002
Au3 -0.00018 0.00134 -0.00061
Au4 -0.00592 -0.00290 -0.00089
Pb1 0.00036 0.00076 -0.00264
Pb2 0.00111 -0.00096 0.00081
Pb3 -0.00027 -0.00022 -0.00158
Pb4 -0.00097 -0.00012 -0.00052
Pb5 -0.00064 -0.00115 0.00084
Pb6 -0.00038 -0.00059 0.00170
Pb7 -0.00155 -0.03657 -0.01826
Pb8 0.00245 0.00023 -0.00072
Pb9 -0.00274 0.00101 -0.01470
Pb10 -0.00118 -0.00060 -0.00246
Pb11 0.01006 0.13599 0.03818
Pb12 -0.00116 -0.00224 -0.00338

Pb11 moved by 0.00166 0.00110 0.01487
O1 0.00011 -0.00278 -0.00316
O2 -0.00022 0.00014 -0.00127
O3 0.00278 -0.00102 -0.00072
O4 -0.00021 0.00003 -0.00216
O5 -0.00042 -0.00189 -0.00134
O6 0.00020 0.00023 -0.00262
O7 0.00086 -0.00143 -0.00315
O8 0.00115 0.00132 -0.00197
O9 0.00113 -0.00058 -0.00024
O10 -0.00061 -0.00103 -0.00207
O11 0.00028 -0.00119 -0.00107
O12 -0.00137 -0.00031 -0.00375
O13 -0.00099 0.00066 -0.00245
O14 -0.00177 -0.00445 -0.00010
O15 0.00138 0.00008 -0.00261
O16 -0.00442 0.00225 0.01447
O17 -0.00061 -0.00066 -0.00318
O18 0.01187 0.02087 0.05547
O19 0.00452 0.00098 0.01766
O20 -0.00114 -0.00060 -0.00127
O21 -0.00092 0.00132 0.00818
O22 -0.00176 0.00067 -0.00013
O23 0.00324 0.00381 0.02067
O24 0.00121 -0.00093 -0.00072
K1 0.00015 0.00043 0.00173
K2 0.00002 -0.00047 0.00145
K3 0.00016 -0.00107 0.00143
K4 -0.00008 -0.00077 0.00150
K5 -0.00204 -0.00144 0.01089
K6 0.00133 -0.00093 0.00424
K7 -0.00112 -0.00189 -0.00130
K8 0.00084 -0.00060 -0.00292
Ag1 0.00001 -0.00029 0.00030
Ag2 0.00009 -0.00022 0.00043
Ag3 -0.00002 0.00056 -0.00005
Ag4 -0.00026 0.00069 0.00257
Au1 -0.00170 0.00129 0.00064
Au2 -0.00108 0.00188 0.00069
Au3 0.00023 0.00171 -0.00099
Au4 0.00081 -0.00624 0.00110
Pb1 -0.00007 0.00161 0.00000
Pb2 0.00064 0.00036 0.00246
Pb3 0.00061 0.00101 0.00316
Pb4 -0.00131 0.00067 0.00249
Pb5 -0.00106 -0.00023 0.00350
Pb6 0.00011 -0.00019 0.00626
Pb7 -0.00733 0.02076 -0.00180
Pb8 0.00218 0.00075 0.00159
Pb9 0.01687 0.01142 -0.02985
Pb10 -0.00338 0.00266 0.00473
Pb11 -0.02011 -0.04854 -0.09821
Pb12 0.00122 0.00157 0.00149

Pb11 moved by -0.00166 -0.00110 -0.01487
O1 -0.00079 -0.00132 0.00124
O2 -0.00121 0.00137 0.00318
O3 0.00077 -0.00069 0.00276
O4 -0.00081 0.00045 0.00131
O5 0.00096 0.00098 0.00338
O6 0.00053 0.00160 0.00160
O7 -0.00006 -0.00016 0.00126
O8 0.00008 0.00239 0.00263
O9 0.00053 -0.00024 0.00313
O10 -0.00087 -0.00069 0.00038
O11 0.00059 0.00017 0.00308
O12 -0.00094 0.00058 0.00005
O13 -0.00062 -0.00152 0.00135
O14 0.00146 0.00549 0.00131
O15 0.00157 0.00037 0.00161
O16 0.00630 -0.00747 -0.01601
O17 -0.00094 -0.00059 0.00280
O18 -0.01042 -0.01768 -0.05369
O19 -0.00592 -0.00324 -0.01965
O20 0.00077 0.00063 0.00053
O21 0.00005 0.00333 -0.00536
O22 -0.00150 0.00069 0.00186
O23 -0.00185 -0.00434 -0.01758
O24 0.00071 0.00305 0.00138
K1 0.00006 0.00091 -0.00161
K2 0.00011 -0.00001 -0.00183
K3 0.00005 -0.00063 -0.00174
K4 0.00005 -0.00042 -0.00168
K5 0.00232 0.00075 -0.00976
K6 -0.00174 0.00076 -0.00295
K7 0.00070 0.00361 0.00036
K8 -0.00085 0.00083 0.00178
Ag1 0.00006 0.00038 -0.00016
Ag2 -0.00013 0.00015 -0.00052
Ag3 0.00080 -0.00147 -0.00161
Ag4 -0.00055 -0.00021 -0.00066
Au1 0.00118 -0.00118 -0.00032
Au2 0.00172 -0.00055 -0.00036
Au3 -0.00045 0.00107 -0.00040
Au4 -0.00084 0.00756 -0.00103
Pb1 0.00060 0.00026 -0.00413
Pb2 0.00139 -0.00123 -0.00096
Pb3 -0.00079 -0.00095 -0.00423
Pb4 -0.00081 -0.00054 -0.00235
Pb5 -0.00041 -0.00166 -0.00064
Pb6 -0.00057 -0.00067 -0.00108
Pb7 0.00723 -0.02284 0.00205
Pb8 0.00276 0.00065 -0.00182
Pb9 -0.01682 -0.01180 0.02852
Pb10 -0.00115 -0.00233 -0.00528
Pb11 0.01859 0.04809 0.09471
Pb12 -0.00089 -0.00169 -0.00484

Pb12 moved by 0.01500 0.00000 0.00002
O1 0.02345 0.00232 0.02846
O2 0.00191 -0.00281 -0.00098
O3 0.02845 -0.02833 0.01733
O4 -0.00034 -0.00015 -0.00024
O5 0.03092 0.01464 -0.02373
O6 0.00031 -0.00001 -0.00016
O7 0.00054 -0.00105 -0.00164
O8 0.00080 0.00167 -0.00049
O9 0.00095 -0.00058 0.00075
O10 -0.00069 -0.00095 -0.00136
O11 0.00039 -0.00118 -0.00011
O12 -0.00122 -0.00012 -0.00266
O13 -0.00069 -0.00053 -0.00145
O14 -0.00014 0.00046 -0.00012
O15 0.00153 0.00015 -0.00104
O16 0.00121 -0.00287 -0.00134
O17 -0.00081 -0.00086 -0.00100
O18 -0.00045 -0.00059 -0.00209
O19 -0.00014 -0.00248 -0.00119
O20 0.02587 0.00626 0.03346
O21 -0.00027 0.00232 0.00181
O22 0.02396 -0.02642 0.01623
O23 0.00063 -0.00108 0.00186
O24 0.02900 0.01647 -0.02252
K1 0.00377 0.00019 0.00080
K2 -0.00461 0.00255 -0.00578
K3 0.00012 -0.00093 0.00048
K4 -0.00003 -0.00067 0.00055
K5 0.00018 -0.00042 0.00113
K6 -0.00024 -0.00013 0.00131
K7 0.00357 0.00020 0.00035
K8 -0.00492 0.00291 -0.00641
Ag1 -0.01157 -0.00399 -0.00506
Ag2 -0.00005 -0.00029 0.00006
Ag3 0.00010 -0.00023 -0.00037
Ag4 -0.00589 0.00302 0.00110
Au1 -0.00768 0.00556 0.00108
Au2 -0.00017 0.00109 0.00036
Au3 -0.00003 0.00142 -0.00081
Au4 -0.00004 0.00048 -0.00032
Pb1 -0.00034 0.00180 -0.00112
Pb2 0.06905 -0.01082 0.00593
Pb3 0.00085 0.00111 0.00087
Pb4 -0.00116 0.00028 0.00085
Pb5 -0.00089 -0.00065 0.00191
Pb6 0.00004 -0.00014 0.00394
Pb7 -0.00018 -0.00097 0.00055
Pb8 0.00233 0.00093 0.00064
Pb9 0.00051 0.00062 0.00015
Pb10 0.06772 -0.00621 0.00644
Pb11 0.00017 0.00230 0.00100
Pb12 -0.27577 0.02674 -0.04739

Pb12 moved by -0.01500 0.00000 -0.00002
O1 -0.02415 -0.00676 -0.03138
O2 -0.00330 0.00430 0.00288
O3 -0.02509 0.02797 -0.01568
O4 -0.00068 0.00063 -0.00061
O5 -0.02556 -0.01432 0.02338
O6 0.00042 0.00184 -0.00086
O7 0.00026 -0.00055 -0.00026
O8 0.00043 0.00203 0.00113
O9 0.00071 -0.00025 0.00213
O10 -0.00079 -0.00077 -0.00034
O11 0.00047 0.00016 0.00211
O12 -0.00110 0.00038 -0.00106
O13 -0.00091 -0.00036 0.00034
O14 -0.00019 0.00063 0.00127
O15 0.00142 0.00029 0.00003
O16 0.00093 -0.00235 -0.00027
O17 -0.00075 -0.00040 0.00061
O18 0.00000 0.00113 0.00024
O19 -0.00114 0.00036 -0.00072
O20 -0.02610 -0.00576 -0.03290
O21 -0.00058 0.00236 0.00103
O22 -0.02698 0.02647 -0.01414
O23 0.00058 0.00093 0.00121
O24 -0.03211 -0.01569 0.02566
K1 -0.00353 0.00118 -0.00075
K2 0.00466 -0.00309 0.00552
K3 0.00009 -0.00077 -0.00079
K4 0.00000 -0.00053 -0.00072
K5 0.00014 -0.00024 -0.00020
K6 -0.00020 -0.00003 -0.00005
K7 -0.00403 0.00148 -0.00127
K8 0.00497 -0.00262 0.00510
Ag1 0.01163 0.00408 0.00519
Ag2 0.00001 0.00022 -0.00014
Ag3 0.00067 -0.00067 -0.00128
Ag4 0.00522 -0.00264 0.00070
Au1 0.00710 -0.00536 -0.00064
Au2 0.00081 0.00024 -0.00003
Au3 -0.00020 0.00136 -0.00058
Au4 0.00001 0.00086 0.00045
Pb1 0.00087 0.00008 -0.00300
Pb2 -0.06695 0.00896 -0.00492
Pb3 -0.00101 -0.00105 -0.00193
Pb4 -0.00096 -0.00015 -0.00070
Pb5 -0.00058 -0.00124 0.00096
Pb6 -0.00049 -0.00071 0.00126
Pb7 0.00013 -0.00136 -0.00024
Pb8 0.00260 0.00050 -0.00085
Pb9 -0.00074 -0.00105 -0.00128
Pb10 -0.07229 0.00756 -0.00638
Pb11 0.00017 -0.00036 -0.00094
Pb12 0.27609 -0.02693 0.04365

Pb12 moved by 0.00120 0.01495 0.00000
O1 0.01270 0.01585 0.01996
O2 0.00021 -0.00319 -0.00076
O3 -0.03091 0.07086 -0.02564
O4 -0.00040 -0.00007 0.00072
O5 0.00869 0.02491 -0.00450
O6 0.00025 -0.00093 0.00064
O7 0.00052 -0.00119 -0.00179
O8 0.00085 0.00163 -0.00072
O9 0.00097 -0.00081 0.00010
O10 -0.00068 -0.00098 -0.00152
O11 0.00038 -0.00171 -0.00055
O12 -0.00123 -0.00019 -0.00290
O13 -0.00066 -0.00054 -0.00172
O14 -0.00019 0.00039 -0.00027
O15 0.00154 0.00013 -0.00120
O16 0.00129 -0.00287 -0.00180
O17 -0.00082 -0.00092 -0.00124
O18 -0.00040 -0.00093 -0.00252
O19 -0.00055 -0.00381 -0.00195
O20 0.01391 0.02053 0.02417
O21 -0.00036 0.00234 0.00258
O22 -0.02817 0.06202 -0.02176
O23 0.00069 -0.00183 0.00260
O24 0.01032 0.02733 -0.00542
K1 -0.00108 0.00017 -0.00522
K2 0.00214 0.00182 -0.01479
K3 0.00013 -0.00095 0.00069
K4 -0.00005 -0.00068 0.00077
K5 0.00019 -0.00045 0.00134
K6 -0.00024 -0.00015 0.00153
K7 -0.00131 0.00002 -0.00543
K8 0.00210 0.00249 -0.01558
Ag1 0.02032 0.04742 0.00553
Ag2 -0.00021 -0.00065 0.00030
Ag3 0.00002 -0.00018 -0.00023
Ag4 -0.00428 0.00750 0.01029
Au1 -0.00565 0.00967 0.01036
Au2 -0.00031 0.00119 0.00043
Au3 0.00000 0.00143 -0.00084
Au4 -0.00022 0.00013 -0.00023
Pb1 0.00048 0.00316 -0.00044
Pb2 -0.00414 -0.00471 0.01536
Pb3 0.00101 0.00229 0.00085
Pb4 -0.00119 0.00034 0.00107
Pb5 -0.00089 -0.00058 0.00175
Pb6 0.00010 -0.00007 0.00433
Pb7 -0.00025 -0.00094 0.00046
Pb8 0.00230 0.00098 0.00085
Pb9 0.00092 0.00162 0.00051
Pb10 -0.00337 -0.00367 0.01397
Pb11 0.00038 0.00324 0.00156
Pb12 0.00514 -0.27647 -0.00369

Pb12 moved by -0.00120 -0.01495 0.00000
O1 -0.01367 -0.01970 -0.02241
O2 -0.00162 0.00468 0.00265
O3 0.03090 -0.06652 0.02545
O4 -0.00063 0.00054 -0.00156
O5 -0.00803 -0.02599 0.00648
O6 0.00049 0.00276 -0.00167
O7 0.00029 -0.00040 -0.00012
O8 0.00038 0.00207 0.00137
O9 0.00069 -0.00001 0.00279
O10 -0.00081 -0.00074 -0.00018
O11 0.00048 0.00068 0.00254
O12 -0.00109 0.00045 -0.00082
O13 -0.00094 -0.00034 0.00060
O14 -0.00015 0.00070 0.00142
O15 0.00141 0.00031 0.00020
O16 0.00084 -0.00236 0.00019
O17 -0.00074 -0.00034 0.00085
O18 -0.00005 0.00148 0.00067
O19 -0.00070 0.00168 0.00004
O20 -0.01395 -0.02074 -0.02428
O21 -0.00047 0.00234 0.00025
O22 0.02831 -0.06642 0.02558
O23 0.00051 0.00168 0.00047
O24 -0.00854 -0.02507 0.00613
K1 0.00129 0.00114 0.00534
K2 -0.00199 -0.00238 0.01432
K3 0.00008 -0.00075 -0.00100
K4 0.00001 -0.00051 -0.00094
K5 0.00013 -0.00022 -0.00041
K6 -0.00019 -0.00001 -0.00026
K7 0.00089 0.00172 0.00445
K8 -0.00213 -0.00218 0.01450
Ag1 -0.02027 -0.04732 -0.00540
Ag2 0.00017 0.00058 -0.00038
Ag3 0.00075 -0.00072 -0.00142
Ag4 0.00357 -0.00710 -0.00832
Au1 0.00510 -0.00950 -0.01008
Au2 0.00095 0.00014 -0.00009
Au3 -0.00023 0.00135 -0.00055
Au4 0.00018 0.00121 0.00035
Pb1 0.00005 -0.00128 -0.00367
Pb2 0.00623 0.00412 -0.01397
Pb3 -0.00117 -0.00224 -0.00191
Pb4 -0.00094 -0.00020 -0.00092
Pb5 -0.00058 -0.00131 0.00113
Pb6 -0.00055 -0.00078 0.00086
Pb7 0.00019 -0.00140 -0.00016
Pb8 0.00264 0.00044 -0.00107
Pb9 -0.00116 -0.00205 -0.00164
Pb10 -0.00121 0.00375 -0.01431
Pb11 -0.00004 -0.00131 -0.00151
Pb12 -0.00471 0.27608 0.00040

Pb12 moved by 0.00166 0.00110 0.01487
O1 0.02851 0.00759 0.07555
O2 0.00449 -0.00251 -0.00434
O3 0.00881 -0.01594 0.03246
O4 0.00035 -0.00052 -0.00367
O5 -0.00547 0.00131 0.03667
O6 -0.00038 -0.00030 -0.00440
O7 0.00128 -0.00195 -0.00508
O8 0.00153 0.00084 -0.00377
O9 0.00141 -0.00054 -0.00157
O10 -0.00045 -0.00134 -0.00338
O11 0.00011 -0.00179 -0.00307
O12 -0.00147 -0.00123 -0.00585
O13 -0.00033 -0.00093 -0.00501
O14 0.00028 0.00009 -0.00382
O15 0.00175 -0.00014 -0.00316
O16 0.00131 -0.00324 -0.00323
O17 -0.00094 -0.00187 -0.00421
O18 -0.00079 -0.00123 -0.00500
O19 0.00142 -0.00093 -0.00281
O20 0.03274 0.01477 0.09143
O21 0.00010 0.00224 -0.00120
O22 0.00433 -0.01354 0.03103
O23 0.00005 -0.00123 -0.00263
O24 -0.00626 0.00272 0.03611
K1 0.00295 -0.00309 0.00174
K2 -0.00461 -0.01202 0.01546
K3 0.00020 -0.00126 0.00286
K4 -0.00012 -0.00093 0.00294
K5 0.00031 -0.00081 0.00364
K6 -0.00037 -0.00037 0.00391
K7 0.00276 -0.00306 0.00190
K8 -0.00495 -0.01284 0.01594
Ag1 -0.00618 0.00086 -0.00556
Ag2 0.00017 -0.00033 0.00088
Ag3 -0.00114 0.00082 0.00149
Ag4 -0.01035 0.01382 0.01425
Au1 -0.01451 0.01749 0.01831
Au2 -0.00227 0.00291 0.00115
Au3 0.00031 0.00151 -0.00128
Au4 0.00048 0.00096 -0.00079
Pb1 -0.00031 0.00233 0.00140
Pb2 0.01775 0.00934 -0.02906
Pb3 0.00138 0.00167 0.00689
Pb4 -0.00156 0.00122 0.00398
Pb5 -0.00134 0.00038 0.00540
Pb6 0.00112 0.00108 0.00930
Pb7 -0.00065 -0.00014 0.00395
Pb8 0.00181 0.00187 0.00364
Pb9 0.00074 0.00083 0.00564
Pb10 0.01899 0.01082 -0.03115
Pb11 0.00042 0.00294 0.00325
Pb12 -0.07341 -0.01632 -0.29713

Pb12 moved by -0.00166 -0.00110 -0.01487
O1 -0.03271 -0.01427 -0.08441
O2 -0.00594 0.00403 0.00628
O3 -0.00527 0.01425 -0.03013
O4 -0.00138 0.00100 0.00284
O5 0.00616 -0.00212 -0.03455
O6 0.00113 0.00212 0.00339
O7 -0.00047 0.00035 0.00317
O8 -0.00030 0.00286 0.00442
O9 0.00026 -0.00029 0.00446
O10 -0.00103 -0.00038 0.00169
O11 0.00075 0.00075 0.00506
O12 -0.00084 0.00149 0.00213
O13 -0.00127 0.00004 0.00389
O14 -0.00061 0.00101 0.00498
O15 0.00120 0.00058 0.00216
O16 0.00082 -0.00198 0.00162
O17 -0.00062 0.00061 0.00383
O18 0.00035 0.00179 0.00316
O19 -0.00267 -0.00117 0.00092
O20 -0.02915 -0.01198 -0.08481
O21 -0.00093 0.00244 0.00403
O22 -0.00757 0.01491 -0.02957
O23 0.00114 0.00109 0.00569
O24 0.00800 -0.00074 -0.03554
K1 -0.00279 0.00448 -0.00160
K2 0.00487 0.01184 -0.01615
K3 0.00001 -0.00044 -0.00317
K4 0.00009 -0.00027 -0.00311
K5 0.00002 0.00014 -0.00271
K6 -0.00007 0.00021 -0.00264
K7 -0.00314 0.00472 -0.00290
K8 0.00480 0.01276 -0.01681
Ag1 0.00624 -0.00078 0.00571
Ag2 -0.00022 0.00026 -0.00097
Ag3 0.00191 -0.00172 -0.00314
Ag4 0.00957 -0.01313 -0.01213
Au1 0.01405 -0.01764 -0.01831
Au2 0.00290 -0.00158 -0.00082
Au3 -0.00053 0.00127 -0.00011
Au4 -0.00051 0.00038 0.00092
Pb1 0.00083 -0.00043 -0.00551
Pb2 -0.01597 -0.01019 0.03091
Pb3 -0.00155 -0.00161 -0.00798
Pb4 -0.00057 -0.00109 -0.00383
Pb5 -0.00013 -0.00227 -0.00253
Pb6 -0.00157 -0.00193 -0.00411
Pb7 0.00060 -0.00221 -0.00364
Pb8 0.00312 -0.00045 -0.00386
Pb9 -0.00099 -0.00127 -0.00676
Pb10 -0.02326 -0.01046 0.03035
Pb11 -0.00008 -0.00102 -0.00321
Pb12 0.07330 0.01600 0.29341
```

### The modes' shifts

Each relaxed mode's eigenvector was applied to the two cells' dynamical matrices, which gives its frequency in each to first order and keeps the modes paired. The bulk modulus from the two cells is 1.2421/0.02400 = 51.8 GPa. For the highest mode the slope is (589.20 − 580.06)/1.2421 = 7.36 cm⁻¹ per GPa, and its Grüneisen parameter, the modulus times the slope over the frequency, is 51.8 × 7.36/584.7 = 0.65. An error bar is half the difference between the slopes from squeezing and from stretching, so it holds both the noise and the curvature.

| cm⁻¹ | Symmetry | Squeezed | Stretched | Slope (cm⁻¹ per GPa) | Grüneisen parameter | Kinetic energy and motion |
| --- | --- | --- | --- | --- | --- | --- |
| 21.71 | A | 22.23 | 21.23 | 0.81 ± 0.01 | 1.93 | Pb 65% |
| 21.80 | A | 22.30 | 21.32 | 0.79 ± 0.01 | 1.88 | Pb 65% |
| 24.94 | A | 25.48 | 24.43 | 0.85 ± 0.01 | 1.76 | Pb 60%, Au 18% |
| 25.40 | A | 25.80 | 25.03 | 0.62 ± 0.01 | 1.26 | Pb 62% |
| 28.40 | A | 29.29 | 27.59 | 1.37 ± 0.03 | 2.50 | Pb 58%, K 25% |
| 31.91 | A | 32.87 | 30.99 | 1.51 ± 0.02 | 2.45 | Pb 81% |
| 36.47 | A | 39.01 | 34.01 | 4.02 ± 0.06 | 5.71 | Au 42%, K 39% |
| 38.92 | A | 40.72 | 37.22 | 2.81 ± 0.01 | 3.74 | K 41%, Ag 36% |
| 39.29 | A | 41.82 | 36.86 | 3.99 ± 0.06 | 5.25 | K 40%, Au 35% |
| 39.40 | A | 39.88 | 38.94 | 0.76 ± 0.01 | 0.99 | Pb 67% |
| 40.88 | A | 42.73 | 39.11 | 2.91 ± 0.03 | 3.68 | K 39%, Ag 37% |
| 42.62 | A | 43.50 | 41.78 | 1.38 ± 0.01 | 1.68 | Pb 62%, Au 18% |
| 42.70 | A | 43.45 | 41.98 | 1.18 ± 0.01 | 1.43 | Pb 63%, Au 18% |
| 44.49 | A | 45.23 | 43.81 | 1.15 ± 0.01 | 1.34 | Pb 60% |
| 45.08 | A | 45.92 | 44.30 | 1.31 ± 0.01 | 1.50 | Pb 60%, K 17% |
| 53.80 | A | 56.07 | 51.58 | 3.61 ± 0.07 | 3.48 | Pb 52%, Au 22% |
| 56.54 | A | 58.04 | 55.10 | 2.37 ± 0.03 | 2.17 | Au 47%, Pb 25%, Ag 17% |
| 58.19 | A | 59.94 | 56.49 | 2.78 ± 0.05 | 2.47 | Au 49%, Pb 37% |
| 59.50 | A | 61.00 | 58.07 | 2.36 ± 0.03 | 2.05 | Pb 65%, Au 17% |
| 59.93 | A | 60.66 | 59.24 | 1.15 ± 0.01 | 0.99 | Pb 91% |
| 62.45 | A | 63.88 | 61.09 | 2.24 ± 0.02 | 1.86 | Au 61%, Pb 17% |
| 64.37 | A | 65.75 | 63.06 | 2.16 ± 0.01 | 1.74 | Pb 43%, Au 40% |
| 65.13 | A | 66.43 | 63.91 | 2.03 ± 0.01 | 1.61 | Pb 37%, Au 34%, K 17% |
| 66.71 | A | 67.95 | 65.53 | 1.95 ± 0.01 | 1.51 | Pb 45%, Ag 26%, Au 25% |
| 68.93 | A | 70.18 | 67.76 | 1.94 ± 0.01 | 1.46 | Pb 44%, Au 27%, Ag 22% |
| 69.32 | A | 70.80 | 67.93 | 2.31 ± 0.01 | 1.73 | Pb 47%, Au 23%, Ag 20% |
| 70.41 | A | 71.50 | 69.37 | 1.71 ± 0.02 | 1.26 | Pb 59%, Ag 31% |
| 70.86 | A | 72.22 | 69.54 | 2.16 ± 0.03 | 1.58 | Pb 74% |
| 71.40 | A | 72.99 | 69.89 | 2.50 ± 0.02 | 1.81 | Pb 61%, Ag 23% |
| 72.05 | A | 73.55 | 70.59 | 2.38 ± 0.04 | 1.71 | Pb 78%, Ag 15% |
| 73.04 | A | 74.20 | 71.92 | 1.84 ± 0.02 | 1.30 | Pb 77% |
| 74.38 | A | 75.63 | 73.19 | 1.96 ± 0.01 | 1.36 | Pb 45%, Ag 37% |
| 76.21 | A | 76.92 | 75.54 | 1.11 ± 0.02 | 0.75 | Pb 51%, Ag 21%, Au 20% |
| 77.10 | A | 78.65 | 75.64 | 2.42 ± 0.01 | 1.63 | Ag 53%, Pb 29% |
| 79.35 | A | 80.10 | 78.63 | 1.19 ± 0.02 | 0.78 | Pb 44%, Au 36% |
| 79.56 | A | 81.17 | 78.01 | 2.54 ± 0.03 | 1.65 | Pb 39%, Au 23%, K 21% |
| 80.88 | A | 82.33 | 79.51 | 2.27 ± 0.01 | 1.45 | Pb 37%, Au 25%, Ag 18% |
| 81.88 | A | 83.71 | 80.17 | 2.85 ± 0.01 | 1.80 | Ag 48%, Pb 21%, K 20% |
| 84.32 | A | 85.00 | 83.67 | 1.07 ± 0.02 | 0.66 | Pb 47%, Ag 35% |
| 84.83 | A | 86.80 | 82.96 | 3.09 ± 0.01 | 1.89 | Ag 36%, Pb 24%, K 23% |
| 84.99 | A | 86.78 | 83.29 | 2.81 ± 0.01 | 1.71 | Ag 37%, Pb 26%, K 23% |
| 85.58 | A | 86.77 | 84.45 | 1.87 ± 0.02 | 1.13 | Pb 32%, Au 26%, Ag 21% |
| 87.10 | A | 88.25 | 85.99 | 1.82 ± 0.02 | 1.08 | Pb 35%, Ag 25%, Au 20% |
| 87.84 | A | 88.67 | 87.05 | 1.31 ± 0.02 | 0.77 | Pb 40%, Ag 20%, Au 18% |
| 95.02 | A | 97.95 | 92.18 | 4.65 ± 0.07 | 2.53 | K 76% |
| 97.43 | A | 100.82 | 94.17 | 5.35 ± 0.08 | 2.84 | K 76% |
| 97.92 | A | 101.12 | 94.84 | 5.05 ± 0.07 | 2.67 | K 73%, Pb 16% |
| 98.81 | A | 101.70 | 96.05 | 4.55 ± 0.05 | 2.38 | K 69%, Pb 19% |
| 102.98 | A | 104.57 | 101.43 | 2.53 ± 0.05 | 1.27 | K 53%, Au 17% |
| 105.46 | A | 106.15 | 104.81 | 1.08 ± 0.01 | 0.53 | Pb 80% |
| 109.56 | A | 110.78 | 108.35 | 1.95 ± 0.05 | 0.92 | K 55%, Pb 22% |
| 109.82 | A | 110.98 | 108.68 | 1.85 ± 0.05 | 0.87 | K 55%, Pb 24% |
| 110.76 | A | 112.36 | 109.18 | 2.55 ± 0.06 | 1.19 | K 68% |
| 116.44 | A | 116.90 | 116.02 | 0.70 ± 0.02 | 0.31 | Pb 78% |
| 118.85 | A | 119.56 | 118.17 | 1.12 ± 0.01 | 0.49 | Pb 58%, K 25% |
| 119.31 | A | 119.86 | 118.79 | 0.86 ± 0.01 | 0.38 | Pb 64%, K 20% |
| 123.02 | A | 123.45 | 122.60 | 0.69 ± 0.01 | 0.29 | Pb 66% |
| 123.41 | A | 123.95 | 122.89 | 0.85 ± 0.02 | 0.36 | Pb 49%, Au 24% |
| 124.05 | A | 125.21 | 122.96 | 1.81 ± 0.01 | 0.76 | Pb 44%, Au 25%, K 23% |
| 127.23 | A | 128.24 | 126.26 | 1.59 ± 0.02 | 0.65 | Pb 31%, Ag 25%, Au 23% |
| 130.82 | A | 132.50 | 129.22 | 2.64 ± 0.03 | 1.04 | Ag 38%, K 25%, Pb 19% |
| 141.02 | A | 142.00 | 140.07 | 1.55 ± 0.04 | 0.57 | Pb 81% |
| 141.68 | A | 142.68 | 140.69 | 1.60 ± 0.04 | 0.59 | Pb 79% |
| 143.29 | A | 144.44 | 142.16 | 1.84 ± 0.04 | 0.66 | Pb 79% |
| 143.78 | A | 144.74 | 142.84 | 1.54 ± 0.04 | 0.55 | Pb 83% |
| 148.55 | A | 149.16 | 147.95 | 0.97 ± 0.01 | 0.34 | Pb 63%, Au 18% |
| 153.04 | A | 154.00 | 152.14 | 1.49 ± 0.01 | 0.50 | Pb 45%, Ag 21% |
| 153.86 | A | 155.49 | 152.29 | 2.58 ± 0.03 | 0.87 | Pb 36%, K 27%, Ag 25% |
| 156.00 | A | 159.89 | 152.26 | 6.14 ± 0.07 | 2.04 | K 69%, Pb 19% |
| 157.38 | A | 159.54 | 155.32 | 3.40 ± 0.03 | 1.12 | K 40%, Pb 30%, Ag 20% |
| 159.25 | A | 163.59 | 155.05 | 6.87 ± 0.10 | 2.23 | K 84% |
| 160.58 | A | 164.37 | 156.93 | 5.99 ± 0.08 | 1.93 | K 75%, Pb 15% |
| 161.82 | A | 165.51 | 158.26 | 5.84 ± 0.08 | 1.87 | K 74%, Pb 15% |
| 175.30 | A | 178.54 | 172.21 | 5.09 ± 0.04 | 1.50 | O 96% |
| 181.92 | A | 185.32 | 178.69 | 5.34 ± 0.04 | 1.52 | O 92% |
| 185.11 | A | 188.48 | 181.85 | 5.34 ± 0.07 | 1.49 | O 92% |
| 203.50 | A | 206.52 | 200.59 | 4.78 ± 0.06 | 1.22 | O 85% |
| 206.29 | A | 210.40 | 202.29 | 6.53 ± 0.13 | 1.64 | K 91% |
| 212.30 | A | 216.28 | 208.43 | 6.32 ± 0.12 | 1.54 | K 85% |
| 213.48 | A | 217.24 | 209.83 | 5.97 ± 0.11 | 1.45 | K 79% |
| 215.45 | A | 219.53 | 211.46 | 6.50 ± 0.13 | 1.56 | K 80% |
| 225.95 | A | 228.57 | 223.36 | 4.19 ± 0.12 | 0.96 | K 88% |
| 226.55 | A | 229.27 | 223.86 | 4.36 ± 0.12 | 1.00 | K 89% |
| 226.75 | A | 229.43 | 224.11 | 4.28 ± 0.11 | 0.98 | K 91% |
| 227.53 | A | 230.40 | 224.70 | 4.59 ± 0.12 | 1.04 | K 95% |
| 239.97 | A | 244.51 | 235.59 | 7.18 ± 0.09 | 1.55 | O 93% |
| 261.24 | A | 265.30 | 257.31 | 6.43 ± 0.11 | 1.27 | O 89% |
| 266.42 | A | 270.11 | 262.83 | 5.86 ± 0.11 | 1.14 | O 90% |
| 268.73 | A | 272.42 | 265.13 | 5.87 ± 0.11 | 1.13 | O 90% |
| 278.12 | A | 281.94 | 274.37 | 6.09 ± 0.13 | 1.13 | O 96% |
| 284.81 | A | 288.24 | 281.47 | 5.45 ± 0.09 | 0.99 | O 96% |
| 286.73 | A | 289.96 | 283.58 | 5.14 ± 0.10 | 0.93 | O 97% |
| 288.47 | A | 291.71 | 285.36 | 5.11 ± 0.07 | 0.92 | O 98% |
| 291.22 | A | 294.73 | 287.79 | 5.59 ± 0.10 | 0.99 | O 97% |
| 291.99 | A | 294.86 | 289.21 | 4.55 ± 0.07 | 0.81 | O 99% |
| 295.18 | A | 298.14 | 292.32 | 4.68 ± 0.06 | 0.82 | O 97% |
| 296.85 | A | 300.09 | 293.72 | 5.13 ± 0.08 | 0.89 | O 97% |
| 300.66 | A | 303.76 | 297.68 | 4.90 ± 0.06 | 0.84 | O 98% |
| 305.48 | A | 308.96 | 302.10 | 5.53 ± 0.10 | 0.94 | O 97% |
| 308.06 | A | 311.32 | 304.88 | 5.19 ± 0.09 | 0.87 | O 97% |
| 312.71 | A | 314.19 | 311.25 | 2.37 ± 0.07 | 0.39 | O 98% |
| 318.45 | A | 319.48 | 317.43 | 1.65 ± 0.05 | 0.27 | O 98% |
| 319.87 | A | 320.94 | 318.82 | 1.70 ± 0.04 | 0.28 | O 98% |
| 321.06 | A | 321.67 | 320.45 | 0.99 ± 0.04 | 0.16 | O 99% |
| 324.56 | A | 327.54 | 321.66 | 4.73 ± 0.09 | 0.75 | O 97% |
| 340.93 | A | 344.41 | 337.64 | 5.45 ± 0.02 | 0.83 | O 91% |
| 343.88 | A | 347.03 | 340.77 | 5.03 ± 0.13 | 0.76 | O 96% |
| 344.29 | A | 347.38 | 341.24 | 4.94 ± 0.12 | 0.74 | O 97% |
| 345.56 | A | 349.19 | 341.98 | 5.80 ± 0.15 | 0.87 | O 99% |
| 352.19 | A | 355.49 | 348.98 | 5.24 ± 0.09 | 0.77 | O 91% |
| 356.13 | A | 357.65 | 354.66 | 2.41 ± 0.03 | 0.35 | O 95% |
| 356.49 | A | 358.42 | 354.63 | 3.05 ± 0.04 | 0.44 | O 95% |
| 357.06 | A | 358.29 | 355.88 | 1.94 ± 0.02 | 0.28 | O 95% |
| 357.70 | A | 361.46 | 353.99 | 6.01 ± 0.15 | 0.87 | O 97% |
| 366.64 | A | 369.82 | 363.59 | 5.02 ± 0.05 | 0.71 | O 96% |
| 370.31 | A | 375.03 | 365.68 | 7.53 ± 0.17 | 1.05 | O 93% |
| 373.10 | A | 378.16 | 368.13 | 8.07 ± 0.19 | 1.12 | O 92% |
| 375.70 | A | 381.22 | 370.27 | 8.82 ± 0.21 | 1.21 | O 91% |
| 379.77 | A | 383.06 | 376.56 | 5.23 ± 0.10 | 0.71 | O 93% |
| 383.43 | A | 386.02 | 380.90 | 4.12 ± 0.09 | 0.56 | O 94% |
| 384.70 | A | 387.18 | 382.26 | 3.97 ± 0.09 | 0.53 | O 95% |
| 393.60 | A | 397.68 | 389.60 | 6.51 ± 0.14 | 0.86 | O 90% |
| 397.17 | A | 401.39 | 393.08 | 6.69 ± 0.11 | 0.87 | O 95% |
| 398.52 | A | 402.85 | 394.34 | 6.85 ± 0.11 | 0.89 | O 95% |
| 401.34 | A | 406.03 | 396.82 | 7.42 ± 0.09 | 0.96 | O 94% |
| 402.20 | A | 406.69 | 397.86 | 7.11 ± 0.11 | 0.91 | O 98% |
| 407.31 | A | 410.43 | 404.26 | 4.97 ± 0.11 | 0.63 | O 93% |
| 412.22 | A | 415.46 | 409.06 | 5.15 ± 0.11 | 0.65 | O 93% |
| 414.37 | A | 417.45 | 411.35 | 4.91 ± 0.11 | 0.61 | O 93% |
| 419.34 | A | 421.97 | 416.74 | 4.22 ± 0.11 | 0.52 | O 93% |
| 420.48 | A | 423.40 | 417.63 | 4.65 ± 0.10 | 0.57 | O 91% |
| 421.28 | A | 423.87 | 418.72 | 4.15 ± 0.11 | 0.51 | O 92% |
| 422.73 | A | 425.15 | 420.35 | 3.87 ± 0.09 | 0.47 | O 92% |
| 449.39 | A | 453.71 | 445.17 | 6.88 ± 0.14 | 0.79 | O 99% |
| 451.76 | A | 456.19 | 447.44 | 7.05 ± 0.14 | 0.81 | O 99% |
| 452.65 | A | 456.99 | 448.41 | 6.91 ± 0.14 | 0.79 | O 99% |
| 455.87 | A | 460.31 | 451.54 | 7.07 ± 0.13 | 0.80 | O 99% |
| 463.00 | A | 467.89 | 458.10 | 7.88 ± 0.26 | 0.88 | O 98%; stretches Ag–O |
| 468.46 | A | 473.42 | 463.51 | 7.98 ± 0.25 | 0.88 | O 99% |
| 478.66 | A | 483.43 | 473.87 | 7.70 ± 0.26 | 0.83 | O 98%; stretches Ag–O |
| 497.64 | A | 502.49 | 492.77 | 7.82 ± 0.27 | 0.81 | O 96%; stretches Ag–O |
| 506.96 | A | 513.11 | 500.81 | 9.91 ± 0.31 | 1.01 | O 86%; stretches Ag–O |
| 516.02 | A | 522.06 | 509.97 | 9.73 ± 0.32 | 0.98 | O 87%; stretches Ag–O |
| 524.27 | A | 530.08 | 518.45 | 9.37 ± 0.31 | 0.92 | O 88%; stretches Ag–O |
| 540.27 | A | 544.96 | 535.51 | 7.61 ± 0.30 | 0.73 | O 94%; stretches Au–O |
| 550.13 | A | 555.65 | 544.58 | 8.91 ± 0.31 | 0.84 | O 91%; stretches Ag–O |
| 571.69 | A | 576.63 | 566.68 | 8.01 ± 0.31 | 0.73 | O 93%; stretches Au–O |
| 572.86 | A | 577.65 | 567.98 | 7.79 ± 0.31 | 0.70 | O 92%; stretches Au–O |
| 575.39 | A | 580.05 | 570.65 | 7.58 ± 0.30 | 0.68 | O 92%; stretches Au–O |
| 578.20 | A | 582.52 | 573.81 | 7.01 ± 0.28 | 0.63 | O 96%; stretches Au–O |
| 579.60 | A | 583.93 | 575.19 | 7.03 ± 0.29 | 0.63 | O 99%; stretches Au–O |
| 583.96 | A | 588.68 | 579.16 | 7.67 ± 0.30 | 0.68 | O 98%; stretches Au–O |
| 584.68 | A | 589.20 | 580.06 | 7.36 ± 0.32 | 0.65 | O 99%; stretches Au–O |

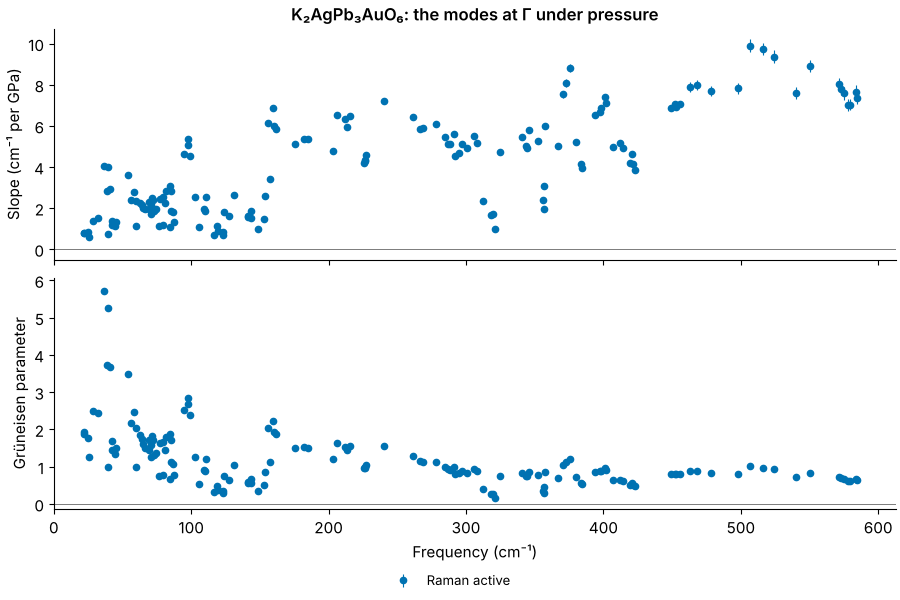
The slope with pressure (top) and the Grüneisen parameter (bottom) of each mode at Γ of ordering F3-20 (P1). An error bar is half the difference between the slopes from squeezing and from stretching.

The error bars are numerical, and rounded up. They leave out the functional's own error, which is usually the larger, and all effects of temperature.


```
Our DFT code, r²SCAN+rVV10, the forces in the squeezed cell: 52 atoms (P1 at rest), 5×4×2 k-points, 500 eV, 6 s (median of 313 runs) on one NVIDIA H100 GPU
Our DFT code, r²SCAN+rVV10, the forces in the stretched cell: 52 atoms (P1 at rest), 5×4×2 k-points, 500 eV, 6 s (median of 313 runs) on one NVIDIA H100 GPU
```

## Thermal expansion and heat capacity of polymorph F3

The phonons here are calculated in the learned interatomic potential that was used for the structure search.

A harmonic crystal doesn't expand. A real one does because its frequencies change with strain, so that straining it can lower the phonons' free energy at the cost of some elastic energy. Two routes are taken. The first expands to first order about the static structure, which gives every direction. The second finds the least of the free energy over several volumes, which also gives the bulk modulus against temperature, but it keeps the static shape of the cell at each volume. Neither includes the change of frequency that the phonons' own amplitudes bring.

Polymorph F3 is an ensemble of orderings. The values are for ordering F3-20 (P1, 52 atoms), ordering F3-1 (P-1, 52 atoms) and ordering F3-38 (P1, 52 atoms), which stand for 52%, 33% and 15% of its weight at 300 K, each for itself and for any uncalculated orderings that are assigned to it. Its values are their averages with those weights, scaled to add up to one, at every temperature, and a spread is their weighted standard deviation. Each is a periodic ordering, so disorder within a crystal isn't included.

### Ordering F3-20

The ordering (P1, 52 atoms) was taken from DFT and relaxed again in the learned potential, since phonons need a structure at rest in the forces that are used. Its volume went from 18.167 to 18.012 Å³ per atom, a change of −0.9%, and the furthest that an atom moved within the cell was 0.059 Å. The conventional cell is then a = 5.932, b = 6.930 and c = 23.059 Å, with α = 85.3°, β = 83.7° and γ = 85.3°.

The force constants come from moving each of the 52 atoms of the primitive cell by ±0.02 Å along three axes, in a supercell of 2548 atoms whose shortest repeat is 37.5 Å. On a mesh of 12×10×2 wave vectors, which avoids Γ, the frequencies reach 18.46 THz and average 7.10 THz. As interpolated, the lowest is imaginary, at 0.25i THz, and the 0.01% of the modes that are imaginary or under 0.1 THz are left out of every sum.

The softest interpolated modes were calculated again in supercells that hold their wave vectors, which are given in the conventional cell's reciprocal axes.

| q | Atoms in the supercell | Lowest mode as interpolated (THz) | Calculated directly (THz) |
| --- | --- | --- | --- |
| (0, 1/5, −1/5) | 260 | 0.25i | 0.48 |
| (0, 1/6, −1/6) | 312 | 0.27i | 0.41 |

The mesh's modes are spread as follows, per atom of the crystal. Each mode is divided among the elements by their shares of its kinetic energy.

| Frequency (THz) | All | O | K | Ag | Au | Pb |
| --- | --- | --- | --- | --- | --- | --- |
| 0.00 to 0.62 | 0.0090 | 0.0007 | 0.0006 | 0.0009 | 0.0015 | 0.0052 |
| 0.62 to 1.23 | 0.1511 | 0.0084 | 0.0216 | 0.0125 | 0.0246 | 0.0841 |
| 1.23 to 1.85 | 0.2902 | 0.0131 | 0.0231 | 0.0374 | 0.0663 | 0.1504 |
| 1.85 to 2.46 | 0.3136 | 0.0096 | 0.0274 | 0.0848 | 0.0561 | 0.1356 |
| 2.46 to 3.08 | 0.1926 | 0.0090 | 0.0489 | 0.0256 | 0.0271 | 0.0821 |
| 3.08 to 3.69 | 0.1784 | 0.0081 | 0.0661 | 0.0168 | 0.0236 | 0.0637 |
| 3.69 to 4.31 | 0.1280 | 0.0085 | 0.0321 | 0.0187 | 0.0105 | 0.0582 |
| 4.31 to 4.92 | 0.1375 | 0.0086 | 0.0461 | 0.0167 | 0.0076 | 0.0584 |
| 4.92 to 5.54 | 0.0885 | 0.0259 | 0.0468 | 0.0012 | 0.0004 | 0.0141 |
| 5.54 to 6.15 | 0.0599 | 0.0288 | 0.0287 | 0.0005 | 0.0006 | 0.0014 |
| 6.15 to 6.77 | 0.1213 | 0.0229 | 0.0906 | 0.0006 | 0.0006 | 0.0066 |
| 6.77 to 7.39 | 0.0490 | 0.0254 | 0.0220 | 0.0003 | 0.0004 | 0.0009 |
| 7.39 to 8.00 | 0.0466 | 0.0435 | 0.0014 | 0.0003 | 0.0008 | 0.0007 |
| 8.00 to 8.62 | 0.0644 | 0.0616 | 0.0009 | 0.0003 | 0.0007 | 0.0009 |
| 8.62 to 9.23 | 0.0482 | 0.0463 | 0.0004 | 0.0002 | 0.0002 | 0.0011 |
| 9.23 to 9.85 | 0.1353 | 0.1295 | 0.0005 | 0.0006 | 0.0004 | 0.0043 |
| 9.85 to 10.46 | 0.0957 | 0.0915 | 0.0009 | 0.0008 | 0.0003 | 0.0022 |
| 10.46 to 11.08 | 0.0678 | 0.0641 | 0.0006 | 0.0004 | 0.0002 | 0.0025 |
| 11.08 to 11.69 | 0.1527 | 0.1451 | 0.0011 | 0.0006 | 0.0003 | 0.0057 |
| 11.69 to 12.31 | 0.1151 | 0.1090 | 0.0003 | 0.0010 | 0.0003 | 0.0044 |
| 12.31 to 12.92 | 0.0986 | 0.0934 | 0.0004 | 0.0011 | 0.0006 | 0.0031 |
| 12.92 to 13.54 | 0.0720 | 0.0680 | 0.0003 | 0.0006 | 0.0006 | 0.0024 |
| 13.54 to 14.16 | 0.0764 | 0.0737 | 0.0003 | 0.0005 | 0.0003 | 0.0016 |
| 14.16 to 14.77 | 0.0381 | 0.0368 | 0.0000 | 0.0004 | 0.0004 | 0.0005 |
| 14.77 to 15.39 | 0.0508 | 0.0469 | 0.0000 | 0.0024 | 0.0008 | 0.0006 |
| 15.39 to 16.00 | 0.0423 | 0.0381 | 0.0000 | 0.0033 | 0.0004 | 0.0005 |
| 16.00 to 16.62 | 0.0106 | 0.0098 | 0.0000 | 0.0003 | 0.0004 | 0.0001 |
| 16.62 to 17.23 | 0.0314 | 0.0291 | 0.0000 | 0.0014 | 0.0007 | 0.0002 |
| 17.23 to 17.85 | 0.0316 | 0.0297 | 0.0000 | 0.0002 | 0.0015 | 0.0001 |
| 17.85 to 18.46 | 0.1030 | 0.0994 | 0.0001 | 0.0007 | 0.0026 | 0.0004 |

#### Heat capacity and entropy

With x = hν/kT, a mode adds k·x²eˣ/(eˣ − 1)² to the heat capacity, k[x/(eˣ − 1) − ln(1 − e⁻ˣ)] to the entropy, and hν/2 + kT ln(1 − e⁻ˣ) to the free energy. These are averaged over the mesh, and given per atom. The mean square frequency is 76.20 THz², which corresponds to a Debye temperature of (h/k)·√(5⟨ν²⟩/3) = 541 K.

| T (K) | Free energy (meV) | Energy (meV) | Entropy (k) | Cv (k) | Cv (J/(g K)) |
| --- | --- | --- | --- | --- | --- |
| 0 | 44.04 | 44.04 | 0.0000 | 0.0000 | 0.0000 |
| 30 | 43.83 | 44.52 | 0.2707 | 0.5242 | 0.0515 |
| 40 | 43.51 | 45.07 | 0.4519 | 0.7398 | 0.0727 |
| 50 | 43.05 | 45.79 | 0.6369 | 0.9197 | 0.0903 |
| 75 | 41.19 | 48.17 | 1.0797 | 1.2702 | 0.1247 |
| 100 | 38.42 | 51.21 | 1.4844 | 1.5485 | 0.1521 |
| 125 | 34.82 | 54.81 | 1.8559 | 1.7835 | 0.1752 |
| 150 | 30.44 | 58.87 | 2.1991 | 1.9808 | 0.1945 |
| 200 | 19.62 | 68.08 | 2.8123 | 2.2765 | 0.2236 |
| 250 | 6.33 | 78.34 | 3.3428 | 2.4724 | 0.2428 |
| 300 | −9.09 | 89.30 | 3.8059 | 2.6035 | 0.2557 |
| 350 | −26.39 | 100.72 | 4.2144 | 2.6934 | 0.2645 |
| 400 | −45.35 | 112.47 | 4.5785 | 2.7569 | 0.2707 |
| 450 | −65.79 | 124.45 | 4.9060 | 2.8032 | 0.2753 |
| 500 | −87.58 | 136.61 | 5.2032 | 2.8376 | 0.2787 |
| 600 | −134.73 | 161.28 | 5.7251 | 2.8844 | 0.2833 |
| 700 | −186.03 | 186.27 | 6.1721 | 2.9138 | 0.2862 |
| 800 | −240.94 | 211.47 | 6.5625 | 2.9333 | 0.2881 |
| 900 | −299.01 | 236.81 | 6.9088 | 2.9469 | 0.2894 |
| 1000 | −359.91 | 262.25 | 7.2198 | 2.9567 | 0.2904 |

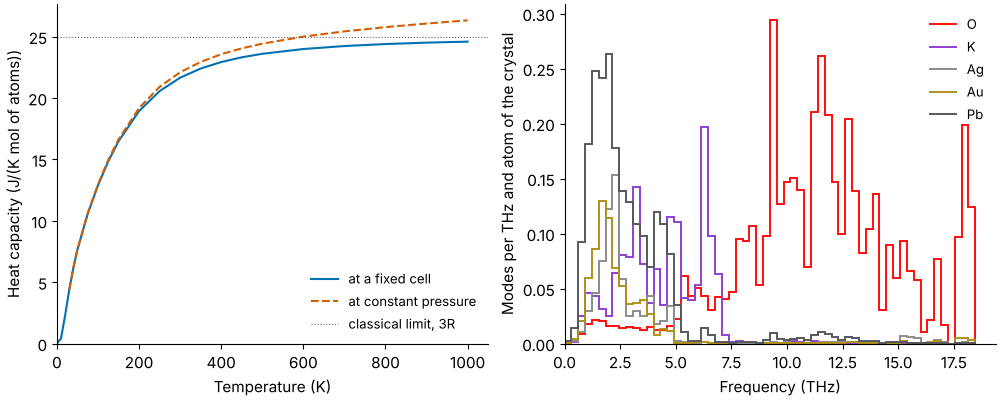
The lattice's heat capacity in ordering F3-20 (left), and the density of the phonons from which it comes, divided among the elements by their shares of each mode's kinetic energy (right).

#### Stiffness

The cell was strained by ±0.6% in each of the six Voigt directions, with shears as engineering strains, and its atoms were relaxed each time. x, y and z are the Cartesian axes in which the conventional cell's unit vectors are a = (1.000, 0.000, 0.000), b = (0.081, 0.997, 0.000), c = (0.109, 0.074, 0.991). Stresses are in GPa, and positive in tension.

| Strain | xx | yy | zz | yz | xz | xy | Energy (meV/atom) | Largest shift (Å) |
| --- | --- | --- | --- | --- | --- | --- | --- | --- |
| +xx | 0.624 | 0.173 | 0.156 | 0.013 | −0.017 | 0.011 | 0.211 | 0.015 |
| −xx | −0.655 | −0.188 | −0.167 | −0.014 | 0.022 | −0.013 | 0.219 | 0.012 |
| +yy | 0.175 | 0.488 | 0.231 | 0.045 | −0.047 | 0.051 | 0.165 | 0.022 |
| −yy | −0.186 | −0.505 | −0.241 | −0.044 | 0.048 | −0.050 | 0.169 | 0.015 |
| +zz | 0.155 | 0.230 | 0.482 | −0.039 | −0.046 | −0.001 | 0.163 | 0.012 |
| −zz | −0.166 | −0.242 | −0.500 | 0.042 | 0.046 | 0.000 | 0.167 | 0.012 |
| +yz | 0.013 | 0.043 | −0.042 | 0.163 | −0.024 | −0.005 | 0.054 | 0.006 |
| −yz | −0.015 | −0.046 | 0.039 | −0.161 | 0.025 | 0.005 | 0.054 | 0.007 |
| +xz | −0.022 | −0.050 | −0.049 | −0.023 | 0.153 | −0.023 | 0.051 | 0.007 |
| −xz | 0.017 | 0.046 | 0.043 | 0.025 | −0.153 | 0.022 | 0.051 | 0.007 |
| +xy | 0.009 | 0.048 | −0.002 | −0.004 | −0.023 | 0.123 | 0.041 | 0.011 |
| −xy | −0.015 | −0.053 | −0.001 | 0.006 | 0.023 | −0.121 | 0.040 | 0.011 |

Each column of the stiffness is the difference between two such stresses over 0.012. So C₁₁ = (0.624 − (−0.655))/0.012 = 106.6 GPa. Making the matrix symmetric and giving it the relaxed structure's symmetry changes no entry by more than 0.1 GPa.

| C (GPa) | xx | yy | zz | yz | xz | xy |
| --- | --- | --- | --- | --- | --- | --- |
| xx | 106.6 | 30.1 | 26.8 | 2.3 | −3.3 | 2.0 |
| yy | 30.1 | 82.7 | 39.3 | 7.4 | −8.0 | 8.5 |
| zz | 26.8 | 39.3 | 81.8 | −6.7 | −7.6 | −0.1 |
| yz | 2.3 | 7.4 | −6.7 | 27.0 | −4.0 | −0.8 |
| xz | −3.3 | −8.0 | −7.6 | −4.0 | 25.5 | −3.8 |
| xy | 2.0 | 8.5 | −0.1 | −0.8 | −3.8 | 20.3 |

Its least eigenvalue is 15.0 GPa, so it resists every strain. Its inverse is the compliance S, and one over the sum of S's upper left nine entries is the static bulk modulus under even pressure, 49.3 GPa.

#### Grüneisen parameters

The force constants were calculated again in each of the twelve strained cells. A mode with eigenvector e and angular frequency ω then has γᵢ = −⟨e|∂D/∂εᵢ|e⟩/(2ω²) = −∂ln ω/∂εᵢ, where D is the dynamical matrix, and its volume parameter is the mean of γ along x, y and z. The optical modes at Γ are these. Modes within 0.005 THz share their mean. No separate long-range electric term is added to the phonons, so the splitting of longitudinal from transverse optical modes is missing at Γ and rough near it.

| Mode | THz | Mostly | γ xx | γ yy | γ zz | γ volume |
| --- | --- | --- | --- | --- | --- | --- |
| 4 | 0.63 | Pb 65% | 3.45 | 2.98 | 4.60 | 3.68 |
| 5 | 0.64 | Pb 65% | 2.85 | 0.99 | 3.50 | 2.45 |
| 6 | 0.72 | Pb 57% | 3.20 | 4.47 | 3.36 | 3.68 |
| 7 | 0.76 | Pb 62% | 2.05 | 1.24 | 1.71 | 1.67 |
| 8 | 0.81 | Pb 57% | 0.70 | 5.49 | 2.41 | 2.87 |
| 9 | 0.93 | Pb 81% | 3.72 | 1.78 | 3.56 | 3.02 |
| 10 | 1.04 | Au 39% | 3.98 | 5.94 | 6.76 | 5.56 |
| 11 | 1.11 | K 37% | 3.25 | 6.62 | 7.21 | 5.69 |
| 12 | 1.18 | K 44% | 0.12 | 5.15 | 7.34 | 4.20 |
| 13 | 1.19 | Pb 72% | 0.79 | 0.39 | 1.61 | 0.93 |
| 14 | 1.20 | K 46% | 0.40 | 5.71 | 7.44 | 4.52 |
| 15 | 1.27 | Pb 64% | 1.13 | 1.21 | 2.26 | 1.53 |
| 16 | 1.28 | Pb 61% | 0.84 | 1.05 | 2.19 | 1.36 |
| 17 | 1.31 | Pb 59% | 0.84 | 1.23 | 1.64 | 1.23 |
| 18 | 1.33 | Pb 61% | 0.41 | 1.02 | 1.40 | 0.94 |
| 19 | 1.51 | Pb 48% | 5.67 | 4.81 | 3.27 | 4.58 |
| 20 | 1.61 | Au 45% | 4.50 | 2.77 | 2.62 | 3.30 |
| 21 | 1.66 | Au 48% | 5.04 | 3.65 | 2.80 | 3.83 |
| 22 | 1.75 | Pb 84% | 1.15 | 1.33 | 2.09 | 1.53 |
| 23 | 1.76 | Pb 76% | 1.19 | 1.36 | 2.34 | 1.63 |
| 24 | 1.84 | Au 57% | 2.28 | 1.48 | 2.39 | 2.05 |
| 25 | 1.87 | Pb 51% | 3.31 | 2.03 | 2.06 | 2.46 |
| 26 | 1.94 | Pb 40% | 0.80 | 1.67 | 1.82 | 1.43 |
| 27 | 1.97 | Pb 47% | 1.35 | 1.13 | 1.63 | 1.37 |
| 28 | 2.01 | Pb 81% | 3.68 | 1.51 | 0.86 | 2.02 |
| 29 | 2.05 | Pb 38% | 2.39 | 1.75 | 1.62 | 1.92 |
| 30 | 2.05 | Pb 69% | 2.39 | 1.75 | 1.62 | 1.92 |
| 31 | 2.06 | Pb 52% | 1.69 | 1.40 | 1.25 | 1.45 |
| 32 | 2.09 | Pb 50% | 2.34 | 1.39 | 1.69 | 1.81 |
| 33 | 2.10 | Pb 60% | 2.46 | 1.09 | 0.99 | 1.51 |
| 34 | 2.18 | Pb 69% | 1.52 | 0.62 | 0.47 | 0.87 |
| 35 | 2.21 | Ag 40% | 1.29 | 1.42 | 1.16 | 1.29 |
| 36 | 2.28 | Ag 51% | 1.68 | 1.82 | 0.61 | 1.37 |
| 37 | 2.31 | Pb 45% | 0.74 | 0.54 | 0.71 | 0.67 |
| 38 | 2.39 | Pb 38% | 0.79 | 1.76 | 1.50 | 1.35 |
| 39 | 2.39 | Pb 39% | 0.79 | 1.76 | 1.50 | 1.35 |
| 40 | 2.43 | Pb 39% | 0.72 | 1.27 | 1.33 | 1.10 |
| 41 | 2.44 | Ag 34% | 0.83 | 1.69 | 1.71 | 1.41 |
| 42 | 2.52 | Ag 46% | 0.97 | 2.03 | 2.44 | 1.81 |
| 43 | 2.53 | Ag 39% | 0.79 | 1.62 | 1.65 | 1.35 |
| 44 | 2.55 | Pb 37% | 0.70 | 1.64 | 1.93 | 1.43 |
| 45 | 2.58 | Pb 35% | 0.31 | 0.80 | 0.59 | 0.57 |
| 46 | 2.62 | Pb 36% | 0.58 | 0.79 | 1.20 | 0.86 |
| 47 | 2.65 | Pb 38% | 0.53 | 0.61 | 1.40 | 0.85 |
| 48 | 2.85 | K 82% | 2.31 | 1.61 | 3.50 | 2.47 |
| 49 | 2.92 | K 75% | 2.46 | 1.73 | 3.43 | 2.54 |
| 50 | 2.93 | K 71% | 2.23 | 1.48 | 3.22 | 2.31 |
| 51 | 2.96 | K 67% | 2.05 | 1.57 | 2.88 | 2.17 |
| 52 | 3.13 | K 49% | 0.68 | 1.65 | 1.27 | 1.20 |
| 53 | 3.20 | Pb 80% | 0.41 | 0.24 | 0.83 | 0.49 |
| 54 | 3.33 | K 56% | 0.59 | 1.70 | 1.00 | 1.10 |
| 55 | 3.35 | K 55% | 0.52 | 1.66 | 0.99 | 1.06 |
| 56 | 3.38 | K 71% | 0.50 | 2.06 | 1.23 | 1.26 |
| 57 | 3.60 | Pb 81% | 0.01 | 0.43 | 0.42 | 0.29 |
| 58 | 3.63 | Pb 39% | 0.54 | 1.03 | 0.67 | 0.75 |
| 59 | 3.65 | Pb 48% | 0.29 | 0.71 | 0.53 | 0.51 |
| 60 | 3.74 | Pb 44% | 0.47 | 0.55 | 0.65 | 0.56 |
| 61 | 3.77 | Pb 55% | 0.42 | 0.78 | 0.65 | 0.62 |
| 62 | 3.81 | Pb 92% | −0.15 | 0.28 | 0.35 | 0.16 |
| 63 | 3.85 | Pb 38% | 0.64 | 0.69 | 0.65 | 0.66 |
| 64 | 3.96 | Ag 33% | 0.93 | 0.99 | 0.83 | 0.92 |
| 65 | 4.22 | Pb 83% | 1.35 | 0.32 | 0.29 | 0.65 |
| 66 | 4.25 | Pb 79% | 1.41 | 0.24 | 0.41 | 0.69 |
| 67 | 4.28 | Pb 74% | 1.63 | 0.43 | 0.45 | 0.84 |
| 68 | 4.32 | Pb 83% | 1.42 | 0.28 | 0.29 | 0.66 |
| 69 | 4.53 | Pb 61% | 0.37 | −0.34 | 0.25 | 0.09 |
| 70 | 4.67 | Pb 44% | 0.48 | 0.18 | 0.79 | 0.48 |
| 71 | 4.69 | K 38% | 0.74 | 0.76 | 1.72 | 1.07 |
| 72 | 4.74 | K 56% | 1.00 | 1.33 | 2.53 | 1.62 |
| 73 | 4.78 | K 46% | 0.88 | 0.90 | 2.04 | 1.27 |
| 74 | 4.84 | K 79% | 1.28 | 1.64 | 3.44 | 2.12 |
| 75 | 4.89 | K 80% | 1.03 | 1.48 | 3.29 | 1.93 |
| 76 | 4.93 | K 60% | 0.86 | 0.97 | 2.54 | 1.46 |
| 77 | 5.12 | O 93% | 3.19 | 0.51 | 2.23 | 1.98 |
| 78 | 5.33 | O 90% | 3.14 | 0.76 | 2.23 | 2.04 |
| 79 | 5.42 | O 90% | 3.25 | 0.78 | 2.20 | 2.08 |
| 80 | 6.07 | O 84% | 2.12 | 0.64 | 1.97 | 1.58 |
| 81 | 6.26 | K 91% | 0.86 | 1.05 | 2.69 | 1.54 |
| 82 | 6.45 | K 85% | 0.91 | 0.91 | 2.65 | 1.49 |
| 83 | 6.49 | K 80% | 0.83 | 0.91 | 2.51 | 1.41 |
| 84 | 6.54 | K 80% | 0.95 | 0.94 | 2.77 | 1.55 |
| 85 | 6.83 | K 87% | 3.35 | 0.47 | 0.49 | 1.44 |
| 86 | 6.85 | K 86% | 3.10 | 0.31 | 0.36 | 1.26 |
| 87 | 6.87 | K 91% | 3.23 | 0.23 | 0.35 | 1.27 |
| 88 | 6.89 | K 95% | 3.33 | 0.17 | 0.34 | 1.28 |
| 89 | 7.10 | O 85% | 3.06 | 1.55 | 1.55 | 2.05 |
| 90 | 7.85 | O 88% | 2.20 | 1.06 | 1.47 | 1.58 |
| 91 | 8.06 | O 88% | 1.73 | 1.23 | 1.35 | 1.43 |
| 92 | 8.17 | O 91% | 1.27 | 1.00 | 1.31 | 1.19 |
| 93 | 8.36 | O 96% | 2.18 | 0.89 | 1.16 | 1.41 |
| 94 | 8.59 | O 97% | 2.16 | 0.51 | 0.97 | 1.21 |
| 95 | 8.75 | O 97% | 1.53 | 0.33 | 0.95 | 0.94 |
| 96 | 8.78 | O 98% | 0.62 | 0.72 | 0.98 | 0.77 |
| 97 | 8.87 | O 97% | 1.31 | 0.37 | 0.88 | 0.85 |
| 98 | 8.96 | O 99% | 0.95 | 0.63 | 0.56 | 0.71 |
| 99 | 9.02 | O 97% | 0.80 | 0.98 | 0.62 | 0.80 |
| 100 | 9.07 | O 97% | 1.11 | 0.80 | 0.64 | 0.85 |
| 101 | 9.18 | O 97% | 1.00 | 0.78 | 0.68 | 0.82 |
| 102 | 9.30 | O 97% | 1.43 | 0.51 | 1.05 | 0.99 |
| 103 | 9.39 | O 97% | 1.32 | 0.49 | 1.06 | 0.96 |
| 104 | 9.56 | O 98% | 0.41 | 0.28 | 0.67 | 0.45 |
| 105 | 9.76 | O 98% | 0.07 | 0.26 | 0.22 | 0.18 |
| 106 | 9.84 | O 98% | 0.04 | 0.20 | 0.24 | 0.16 |
| 107 | 9.87 | O 99% | −0.19 | 0.11 | 0.22 | 0.04 |
| 108 | 9.97 | O 98% | 0.58 | 0.63 | 0.47 | 0.56 |
| 109 | 10.55 | O 95% | 1.01 | 0.55 | 1.02 | 0.86 |
| 110 | 10.56 | O 95% | 1.01 | 0.55 | 1.02 | 0.86 |
| 111 | 10.57 | O 95% | 1.08 | 0.64 | 1.00 | 0.91 |
| 112 | 10.59 | O 98% | 1.21 | 0.68 | 1.02 | 0.97 |
| 113 | 10.74 | O 91% | 1.40 | 0.72 | 1.27 | 1.13 |
| 114 | 10.92 | O 96% | 1.87 | 0.77 | 1.11 | 1.25 |
| 115 | 11.01 | O 94% | 1.57 | 0.31 | 1.06 | 0.98 |
| 116 | 11.01 | O 95% | 1.48 | 0.25 | 1.03 | 0.92 |
| 117 | 11.22 | O 94% | 0.04 | 0.06 | 0.25 | 0.12 |
| 118 | 11.31 | O 93% | 1.06 | 0.59 | 0.96 | 0.87 |
| 119 | 11.37 | O 96% | 0.60 | 0.30 | 0.82 | 0.57 |
| 120 | 11.40 | O 92% | 2.00 | 0.66 | 1.06 | 1.24 |
| 121 | 11.45 | O 92% | 1.07 | 0.63 | 0.98 | 0.89 |
| 122 | 11.69 | O 94% | 1.17 | 0.43 | 0.73 | 0.78 |
| 123 | 11.86 | O 94% | 0.88 | 0.39 | 0.67 | 0.65 |
| 124 | 11.89 | O 94% | 0.91 | 0.38 | 0.60 | 0.63 |
| 125 | 12.06 | O 91% | 1.27 | 0.96 | 0.52 | 0.91 |
| 126 | 12.18 | O 95% | 1.03 | 0.83 | 0.80 | 0.89 |
| 127 | 12.23 | O 96% | 0.97 | 0.64 | 0.89 | 0.83 |
| 128 | 12.28 | O 98% | 1.28 | 0.63 | 0.98 | 0.96 |
| 129 | 12.32 | O 94% | 0.70 | 0.47 | 1.08 | 0.75 |
| 130 | 12.52 | O 93% | 0.69 | 0.82 | 0.55 | 0.69 |
| 131 | 12.69 | O 93% | 0.47 | 0.60 | 0.59 | 0.56 |
| 132 | 12.78 | O 93% | 0.38 | 0.47 | 0.50 | 0.45 |
| 133 | 12.97 | O 91% | 0.10 | 0.63 | 0.62 | 0.45 |
| 134 | 12.99 | O 91% | 0.38 | 0.43 | 0.66 | 0.49 |
| 135 | 13.06 | O 93% | −0.11 | 0.68 | 0.23 | 0.27 |
| 136 | 13.12 | O 92% | −0.02 | 0.55 | 0.32 | 0.28 |
| 137 | 13.75 | O 99% | 0.81 | 0.98 | 0.57 | 0.79 |
| 138 | 13.84 | O 99% | 0.83 | 0.91 | 0.65 | 0.80 |
| 139 | 14.00 | O 99% | 0.95 | 0.52 | 0.72 | 0.73 |
| 140 | 14.00 | O 99% | 0.86 | 0.62 | 0.79 | 0.76 |
| 141 | 14.18 | O 97% | 1.09 | 0.94 | 0.73 | 0.92 |
| 142 | 14.37 | O 98% | 1.36 | 0.91 | 0.71 | 0.99 |
| 143 | 14.65 | O 98% | 1.10 | 1.22 | 0.41 | 0.91 |
| 144 | 15.28 | O 96% | 0.89 | 1.08 | 0.56 | 0.84 |
| 145 | 15.41 | O 88% | 1.26 | 1.60 | 0.66 | 1.17 |
| 146 | 15.72 | O 88% | 1.05 | 1.44 | 0.72 | 1.07 |
| 147 | 16.01 | O 89% | 0.99 | 1.37 | 0.57 | 0.98 |
| 148 | 16.58 | O 94% | 0.61 | 1.10 | 0.48 | 0.73 |
| 149 | 16.94 | O 92% | 0.76 | 1.24 | 0.58 | 0.86 |
| 150 | 17.63 | O 94% | 0.52 | 1.19 | 0.48 | 0.73 |
| 151 | 17.67 | O 92% | 0.37 | 1.17 | 0.51 | 0.68 |
| 152 | 17.84 | O 93% | 0.44 | 1.00 | 0.46 | 0.63 |
| 153 | 17.95 | O 98% | 0.39 | 0.94 | 0.40 | 0.58 |
| 154 | 18.00 | O 96% | 0.42 | 0.86 | 0.40 | 0.56 |
| 155 | 18.16 | O 98% | 0.43 | 0.90 | 0.47 | 0.60 |
| 156 | 18.16 | O 99% | 0.43 | 0.90 | 0.47 | 0.60 |

Over the whole mesh, with the branches numbered by frequency at each wave vector:

| Branch | Range (THz) | Mean γ | Its standard deviation | Heat capacity at 300 K (k) | Mostly |
| --- | --- | --- | --- | --- | --- |
| 1 | 0.25i to 0.94 | 4.35 | 2.12 | 0.982 | Pb 56% |
| 2 | 0.29 to 1.12 | 3.32 | 1.46 | 0.998 | Pb 59% |
| 3 | 0.43 to 1.19 | 2.93 | 1.51 | 0.998 | Pb 59% |
| 4 | 0.51 to 1.25 | 3.02 | 1.43 | 0.998 | Pb 56% |
| 5 | 0.64 to 1.29 | 3.00 | 1.43 | 0.998 | Pb 58% |
| 6 | 0.72 to 1.35 | 2.77 | 1.01 | 0.997 | Pb 60% |
| 7 | 0.77 to 1.38 | 2.75 | 1.08 | 0.997 | Pb 57% |
| 8 | 0.84 to 1.40 | 2.49 | 0.84 | 0.997 | Pb 60% |
| 9 | 0.92 to 1.45 | 2.41 | 0.89 | 0.997 | Pb 57% |
| 10 | 0.97 to 1.47 | 2.42 | 0.96 | 0.997 | Pb 53% |
| 11 | 1.04 to 1.50 | 2.24 | 0.95 | 0.996 | Pb 52% |
| 12 | 1.11 to 1.52 | 2.13 | 0.88 | 0.996 | Pb 53% |
| 13 | 1.13 to 1.57 | 1.90 | 0.65 | 0.996 | Pb 52% |
| 14 | 1.18 to 1.60 | 2.15 | 0.73 | 0.996 | Pb 49% |
| 15 | 1.22 to 1.63 | 1.94 | 0.62 | 0.995 | Pb 52% |
| 16 | 1.24 to 1.69 | 1.94 | 0.64 | 0.995 | Pb 52% |
| 17 | 1.37 to 1.72 | 1.84 | 0.53 | 0.995 | Pb 55% |
| 18 | 1.44 to 1.75 | 2.07 | 0.56 | 0.994 | Pb 54% |
| 19 | 1.55 to 1.76 | 2.20 | 0.78 | 0.994 | Pb 50% |
| 20 | 1.58 to 1.79 | 2.03 | 0.62 | 0.994 | Pb 49% |
| 21 | 1.63 to 1.82 | 2.08 | 0.56 | 0.994 | Pb 47% |
| 22 | 1.66 to 1.86 | 2.04 | 0.54 | 0.993 | Pb 45% |
| 23 | 1.72 to 1.91 | 2.05 | 0.54 | 0.993 | Pb 43% |
| 24 | 1.78 to 1.94 | 1.90 | 0.42 | 0.993 | Pb 42% |
| 25 | 1.82 to 1.96 | 1.78 | 0.42 | 0.992 | Pb 47% |
| 26 | 1.84 to 1.98 | 1.52 | 0.35 | 0.992 | Pb 53% |
| 27 | 1.90 to 2.02 | 1.42 | 0.27 | 0.992 | Pb 51% |
| 28 | 1.95 to 2.07 | 1.33 | 0.23 | 0.992 | Pb 51% |
| 29 | 1.99 to 2.12 | 1.38 | 0.27 | 0.991 | Pb 47% |
| 30 | 2.02 to 2.20 | 1.23 | 0.17 | 0.991 | Pb 47% |
| 31 | 2.05 to 2.22 | 1.22 | 0.17 | 0.991 | Pb 45% |
| 32 | 2.07 to 2.24 | 1.25 | 0.18 | 0.990 | Pb 42% |
| 33 | 2.09 to 2.32 | 1.30 | 0.25 | 0.990 | Pb 41% |
| 34 | 2.13 to 2.37 | 1.36 | 0.28 | 0.990 | Pb 41% |
| 35 | 2.14 to 2.40 | 1.36 | 0.26 | 0.989 | Pb 41% |
| 36 | 2.17 to 2.43 | 1.31 | 0.24 | 0.989 | Pb 41% |
| 37 | 2.24 to 2.48 | 1.30 | 0.29 | 0.988 | Pb 40% |
| 38 | 2.28 to 2.51 | 1.36 | 0.31 | 0.988 | Pb 39% |
| 39 | 2.29 to 2.55 | 1.30 | 0.29 | 0.988 | Pb 39% |
| 40 | 2.34 to 2.61 | 1.35 | 0.29 | 0.987 | Pb 37% |
| 41 | 2.39 to 2.63 | 1.45 | 0.26 | 0.987 | Pb 36% |
| 42 | 2.40 to 2.67 | 1.53 | 0.32 | 0.986 | Pb 36% |
| 43 | 2.47 to 2.71 | 1.63 | 0.26 | 0.986 | Pb 35% |
| 44 | 2.51 to 2.77 | 1.15 | 0.37 | 0.985 | Pb 41% |
| 45 | 2.54 to 2.86 | 0.90 | 0.31 | 0.985 | Pb 42% |
| 46 | 2.61 to 2.97 | 0.76 | 0.33 | 0.984 | Pb 46% |
| 47 | 2.69 to 3.02 | 0.86 | 0.40 | 0.983 | Pb 48% |
| 48 | 2.81 to 3.14 | 0.99 | 0.55 | 0.982 | Pb 44% |
| 49 | 2.85 to 3.22 | 1.16 | 0.61 | 0.981 | Pb 41% |
| 50 | 2.88 to 3.31 | 1.23 | 0.64 | 0.980 | K 41% |
| 51 | 2.94 to 3.37 | 1.18 | 0.60 | 0.979 | Pb 41% |
| 52 | 2.99 to 3.38 | 1.16 | 0.50 | 0.979 | Pb 40% |
| 53 | 3.09 to 3.42 | 1.03 | 0.39 | 0.978 | K 40% |
| 54 | 3.15 to 3.44 | 1.06 | 0.27 | 0.977 | K 44% |
| 55 | 3.23 to 3.45 | 1.08 | 0.29 | 0.977 | K 44% |
| 56 | 3.24 to 3.48 | 1.06 | 0.32 | 0.976 | K 45% |
| 57 | 3.38 to 3.62 | 0.78 | 0.24 | 0.974 | Pb 30% |
| 58 | 3.52 to 3.71 | 0.70 | 0.29 | 0.973 | Pb 37% |
| 59 | 3.57 to 3.86 | 0.78 | 0.34 | 0.972 | Pb 36% |
| 60 | 3.61 to 3.91 | 0.83 | 0.33 | 0.971 | Pb 36% |
| 61 | 3.66 to 4.22 | 1.01 | 0.48 | 0.968 | Pb 53% |
| 62 | 3.71 to 4.28 | 0.97 | 0.45 | 0.967 | Pb 48% |
| 63 | 3.75 to 4.45 | 0.98 | 0.39 | 0.966 | Pb 42% |
| 64 | 3.87 to 4.58 | 0.97 | 0.37 | 0.964 | Pb 40% |
| 65 | 3.96 to 4.67 | 0.88 | 0.42 | 0.962 | Pb 56% |
| 66 | 4.07 to 4.78 | 0.96 | 0.39 | 0.961 | Pb 53% |
| 67 | 4.12 to 4.84 | 0.96 | 0.39 | 0.960 | Pb 54% |
| 68 | 4.20 to 4.86 | 0.90 | 0.36 | 0.959 | Pb 57% |
| 69 | 4.29 to 4.92 | 0.79 | 0.67 | 0.957 | Pb 53% |
| 70 | 4.34 to 5.00 | 0.80 | 0.70 | 0.955 | Pb 43% |
| 71 | 4.44 to 5.05 | 0.81 | 0.68 | 0.954 | Pb 41% |
| 72 | 4.60 to 5.10 | 1.05 | 0.59 | 0.952 | Pb 34% |
| 73 | 4.73 to 5.24 | 1.89 | 0.34 | 0.950 | K 70% |
| 74 | 4.84 to 5.27 | 1.97 | 0.21 | 0.948 | K 77% |
| 75 | 4.86 to 5.31 | 1.83 | 0.19 | 0.947 | K 69% |
| 76 | 4.90 to 5.34 | 1.79 | 0.20 | 0.946 | K 67% |
| 77 | 5.12 to 5.62 | 1.99 | 0.17 | 0.940 | O 74% |
| 78 | 5.24 to 6.12 | 1.91 | 0.15 | 0.935 | O 72% |
| 79 | 5.43 to 6.25 | 1.95 | 0.20 | 0.932 | O 66% |
| 80 | 5.66 to 6.34 | 1.66 | 0.08 | 0.925 | K 60% |
| 81 | 5.72 to 6.41 | 1.60 | 0.09 | 0.923 | K 79% |
| 82 | 5.74 to 6.48 | 1.62 | 0.11 | 0.921 | K 75% |
| 83 | 5.78 to 6.60 | 1.59 | 0.09 | 0.919 | K 78% |
| 84 | 6.06 to 6.64 | 1.61 | 0.11 | 0.917 | K 71% |
| 85 | 6.14 to 6.83 | 1.54 | 0.11 | 0.914 | K 76% |
| 86 | 6.22 to 6.86 | 1.45 | 0.16 | 0.913 | K 83% |
| 87 | 6.33 to 6.89 | 1.46 | 0.21 | 0.912 | K 79% |
| 88 | 6.41 to 7.01 | 1.52 | 0.23 | 0.910 | K 70% |
| 89 | 6.76 to 7.26 | 2.06 | 0.17 | 0.901 | O 81% |
| 90 | 6.85 to 7.93 | 1.56 | 0.17 | 0.887 | O 89% |
| 91 | 7.21 to 8.17 | 1.46 | 0.06 | 0.881 | O 93% |
| 92 | 7.44 to 8.34 | 1.38 | 0.09 | 0.876 | O 95% |
| 93 | 7.67 to 8.48 | 1.33 | 0.11 | 0.872 | O 95% |
| 94 | 8.01 to 8.60 | 0.92 | 0.23 | 0.864 | O 96% |
| 95 | 8.12 to 8.77 | 0.76 | 0.13 | 0.860 | O 97% |
| 96 | 8.29 to 8.91 | 0.77 | 0.12 | 0.855 | O 97% |
| 97 | 8.87 to 9.29 | 0.65 | 0.30 | 0.840 | O 95% |
| 98 | 8.94 to 9.39 | 0.54 | 0.30 | 0.837 | O 96% |
| 99 | 9.02 to 9.40 | 0.46 | 0.28 | 0.835 | O 96% |
| 100 | 9.08 to 9.44 | 0.44 | 0.31 | 0.833 | O 96% |
| 101 | 9.18 to 9.47 | 0.34 | 0.27 | 0.832 | O 96% |
| 102 | 9.24 to 9.59 | 0.50 | 0.32 | 0.829 | O 96% |
| 103 | 9.39 to 9.75 | 0.69 | 0.29 | 0.827 | O 95% |
| 104 | 9.49 to 9.92 | 0.65 | 0.31 | 0.823 | O 96% |
| 105 | 9.63 to 10.07 | 0.56 | 0.18 | 0.817 | O 96% |
| 106 | 9.77 to 10.18 | 0.53 | 0.19 | 0.813 | O 97% |
| 107 | 9.86 to 10.28 | 0.58 | 0.18 | 0.810 | O 96% |
| 108 | 9.94 to 10.37 | 0.66 | 0.12 | 0.806 | O 95% |
| 109 | 10.24 to 10.53 | 0.71 | 0.14 | 0.799 | O 94% |
| 110 | 10.32 to 10.58 | 0.70 | 0.17 | 0.796 | O 95% |
| 111 | 10.41 to 10.68 | 0.70 | 0.19 | 0.794 | O 95% |
| 112 | 10.50 to 10.81 | 0.72 | 0.21 | 0.790 | O 95% |
| 113 | 10.67 to 11.27 | 1.11 | 0.15 | 0.776 | O 95% |
| 114 | 10.82 to 11.31 | 1.15 | 0.16 | 0.773 | O 95% |
| 115 | 10.89 to 11.34 | 1.16 | 0.21 | 0.771 | O 95% |
| 116 | 10.99 to 11.39 | 1.10 | 0.19 | 0.768 | O 95% |
| 117 | 11.15 to 11.49 | 0.89 | 0.26 | 0.765 | O 95% |
| 118 | 11.27 to 11.56 | 0.87 | 0.25 | 0.762 | O 95% |
| 119 | 11.34 to 11.65 | 0.83 | 0.21 | 0.760 | O 95% |
| 120 | 11.43 to 11.69 | 0.74 | 0.23 | 0.757 | O 95% |
| 121 | 11.50 to 11.75 | 0.84 | 0.22 | 0.755 | O 95% |
| 122 | 11.58 to 11.83 | 0.88 | 0.19 | 0.752 | O 95% |
| 123 | 11.63 to 11.89 | 0.79 | 0.18 | 0.750 | O 95% |
| 124 | 11.73 to 12.02 | 0.78 | 0.21 | 0.747 | O 95% |
| 125 | 11.79 to 12.21 | 0.69 | 0.17 | 0.742 | O 94% |
| 126 | 11.88 to 12.30 | 0.69 | 0.17 | 0.739 | O 94% |
| 127 | 11.96 to 12.39 | 0.72 | 0.15 | 0.735 | O 94% |
| 128 | 12.19 to 12.52 | 0.61 | 0.15 | 0.729 | O 95% |
| 129 | 12.31 to 12.79 | 0.63 | 0.15 | 0.721 | O 94% |
| 130 | 12.52 to 12.90 | 0.61 | 0.10 | 0.716 | O 95% |
| 131 | 12.65 to 13.00 | 0.55 | 0.08 | 0.714 | O 96% |
| 132 | 12.73 to 13.05 | 0.50 | 0.08 | 0.711 | O 95% |
| 133 | 12.78 to 13.21 | 0.51 | 0.11 | 0.708 | O 95% |
| 134 | 12.82 to 13.36 | 0.49 | 0.15 | 0.703 | O 94% |
| 135 | 12.97 to 13.62 | 0.54 | 0.15 | 0.698 | O 94% |
| 136 | 13.11 to 13.76 | 0.53 | 0.15 | 0.692 | O 94% |
| 137 | 13.38 to 13.91 | 0.72 | 0.04 | 0.680 | O 97% |
| 138 | 13.43 to 14.00 | 0.71 | 0.04 | 0.676 | O 97% |
| 139 | 13.50 to 14.08 | 0.69 | 0.04 | 0.673 | O 96% |
| 140 | 13.52 to 14.16 | 0.69 | 0.04 | 0.669 | O 96% |
| 141 | 14.19 to 14.75 | 0.94 | 0.03 | 0.649 | O 96% |
| 142 | 14.38 to 14.83 | 0.97 | 0.04 | 0.645 | O 97% |
| 143 | 14.66 to 15.10 | 0.94 | 0.03 | 0.637 | O 95% |
| 144 | 15.14 to 15.35 | 1.02 | 0.07 | 0.623 | O 91% |
| 145 | 15.26 to 15.48 | 1.07 | 0.04 | 0.618 | O 90% |
| 146 | 15.52 to 15.86 | 1.00 | 0.03 | 0.608 | O 90% |
| 147 | 15.64 to 16.15 | 0.96 | 0.07 | 0.600 | O 90% |
| 148 | 16.52 to 16.81 | 0.78 | 0.03 | 0.571 | O 93% |
| 149 | 16.81 to 17.12 | 0.86 | 0.03 | 0.562 | O 92% |
| 150 | 17.62 to 17.82 | 0.65 | 0.05 | 0.533 | O 94% |
| 151 | 17.70 to 17.95 | 0.65 | 0.03 | 0.529 | O 95% |
| 152 | 17.79 to 17.99 | 0.63 | 0.04 | 0.526 | O 96% |
| 153 | 17.91 to 18.10 | 0.61 | 0.03 | 0.523 | O 96% |
| 154 | 18.00 to 18.17 | 0.59 | 0.03 | 0.520 | O 97% |
| 155 | 18.15 to 18.32 | 0.60 | 0.02 | 0.515 | O 97% |
| 156 | 18.17 to 18.46 | 0.60 | 0.02 | 0.513 | O 96% |

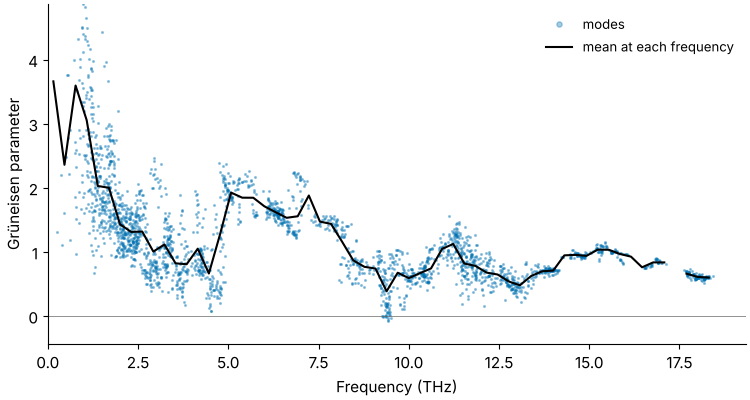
The volume Grüneisen parameters of 2,500 modes of ordering F3-20 picked at random from the mesh, of which 20 lie outside the plot. A positive one softens as the crystal swells. Modes with a negative one hold 0.2% of the heat capacity at 300 K.

#### Expansion to first order

Warming at a fixed cell builds up a thermal pressure, positive in compression, whose slope with temperature is Σ c·γᵢ/V over the modes, where c is a mode's heat capacity. Letting the cell yield turns that into α = S·Σ c·γ/V. At 300 K, Cv = 2.6035 k per atom and V = 18.012 Å³ per atom, so Cv/V = 1.9956 MPa/K.

| Direction | γ, weighted by heat capacity | Thermal pressure's slope (MPa/K) | α (10⁻⁶/K) |
| --- | --- | --- | --- |
| xx | 1.384 | 2.763 | 17.41 |
| yy | 1.161 | 2.317 | 13.19 |
| zz | 1.354 | 2.701 | 19.93 |
| yz | −0.154 | −0.307 | −11.63 |
| xz | −0.144 | −0.287 | −0.80 |
| xy | 0.076 | 0.151 | −0.25 |

The first three add up to a volume coefficient of 50.5×10⁻⁶/K, and the shears are engineering strains. The tensor's principal values are 9.8, 17.4, 23.3×10⁻⁶/K. Zero-point motion alone swells the static cell by 0.69% in volume. The heat capacity at constant pressure adds T·V·α·C·α, which is 0.0533 k per atom at 300 K.

| T (K) | γ = αBV/Cv | α along a (10⁻⁶/K) | along b | along c | α volume | Volume over the static one (%) | Cp (J/(K mol of atoms)) |
| --- | --- | --- | --- | --- | --- | --- | --- |
| 30 | 2.008 | 4.19 | 6.10 | 6.14 | 16.36 | 0.713 | 4.363 |
| 40 | 1.848 | 5.56 | 7.61 | 8.11 | 21.24 | 0.732 | 6.161 |
| 50 | 1.749 | 6.75 | 8.57 | 9.64 | 24.99 | 0.755 | 7.663 |
| 75 | 1.603 | 9.28 | 9.77 | 12.30 | 31.65 | 0.827 | 10.603 |
| 100 | 1.508 | 11.30 | 10.38 | 14.06 | 36.27 | 0.912 | 12.948 |
| 125 | 1.436 | 12.88 | 10.88 | 15.34 | 39.79 | 1.007 | 14.942 |
| 150 | 1.382 | 14.10 | 11.34 | 16.31 | 42.54 | 1.110 | 16.625 |
| 200 | 1.313 | 15.76 | 12.14 | 17.62 | 46.44 | 1.333 | 19.177 |
| 250 | 1.273 | 16.77 | 12.75 | 18.42 | 48.91 | 1.572 | 20.903 |
| 300 | 1.249 | 17.41 | 13.19 | 18.93 | 50.53 | 1.821 | 22.090 |
| 350 | 1.234 | 17.84 | 13.51 | 19.27 | 51.63 | 2.077 | 22.934 |
| 400 | 1.223 | 18.13 | 13.74 | 19.50 | 52.40 | 2.337 | 23.558 |
| 450 | 1.216 | 18.34 | 13.91 | 19.67 | 52.96 | 2.600 | 24.037 |
| 500 | 1.210 | 18.50 | 14.05 | 19.80 | 53.37 | 2.866 | 24.417 |
| 600 | 1.203 | 18.70 | 14.22 | 19.96 | 53.93 | 3.403 | 24.992 |
| 700 | 1.199 | 18.83 | 14.34 | 20.07 | 54.28 | 3.944 | 25.419 |
| 800 | 1.196 | 18.92 | 14.42 | 20.14 | 54.51 | 4.488 | 25.763 |
| 900 | 1.194 | 18.98 | 14.47 | 20.19 | 54.67 | 5.034 | 26.057 |
| 1000 | 1.193 | 19.02 | 14.51 | 20.22 | 54.79 | 5.582 | 26.319 |

Under 30 K the mesh is too coarse for the few modes that count.

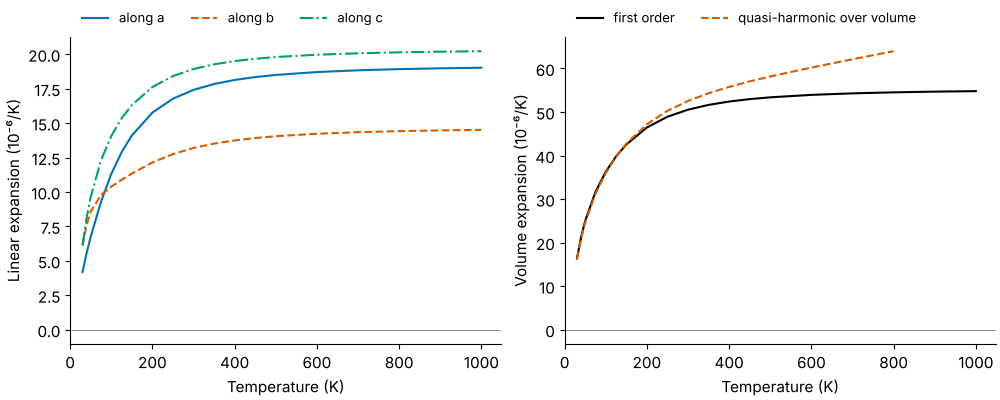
The coefficients of thermal expansion of ordering F3-20, along the conventional cell's axes to first order (left) and of its volume (right). The quasi-harmonic curve ends where its least free energy leaves the volumes in the fit, or at 1,000 K.

#### The quasi-harmonic approximation over volume

At each of these volumes the cell's shape and the atoms were relaxed in the static potential, and the phonons were calculated again. Energies are in meV per atom, the static one being measured from the static minimum.

| Change (%) | Volume (Å³/atom) | Static energy | Static pressure (GPa) | Lowest mode (THz) | Mean (THz) | Phonons' free energy at 0 K | 300 K | 600 K | 900 K | In the fit |
| --- | --- | --- | --- | --- | --- | --- | --- | --- | --- | --- |
| −3.5 | 17.381 | 3.71 | 1.962 | 0.22i | 7.326 | 45.45 | −5.66 | −128.37 | −289.63 | yes |
| −2.0 | 17.651 | 1.17 | 1.063 | 0.23i | 7.227 | 44.83 | −7.10 | −131.01 | −293.52 | yes |
| −1.0 | 17.832 | 0.28 | 0.513 | 0.25i | 7.162 | 44.43 | −8.08 | −132.84 | −296.22 | yes |
| 0.0 | 18.012 | 0.00 | 0.000 | 0.26i | 7.099 | 44.04 | −9.09 | −134.72 | −299.00 | yes |
| 1.0 | 18.192 | 0.27 | −0.474 | 0.26i | 7.038 | 43.66 | −10.11 | −136.64 | −301.84 | yes |
| 2.0 | 18.372 | 1.05 | −0.912 | 0.29i | 6.980 | 43.30 | −11.10 | −138.50 | −304.59 | yes |
| 3.5 | 18.642 | 3.10 | −1.506 | 0.30i | 6.901 | 42.81 | −12.43 | −140.99 | −308.28 | yes |
| 5.0 | 18.912 | 6.09 | −2.024 | 0.32i | 6.828 | 42.36 | −13.76 | −143.49 | −311.97 | yes |
| 7.0 | 19.272 | 11.22 | −2.399 | 0.34i | 6.778 | 42.05 | −14.39 | −144.45 | −313.21 | no |
| 9.5 | 19.723 | 18.54 | −2.851 | 0.32i | 6.722 | 41.70 | −15.26 | −146.28 | −316.11 | no |

Modes that are imaginary or under 0.1 THz are left out of the sums, and take their entropy with them. So the fit uses the longest run of volumes round the static one in which a real lowest mode keeps a third of its frequency, the share that is left out changes by under 0.05%, the cell relaxed, and the results lie on smooth curves.

The static energy is fitted by a third-order Birch–Murnaghan curve, which gives the calculated pressures within 0.01 GPa, and the phonons' free energy by a parabola, which misses it at 300 K by at most 0.070 meV per atom. Their sum F is least at the equilibrium volume. There B = V·∂²F/∂V², α = (∂s/∂V)/B with s the entropy, and Cp = Cv + T·V·B·α².

| T (K) | Volume (Å³/atom) | B (GPa) | α volume (10⁻⁶/K) | The same to first order | Cp (J/(K mol of atoms)) |
| --- | --- | --- | --- | --- | --- |
| 0 | 18.1341 | 48.4 | 0.0 | 0.0 | 0.000 |
| 50 | 18.1456 | 48.0 | 24.6 | 25.0 | 7.728 |
| 75 | 18.1582 | 47.8 | 31.2 | 31.6 | 10.669 |
| 100 | 18.1735 | 47.5 | 36.0 | 36.3 | 13.017 |
| 125 | 18.1907 | 47.1 | 39.7 | 39.8 | 15.011 |
| 150 | 18.2095 | 46.8 | 42.7 | 42.5 | 16.694 |
| 200 | 18.2504 | 46.1 | 47.2 | 46.4 | 19.237 |
| 250 | 18.2952 | 45.5 | 50.3 | 48.9 | 20.952 |
| 300 | 18.3423 | 44.8 | 52.5 | 50.5 | 22.129 |
| 350 | 18.3913 | 44.1 | 54.3 | 51.6 | 22.965 |
| 400 | 18.4422 | 43.4 | 55.8 | 52.4 | 23.583 |
| 450 | 18.4943 | 42.7 | 57.0 | 53.0 | 24.058 |
| 500 | 18.5475 | 42.0 | 58.2 | 53.4 | 24.438 |
| 600 | 18.6577 | 40.6 | 60.2 | 53.9 | 25.018 |
| 700 | 18.7721 | 39.3 | 62.1 | 54.3 | 25.462 |
| 800 | 18.8908 | 37.9 | 64.0 | 54.5 | 25.832 |

By 900 K the least free energy has left the volumes in the fit, and no value is given.

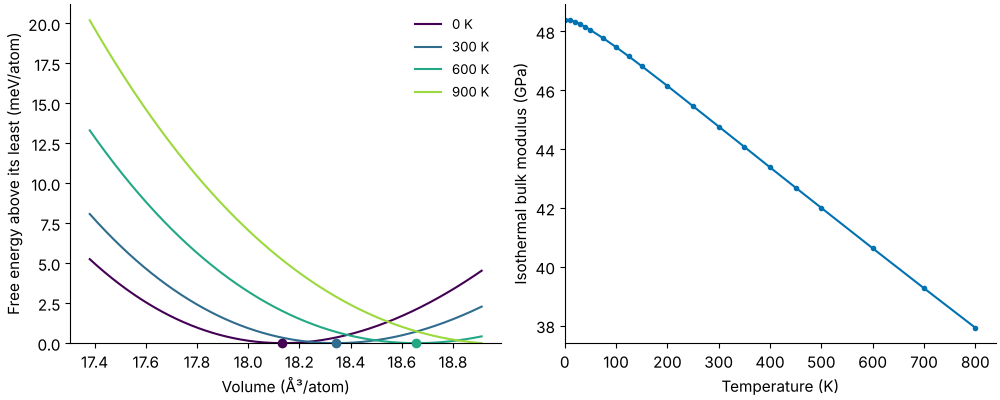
The fitted quasi-harmonic free energy of ordering F3-20 against volume, each curve measured from its own lowest value, with a dot on each minimum that lies inside the range (left). The bulk modulus is the curvature at the minimum (right).

#### Error bars

The first-order calculation was repeated with a supercell of 936 atoms, a mesh of 8×8×2 and strains of ±1.0%. Its lowest mode is 0.10i THz. At 300 K the two runs give the following.

| Run | α along a (10⁻⁶/K) | along b | along c | α volume | γ = αBV/Cv | Static B (GPa) | Cp (J/(K mol of atoms)) | Entropy (J/(K mol of atoms)) |
| --- | --- | --- | --- | --- | --- | --- | --- | --- |
| Main | 17.41 | 13.19 | 18.93 | 50.53 | 1.25 | 49.33 | 22.09 | 31.64 |
| Repeated | 16.87 | 13.63 | 18.59 | 50.15 | 1.24 | 49.34 | 22.08 | 31.66 |

The fit over volume was repeated without an outer volume.

| Fit | B (GPa) | α volume (10⁻⁶/K) |
| --- | --- | --- |
| All volumes | 44.77 | 52.54 |
| Without the smallest | 45.82 | 51.46 |
| Without the largest | 44.21 | 54.35 |

The potential was tested against r²SCAN+rVV10 in a cell of 52 atoms of ordering F3-20, at rest and with every atom moved at random by about 0.06 Å along each axis, one way and then the opposite way. The part of the forces that changes sign is harmonic, and the part that keeps its sign is anharmonic.

| Part | DFT's rms force (eV/Å) | The potential's over DFT's, by least squares | Rms miss |
| --- | --- | --- | --- |
| Harmonic | 0.7677 | 0.98 | 5% |
| Anharmonic | 0.1629 | 0.99 | 4% |

Scaling each set of constants to match DFT gives a further row. The expansion goes as the cubic constants over the square of the harmonic ones, γ as their plain ratio, B as the harmonic ones, and the entropy as −1.5R times their logarithm.

| Value | Source | Arithmetic | Change |
| --- | --- | --- | --- |
| Volume expansion, first order (10⁻⁶/K) | supercell, mesh and strain | 50.15 − 50.53 | −0.38 |
| Volume expansion, first order (10⁻⁶/K) | the two theories | 52.54 − 50.53 | 2.01 |
| Volume expansion, first order (10⁻⁶/K) | the overall force ratio to DFT | 50.53 × (0.98²/0.99 − 1) | −1.51 |
| Volume expansion, quasi-harmonic over volume (10⁻⁶/K) | the two theories | 50.53 − 52.54 | −2.01 |
| Volume expansion, quasi-harmonic over volume (10⁻⁶/K) | the fit's range | 54.35 − 52.54 | 1.81 |
| Volume expansion, quasi-harmonic over volume (10⁻⁶/K) | the overall force ratio to DFT | 52.54 × (0.98²/0.99 − 1) | −1.57 |
| Grüneisen parameter, αBV/Cv | supercell, mesh and strain | 1.24 − 1.25 | −0.01 |
| Grüneisen parameter, αBV/Cv | the two theories | 2.01 × 0.0247, which is BV/Cv in 10⁶ K | 0.05 |
| Grüneisen parameter, αBV/Cv | the overall force ratio to DFT | 1.25 × (0.98/0.99 − 1) | −0.01 |
| Cp (J/(K mol of atoms)) | supercell, mesh and strain | 22.08 − 22.09 | −0.01 |
| Cp (J/(K mol of atoms)) | the expansion's bar | 2 × 2.54/50.53 × 0.44, which is Cp − Cv | 0.04 |
| Vibrational entropy (J/(K mol of atoms)) | supercell, mesh and strain | 31.66 − 31.64 | 0.02 |
| Vibrational entropy (J/(K mol of atoms)) | the overall force ratio to DFT | 1.5R × ln 0.98 | −0.25 |
| Static bulk modulus (GPa) | supercell, mesh and strain | 49.34 − 49.33 | 0.01 |
| Static bulk modulus (GPa) | the overall force ratio to DFT | 49.33 × (1/0.98 − 1) | 1.01 |
| Bulk modulus, quasi-harmonic over volume (GPa) | the fit's range | 45.82 − 44.77 | 1.05 |
| Bulk modulus, quasi-harmonic over volume (GPa) | the overall force ratio to DFT | 44.77 × (1/0.98 − 1) | 0.91 |

A value's bar is the root of the sum of the squares of its changes, and at least one in the last place that is printed.

### Ordering F3-1

The ordering (P-1, 52 atoms) was taken from DFT and relaxed again in the learned potential, since phonons need a structure at rest in the forces that are used. Its volume went from 18.178 to 18.013 Å³ per atom, a change of −0.9%, and the furthest that an atom moved within the cell was 0.032 Å. The conventional cell is then a = 5.937, b = 6.565 and c = 6.882 Å, with α = 62.4°, β = 85.1° and γ = 80.0°.

The force constants come from moving each of the 13 atoms of the primitive cell by ±0.02 Å along three axes, in a supercell of 2288 atoms whose shortest repeat is 36.0 Å. On a mesh of 10×12×10 wave vectors, which avoids Γ, the frequencies reach 18.58 THz and average 7.10 THz. As interpolated, the lowest is imaginary, at 0.06i THz, and the 0.00% of the modes that are imaginary or under 0.1 THz are left out of every sum.

The softest interpolated modes were calculated again in supercells that hold their wave vectors, which are given in the primitive cell's reciprocal axes.

| q | Atoms in the supercell | Lowest mode as interpolated (THz) | Calculated directly (THz) |
| --- | --- | --- | --- |
| (−1/26, −1/26, 1/26) | 338 | 0.09i | 0.26 |

The mesh's modes are spread as follows, per atom of the crystal. Each mode is divided among the elements by their shares of its kinetic energy.

| Frequency (THz) | All | O | K | Ag | Au | Pb |
| --- | --- | --- | --- | --- | --- | --- |
| 0.00 to 0.62 | 0.0087 | 0.0007 | 0.0006 | 0.0008 | 0.0015 | 0.0050 |
| 0.62 to 1.24 | 0.1568 | 0.0087 | 0.0225 | 0.0133 | 0.0263 | 0.0860 |
| 1.24 to 1.86 | 0.2938 | 0.0132 | 0.0219 | 0.0402 | 0.0705 | 0.1481 |
| 1.86 to 2.48 | 0.3145 | 0.0094 | 0.0289 | 0.0851 | 0.0517 | 0.1393 |
| 2.48 to 3.10 | 0.1849 | 0.0088 | 0.0485 | 0.0223 | 0.0264 | 0.0789 |
| 3.10 to 3.72 | 0.1833 | 0.0085 | 0.0660 | 0.0171 | 0.0236 | 0.0682 |
| 3.72 to 4.33 | 0.1236 | 0.0083 | 0.0289 | 0.0191 | 0.0097 | 0.0576 |
| 4.33 to 4.95 | 0.1399 | 0.0088 | 0.0522 | 0.0164 | 0.0073 | 0.0551 |
| 4.95 to 5.57 | 0.0856 | 0.0269 | 0.0437 | 0.0008 | 0.0004 | 0.0138 |
| 5.57 to 6.19 | 0.0597 | 0.0258 | 0.0315 | 0.0003 | 0.0005 | 0.0016 |
| 6.19 to 6.81 | 0.1244 | 0.0236 | 0.0931 | 0.0005 | 0.0006 | 0.0065 |
| 6.81 to 7.43 | 0.0410 | 0.0236 | 0.0160 | 0.0002 | 0.0005 | 0.0007 |
| 7.43 to 8.05 | 0.0482 | 0.0448 | 0.0016 | 0.0002 | 0.0008 | 0.0008 |
| 8.05 to 8.67 | 0.0759 | 0.0727 | 0.0011 | 0.0004 | 0.0007 | 0.0010 |
| 8.67 to 9.29 | 0.0490 | 0.0469 | 0.0004 | 0.0002 | 0.0001 | 0.0014 |
| 9.29 to 9.91 | 0.1322 | 0.1267 | 0.0005 | 0.0005 | 0.0003 | 0.0041 |
| 9.91 to 10.53 | 0.1046 | 0.0999 | 0.0011 | 0.0008 | 0.0003 | 0.0025 |
| 10.53 to 11.15 | 0.0603 | 0.0568 | 0.0006 | 0.0003 | 0.0002 | 0.0024 |
| 11.15 to 11.77 | 0.1646 | 0.1566 | 0.0010 | 0.0006 | 0.0004 | 0.0060 |
| 11.77 to 12.39 | 0.1040 | 0.0983 | 0.0004 | 0.0010 | 0.0003 | 0.0039 |
| 12.39 to 13.00 | 0.1082 | 0.1025 | 0.0004 | 0.0011 | 0.0007 | 0.0035 |
| 13.00 to 13.62 | 0.0597 | 0.0564 | 0.0003 | 0.0007 | 0.0005 | 0.0019 |
| 13.62 to 14.24 | 0.0692 | 0.0668 | 0.0003 | 0.0005 | 0.0002 | 0.0014 |
| 14.24 to 14.86 | 0.0547 | 0.0529 | 0.0000 | 0.0003 | 0.0008 | 0.0007 |
| 14.86 to 15.48 | 0.0404 | 0.0369 | 0.0000 | 0.0022 | 0.0007 | 0.0005 |
| 15.48 to 16.10 | 0.0535 | 0.0478 | 0.0001 | 0.0046 | 0.0004 | 0.0006 |
| 16.10 to 16.72 | 0.0053 | 0.0047 | 0.0000 | 0.0004 | 0.0000 | 0.0001 |
| 17.34 to 17.96 | 0.0562 | 0.0523 | 0.0000 | 0.0004 | 0.0033 | 0.0002 |
| 17.96 to 18.58 | 0.0977 | 0.0950 | 0.0000 | 0.0006 | 0.0017 | 0.0003 |

#### Heat capacity and entropy

With x = hν/kT, a mode adds k·x²eˣ/(eˣ − 1)² to the heat capacity, k[x/(eˣ − 1) − ln(1 − e⁻ˣ)] to the entropy, and hν/2 + kT ln(1 − e⁻ˣ) to the free energy. These are averaged over the mesh, and given per atom. The mean square frequency is 76.14 THz², which corresponds to a Debye temperature of (h/k)·√(5⟨ν²⟩/3) = 541 K.

| T (K) | Free energy (meV) | Energy (meV) | Entropy (k) | Cv (k) | Cv (J/(g K)) |
| --- | --- | --- | --- | --- | --- |
| 0 | 44.02 | 44.02 | 0.0000 | 0.0000 | 0.0000 |
| 30 | 43.81 | 44.51 | 0.2726 | 0.5257 | 0.0516 |
| 40 | 43.49 | 45.06 | 0.4542 | 0.7408 | 0.0728 |
| 50 | 43.02 | 45.78 | 0.6394 | 0.9203 | 0.0904 |
| 75 | 41.16 | 48.15 | 1.0823 | 1.2703 | 0.1248 |
| 100 | 38.39 | 51.20 | 1.4870 | 1.5486 | 0.1521 |
| 125 | 34.78 | 54.80 | 1.8586 | 1.7839 | 0.1752 |
| 150 | 30.40 | 58.86 | 2.2018 | 1.9813 | 0.1946 |
| 200 | 19.56 | 68.08 | 2.8152 | 2.2770 | 0.2236 |
| 250 | 6.26 | 78.34 | 3.3459 | 2.4729 | 0.2429 |
| 300 | −9.18 | 89.29 | 3.8091 | 2.6039 | 0.2557 |
| 350 | −26.49 | 100.72 | 4.2176 | 2.6938 | 0.2645 |
| 400 | −45.46 | 112.47 | 4.5817 | 2.7573 | 0.2708 |
| 450 | −65.92 | 124.45 | 4.9093 | 2.8035 | 0.2753 |
| 500 | −87.72 | 136.61 | 5.2065 | 2.8380 | 0.2787 |
| 600 | −134.90 | 161.29 | 5.7285 | 2.8847 | 0.2833 |
| 700 | −186.24 | 186.28 | 6.1755 | 2.9140 | 0.2862 |
| 800 | −241.17 | 211.48 | 6.5660 | 2.9335 | 0.2881 |
| 900 | −299.27 | 236.82 | 6.9123 | 2.9471 | 0.2894 |
| 1000 | −360.20 | 262.26 | 7.2234 | 2.9569 | 0.2904 |

#### Stiffness

The cell was strained by ±0.6% in each of the six Voigt directions, with shears as engineering strains, and its atoms were relaxed each time. x, y and z are the Cartesian axes in which the conventional cell's unit vectors are a = (−1.000, 0.000, 0.000), b = (−0.174, −0.473, 0.864), c = (−0.086, 0.560, 0.824). Stresses are in GPa, and positive in tension.

| Strain | xx | yy | zz | yz | xz | xy | Energy (meV/atom) | Largest shift (Å) |
| --- | --- | --- | --- | --- | --- | --- | --- | --- |
| +xx | 0.625 | 0.164 | 0.169 | 0.022 | −0.028 | −0.014 | 0.213 | 0.008 |
| −xx | −0.655 | −0.174 | −0.179 | −0.024 | 0.030 | 0.006 | 0.219 | 0.008 |
| +yy | 0.163 | 0.503 | 0.231 | 0.044 | −0.046 | 0.042 | 0.171 | 0.012 |
| −yy | −0.173 | −0.518 | −0.239 | −0.043 | 0.047 | −0.042 | 0.174 | 0.012 |
| +zz | 0.169 | 0.233 | 0.478 | −0.043 | −0.051 | −0.005 | 0.162 | 0.010 |
| −zz | −0.178 | −0.239 | −0.493 | 0.044 | 0.050 | 0.004 | 0.165 | 0.010 |
| +yz | 0.023 | 0.044 | −0.045 | 0.159 | −0.027 | −0.004 | 0.054 | 0.006 |
| −yz | −0.024 | −0.042 | 0.042 | −0.159 | 0.028 | 0.004 | 0.054 | 0.006 |
| +xz | −0.031 | −0.048 | −0.053 | −0.027 | 0.154 | −0.021 | 0.052 | 0.007 |
| −xz | 0.028 | 0.046 | 0.048 | 0.028 | −0.155 | 0.020 | 0.052 | 0.007 |
| +xy | −0.014 | 0.042 | −0.006 | −0.004 | −0.020 | 0.121 | 0.041 | 0.010 |
| −xy | 0.007 | −0.043 | 0.003 | 0.004 | 0.020 | −0.119 | 0.040 | 0.010 |

Each column of the stiffness is the difference between two such stresses over 0.012. So C₁₁ = (0.625 − (−0.655))/0.012 = 106.7 GPa. Making the matrix symmetric and giving it the relaxed structure's symmetry changes no entry by more than 0.2 GPa.

| C (GPa) | xx | yy | zz | yz | xz | xy |
| --- | --- | --- | --- | --- | --- | --- |
| xx | 106.7 | 28.1 | 28.9 | 3.9 | −4.9 | −1.7 |
| yy | 28.1 | 85.1 | 39.2 | 7.2 | −7.8 | 7.0 |
| zz | 28.9 | 39.2 | 80.8 | −7.2 | −8.4 | −0.8 |
| yz | 3.9 | 7.2 | −7.2 | 26.6 | −4.6 | −0.7 |
| xz | −4.9 | −7.8 | −8.4 | −4.6 | 25.8 | −3.4 |
| xy | −1.7 | 7.0 | −0.8 | −0.7 | −3.4 | 20.0 |

Its least eigenvalue is 14.9 GPa, so it resists every strain. Its inverse is the compliance S, and one over the sum of S's upper left nine entries is the static bulk modulus under even pressure, 49.5 GPa.

#### Grüneisen parameters

The force constants were calculated again in each of the twelve strained cells. A mode with eigenvector e and angular frequency ω then has γᵢ = −⟨e|∂D/∂εᵢ|e⟩/(2ω²) = −∂ln ω/∂εᵢ, where D is the dynamical matrix, and its volume parameter is the mean of γ along x, y and z. The optical modes at Γ are these. Modes within 0.005 THz share their mean. No separate long-range electric term is added to the phonons, so the splitting of longitudinal from transverse optical modes is missing at Γ and rough near it.

| Mode | THz | Mostly | γ xx | γ yy | γ zz | γ volume |
| --- | --- | --- | --- | --- | --- | --- |
| 4 | 1.10 | K 41% | 3.47 | 8.56 | 8.97 | 7.00 |
| 5 | 1.46 | Pb 38% | 5.34 | 4.32 | 2.93 | 4.20 |
| 6 | 1.75 | Pb 96% | 0.21 | 1.27 | 0.99 | 0.83 |
| 7 | 1.84 | Au 39% | 0.39 | 1.87 | 1.70 | 1.32 |
| 8 | 2.05 | Ag 37% | 2.11 | 2.69 | 2.85 | 2.55 |
| 9 | 2.10 | Pb 99% | 4.59 | 1.89 | 1.46 | 2.65 |
| 10 | 2.29 | Pb 55% | 0.61 | 0.36 | 0.72 | 0.57 |
| 11 | 2.46 | Ag 62% | 1.22 | 2.24 | 1.43 | 1.63 |
| 12 | 2.59 | Au 34% | 0.43 | 0.58 | 1.16 | 0.73 |
| 13 | 2.94 | K 72% | 2.23 | 1.85 | 2.76 | 2.28 |
| 14 | 3.36 | K 69% | 0.67 | 1.90 | 1.51 | 1.36 |
| 15 | 3.76 | Au 35% | 0.56 | 0.89 | 0.45 | 0.64 |
| 16 | 3.80 | Pb 98% | −0.09 | 0.24 | 0.24 | 0.13 |
| 17 | 4.25 | Pb 77% | 1.64 | 0.26 | 0.54 | 0.81 |
| 18 | 4.73 | K 53% | 0.86 | 1.22 | 2.22 | 1.43 |
| 19 | 4.88 | K 45% | 0.67 | 0.87 | 2.06 | 1.20 |
| 20 | 5.15 | O 97% | 2.99 | 0.08 | 2.47 | 1.85 |
| 21 | 6.52 | K 81% | 0.91 | 1.08 | 2.74 | 1.57 |
| 22 | 6.84 | K 88% | 3.11 | 0.21 | 0.19 | 1.17 |
| 23 | 8.01 | O 83% | 1.86 | 1.30 | 1.42 | 1.53 |
| 24 | 8.72 | O 99% | 0.61 | 1.09 | 0.46 | 0.72 |
| 25 | 8.77 | O 96% | 2.01 | 0.46 | 0.94 | 1.13 |
| 26 | 9.08 | O 99% | 1.61 | 0.38 | 1.28 | 1.09 |
| 27 | 9.85 | O 99% | −0.17 | 0.11 | 0.16 | 0.03 |
| 28 | 10.56 | O 91% | 0.94 | 0.53 | 1.01 | 0.82 |
| 29 | 10.56 | O 98% | 0.94 | 0.53 | 1.01 | 0.82 |
| 30 | 11.17 | O 93% | 0.58 | 0.17 | 0.29 | 0.35 |
| 31 | 11.52 | O 92% | 1.34 | 0.49 | 0.84 | 0.89 |
| 32 | 12.11 | O 88% | 1.09 | 0.73 | 0.81 | 0.88 |
| 33 | 12.24 | O 99% | 1.29 | 0.66 | 0.96 | 0.97 |
| 34 | 12.91 | O 93% | 0.00 | 0.86 | 0.40 | 0.42 |
| 35 | 13.91 | O 100% | 0.82 | 0.77 | 0.76 | 0.78 |
| 36 | 14.58 | O 100% | 1.21 | 1.11 | 0.41 | 0.91 |
| 37 | 15.50 | O 87% | 1.05 | 1.42 | 0.70 | 1.05 |
| 38 | 17.56 | O 92% | 0.46 | 1.27 | 0.50 | 0.74 |
| 39 | 18.04 | O 100% | 0.40 | 0.91 | 0.49 | 0.60 |

Over the whole mesh, with the branches numbered by frequency at each wave vector:

| Branch | Range (THz) | Mean γ | Its standard deviation | Heat capacity at 300 K (k) | Mostly |
| --- | --- | --- | --- | --- | --- |
| 1 | 0.06i to 1.31 | 3.68 | 2.07 | 0.997 | Pb 59% |
| 2 | 0.23 to 1.43 | 2.76 | 1.75 | 0.997 | Pb 59% |
| 3 | 0.39 to 1.54 | 2.46 | 1.44 | 0.996 | Pb 52% |
| 4 | 1.09 to 1.70 | 2.17 | 1.24 | 0.996 | Pb 49% |
| 5 | 1.34 to 1.83 | 2.00 | 0.72 | 0.994 | Pb 53% |
| 6 | 1.57 to 1.94 | 2.17 | 0.83 | 0.993 | Pb 40% |
| 7 | 1.80 to 2.06 | 1.38 | 0.36 | 0.992 | Pb 50% |
| 8 | 1.96 to 2.26 | 1.31 | 0.36 | 0.991 | Pb 52% |
| 9 | 2.05 to 2.47 | 1.44 | 0.46 | 0.989 | Pb 38% |
| 10 | 2.13 to 2.61 | 1.34 | 0.50 | 0.988 | Pb 41% |
| 11 | 2.25 to 2.77 | 1.55 | 0.50 | 0.986 | Pb 36% |
| 12 | 2.53 to 3.14 | 0.93 | 0.46 | 0.983 | Pb 47% |
| 13 | 2.80 to 3.36 | 1.26 | 0.67 | 0.980 | K 41% |
| 14 | 3.04 to 3.50 | 1.08 | 0.44 | 0.977 | K 44% |
| 15 | 3.29 to 3.92 | 0.76 | 0.34 | 0.972 | Pb 36% |
| 16 | 3.60 to 4.59 | 0.98 | 0.47 | 0.966 | Pb 45% |
| 17 | 3.92 to 4.88 | 0.90 | 0.45 | 0.960 | Pb 55% |
| 18 | 4.22 to 5.07 | 0.84 | 0.70 | 0.954 | Pb 43% |
| 19 | 4.81 to 5.33 | 1.88 | 0.26 | 0.948 | K 72% |
| 20 | 5.14 to 6.44 | 1.82 | 0.20 | 0.933 | O 62% |
| 21 | 5.75 to 6.67 | 1.54 | 0.13 | 0.920 | K 77% |
| 22 | 6.11 to 7.01 | 1.40 | 0.22 | 0.912 | K 77% |
| 23 | 6.68 to 8.50 | 1.41 | 0.19 | 0.884 | O 90% |
| 24 | 7.77 to 8.96 | 1.05 | 0.17 | 0.865 | O 96% |
| 25 | 8.79 to 9.46 | 0.53 | 0.44 | 0.836 | O 96% |
| 26 | 9.08 to 9.98 | 0.58 | 0.45 | 0.828 | O 96% |
| 27 | 9.69 to 10.36 | 0.56 | 0.21 | 0.811 | O 96% |
| 28 | 10.24 to 10.87 | 0.74 | 0.18 | 0.795 | O 95% |
| 29 | 10.66 to 11.37 | 1.11 | 0.28 | 0.773 | O 95% |
| 30 | 11.14 to 11.72 | 0.84 | 0.34 | 0.761 | O 95% |
| 31 | 11.43 to 12.19 | 0.83 | 0.33 | 0.751 | O 95% |
| 32 | 11.59 to 12.58 | 0.69 | 0.21 | 0.736 | O 95% |
| 33 | 12.28 to 13.05 | 0.58 | 0.16 | 0.716 | O 95% |
| 34 | 12.60 to 13.86 | 0.57 | 0.17 | 0.701 | O 94% |
| 35 | 13.33 to 14.24 | 0.72 | 0.05 | 0.676 | O 96% |
| 36 | 14.41 to 15.28 | 0.92 | 0.07 | 0.640 | O 96% |
| 37 | 15.22 to 16.70 | 1.03 | 0.07 | 0.607 | O 89% |
| 38 | 17.48 to 18.14 | 0.66 | 0.06 | 0.529 | O 94% |
| 39 | 18.00 to 18.58 | 0.63 | 0.02 | 0.518 | O 97% |

#### Expansion to first order

Warming at a fixed cell builds up a thermal pressure, positive in compression, whose slope with temperature is Σ c·γᵢ/V over the modes, where c is a mode's heat capacity. Letting the cell yield turns that into α = S·Σ c·γ/V. At 300 K, Cv = 2.6039 k per atom and V = 18.013 Å³ per atom, so Cv/V = 1.9958 MPa/K.

| Direction | γ, weighted by heat capacity | Thermal pressure's slope (MPa/K) | α (10⁻⁶/K) |
| --- | --- | --- | --- |
| xx | 1.396 | 2.786 | 17.71 |
| yy | 1.252 | 2.498 | 16.57 |
| zz | 1.323 | 2.641 | 17.03 |
| yz | −0.159 | −0.318 | −14.35 |
| xz | −0.155 | −0.310 | −0.17 |
| xy | 0.078 | 0.156 | 3.59 |

The first three add up to a volume coefficient of 51.3×10⁻⁶/K, and the shears are engineering strains. The tensor's principal values are 9.4, 17.6, 24.2×10⁻⁶/K. Zero-point motion alone swells the static cell by 0.69% in volume. The heat capacity at constant pressure adds T·V·α·C·α, which is 0.0551 k per atom at 300 K.

| T (K) | γ = αBV/Cv | α along a (10⁻⁶/K) | along b | along c | α volume | Volume over the static one (%) | Cp (J/(K mol of atoms)) |
| --- | --- | --- | --- | --- | --- | --- | --- |
| 30 | 2.097 | 4.53 | 5.57 | 4.55 | 17.08 | 0.714 | 4.376 |
| 40 | 1.923 | 5.95 | 7.58 | 5.84 | 22.07 | 0.734 | 6.171 |
| 50 | 1.814 | 7.15 | 9.38 | 6.65 | 25.87 | 0.758 | 7.670 |
| 75 | 1.653 | 9.68 | 13.16 | 7.57 | 32.53 | 0.832 | 10.607 |
| 100 | 1.547 | 11.66 | 15.99 | 7.97 | 37.13 | 0.919 | 12.954 |
| 125 | 1.469 | 13.21 | 18.04 | 8.29 | 40.61 | 1.016 | 14.950 |
| 150 | 1.412 | 14.42 | 19.53 | 8.62 | 43.35 | 1.121 | 16.636 |
| 200 | 1.338 | 16.06 | 21.41 | 9.24 | 47.22 | 1.348 | 19.191 |
| 250 | 1.297 | 17.07 | 22.48 | 9.74 | 49.69 | 1.591 | 20.919 |
| 300 | 1.271 | 17.71 | 23.13 | 10.11 | 51.30 | 1.844 | 22.109 |
| 350 | 1.255 | 18.13 | 23.54 | 10.38 | 52.40 | 2.103 | 22.956 |
| 400 | 1.244 | 18.42 | 23.82 | 10.58 | 53.17 | 2.367 | 23.582 |
| 450 | 1.237 | 18.63 | 24.02 | 10.73 | 53.72 | 2.635 | 24.064 |
| 500 | 1.231 | 18.79 | 24.16 | 10.84 | 54.13 | 2.904 | 24.447 |
| 600 | 1.224 | 19.00 | 24.36 | 11.00 | 54.69 | 3.449 | 25.027 |
| 700 | 1.219 | 19.13 | 24.47 | 11.10 | 55.04 | 3.998 | 25.460 |
| 800 | 1.216 | 19.21 | 24.55 | 11.16 | 55.28 | 4.549 | 25.810 |
| 900 | 1.214 | 19.27 | 24.60 | 11.21 | 55.44 | 5.103 | 26.109 |
| 1000 | 1.212 | 19.31 | 24.64 | 11.24 | 55.55 | 5.658 | 26.377 |

Under 30 K the mesh is too coarse for the few modes that count.

#### The quasi-harmonic approximation over volume

At each of these volumes the cell's shape and the atoms were relaxed in the static potential, and the phonons were calculated again. Energies are in meV per atom, the static one being measured from the static minimum.

| Change (%) | Volume (Å³/atom) | Static energy | Static pressure (GPa) | Lowest mode (THz) | Mean (THz) | Phonons' free energy at 0 K | 300 K | 600 K | 900 K | In the fit |
| --- | --- | --- | --- | --- | --- | --- | --- | --- | --- | --- |
| −3.5 | 17.383 | 3.71 | 1.962 | 0.04i | 7.323 | 45.43 | −5.72 | −128.49 | −289.81 | no |
| −2.0 | 17.653 | 1.17 | 1.064 | 0.05i | 7.224 | 44.81 | −7.17 | −131.16 | −293.75 | no |
| −1.0 | 17.833 | 0.28 | 0.513 | 0.03 | 7.159 | 44.41 | −8.16 | −132.99 | −296.45 | yes |
| 0.0 | 18.013 | 0.00 | 0.000 | 0.05 | 7.096 | 44.02 | −9.18 | −134.90 | −299.27 | yes |
| 1.0 | 18.194 | 0.27 | −0.477 | 0.02 | 7.034 | 43.64 | −10.25 | −136.92 | −302.26 | yes |
| 2.0 | 18.374 | 1.06 | −0.918 | 0.07 | 6.977 | 43.28 | −11.19 | −138.66 | −304.84 | yes |
| 3.5 | 18.644 | 3.13 | −1.525 | 0.08 | 6.895 | 42.77 | −12.70 | −141.52 | −309.08 | yes |
| 5.0 | 18.914 | 6.17 | −2.067 | 0.41i | 6.816 | 42.28 | −14.04 | −143.87 | −312.41 | no |
| 7.0 | 19.274 | 11.54 | −2.689 | 0.66i | 6.717 | 41.69 | −14.35 | −143.49 | −311.05 | no |
| 9.5 | 19.725 | 19.29 | −2.972 | 0.10 | 6.695 | 41.53 | −15.87 | −147.45 | −317.87 | no |

Modes that are imaginary or under 0.1 THz are left out of the sums, and take their entropy with them. So the fit uses the longest run of volumes round the static one in which a real lowest mode keeps a third of its frequency, the share that is left out changes by under 0.05%, the cell relaxed, and the results lie on smooth curves.

The static energy is fitted by a third-order Birch–Murnaghan curve, which gives the calculated pressures within 0.01 GPa, and the phonons' free energy by a parabola, which misses it at 300 K by at most 0.039 meV per atom. Their sum F is least at the equilibrium volume. There B = V·∂²F/∂V², α = (∂s/∂V)/B with s the entropy, and Cp = Cv + T·V·B·α².

| T (K) | Volume (Å³/atom) | B (GPa) | α volume (10⁻⁶/K) | The same to first order | Cp (J/(K mol of atoms)) |
| --- | --- | --- | --- | --- | --- |
| 0 | 18.1379 | 48.8 | 0.0 | 0.0 | 0.000 |
| 50 | 18.1505 | 48.4 | 27.1 | 25.9 | 7.741 |
| 75 | 18.1645 | 48.1 | 33.9 | 32.5 | 10.680 |
| 100 | 18.1809 | 47.8 | 38.8 | 37.1 | 13.033 |
| 125 | 18.1995 | 47.5 | 42.5 | 40.6 | 15.034 |
| 150 | 18.2196 | 47.2 | 45.5 | 43.3 | 16.722 |
| 200 | 18.2632 | 46.5 | 50.0 | 47.2 | 19.277 |
| 250 | 18.3106 | 45.8 | 53.2 | 49.7 | 21.002 |
| 300 | 18.3604 | 45.1 | 55.5 | 51.3 | 22.189 |
| 350 | 18.4121 | 44.5 | 57.2 | 52.4 | 23.035 |
| 400 | 18.4656 | 43.8 | 58.7 | 53.2 | 23.663 |
| 450 | 18.5205 | 43.1 | 60.0 | 53.7 | 24.149 |
| 500 | 18.5767 | 42.5 | 61.2 | 54.1 | 24.540 |

By 600 K the least free energy has left the volumes in the fit, and no value is given.

#### Error bars

The first-order calculation was repeated with a supercell of 1027 atoms, a mesh of 8×8×8 and strains of ±1.0%. Its lowest mode is 0.15 THz. At 300 K the two runs give the following.

| Run | α along a (10⁻⁶/K) | along b | along c | α volume | γ = αBV/Cv | Static B (GPa) | Cp (J/(K mol of atoms)) | Entropy (J/(K mol of atoms)) |
| --- | --- | --- | --- | --- | --- | --- | --- | --- |
| Main | 17.71 | 23.13 | 10.11 | 51.30 | 1.27 | 49.46 | 22.11 | 31.67 |
| Repeated | 17.39 | 23.65 | 9.69 | 49.94 | 1.24 | 49.53 | 22.09 | 31.69 |

The fit over volume was repeated without an outer volume.

| Fit | B (GPa) | α volume (10⁻⁶/K) |
| --- | --- | --- |
| All volumes | 45.15 | 55.45 |
| Without the smallest | 45.22 | 55.37 |
| Without the largest | 47.67 | 49.98 |

The potential was tested against r²SCAN+rVV10 in a cell of 52 atoms of ordering F3-1, at rest and with every atom moved at random by about 0.06 Å along each axis, one way and then the opposite way. The part of the forces that changes sign is harmonic, and the part that keeps its sign is anharmonic.

| Part | DFT's rms force (eV/Å) | The potential's over DFT's, by least squares | Rms miss |
| --- | --- | --- | --- |
| Harmonic | 0.8093 | 0.99 | 5% |
| Anharmonic | 0.1881 | 1.00 | 3% |

Scaling each set of constants to match DFT gives a further row. The expansion goes as the cubic constants over the square of the harmonic ones, γ as their plain ratio, B as the harmonic ones, and the entropy as −1.5R times their logarithm.

| Value | Source | Arithmetic | Change |
| --- | --- | --- | --- |
| Volume expansion, first order (10⁻⁶/K) | supercell, mesh and strain | 49.94 − 51.30 | −1.36 |
| Volume expansion, first order (10⁻⁶/K) | the two theories | 55.45 − 51.30 | 4.15 |
| Volume expansion, first order (10⁻⁶/K) | the overall force ratio to DFT | 51.30 × (0.99²/1.00 − 1) | −1.02 |
| Volume expansion, quasi-harmonic over volume (10⁻⁶/K) | the two theories | 51.30 − 55.45 | −4.15 |
| Volume expansion, quasi-harmonic over volume (10⁻⁶/K) | the fit's range | 49.98 − 55.45 | −5.47 |
| Volume expansion, quasi-harmonic over volume (10⁻⁶/K) | the overall force ratio to DFT | 55.45 × (0.99²/1.00 − 1) | −1.10 |
| Grüneisen parameter, αBV/Cv | supercell, mesh and strain | 1.24 − 1.27 | −0.03 |
| Grüneisen parameter, αBV/Cv | the two theories | 4.15 × 0.0248, which is BV/Cv in 10⁶ K | 0.10 |
| Grüneisen parameter, αBV/Cv | the overall force ratio to DFT | 1.27 × (0.99/1.00 − 1) | −0.01 |
| Cp (J/(K mol of atoms)) | supercell, mesh and strain | 22.09 − 22.11 | −0.02 |
| Cp (J/(K mol of atoms)) | the expansion's bar | 2 × 4.48/51.30 × 0.46, which is Cp − Cv | 0.08 |
| Vibrational entropy (J/(K mol of atoms)) | supercell, mesh and strain | 31.69 − 31.67 | 0.02 |
| Vibrational entropy (J/(K mol of atoms)) | the overall force ratio to DFT | 1.5R × ln 0.99 | −0.13 |
| Static bulk modulus (GPa) | supercell, mesh and strain | 49.53 − 49.46 | 0.07 |
| Static bulk modulus (GPa) | the overall force ratio to DFT | 49.46 × (1/0.99 − 1) | 0.50 |
| Bulk modulus, quasi-harmonic over volume (GPa) | the fit's range | 47.67 − 45.15 | 2.52 |
| Bulk modulus, quasi-harmonic over volume (GPa) | the overall force ratio to DFT | 45.15 × (1/0.99 − 1) | 0.46 |

A value's bar is the root of the sum of the squares of its changes, and at least one in the last place that is printed.

### Ordering F3-38

The ordering (P1, 52 atoms) was taken from DFT and relaxed again in the learned potential, since phonons need a structure at rest in the forces that are used. Its volume went from 18.157 to 18.000 Å³ per atom, a change of −0.9%, and the furthest that an atom moved within the cell was 0.072 Å. The conventional cell is then a = 5.928, b = 6.926 and c = 23.075 Å, with α = 85.3°, β = 83.7° and γ = 85.3°.

The force constants come from moving each of the 52 atoms of the primitive cell by ±0.02 Å along three axes, in a supercell of 2548 atoms whose shortest repeat is 37.5 Å. On a mesh of 12×10×2 wave vectors, which avoids Γ, the frequencies reach 18.44 THz and average 7.10 THz. As interpolated, the lowest is imaginary, at 0.25i THz, and the 0.01% of the modes that are imaginary or under 0.1 THz are left out of every sum.

The softest interpolated modes were calculated again in supercells that hold their wave vectors, which are given in the conventional cell's reciprocal axes.

| q | Atoms in the supercell | Lowest mode as interpolated (THz) | Calculated directly (THz) |
| --- | --- | --- | --- |
| (0, 1/5, −1/5) | 260 | 0.25i | 0.48 |
| (0, 1/6, −1/6) | 312 | 0.27i | 0.41 |

The mesh's modes are spread as follows, per atom of the crystal. Each mode is divided among the elements by their shares of its kinetic energy.

| Frequency (THz) | All | Pb | K | Ag | O | Au |
| --- | --- | --- | --- | --- | --- | --- |
| 0.00 to 0.61 | 0.0088 | 0.0051 | 0.0006 | 0.0008 | 0.0007 | 0.0015 |
| 0.61 to 1.23 | 0.1470 | 0.0838 | 0.0210 | 0.0112 | 0.0081 | 0.0228 |
| 1.23 to 1.84 | 0.2845 | 0.1512 | 0.0239 | 0.0343 | 0.0129 | 0.0621 |
| 1.84 to 2.46 | 0.3192 | 0.1342 | 0.0275 | 0.0869 | 0.0099 | 0.0608 |
| 2.46 to 3.07 | 0.1962 | 0.0825 | 0.0482 | 0.0280 | 0.0092 | 0.0284 |
| 3.07 to 3.69 | 0.1814 | 0.0645 | 0.0664 | 0.0174 | 0.0082 | 0.0248 |
| 3.69 to 4.30 | 0.1284 | 0.0606 | 0.0329 | 0.0171 | 0.0082 | 0.0096 |
| 4.30 to 4.92 | 0.1340 | 0.0561 | 0.0452 | 0.0170 | 0.0081 | 0.0076 |
| 4.92 to 5.53 | 0.0829 | 0.0139 | 0.0466 | 0.0014 | 0.0206 | 0.0004 |
| 5.53 to 6.15 | 0.0660 | 0.0014 | 0.0279 | 0.0007 | 0.0354 | 0.0007 |
| 6.15 to 6.76 | 0.1175 | 0.0065 | 0.0901 | 0.0006 | 0.0197 | 0.0005 |
| 6.76 to 7.38 | 0.0554 | 0.0010 | 0.0236 | 0.0003 | 0.0302 | 0.0003 |
| 7.38 to 7.99 | 0.0476 | 0.0008 | 0.0017 | 0.0004 | 0.0442 | 0.0005 |
| 7.99 to 8.61 | 0.0691 | 0.0009 | 0.0009 | 0.0004 | 0.0660 | 0.0009 |
| 8.61 to 9.22 | 0.0463 | 0.0012 | 0.0004 | 0.0002 | 0.0444 | 0.0002 |
| 9.22 to 9.84 | 0.1303 | 0.0041 | 0.0005 | 0.0006 | 0.1247 | 0.0004 |
| 9.84 to 10.45 | 0.0869 | 0.0021 | 0.0008 | 0.0006 | 0.0831 | 0.0003 |
| 10.45 to 11.07 | 0.0742 | 0.0026 | 0.0007 | 0.0004 | 0.0703 | 0.0002 |
| 11.07 to 11.68 | 0.1466 | 0.0055 | 0.0011 | 0.0006 | 0.1392 | 0.0003 |
| 11.68 to 12.30 | 0.1179 | 0.0046 | 0.0004 | 0.0008 | 0.1119 | 0.0003 |
| 12.30 to 12.91 | 0.1043 | 0.0033 | 0.0004 | 0.0012 | 0.0988 | 0.0006 |
| 12.91 to 13.53 | 0.0694 | 0.0023 | 0.0003 | 0.0006 | 0.0656 | 0.0006 |
| 13.53 to 14.14 | 0.0795 | 0.0016 | 0.0003 | 0.0005 | 0.0767 | 0.0004 |
| 14.14 to 14.75 | 0.0266 | 0.0004 | 0.0000 | 0.0007 | 0.0254 | 0.0001 |
| 14.75 to 15.37 | 0.0381 | 0.0006 | 0.0000 | 0.0011 | 0.0359 | 0.0005 |
| 15.37 to 15.98 | 0.0494 | 0.0005 | 0.0000 | 0.0037 | 0.0441 | 0.0009 |
| 15.98 to 16.60 | 0.0295 | 0.0001 | 0.0000 | 0.0006 | 0.0278 | 0.0009 |
| 16.60 to 17.21 | 0.0383 | 0.0003 | 0.0000 | 0.0014 | 0.0357 | 0.0009 |
| 17.21 to 17.83 | 0.0260 | 0.0001 | 0.0000 | 0.0007 | 0.0244 | 0.0007 |
| 17.83 to 18.44 | 0.0987 | 0.0003 | 0.0000 | 0.0007 | 0.0950 | 0.0027 |

#### Heat capacity and entropy

With x = hν/kT, a mode adds k·x²eˣ/(eˣ − 1)² to the heat capacity, k[x/(eˣ − 1) − ln(1 − e⁻ˣ)] to the entropy, and hν/2 + kT ln(1 − e⁻ˣ) to the free energy. These are averaged over the mesh, and given per atom. The mean square frequency is 76.17 THz², which corresponds to a Debye temperature of (h/k)·√(5⟨ν²⟩/3) = 541 K.

| T (K) | Free energy (meV) | Energy (meV) | Entropy (k) | Cv (k) | Cv (J/(g K)) |
| --- | --- | --- | --- | --- | --- |
| 0 | 44.03 | 44.03 | 0.0000 | 0.0000 | 0.0000 |
| 30 | 43.82 | 44.52 | 0.2693 | 0.5230 | 0.0514 |
| 40 | 43.51 | 45.07 | 0.4503 | 0.7390 | 0.0726 |
| 50 | 43.05 | 45.78 | 0.6352 | 0.9192 | 0.0903 |
| 75 | 41.19 | 48.16 | 1.0778 | 1.2703 | 0.1248 |
| 100 | 38.43 | 51.21 | 1.4826 | 1.5487 | 0.1521 |
| 125 | 34.83 | 54.80 | 1.8542 | 1.7838 | 0.1752 |
| 150 | 30.46 | 58.86 | 2.1974 | 1.9811 | 0.1946 |
| 200 | 19.64 | 68.08 | 2.8106 | 2.2766 | 0.2236 |
| 250 | 6.36 | 78.34 | 3.3412 | 2.4725 | 0.2428 |
| 300 | −9.06 | 89.29 | 3.8043 | 2.6036 | 0.2557 |
| 350 | −26.35 | 100.72 | 4.2129 | 2.6935 | 0.2645 |
| 400 | −45.30 | 112.47 | 4.5769 | 2.7570 | 0.2708 |
| 450 | −65.73 | 124.45 | 4.9044 | 2.8032 | 0.2753 |
| 500 | −87.52 | 136.61 | 5.2017 | 2.8377 | 0.2787 |
| 600 | −134.65 | 161.28 | 5.7235 | 2.8845 | 0.2833 |
| 700 | −185.94 | 186.27 | 6.1705 | 2.9138 | 0.2862 |
| 800 | −240.84 | 211.47 | 6.5610 | 2.9333 | 0.2881 |
| 900 | −298.89 | 236.81 | 6.9073 | 2.9469 | 0.2894 |
| 1000 | −359.78 | 262.25 | 7.2183 | 2.9567 | 0.2904 |

#### Stiffness

The cell was strained by ±0.6% in each of the six Voigt directions, with shears as engineering strains, and its atoms were relaxed each time. x, y and z are the Cartesian axes in which the conventional cell's unit vectors are a = (1.000, 0.001, 0.001), b = (0.081, 0.997, 0.000), c = (0.108, 0.073, 0.991). Stresses are in GPa, and positive in tension.

| Strain | xx | yy | zz | yz | xz | xy | Energy (meV/atom) | Largest shift (Å) |
| --- | --- | --- | --- | --- | --- | --- | --- | --- |
| +xx | 0.638 | 0.180 | 0.157 | 0.015 | −0.020 | 0.013 | 0.217 | 0.012 |
| −xx | −0.667 | −0.193 | −0.168 | −0.017 | 0.024 | −0.015 | 0.222 | 0.009 |
| +yy | 0.182 | 0.496 | 0.233 | 0.046 | −0.048 | 0.053 | 0.168 | 0.013 |
| −yy | −0.192 | −0.509 | −0.242 | −0.045 | 0.049 | −0.051 | 0.170 | 0.012 |
| +zz | 0.158 | 0.233 | 0.486 | −0.039 | −0.046 | 0.000 | 0.164 | 0.012 |
| −zz | −0.168 | −0.243 | −0.502 | 0.041 | 0.046 | 0.000 | 0.168 | 0.012 |
| +yz | 0.015 | 0.045 | −0.041 | 0.163 | −0.023 | −0.004 | 0.054 | 0.007 |
| −yz | −0.016 | −0.045 | 0.039 | −0.162 | 0.024 | 0.004 | 0.054 | 0.007 |
| +xz | −0.024 | −0.050 | −0.049 | −0.023 | 0.153 | −0.024 | 0.051 | 0.007 |
| −xz | 0.020 | 0.047 | 0.043 | 0.025 | −0.154 | 0.023 | 0.051 | 0.008 |
| +xy | 0.012 | 0.051 | −0.002 | −0.004 | −0.024 | 0.123 | 0.041 | 0.011 |
| −xy | −0.017 | −0.054 | −0.002 | 0.005 | 0.023 | −0.121 | 0.040 | 0.011 |

Each column of the stiffness is the difference between two such stresses over 0.012. So C₁₁ = (0.638 − (−0.667))/0.012 = 108.7 GPa. Making the matrix symmetric and giving it the relaxed structure's symmetry changes no entry by more than 0.1 GPa.

| C (GPa) | xx | yy | zz | yz | xz | xy |
| --- | --- | --- | --- | --- | --- | --- |
| xx | 108.7 | 31.1 | 27.1 | 2.6 | −3.7 | 2.4 |
| yy | 31.1 | 83.8 | 39.6 | 7.6 | −8.1 | 8.7 |
| zz | 27.1 | 39.6 | 82.4 | −6.7 | −7.7 | 0.0 |
| yz | 2.6 | 7.6 | −6.7 | 27.1 | −4.0 | −0.7 |
| xz | −3.7 | −8.1 | −7.7 | −4.0 | 25.6 | −3.9 |
| xy | 2.4 | 8.7 | 0.0 | −0.7 | −3.9 | 20.3 |

Its least eigenvalue is 15.0 GPa, so it resists every strain. Its inverse is the compliance S, and one over the sum of S's upper left nine entries is the static bulk modulus under even pressure, 49.9 GPa.

#### Grüneisen parameters

The force constants were calculated again in each of the twelve strained cells. A mode with eigenvector e and angular frequency ω then has γᵢ = −⟨e|∂D/∂εᵢ|e⟩/(2ω²) = −∂ln ω/∂εᵢ, where D is the dynamical matrix, and its volume parameter is the mean of γ along x, y and z. The optical modes at Γ are these. Modes within 0.005 THz share their mean. No separate long-range electric term is added to the phonons, so the splitting of longitudinal from transverse optical modes is missing at Γ and rough near it.

| Mode | THz | Mostly | γ xx | γ yy | γ zz | γ volume |
| --- | --- | --- | --- | --- | --- | --- |
| 4 | 0.63 | Pb 63% | 2.65 | 1.51 | 2.69 | 2.28 |
| 5 | 0.65 | Pb 69% | 3.58 | 2.08 | 4.27 | 3.31 |
| 6 | 0.73 | Pb 59% | 3.33 | 6.74 | 4.06 | 4.71 |
| 7 | 0.76 | Pb 60% | 1.72 | 1.12 | 1.72 | 1.52 |
| 8 | 0.81 | Pb 58% | −0.11 | 5.13 | 2.79 | 2.60 |
| 9 | 0.93 | Pb 83% | 4.31 | 2.11 | 3.38 | 3.27 |
| 10 | 1.10 | Au 33% | 3.06 | 6.26 | 6.43 | 5.25 |
| 11 | 1.10 | K 42% | 3.06 | 6.26 | 6.43 | 5.25 |
| 12 | 1.16 | K 52% | 0.71 | 6.98 | 8.99 | 5.56 |
| 13 | 1.20 | Pb 75% | 1.04 | −0.12 | 1.72 | 0.88 |
| 14 | 1.23 | K 47% | 0.30 | 5.76 | 7.83 | 4.63 |
| 15 | 1.26 | Pb 63% | 0.85 | 1.00 | 2.11 | 1.32 |
| 16 | 1.29 | Pb 66% | 1.38 | 1.10 | 2.63 | 1.70 |
| 17 | 1.33 | Pb 62% | 0.64 | 0.63 | 1.17 | 0.81 |
| 18 | 1.34 | Pb 63% | 0.38 | 0.94 | 1.52 | 0.95 |
| 19 | 1.51 | Pb 49% | 5.71 | 5.13 | 3.62 | 4.82 |
| 20 | 1.61 | Au 52% | 5.55 | 3.74 | 2.91 | 4.06 |
| 21 | 1.74 | Au 41% | 2.93 | 1.92 | 1.90 | 2.25 |
| 22 | 1.75 | Pb 81% | 1.17 | 1.35 | 2.10 | 1.54 |
| 23 | 1.76 | Pb 80% | 1.46 | 1.25 | 2.39 | 1.70 |
| 24 | 1.86 | Au 46% | 2.75 | 1.60 | 2.32 | 2.22 |
| 25 | 1.86 | Au 53% | 2.75 | 1.60 | 2.32 | 2.22 |
| 26 | 1.94 | Pb 43% | 0.95 | 1.30 | 1.30 | 1.18 |
| 27 | 1.97 | Pb 63% | 3.17 | 1.61 | 1.15 | 1.98 |
| 28 | 1.99 | Pb 58% | 2.31 | 1.38 | 1.71 | 1.80 |
| 29 | 2.03 | Pb 92% | 4.80 | 1.84 | 1.12 | 2.59 |
| 30 | 2.05 | Pb 61% | 2.21 | 1.45 | 1.27 | 1.64 |
| 31 | 2.05 | Pb 47% | 2.83 | 2.05 | 1.96 | 2.28 |
| 32 | 2.07 | Pb 62% | 2.08 | 0.96 | 0.75 | 1.26 |
| 33 | 2.11 | Pb 59% | 1.85 | 1.12 | 0.84 | 1.27 |
| 34 | 2.14 | Ag 52% | 1.36 | 0.93 | 1.19 | 1.16 |
| 35 | 2.18 | Ag 60% | 2.24 | 1.77 | 1.43 | 1.82 |
| 36 | 2.29 | Ag 40% | 1.30 | 2.10 | 1.16 | 1.52 |
| 37 | 2.30 | Pb 43% | 0.95 | 0.69 | 0.87 | 0.84 |
| 38 | 2.39 | Pb 31% | 1.14 | 1.95 | 1.52 | 1.54 |
| 39 | 2.40 | K 35% | 0.41 | 2.89 | 2.16 | 1.82 |
| 40 | 2.44 | Pb 35% | 0.65 | 1.27 | 1.32 | 1.08 |
| 41 | 2.46 | Pb 46% | 0.72 | 0.54 | 0.65 | 0.63 |
| 42 | 2.50 | Ag 55% | 0.92 | 1.39 | 2.09 | 1.47 |
| 43 | 2.52 | Pb 50% | 0.88 | 0.41 | 0.89 | 0.73 |
| 44 | 2.55 | Ag 35% | 0.98 | 2.46 | 2.74 | 2.06 |
| 45 | 2.58 | Ag 38% | 0.44 | 1.53 | 0.83 | 0.93 |
| 46 | 2.59 | Pb 36% | 0.46 | 0.67 | 1.09 | 0.74 |
| 47 | 2.68 | Pb 39% | 0.72 | 0.70 | 1.47 | 0.96 |
| 48 | 2.85 | K 81% | 2.39 | 1.60 | 3.46 | 2.48 |
| 49 | 2.92 | K 70% | 2.14 | 1.52 | 3.04 | 2.23 |
| 50 | 2.93 | K 76% | 2.29 | 1.88 | 3.42 | 2.53 |
| 51 | 2.96 | K 66% | 2.03 | 1.39 | 2.99 | 2.13 |
| 52 | 3.13 | K 50% | 0.73 | 1.56 | 1.36 | 1.22 |
| 53 | 3.19 | Pb 80% | 0.37 | 0.16 | 0.69 | 0.41 |
| 54 | 3.35 | K 54% | 0.49 | 1.67 | 0.97 | 1.05 |
| 55 | 3.36 | K 57% | 0.57 | 1.56 | 0.95 | 1.03 |
| 56 | 3.39 | K 70% | 0.60 | 2.00 | 1.44 | 1.35 |
| 57 | 3.59 | Pb 80% | −0.04 | 0.47 | 0.40 | 0.28 |
| 58 | 3.63 | Pb 45% | 0.37 | 0.86 | 0.63 | 0.62 |
| 59 | 3.68 | Pb 52% | 0.26 | 0.56 | 0.48 | 0.43 |
| 60 | 3.70 | Pb 37% | 0.79 | 0.87 | 0.73 | 0.80 |
| 61 | 3.80 | Pb 92% | −0.23 | 0.20 | 0.25 | 0.08 |
| 62 | 3.81 | Pb 65% | 0.37 | 0.38 | 0.51 | 0.42 |
| 63 | 3.83 | Pb 29% | 1.13 | 1.17 | 0.95 | 1.08 |
| 64 | 3.92 | K 28% | 0.82 | 1.07 | 0.84 | 0.91 |
| 65 | 4.23 | Pb 85% | 1.52 | 0.32 | 0.28 | 0.71 |
| 66 | 4.24 | Pb 76% | 1.47 | 0.30 | 0.32 | 0.70 |
| 67 | 4.25 | Pb 88% | 1.47 | 0.30 | 0.32 | 0.70 |
| 68 | 4.32 | Pb 72% | 1.71 | 0.45 | 0.55 | 0.91 |
| 69 | 4.49 | Pb 63% | 0.31 | −0.45 | 0.19 | 0.02 |
| 70 | 4.66 | Pb 45% | 0.35 | 0.03 | 0.64 | 0.34 |
| 71 | 4.69 | Pb 38% | 0.68 | 0.53 | 1.12 | 0.78 |
| 72 | 4.71 | K 87% | 1.56 | 1.97 | 3.73 | 2.42 |
| 73 | 4.75 | K 71% | 1.35 | 1.61 | 3.06 | 2.01 |
| 74 | 4.84 | K 49% | 0.78 | 0.95 | 2.15 | 1.29 |
| 75 | 4.89 | K 54% | 0.81 | 1.02 | 2.36 | 1.40 |
| 76 | 4.98 | K 82% | 0.89 | 1.29 | 3.35 | 1.84 |
| 77 | 5.13 | O 96% | 3.47 | 0.47 | 2.39 | 2.11 |
| 78 | 5.33 | O 92% | 3.28 | 0.77 | 2.32 | 2.12 |
| 79 | 5.64 | O 91% | 2.88 | 0.55 | 2.06 | 1.83 |
| 80 | 5.90 | O 89% | 2.57 | 0.73 | 1.92 | 1.74 |
| 81 | 6.25 | K 93% | 0.89 | 0.97 | 2.84 | 1.57 |
| 82 | 6.41 | K 86% | 0.85 | 0.92 | 2.64 | 1.47 |
| 83 | 6.48 | K 84% | 0.88 | 0.90 | 2.56 | 1.45 |
| 84 | 6.52 | K 80% | 1.02 | 1.02 | 2.95 | 1.66 |
| 85 | 6.87 | K 88% | 3.13 | 0.25 | 0.31 | 1.23 |
| 86 | 6.89 | K 90% | 3.19 | 0.19 | 0.34 | 1.24 |
| 87 | 6.89 | K 88% | 3.19 | 0.19 | 0.34 | 1.24 |
| 88 | 6.92 | K 95% | 3.38 | 0.11 | 0.34 | 1.28 |
| 89 | 7.25 | O 93% | 2.87 | 1.47 | 1.67 | 2.01 |
| 90 | 7.54 | O 84% | 2.78 | 1.41 | 1.64 | 1.94 |
| 91 | 8.11 | O 86% | 1.59 | 1.17 | 1.31 | 1.35 |
| 92 | 8.18 | O 93% | 1.34 | 1.08 | 1.31 | 1.24 |
| 93 | 8.39 | O 97% | 1.66 | 0.59 | 1.19 | 1.15 |
| 94 | 8.54 | O 96% | 1.88 | 0.51 | 1.00 | 1.13 |
| 95 | 8.64 | O 98% | 2.32 | 0.60 | 1.12 | 1.35 |
| 96 | 8.77 | O 97% | 2.32 | 0.62 | 1.12 | 1.35 |
| 97 | 8.78 | O 99% | 0.71 | 0.98 | 0.88 | 0.86 |
| 98 | 8.94 | O 99% | 1.48 | 0.62 | 0.75 | 0.95 |
| 99 | 9.01 | O 97% | 0.78 | 0.95 | 0.64 | 0.79 |
| 100 | 9.09 | O 98% | 1.08 | 0.93 | 0.73 | 0.92 |
| 101 | 9.14 | O 96% | 0.96 | 0.72 | 0.75 | 0.81 |
| 102 | 9.20 | O 96% | 1.56 | 0.74 | 0.95 | 1.08 |
| 103 | 9.43 | O 98% | 1.33 | 0.60 | 1.07 | 1.00 |
| 104 | 9.55 | O 98% | 0.34 | 0.32 | 0.54 | 0.40 |
| 105 | 9.78 | O 98% | 0.02 | 0.22 | 0.22 | 0.15 |
| 106 | 9.78 | O 98% | 0.02 | 0.22 | 0.22 | 0.15 |
| 107 | 9.88 | O 98% | −0.05 | 0.21 | 0.21 | 0.12 |
| 108 | 9.95 | O 97% | 0.71 | 0.77 | 0.58 | 0.69 |
| 109 | 10.53 | O 97% | 1.35 | 0.79 | 1.19 | 1.11 |
| 110 | 10.55 | O 93% | 0.65 | 0.40 | 0.93 | 0.66 |
| 111 | 10.57 | O 98% | 1.33 | 0.72 | 1.06 | 1.04 |
| 112 | 10.58 | O 95% | 1.09 | 0.60 | 0.99 | 0.89 |
| 113 | 10.76 | O 91% | 1.26 | 0.65 | 1.26 | 1.06 |
| 114 | 10.93 | O 97% | 1.89 | 0.78 | 1.13 | 1.27 |
| 115 | 11.01 | O 94% | 1.30 | 0.23 | 1.01 | 0.85 |
| 116 | 11.01 | O 96% | 1.30 | 0.23 | 1.01 | 0.85 |
| 117 | 11.26 | O 94% | −0.33 | −0.09 | 0.10 | −0.10 |
| 118 | 11.30 | O 93% | 1.11 | 0.66 | 1.05 | 0.94 |
| 119 | 11.38 | O 96% | 0.70 | 0.26 | 0.85 | 0.60 |
| 120 | 11.44 | O 90% | 0.83 | 0.72 | 1.01 | 0.85 |
| 121 | 11.45 | O 92% | 2.58 | 0.86 | 1.25 | 1.57 |
| 122 | 11.72 | O 95% | 1.06 | 0.30 | 0.66 | 0.67 |
| 123 | 11.79 | O 95% | 0.95 | 0.27 | 0.57 | 0.60 |
| 124 | 12.00 | O 95% | 0.37 | 0.23 | 0.37 | 0.32 |
| 125 | 12.06 | O 90% | 1.36 | 0.99 | 0.71 | 1.02 |
| 126 | 12.18 | O 97% | 1.21 | 0.71 | 0.93 | 0.95 |
| 127 | 12.25 | O 94% | 0.85 | 0.70 | 1.00 | 0.85 |
| 128 | 12.29 | O 98% | 1.36 | 0.67 | 0.98 | 1.00 |
| 129 | 12.38 | O 94% | 0.73 | 0.64 | 0.94 | 0.77 |
| 130 | 12.51 | O 93% | 0.78 | 0.91 | 0.49 | 0.73 |
| 131 | 12.68 | O 92% | 0.28 | 0.69 | 0.68 | 0.55 |
| 132 | 12.78 | O 93% | 0.46 | 0.49 | 0.49 | 0.48 |
| 133 | 12.89 | O 90% | 0.51 | 0.47 | 0.77 | 0.58 |
| 134 | 13.01 | O 93% | 0.08 | 0.77 | 0.10 | 0.32 |
| 135 | 13.03 | O 93% | −0.05 | 0.68 | 0.28 | 0.31 |
| 136 | 13.09 | O 91% | 0.30 | 0.43 | 0.79 | 0.51 |
| 137 | 13.80 | O 99% | 0.85 | 0.80 | 0.69 | 0.78 |
| 138 | 13.82 | O 99% | 0.88 | 1.22 | 0.62 | 0.91 |
| 139 | 14.00 | O 98% | 0.93 | 0.54 | 0.75 | 0.74 |
| 140 | 14.00 | O 99% | 0.93 | 0.54 | 0.75 | 0.74 |
| 141 | 14.05 | O 98% | 1.05 | 0.71 | 0.82 | 0.86 |
| 142 | 14.50 | O 96% | 1.26 | 1.05 | 0.82 | 1.04 |
| 143 | 14.66 | O 98% | 1.07 | 1.22 | 0.39 | 0.89 |
| 144 | 15.54 | O 91% | 0.91 | 1.17 | 0.61 | 0.90 |
| 145 | 15.55 | O 87% | 1.02 | 1.44 | 0.76 | 1.07 |
| 146 | 15.98 | O 88% | 1.01 | 1.40 | 0.63 | 1.02 |
| 147 | 16.53 | O 96% | 0.83 | 1.29 | 0.58 | 0.90 |
| 148 | 16.54 | O 95% | 0.66 | 1.12 | 0.50 | 0.76 |
| 149 | 16.63 | O 94% | 0.59 | 1.07 | 0.48 | 0.71 |
| 150 | 17.23 | O 90% | 0.68 | 1.28 | 0.60 | 0.85 |
| 151 | 17.63 | O 95% | 0.54 | 1.18 | 0.46 | 0.73 |
| 152 | 17.69 | O 93% | 0.56 | 1.21 | 0.48 | 0.75 |
| 153 | 17.90 | O 96% | 0.47 | 0.92 | 0.42 | 0.60 |
| 154 | 17.98 | O 96% | 0.43 | 0.90 | 0.38 | 0.57 |
| 155 | 18.14 | O 98% | 0.52 | 0.97 | 0.44 | 0.64 |
| 156 | 18.16 | O 97% | 0.50 | 0.97 | 0.46 | 0.64 |

Over the whole mesh, with the branches numbered by frequency at each wave vector:

| Branch | Range (THz) | Mean γ | Its standard deviation | Heat capacity at 300 K (k) | Mostly |
| --- | --- | --- | --- | --- | --- |
| 1 | 0.25i to 0.95 | 4.43 | 2.26 | 0.982 | Pb 57% |
| 2 | 0.28 to 1.09 | 3.52 | 1.63 | 0.998 | Pb 60% |
| 3 | 0.44 to 1.19 | 3.03 | 1.64 | 0.998 | Pb 60% |
| 4 | 0.51 to 1.25 | 2.95 | 1.48 | 0.998 | Pb 58% |
| 5 | 0.64 to 1.31 | 2.97 | 1.47 | 0.998 | Pb 58% |
| 6 | 0.73 to 1.35 | 2.50 | 1.12 | 0.997 | Pb 60% |
| 7 | 0.77 to 1.37 | 2.70 | 1.24 | 0.997 | Pb 59% |
| 8 | 0.83 to 1.40 | 2.31 | 0.93 | 0.997 | Pb 61% |
| 9 | 0.92 to 1.45 | 2.38 | 1.02 | 0.997 | Pb 57% |
| 10 | 0.97 to 1.48 | 2.16 | 1.04 | 0.996 | Pb 57% |
| 11 | 1.03 to 1.51 | 2.21 | 1.02 | 0.996 | Pb 51% |
| 12 | 1.10 to 1.53 | 2.04 | 0.84 | 0.996 | Pb 54% |
| 13 | 1.15 to 1.56 | 1.88 | 0.78 | 0.996 | Pb 51% |
| 14 | 1.17 to 1.61 | 2.10 | 0.85 | 0.996 | Pb 51% |
| 15 | 1.23 to 1.66 | 2.00 | 0.66 | 0.995 | Pb 51% |
| 16 | 1.24 to 1.70 | 1.87 | 0.73 | 0.995 | Pb 50% |
| 17 | 1.38 to 1.74 | 1.77 | 0.54 | 0.995 | Pb 54% |
| 18 | 1.44 to 1.77 | 2.00 | 0.55 | 0.994 | Pb 57% |
| 19 | 1.54 to 1.79 | 2.09 | 0.78 | 0.994 | Pb 51% |
| 20 | 1.59 to 1.81 | 1.97 | 0.58 | 0.994 | Pb 50% |
| 21 | 1.63 to 1.84 | 1.93 | 0.55 | 0.994 | Pb 51% |
| 22 | 1.67 to 1.89 | 2.06 | 0.63 | 0.993 | Pb 46% |
| 23 | 1.75 to 1.92 | 1.94 | 0.53 | 0.993 | Pb 45% |
| 24 | 1.79 to 1.95 | 1.90 | 0.44 | 0.993 | Pb 44% |
| 25 | 1.83 to 1.97 | 1.72 | 0.44 | 0.992 | Pb 46% |
| 26 | 1.85 to 2.01 | 1.54 | 0.35 | 0.992 | Pb 49% |
| 27 | 1.90 to 2.03 | 1.46 | 0.32 | 0.992 | Pb 55% |
| 28 | 1.95 to 2.09 | 1.38 | 0.33 | 0.992 | Pb 54% |
| 29 | 1.98 to 2.13 | 1.36 | 0.33 | 0.991 | Pb 47% |
| 30 | 2.01 to 2.18 | 1.27 | 0.20 | 0.991 | Pb 45% |
| 31 | 2.03 to 2.22 | 1.22 | 0.19 | 0.991 | Pb 43% |
| 32 | 2.07 to 2.24 | 1.27 | 0.18 | 0.990 | Pb 38% |
| 33 | 2.07 to 2.34 | 1.30 | 0.19 | 0.990 | Pb 39% |
| 34 | 2.13 to 2.37 | 1.46 | 0.29 | 0.989 | Pb 38% |
| 35 | 2.15 to 2.40 | 1.46 | 0.32 | 0.989 | Pb 38% |
| 36 | 2.17 to 2.43 | 1.36 | 0.26 | 0.989 | Pb 38% |
| 37 | 2.19 to 2.47 | 1.43 | 0.35 | 0.988 | Pb 39% |
| 38 | 2.25 to 2.51 | 1.48 | 0.29 | 0.988 | Pb 37% |
| 39 | 2.30 to 2.56 | 1.40 | 0.33 | 0.988 | Pb 37% |
| 40 | 2.34 to 2.60 | 1.35 | 0.28 | 0.987 | Pb 36% |
| 41 | 2.38 to 2.63 | 1.34 | 0.37 | 0.987 | Pb 37% |
| 42 | 2.44 to 2.65 | 1.46 | 0.33 | 0.986 | Pb 35% |
| 43 | 2.46 to 2.72 | 1.50 | 0.35 | 0.986 | Pb 36% |
| 44 | 2.50 to 2.74 | 1.22 | 0.42 | 0.986 | Pb 39% |
| 45 | 2.54 to 2.88 | 0.89 | 0.30 | 0.985 | Pb 42% |
| 46 | 2.59 to 2.97 | 0.79 | 0.32 | 0.984 | Pb 44% |
| 47 | 2.71 to 3.04 | 0.79 | 0.34 | 0.983 | Pb 47% |
| 48 | 2.80 to 3.14 | 0.98 | 0.60 | 0.982 | Pb 43% |
| 49 | 2.84 to 3.24 | 1.12 | 0.61 | 0.981 | Pb 42% |
| 50 | 2.87 to 3.32 | 1.17 | 0.66 | 0.980 | Pb 43% |
| 51 | 2.91 to 3.37 | 1.20 | 0.63 | 0.979 | Pb 45% |
| 52 | 2.99 to 3.39 | 1.15 | 0.50 | 0.979 | Pb 40% |
| 53 | 3.09 to 3.42 | 1.03 | 0.36 | 0.978 | K 39% |
| 54 | 3.15 to 3.44 | 1.04 | 0.24 | 0.977 | K 44% |
| 55 | 3.24 to 3.45 | 1.10 | 0.30 | 0.977 | K 45% |
| 56 | 3.26 to 3.51 | 1.19 | 0.33 | 0.976 | K 49% |
| 57 | 3.40 to 3.64 | 0.75 | 0.24 | 0.974 | Pb 29% |
| 58 | 3.49 to 3.69 | 0.67 | 0.32 | 0.973 | Pb 36% |
| 59 | 3.55 to 3.87 | 0.81 | 0.41 | 0.972 | Pb 36% |
| 60 | 3.60 to 3.92 | 0.85 | 0.37 | 0.971 | Pb 36% |
| 61 | 3.65 to 4.22 | 0.99 | 0.44 | 0.968 | Pb 52% |
| 62 | 3.70 to 4.26 | 1.04 | 0.49 | 0.967 | Pb 48% |
| 63 | 3.75 to 4.44 | 1.03 | 0.41 | 0.966 | Pb 42% |
| 64 | 3.86 to 4.58 | 0.94 | 0.38 | 0.964 | Pb 42% |
| 65 | 3.97 to 4.64 | 0.84 | 0.41 | 0.962 | Pb 58% |
| 66 | 4.07 to 4.75 | 0.92 | 0.47 | 0.961 | Pb 58% |
| 67 | 4.12 to 4.85 | 1.00 | 0.42 | 0.960 | Pb 54% |
| 68 | 4.18 to 4.89 | 0.95 | 0.40 | 0.959 | Pb 55% |
| 69 | 4.23 to 4.94 | 0.80 | 0.67 | 0.957 | Pb 53% |
| 70 | 4.27 to 4.96 | 0.77 | 0.66 | 0.956 | Pb 45% |
| 71 | 4.48 to 5.05 | 0.85 | 0.63 | 0.953 | Pb 38% |
| 72 | 4.62 to 5.11 | 1.24 | 0.69 | 0.952 | K 41% |
| 73 | 4.72 to 5.25 | 1.97 | 0.32 | 0.950 | K 74% |
| 74 | 4.74 to 5.28 | 1.67 | 0.46 | 0.949 | K 62% |
| 75 | 4.87 to 5.30 | 1.82 | 0.23 | 0.947 | K 69% |
| 76 | 4.96 to 5.36 | 1.82 | 0.21 | 0.945 | K 71% |
| 77 | 5.13 to 5.73 | 1.99 | 0.19 | 0.939 | O 76% |
| 78 | 5.25 to 5.95 | 1.99 | 0.19 | 0.936 | O 79% |
| 79 | 5.57 to 6.25 | 1.82 | 0.16 | 0.929 | O 54% |
| 80 | 5.67 to 6.35 | 1.71 | 0.10 | 0.926 | K 51% |
| 81 | 5.71 to 6.41 | 1.60 | 0.09 | 0.923 | K 81% |
| 82 | 5.75 to 6.47 | 1.61 | 0.11 | 0.921 | K 78% |
| 83 | 5.84 to 6.64 | 1.60 | 0.11 | 0.919 | K 78% |
| 84 | 5.90 to 6.68 | 1.63 | 0.12 | 0.917 | K 73% |
| 85 | 6.11 to 6.88 | 1.45 | 0.16 | 0.914 | K 80% |
| 86 | 6.20 to 6.89 | 1.45 | 0.18 | 0.913 | K 82% |
| 87 | 6.31 to 6.93 | 1.46 | 0.21 | 0.911 | K 74% |
| 88 | 6.40 to 7.00 | 1.48 | 0.25 | 0.910 | K 70% |
| 89 | 6.83 to 7.43 | 2.05 | 0.07 | 0.897 | O 85% |
| 90 | 6.93 to 7.71 | 1.84 | 0.07 | 0.892 | O 89% |
| 91 | 7.20 to 8.24 | 1.43 | 0.16 | 0.879 | O 93% |
| 92 | 7.35 to 8.39 | 1.37 | 0.18 | 0.876 | O 94% |
| 93 | 7.52 to 8.46 | 1.16 | 0.09 | 0.873 | O 96% |
| 94 | 7.59 to 8.61 | 1.21 | 0.11 | 0.870 | O 96% |
| 95 | 8.11 to 8.66 | 1.17 | 0.12 | 0.863 | O 96% |
| 96 | 8.27 to 8.78 | 1.05 | 0.09 | 0.858 | O 96% |
| 97 | 8.81 to 9.24 | 0.66 | 0.33 | 0.841 | O 95% |
| 98 | 8.93 to 9.33 | 0.64 | 0.29 | 0.838 | O 95% |
| 99 | 9.00 to 9.39 | 0.49 | 0.35 | 0.836 | O 96% |
| 100 | 9.07 to 9.46 | 0.44 | 0.30 | 0.834 | O 96% |
| 101 | 9.13 to 9.49 | 0.44 | 0.31 | 0.832 | O 96% |
| 102 | 9.18 to 9.56 | 0.47 | 0.33 | 0.830 | O 96% |
| 103 | 9.41 to 9.74 | 0.77 | 0.34 | 0.827 | O 95% |
| 104 | 9.50 to 9.91 | 0.70 | 0.36 | 0.823 | O 96% |
| 105 | 9.62 to 10.06 | 0.56 | 0.18 | 0.817 | O 96% |
| 106 | 9.74 to 10.14 | 0.52 | 0.18 | 0.814 | O 96% |
| 107 | 9.86 to 10.31 | 0.60 | 0.17 | 0.808 | O 96% |
| 108 | 9.93 to 10.43 | 0.65 | 0.12 | 0.805 | O 95% |
| 109 | 10.22 to 10.52 | 0.70 | 0.16 | 0.799 | O 95% |
| 110 | 10.30 to 10.59 | 0.71 | 0.17 | 0.796 | O 96% |
| 111 | 10.43 to 10.68 | 0.74 | 0.18 | 0.794 | O 95% |
| 112 | 10.47 to 10.82 | 0.75 | 0.19 | 0.791 | O 95% |
| 113 | 10.69 to 11.31 | 1.07 | 0.12 | 0.776 | O 95% |
| 114 | 10.82 to 11.33 | 1.16 | 0.16 | 0.773 | O 95% |
| 115 | 10.91 to 11.36 | 1.15 | 0.21 | 0.770 | O 95% |
| 116 | 10.98 to 11.43 | 0.99 | 0.25 | 0.767 | O 94% |
| 117 | 11.17 to 11.50 | 0.93 | 0.25 | 0.764 | O 94% |
| 118 | 11.26 to 11.60 | 0.83 | 0.27 | 0.762 | O 94% |
| 119 | 11.36 to 11.62 | 0.76 | 0.25 | 0.759 | O 95% |
| 120 | 11.44 to 11.71 | 0.78 | 0.27 | 0.757 | O 95% |
| 121 | 11.49 to 11.75 | 0.82 | 0.26 | 0.754 | O 95% |
| 122 | 11.61 to 11.85 | 0.88 | 0.25 | 0.752 | O 95% |
| 123 | 11.67 to 11.92 | 0.80 | 0.21 | 0.750 | O 95% |
| 124 | 11.70 to 12.07 | 0.78 | 0.19 | 0.747 | O 95% |
| 125 | 11.77 to 12.25 | 0.71 | 0.18 | 0.742 | O 94% |
| 126 | 11.87 to 12.32 | 0.72 | 0.20 | 0.739 | O 95% |
| 127 | 12.01 to 12.41 | 0.73 | 0.15 | 0.734 | O 95% |
| 128 | 12.17 to 12.53 | 0.61 | 0.17 | 0.729 | O 95% |
| 129 | 12.35 to 12.78 | 0.63 | 0.16 | 0.722 | O 94% |
| 130 | 12.50 to 12.88 | 0.68 | 0.12 | 0.717 | O 95% |
| 131 | 12.63 to 12.99 | 0.59 | 0.10 | 0.714 | O 95% |
| 132 | 12.69 to 13.05 | 0.52 | 0.11 | 0.711 | O 95% |
| 133 | 12.77 to 13.20 | 0.54 | 0.11 | 0.708 | O 95% |
| 134 | 12.81 to 13.37 | 0.55 | 0.13 | 0.704 | O 94% |
| 135 | 12.99 to 13.62 | 0.55 | 0.17 | 0.698 | O 94% |
| 136 | 13.07 to 13.78 | 0.56 | 0.16 | 0.692 | O 94% |
| 137 | 13.35 to 13.91 | 0.75 | 0.04 | 0.679 | O 97% |
| 138 | 13.46 to 14.00 | 0.73 | 0.06 | 0.676 | O 97% |
| 139 | 13.49 to 14.07 | 0.70 | 0.04 | 0.672 | O 96% |
| 140 | 13.54 to 14.16 | 0.71 | 0.04 | 0.669 | O 96% |
| 141 | 14.06 to 14.83 | 0.96 | 0.06 | 0.653 | O 95% |
| 142 | 14.49 to 14.99 | 0.98 | 0.06 | 0.641 | O 95% |
| 143 | 14.67 to 15.25 | 0.93 | 0.04 | 0.635 | O 95% |
| 144 | 15.20 to 15.55 | 1.00 | 0.05 | 0.617 | O 90% |
| 145 | 15.33 to 15.76 | 1.01 | 0.06 | 0.613 | O 89% |
| 146 | 15.47 to 15.99 | 0.98 | 0.09 | 0.606 | O 90% |
| 147 | 16.33 to 16.54 | 0.86 | 0.02 | 0.579 | O 95% |
| 148 | 16.52 to 16.81 | 0.80 | 0.02 | 0.572 | O 93% |
| 149 | 16.57 to 17.15 | 0.77 | 0.03 | 0.565 | O 94% |
| 150 | 17.12 to 17.46 | 0.84 | 0.05 | 0.550 | O 92% |
| 151 | 17.62 to 17.92 | 0.67 | 0.04 | 0.531 | O 96% |
| 152 | 17.71 to 17.97 | 0.68 | 0.05 | 0.527 | O 96% |
| 153 | 17.90 to 18.00 | 0.62 | 0.02 | 0.525 | O 96% |
| 154 | 17.91 to 18.06 | 0.63 | 0.03 | 0.523 | O 97% |
| 155 | 18.15 to 18.35 | 0.65 | 0.01 | 0.515 | O 96% |
| 156 | 18.15 to 18.44 | 0.64 | 0.01 | 0.514 | O 96% |

#### Expansion to first order

Warming at a fixed cell builds up a thermal pressure, positive in compression, whose slope with temperature is Σ c·γᵢ/V over the modes, where c is a mode's heat capacity. Letting the cell yield turns that into α = S·Σ c·γ/V. At 300 K, Cv = 2.6036 k per atom and V = 18.000 Å³ per atom, so Cv/V = 1.9970 MPa/K.

| Direction | γ, weighted by heat capacity | Thermal pressure's slope (MPa/K) | α (10⁻⁶/K) |
| --- | --- | --- | --- |
| xx | 1.417 | 2.830 | 17.79 |
| yy | 1.154 | 2.305 | 12.49 |
| zz | 1.341 | 2.677 | 19.71 |
| yz | −0.151 | −0.302 | −11.44 |
| xz | −0.139 | −0.277 | 0.05 |
| xy | 0.093 | 0.185 | 1.25 |

The first three add up to a volume coefficient of 50.0×10⁻⁶/K, and the shears are engineering strains. The tensor's principal values are 9.3, 17.8, 22.9×10⁻⁶/K. Zero-point motion alone swells the static cell by 0.69% in volume. The heat capacity at constant pressure adds T·V·α·C·α, which is 0.0530 k per atom at 300 K.

| T (K) | γ = αBV/Cv | α along a (10⁻⁶/K) | along b | along c | α volume | Volume over the static one (%) | Cp (J/(K mol of atoms)) |
| --- | --- | --- | --- | --- | --- | --- | --- |
| 30 | 1.988 | 4.29 | 5.79 | 6.15 | 15.98 | 0.713 | 4.353 |
| 40 | 1.829 | 5.72 | 7.23 | 8.08 | 20.77 | 0.732 | 6.154 |
| 50 | 1.732 | 6.95 | 8.14 | 9.58 | 24.47 | 0.755 | 7.659 |
| 75 | 1.591 | 9.55 | 9.28 | 12.19 | 31.07 | 0.825 | 10.602 |
| 100 | 1.499 | 11.61 | 9.86 | 13.94 | 35.68 | 0.908 | 12.949 |
| 125 | 1.430 | 13.21 | 10.34 | 15.21 | 39.20 | 1.002 | 14.943 |
| 150 | 1.378 | 14.44 | 10.78 | 16.18 | 41.96 | 1.104 | 16.625 |
| 200 | 1.311 | 16.12 | 11.57 | 17.51 | 45.87 | 1.324 | 19.176 |
| 250 | 1.273 | 17.14 | 12.18 | 18.32 | 48.36 | 1.560 | 20.901 |
| 300 | 1.249 | 17.79 | 12.62 | 18.83 | 49.99 | 1.806 | 22.088 |
| 350 | 1.234 | 18.22 | 12.93 | 19.18 | 51.09 | 2.059 | 22.932 |
| 400 | 1.224 | 18.51 | 13.16 | 19.42 | 51.86 | 2.317 | 23.556 |
| 450 | 1.217 | 18.72 | 13.34 | 19.59 | 52.42 | 2.577 | 24.034 |
| 500 | 1.211 | 18.88 | 13.47 | 19.71 | 52.84 | 2.840 | 24.414 |
| 600 | 1.205 | 19.09 | 13.64 | 19.88 | 53.40 | 3.372 | 24.989 |
| 700 | 1.200 | 19.22 | 13.76 | 19.99 | 53.75 | 3.908 | 25.415 |
| 800 | 1.197 | 19.31 | 13.83 | 20.06 | 53.98 | 4.447 | 25.759 |
| 900 | 1.195 | 19.37 | 13.89 | 20.11 | 54.15 | 4.987 | 26.052 |
| 1000 | 1.194 | 19.41 | 13.93 | 20.14 | 54.26 | 5.529 | 26.313 |

Under 30 K the mesh is too coarse for the few modes that count.

#### The quasi-harmonic approximation over volume

At each of these volumes the cell's shape and the atoms were relaxed in the static potential, and the phonons were calculated again. Energies are in meV per atom, the static one being measured from the static minimum.

| Change (%) | Volume (Å³/atom) | Static energy | Static pressure (GPa) | Lowest mode (THz) | Mean (THz) | Phonons' free energy at 0 K | 300 K | 600 K | 900 K | In the fit |
| --- | --- | --- | --- | --- | --- | --- | --- | --- | --- | --- |
| −3.5 | 17.370 | 3.73 | 1.976 | 0.22i | 7.328 | 45.46 | −5.59 | −128.23 | −289.41 | yes |
| −2.0 | 17.640 | 1.18 | 1.072 | 0.22i | 7.227 | 44.84 | −7.05 | −130.92 | −293.38 | yes |
| −1.0 | 17.820 | 0.29 | 0.518 | 0.23i | 7.162 | 44.43 | −8.05 | −132.78 | −296.12 | yes |
| 0.0 | 18.000 | 0.00 | 0.000 | 0.25i | 7.098 | 44.03 | −9.06 | −134.65 | −298.89 | yes |
| 1.0 | 18.180 | 0.27 | −0.482 | 0.27i | 7.036 | 43.65 | −10.08 | −136.57 | −301.74 | yes |
| 2.0 | 18.360 | 1.07 | −0.929 | 0.27i | 6.977 | 43.28 | −11.11 | −138.50 | −304.60 | yes |
| 3.5 | 18.630 | 3.15 | −1.533 | 0.29i | 6.895 | 42.77 | −12.54 | −141.19 | −308.58 | yes |
| 5.0 | 18.900 | 6.19 | −2.056 | 0.32i | 6.822 | 42.32 | −13.86 | −143.68 | −312.25 | yes |
| 7.0 | 19.260 | 11.43 | −2.574 | 0.35i | 6.749 | 41.87 | −15.25 | −146.25 | −316.02 | no |
| 9.5 | 19.710 | 18.25 | −2.823 | 0.33i | 6.727 | 41.73 | −15.12 | −146.01 | −315.70 | no |

Modes that are imaginary or under 0.1 THz are left out of the sums, and take their entropy with them. So the fit uses the longest run of volumes round the static one in which a real lowest mode keeps a third of its frequency, the share that is left out changes by under 0.05%, the cell relaxed, and the results lie on smooth curves.

The static energy is fitted by a third-order Birch–Murnaghan curve, which gives the calculated pressures within 0.02 GPa, and the phonons' free energy by a parabola, which misses it at 300 K by at most 0.059 meV per atom. Their sum F is least at the equilibrium volume. There B = V·∂²F/∂V², α = (∂s/∂V)/B with s the entropy, and Cp = Cv + T·V·B·α².

| T (K) | Volume (Å³/atom) | B (GPa) | α volume (10⁻⁶/K) | The same to first order | Cp (J/(K mol of atoms)) |
| --- | --- | --- | --- | --- | --- |
| 0 | 18.1225 | 49.0 | 0.0 | 0.0 | 0.000 |
| 50 | 18.1343 | 48.6 | 25.0 | 24.5 | 7.726 |
| 75 | 18.1469 | 48.3 | 31.7 | 31.1 | 10.673 |
| 100 | 18.1626 | 48.0 | 36.6 | 35.7 | 13.025 |
| 125 | 18.1802 | 47.6 | 40.4 | 39.2 | 15.021 |
| 150 | 18.1993 | 47.3 | 43.5 | 42.0 | 16.705 |
| 200 | 18.2410 | 46.5 | 48.1 | 45.9 | 19.252 |
| 250 | 18.2865 | 45.8 | 51.4 | 48.4 | 20.972 |
| 300 | 18.3347 | 45.0 | 53.8 | 50.0 | 22.155 |
| 350 | 18.3852 | 44.3 | 55.8 | 51.1 | 22.998 |
| 400 | 18.4373 | 43.5 | 57.4 | 51.9 | 23.624 |
| 450 | 18.4912 | 42.7 | 58.9 | 52.4 | 24.108 |
| 500 | 18.5463 | 42.0 | 60.3 | 52.8 | 24.498 |
| 600 | 18.6606 | 40.4 | 62.8 | 53.4 | 25.103 |
| 700 | 18.7804 | 38.9 | 65.2 | 53.8 | 25.576 |

By 800 K the least free energy has left the volumes in the fit, and no value is given.

#### Error bars

The first-order calculation was repeated with a supercell of 936 atoms, a mesh of 8×8×2 and strains of ±1.0%. Its lowest mode is 0.12i THz. At 300 K the two runs give the following.

| Run | α along a (10⁻⁶/K) | along b | along c | α volume | γ = αBV/Cv | Static B (GPa) | Cp (J/(K mol of atoms)) | Entropy (J/(K mol of atoms)) |
| --- | --- | --- | --- | --- | --- | --- | --- | --- |
| Main | 17.79 | 12.62 | 18.83 | 49.99 | 1.25 | 49.91 | 22.09 | 31.63 |
| Repeated | 17.19 | 13.20 | 18.34 | 49.67 | 1.24 | 49.94 | 22.08 | 31.64 |

The fit over volume was repeated without an outer volume.

| Fit | B (GPa) | α volume (10⁻⁶/K) |
| --- | --- | --- |
| All volumes | 45.02 | 53.83 |
| Without the smallest | 45.98 | 52.81 |
| Without the largest | 44.11 | 56.83 |

The potential was tested against r²SCAN+rVV10 in a cell of 52 atoms of ordering F3-38, at rest and with every atom moved at random by about 0.06 Å along each axis, one way and then the opposite way. The part of the forces that changes sign is harmonic, and the part that keeps its sign is anharmonic.

| Part | DFT's rms force (eV/Å) | The potential's over DFT's, by least squares | Rms miss |
| --- | --- | --- | --- |
| Harmonic | 0.8204 | 0.97 | 5% |
| Anharmonic | 0.1697 | 1.00 | 4% |

Scaling each set of constants to match DFT gives a further row. The expansion goes as the cubic constants over the square of the harmonic ones, γ as their plain ratio, B as the harmonic ones, and the entropy as −1.5R times their logarithm.

| Value | Source | Arithmetic | Change |
| --- | --- | --- | --- |
| Volume expansion, first order (10⁻⁶/K) | supercell, mesh and strain | 49.67 − 49.99 | −0.32 |
| Volume expansion, first order (10⁻⁶/K) | the two theories | 53.83 − 49.99 | 3.84 |
| Volume expansion, first order (10⁻⁶/K) | the overall force ratio to DFT | 49.99 × (0.97²/1.00 − 1) | −2.95 |
| Volume expansion, quasi-harmonic over volume (10⁻⁶/K) | the two theories | 49.99 − 53.83 | −3.84 |
| Volume expansion, quasi-harmonic over volume (10⁻⁶/K) | the fit's range | 56.83 − 53.83 | 3.00 |
| Volume expansion, quasi-harmonic over volume (10⁻⁶/K) | the overall force ratio to DFT | 53.83 × (0.97²/1.00 − 1) | −3.18 |
| Grüneisen parameter, αBV/Cv | supercell, mesh and strain | 1.24 − 1.25 | −0.01 |
| Grüneisen parameter, αBV/Cv | the two theories | 3.84 × 0.0250, which is BV/Cv in 10⁶ K | 0.10 |
| Grüneisen parameter, αBV/Cv | the overall force ratio to DFT | 1.25 × (0.97/1.00 − 1) | −0.04 |
| Cp (J/(K mol of atoms)) | supercell, mesh and strain | 22.08 − 22.09 | −0.01 |
| Cp (J/(K mol of atoms)) | the expansion's bar | 2 × 4.85/49.99 × 0.44, which is Cp − Cv | 0.09 |
| Vibrational entropy (J/(K mol of atoms)) | supercell, mesh and strain | 31.64 − 31.63 | 0.01 |
| Vibrational entropy (J/(K mol of atoms)) | the overall force ratio to DFT | 1.5R × ln 0.97 | −0.38 |
| Static bulk modulus (GPa) | supercell, mesh and strain | 49.94 − 49.91 | 0.03 |
| Static bulk modulus (GPa) | the overall force ratio to DFT | 49.91 × (1/0.97 − 1) | 1.54 |
| Bulk modulus, quasi-harmonic over volume (GPa) | the fit's range | 45.98 − 45.02 | 0.96 |
| Bulk modulus, quasi-harmonic over volume (GPa) | the overall force ratio to DFT | 45.02 × (1/0.97 − 1) | 1.39 |

A value's bar is the root of the sum of the squares of its changes, and at least one in the last place that is printed.

### The polymorph's values

| At 300 K | Value | Error bar | The bar covers | Spread among orderings |
| --- | --- | --- | --- | --- |
| Volume expansion, first order (10⁻⁶/K) | 50.7 | ±3.5 | supercell, mesh and strain; the two theories; the overall force ratio to DFT | 0.5 |
| Volume expansion, quasi-harmonic over volume (10⁻⁶/K) | 53.7 | ±4.8 | the two theories; the fit's range; the overall force ratio to DFT | 1.3 |
| Grüneisen parameter, αBV/Cv | 1.26 | ±0.08 | supercell, mesh and strain; the two theories; the overall force ratio to DFT | 0.01 |
| Cp (J/(K mol of atoms)) | 22.10 | ±0.06 | supercell, mesh and strain; the expansion's bar | 0.01 |
| Vibrational entropy (J/(K mol of atoms)) | 31.65 | ±0.23 | supercell, mesh and strain; the overall force ratio to DFT | 0.01 |
| Static bulk modulus (GPa) | 49.5 | ±0.9 | supercell, mesh and strain; the overall force ratio to DFT | 0.2 |
| Bulk modulus, quasi-harmonic over volume (GPa) | 44.9 | ±1.8 | the fit's range; the overall force ratio to DFT | 0.2 |
| Cp (J/(g K)) | 0.261 | ±0.001 | supercell, mesh and strain; the expansion's bar | 0.000 |
| Debye temperature of the hot limit, from the mean square frequency (K) | 541 | not calculated | nothing | 0 |

The linear expansion of ordering F3-20 at 300 K, to first order and in 10⁻⁶/K, is:

| Run | Along a | Along b | Along c | Least principal value | Middle | Greatest |
| --- | --- | --- | --- | --- | --- | --- |
| Main | 17.4 | 13.2 | 18.9 | 9.8 | 17.4 | 23.3 |
| Repeated with other settings | 16.9 | 13.6 | 18.6 | 10.0 | 16.9 | 23.2 |

As a test, six supercells were drawn from the harmonic phonons' own distribution of displacements, with zero-point motion. This is the rms force that the harmonic constants miss in them, as a share of the whole, at the first of 100, 300 and 600 K where it passes 40%. The test's supercell is smaller than the phonons', and has harmonic constants of its own. A large share need not shift an element's mean frequency much.

| T (K) | All atoms of ordering F3-20 | O | K | Ag | Au | Pb |
| --- | --- | --- | --- | --- | --- | --- |
| 600 | 42% | 43% | 47% | 33% | 29% | 45% |

| T (K) | All atoms of ordering F3-1 | O | K | Ag | Au | Pb |
| --- | --- | --- | --- | --- | --- | --- |
| 600 | 42% | 42% | 42% | 31% | 30% | 47% |

| T (K) | All atoms of ordering F3-38 | Pb | K | Ag | O | Au |
| --- | --- | --- | --- | --- | --- | --- |
| 600 | 46% | 52% | 44% | 28% | 47% | 30% |

Each error bar is the weighted mean of the orderings' own. No bar covers anharmonicity beyond the quasi-harmonic level or the functional's error. The test against DFT enters only as overall ratios of the forces in a fixed cell, and strains nothing, so the potential's error can be far over these bars, most of all in the bulk modulus. With the force constants interpolated between the supercell's own wave vectors, ordering F3-20 has imaginary modes down to 0.27i THz, which are left out of any sum that meets them. At q = (0, 1/6, −1/6) in the conventional cell's reciprocal axes, interpolation gives 0.27i THz, and a supercell that holds that wave vector gives 0.41 THz. So that mode is an artefact of the interpolation. With the force constants interpolated between the supercell's own wave vectors, ordering F3-1 has imaginary modes down to 0.09i THz, which are left out of any sum that meets them. At q = (−1/26, −1/26, 1/26) in the primitive cell's reciprocal axes, interpolation gives 0.09i THz, and a supercell that holds that wave vector gives 0.26 THz. So that mode is an artefact of the interpolation. With the force constants interpolated between the supercell's own wave vectors, ordering F3-38 has imaginary modes down to 0.27i THz, which are left out of any sum that meets them. At q = (0, 1/6, −1/6) in the conventional cell's reciprocal axes, interpolation gives 0.27i THz, and a supercell that holds that wave vector gives 0.41 THz. So that mode is an artefact of the interpolation. In ordering F3-20 42% of the rms force at 600 K isn't harmonic, so its values at that temperature and above are rough. In ordering F3-1 42% of the rms force at 600 K isn't harmonic, so its values at that temperature and above are rough. In ordering F3-38 46% of the rms force at 600 K isn't harmonic, so its values at that temperature and above are rough. No separate long-range electric term is added to the phonons, so the splitting of longitudinal from transverse optical modes is missing at Γ and rough near it. Values above room temperature assume that the phase survives.

## Thermal conductivity of the lattice of polymorph F3

The phonons here are calculated in the learned interatomic potential that was used for the structure search.

Phonons carry heat in two ways. Each mode travels as a particle until it is scattered, which gives κ = Σ c·v·v·τ/V from its heat capacity c, group velocity v and lifetime τ. Where branches lie closer together than their widths, heat also passes between them like a wave. That second part, the coherence, comes from the terms of the Green–Kubo formula that join two different branches at one wave vector, each weighted by a Lorentzian of their difference in frequency with the sum of their widths. It is negligible in simple crystals, but its share grows with temperature, and it can dominate in large or soft cells. Both need the modes' widths, and so the cubic part of the energy.

Polymorph F3 is an ensemble of orderings. The values are for ordering F3-20 (P1, 52 atoms), ordering F3-1 (P-1, 52 atoms) and ordering F3-38 (P1, 52 atoms), which stand for 52%, 33% and 15% of its weight at 300 K, each for itself and for any uncalculated orderings that are assigned to it. Its values are their averages with those weights, scaled to add up to one, at every temperature, and a spread is their weighted standard deviation. Each is a periodic ordering, so disorder within a crystal isn't included.

### Ordering F3-20

The structure (52 atoms in the primitive cell) is at rest in the potential, and its harmonic constants come from a supercell of 2548 atoms.

#### How anharmonic it is

Six supercells were drawn at each temperature from the harmonic phonons' own distribution of displacements, with zero-point motion and without modes under 0.3 THz. The measure is the rms of the force that the harmonic constants miss, over the rms of the whole force. The test's supercell is smaller than the phonons', and has harmonic constants of its own. Perturbation theory is taken here to be rough where that passes 0.4.

| T (K) | All atoms | O | K | Ag | Au | Pb |
| --- | --- | --- | --- | --- | --- | --- |
| 100 | 0.208 | 0.198 | 0.206 | 0.187 | 0.167 | 0.255 |
| 300 | 0.304 | 0.302 | 0.294 | 0.206 | 0.211 | 0.350 |
| 600 | 0.421 | 0.427 | 0.468 | 0.334 | 0.287 | 0.453 |

#### Third-order force constants

Each atom of the primitive cell was moved by ±0.03 Å along each axis, together with each atom within 5.86 Å of it, in a supercell of 208 atoms. That took 85,032 supercells. From the force F on a third atom, Φ = −[F(+,+) − F(+,−) − F(−,+) + F(−,−)]/(4h²), where h is the step. The constants were kept for the 53,554 ordered sets of three atoms, the first in the primitive cell, that all lie within that range of one another. They should not depend on the order of the three, and averaging over the orders changed them by 0.76%. They should also sum to zero over any one atom, since moving the whole crystal costs nothing. The cut-off breaks that rule slightly, and restoring it changed them by 0.99%.

#### Widths

A mode decays into two others, or merges with one, at a rate given by the golden rule, and its width is that rate over 2π. The sum runs over a mesh of 126 wave vectors, of which 64 are distinct, with tetrahedra for the conservation of energy. Natural isotopes add a width that doesn't depend on temperature. Widths here are full widths in THz, and a lifetime is τ = 1/(2π × width). These are the optical modes at Γ. The rule fails for a mode that is wider than its frequency, and overstates the isotopes' width in a flat branch. No separate long-range electric term is added to the phonons, so the splitting of longitudinal from transverse optical modes is missing at Γ and rough near it.

| Mode | THz | Width at 100 K | 300 K | 600 K | From isotopes | Lifetime at 300 K (ps) |
| --- | --- | --- | --- | --- | --- | --- |
| 4 | 0.63 | 0.0069 | 0.0234 | 0.0477 | 0.0000 | 6.80 |
| 5 | 0.64 | 0.0047 | 0.0163 | 0.0333 | 0.0000 | 9.77 |
| 6 | 0.72 | 0.0107 | 0.0378 | 0.0773 | 0.0000 | 4.21 |
| 7 | 0.76 | 0.0040 | 0.0141 | 0.0289 | 0.0000 | 11.3 |
| 8 | 0.81 | 0.0141 | 0.0475 | 0.0965 | 0.0000 | 3.35 |
| 9 | 0.93 | 0.0102 | 0.0387 | 0.0802 | 0.0000 | 4.12 |
| 10 | 1.04 | 0.0312 | 0.1060 | 0.2156 | 0.0000 | 1.50 |
| 11 | 1.11 | 0.0308 | 0.1055 | 0.2150 | 0.0000 | 1.51 |
| 12 | 1.18 | 0.0301 | 0.1053 | 0.2148 | 0.0001 | 1.51 |
| 13 | 1.19 | 0.0043 | 0.0161 | 0.0333 | 0.0000 | 9.90 |
| 14 | 1.20 | 0.0290 | 0.1014 | 0.2071 | 0.0001 | 1.57 |
| 15 | 1.27 | 0.0073 | 0.0261 | 0.0536 | 0.0000 | 6.09 |
| 16 | 1.28 | 0.0072 | 0.0255 | 0.0523 | 0.0000 | 6.23 |
| 17 | 1.31 | 0.0078 | 0.0271 | 0.0553 | 0.0000 | 5.87 |
| 18 | 1.33 | 0.0072 | 0.0252 | 0.0514 | 0.0000 | 6.31 |
| 19 | 1.51 | 0.0185 | 0.0749 | 0.1566 | 0.0000 | 2.12 |
| 20 | 1.61 | 0.0126 | 0.0486 | 0.1010 | 0.0001 | 3.27 |
| 21 | 1.66 | 0.0162 | 0.0644 | 0.1343 | 0.0000 | 2.47 |
| 22 | 1.75 | 0.0108 | 0.0389 | 0.0797 | 0.0001 | 4.08 |
| 23 | 1.76 | 0.0104 | 0.0379 | 0.0780 | 0.0001 | 4.19 |
| 24 | 1.84 | 0.0173 | 0.0571 | 0.1159 | 0.0001 | 2.78 |
| 25 | 1.87 | 0.0174 | 0.0625 | 0.1287 | 0.0001 | 2.54 |
| 26 | 1.94 | 0.0161 | 0.0574 | 0.1181 | 0.0001 | 2.77 |
| 27 | 1.97 | 0.0150 | 0.0540 | 0.1116 | 0.0002 | 2.94 |
| 28 | 2.01 | 0.0165 | 0.0612 | 0.1267 | 0.0001 | 2.60 |
| 29 | 2.05 | 0.0185 | 0.0639 | 0.1310 | 0.0002 | 2.48 |
| 30 | 2.05 | 0.0173 | 0.0634 | 0.1314 | 0.0002 | 2.50 |
| 31 | 2.06 | 0.0149 | 0.0525 | 0.1082 | 0.0002 | 3.02 |
| 32 | 2.09 | 0.0141 | 0.0515 | 0.1065 | 0.0003 | 3.07 |
| 33 | 2.10 | 0.0152 | 0.0554 | 0.1146 | 0.0003 | 2.85 |
| 34 | 2.18 | 0.0170 | 0.0603 | 0.1243 | 0.0005 | 2.62 |
| 35 | 2.21 | 0.0204 | 0.0691 | 0.1412 | 0.0006 | 2.28 |
| 36 | 2.28 | 0.0236 | 0.0848 | 0.1748 | 0.0007 | 1.86 |
| 37 | 2.31 | 0.0158 | 0.0560 | 0.1154 | 0.0002 | 2.83 |
| 38 | 2.39 | 0.0241 | 0.0797 | 0.1619 | 0.0003 | 1.99 |
| 39 | 2.39 | 0.0273 | 0.0904 | 0.1837 | 0.0003 | 1.75 |
| 40 | 2.43 | 0.0190 | 0.0625 | 0.1270 | 0.0005 | 2.52 |
| 41 | 2.44 | 0.0287 | 0.0924 | 0.1869 | 0.0007 | 1.71 |
| 42 | 2.52 | 0.0311 | 0.1011 | 0.2046 | 0.0009 | 1.56 |
| 43 | 2.53 | 0.0245 | 0.0812 | 0.1649 | 0.0008 | 1.94 |
| 44 | 2.55 | 0.0289 | 0.0959 | 0.1950 | 0.0006 | 1.65 |
| 45 | 2.58 | 0.0200 | 0.0713 | 0.1470 | 0.0002 | 2.23 |
| 46 | 2.62 | 0.0217 | 0.0742 | 0.1518 | 0.0001 | 2.14 |
| 47 | 2.65 | 0.0254 | 0.0881 | 0.1806 | 0.0001 | 1.80 |
| 48 | 2.85 | 0.0638 | 0.2090 | 0.4235 | 0.0004 | 0.760 |
| 49 | 2.92 | 0.0597 | 0.2005 | 0.4090 | 0.0005 | 0.792 |
| 50 | 2.93 | 0.0591 | 0.1971 | 0.4015 | 0.0005 | 0.805 |
| 51 | 2.96 | 0.0451 | 0.1568 | 0.3215 | 0.0004 | 1.01 |
| 52 | 3.13 | 0.0351 | 0.1153 | 0.2346 | 0.0008 | 1.37 |
| 53 | 3.20 | 0.0255 | 0.0857 | 0.1752 | 0.0001 | 1.86 |
| 54 | 3.33 | 0.0387 | 0.1263 | 0.2568 | 0.0016 | 1.24 |
| 55 | 3.35 | 0.0380 | 0.1244 | 0.2531 | 0.0013 | 1.27 |
| 56 | 3.38 | 0.0467 | 0.1489 | 0.3012 | 0.0034 | 1.04 |
| 57 | 3.60 | 0.0240 | 0.0821 | 0.1689 | 0.0002 | 1.93 |
| 58 | 3.63 | 0.0341 | 0.1123 | 0.2290 | 0.0002 | 1.41 |
| 59 | 3.65 | 0.0257 | 0.0866 | 0.1773 | 0.0003 | 1.83 |
| 60 | 3.74 | 0.0287 | 0.0977 | 0.2003 | 0.0003 | 1.62 |
| 61 | 3.77 | 0.0294 | 0.0974 | 0.1987 | 0.0002 | 1.63 |
| 62 | 3.81 | 0.0171 | 0.0596 | 0.1229 | 0.0003 | 2.66 |
| 63 | 3.85 | 0.0350 | 0.1163 | 0.2376 | 0.0003 | 1.36 |
| 64 | 3.96 | 0.0433 | 0.1479 | 0.3029 | 0.0002 | 1.08 |
| 65 | 4.22 | 0.0296 | 0.0918 | 0.1858 | 0.0003 | 1.73 |
| 66 | 4.25 | 0.0244 | 0.0776 | 0.1578 | 0.0007 | 2.03 |
| 67 | 4.28 | 0.0266 | 0.0841 | 0.1706 | 0.0005 | 1.88 |
| 68 | 4.32 | 0.0260 | 0.0810 | 0.1640 | 0.0004 | 1.96 |
| 69 | 4.53 | 0.0327 | 0.1022 | 0.2070 | 0.0004 | 1.55 |
| 70 | 4.67 | 0.0399 | 0.1261 | 0.2555 | 0.0007 | 1.26 |
| 71 | 4.69 | 0.0458 | 0.1435 | 0.2898 | 0.0013 | 1.10 |
| 72 | 4.74 | 0.0552 | 0.1732 | 0.3501 | 0.0072 | 0.882 |
| 73 | 4.78 | 0.0476 | 0.1495 | 0.3022 | 0.0021 | 1.05 |
| 74 | 4.84 | 0.0636 | 0.2017 | 0.4078 | 0.0048 | 0.771 |
| 75 | 4.89 | 0.0560 | 0.1762 | 0.3559 | 0.0110 | 0.850 |
| 76 | 4.93 | 0.0520 | 0.1680 | 0.3406 | 0.0073 | 0.908 |
| 77 | 5.12 | 0.2086 | 0.7336 | 1.5113 | 0.0003 | 0.217 |
| 78 | 5.33 | 0.1768 | 0.6371 | 1.3167 | 0.0003 | 0.250 |
| 79 | 5.42 | 0.1966 | 0.6826 | 1.4029 | 0.0003 | 0.233 |
| 80 | 6.07 | 0.1720 | 0.6275 | 1.2946 | 0.0004 | 0.253 |
| 81 | 6.26 | 0.0490 | 0.1641 | 0.3349 | 0.0138 | 0.895 |
| 82 | 6.45 | 0.0474 | 0.1571 | 0.3206 | 0.0282 | 0.859 |
| 83 | 6.49 | 0.0579 | 0.1960 | 0.4009 | 0.0143 | 0.757 |
| 84 | 6.54 | 0.0657 | 0.2138 | 0.4351 | 0.0135 | 0.700 |
| 85 | 6.83 | 0.0522 | 0.1686 | 0.3428 | 0.0069 | 0.907 |
| 86 | 6.85 | 0.0647 | 0.2133 | 0.4342 | 0.0113 | 0.709 |
| 87 | 6.87 | 0.0417 | 0.1346 | 0.2738 | 0.0073 | 1.12 |
| 88 | 6.89 | 0.0396 | 0.1229 | 0.2483 | 0.0036 | 1.26 |
| 89 | 7.10 | 0.2571 | 0.8283 | 1.6808 | 0.0008 | 0.192 |
| 90 | 7.85 | 0.3481 | 1.0678 | 2.1544 | 0.0012 | 0.149 |
| 91 | 8.06 | 0.2313 | 0.7320 | 1.4837 | 0.0008 | 0.217 |
| 92 | 8.17 | 0.2300 | 0.7364 | 1.4980 | 0.0008 | 0.216 |
| 93 | 8.36 | 0.2916 | 0.8405 | 1.6817 | 0.0005 | 0.189 |
| 94 | 8.59 | 0.2872 | 0.8310 | 1.6645 | 0.0007 | 0.191 |
| 95 | 8.75 | 0.2644 | 0.7657 | 1.5331 | 0.0006 | 0.208 |
| 96 | 8.78 | 0.1492 | 0.4997 | 1.0244 | 0.0002 | 0.318 |
| 97 | 8.87 | 0.2216 | 0.6455 | 1.2934 | 0.0003 | 0.246 |
| 98 | 8.96 | 0.2322 | 0.7116 | 1.4468 | 0.0001 | 0.224 |
| 99 | 9.02 | 0.1580 | 0.5056 | 1.0293 | 0.0002 | 0.315 |
| 100 | 9.07 | 0.2227 | 0.6653 | 1.3422 | 0.0008 | 0.239 |
| 101 | 9.18 | 0.1869 | 0.5650 | 1.1398 | 0.0009 | 0.281 |
| 102 | 9.30 | 0.2460 | 0.6993 | 1.3978 | 0.0018 | 0.227 |
| 103 | 9.39 | 0.2349 | 0.6705 | 1.3407 | 0.0025 | 0.236 |
| 104 | 9.56 | 0.1743 | 0.5320 | 1.0735 | 0.0022 | 0.298 |
| 105 | 9.76 | 0.1369 | 0.4486 | 0.9134 | 0.0020 | 0.353 |
| 106 | 9.84 | 0.1234 | 0.4123 | 0.8413 | 0.0017 | 0.384 |
| 107 | 9.87 | 0.1169 | 0.3926 | 0.8013 | 0.0011 | 0.404 |
| 108 | 9.97 | 0.1697 | 0.5190 | 1.0469 | 0.0018 | 0.306 |
| 109 | 10.55 | 0.1747 | 0.5163 | 1.0368 | 0.0016 | 0.307 |
| 110 | 10.56 | 0.1807 | 0.5263 | 1.0541 | 0.0015 | 0.302 |
| 111 | 10.57 | 0.1821 | 0.5448 | 1.0952 | 0.0013 | 0.291 |
| 112 | 10.59 | 0.1938 | 0.5611 | 1.1242 | 0.0013 | 0.283 |
| 113 | 10.74 | 0.1733 | 0.5260 | 1.0600 | 0.0004 | 0.302 |
| 114 | 10.92 | 0.1313 | 0.4039 | 0.8150 | 0.0013 | 0.393 |
| 115 | 11.01 | 0.1596 | 0.4687 | 0.9401 | 0.0007 | 0.339 |
| 116 | 11.01 | 0.1504 | 0.4390 | 0.8797 | 0.0009 | 0.362 |
| 117 | 11.22 | 0.2647 | 0.7028 | 1.3883 | 0.0017 | 0.226 |
| 118 | 11.31 | 0.2140 | 0.5795 | 1.1486 | 0.0058 | 0.272 |
| 119 | 11.37 | 0.2805 | 0.7284 | 1.4345 | 0.0017 | 0.218 |
| 120 | 11.40 | 0.1432 | 0.4087 | 0.8165 | 0.0022 | 0.387 |
| 121 | 11.45 | 0.1766 | 0.4767 | 0.9448 | 0.0030 | 0.332 |
| 122 | 11.69 | 0.1859 | 0.4998 | 0.9901 | 0.0028 | 0.317 |
| 123 | 11.86 | 0.1767 | 0.4751 | 0.9407 | 0.0024 | 0.333 |
| 124 | 11.89 | 0.1724 | 0.4660 | 0.9235 | 0.0012 | 0.341 |
| 125 | 12.06 | 0.1663 | 0.4741 | 0.9473 | 0.0019 | 0.334 |
| 126 | 12.18 | 0.1593 | 0.4211 | 0.8320 | 0.0017 | 0.376 |
| 127 | 12.23 | 0.1546 | 0.3957 | 0.7781 | 0.0014 | 0.401 |
| 128 | 12.28 | 0.1433 | 0.3638 | 0.7148 | 0.0017 | 0.435 |
| 129 | 12.32 | 0.1714 | 0.4330 | 0.8491 | 0.0016 | 0.366 |
| 130 | 12.52 | 0.2771 | 0.7227 | 1.4256 | 0.0013 | 0.220 |
| 131 | 12.69 | 0.2550 | 0.6401 | 1.2542 | 0.0030 | 0.248 |
| 132 | 12.78 | 0.2307 | 0.5525 | 1.0748 | 0.0019 | 0.287 |
| 133 | 12.97 | 0.2456 | 0.5744 | 1.1139 | 0.0026 | 0.276 |
| 134 | 12.99 | 0.2286 | 0.5393 | 1.0465 | 0.0010 | 0.295 |
| 135 | 13.06 | 0.2602 | 0.6026 | 1.1659 | 0.0020 | 0.263 |
| 136 | 13.12 | 0.2944 | 0.6626 | 1.2765 | 0.0015 | 0.240 |
| 137 | 13.75 | 0.1675 | 0.4225 | 0.8280 | 0.0024 | 0.375 |
| 138 | 13.84 | 0.1876 | 0.4542 | 0.8844 | 0.0031 | 0.348 |
| 139 | 14.00 | 0.2297 | 0.5205 | 1.0024 | 0.0063 | 0.302 |
| 140 | 14.00 | 0.2008 | 0.4626 | 0.8938 | 0.0032 | 0.342 |
| 141 | 14.18 | 0.2256 | 0.5231 | 1.0121 | 0.0001 | 0.304 |
| 142 | 14.37 | 0.2260 | 0.5068 | 0.9749 | 0.0002 | 0.314 |
| 143 | 14.65 | 0.1756 | 0.4156 | 0.8063 | 0.0011 | 0.382 |
| 144 | 15.28 | 0.1445 | 0.3264 | 0.6277 | 0.0256 | 0.452 |
| 145 | 15.41 | 0.1153 | 0.2616 | 0.5038 | 0.0056 | 0.596 |
| 146 | 15.72 | 0.1203 | 0.2785 | 0.5387 | 0.0070 | 0.557 |
| 147 | 16.01 | 0.1576 | 0.3575 | 0.6881 | 0.0030 | 0.442 |
| 148 | 16.58 | 0.1217 | 0.2690 | 0.5167 | 0.0205 | 0.550 |
| 149 | 16.94 | 0.1599 | 0.3337 | 0.6319 | 0.0162 | 0.455 |
| 150 | 17.63 | 0.1181 | 0.2241 | 0.4165 | 0.0007 | 0.708 |
| 151 | 17.67 | 0.0897 | 0.1726 | 0.3215 | 0.0073 | 0.885 |
| 152 | 17.84 | 0.0793 | 0.1517 | 0.2819 | 0.0094 | 0.988 |
| 153 | 17.95 | 0.0702 | 0.1305 | 0.2411 | 0.0430 | 0.917 |
| 154 | 18.00 | 0.0588 | 0.1058 | 0.1942 | 0.0181 | 1.28 |
| 155 | 18.16 | 0.0890 | 0.1709 | 0.3177 | 0.0241 | 0.816 |
| 156 | 18.16 | 0.0683 | 0.1229 | 0.2254 | 0.0615 | 0.863 |

Over the whole mesh at 300 K, with the branches numbered by frequency and the means weighted by heat capacity:

| Branch | Mean THz | Heat capacity (kJ/(m³ K)) | Mean speed (km/s) | Mean width (THz) | Particle conductivity (mW/(m K)) |
| --- | --- | --- | --- | --- | --- |
| 1 | 0.73 | 14.4 | 1.039 | 0.0428 | 136.3 |
| 2 | 0.83 | 14.6 | 0.990 | 0.0376 | 106.8 |
| 3 | 0.92 | 14.6 | 0.883 | 0.0385 | 51.3 |
| 4 | 0.99 | 14.7 | 0.921 | 0.0346 | 71.3 |
| 5 | 1.04 | 14.7 | 0.753 | 0.0384 | 21.6 |
| 6 | 1.09 | 14.7 | 0.722 | 0.0409 | 16.6 |
| 7 | 1.14 | 14.7 | 0.781 | 0.0355 | 23.7 |
| 8 | 1.18 | 14.7 | 0.746 | 0.0407 | 15.3 |
| 9 | 1.23 | 14.7 | 0.664 | 0.0386 | 11.7 |
| 10 | 1.27 | 14.7 | 0.615 | 0.0443 | 11.7 |
| 11 | 1.32 | 14.7 | 0.581 | 0.0438 | 8.7 |
| 12 | 1.36 | 14.7 | 0.551 | 0.0393 | 9.0 |
| 13 | 1.40 | 14.7 | 0.593 | 0.0424 | 10.4 |
| 14 | 1.44 | 14.7 | 0.527 | 0.0448 | 6.1 |
| 15 | 1.47 | 14.7 | 0.506 | 0.0441 | 6.5 |
| 16 | 1.52 | 14.7 | 0.536 | 0.0500 | 5.8 |
| 17 | 1.57 | 14.7 | 0.589 | 0.0458 | 9.0 |
| 18 | 1.61 | 14.7 | 0.527 | 0.0461 | 6.9 |
| 19 | 1.66 | 14.7 | 0.448 | 0.0478 | 4.4 |
| 20 | 1.70 | 14.7 | 0.371 | 0.0451 | 3.1 |
| 21 | 1.73 | 14.6 | 0.322 | 0.0505 | 2.0 |
| 22 | 1.77 | 14.6 | 0.297 | 0.0507 | 1.7 |
| 23 | 1.81 | 14.6 | 0.289 | 0.0533 | 1.5 |
| 24 | 1.85 | 14.6 | 0.217 | 0.0522 | 1.0 |
| 25 | 1.89 | 14.6 | 0.217 | 0.0543 | 0.9 |
| 26 | 1.93 | 14.6 | 0.235 | 0.0487 | 1.2 |
| 27 | 1.97 | 14.6 | 0.201 | 0.0484 | 0.8 |
| 28 | 2.00 | 14.6 | 0.203 | 0.0485 | 0.9 |
| 29 | 2.05 | 14.6 | 0.171 | 0.0549 | 0.5 |
| 30 | 2.08 | 14.6 | 0.269 | 0.0580 | 1.4 |
| 31 | 2.11 | 14.6 | 0.259 | 0.0564 | 1.3 |
| 32 | 2.13 | 14.6 | 0.251 | 0.0572 | 1.2 |
| 33 | 2.17 | 14.6 | 0.252 | 0.0621 | 1.2 |
| 34 | 2.22 | 14.6 | 0.388 | 0.0692 | 2.2 |
| 35 | 2.26 | 14.6 | 0.362 | 0.0765 | 1.8 |
| 36 | 2.30 | 14.6 | 0.440 | 0.0789 | 2.8 |
| 37 | 2.35 | 14.6 | 0.401 | 0.0820 | 2.4 |
| 38 | 2.38 | 14.6 | 0.384 | 0.0901 | 2.1 |
| 39 | 2.42 | 14.6 | 0.344 | 0.0924 | 1.3 |
| 40 | 2.45 | 14.6 | 0.340 | 0.0961 | 1.2 |
| 41 | 2.49 | 14.5 | 0.315 | 0.1029 | 1.0 |
| 42 | 2.53 | 14.5 | 0.320 | 0.1130 | 1.0 |
| 43 | 2.57 | 14.5 | 0.301 | 0.1202 | 0.7 |
| 44 | 2.62 | 14.5 | 0.362 | 0.0934 | 1.6 |
| 45 | 2.71 | 14.5 | 0.489 | 0.0843 | 3.6 |
| 46 | 2.79 | 14.5 | 0.686 | 0.0737 | 6.7 |
| 47 | 2.87 | 14.5 | 0.654 | 0.0863 | 5.7 |
| 48 | 2.96 | 14.5 | 0.808 | 0.1023 | 8.3 |
| 49 | 3.03 | 14.5 | 0.885 | 0.1190 | 7.7 |
| 50 | 3.08 | 14.4 | 0.981 | 0.1329 | 8.2 |
| 51 | 3.12 | 14.4 | 0.955 | 0.1287 | 6.6 |
| 52 | 3.16 | 14.4 | 0.914 | 0.1266 | 5.8 |
| 53 | 3.23 | 14.4 | 0.804 | 0.1266 | 4.7 |
| 54 | 3.28 | 14.4 | 0.651 | 0.1300 | 3.7 |
| 55 | 3.33 | 14.4 | 0.585 | 0.1397 | 2.7 |
| 56 | 3.37 | 14.4 | 0.488 | 0.1450 | 2.1 |
| 57 | 3.50 | 14.4 | 0.411 | 0.1267 | 1.3 |
| 58 | 3.60 | 14.3 | 0.395 | 0.1092 | 1.4 |
| 59 | 3.69 | 14.3 | 0.487 | 0.1145 | 2.1 |
| 60 | 3.74 | 14.3 | 0.417 | 0.1245 | 1.4 |
| 61 | 3.92 | 14.3 | 0.840 | 0.1505 | 4.9 |
| 62 | 3.99 | 14.2 | 0.903 | 0.1434 | 6.5 |
| 63 | 4.05 | 14.2 | 1.099 | 0.1532 | 7.9 |
| 64 | 4.13 | 14.2 | 1.021 | 0.1487 | 7.8 |
| 65 | 4.24 | 14.2 | 0.852 | 0.1458 | 5.1 |
| 66 | 4.33 | 14.2 | 0.663 | 0.1397 | 3.3 |
| 67 | 4.39 | 14.1 | 0.543 | 0.1320 | 2.0 |
| 68 | 4.46 | 14.1 | 0.569 | 0.1296 | 2.3 |
| 69 | 4.55 | 14.1 | 0.697 | 0.1525 | 2.7 |
| 70 | 4.65 | 14.1 | 1.012 | 0.1763 | 4.8 |
| 71 | 4.72 | 14.1 | 0.944 | 0.1787 | 4.3 |
| 72 | 4.81 | 14.0 | 0.922 | 0.1833 | 4.7 |
| 73 | 4.91 | 14.0 | 0.787 | 0.1782 | 4.8 |
| 74 | 5.00 | 14.0 | 0.601 | 0.1973 | 2.1 |
| 75 | 5.06 | 14.0 | 0.587 | 0.1941 | 1.6 |
| 76 | 5.11 | 13.9 | 0.519 | 0.2184 | 1.3 |
| 77 | 5.39 | 13.9 | 0.835 | 0.5701 | 1.1 |
| 78 | 5.64 | 13.8 | 1.683 | 0.5413 | 5.1 |
| 79 | 5.78 | 13.7 | 1.533 | 0.5017 | 4.7 |
| 80 | 6.07 | 13.6 | 1.085 | 0.3814 | 5.9 |
| 81 | 6.16 | 13.6 | 1.022 | 0.2835 | 4.8 |
| 82 | 6.24 | 13.6 | 0.975 | 0.2993 | 4.7 |
| 83 | 6.31 | 13.5 | 0.971 | 0.2567 | 4.9 |
| 84 | 6.40 | 13.5 | 0.690 | 0.3237 | 1.9 |
| 85 | 6.50 | 13.5 | 0.840 | 0.2931 | 2.8 |
| 86 | 6.56 | 13.5 | 0.834 | 0.2357 | 3.4 |
| 87 | 6.61 | 13.4 | 0.741 | 0.2380 | 2.6 |
| 88 | 6.68 | 13.4 | 0.797 | 0.3431 | 1.8 |
| 89 | 7.02 | 13.3 | 0.824 | 0.8628 | 0.9 |
| 90 | 7.54 | 13.1 | 1.562 | 0.9979 | 2.9 |
| 91 | 7.75 | 13.0 | 1.584 | 0.8941 | 2.2 |
| 92 | 7.92 | 12.9 | 1.205 | 0.9571 | 1.4 |
| 93 | 8.06 | 12.9 | 1.144 | 0.8999 | 1.3 |
| 94 | 8.33 | 12.7 | 0.742 | 0.8041 | 0.6 |
| 95 | 8.48 | 12.7 | 0.792 | 0.7516 | 0.7 |
| 96 | 8.63 | 12.6 | 0.897 | 0.7313 | 1.0 |
| 97 | 9.11 | 12.4 | 0.615 | 0.6601 | 0.5 |
| 98 | 9.22 | 12.3 | 0.601 | 0.5930 | 0.5 |
| 99 | 9.29 | 12.3 | 0.452 | 0.5770 | 0.3 |
| 100 | 9.34 | 12.3 | 0.431 | 0.5857 | 0.3 |
| 101 | 9.39 | 12.3 | 0.344 | 0.5499 | 0.2 |
| 102 | 9.46 | 12.2 | 0.461 | 0.6308 | 0.3 |
| 103 | 9.54 | 12.2 | 0.569 | 0.6702 | 0.4 |
| 104 | 9.65 | 12.1 | 0.677 | 0.6648 | 0.6 |
| 105 | 9.84 | 12.0 | 0.541 | 0.4614 | 0.5 |
| 106 | 9.96 | 12.0 | 0.501 | 0.4247 | 0.5 |
| 107 | 10.05 | 11.9 | 0.560 | 0.4439 | 0.5 |
| 108 | 10.17 | 11.9 | 0.586 | 0.4840 | 0.5 |
| 109 | 10.38 | 11.8 | 0.439 | 0.5045 | 0.3 |
| 110 | 10.46 | 11.7 | 0.430 | 0.5155 | 0.3 |
| 111 | 10.53 | 11.7 | 0.444 | 0.5242 | 0.3 |
| 112 | 10.64 | 11.6 | 0.485 | 0.5276 | 0.3 |
| 113 | 11.03 | 11.4 | 0.824 | 0.4657 | 1.3 |
| 114 | 11.12 | 11.4 | 0.694 | 0.4584 | 0.9 |
| 115 | 11.20 | 11.4 | 0.677 | 0.4600 | 1.0 |
| 116 | 11.28 | 11.3 | 0.516 | 0.4877 | 0.6 |
| 117 | 11.37 | 11.3 | 0.526 | 0.5625 | 0.4 |
| 118 | 11.44 | 11.2 | 0.501 | 0.5479 | 0.3 |
| 119 | 11.51 | 11.2 | 0.501 | 0.5572 | 0.3 |
| 120 | 11.58 | 11.2 | 0.471 | 0.5514 | 0.3 |
| 121 | 11.65 | 11.1 | 0.484 | 0.5316 | 0.5 |
| 122 | 11.71 | 11.1 | 0.528 | 0.5092 | 0.4 |
| 123 | 11.78 | 11.1 | 0.536 | 0.5031 | 0.4 |
| 124 | 11.86 | 11.0 | 0.520 | 0.4955 | 0.4 |
| 125 | 12.01 | 10.9 | 0.703 | 0.4912 | 0.7 |
| 126 | 12.10 | 10.9 | 0.812 | 0.4897 | 0.9 |
| 127 | 12.20 | 10.8 | 0.671 | 0.5016 | 0.6 |
| 128 | 12.35 | 10.8 | 0.615 | 0.5295 | 0.5 |
| 129 | 12.58 | 10.6 | 0.631 | 0.5775 | 0.6 |
| 130 | 12.71 | 10.6 | 0.539 | 0.5219 | 0.4 |
| 131 | 12.79 | 10.5 | 0.502 | 0.5105 | 0.3 |
| 132 | 12.87 | 10.5 | 0.482 | 0.5115 | 0.3 |
| 133 | 12.96 | 10.4 | 0.657 | 0.5203 | 0.6 |
| 134 | 13.06 | 10.4 | 0.888 | 0.5449 | 1.1 |
| 135 | 13.22 | 10.3 | 1.156 | 0.5691 | 2.3 |
| 136 | 13.39 | 10.2 | 1.131 | 0.5816 | 1.8 |
| 137 | 13.72 | 10.0 | 0.688 | 0.5556 | 0.6 |
| 138 | 13.80 | 10.0 | 0.756 | 0.5715 | 0.6 |
| 139 | 13.90 | 9.9 | 0.682 | 0.5793 | 0.5 |
| 140 | 13.99 | 9.9 | 0.674 | 0.5711 | 0.6 |
| 141 | 14.53 | 9.6 | 0.665 | 0.4630 | 0.6 |
| 142 | 14.64 | 9.5 | 0.557 | 0.4396 | 0.5 |
| 143 | 14.86 | 9.4 | 0.466 | 0.4314 | 0.4 |
| 144 | 15.25 | 9.2 | 0.353 | 0.3486 | 0.2 |
| 145 | 15.37 | 9.1 | 0.473 | 0.3292 | 0.4 |
| 146 | 15.66 | 9.0 | 0.502 | 0.3547 | 0.5 |
| 147 | 15.86 | 8.9 | 0.565 | 0.3851 | 0.5 |
| 148 | 16.65 | 8.4 | 0.337 | 0.2965 | 0.2 |
| 149 | 16.90 | 8.3 | 0.414 | 0.3495 | 0.4 |
| 150 | 17.72 | 7.9 | 0.257 | 0.1903 | 0.2 |
| 151 | 17.84 | 7.8 | 0.396 | 0.1799 | 0.5 |
| 152 | 17.91 | 7.8 | 0.239 | 0.1737 | 0.2 |
| 153 | 18.00 | 7.7 | 0.243 | 0.1601 | 0.3 |
| 154 | 18.07 | 7.7 | 0.300 | 0.1620 | 0.4 |
| 155 | 18.21 | 7.6 | 0.209 | 0.1749 | 0.2 |
| 156 | 18.27 | 7.6 | 0.400 | 0.1603 | 0.7 |

The heat capacity comes to 2.00 MJ/(m³ K), and the last column to 0.795 W/(m K). The mean mode moves at 0.63 km/s and has a width of 0.28 THz, against a mean spacing between branches of 18.46/156 = 0.12 THz. Weighted by the particle conductivity, the median speed is 1.57 km/s, the median lifetime 5.4 ps and the median mean free path 6.3 nm.

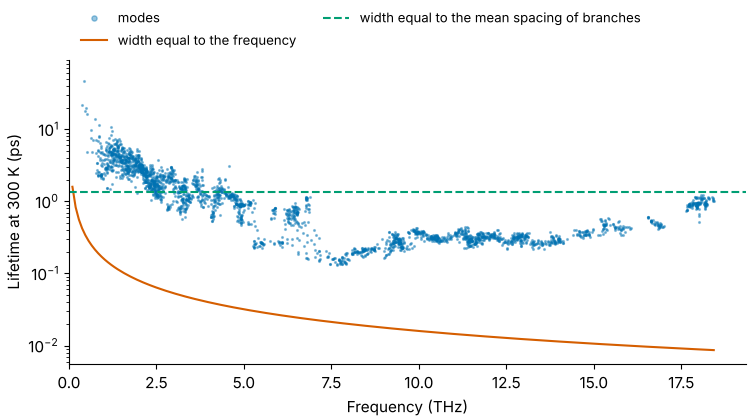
The lifetimes at 300 K of 2,500 modes of ordering F3-20, picked at random from the mesh's distinct wave vectors. Modes below the dashed line overlap their neighbours, as do some above it where branches crowd. Below the solid line a mode would hardly oscillate, and none of those drawn lies there.

#### The conductivity

Conductivities are in W/(m K). x, y and z are the Cartesian axes in which the conventional cell's unit vectors are a = (1.000, 0.000, 0.000), b = (0.081, 0.997, 0.000), c = (0.109, 0.074, 0.991).

| T (K) | xx | yy | zz | yz | xz | xy | Mean as particles | Mean between branches | Mean in total | Width ÷ frequency, capped at 100%, mean by heat capacity |
| --- | --- | --- | --- | --- | --- | --- | --- | --- | --- | --- |
| 50 | 5.633 | 4.248 | 5.605 | 0.627 | −0.885 | −0.275 | 5.079 | 0.083 | 5.162 | 0.4% |
| 100 | 3.240 | 2.102 | 2.516 | 0.303 | −0.401 | −0.057 | 2.403 | 0.216 | 2.619 | 1.2% |
| 150 | 2.424 | 1.531 | 1.734 | 0.222 | −0.281 | −0.010 | 1.589 | 0.308 | 1.896 | 2.0% |
| 200 | 2.001 | 1.275 | 1.387 | 0.190 | −0.228 | 0.005 | 1.190 | 0.364 | 1.554 | 2.8% |
| 300 | 1.559 | 1.029 | 1.057 | 0.163 | −0.174 | 0.014 | 0.795 | 0.420 | 1.215 | 4.2% |
| 400 | 1.324 | 0.901 | 0.892 | 0.149 | −0.144 | 0.015 | 0.598 | 0.441 | 1.039 | 5.7% |
| 500 | 1.175 | 0.820 | 0.790 | 0.139 | −0.125 | 0.016 | 0.479 | 0.449 | 0.928 | 7.1% |
| 600 | 1.072 | 0.762 | 0.720 | 0.131 | −0.111 | 0.015 | 0.400 | 0.452 | 0.851 | 8.5% |
| 750 | 0.963 | 0.700 | 0.648 | 0.122 | −0.096 | 0.015 | 0.320 | 0.450 | 0.770 | 10.6% |
| 900 | 0.886 | 0.657 | 0.598 | 0.115 | −0.086 | 0.015 | 0.267 | 0.447 | 0.714 | 12.7% |

At 300 K the principal values are 0.855, 1.17 and 1.62, and the terms between branches give 35% of the mean. From 300 to 600 K the mean goes as T to the power −0.51, where particles with a classical heat capacity would give −1. The value at 50 K hangs on few modes, and is the least sure.

With the heat capacity C, the mean conductivity gives the diffusivity κ/C, which sets how fast a change of temperature spreads, and the effusivity √(κC), which sets how much heat a surface takes up.

| T (K) | κ (W/(m K)) | C (MJ/(m³ K)) | Diffusivity (mm²/s) | Effusivity (W √s/(m² K)) |
| --- | --- | --- | --- | --- |
| 100 | 2.62 | 1.19 | 2.21 | 1760 |
| 300 | 1.22 | 2.00 | 0.609 | 1560 |
| 600 | 0.851 | 2.21 | 0.385 | 1370 |

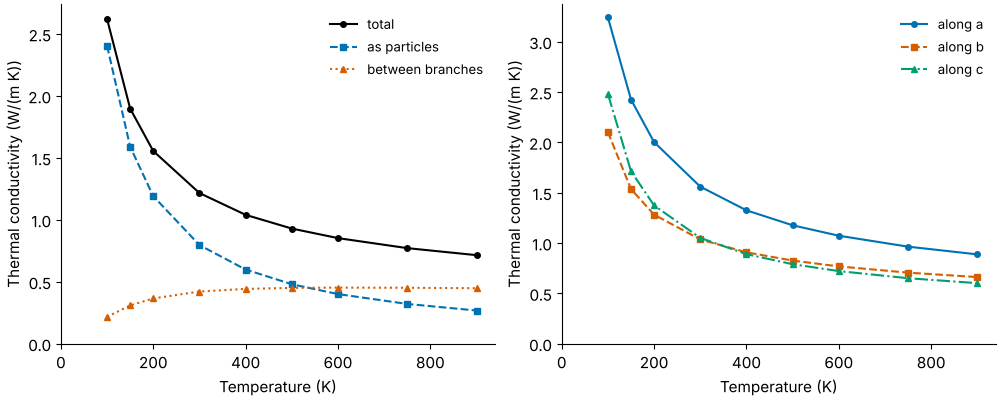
The lattice's thermal conductivity of ordering F3-20, from the first run (on a mesh, with Lorentzian lines), as the mean over directions with its two parts (left), and in total along the conventional cell's axes (right).

#### Which phonons carry it

| Frequency (THz) | Particle conductivity at 300 K (mW/(m K)) |
| --- | --- |
| 0.00 to 0.92 | 369.7 |
| 0.92 to 1.84 | 171.9 |
| 1.84 to 2.76 | 32.8 |
| 2.76 to 3.69 | 66.4 |
| 3.69 to 4.61 | 43.2 |
| 4.61 to 5.53 | 26.7 |
| 5.53 to 6.45 | 33.9 |
| 6.45 to 7.37 | 9.6 |
| 7.37 to 8.29 | 6.6 |
| 8.29 to 9.22 | 3.2 |
| 9.22 to 10.14 | 3.8 |
| 10.14 to 11.06 | 3.8 |
| 11.06 to 11.98 | 5.1 |
| 11.98 to 12.90 | 4.0 |
| 12.90 to 13.82 | 7.2 |
| 13.82 to 14.74 | 1.8 |
| 14.74 to 15.67 | 1.2 |
| 15.67 to 16.59 | 0.9 |
| 16.59 to 17.51 | 0.6 |
| 17.51 to 18.43 | 2.6 |

| Mean free path up to (nm) | Share of the particle conductivity |
| --- | --- |
| 0.12 | 0.3% |
| 0.24 | 1.7% |
| 0.48 | 5.7% |
| 0.96 | 12.4% |
| 1.9 | 27.9% |
| 3.9 | 42.8% |
| 7.7 | 52.3% |
| 15 | 60.5% |
| 31 | 70.0% |
| 62 | 79.4% |
| 124 | 91.5% |

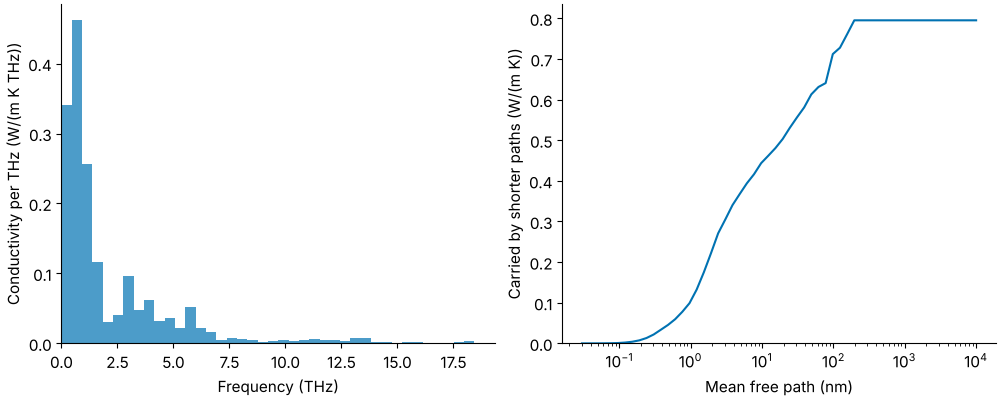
Which phonons of ordering F3-20 carry the particle part of the conductivity at 300 K, by frequency (left) and accumulated over mean free path (right). Half of it comes from under 1.0 THz, and half from paths shorter than 6.3 nm.

Walls a distance L apart add a rate of about v/L to each mode. This is the mean conductivity with them, taking the terms between branches as unchanged, beside that of an isotopically pure crystal.

| T (K) | Large crystal | L = 10 nm | L = 30 nm | L = 100 nm | L = 1,000 nm | No isotopes |
| --- | --- | --- | --- | --- | --- | --- |
| 100 | 2.62 | 0.958 | 1.34 | 1.76 | 2.39 | 2.64 |
| 300 | 1.22 | 0.847 | 0.964 | 1.08 | 1.19 | 1.22 |
| 600 | 0.851 | 0.708 | 0.762 | 0.808 | 0.845 | 0.852 |

#### Convergence

At 300 K, as means over directions in W/(m K):

| Run | Wave vectors | Range of the constants (Å) | As particles | Between branches | Total |
| --- | --- | --- | --- | --- | --- |
| Main | 126 | 5.86 | 0.795 | 0.420 | 1.215 |
| Coarser mesh | 30 | 5.86 | 0.845 | 0.441 | 1.286 |
| Coarser mesh and shorter range | 30 | 4.80 | 0.802 | 0.441 | 1.244 |

The bar below also uses the test against r²SCAN+rVV10 that was made for the thermal expansion, in which the potential's harmonic forces were 0.98 times DFT's, and its anharmonic ones 0.99 times.

The runs' differences give an error bar on the mean at 300 K. Where the finer mesh gives more, what a mesh misses is taken to go as its spacing. The particle part goes as the harmonic constants to the power 3.5, over the square of the cubic ones, and the coherence roughly as the root of the harmonic ones. Scaling each set to match DFT's forces gives the last two rows.

| Source | Arithmetic | Change (W/(m K)) |
| --- | --- | --- |
| Mesh | 1.286 − 1.215 | 0.071 |
| Range of the constants | 1.244 − 1.286 | −0.042 |
| The potential against DFT, in the particle part | 0.795 × (0.99²/0.98^3.5 − 1) | 0.041 |
| The potential against DFT, in the coherence | 0.420 × (1/√0.98 − 1) | 0.004 |

The root of the sum of their squares is 0.092 W/(m K).

A finite mesh misses the longest sound waves, and relaxation times treat collisions that keep the crystal momentum as if they resisted the flow. Both tend to make the value too low, and leaving out four-phonon scattering and defects makes it too high.

### Ordering F3-1

The structure (13 atoms in the primitive cell) is at rest in the potential, and its harmonic constants come from a supercell of 2288 atoms.

#### How anharmonic it is

Six supercells were drawn at each temperature from the harmonic phonons' own distribution of displacements, with zero-point motion and without modes under 0.3 THz. The measure is the rms of the force that the harmonic constants miss, over the rms of the whole force. The test's supercell is smaller than the phonons', and has harmonic constants of its own. Perturbation theory is taken here to be rough where that passes 0.4.

| T (K) | All atoms | O | K | Ag | Au | Pb |
| --- | --- | --- | --- | --- | --- | --- |
| 100 | 0.202 | 0.192 | 0.197 | 0.196 | 0.163 | 0.245 |
| 300 | 0.278 | 0.271 | 0.390 | 0.224 | 0.184 | 0.296 |
| 600 | 0.418 | 0.416 | 0.423 | 0.312 | 0.303 | 0.466 |

#### Third-order force constants

Each atom of the primitive cell was moved by ±0.03 Å along each axis, together with each atom within 5.58 Å of it, in a supercell of 91 atoms. That took 18,828 supercells. From the force F on a third atom, Φ = −[F(+,+) − F(+,−) − F(−,+) + F(−,−)]/(4h²), where h is the step. The constants were kept for the 11,137 ordered sets of three atoms, the first in the primitive cell, that all lie within that range of one another. They should not depend on the order of the three, and averaging over the orders changed them by 0.74%. They should also sum to zero over any one atom, since moving the whole crystal costs nothing. The cut-off breaks that rule slightly, and restoring it changed them by 1.14%.

#### Widths

A mode decays into two others, or merges with one, at a rate given by the golden rule, and its width is that rate over 2π. The sum runs over a mesh of 648 wave vectors, of which 325 are distinct, with tetrahedra for the conservation of energy. Natural isotopes add a width that doesn't depend on temperature. Widths here are full widths in THz, and a lifetime is τ = 1/(2π × width). These are the optical modes at Γ. The rule fails for a mode that is wider than its frequency, and overstates the isotopes' width in a flat branch. No separate long-range electric term is added to the phonons, so the splitting of longitudinal from transverse optical modes is missing at Γ and rough near it.

| Mode | THz | Width at 100 K | 300 K | 600 K | From isotopes | Lifetime at 300 K (ps) |
| --- | --- | --- | --- | --- | --- | --- |
| 4 | 1.10 | 0.0305 | 0.1055 | 0.2149 | 0.0000 | 1.51 |
| 5 | 1.46 | 0.0154 | 0.0667 | 0.1407 | 0.0001 | 2.38 |
| 6 | 1.75 | 0.0131 | 0.0448 | 0.0910 | 0.0001 | 3.54 |
| 7 | 1.84 | 0.0137 | 0.0501 | 0.1037 | 0.0000 | 3.17 |
| 8 | 2.05 | 0.0219 | 0.0759 | 0.1557 | 0.0003 | 2.09 |
| 9 | 2.10 | 0.0262 | 0.0943 | 0.1939 | 0.0001 | 1.69 |
| 10 | 2.29 | 0.0126 | 0.0449 | 0.0928 | 0.0001 | 3.54 |
| 11 | 2.46 | 0.0228 | 0.0729 | 0.1473 | 0.0011 | 2.15 |
| 12 | 2.59 | 0.0227 | 0.0797 | 0.1638 | 0.0001 | 1.99 |
| 13 | 2.94 | 0.0440 | 0.1533 | 0.3147 | 0.0005 | 1.04 |
| 14 | 3.36 | 0.0444 | 0.1410 | 0.2851 | 0.0016 | 1.12 |
| 15 | 3.76 | 0.0287 | 0.0969 | 0.1983 | 0.0004 | 1.64 |
| 16 | 3.80 | 0.0142 | 0.0496 | 0.1023 | 0.0001 | 3.20 |
| 17 | 4.25 | 0.0196 | 0.0628 | 0.1281 | 0.0006 | 2.51 |
| 18 | 4.73 | 0.0494 | 0.1545 | 0.3119 | 0.0013 | 1.02 |
| 19 | 4.88 | 0.0507 | 0.1615 | 0.3273 | 0.0068 | 0.946 |
| 20 | 5.15 | 0.1903 | 0.6917 | 1.4321 | 0.0001 | 0.230 |
| 21 | 6.52 | 0.0603 | 0.1997 | 0.4075 | 0.0180 | 0.731 |
| 22 | 6.84 | 0.0545 | 0.1794 | 0.3653 | 0.0204 | 0.797 |
| 23 | 8.01 | 0.2137 | 0.6976 | 1.4188 | 0.0009 | 0.228 |
| 24 | 8.72 | 0.2084 | 0.6983 | 1.4370 | 0.0001 | 0.228 |
| 25 | 8.77 | 0.2998 | 0.8353 | 1.6624 | 0.0002 | 0.190 |
| 26 | 9.08 | 0.2320 | 0.6666 | 1.3341 | 0.0006 | 0.239 |
| 27 | 9.85 | 0.1265 | 0.4261 | 0.8704 | 0.0019 | 0.372 |
| 28 | 10.56 | 0.1788 | 0.5323 | 1.0690 | 0.0021 | 0.298 |
| 29 | 10.56 | 0.1922 | 0.5478 | 1.0951 | 0.0019 | 0.290 |
| 30 | 11.17 | 0.2081 | 0.5695 | 1.1304 | 0.0015 | 0.279 |
| 31 | 11.52 | 0.1548 | 0.4276 | 0.8496 | 0.0037 | 0.369 |
| 32 | 12.11 | 0.1700 | 0.5015 | 1.0073 | 0.0021 | 0.316 |
| 33 | 12.24 | 0.1333 | 0.3353 | 0.6579 | 0.0018 | 0.472 |
| 34 | 12.91 | 0.2261 | 0.5497 | 1.0715 | 0.0022 | 0.288 |
| 35 | 13.91 | 0.2081 | 0.4906 | 0.9513 | 0.0052 | 0.321 |
| 36 | 14.58 | 0.2157 | 0.5121 | 0.9934 | 0.0038 | 0.309 |
| 37 | 15.50 | 0.1206 | 0.2706 | 0.5206 | 0.0057 | 0.576 |
| 38 | 17.56 | 0.1198 | 0.2219 | 0.4104 | 0.0065 | 0.697 |
| 39 | 18.04 | 0.0807 | 0.1408 | 0.2568 | 0.0294 | 0.935 |

Over the whole mesh at 300 K, with the branches numbered by frequency and the means weighted by heat capacity:

| Branch | Mean THz | Heat capacity (kJ/(m³ K)) | Mean speed (km/s) | Mean width (THz) | Particle conductivity (mW/(m K)) |
| --- | --- | --- | --- | --- | --- |
| 1 | 0.89 | 58.8 | 0.977 | 0.0425 | 206.3 |
| 2 | 1.09 | 58.7 | 0.928 | 0.0356 | 211.3 |
| 3 | 1.29 | 58.7 | 0.856 | 0.0425 | 146.2 |
| 4 | 1.44 | 58.7 | 0.774 | 0.0451 | 68.3 |
| 5 | 1.63 | 58.6 | 0.639 | 0.0452 | 40.7 |
| 6 | 1.77 | 58.6 | 0.469 | 0.0549 | 17.6 |
| 7 | 1.94 | 58.5 | 0.354 | 0.0485 | 10.1 |
| 8 | 2.09 | 58.4 | 0.372 | 0.0629 | 9.4 |
| 9 | 2.25 | 58.3 | 0.486 | 0.0689 | 14.4 |
| 10 | 2.41 | 58.2 | 0.523 | 0.0911 | 12.9 |
| 11 | 2.53 | 58.2 | 0.546 | 0.1174 | 12.6 |
| 12 | 2.83 | 58.0 | 0.856 | 0.0912 | 35.9 |
| 13 | 3.10 | 57.8 | 0.972 | 0.1255 | 34.4 |
| 14 | 3.30 | 57.6 | 0.678 | 0.1305 | 17.8 |
| 15 | 3.63 | 57.3 | 0.830 | 0.1266 | 22.3 |
| 16 | 4.02 | 57.0 | 1.023 | 0.1432 | 27.9 |
| 17 | 4.37 | 56.6 | 1.041 | 0.1421 | 29.0 |
| 18 | 4.68 | 56.3 | 0.975 | 0.1654 | 20.6 |
| 19 | 5.03 | 55.9 | 0.640 | 0.1889 | 10.1 |
| 20 | 5.72 | 55.0 | 1.964 | 0.4793 | 30.2 |
| 21 | 6.29 | 54.2 | 1.110 | 0.2708 | 21.6 |
| 22 | 6.61 | 53.8 | 1.042 | 0.2910 | 15.1 |
| 23 | 7.64 | 52.1 | 2.515 | 0.8565 | 22.8 |
| 24 | 8.31 | 51.0 | 1.325 | 0.7767 | 7.2 |
| 25 | 9.24 | 49.3 | 0.820 | 0.6115 | 3.7 |
| 26 | 9.49 | 48.8 | 0.745 | 0.6407 | 3.2 |
| 27 | 10.01 | 47.8 | 0.725 | 0.4430 | 3.7 |
| 28 | 10.49 | 46.9 | 0.686 | 0.5116 | 2.8 |
| 29 | 11.14 | 45.6 | 0.837 | 0.4678 | 5.5 |
| 30 | 11.47 | 44.9 | 0.812 | 0.5478 | 3.8 |
| 31 | 11.76 | 44.3 | 0.892 | 0.4992 | 4.8 |
| 32 | 12.16 | 43.4 | 1.081 | 0.4959 | 6.4 |
| 33 | 12.73 | 42.2 | 0.819 | 0.5323 | 5.0 |
| 34 | 13.13 | 41.3 | 1.246 | 0.5336 | 8.5 |
| 35 | 13.82 | 39.8 | 0.854 | 0.5742 | 3.2 |
| 36 | 14.78 | 37.7 | 1.002 | 0.4453 | 5.9 |
| 37 | 15.68 | 35.8 | 1.571 | 0.3541 | 16.7 |
| 38 | 17.82 | 31.2 | 0.816 | 0.1480 | 11.0 |
| 39 | 18.12 | 30.6 | 0.446 | 0.1577 | 4.8 |

The heat capacity comes to 2.00 MJ/(m³ K), and the last column to 1.13 W/(m K). The mean mode moves at 0.90 km/s and has a width of 0.27 THz, against a mean spacing between branches of 18.58/39 = 0.48 THz. Weighted by the particle conductivity, the median speed is 1.59 km/s, the median lifetime 4.4 ps and the median mean free path 4.4 nm.

#### The conductivity

Conductivities are in W/(m K). x, y and z are the Cartesian axes in which the conventional cell's unit vectors are a = (−1.000, 0.000, 0.000), b = (−0.174, −0.473, 0.864), c = (−0.086, 0.560, 0.824).

| T (K) | xx | yy | zz | yz | xz | xy | Mean as particles | Mean between branches | Mean in total | Width ÷ frequency, capped at 100%, mean by heat capacity |
| --- | --- | --- | --- | --- | --- | --- | --- | --- | --- | --- |
| 50 | 7.404 | 6.564 | 6.181 | −0.013 | −0.469 | 0.226 | 6.693 | 0.023 | 6.716 | 0.5% |
| 100 | 4.025 | 3.211 | 2.811 | 0.112 | −0.221 | 0.208 | 3.266 | 0.083 | 3.349 | 1.2% |
| 150 | 2.892 | 2.245 | 1.880 | 0.115 | −0.152 | 0.186 | 2.195 | 0.145 | 2.339 | 2.0% |
| 200 | 2.321 | 1.800 | 1.459 | 0.113 | −0.121 | 0.165 | 1.666 | 0.194 | 1.860 | 2.8% |
| 300 | 1.746 | 1.366 | 1.065 | 0.107 | −0.091 | 0.134 | 1.134 | 0.258 | 1.392 | 4.2% |
| 400 | 1.452 | 1.142 | 0.875 | 0.101 | −0.075 | 0.114 | 0.861 | 0.295 | 1.156 | 5.6% |
| 500 | 1.272 | 1.002 | 0.762 | 0.096 | −0.065 | 0.099 | 0.694 | 0.318 | 1.012 | 7.0% |
| 600 | 1.149 | 0.906 | 0.687 | 0.091 | −0.058 | 0.089 | 0.581 | 0.333 | 0.914 | 8.4% |
| 750 | 1.022 | 0.807 | 0.612 | 0.086 | −0.051 | 0.077 | 0.467 | 0.347 | 0.814 | 10.5% |
| 900 | 0.934 | 0.739 | 0.562 | 0.082 | −0.046 | 0.069 | 0.390 | 0.355 | 0.745 | 12.6% |

At 300 K the principal values are 1.01, 1.38 and 1.79, and the terms between branches give 19% of the mean. From 300 to 600 K the mean goes as T to the power −0.61, where particles with a classical heat capacity would give −1. The value at 50 K hangs on few modes, and is the least sure.

With the heat capacity C, the mean conductivity gives the diffusivity κ/C, which sets how fast a change of temperature spreads, and the effusivity √(κC), which sets how much heat a surface takes up.

| T (K) | κ (W/(m K)) | C (MJ/(m³ K)) | Diffusivity (mm²/s) | Effusivity (W √s/(m² K)) |
| --- | --- | --- | --- | --- |
| 100 | 3.35 | 1.19 | 2.82 | 1990 |
| 300 | 1.39 | 2.00 | 0.698 | 1670 |
| 600 | 0.914 | 2.21 | 0.413 | 1420 |

#### Which phonons carry it

| Frequency (THz) | Particle conductivity at 300 K (mW/(m K)) |
| --- | --- |
| 0.00 to 0.93 | 377.1 |
| 0.93 to 1.86 | 312.6 |
| 1.86 to 2.79 | 72.1 |
| 2.79 to 3.72 | 96.7 |
| 3.72 to 4.65 | 66.2 |
| 4.65 to 5.59 | 29.6 |
| 5.59 to 6.52 | 48.8 |
| 6.52 to 7.45 | 21.4 |
| 7.45 to 8.38 | 17.2 |
| 8.38 to 9.31 | 6.6 |
| 9.31 to 10.24 | 7.0 |
| 10.24 to 11.17 | 7.6 |
| 11.17 to 12.10 | 12.2 |
| 12.10 to 13.03 | 10.6 |
| 13.03 to 13.96 | 9.2 |
| 13.96 to 14.89 | 3.9 |
| 14.89 to 15.82 | 12.8 |
| 15.82 to 16.76 | 6.5 |
| 16.76 to 17.69 | 2.4 |
| 17.69 to 18.62 | 13.4 |

| Mean free path up to (nm) | Share of the particle conductivity |
| --- | --- |
| 0.24 | 0.9% |
| 0.48 | 4.9% |
| 0.96 | 14.7% |
| 1.9 | 30.2% |
| 3.9 | 46.9% |
| 7.7 | 58.7% |
| 15 | 69.5% |
| 31 | 80.0% |
| 62 | 90.6% |

Walls a distance L apart add a rate of about v/L to each mode. This is the mean conductivity with them, taking the terms between branches as unchanged, beside that of an isotopically pure crystal.

| T (K) | Large crystal | L = 10 nm | L = 30 nm | L = 100 nm | L = 1,000 nm | No isotopes |
| --- | --- | --- | --- | --- | --- | --- |
| 100 | 3.35 | 1.17 | 1.76 | 2.39 | 3.15 | 3.37 |
| 300 | 1.39 | 0.936 | 1.11 | 1.26 | 1.37 | 1.40 |
| 600 | 0.914 | 0.747 | 0.822 | 0.876 | 0.909 | 0.916 |

#### Convergence

At 300 K, as means over directions in W/(m K):

| Run | Wave vectors | Range of the constants (Å) | As particles | Between branches | Total |
| --- | --- | --- | --- | --- | --- |
| Main | 648 | 5.58 | 1.134 | 0.258 | 1.392 |
| Coarser mesh | 252 | 5.58 | 1.042 | 0.276 | 1.317 |
| Coarser mesh and shorter range | 252 | 4.54 | 1.048 | 0.276 | 1.324 |

The bar below also uses the test against r²SCAN+rVV10 that was made for the thermal expansion, in which the potential's harmonic forces were 0.99 times DFT's, and its anharmonic ones 1.00 times.

The runs' differences give an error bar on the mean at 300 K. Where the finer mesh gives more, what a mesh misses is taken to go as its spacing. The particle part goes as the harmonic constants to the power 3.5, over the square of the cubic ones, and the coherence roughly as the root of the harmonic ones. Scaling each set to match DFT's forces gives the last two rows.

| Source | Arithmetic | Change (W/(m K)) |
| --- | --- | --- |
| Mesh, carried on to an endless one | (1.392 − 1.317)/(∛(648/252) − 1) | 0.203 |
| Range of the constants | 1.324 − 1.317 | 0.007 |
| The potential against DFT, in the particle part | 1.134 × (1.00²/0.99^3.5 − 1) | 0.041 |
| The potential against DFT, in the coherence | 0.258 × (1/√0.99 − 1) | 0.001 |

The root of the sum of their squares is 0.207 W/(m K).

A finite mesh misses the longest sound waves, and relaxation times treat collisions that keep the crystal momentum as if they resisted the flow. Both tend to make the value too low, and leaving out four-phonon scattering and defects makes it too high.

### Ordering F3-38

The structure (52 atoms in the primitive cell) is at rest in the potential, and its harmonic constants come from a supercell of 2548 atoms.

#### How anharmonic it is

Six supercells were drawn at each temperature from the harmonic phonons' own distribution of displacements, with zero-point motion and without modes under 0.3 THz. The measure is the rms of the force that the harmonic constants miss, over the rms of the whole force. The test's supercell is smaller than the phonons', and has harmonic constants of its own. Perturbation theory is taken here to be rough where that passes 0.4.

| T (K) | All atoms | Pb | K | Ag | O | Au |
| --- | --- | --- | --- | --- | --- | --- |
| 100 | 0.212 | 0.251 | 0.239 | 0.189 | 0.203 | 0.164 |
| 300 | 0.285 | 0.321 | 0.305 | 0.219 | 0.282 | 0.210 |
| 600 | 0.464 | 0.520 | 0.439 | 0.284 | 0.466 | 0.296 |

#### Third-order force constants

Each atom of the primitive cell was moved by ±0.03 Å along each axis, together with each atom within 5.85 Å of it, in a supercell of 208 atoms. That took 84,960 supercells. From the force F on a third atom, Φ = −[F(+,+) − F(+,−) − F(−,+) + F(−,−)]/(4h²), where h is the step. The constants were kept for the 53,464 ordered sets of three atoms, the first in the primitive cell, that all lie within that range of one another. They should not depend on the order of the three, and averaging over the orders changed them by 0.75%. They should also sum to zero over any one atom, since moving the whole crystal costs nothing. The cut-off breaks that rule slightly, and restoring it changed them by 0.99%.

#### Widths

A mode decays into two others, or merges with one, at a rate given by the golden rule, and its width is that rate over 2π. The sum runs over a mesh of 126 wave vectors, of which 64 are distinct, with tetrahedra for the conservation of energy. Natural isotopes add a width that doesn't depend on temperature. Widths here are full widths in THz, and a lifetime is τ = 1/(2π × width). These are the optical modes at Γ. The rule fails for a mode that is wider than its frequency, and overstates the isotopes' width in a flat branch. No separate long-range electric term is added to the phonons, so the splitting of longitudinal from transverse optical modes is missing at Γ and rough near it.

| Mode | THz | Width at 100 K | 300 K | 600 K | From isotopes | Lifetime at 300 K (ps) |
| --- | --- | --- | --- | --- | --- | --- |
| 4 | 0.63 | 0.0042 | 0.0146 | 0.0298 | 0.0000 | 10.9 |
| 5 | 0.65 | 0.0063 | 0.0217 | 0.0442 | 0.0000 | 7.35 |
| 6 | 0.73 | 0.0130 | 0.0448 | 0.0914 | 0.0000 | 3.55 |
| 7 | 0.76 | 0.0043 | 0.0152 | 0.0312 | 0.0000 | 10.5 |
| 8 | 0.81 | 0.0130 | 0.0438 | 0.0890 | 0.0000 | 3.63 |
| 9 | 0.93 | 0.0103 | 0.0388 | 0.0804 | 0.0000 | 4.10 |
| 10 | 1.10 | 0.0278 | 0.0967 | 0.1976 | 0.0000 | 1.65 |
| 11 | 1.10 | 0.0361 | 0.1247 | 0.2544 | 0.0000 | 1.28 |
| 12 | 1.16 | 0.0354 | 0.1262 | 0.2582 | 0.0001 | 1.26 |
| 13 | 1.20 | 0.0046 | 0.0170 | 0.0353 | 0.0000 | 9.34 |
| 14 | 1.23 | 0.0284 | 0.0994 | 0.2029 | 0.0001 | 1.60 |
| 15 | 1.26 | 0.0063 | 0.0225 | 0.0461 | 0.0000 | 7.07 |
| 16 | 1.29 | 0.0062 | 0.0221 | 0.0453 | 0.0000 | 7.20 |
| 17 | 1.33 | 0.0062 | 0.0216 | 0.0442 | 0.0000 | 7.34 |
| 18 | 1.34 | 0.0068 | 0.0236 | 0.0482 | 0.0001 | 6.73 |
| 19 | 1.51 | 0.0184 | 0.0747 | 0.1563 | 0.0001 | 2.13 |
| 20 | 1.61 | 0.0148 | 0.0595 | 0.1245 | 0.0000 | 2.67 |
| 21 | 1.74 | 0.0161 | 0.0610 | 0.1265 | 0.0001 | 2.60 |
| 22 | 1.75 | 0.0108 | 0.0398 | 0.0819 | 0.0001 | 3.99 |
| 23 | 1.76 | 0.0111 | 0.0415 | 0.0857 | 0.0001 | 3.82 |
| 24 | 1.86 | 0.0148 | 0.0533 | 0.1097 | 0.0001 | 2.98 |
| 25 | 1.86 | 0.0160 | 0.0544 | 0.1110 | 0.0001 | 2.92 |
| 26 | 1.94 | 0.0144 | 0.0528 | 0.1095 | 0.0001 | 3.01 |
| 27 | 1.97 | 0.0148 | 0.0536 | 0.1105 | 0.0001 | 2.96 |
| 28 | 1.99 | 0.0176 | 0.0646 | 0.1335 | 0.0001 | 2.46 |
| 29 | 2.03 | 0.0214 | 0.0795 | 0.1644 | 0.0001 | 2.00 |
| 30 | 2.05 | 0.0162 | 0.0603 | 0.1251 | 0.0001 | 2.63 |
| 31 | 2.05 | 0.0195 | 0.0686 | 0.1408 | 0.0002 | 2.31 |
| 32 | 2.07 | 0.0118 | 0.0423 | 0.0877 | 0.0003 | 3.74 |
| 33 | 2.11 | 0.0161 | 0.0577 | 0.1195 | 0.0003 | 2.74 |
| 34 | 2.14 | 0.0131 | 0.0462 | 0.0951 | 0.0006 | 3.40 |
| 35 | 2.18 | 0.0155 | 0.0610 | 0.1278 | 0.0007 | 2.58 |
| 36 | 2.29 | 0.0313 | 0.1067 | 0.2178 | 0.0006 | 1.48 |
| 37 | 2.30 | 0.0193 | 0.0671 | 0.1377 | 0.0002 | 2.36 |
| 38 | 2.39 | 0.0302 | 0.0994 | 0.2019 | 0.0006 | 1.59 |
| 39 | 2.40 | 0.0337 | 0.1102 | 0.2230 | 0.0006 | 1.44 |
| 40 | 2.44 | 0.0197 | 0.0642 | 0.1302 | 0.0004 | 2.46 |
| 41 | 2.46 | 0.0131 | 0.0453 | 0.0929 | 0.0001 | 3.51 |
| 42 | 2.50 | 0.0251 | 0.0813 | 0.1647 | 0.0015 | 1.92 |
| 43 | 2.52 | 0.0143 | 0.0497 | 0.1021 | 0.0001 | 3.20 |
| 44 | 2.55 | 0.0350 | 0.1131 | 0.2286 | 0.0018 | 1.39 |
| 45 | 2.58 | 0.0248 | 0.0829 | 0.1688 | 0.0004 | 1.91 |
| 46 | 2.59 | 0.0227 | 0.0778 | 0.1591 | 0.0001 | 2.04 |
| 47 | 2.68 | 0.0265 | 0.0899 | 0.1837 | 0.0001 | 1.77 |
| 48 | 2.85 | 0.0616 | 0.2023 | 0.4102 | 0.0005 | 0.785 |
| 49 | 2.92 | 0.0504 | 0.1712 | 0.3501 | 0.0004 | 0.927 |
| 50 | 2.93 | 0.0613 | 0.2021 | 0.4106 | 0.0005 | 0.786 |
| 51 | 2.96 | 0.0434 | 0.1477 | 0.3019 | 0.0004 | 1.07 |
| 52 | 3.13 | 0.0344 | 0.1140 | 0.2322 | 0.0008 | 1.39 |
| 53 | 3.19 | 0.0255 | 0.0852 | 0.1741 | 0.0001 | 1.87 |
| 54 | 3.35 | 0.0423 | 0.1379 | 0.2802 | 0.0019 | 1.14 |
| 55 | 3.36 | 0.0391 | 0.1276 | 0.2593 | 0.0015 | 1.23 |
| 56 | 3.39 | 0.0412 | 0.1312 | 0.2652 | 0.0030 | 1.19 |
| 57 | 3.59 | 0.0237 | 0.0801 | 0.1644 | 0.0003 | 1.98 |
| 58 | 3.63 | 0.0283 | 0.0949 | 0.1938 | 0.0004 | 1.67 |
| 59 | 3.68 | 0.0227 | 0.0788 | 0.1620 | 0.0001 | 2.02 |
| 60 | 3.70 | 0.0329 | 0.1090 | 0.2224 | 0.0003 | 1.46 |
| 61 | 3.80 | 0.0169 | 0.0579 | 0.1192 | 0.0001 | 2.74 |
| 62 | 3.81 | 0.0257 | 0.0861 | 0.1766 | 0.0002 | 1.84 |
| 63 | 3.83 | 0.0496 | 0.1630 | 0.3314 | 0.0005 | 0.974 |
| 64 | 3.92 | 0.0395 | 0.1350 | 0.2763 | 0.0006 | 1.17 |
| 65 | 4.23 | 0.0279 | 0.0864 | 0.1747 | 0.0004 | 1.83 |
| 66 | 4.24 | 0.0259 | 0.0824 | 0.1675 | 0.0006 | 1.92 |
| 67 | 4.25 | 0.0348 | 0.1069 | 0.2158 | 0.0004 | 1.48 |
| 68 | 4.32 | 0.0249 | 0.0788 | 0.1599 | 0.0005 | 2.01 |
| 69 | 4.49 | 0.0329 | 0.1027 | 0.2078 | 0.0003 | 1.55 |
| 70 | 4.66 | 0.0415 | 0.1314 | 0.2663 | 0.0009 | 1.20 |
| 71 | 4.69 | 0.0389 | 0.1212 | 0.2451 | 0.0011 | 1.30 |
| 72 | 4.71 | 0.0558 | 0.1734 | 0.3493 | 0.0030 | 0.902 |
| 73 | 4.75 | 0.0611 | 0.1936 | 0.3914 | 0.0107 | 0.779 |
| 74 | 4.84 | 0.0495 | 0.1568 | 0.3172 | 0.0027 | 0.998 |
| 75 | 4.89 | 0.0545 | 0.1728 | 0.3495 | 0.0068 | 0.886 |
| 76 | 4.98 | 0.0573 | 0.1833 | 0.3713 | 0.0116 | 0.817 |
| 77 | 5.13 | 0.2205 | 0.7752 | 1.5973 | 0.0001 | 0.205 |
| 78 | 5.33 | 0.1686 | 0.6038 | 1.2472 | 0.0003 | 0.263 |
| 79 | 5.64 | 0.2080 | 0.7267 | 1.4930 | 0.0002 | 0.219 |
| 80 | 5.90 | 0.1736 | 0.6465 | 1.3364 | 0.0004 | 0.246 |
| 81 | 6.25 | 0.0487 | 0.1620 | 0.3302 | 0.0172 | 0.888 |
| 82 | 6.41 | 0.0440 | 0.1474 | 0.3016 | 0.0144 | 0.983 |
| 83 | 6.48 | 0.0503 | 0.1700 | 0.3476 | 0.0150 | 0.861 |
| 84 | 6.52 | 0.0678 | 0.2227 | 0.4540 | 0.0111 | 0.681 |
| 85 | 6.87 | 0.0544 | 0.1787 | 0.3635 | 0.0092 | 0.847 |
| 86 | 6.89 | 0.0485 | 0.1534 | 0.3108 | 0.0043 | 1.01 |
| 87 | 6.89 | 0.0513 | 0.1686 | 0.3432 | 0.0107 | 0.888 |
| 88 | 6.92 | 0.0431 | 0.1290 | 0.2593 | 0.0030 | 1.21 |
| 89 | 7.25 | 0.3627 | 1.1560 | 2.3421 | 0.0015 | 0.138 |
| 90 | 7.54 | 0.2713 | 0.8723 | 1.7703 | 0.0007 | 0.182 |
| 91 | 8.11 | 0.2349 | 0.7532 | 1.5297 | 0.0009 | 0.211 |
| 92 | 8.18 | 0.3124 | 0.9512 | 1.9186 | 0.0010 | 0.167 |
| 93 | 8.39 | 0.2829 | 0.8249 | 1.6521 | 0.0008 | 0.193 |
| 94 | 8.54 | 0.3704 | 1.0641 | 2.1261 | 0.0003 | 0.150 |
| 95 | 8.64 | 0.3105 | 0.8950 | 1.7917 | 0.0006 | 0.178 |
| 96 | 8.77 | 0.3034 | 0.8548 | 1.7065 | 0.0001 | 0.186 |
| 97 | 8.78 | 0.1510 | 0.4999 | 1.0227 | 0.0000 | 0.318 |
| 98 | 8.94 | 0.3274 | 0.9443 | 1.8978 | 0.0001 | 0.169 |
| 99 | 9.01 | 0.1591 | 0.5070 | 1.0317 | 0.0003 | 0.314 |
| 100 | 9.09 | 0.1902 | 0.5775 | 1.1664 | 0.0009 | 0.275 |
| 101 | 9.14 | 0.2058 | 0.6169 | 1.2436 | 0.0011 | 0.258 |
| 102 | 9.20 | 0.2815 | 0.8020 | 1.6050 | 0.0015 | 0.198 |
| 103 | 9.43 | 0.2566 | 0.7331 | 1.4661 | 0.0028 | 0.216 |
| 104 | 9.55 | 0.1817 | 0.5534 | 1.1166 | 0.0020 | 0.287 |
| 105 | 9.78 | 0.1275 | 0.4208 | 0.8576 | 0.0019 | 0.376 |
| 106 | 9.78 | 0.1282 | 0.4189 | 0.8526 | 0.0028 | 0.377 |
| 107 | 9.88 | 0.1215 | 0.4059 | 0.8277 | 0.0007 | 0.391 |
| 108 | 9.95 | 0.1553 | 0.4852 | 0.9818 | 0.0010 | 0.327 |
| 109 | 10.53 | 0.2036 | 0.6035 | 1.2117 | 0.0024 | 0.263 |
| 110 | 10.55 | 0.1708 | 0.5044 | 1.0121 | 0.0022 | 0.314 |
| 111 | 10.57 | 0.1841 | 0.5455 | 1.0963 | 0.0013 | 0.291 |
| 112 | 10.58 | 0.1870 | 0.5480 | 1.0992 | 0.0016 | 0.290 |
| 113 | 10.76 | 0.1890 | 0.5753 | 1.1596 | 0.0003 | 0.277 |
| 114 | 10.93 | 0.1215 | 0.3734 | 0.7534 | 0.0015 | 0.425 |
| 115 | 11.01 | 0.1800 | 0.5233 | 1.0470 | 0.0007 | 0.304 |
| 116 | 11.01 | 0.1571 | 0.4505 | 0.9002 | 0.0008 | 0.353 |
| 117 | 11.26 | 0.2458 | 0.6568 | 1.2990 | 0.0017 | 0.242 |
| 118 | 11.30 | 0.2321 | 0.6238 | 1.2349 | 0.0067 | 0.252 |
| 119 | 11.38 | 0.2510 | 0.6603 | 1.3031 | 0.0019 | 0.240 |
| 120 | 11.44 | 0.1943 | 0.5322 | 1.0564 | 0.0036 | 0.297 |
| 121 | 11.45 | 0.1116 | 0.3378 | 0.6801 | 0.0035 | 0.466 |
| 122 | 11.72 | 0.1968 | 0.5271 | 1.0433 | 0.0038 | 0.300 |
| 123 | 11.79 | 0.1845 | 0.5016 | 0.9946 | 0.0022 | 0.316 |
| 124 | 12.00 | 0.1466 | 0.3958 | 0.7849 | 0.0019 | 0.400 |
| 125 | 12.06 | 0.1534 | 0.4296 | 0.8561 | 0.0012 | 0.369 |
| 126 | 12.18 | 0.1513 | 0.3959 | 0.7811 | 0.0019 | 0.400 |
| 127 | 12.25 | 0.1653 | 0.4366 | 0.8625 | 0.0013 | 0.363 |
| 128 | 12.29 | 0.1499 | 0.3758 | 0.7369 | 0.0019 | 0.421 |
| 129 | 12.38 | 0.1710 | 0.4260 | 0.8336 | 0.0007 | 0.373 |
| 130 | 12.51 | 0.2614 | 0.6808 | 1.3415 | 0.0013 | 0.233 |
| 131 | 12.68 | 0.2824 | 0.6879 | 1.3418 | 0.0030 | 0.230 |
| 132 | 12.78 | 0.2427 | 0.5711 | 1.1078 | 0.0022 | 0.278 |
| 133 | 12.89 | 0.2393 | 0.5626 | 1.0915 | 0.0019 | 0.282 |
| 134 | 13.01 | 0.2344 | 0.5652 | 1.0994 | 0.0015 | 0.281 |
| 135 | 13.03 | 0.2455 | 0.5844 | 1.1350 | 0.0017 | 0.272 |
| 136 | 13.09 | 0.2224 | 0.5245 | 1.0184 | 0.0013 | 0.303 |
| 137 | 13.80 | 0.1857 | 0.4449 | 0.8653 | 0.0049 | 0.354 |
| 138 | 13.82 | 0.1824 | 0.4657 | 0.9147 | 0.0022 | 0.340 |
| 139 | 14.00 | 0.2229 | 0.5026 | 0.9670 | 0.0043 | 0.314 |
| 140 | 14.00 | 0.2136 | 0.4920 | 0.9506 | 0.0041 | 0.321 |
| 141 | 14.05 | 0.2273 | 0.5084 | 0.9776 | 0.0014 | 0.312 |
| 142 | 14.50 | 0.2369 | 0.5229 | 1.0030 | 0.0014 | 0.304 |
| 143 | 14.66 | 0.1782 | 0.4280 | 0.8323 | 0.0009 | 0.371 |
| 144 | 15.54 | 0.1278 | 0.3082 | 0.5999 | 0.0080 | 0.503 |
| 145 | 15.55 | 0.1184 | 0.2917 | 0.5702 | 0.0049 | 0.537 |
| 146 | 15.98 | 0.1417 | 0.3245 | 0.6258 | 0.0000 | 0.490 |
| 147 | 16.53 | 0.1494 | 0.3385 | 0.6493 | 0.0042 | 0.464 |
| 148 | 16.54 | 0.1434 | 0.3139 | 0.6024 | 0.0110 | 0.490 |
| 149 | 16.63 | 0.1166 | 0.2593 | 0.4989 | 0.0127 | 0.585 |
| 150 | 17.23 | 0.1154 | 0.2290 | 0.4291 | 0.0113 | 0.662 |
| 151 | 17.63 | 0.1223 | 0.2306 | 0.4279 | 0.0004 | 0.689 |
| 152 | 17.69 | 0.1267 | 0.2398 | 0.4453 | 0.0124 | 0.631 |
| 153 | 17.90 | 0.0678 | 0.1284 | 0.2381 | 0.0357 | 0.970 |
| 154 | 17.98 | 0.0635 | 0.1204 | 0.2233 | 0.0653 | 0.857 |
| 155 | 18.14 | 0.0908 | 0.1795 | 0.3356 | 0.0000 | 0.886 |
| 156 | 18.16 | 0.0934 | 0.1854 | 0.3467 | 0.0776 | 0.605 |

Over the whole mesh at 300 K, with the branches numbered by frequency and the means weighted by heat capacity:

| Branch | Mean THz | Heat capacity (kJ/(m³ K)) | Mean speed (km/s) | Mean width (THz) | Particle conductivity (mW/(m K)) |
| --- | --- | --- | --- | --- | --- |
| 1 | 0.73 | 14.4 | 1.066 | 0.0449 | 138.4 |
| 2 | 0.83 | 14.6 | 0.998 | 0.0389 | 108.5 |
| 3 | 0.92 | 14.6 | 0.899 | 0.0401 | 55.7 |
| 4 | 0.99 | 14.7 | 0.934 | 0.0354 | 70.5 |
| 5 | 1.04 | 14.7 | 0.745 | 0.0403 | 21.0 |
| 6 | 1.09 | 14.7 | 0.742 | 0.0389 | 21.4 |
| 7 | 1.14 | 14.7 | 0.779 | 0.0373 | 24.8 |
| 8 | 1.19 | 14.7 | 0.746 | 0.0383 | 17.7 |
| 9 | 1.23 | 14.7 | 0.671 | 0.0414 | 11.8 |
| 10 | 1.28 | 14.7 | 0.636 | 0.0435 | 14.5 |
| 11 | 1.33 | 14.7 | 0.644 | 0.0433 | 10.3 |
| 12 | 1.37 | 14.7 | 0.595 | 0.0422 | 9.5 |
| 13 | 1.41 | 14.7 | 0.612 | 0.0432 | 12.2 |
| 14 | 1.44 | 14.7 | 0.569 | 0.0483 | 7.1 |
| 15 | 1.48 | 14.7 | 0.542 | 0.0451 | 7.3 |
| 16 | 1.53 | 14.7 | 0.515 | 0.0489 | 5.5 |
| 17 | 1.58 | 14.7 | 0.640 | 0.0472 | 10.1 |
| 18 | 1.62 | 14.7 | 0.560 | 0.0476 | 7.3 |
| 19 | 1.67 | 14.7 | 0.472 | 0.0490 | 4.6 |
| 20 | 1.71 | 14.7 | 0.379 | 0.0496 | 2.9 |
| 21 | 1.74 | 14.7 | 0.389 | 0.0525 | 3.0 |
| 22 | 1.78 | 14.7 | 0.335 | 0.0546 | 2.1 |
| 23 | 1.83 | 14.6 | 0.300 | 0.0550 | 1.6 |
| 24 | 1.86 | 14.6 | 0.236 | 0.0533 | 1.1 |
| 25 | 1.90 | 14.6 | 0.254 | 0.0516 | 1.3 |
| 26 | 1.94 | 14.6 | 0.281 | 0.0486 | 1.5 |
| 27 | 1.97 | 14.6 | 0.239 | 0.0505 | 1.1 |
| 28 | 2.00 | 14.6 | 0.202 | 0.0516 | 0.9 |
| 29 | 2.04 | 14.6 | 0.175 | 0.0527 | 0.6 |
| 30 | 2.08 | 14.6 | 0.315 | 0.0556 | 1.9 |
| 31 | 2.11 | 14.6 | 0.323 | 0.0571 | 1.8 |
| 32 | 2.13 | 14.6 | 0.255 | 0.0584 | 1.2 |
| 33 | 2.17 | 14.6 | 0.334 | 0.0636 | 2.1 |
| 34 | 2.23 | 14.6 | 0.360 | 0.0737 | 2.0 |
| 35 | 2.26 | 14.6 | 0.416 | 0.0775 | 2.6 |
| 36 | 2.30 | 14.6 | 0.393 | 0.0813 | 2.3 |
| 37 | 2.34 | 14.6 | 0.380 | 0.0892 | 1.8 |
| 38 | 2.37 | 14.6 | 0.397 | 0.0922 | 2.1 |
| 39 | 2.41 | 14.6 | 0.392 | 0.0928 | 1.8 |
| 40 | 2.46 | 14.6 | 0.358 | 0.0957 | 1.3 |
| 41 | 2.50 | 14.6 | 0.329 | 0.0972 | 1.0 |
| 42 | 2.53 | 14.6 | 0.287 | 0.1034 | 0.7 |
| 43 | 2.57 | 14.5 | 0.343 | 0.1078 | 1.1 |
| 44 | 2.61 | 14.5 | 0.359 | 0.0946 | 1.5 |
| 45 | 2.71 | 14.5 | 0.520 | 0.0852 | 4.2 |
| 46 | 2.78 | 14.5 | 0.656 | 0.0750 | 6.7 |
| 47 | 2.87 | 14.5 | 0.662 | 0.0818 | 6.3 |
| 48 | 2.96 | 14.5 | 0.896 | 0.1023 | 10.0 |
| 49 | 3.03 | 14.5 | 0.914 | 0.1206 | 8.4 |
| 50 | 3.08 | 14.5 | 1.037 | 0.1297 | 8.9 |
| 51 | 3.12 | 14.4 | 1.023 | 0.1285 | 7.6 |
| 52 | 3.16 | 14.4 | 0.965 | 0.1253 | 6.5 |
| 53 | 3.24 | 14.4 | 0.904 | 0.1247 | 5.9 |
| 54 | 3.29 | 14.4 | 0.684 | 0.1272 | 3.8 |
| 55 | 3.34 | 14.4 | 0.540 | 0.1414 | 2.6 |
| 56 | 3.38 | 14.4 | 0.451 | 0.1532 | 1.3 |
| 57 | 3.52 | 14.4 | 0.459 | 0.1249 | 1.6 |
| 58 | 3.59 | 14.4 | 0.420 | 0.1049 | 1.6 |
| 59 | 3.68 | 14.3 | 0.460 | 0.1178 | 1.9 |
| 60 | 3.74 | 14.3 | 0.435 | 0.1234 | 1.6 |
| 61 | 3.92 | 14.3 | 0.799 | 0.1576 | 4.3 |
| 62 | 3.98 | 14.3 | 0.959 | 0.1567 | 6.6 |
| 63 | 4.05 | 14.2 | 1.106 | 0.1588 | 8.0 |
| 64 | 4.12 | 14.2 | 0.960 | 0.1486 | 7.1 |
| 65 | 4.24 | 14.2 | 0.880 | 0.1412 | 5.5 |
| 66 | 4.31 | 14.2 | 0.589 | 0.1369 | 2.6 |
| 67 | 4.39 | 14.2 | 0.644 | 0.1407 | 2.8 |
| 68 | 4.46 | 14.1 | 0.640 | 0.1366 | 2.8 |
| 69 | 4.53 | 14.1 | 0.747 | 0.1573 | 3.0 |
| 70 | 4.63 | 14.1 | 0.871 | 0.1644 | 4.1 |
| 71 | 4.73 | 14.1 | 0.913 | 0.1809 | 4.1 |
| 72 | 4.82 | 14.0 | 1.002 | 0.1936 | 5.4 |
| 73 | 4.91 | 14.0 | 0.832 | 0.1910 | 5.0 |
| 74 | 4.96 | 14.0 | 0.774 | 0.1745 | 4.0 |
| 75 | 5.06 | 14.0 | 0.609 | 0.1912 | 1.7 |
| 76 | 5.15 | 13.9 | 0.519 | 0.2396 | 1.1 |
| 77 | 5.43 | 13.9 | 1.034 | 0.6258 | 1.5 |
| 78 | 5.60 | 13.8 | 1.379 | 0.5701 | 3.1 |
| 79 | 5.91 | 13.7 | 1.412 | 0.4926 | 4.4 |
| 80 | 6.03 | 13.7 | 1.269 | 0.4318 | 5.7 |
| 81 | 6.16 | 13.6 | 1.072 | 0.2909 | 4.5 |
| 82 | 6.21 | 13.6 | 1.032 | 0.2724 | 5.4 |
| 83 | 6.32 | 13.6 | 0.931 | 0.2929 | 3.1 |
| 84 | 6.38 | 13.5 | 0.618 | 0.2840 | 1.2 |
| 85 | 6.52 | 13.5 | 0.961 | 0.2488 | 4.6 |
| 86 | 6.57 | 13.5 | 0.917 | 0.2462 | 3.5 |
| 87 | 6.63 | 13.4 | 0.974 | 0.2974 | 3.5 |
| 88 | 6.69 | 13.4 | 1.024 | 0.3383 | 3.0 |
| 89 | 7.16 | 13.2 | 0.796 | 0.9654 | 0.7 |
| 90 | 7.37 | 13.2 | 1.001 | 1.0556 | 0.9 |
| 91 | 7.80 | 13.0 | 1.672 | 0.9316 | 2.5 |
| 92 | 7.91 | 12.9 | 1.572 | 0.9183 | 2.1 |
| 93 | 8.04 | 12.9 | 1.213 | 0.9510 | 1.4 |
| 94 | 8.13 | 12.8 | 1.345 | 0.9420 | 1.8 |
| 95 | 8.38 | 12.7 | 0.860 | 0.9763 | 0.6 |
| 96 | 8.55 | 12.7 | 0.855 | 0.8841 | 0.7 |
| 97 | 9.08 | 12.4 | 0.615 | 0.6542 | 0.5 |
| 98 | 9.19 | 12.4 | 0.638 | 0.6662 | 0.5 |
| 99 | 9.26 | 12.3 | 0.458 | 0.6058 | 0.3 |
| 100 | 9.32 | 12.3 | 0.514 | 0.6294 | 0.4 |
| 101 | 9.38 | 12.3 | 0.438 | 0.6128 | 0.3 |
| 102 | 9.44 | 12.2 | 0.469 | 0.6487 | 0.3 |
| 103 | 9.53 | 12.2 | 0.544 | 0.7026 | 0.3 |
| 104 | 9.64 | 12.1 | 0.689 | 0.6887 | 0.6 |
| 105 | 9.83 | 12.1 | 0.543 | 0.4472 | 0.5 |
| 106 | 9.92 | 12.0 | 0.515 | 0.4412 | 0.5 |
| 107 | 10.09 | 11.9 | 0.604 | 0.4512 | 0.6 |
| 108 | 10.19 | 11.9 | 0.640 | 0.4853 | 0.6 |
| 109 | 10.38 | 11.8 | 0.482 | 0.5120 | 0.4 |
| 110 | 10.46 | 11.7 | 0.477 | 0.5162 | 0.4 |
| 111 | 10.53 | 11.7 | 0.423 | 0.5324 | 0.3 |
| 112 | 10.62 | 11.7 | 0.540 | 0.5292 | 0.5 |
| 113 | 11.04 | 11.4 | 0.867 | 0.4663 | 1.4 |
| 114 | 11.13 | 11.4 | 0.739 | 0.4586 | 1.0 |
| 115 | 11.22 | 11.4 | 0.743 | 0.4819 | 1.1 |
| 116 | 11.29 | 11.3 | 0.644 | 0.5345 | 0.8 |
| 117 | 11.37 | 11.3 | 0.536 | 0.5514 | 0.4 |
| 118 | 11.45 | 11.2 | 0.588 | 0.5761 | 0.5 |
| 119 | 11.52 | 11.2 | 0.481 | 0.5774 | 0.3 |
| 120 | 11.58 | 11.2 | 0.522 | 0.5330 | 0.4 |
| 121 | 11.65 | 11.1 | 0.591 | 0.5329 | 0.7 |
| 122 | 11.72 | 11.1 | 0.483 | 0.4997 | 0.3 |
| 123 | 11.79 | 11.1 | 0.620 | 0.4968 | 0.6 |
| 124 | 11.87 | 11.0 | 0.601 | 0.4807 | 0.5 |
| 125 | 12.00 | 10.9 | 0.713 | 0.4880 | 0.7 |
| 126 | 12.09 | 10.9 | 0.838 | 0.4898 | 0.9 |
| 127 | 12.23 | 10.8 | 0.706 | 0.4961 | 0.7 |
| 128 | 12.36 | 10.8 | 0.709 | 0.5253 | 0.7 |
| 129 | 12.57 | 10.6 | 0.706 | 0.5730 | 0.7 |
| 130 | 12.69 | 10.6 | 0.535 | 0.5488 | 0.4 |
| 131 | 12.79 | 10.5 | 0.579 | 0.5130 | 0.4 |
| 132 | 12.86 | 10.5 | 0.561 | 0.4956 | 0.5 |
| 133 | 12.94 | 10.4 | 0.628 | 0.4994 | 0.6 |
| 134 | 13.05 | 10.4 | 0.913 | 0.5169 | 1.2 |
| 135 | 13.23 | 10.3 | 1.199 | 0.5673 | 2.6 |
| 136 | 13.39 | 10.2 | 1.206 | 0.5637 | 2.1 |
| 137 | 13.72 | 10.0 | 0.675 | 0.5798 | 0.5 |
| 138 | 13.81 | 10.0 | 0.729 | 0.5874 | 0.6 |
| 139 | 13.91 | 9.9 | 0.663 | 0.5662 | 0.5 |
| 140 | 13.99 | 9.9 | 0.680 | 0.5712 | 0.5 |
| 141 | 14.44 | 9.6 | 0.961 | 0.4846 | 1.2 |
| 142 | 14.76 | 9.5 | 0.600 | 0.4276 | 0.6 |
| 143 | 14.92 | 9.4 | 0.682 | 0.4356 | 0.8 |
| 144 | 15.39 | 9.1 | 0.564 | 0.3634 | 0.6 |
| 145 | 15.51 | 9.0 | 0.682 | 0.3635 | 0.8 |
| 146 | 15.69 | 8.9 | 0.676 | 0.3611 | 0.7 |
| 147 | 16.44 | 8.5 | 0.285 | 0.3207 | 0.1 |
| 148 | 16.62 | 8.4 | 0.515 | 0.3059 | 0.6 |
| 149 | 16.82 | 8.3 | 0.728 | 0.2941 | 1.3 |
| 150 | 17.23 | 8.1 | 0.402 | 0.2361 | 0.5 |
| 151 | 17.78 | 7.8 | 0.397 | 0.2014 | 0.5 |
| 152 | 17.88 | 7.8 | 0.312 | 0.2113 | 0.3 |
| 153 | 17.95 | 7.7 | 0.157 | 0.2103 | 0.1 |
| 154 | 17.98 | 7.7 | 0.250 | 0.1797 | 0.2 |
| 155 | 18.21 | 7.6 | 0.232 | 0.2004 | 0.2 |
| 156 | 18.25 | 7.6 | 0.408 | 0.1913 | 0.6 |

The heat capacity comes to 2.00 MJ/(m³ K), and the last column to 0.838 W/(m K). The mean mode moves at 0.66 km/s and has a width of 0.29 THz, against a mean spacing between branches of 18.44/156 = 0.12 THz. Weighted by the particle conductivity, the median speed is 1.59 km/s, the median lifetime 5.5 ps and the median mean free path 6.4 nm.

#### The conductivity

Conductivities are in W/(m K). x, y and z are the Cartesian axes in which the conventional cell's unit vectors are a = (1.000, 0.001, 0.001), b = (0.081, 0.997, 0.000), c = (0.108, 0.073, 0.991).

| T (K) | xx | yy | zz | yz | xz | xy | Mean as particles | Mean between branches | Mean in total | Width ÷ frequency, capped at 100%, mean by heat capacity |
| --- | --- | --- | --- | --- | --- | --- | --- | --- | --- | --- |
| 50 | 5.992 | 4.519 | 5.790 | 0.557 | −0.971 | −0.219 | 5.352 | 0.082 | 5.434 | 0.4% |
| 100 | 3.398 | 2.215 | 2.590 | 0.274 | −0.440 | −0.041 | 2.530 | 0.205 | 2.734 | 1.2% |
| 150 | 2.520 | 1.597 | 1.773 | 0.203 | −0.308 | −0.003 | 1.672 | 0.292 | 1.963 | 2.1% |
| 200 | 2.067 | 1.320 | 1.412 | 0.175 | −0.249 | 0.010 | 1.253 | 0.347 | 1.600 | 2.9% |
| 300 | 1.597 | 1.054 | 1.072 | 0.152 | −0.189 | 0.017 | 0.838 | 0.403 | 1.241 | 4.4% |
| 400 | 1.350 | 0.918 | 0.903 | 0.140 | −0.156 | 0.018 | 0.631 | 0.426 | 1.057 | 5.8% |
| 500 | 1.195 | 0.832 | 0.799 | 0.132 | −0.135 | 0.018 | 0.506 | 0.436 | 0.942 | 7.3% |
| 600 | 1.087 | 0.772 | 0.728 | 0.126 | −0.120 | 0.017 | 0.422 | 0.440 | 0.862 | 8.7% |
| 750 | 0.974 | 0.708 | 0.654 | 0.118 | −0.103 | 0.017 | 0.338 | 0.441 | 0.779 | 10.9% |
| 900 | 0.895 | 0.663 | 0.603 | 0.112 | −0.092 | 0.016 | 0.282 | 0.439 | 0.721 | 13.1% |

At 300 K the principal values are 0.881, 1.18 and 1.66, and the terms between branches give 32% of the mean. From 300 to 600 K the mean goes as T to the power −0.53, where particles with a classical heat capacity would give −1. The value at 50 K hangs on few modes, and is the least sure.

With the heat capacity C, the mean conductivity gives the diffusivity κ/C, which sets how fast a change of temperature spreads, and the effusivity √(κC), which sets how much heat a surface takes up.

| T (K) | κ (W/(m K)) | C (MJ/(m³ K)) | Diffusivity (mm²/s) | Effusivity (W √s/(m² K)) |
| --- | --- | --- | --- | --- |
| 100 | 2.73 | 1.19 | 2.30 | 1800 |
| 300 | 1.24 | 2.00 | 0.622 | 1570 |
| 600 | 0.862 | 2.21 | 0.390 | 1380 |

#### Which phonons carry it

| Frequency (THz) | Particle conductivity at 300 K (mW/(m K)) |
| --- | --- |
| 0.00 to 0.92 | 378.8 |
| 0.92 to 1.84 | 188.7 |
| 1.84 to 2.76 | 37.0 |
| 2.76 to 3.69 | 72.9 |
| 3.69 to 4.61 | 42.6 |
| 4.61 to 5.53 | 28.7 |
| 5.53 to 6.45 | 29.9 |
| 6.45 to 7.37 | 12.9 |
| 7.37 to 8.29 | 7.4 |
| 8.29 to 9.22 | 3.0 |
| 9.22 to 10.14 | 3.8 |
| 10.14 to 11.06 | 4.3 |
| 11.06 to 11.98 | 6.2 |
| 11.98 to 12.90 | 4.6 |
| 12.90 to 13.82 | 7.6 |
| 13.82 to 14.75 | 2.1 |
| 14.75 to 15.67 | 2.7 |
| 15.67 to 16.59 | 0.9 |
| 16.59 to 17.51 | 2.3 |
| 17.51 to 18.43 | 1.8 |

| Mean free path up to (nm) | Share of the particle conductivity |
| --- | --- |
| 0.12 | 0.2% |
| 0.24 | 1.6% |
| 0.48 | 6.2% |
| 0.96 | 12.6% |
| 1.9 | 28.1% |
| 3.9 | 42.5% |
| 7.7 | 52.3% |
| 15 | 60.0% |
| 31 | 69.0% |
| 62 | 79.3% |
| 124 | 95.9% |

Walls a distance L apart add a rate of about v/L to each mode. This is the mean conductivity with them, taking the terms between branches as unchanged, beside that of an isotopically pure crystal.

| T (K) | Large crystal | L = 10 nm | L = 30 nm | L = 100 nm | L = 1,000 nm | No isotopes |
| --- | --- | --- | --- | --- | --- | --- |
| 100 | 2.73 | 0.981 | 1.39 | 1.84 | 2.50 | 2.75 |
| 300 | 1.24 | 0.854 | 0.978 | 1.10 | 1.22 | 1.24 |
| 600 | 0.862 | 0.712 | 0.769 | 0.818 | 0.856 | 0.863 |

#### Convergence

At 300 K, as means over directions in W/(m K):

| Run | Wave vectors | Range of the constants (Å) | As particles | Between branches | Total |
| --- | --- | --- | --- | --- | --- |
| Main | 126 | 5.85 | 0.838 | 0.403 | 1.241 |
| Coarser mesh | 30 | 5.85 | 0.801 | 0.432 | 1.233 |
| Coarser mesh and shorter range | 30 | 4.80 | 0.765 | 0.432 | 1.198 |

The bar below also uses the test against r²SCAN+rVV10 that was made for the thermal expansion, in which the potential's harmonic forces were 0.97 times DFT's, and its anharmonic ones 1.00 times.

The runs' differences give an error bar on the mean at 300 K. Where the finer mesh gives more, what a mesh misses is taken to go as its spacing. The particle part goes as the harmonic constants to the power 3.5, over the square of the cubic ones, and the coherence roughly as the root of the harmonic ones. Scaling each set to match DFT's forces gives the last two rows.

| Source | Arithmetic | Change (W/(m K)) |
| --- | --- | --- |
| Mesh, carried on to an endless one | (1.241 − 1.233)/(∛(126/30) − 1) | 0.013 |
| Range of the constants | 1.198 − 1.233 | −0.035 |
| The potential against DFT, in the particle part | 0.838 × (1.00²/0.97^3.5 − 1) | 0.094 |
| The potential against DFT, in the coherence | 0.403 × (1/√0.97 − 1) | 0.006 |

The root of the sum of their squares is 0.101 W/(m K).

A finite mesh misses the longest sound waves, and relaxation times treat collisions that keep the crystal momentum as if they resisted the flow. Both tend to make the value too low, and leaving out four-phonon scattering and defects makes it too high.

### The polymorph's values

| T (K) | Mean over directions (W/(m K)) | Share from coherence between branches | Spread among orderings |
| --- | --- | --- | --- |
| 100 | 2.88 | 6% | 0.33 |
| 200 | 1.66 | 18% | 0.14 |
| 300 | 1.28 | 29% | 0.081 |
| 600 | 0.873 | 47% | 0.028 |
| 900 | 0.725 | 57% | 0.014 |

At 300 K the mean is 1.28 ± 0.13 W/(m K). That bar is the mean's alone, and covers the mesh and the range of the third-order constants, and the potential's difference from DFT. It doesn't cover the harmonic supercell's size, four-phonon scattering, the shift of frequencies with temperature or defects, which may matter more.

At 300 K ordering F3-20 conducts 1.56, 1.03 and 1.05 W/(m K) along its conventional axes a, b and c. Half of its particle part comes from mean free paths under 6.3 nm, and grains of 30 nm would bring the average over the orderings down to 1.01 W/(m K).

The error bar is the weighted mean of the orderings' own, which are 0.092 for ordering F3-20, 0.207 for ordering F3-1 and 0.101 for ordering F3-38. With the force constants interpolated between the supercell's own wave vectors, ordering F3-20 has imaginary modes down to 0.27i THz, which are left out of any sum that meets them. At q = (0, 1/6, −1/6) in the conventional cell's reciprocal axes, interpolation gives 0.27i THz, and a supercell that holds that wave vector gives 0.41 THz. So that mode is an artefact of the interpolation. With the force constants interpolated between the supercell's own wave vectors, ordering F3-1 has imaginary modes down to 0.09i THz, which are left out of any sum that meets them. At q = (−1/26, −1/26, 1/26) in the primitive cell's reciprocal axes, interpolation gives 0.09i THz, and a supercell that holds that wave vector gives 0.26 THz. So that mode is an artefact of the interpolation. With the force constants interpolated between the supercell's own wave vectors, ordering F3-38 has imaginary modes down to 0.27i THz, which are left out of any sum that meets them. At q = (0, 1/6, −1/6) in the conventional cell's reciprocal axes, interpolation gives 0.27i THz, and a supercell that holds that wave vector gives 0.41 THz. So that mode is an artefact of the interpolation. In ordering F3-20 42% of the rms force at 600 K isn't harmonic, so its values at that temperature and above are rough. In ordering F3-1 42% of the rms force at 600 K isn't harmonic, so its values at that temperature and above are rough. In ordering F3-38 46% of the rms force at 600 K isn't harmonic, so its values at that temperature and above are rough. No separate long-range electric term is added to the phonons, so the splitting of longitudinal from transverse optical modes is missing at Γ and rough near it. The values are for a perfect crystal, and assume that the phase survives at each temperature.



Further known sources of error: the mesh of k-points or wave vectors.

## Powder patterns and thermal motion of polymorph F3

DFT here is VASP in r²SCAN+rVV10.

The phonons here are calculated in the learned interatomic potential that was used for the structure search.

A powder pattern is how a laboratory would recognise the phase. The lines' places follow from the cell by Bragg's law, λ = 2d sin θ, and their strengths from the structure factor F = Σ f·exp(−2π² g·U·g)·exp(2πi g·r), summed over the atoms. Here g is the reciprocal vector of length 1/d, r an atom's place, U its tensor of mean square displacements, and f its scattering strength. For X-rays f starts at the atomic number and falls with sin θ/λ, and for neutrons it's a fixed length, which doesn't grow with the atomic number. Both come from standard tables for neutral, natural atoms. The wavelength is set to λ = 1.5406 Å (copper Kα₁) throughout.

Polymorph F3 is an ensemble of orderings. Patterns were simulated for ordering F3-20 (P1, 52 atoms), ordering F3-1 (P-1, 52 atoms) and ordering F3-38 (P1, 52 atoms), which stand for 52%, 33% and 15% of its weight at 300 K, each for itself and for any uncalculated orderings that are assigned to it. The drawn pattern is their sum with those weights. Each is a periodic ordering, so disorder within a crystal isn't included.

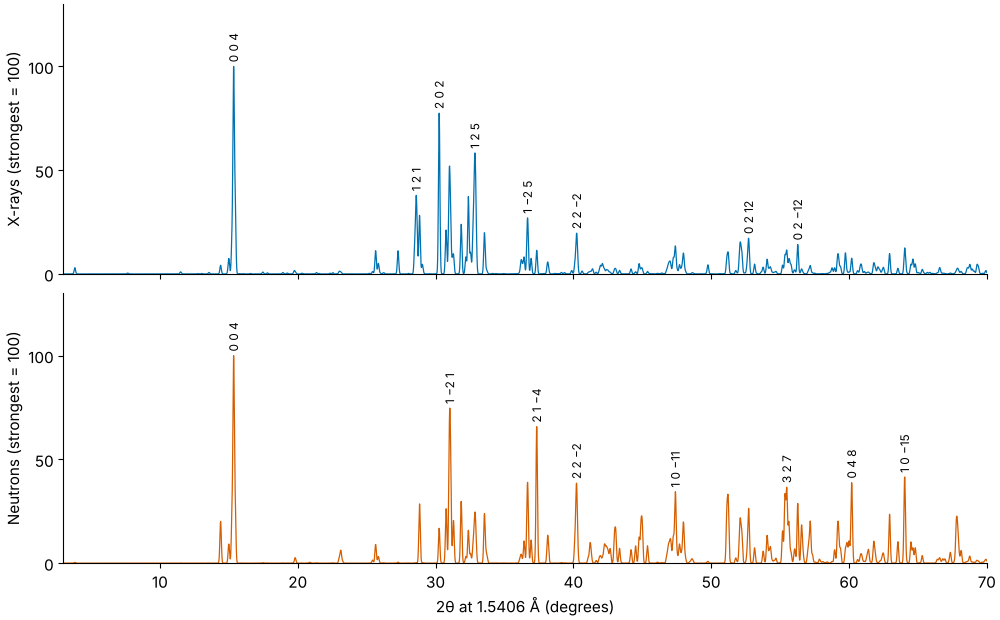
The calculated powder pattern of ordering F3-20, ordering F3-1 and ordering F3-38, added by their weights as separate crystallites, for X-rays (top) and neutrons (bottom). Lines are given a full width of 0.12°, and some strong peaks are labelled, in the conventional cell of ordering F3-20, by the reflection that adds the most at their top.

### Ordering F3-20

DFT's static cell, in P1, has a = 5.954, b = 6.950 and c = 23.105 Å, with α = 85.3°, β = 83.7° and γ = 85.4°. The thermal strain comes from the learned potential's phonons in twelve strained cells. To first order it is the elastic compliance times Σ E·γ/V, where E is a mode's energy with its zero-point part, γ its Grüneisen tensor and V the volume. At 300 K that gives 0.64%, 0.49% and 0.66% along a, b and c. The cell then has a = 5.992, b = 6.984 and c = 23.257 Å, with α = 85.5°, β = 83.8° and γ = 85.4°, which is 1.8% larger in volume. The fractional coordinates are left as DFT's.

#### Thermal motion

An atom of mass m has U = Σ E·e·e*/(m·ω²), averaged over the mesh's wave vectors and summed over the branches, where E is a mode's energy with its zero-point part and e the atom's part of its eigenvector. These come from the learned potential's harmonic phonons, on a mesh of 12×10×2. A finite mesh misses a little of the longest waves' motion. At 300 K the distinct sites have the following, in Å², with B = 8π²U for the mean.

| Element and Wyckoff letter | x | y | z | Least U | Middle | Greatest | Mean U | B |
| --- | --- | --- | --- | --- | --- | --- | --- | --- |
| O a | 0.8901 | 0.4355 | 0.9189 | 0.0088 | 0.0127 | 0.0173 | 0.0129 | 1.02 |
| O a | 0.3527 | 0.0776 | 0.8340 | 0.0087 | 0.0125 | 0.0177 | 0.0130 | 1.02 |
| O a | 0.8241 | 0.7877 | 0.9775 | 0.0086 | 0.0113 | 0.0154 | 0.0117 | 0.93 |
| O a | 0.4197 | 0.7256 | 0.7753 | 0.0083 | 0.0110 | 0.0134 | 0.0109 | 0.86 |
| O a | 0.3419 | 0.5897 | 0.9615 | 0.0079 | 0.0085 | 0.0133 | 0.0099 | 0.78 |
| O a | 0.9016 | 0.9243 | 0.7909 | 0.0078 | 0.0086 | 0.0132 | 0.0099 | 0.78 |
| O a | 0.1419 | 0.9285 | 0.6682 | 0.0085 | 0.0121 | 0.0175 | 0.0127 | 1.00 |
| O a | 0.6079 | 0.5708 | 0.5838 | 0.0086 | 0.0117 | 0.0146 | 0.0116 | 0.92 |
| O a | 0.0739 | 0.2819 | 0.7263 | 0.0082 | 0.0110 | 0.0137 | 0.0110 | 0.87 |
| O a | 0.6640 | 0.2239 | 0.5236 | 0.0084 | 0.0120 | 0.0170 | 0.0125 | 0.98 |
| O a | 0.5922 | 0.0840 | 0.7109 | 0.0078 | 0.0087 | 0.0133 | 0.0099 | 0.78 |
| O a | 0.1513 | 0.4270 | 0.5403 | 0.0080 | 0.0086 | 0.0122 | 0.0096 | 0.76 |
| O a | 0.3795 | 0.4428 | 0.4187 | 0.0082 | 0.0108 | 0.0135 | 0.0109 | 0.86 |
| O a | 0.8627 | 0.0792 | 0.3330 | 0.0082 | 0.0108 | 0.0137 | 0.0109 | 0.86 |
| O a | 0.3268 | 0.7918 | 0.4772 | 0.0084 | 0.0118 | 0.0155 | 0.0119 | 0.94 |
| O a | 0.9120 | 0.7283 | 0.2751 | 0.0085 | 0.0121 | 0.0175 | 0.0127 | 1.00 |
| O a | 0.8406 | 0.5872 | 0.4610 | 0.0077 | 0.0087 | 0.0130 | 0.0098 | 0.77 |
| O a | 0.4006 | 0.9334 | 0.2915 | 0.0077 | 0.0086 | 0.0131 | 0.0098 | 0.78 |
| O a | 0.6290 | 0.9454 | 0.1697 | 0.0085 | 0.0110 | 0.0138 | 0.0111 | 0.87 |
| O a | 0.1079 | 0.5834 | 0.0833 | 0.0085 | 0.0114 | 0.0160 | 0.0120 | 0.94 |
| O a | 0.5793 | 0.2961 | 0.2278 | 0.0085 | 0.0120 | 0.0177 | 0.0127 | 1.00 |
| O a | 0.1683 | 0.2299 | 0.0256 | 0.0085 | 0.0112 | 0.0143 | 0.0113 | 0.90 |
| O a | 0.0909 | 0.0914 | 0.2114 | 0.0077 | 0.0085 | 0.0130 | 0.0098 | 0.77 |
| O a | 0.6504 | 0.4298 | 0.0420 | 0.0076 | 0.0086 | 0.0141 | 0.0101 | 0.80 |
| K a | 0.6216 | 0.7600 | 0.8770 | 0.0095 | 0.0124 | 0.0683 | 0.0301 | 2.38 |
| K a | 0.1225 | 0.7534 | 0.8758 | 0.0082 | 0.0105 | 0.0369 | 0.0185 | 1.46 |
| K a | 0.8737 | 0.2451 | 0.6244 | 0.0098 | 0.0126 | 0.0629 | 0.0284 | 2.25 |
| K a | 0.3715 | 0.2509 | 0.6252 | 0.0082 | 0.0105 | 0.0345 | 0.0177 | 1.40 |
| K a | 0.1205 | 0.7593 | 0.3757 | 0.0097 | 0.0118 | 0.0574 | 0.0263 | 2.07 |
| K a | 0.6204 | 0.7623 | 0.3764 | 0.0082 | 0.0104 | 0.0353 | 0.0180 | 1.42 |
| K a | 0.3692 | 0.2692 | 0.1278 | 0.0095 | 0.0121 | 0.0600 | 0.0272 | 2.15 |
| K a | 0.8721 | 0.2608 | 0.1264 | 0.0082 | 0.0104 | 0.0375 | 0.0187 | 1.48 |
| Ag a | 0.9966 | 0.0095 | 0.0007 | 0.0076 | 0.0157 | 0.0209 | 0.0147 | 1.16 |
| Ag a | 0.2471 | 0.5040 | 0.7505 | 0.0074 | 0.0159 | 0.0230 | 0.0154 | 1.22 |
| Ag a | 0.6214 | 0.2617 | 0.3757 | 0.0073 | 0.0156 | 0.0227 | 0.0152 | 1.20 |
| Ag a | 0.8676 | 0.7617 | 0.1268 | 0.0075 | 0.0157 | 0.0210 | 0.0148 | 1.17 |
| Au a | 0.1212 | 0.2561 | 0.8765 | 0.0070 | 0.0133 | 0.0150 | 0.0118 | 0.93 |
| Au a | 0.3745 | 0.7488 | 0.6267 | 0.0068 | 0.0127 | 0.0141 | 0.0112 | 0.89 |
| Au a | 0.4957 | 0.0084 | 0.5001 | 0.0067 | 0.0127 | 0.0144 | 0.0113 | 0.89 |
| Au a | 0.7456 | 0.5122 | 0.2514 | 0.0067 | 0.0127 | 0.0146 | 0.0113 | 0.90 |
| Pb a | 0.7199 | 0.2275 | 0.7867 | 0.0090 | 0.0120 | 0.0169 | 0.0127 | 1.00 |
| Pb a | 0.5238 | 0.2862 | 0.9658 | 0.0092 | 0.0121 | 0.0173 | 0.0129 | 1.02 |
| Pb a | 0.2470 | 0.0041 | 0.7510 | 0.0061 | 0.0070 | 0.0087 | 0.0073 | 0.57 |
| Pb a | 0.9592 | 0.7279 | 0.5386 | 0.0088 | 0.0130 | 0.0166 | 0.0128 | 1.01 |
| Pb a | 0.7737 | 0.7802 | 0.7155 | 0.0090 | 0.0119 | 0.0158 | 0.0123 | 0.97 |
| Pb a | 0.4964 | 0.5075 | 0.5004 | 0.0062 | 0.0070 | 0.0087 | 0.0073 | 0.58 |
| Pb a | 0.2010 | 0.2319 | 0.2891 | 0.0089 | 0.0117 | 0.0157 | 0.0121 | 0.96 |
| Pb a | 0.0406 | 0.2888 | 0.4625 | 0.0087 | 0.0121 | 0.0154 | 0.0121 | 0.95 |
| Pb a | 0.7457 | 0.0122 | 0.2514 | 0.0061 | 0.0069 | 0.0085 | 0.0072 | 0.57 |
| Pb a | 0.4607 | 0.7302 | 0.0379 | 0.0091 | 0.0119 | 0.0168 | 0.0126 | 1.00 |
| Pb a | 0.2904 | 0.7932 | 0.2136 | 0.0089 | 0.0116 | 0.0163 | 0.0123 | 0.97 |
| Pb a | 0.9955 | 0.5097 | 0.0019 | 0.0061 | 0.0070 | 0.0089 | 0.0073 | 0.58 |

| T (K) | Mean U of O | Mean U of K | Mean U of Ag | Mean U of Au | Mean U of Pb |
| --- | --- | --- | --- | --- | --- |
| 0 | 0.0035 | 0.0039 | 0.0021 | 0.0013 | 0.0012 |
| 100 | 0.0053 | 0.0085 | 0.0053 | 0.0040 | 0.0037 |
| 200 | 0.0081 | 0.0157 | 0.0101 | 0.0077 | 0.0072 |
| 300 | 0.0112 | 0.0231 | 0.0150 | 0.0114 | 0.0107 |
| 400 | 0.0145 | 0.0306 | 0.0199 | 0.0152 | 0.0143 |
| 600 | 0.0212 | 0.0457 | 0.0298 | 0.0227 | 0.0214 |
| 900 | 0.0315 | 0.0684 | 0.0447 | 0.0340 | 0.0320 |

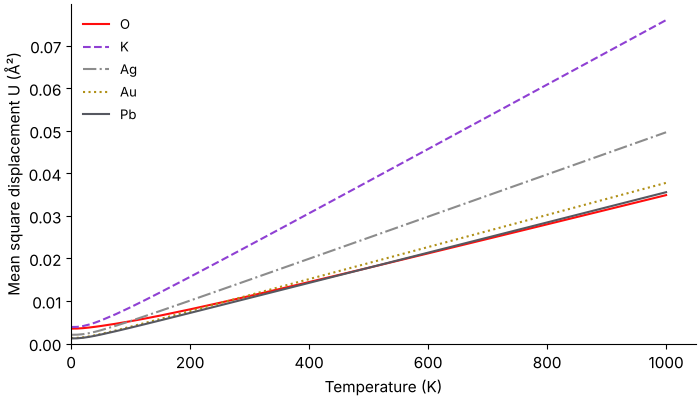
The harmonic mean square displacement along one direction in ordering F3-20, averaged over directions and over each element's atoms. What remains at 0 K is zero-point motion.

#### The strongest X-ray line, worked through

For 2 0 2, d = 2.9510 Å, so 2θ = 30.26° and sin θ/λ = 0.1694 per Å. Each element's sum is over its atoms in the calculated cell of 52, and holds their phases and thermal factors.

| Element | f (electrons) | Sum, real part | Imaginary part |
| --- | --- | --- | --- |
| O | 6.14 | −17.859 | 0.595 |
| K | 14.66 | 7.808 | −0.247 |
| Ag | 40.00 | 3.864 | −0.166 |
| Au | 69.80 | 3.876 | −0.103 |
| Pb | 72.01 | 11.690 | −0.389 |

Adding f times each sum gives |F| = 1272.3 electrons. The line's strength is |F|² times the number of equivalent reflections, 2, times the Lorentz and polarisation factor (1 + cos²2θ)/(sin²θ·cos θ) = 26.5. Neutrons have the same form without the factor 1 + cos²2θ.

#### Lines

From 2θ = 3.1° to 70°, 171 distinct reflections reach 1% of the strongest for X-rays or for neutrons. These are the 150 strongest. Reflections that overlap are listed apart.

| h k l | d (Å) | 2θ (°) | Equivalents | X-ray F (electrons) | X-ray strength (strongest = 100) | Neutron F (fm) | Neutron strength (strongest = 100) |
| --- | --- | --- | --- | --- | --- | --- | --- |
| 0 0 1 | 23.0614 | 3.83 | 2 | 34.1 | 4.8 | 1.9 | 0.6 |
| 0 0 3 | 7.6871 | 11.50 | 2 | 72.2 | 2.4 | 3.4 | 0.2 |
| 0 1 2 | 6.1438 | 14.41 | 2 | 136.9 | 5.4 | 46.6 | 27.8 |
| 1 0 1 | 5.9020 | 15.00 | 2 | 189.1 | 9.5 | 32.8 | 12.7 |
| 0 1 −2 | 5.7710 | 15.34 | 2 | 603.5 | 92.7 | 94.1 | 100.0 |
| 0 0 4 | 5.7654 | 15.36 | 2 | 603.4 | 92.4 | 93.9 | 99.4 |
| 1 0 −2 | 5.0727 | 17.47 | 2 | 103.9 | 2.1 | 8.0 | 0.6 |
| 1 −1 3 | 3.8455 | 23.11 | 2 | 94.6 | 1.0 | 35.9 | 6.5 |
| 1 0 5 | 3.8399 | 23.14 | 2 | 89.2 | 0.9 | 35.4 | 6.3 |
| 0 2 0 | 3.4721 | 25.64 | 2 | 352.0 | 10.9 | 47.9 | 9.5 |
| 0 1 6 | 3.4684 | 25.66 | 2 | 351.9 | 10.9 | 47.6 | 9.4 |
| 0 1 −6 | 3.2664 | 27.28 | 2 | 431.5 | 14.4 | 13.6 | 0.7 |
| −1 1 5 | 3.1208 | 28.58 | 2 | 710.4 | 35.2 | 7.7 | 0.2 |
| 1 2 1 | 3.1173 | 28.61 | 2 | 713.6 | 35.5 | 8.1 | 0.2 |
| 1 1 −5 | 3.0931 | 28.84 | 2 | 725.8 | 36.1 | 109.0 | 39.5 |
| 0 2 4 | 3.0719 | 29.04 | 2 | 297.0 | 5.9 | 10.3 | 0.3 |
| 2 0 2 | 2.9510 | 30.26 | 2 | 1272.3 | 100.0 | 87.5 | 23.2 |
| 0 2 −4 | 2.8855 | 30.97 | 2 | 632.5 | 23.5 | 69.7 | 14.1 |
| 0 0 8 | 2.8827 | 31.00 | 2 | 633.2 | 23.5 | 69.7 | 14.1 |
| 1 −2 1 | 2.8818 | 31.01 | 2 | 876.7 | 45.1 | 176.5 | 90.4 |
| 1 1 7 | 2.8748 | 31.08 | 2 | 878.5 | 45.0 | 177.2 | 90.6 |
| 2 0 −2 | 2.8075 | 31.85 | 2 | 539.5 | 16.1 | 88.5 | 21.6 |
| 2 1 0 | 2.8052 | 31.88 | 2 | 529.3 | 15.5 | 87.1 | 20.9 |
| 1 0 −7 | 2.7629 | 32.38 | 2 | 813.8 | 35.4 | 77.7 | 16.1 |
| 1 2 −3 | 2.7626 | 32.38 | 2 | 819.6 | 35.9 | 78.3 | 16.4 |
| −1 2 3 | 2.7277 | 32.81 | 2 | 1119.2 | 65.0 | 105.9 | 29.3 |
| 1 2 5 | 2.7221 | 32.88 | 2 | 1117.3 | 64.5 | 106.7 | 29.6 |
| 1 −1 7 | 2.6693 | 33.55 | 2 | 697.4 | 24.1 | 108.2 | 29.3 |
| 2 −1 0 | 2.6626 | 33.63 | 2 | 216.4 | 2.3 | 48.4 | 5.8 |
| 2 1 4 | 2.6575 | 33.70 | 2 | 228.6 | 2.6 | 50.2 | 6.2 |
| 2 −1 4 | 2.4796 | 36.20 | 2 | 396.9 | 6.6 | 44.1 | 4.2 |
| 2 0 6 | 2.4771 | 36.23 | 2 | 388.0 | 6.3 | 45.4 | 4.5 |
| 1 −2 5 | 2.4501 | 36.65 | 2 | 852.5 | 29.6 | 147.0 | 46.0 |
| 1 0 9 | 2.4463 | 36.71 | 2 | 858.0 | 29.9 | 147.6 | 46.2 |
| 2 1 −4 | 2.4061 | 37.34 | 2 | 616.0 | 14.8 | 211.7 | 92.1 |
| −2 1 4 | 2.3594 | 38.11 | 2 | 330.6 | 4.1 | 74.5 | 11.0 |
| 2 2 2 | 2.3552 | 38.18 | 2 | 334.2 | 4.2 | 74.8 | 11.0 |
| 2 0 −6 | 2.2413 | 40.20 | 2 | 657.8 | 14.4 | 145.9 | 38.3 |
| 2 2 −2 | 2.2395 | 40.24 | 2 | 646.1 | 13.8 | 144.3 | 37.4 |
| 0 3 −2 | 2.2391 | 40.24 | 2 | 416.9 | 5.8 | 8.2 | 0.1 |
| 0 1 10 | 2.2364 | 40.29 | 2 | 417.3 | 5.8 | 8.5 | 0.1 |
| −1 2 7 | 2.1897 | 41.19 | 2 | 190.4 | 1.1 | 77.8 | 10.4 |
| 1 3 3 | 2.1876 | 41.23 | 2 | 183.8 | 1.1 | 78.7 | 10.7 |
| −1 1 9 | 2.1798 | 41.39 | 2 | 270.9 | 2.3 | 4.4 | 0.0 |
| 1 3 −1 | 2.1794 | 41.40 | 2 | 268.0 | 2.2 | 3.0 | 0.0 |
| 2 −2 2 | 2.1552 | 41.88 | 2 | 305.8 | 2.8 | 56.3 | 5.3 |
| 2 1 8 | 2.1502 | 41.98 | 2 | 311.1 | 2.9 | 57.4 | 5.5 |
| 0 2 −8 | 2.1446 | 42.10 | 2 | 388.5 | 4.5 | 35.9 | 2.1 |
| 0 1 −10 | 2.1437 | 42.12 | 2 | 387.8 | 4.5 | 36.0 | 2.1 |
| 1 2 −7 | 2.1353 | 42.29 | 2 | 78.6 | 0.2 | 55.9 | 5.1 |
| 1 1 −9 | 2.1351 | 42.30 | 2 | 83.4 | 0.2 | 56.7 | 5.3 |
| −2 2 2 | 2.1308 | 42.39 | 2 | 323.4 | 3.1 | 83.9 | 11.5 |
| 2 2 6 | 2.1255 | 42.50 | 2 | 329.9 | 3.2 | 85.3 | 11.9 |
| −1 3 1 | 2.1026 | 42.98 | 2 | 369.3 | 3.9 | 130.2 | 27.1 |
| 1 2 9 | 2.0981 | 43.08 | 2 | 365.5 | 3.8 | 130.6 | 27.2 |
| 0 3 6 | 2.0479 | 44.19 | 2 | 344.8 | 3.2 | 78.7 | 9.4 |
| 2 −1 8 | 2.0228 | 44.77 | 2 | 491.3 | 6.3 | 106.2 | 16.8 |
| 1 −3 3 | 2.0170 | 44.90 | 2 | 395.3 | 4.1 | 154.1 | 35.2 |
| 1 1 11 | 2.0128 | 45.00 | 2 | 390.4 | 3.9 | 153.0 | 34.5 |
| −1 3 5 | 1.9363 | 46.89 | 2 | 501.0 | 5.9 | 90.8 | 11.3 |
| 1 3 7 | 1.9333 | 46.96 | 2 | 505.0 | 6.0 | 91.0 | 11.3 |
| 0 3 −6 | 1.9237 | 47.21 | 2 | 298.1 | 2.1 | 65.1 | 5.8 |
| 2 −2 6 | 1.9228 | 47.23 | 2 | 561.5 | 7.3 | 87.1 | 10.3 |
| 0 0 12 | 1.9218 | 47.26 | 2 | 297.3 | 2.0 | 65.5 | 5.8 |
| 2 0 10 | 1.9200 | 47.31 | 2 | 552.2 | 7.0 | 85.9 | 10.0 |
| 1 3 −5 | 1.9165 | 47.40 | 2 | 730.5 | 12.2 | 156.2 | 32.9 |
| 1 0 −11 | 1.9160 | 47.41 | 2 | 729.0 | 12.2 | 156.4 | 33.0 |
| 1 −2 9 | 1.9141 | 47.46 | 2 | 17.3 | 0.0 | 45.7 | 2.8 |
| 1 −1 11 | 1.9130 | 47.49 | 2 | 14.9 | 0.0 | 46.3 | 2.9 |
| −2 1 8 | 1.8953 | 47.96 | 2 | 468.8 | 4.9 | 90.7 | 10.9 |
| 2 1 −8 | 1.8947 | 47.98 | 2 | 476.2 | 5.1 | 88.3 | 10.3 |
| 2 2 −6 | 1.8944 | 47.99 | 2 | 468.6 | 4.9 | 87.3 | 10.1 |
| 2 3 0 | 1.8932 | 48.02 | 2 | 463.6 | 4.8 | 90.2 | 10.7 |
| 3 1 5 | 1.8723 | 48.59 | 2 | 55.7 | 0.1 | 37.2 | 1.8 |
| 3 1 −3 | 1.8308 | 49.76 | 2 | 528.2 | 5.7 | 30.5 | 1.2 |
| −3 1 3 | 1.7845 | 51.15 | 2 | 729.5 | 10.3 | 173.8 | 35.9 |
| 3 2 3 | 1.7815 | 51.24 | 2 | 736.9 | 10.4 | 175.4 | 36.4 |
| 3 0 −5 | 1.7553 | 52.06 | 2 | 710.4 | 9.4 | 112.6 | 14.6 |
| 3 2 −1 | 1.7537 | 52.11 | 2 | 725.3 | 9.7 | 115.2 | 15.3 |
| 1 −3 7 | 1.7525 | 52.15 | 2 | 657.7 | 8.0 | 95.2 | 10.4 |
| 1 0 13 | 1.7499 | 52.23 | 2 | 660.0 | 8.0 | 95.0 | 10.4 |
| 0 4 0 | 1.7360 | 52.68 | 2 | 1003.6 | 18.2 | 165.7 | 31.1 |
| 0 2 12 | 1.7342 | 52.74 | 2 | 1004.5 | 18.2 | 165.9 | 31.1 |
| 0 4 4 | 1.6957 | 54.03 | 2 | 653.8 | 7.3 | 116.7 | 14.8 |
| 0 3 10 | 1.6947 | 54.07 | 2 | 650.7 | 7.2 | 115.2 | 14.4 |
| 2 −3 4 | 1.6913 | 54.19 | 2 | 443.8 | 3.3 | 89.5 | 8.6 |
| 2 1 12 | 1.6875 | 54.32 | 2 | 440.3 | 3.3 | 89.6 | 8.6 |
| −2 3 4 | 1.6844 | 54.43 | 2 | 292.0 | 1.4 | 46.1 | 2.3 |
| 2 3 8 | 1.6805 | 54.56 | 2 | 298.6 | 1.5 | 47.2 | 2.4 |
| −3 2 1 | 1.6586 | 55.35 | 2 | 1031.9 | 17.2 | 254.8 | 67.9 |
| 3 2 7 | 1.6548 | 55.48 | 2 | 1024.2 | 16.8 | 253.3 | 66.8 |
| 3 −2 3 | 1.6494 | 55.68 | 2 | 642.3 | 6.6 | 87.8 | 8.0 |
| 3 1 9 | 1.6462 | 55.80 | 2 | 646.5 | 6.6 | 87.9 | 8.0 |
| 0 2 −12 | 1.6332 | 56.28 | 2 | 1086.7 | 18.3 | 198.5 | 40.1 |
| 1 −4 1 | 1.6265 | 56.54 | 2 | 272.9 | 1.1 | 94.8 | 9.1 |
| 1 4 −3 | 1.6261 | 56.55 | 2 | 325.1 | 1.6 | 118.2 | 14.1 |
| −1 1 13 | 1.6256 | 56.57 | 2 | 328.8 | 1.7 | 119.6 | 14.4 |
| 1 2 13 | 1.6232 | 56.66 | 2 | 270.9 | 1.1 | 94.5 | 9.0 |
| 2 −2 10 | 1.6098 | 57.17 | 2 | 484.4 | 3.5 | 141.7 | 19.9 |
| 2 −1 12 | 1.6089 | 57.21 | 2 | 475.7 | 3.4 | 140.7 | 19.6 |
| 1 3 −9 | 1.5928 | 57.84 | 2 | 56.5 | 0.0 | 43.7 | 1.9 |
| 1 1 −13 | 1.5924 | 57.86 | 2 | 50.7 | 0.0 | 42.7 | 1.8 |
| 3 −1 9 | 1.5697 | 58.78 | 2 | 492.9 | 3.4 | 31.5 | 0.9 |
| −2 2 10 | 1.5604 | 59.16 | 2 | 945.5 | 12.4 | 171.5 | 27.7 |
| 2 4 2 | 1.5586 | 59.24 | 2 | 951.9 | 12.5 | 172.3 | 27.9 |
| 2 2 −10 | 1.5466 | 59.75 | 2 | 980.8 | 13.0 | 95.1 | 8.4 |
| −3 2 5 | 1.5437 | 59.87 | 2 | 316.0 | 1.3 | 126.4 | 14.8 |
| 3 3 5 | 1.5405 | 60.00 | 2 | 301.1 | 1.2 | 125.0 | 14.4 |
| 0 4 8 | 1.5360 | 60.20 | 2 | 869.4 | 10.1 | 252.5 | 58.5 |
| 3 −2 7 | 1.5218 | 60.82 | 2 | 632.9 | 5.2 | 74.1 | 5.0 |
| 3 0 11 | 1.5199 | 60.90 | 2 | 647.1 | 5.4 | 76.6 | 5.3 |
| −2 1 12 | 1.5122 | 61.25 | 2 | 152.1 | 0.3 | 43.9 | 1.7 |
| 2 4 −2 | 1.5113 | 61.28 | 2 | 162.9 | 0.3 | 44.9 | 1.8 |
| 2 −3 8 | 1.5103 | 61.33 | 2 | 261.4 | 0.9 | 73.5 | 4.8 |
| 1 −2 13 | 1.5085 | 61.41 | 2 | 155.3 | 0.3 | 75.9 | 5.1 |
| 2 0 14 | 1.5080 | 61.44 | 2 | 263.1 | 0.9 | 73.7 | 4.8 |
| −2 3 8 | 1.5005 | 61.78 | 2 | 603.9 | 4.6 | 103.3 | 9.4 |
| 2 4 6 | 1.4980 | 61.89 | 2 | 604.0 | 4.6 | 102.1 | 9.2 |
| 3 0 −9 | 1.4942 | 62.07 | 2 | 545.7 | 3.7 | 14.1 | 0.2 |
| 3 3 −3 | 1.4930 | 62.12 | 2 | 550.7 | 3.8 | 15.0 | 0.2 |
| −1 4 7 | 1.4873 | 62.38 | 2 | 363.4 | 1.6 | 69.7 | 4.2 |
| 1 4 9 | 1.4855 | 62.47 | 2 | 367.1 | 1.7 | 69.2 | 4.2 |
| 4 0 4 | 1.4755 | 62.94 | 2 | 1031.8 | 12.9 | 197.1 | 33.4 |
| 1 4 −7 | 1.4532 | 64.02 | 2 | 918.0 | 9.8 | 224.1 | 42.1 |
| 1 0 −15 | 1.4525 | 64.05 | 2 | 920.8 | 9.9 | 224.0 | 42.0 |
| −2 4 2 | 1.4441 | 64.47 | 2 | 536.3 | 3.3 | 13.0 | 0.1 |
| 2 −4 2 | 1.4409 | 64.63 | 2 | 877.7 | 8.8 | 133.1 | 14.6 |
| 2 3 12 | 1.4406 | 64.65 | 2 | 533.3 | 3.2 | 13.1 | 0.1 |
| 2 2 14 | 1.4374 | 64.81 | 2 | 886.0 | 8.9 | 134.7 | 14.9 |
| 4 0 −4 | 1.4038 | 66.56 | 2 | 453.2 | 2.2 | 45.9 | 1.7 |
| 4 2 0 | 1.4026 | 66.62 | 2 | 436.2 | 2.0 | 43.2 | 1.5 |
| 3 −3 5 | 1.3992 | 66.80 | 2 | 201.6 | 0.4 | 69.5 | 3.8 |
| 3 1 13 | 1.3963 | 66.96 | 2 | 193.0 | 0.4 | 71.3 | 4.0 |
| 0 5 2 | 1.3906 | 67.28 | 2 | 86.8 | 0.1 | 49.6 | 1.9 |
| 0 3 14 | 1.3893 | 67.35 | 2 | 84.3 | 0.1 | 51.2 | 2.0 |
| 2 0 −14 | 1.3815 | 67.78 | 2 | 287.2 | 0.8 | 129.3 | 12.9 |
| 2 4 −6 | 1.3813 | 67.79 | 2 | 289.7 | 0.9 | 129.5 | 13.0 |
| 4 −1 6 | 1.3802 | 67.85 | 2 | 449.8 | 2.1 | 149.4 | 17.2 |
| 4 0 8 | 1.3794 | 67.89 | 2 | 437.0 | 2.0 | 147.6 | 16.8 |
| −1 3 13 | 1.3758 | 68.10 | 2 | 274.0 | 0.8 | 60.2 | 2.8 |
| 1 5 3 | 1.3756 | 68.11 | 2 | 268.1 | 0.7 | 58.0 | 2.6 |
| 0 5 −2 | 1.3674 | 68.57 | 2 | 499.8 | 2.5 | 11.8 | 0.1 |
| 0 2 16 | 1.3658 | 68.66 | 2 | 500.9 | 2.5 | 12.4 | 0.1 |
| 1 5 −1 | 1.3645 | 68.74 | 2 | 212.4 | 0.5 | 56.2 | 2.4 |
| −1 2 15 | 1.3641 | 68.76 | 2 | 210.3 | 0.4 | 56.0 | 2.4 |
| −2 4 6 | 1.3638 | 68.78 | 2 | 684.4 | 4.7 | 43.0 | 1.4 |
| 2 4 10 | 1.3611 | 68.94 | 2 | 676.5 | 4.6 | 40.3 | 1.2 |
| 1 −4 9 | 1.3550 | 69.29 | 2 | 775.2 | 5.9 | 39.0 | 1.1 |
| 1 0 17 | 1.3531 | 69.40 | 2 | 774.2 | 5.9 | 38.6 | 1.1 |
| −3 1 11 | 1.3440 | 69.94 | 2 | 198.9 | 0.4 | 56.4 | 2.4 |

### Ordering F3-1

DFT's static cell, in P-1, has a = 5.955, b = 6.581 and c = 6.910 Å, with α = 62.4°, β = 85.0° and γ = 80.1°. The thermal strain comes from the learned potential's phonons in twelve strained cells. To first order it is the elastic compliance times Σ E·γ/V, where E is a mode's energy with its zero-point part, γ its Grüneisen tensor and V the volume. At 300 K that gives 0.64%, 0.80% and 0.39% along a, b and c. The cell then has a = 5.993, b = 6.634 and c = 6.937 Å, with α = 62.4°, β = 85.0° and γ = 80.0°, which is 1.9% larger in volume. The fractional coordinates are left as DFT's.

#### Thermal motion

An atom of mass m has U = Σ E·e·e*/(m·ω²), averaged over the mesh's wave vectors and summed over the branches, where E is a mode's energy with its zero-point part and e the atom's part of its eigenvector. These come from the learned potential's harmonic phonons, on a mesh of 10×12×10. A finite mesh misses a little of the longest waves' motion. At 300 K the distinct sites have the following, in Å², with B = 8π²U for the mean.

| Element and Wyckoff letter | x | y | z | Least U | Middle | Greatest | Mean U | B |
| --- | --- | --- | --- | --- | --- | --- | --- | --- |
| O i | 0.1990 | 0.9043 | 0.2675 | 0.0084 | 0.0109 | 0.0141 | 0.0111 | 0.88 |
| O i | 0.1883 | 0.6705 | 0.7349 | 0.0087 | 0.0124 | 0.0173 | 0.0128 | 1.01 |
| O i | 0.6947 | 0.8422 | 0.4961 | 0.0077 | 0.0088 | 0.0132 | 0.0099 | 0.78 |
| K h | 0.5002 | 0.5004 | 0.4991 | 0.0095 | 0.0124 | 0.0620 | 0.0280 | 2.21 |
| K g | 0.0002 | 0.5000 | 0.4998 | 0.0084 | 0.0104 | 0.0366 | 0.0185 | 1.46 |
| Ag a | 0.0001 | 0.0002 | 0.9997 | 0.0073 | 0.0156 | 0.0230 | 0.0153 | 1.21 |
| Au c | 0.0001 | 0.5002 | 0.9996 | 0.0070 | 0.0132 | 0.0148 | 0.0117 | 0.92 |
| Pb i | 0.5067 | 0.8564 | 0.7945 | 0.0091 | 0.0119 | 0.0165 | 0.0125 | 0.99 |
| Pb b | 0.0000 | 0.0001 | 0.4999 | 0.0060 | 0.0071 | 0.0087 | 0.0073 | 0.58 |

| T (K) | Mean U of O | Mean U of K | Mean U of Ag | Mean U of Au | Mean U of Pb |
| --- | --- | --- | --- | --- | --- |
| 0 | 0.0035 | 0.0039 | 0.0021 | 0.0013 | 0.0012 |
| 100 | 0.0053 | 0.0086 | 0.0054 | 0.0041 | 0.0038 |
| 200 | 0.0081 | 0.0158 | 0.0103 | 0.0078 | 0.0072 |
| 300 | 0.0113 | 0.0232 | 0.0153 | 0.0117 | 0.0108 |
| 400 | 0.0146 | 0.0308 | 0.0203 | 0.0155 | 0.0143 |
| 600 | 0.0214 | 0.0459 | 0.0304 | 0.0233 | 0.0215 |
| 900 | 0.0317 | 0.0688 | 0.0456 | 0.0349 | 0.0322 |

#### The strongest X-ray line, worked through

For 0 1 1, d = 5.7264 Å, so 2θ = 15.46° and sin θ/λ = 0.0873 per Å. Each element's sum is over its atoms in the calculated cell of 52, and holds their phases and thermal factors.

| Element | f (electrons) | Sum, real part | Imaginary part |
| --- | --- | --- | --- |
| O | 7.41 | 7.030 | 0.150 |
| K | 17.11 | −7.903 | −0.172 |
| Ag | 44.60 | −3.963 | −0.087 |
| Au | 76.01 | 3.966 | 0.084 |
| Pb | 78.57 | 8.599 | 0.186 |

Adding f times each sum gives |F| = 717.4 electrons. The line's strength is |F|² times the number of equivalent reflections, 2, times the Lorentz and polarisation factor (1 + cos²2θ)/(sin²θ·cos θ) = 107.6. Neutrons have the same form without the factor 1 + cos²2θ.

#### Lines

From 2θ = 3.1° to 70°, 163 distinct reflections reach 1% of the strongest for X-rays or for neutrons. These are the 150 strongest. Reflections that overlap are listed apart.

| h k l | d (Å) | 2θ (°) | Equivalents | X-ray F (electrons) | X-ray strength (strongest = 100) | Neutron F (fm) | Neutron strength (strongest = 100) |
| --- | --- | --- | --- | --- | --- | --- | --- |
| 0 0 1 | 6.1470 | 14.40 | 2 | 135.7 | 4.1 | 47.0 | 25.6 |
| 1 0 0 | 5.9023 | 15.00 | 2 | 189.2 | 7.4 | 32.9 | 11.6 |
| 0 1 0 | 5.8123 | 15.23 | 2 | 490.5 | 48.2 | 88.7 | 81.9 |
| 0 1 1 | 5.7264 | 15.46 | 2 | 717.4 | 100.0 | 99.5 | 100.0 |
| 1 1 0 | 4.4925 | 19.75 | 2 | 188.8 | 4.2 | 2.7 | 0.0 |
| 1 1 1 | 4.4725 | 19.83 | 2 | 124.5 | 1.8 | 27.8 | 4.8 |
| 1 −1 0 | 3.8614 | 23.01 | 2 | 207.9 | 3.7 | 43.8 | 8.9 |
| −1 1 1 | 3.8233 | 23.25 | 2 | 24.1 | 0.0 | 27.6 | 3.5 |
| 0 1 −1 | 3.4999 | 25.43 | 2 | 225.0 | 3.5 | 38.3 | 5.6 |
| 0 1 2 | 3.4438 | 25.85 | 2 | 478.7 | 15.4 | 57.2 | 12.2 |
| 0 2 1 | 3.2664 | 27.28 | 2 | 431.7 | 11.1 | 13.4 | 0.6 |
| 1 1 −1 | 3.1306 | 28.49 | 2 | 816.1 | 36.3 | 11.2 | 0.4 |
| 1 1 2 | 3.1104 | 28.68 | 2 | 609.3 | 20.0 | 5.0 | 0.1 |
| 1 2 1 | 3.0940 | 28.83 | 2 | 725.9 | 28.0 | 109.1 | 35.9 |
| 0 0 2 | 3.0735 | 29.03 | 2 | 297.1 | 4.6 | 10.3 | 0.3 |
| 2 0 0 | 2.9511 | 30.26 | 2 | 1273.0 | 77.7 | 87.9 | 21.3 |
| 0 2 0 | 2.9061 | 30.74 | 2 | 661.6 | 20.3 | 74.0 | 14.7 |
| 1 −1 1 | 2.9031 | 30.77 | 2 | 997.3 | 46.0 | 181.4 | 87.8 |
| 0 2 2 | 2.8632 | 31.21 | 2 | 605.8 | 16.5 | 65.5 | 11.2 |
| −1 1 2 | 2.8550 | 31.31 | 2 | 757.1 | 25.6 | 171.8 | 76.3 |
| 2 1 1 | 2.8072 | 31.85 | 2 | 605.4 | 15.7 | 90.9 | 20.7 |
| 2 1 0 | 2.8071 | 31.85 | 2 | 465.2 | 9.3 | 85.6 | 18.3 |
| 1 2 0 | 2.7779 | 32.20 | 2 | 769.3 | 24.8 | 70.9 | 12.3 |
| 1 2 2 | 2.7496 | 32.54 | 2 | 862.6 | 30.5 | 85.0 | 17.4 |
| 1 0 2 | 2.7352 | 32.71 | 2 | 1109.2 | 49.9 | 104.8 | 26.1 |
| 1 0 −2 | 2.7170 | 32.94 | 2 | 1130.4 | 51.0 | 107.6 | 27.2 |
| 2 0 1 | 2.6689 | 33.55 | 2 | 269.1 | 2.8 | 58.8 | 7.9 |
| −1 2 1 | 2.6688 | 33.55 | 2 | 697.5 | 18.7 | 108.4 | 26.7 |
| 2 0 −1 | 2.6520 | 33.77 | 2 | 174.4 | 1.2 | 39.5 | 3.5 |
| 2 −1 0 | 2.4850 | 36.12 | 2 | 251.2 | 2.1 | 58.5 | 6.8 |
| −2 1 1 | 2.4713 | 36.32 | 2 | 533.7 | 9.2 | 31.4 | 1.9 |
| 1 −2 0 | 2.4646 | 36.43 | 2 | 851.1 | 23.2 | 144.3 | 40.7 |
| −1 2 2 | 2.4318 | 36.93 | 2 | 857.4 | 22.9 | 149.6 | 42.6 |
| 2 2 1 | 2.4069 | 37.33 | 2 | 616.9 | 11.6 | 211.8 | 83.7 |
| 2 1 2 | 2.3582 | 38.13 | 2 | 458.3 | 6.1 | 79.3 | 11.3 |
| 2 1 −1 | 2.3581 | 38.13 | 2 | 206.4 | 1.2 | 69.9 | 8.8 |
| 0 1 3 | 2.2877 | 39.35 | 2 | 253.3 | 1.7 | 15.7 | 0.4 |
| 0 2 −1 | 2.2587 | 39.88 | 2 | 429.3 | 4.8 | 9.6 | 0.2 |
| 2 2 0 | 2.2463 | 40.11 | 2 | 711.4 | 13.1 | 148.2 | 36.0 |
| 2 2 2 | 2.2363 | 40.30 | 2 | 594.5 | 9.1 | 142.7 | 33.1 |
| 0 2 3 | 2.2186 | 40.63 | 2 | 406.4 | 4.2 | 7.4 | 0.1 |
| 1 1 −2 | 2.1956 | 41.08 | 2 | 114.3 | 0.3 | 78.1 | 9.6 |
| 1 2 −1 | 2.1945 | 41.10 | 2 | 294.5 | 2.1 | 7.6 | 0.1 |
| 1 1 3 | 2.1839 | 41.31 | 2 | 264.5 | 1.7 | 78.4 | 9.6 |
| 2 −1 1 | 2.1664 | 41.66 | 2 | 214.9 | 1.1 | 56.7 | 4.9 |
| 0 3 1 | 2.1508 | 41.97 | 2 | 529.0 | 6.6 | 24.7 | 0.9 |
| 1 3 1 | 2.1411 | 42.17 | 2 | 12.6 | 0.0 | 54.1 | 4.4 |
| −2 1 2 | 2.1395 | 42.20 | 2 | 402.6 | 3.7 | 57.4 | 4.9 |
| 0 3 2 | 2.1376 | 42.24 | 2 | 247.0 | 1.4 | 47.2 | 3.3 |
| 2 0 2 | 2.1374 | 42.25 | 2 | 352.9 | 2.9 | 89.6 | 12.0 |
| 1 3 2 | 2.1302 | 42.40 | 2 | 149.0 | 0.5 | 58.7 | 5.1 |
| 2 0 −2 | 2.1201 | 42.61 | 2 | 300.4 | 2.0 | 79.6 | 9.3 |
| 1 −1 2 | 2.1168 | 42.68 | 2 | 254.0 | 1.5 | 123.8 | 22.5 |
| −1 1 3 | 2.0857 | 43.35 | 2 | 487.1 | 5.2 | 138.4 | 27.4 |
| 0 0 3 | 2.0490 | 44.16 | 2 | 343.9 | 2.5 | 78.1 | 8.4 |
| 1 −2 1 | 2.0337 | 44.52 | 2 | 393.8 | 3.2 | 152.6 | 31.8 |
| −2 2 1 | 2.0224 | 44.78 | 2 | 490.3 | 4.9 | 105.4 | 15.0 |
| −1 2 3 | 1.9971 | 45.38 | 2 | 392.9 | 3.0 | 155.0 | 31.7 |
| 1 0 3 | 1.9406 | 46.77 | 2 | 520.7 | 5.0 | 96.5 | 11.7 |
| 0 3 0 | 1.9374 | 46.86 | 2 | 396.9 | 2.9 | 71.7 | 6.4 |
| 1 0 −3 | 1.9308 | 47.03 | 2 | 487.2 | 4.3 | 86.5 | 9.3 |
| 2 −2 0 | 1.9307 | 47.03 | 2 | 544.7 | 5.4 | 85.4 | 9.1 |
| 1 3 0 | 1.9287 | 47.08 | 2 | 606.1 | 6.6 | 147.9 | 27.1 |
| −1 3 1 | 1.9188 | 47.34 | 2 | 103.7 | 0.2 | 53.1 | 3.5 |
| −2 2 2 | 1.9117 | 47.52 | 2 | 570.2 | 5.8 | 87.3 | 9.3 |
| 0 3 3 | 1.9088 | 47.60 | 2 | 197.6 | 0.7 | 59.0 | 4.2 |
| −1 3 2 | 1.9079 | 47.63 | 2 | 96.1 | 0.2 | 38.6 | 1.8 |
| 1 3 3 | 1.9051 | 47.70 | 2 | 854.0 | 12.8 | 164.5 | 32.8 |
| 2 2 −1 | 1.9011 | 47.81 | 2 | 502.3 | 4.4 | 96.7 | 11.3 |
| 2 3 1 | 1.8982 | 47.88 | 2 | 637.6 | 7.1 | 103.5 | 12.9 |
| 2 3 2 | 1.8921 | 48.05 | 2 | 308.4 | 1.6 | 71.9 | 6.2 |
| 2 2 3 | 1.8890 | 48.13 | 2 | 432.0 | 3.2 | 84.1 | 8.4 |
| 3 0 1 | 1.8782 | 48.42 | 2 | 98.7 | 0.2 | 37.1 | 1.6 |
| 2 1 −2 | 1.8709 | 48.63 | 2 | 59.3 | 0.1 | 40.4 | 1.9 |
| 3 2 1 | 1.8313 | 49.75 | 2 | 528.6 | 4.5 | 30.6 | 1.1 |
| 3 1 2 | 1.7855 | 51.12 | 2 | 654.5 | 6.4 | 167.4 | 30.2 |
| 3 1 −1 | 1.7816 | 51.24 | 2 | 813.8 | 9.9 | 181.4 | 35.4 |
| 1 −3 0 | 1.7639 | 51.79 | 2 | 551.1 | 4.4 | 89.1 | 8.4 |
| 3 2 0 | 1.7563 | 52.03 | 2 | 638.1 | 5.9 | 97.8 | 10.0 |
| 3 2 2 | 1.7539 | 52.10 | 2 | 796.7 | 9.1 | 129.8 | 17.6 |
| 0 2 −2 | 1.7499 | 52.23 | 2 | 998.8 | 14.2 | 167.6 | 29.3 |
| 2 3 0 | 1.7443 | 52.41 | 2 | 320.4 | 1.5 | 19.8 | 0.4 |
| −1 3 3 | 1.7387 | 52.59 | 2 | 767.1 | 8.3 | 101.9 | 10.7 |
| 0 2 4 | 1.7219 | 53.15 | 2 | 1013.6 | 14.1 | 165.9 | 27.9 |
| 0 1 −3 | 1.7037 | 53.76 | 2 | 761.1 | 7.7 | 124.2 | 15.3 |
| 2 −2 1 | 1.7026 | 53.80 | 2 | 437.8 | 2.6 | 90.9 | 8.2 |
| 2 0 3 | 1.6896 | 54.25 | 2 | 325.0 | 1.4 | 57.2 | 3.2 |
| 0 1 4 | 1.6885 | 54.29 | 2 | 545.5 | 3.9 | 107.5 | 11.3 |
| −2 2 3 | 1.6767 | 54.70 | 2 | 447.6 | 2.6 | 87.9 | 7.5 |
| 3 0 2 | 1.6632 | 55.18 | 2 | 1002.3 | 12.7 | 249.0 | 59.1 |
| 3 −1 1 | 1.6554 | 55.46 | 2 | 763.9 | 7.3 | 99.8 | 9.4 |
| 3 0 −2 | 1.6509 | 55.63 | 2 | 1057.7 | 13.8 | 260.2 | 63.7 |
| 1 1 4 | 1.6464 | 55.79 | 2 | 319.1 | 1.3 | 49.0 | 2.3 |
| −3 1 2 | 1.6404 | 56.02 | 2 | 525.3 | 3.4 | 77.1 | 5.5 |
| 1 −2 2 | 1.6398 | 56.03 | 2 | 279.8 | 1.0 | 97.6 | 8.9 |
| 1 3 −1 | 1.6385 | 56.08 | 2 | 481.9 | 2.8 | 131.9 | 16.2 |
| 0 4 2 | 1.6332 | 56.28 | 2 | 1085.9 | 14.2 | 198.1 | 36.2 |
| 1 3 4 | 1.6145 | 56.99 | 2 | 176.6 | 0.4 | 107.4 | 10.4 |
| −2 3 1 | 1.6128 | 57.06 | 2 | 581.4 | 3.9 | 151.1 | 20.6 |
| −1 2 4 | 1.6110 | 57.13 | 2 | 268.2 | 0.8 | 93.2 | 7.8 |
| −2 3 2 | 1.6054 | 57.35 | 2 | 377.5 | 1.6 | 130.8 | 15.3 |
| −1 1 4 | 1.6012 | 57.51 | 2 | 323.0 | 1.2 | 43.9 | 1.7 |
| 1 4 3 | 1.5866 | 58.09 | 2 | 109.5 | 0.1 | 51.3 | 2.3 |
| −3 2 1 | 1.5695 | 58.79 | 2 | 492.8 | 2.7 | 31.5 | 0.9 |
| 2 2 −2 | 1.5653 | 58.96 | 2 | 916.5 | 9.1 | 169.7 | 24.8 |
| 2 2 4 | 1.5552 | 59.38 | 2 | 984.2 | 10.3 | 173.9 | 25.7 |
| 2 4 2 | 1.5470 | 59.73 | 2 | 981.1 | 10.1 | 95.1 | 7.6 |
| 3 1 3 | 1.5447 | 59.82 | 2 | 345.7 | 1.3 | 125.3 | 13.2 |
| 3 1 −2 | 1.5405 | 60.00 | 2 | 275.3 | 0.8 | 126.5 | 13.4 |
| 0 0 4 | 1.5367 | 60.17 | 2 | 876.7 | 8.0 | 254.2 | 53.8 |
| 3 −2 0 | 1.5262 | 60.62 | 2 | 678.9 | 4.7 | 89.6 | 6.6 |
| 2 3 −1 | 1.5201 | 60.89 | 2 | 190.6 | 0.4 | 43.1 | 1.5 |
| 2 −3 0 | 1.5183 | 60.97 | 2 | 362.7 | 1.3 | 77.8 | 4.9 |
| −3 2 2 | 1.5152 | 61.11 | 2 | 600.7 | 3.6 | 61.7 | 3.1 |
| −1 4 2 | 1.5083 | 61.42 | 2 | 155.4 | 0.2 | 76.2 | 4.7 |
| 2 3 4 | 1.5047 | 61.58 | 2 | 120.1 | 0.1 | 45.0 | 1.6 |
| 2 1 4 | 1.5000 | 61.80 | 2 | 498.8 | 2.4 | 94.1 | 7.1 |
| 2 1 −3 | 1.4999 | 61.80 | 2 | 712.9 | 5.0 | 111.5 | 9.9 |
| −2 3 3 | 1.4999 | 61.81 | 2 | 159.6 | 0.2 | 69.3 | 3.8 |
| 3 3 0 | 1.4975 | 61.91 | 2 | 422.6 | 1.7 | 0.9 | 0.0 |
| 3 3 3 | 1.4908 | 62.22 | 2 | 676.3 | 4.4 | 30.6 | 0.7 |
| 1 0 4 | 1.4901 | 62.25 | 2 | 378.0 | 1.4 | 65.5 | 3.4 |
| 4 1 1 | 1.4859 | 62.45 | 2 | 367.1 | 1.3 | 51.7 | 2.1 |
| 1 0 −4 | 1.4842 | 62.53 | 2 | 350.8 | 1.2 | 73.1 | 4.2 |
| 4 0 0 | 1.4756 | 62.94 | 2 | 1031.9 | 10.0 | 196.2 | 30.0 |
| 1 4 0 | 1.4629 | 63.55 | 2 | 952.6 | 8.3 | 226.9 | 39.6 |
| 2 −1 3 | 1.4523 | 64.07 | 2 | 630.4 | 3.6 | 22.5 | 0.4 |
| 2 −2 2 | 1.4515 | 64.10 | 2 | 897.0 | 7.3 | 131.3 | 13.1 |
| 1 4 4 | 1.4437 | 64.49 | 2 | 888.8 | 7.0 | 221.4 | 36.9 |
| −2 1 4 | 1.4334 | 65.01 | 2 | 440.2 | 1.7 | 3.6 | 0.0 |
| −2 2 4 | 1.4275 | 65.31 | 2 | 869.4 | 6.5 | 136.9 | 13.9 |
| 4 1 2 | 1.4072 | 66.38 | 2 | 339.5 | 1.0 | 57.9 | 2.4 |
| 3 −2 1 | 1.4064 | 66.42 | 2 | 180.6 | 0.3 | 70.8 | 3.6 |
| 4 2 0 | 1.4036 | 66.57 | 2 | 529.5 | 2.3 | 63.0 | 2.9 |
| 0 2 −3 | 1.4003 | 66.75 | 2 | 106.1 | 0.1 | 45.3 | 1.5 |
| −3 2 3 | 1.3893 | 67.35 | 2 | 214.5 | 0.4 | 69.4 | 3.4 |
| 2 4 0 | 1.3889 | 67.37 | 2 | 254.1 | 0.5 | 126.7 | 11.4 |
| 1 2 −3 | 1.3834 | 67.67 | 2 | 313.4 | 0.8 | 70.8 | 3.5 |
| 4 −1 0 | 1.3816 | 67.77 | 2 | 311.2 | 0.8 | 141.6 | 14.1 |
| 0 2 5 | 1.3810 | 67.80 | 2 | 70.0 | 0.0 | 54.3 | 2.1 |
| −4 1 1 | 1.3780 | 67.97 | 2 | 576.0 | 2.6 | 154.8 | 16.8 |
| 1 3 −2 | 1.3749 | 68.15 | 2 | 320.1 | 0.8 | 70.1 | 3.4 |
| 2 4 4 | 1.3748 | 68.15 | 2 | 320.5 | 0.8 | 131.8 | 12.1 |
| 1 2 5 | 1.3694 | 68.46 | 2 | 237.1 | 0.4 | 49.0 | 1.7 |
| 2 0 4 | 1.3676 | 68.56 | 2 | 660.7 | 3.4 | 40.1 | 1.1 |
| 1 −4 0 | 1.3642 | 68.76 | 2 | 791.6 | 4.9 | 42.7 | 1.3 |
| 2 0 −4 | 1.3585 | 69.09 | 2 | 713.1 | 3.9 | 45.7 | 1.4 |
| 0 3 5 | 1.3552 | 69.28 | 2 | 591.1 | 2.7 | 17.4 | 0.2 |
| 3 4 1 | 1.3488 | 69.66 | 2 | 71.3 | 0.0 | 46.4 | 1.5 |
| −1 4 4 | 1.3442 | 69.93 | 2 | 759.3 | 4.3 | 35.2 | 0.8 |

### Ordering F3-38

DFT's static cell, in P1, has a = 5.950, b = 6.946 and c = 23.115 Å, with α = 85.3°, β = 83.7° and γ = 85.5°. The thermal strain comes from the learned potential's phonons in twelve strained cells. To first order it is the elastic compliance times Σ E·γ/V, where E is a mode's energy with its zero-point part, γ its Grüneisen tensor and V the volume. At 300 K that gives 0.65%, 0.48% and 0.66% along a, b and c. The cell then has a = 5.989, b = 6.980 and c = 23.267 Å, with α = 85.5°, β = 83.7° and γ = 85.4°, which is 1.8% larger in volume. The fractional coordinates are left as DFT's.

#### Thermal motion

An atom of mass m has U = Σ E·e·e*/(m·ω²), averaged over the mesh's wave vectors and summed over the branches, where E is a mode's energy with its zero-point part and e the atom's part of its eigenvector. These come from the learned potential's harmonic phonons, on a mesh of 12×10×2. A finite mesh misses a little of the longest waves' motion. At 300 K the distinct sites have the following, in Å², with B = 8π²U for the mean.

| Element and Wyckoff letter | x | y | z | Least U | Middle | Greatest | Mean U | B |
| --- | --- | --- | --- | --- | --- | --- | --- | --- |
| Pb a | 0.7118 | 0.2242 | 0.7866 | 0.0091 | 0.0117 | 0.0176 | 0.0128 | 1.01 |
| K a | 0.6217 | 0.7586 | 0.8761 | 0.0092 | 0.0121 | 0.0648 | 0.0287 | 2.27 |
| Pb a | 0.5316 | 0.2924 | 0.9650 | 0.0090 | 0.0117 | 0.0176 | 0.0128 | 1.01 |
| Pb a | 0.2468 | 0.0030 | 0.7512 | 0.0060 | 0.0070 | 0.0088 | 0.0073 | 0.57 |
| Ag a | 0.9965 | 0.0133 | 0.0021 | 0.0075 | 0.0156 | 0.0206 | 0.0146 | 1.15 |
| Ag a | 0.1220 | 0.2593 | 0.8757 | 0.0077 | 0.0161 | 0.0199 | 0.0146 | 1.15 |
| K a | 0.1216 | 0.7592 | 0.8762 | 0.0082 | 0.0104 | 0.0395 | 0.0194 | 1.53 |
| O a | 0.8842 | 0.4389 | 0.9195 | 0.0086 | 0.0117 | 0.0160 | 0.0121 | 0.95 |
| O a | 0.3598 | 0.0787 | 0.8323 | 0.0086 | 0.0117 | 0.0160 | 0.0121 | 0.95 |
| O a | 0.8251 | 0.7928 | 0.9770 | 0.0085 | 0.0110 | 0.0138 | 0.0111 | 0.88 |
| O a | 0.4176 | 0.7234 | 0.7755 | 0.0085 | 0.0110 | 0.0138 | 0.0111 | 0.88 |
| O a | 0.3423 | 0.5926 | 0.9610 | 0.0075 | 0.0086 | 0.0139 | 0.0100 | 0.79 |
| O a | 0.9008 | 0.9239 | 0.7913 | 0.0075 | 0.0086 | 0.0139 | 0.0100 | 0.79 |
| Pb a | 0.9605 | 0.7268 | 0.5385 | 0.0088 | 0.0130 | 0.0166 | 0.0128 | 1.01 |
| K a | 0.8724 | 0.2501 | 0.6254 | 0.0097 | 0.0126 | 0.0653 | 0.0292 | 2.30 |
| Pb a | 0.7749 | 0.7779 | 0.7156 | 0.0092 | 0.0120 | 0.0163 | 0.0125 | 0.99 |
| Pb a | 0.4968 | 0.5056 | 0.5006 | 0.0061 | 0.0070 | 0.0086 | 0.0073 | 0.57 |
| Ag a | 0.2475 | 0.5025 | 0.7501 | 0.0075 | 0.0156 | 0.0206 | 0.0146 | 1.15 |
| Au a | 0.3711 | 0.7450 | 0.6271 | 0.0068 | 0.0126 | 0.0141 | 0.0112 | 0.88 |
| K a | 0.3717 | 0.2433 | 0.6243 | 0.0082 | 0.0104 | 0.0344 | 0.0177 | 1.39 |
| O a | 0.1390 | 0.9253 | 0.6687 | 0.0086 | 0.0122 | 0.0175 | 0.0127 | 1.01 |
| O a | 0.6055 | 0.5684 | 0.5841 | 0.0086 | 0.0117 | 0.0146 | 0.0116 | 0.92 |
| O a | 0.0767 | 0.2803 | 0.7261 | 0.0085 | 0.0113 | 0.0151 | 0.0116 | 0.92 |
| O a | 0.6655 | 0.2220 | 0.5235 | 0.0083 | 0.0119 | 0.0165 | 0.0123 | 0.97 |
| O a | 0.5932 | 0.0811 | 0.7103 | 0.0079 | 0.0086 | 0.0133 | 0.0099 | 0.78 |
| O a | 0.1512 | 0.4252 | 0.5403 | 0.0079 | 0.0086 | 0.0122 | 0.0096 | 0.76 |
| Pb a | 0.2031 | 0.2297 | 0.2894 | 0.0086 | 0.0119 | 0.0153 | 0.0120 | 0.94 |
| K a | 0.1212 | 0.7592 | 0.3761 | 0.0097 | 0.0117 | 0.0566 | 0.0260 | 2.05 |
| Pb a | 0.0405 | 0.2869 | 0.4625 | 0.0086 | 0.0120 | 0.0153 | 0.0120 | 0.94 |
| Pb a | 0.7467 | 0.0106 | 0.2516 | 0.0061 | 0.0070 | 0.0086 | 0.0073 | 0.57 |
| Au a | 0.4970 | 0.0066 | 0.4997 | 0.0066 | 0.0126 | 0.0141 | 0.0111 | 0.88 |
| Ag a | 0.6208 | 0.2583 | 0.3760 | 0.0072 | 0.0156 | 0.0225 | 0.0151 | 1.19 |
| K a | 0.6214 | 0.7576 | 0.3759 | 0.0082 | 0.0103 | 0.0344 | 0.0176 | 1.39 |
| O a | 0.3799 | 0.4411 | 0.4189 | 0.0082 | 0.0108 | 0.0134 | 0.0108 | 0.85 |
| O a | 0.8625 | 0.0760 | 0.3332 | 0.0082 | 0.0108 | 0.0134 | 0.0108 | 0.85 |
| O a | 0.3270 | 0.7902 | 0.4772 | 0.0084 | 0.0117 | 0.0154 | 0.0118 | 0.93 |
| O a | 0.9159 | 0.7263 | 0.2750 | 0.0084 | 0.0117 | 0.0154 | 0.0118 | 0.93 |
| O a | 0.8409 | 0.5858 | 0.4611 | 0.0076 | 0.0087 | 0.0129 | 0.0097 | 0.77 |
| O a | 0.4022 | 0.9308 | 0.2909 | 0.0076 | 0.0086 | 0.0129 | 0.0097 | 0.77 |
| Pb a | 0.4692 | 0.7374 | 0.0368 | 0.0092 | 0.0120 | 0.0163 | 0.0125 | 0.99 |
| K a | 0.3697 | 0.2699 | 0.1271 | 0.0097 | 0.0126 | 0.0653 | 0.0292 | 2.30 |
| Pb a | 0.2838 | 0.7896 | 0.2135 | 0.0088 | 0.0130 | 0.0166 | 0.0128 | 1.01 |
| Pb a | 0.9969 | 0.5128 | 0.0009 | 0.0060 | 0.0070 | 0.0088 | 0.0073 | 0.57 |
| Au a | 0.7467 | 0.5098 | 0.2521 | 0.0066 | 0.0126 | 0.0141 | 0.0111 | 0.88 |
| Au a | 0.8692 | 0.7692 | 0.1253 | 0.0068 | 0.0126 | 0.0141 | 0.0112 | 0.88 |
| K a | 0.8715 | 0.2686 | 0.1272 | 0.0082 | 0.0104 | 0.0344 | 0.0177 | 1.40 |
| O a | 0.6355 | 0.9468 | 0.1683 | 0.0086 | 0.0117 | 0.0146 | 0.0116 | 0.92 |
| O a | 0.1018 | 0.5893 | 0.0837 | 0.0086 | 0.0122 | 0.0175 | 0.0127 | 1.01 |
| O a | 0.5786 | 0.2942 | 0.2283 | 0.0083 | 0.0119 | 0.0165 | 0.0123 | 0.97 |
| O a | 0.1683 | 0.2355 | 0.0256 | 0.0085 | 0.0113 | 0.0151 | 0.0116 | 0.92 |
| O a | 0.0918 | 0.0908 | 0.2117 | 0.0079 | 0.0086 | 0.0122 | 0.0096 | 0.75 |
| O a | 0.6506 | 0.4334 | 0.0414 | 0.0079 | 0.0086 | 0.0133 | 0.0099 | 0.78 |

| T (K) | Mean U of Pb | Mean U of K | Mean U of Ag | Mean U of O | Mean U of Au |
| --- | --- | --- | --- | --- | --- |
| 0 | 0.0012 | 0.0039 | 0.0021 | 0.0035 | 0.0013 |
| 100 | 0.0038 | 0.0086 | 0.0052 | 0.0052 | 0.0039 |
| 200 | 0.0072 | 0.0157 | 0.0099 | 0.0080 | 0.0075 |
| 300 | 0.0108 | 0.0232 | 0.0147 | 0.0111 | 0.0111 |
| 400 | 0.0143 | 0.0307 | 0.0195 | 0.0144 | 0.0148 |
| 600 | 0.0214 | 0.0458 | 0.0292 | 0.0210 | 0.0222 |
| 900 | 0.0321 | 0.0686 | 0.0438 | 0.0312 | 0.0332 |

#### The strongest X-ray line, worked through

For 2 0 2, d = 2.9497 Å, so 2θ = 30.28° and sin θ/λ = 0.1695 per Å. Each element's sum is over its atoms in the calculated cell of 52, and holds their phases and thermal factors.

| Element | f (electrons) | Sum, real part | Imaginary part |
| --- | --- | --- | --- |
| Pb | 72.00 | 11.703 | −0.315 |
| K | 14.65 | 7.810 | −0.251 |
| Ag | 39.99 | 3.865 | −0.113 |
| O | 6.14 | −17.858 | 0.550 |
| Au | 69.79 | 3.878 | −0.144 |

Adding f times each sum gives |F| = 1273.2 electrons. The line's strength is |F|² times the number of equivalent reflections, 2, times the Lorentz and polarisation factor (1 + cos²2θ)/(sin²θ·cos θ) = 26.5. Neutrons have the same form without the factor 1 + cos²2θ.

#### Lines

From 2θ = 3.1° to 70°, 167 distinct reflections reach 1% of the strongest for X-rays or for neutrons. These are the 150 strongest. Reflections that overlap are listed apart.

| h k l | d (Å) | 2θ (°) | Equivalents | X-ray F (electrons) | X-ray strength (strongest = 100) | Neutron F (fm) | Neutron strength (strongest = 100) |
| --- | --- | --- | --- | --- | --- | --- | --- |
| 0 0 1 | 23.0711 | 3.83 | 2 | 46.3 | 8.9 | 2.7 | 1.4 |
| 0 0 2 | 11.5355 | 7.66 | 2 | 59.0 | 3.6 | 2.9 | 0.4 |
| 0 1 2 | 6.1405 | 14.41 | 2 | 137.6 | 5.5 | 46.5 | 27.7 |
| 1 0 1 | 5.8995 | 15.01 | 2 | 188.9 | 9.5 | 32.7 | 12.7 |
| 0 1 −2 | 5.7702 | 15.34 | 2 | 602.1 | 92.2 | 93.9 | 100.0 |
| 0 0 4 | 5.7678 | 15.35 | 2 | 603.6 | 92.5 | 93.9 | 99.9 |
| 1 1 −1 | 4.4770 | 19.81 | 2 | 28.2 | 0.1 | 15.7 | 1.7 |
| 1 −1 3 | 3.8449 | 23.11 | 2 | 94.4 | 1.0 | 35.9 | 6.5 |
| 1 0 5 | 3.8408 | 23.14 | 2 | 88.7 | 0.9 | 35.4 | 6.4 |
| 0 2 0 | 3.4700 | 25.65 | 2 | 350.9 | 10.8 | 47.8 | 9.5 |
| 0 1 6 | 3.4684 | 25.66 | 2 | 351.8 | 10.8 | 47.6 | 9.4 |
| 0 1 −6 | 3.2674 | 27.27 | 2 | 431.5 | 14.4 | 13.6 | 0.7 |
| −1 1 5 | 3.1198 | 28.59 | 2 | 711.3 | 35.3 | 7.8 | 0.2 |
| 1 2 1 | 3.1155 | 28.63 | 2 | 714.6 | 35.5 | 8.2 | 0.2 |
| 1 1 −5 | 3.0931 | 28.84 | 2 | 725.7 | 36.0 | 108.9 | 39.6 |
| 0 2 4 | 3.0703 | 29.06 | 2 | 297.2 | 5.9 | 10.4 | 0.4 |
| 2 0 2 | 2.9497 | 30.28 | 2 | 1273.2 | 100.0 | 87.6 | 23.3 |
| 0 2 −4 | 2.8851 | 30.97 | 2 | 629.9 | 23.3 | 69.6 | 14.1 |
| 0 0 8 | 2.8839 | 30.98 | 2 | 633.6 | 23.6 | 69.5 | 14.1 |
| 1 −2 1 | 2.8803 | 31.02 | 2 | 877.5 | 45.1 | 176.6 | 90.6 |
| 1 1 7 | 2.8751 | 31.08 | 2 | 879.0 | 45.1 | 177.3 | 91.0 |
| 2 0 −2 | 2.8061 | 31.87 | 2 | 541.4 | 16.2 | 88.9 | 21.9 |
| 2 1 0 | 2.8037 | 31.89 | 2 | 527.6 | 15.4 | 86.9 | 20.9 |
| 1 0 −7 | 2.7631 | 32.37 | 2 | 813.5 | 35.3 | 77.7 | 16.2 |
| 1 2 −3 | 2.7617 | 32.39 | 2 | 820.3 | 35.9 | 78.4 | 16.5 |
| −1 2 3 | 2.7260 | 32.83 | 2 | 1117.3 | 64.7 | 105.5 | 29.1 |
| 1 2 5 | 2.7211 | 32.89 | 2 | 1114.1 | 64.1 | 106.3 | 29.5 |
| 1 −1 7 | 2.6700 | 33.54 | 2 | 697.3 | 24.1 | 108.2 | 29.4 |
| 2 −1 0 | 2.6611 | 33.65 | 2 | 216.2 | 2.3 | 48.2 | 5.8 |
| 2 1 4 | 2.6566 | 33.71 | 2 | 230.5 | 2.6 | 50.4 | 6.3 |
| 2 −1 4 | 2.4790 | 36.21 | 2 | 397.1 | 6.6 | 44.0 | 4.2 |
| 2 0 6 | 2.4770 | 36.24 | 2 | 387.2 | 6.3 | 45.6 | 4.5 |
| 1 −2 5 | 2.4498 | 36.65 | 2 | 852.8 | 29.6 | 147.3 | 46.3 |
| 1 0 9 | 2.4473 | 36.69 | 2 | 858.3 | 29.9 | 147.5 | 46.3 |
| 2 1 −4 | 2.4053 | 37.36 | 2 | 616.6 | 14.9 | 211.9 | 92.6 |
| −2 1 4 | 2.3582 | 38.13 | 2 | 331.2 | 4.1 | 74.5 | 11.0 |
| 2 2 2 | 2.3540 | 38.20 | 2 | 333.8 | 4.1 | 74.6 | 11.0 |
| 2 0 −6 | 2.2407 | 40.21 | 2 | 659.6 | 14.4 | 146.4 | 38.7 |
| 2 2 −2 | 2.2385 | 40.26 | 2 | 642.2 | 13.7 | 143.6 | 37.1 |
| 0 3 −2 | 2.2380 | 40.26 | 2 | 413.3 | 5.7 | 8.5 | 0.1 |
| 0 1 10 | 2.2369 | 40.29 | 2 | 417.1 | 5.8 | 8.5 | 0.1 |
| −1 2 7 | 2.1888 | 41.21 | 2 | 190.2 | 1.1 | 77.7 | 10.4 |
| 1 3 3 | 2.1863 | 41.26 | 2 | 180.0 | 1.0 | 78.8 | 10.7 |
| −1 1 9 | 2.1798 | 41.39 | 2 | 271.1 | 2.3 | 4.5 | 0.0 |
| 1 3 −1 | 2.1783 | 41.42 | 2 | 266.1 | 2.2 | 2.5 | 0.0 |
| 2 −2 2 | 2.1542 | 41.90 | 2 | 305.4 | 2.8 | 56.2 | 5.3 |
| 2 1 8 | 2.1502 | 41.99 | 2 | 311.4 | 2.9 | 57.5 | 5.5 |
| 0 2 −8 | 2.1450 | 42.09 | 2 | 388.1 | 4.5 | 35.6 | 2.1 |
| 0 1 −10 | 2.1446 | 42.10 | 2 | 387.3 | 4.5 | 36.1 | 2.2 |
| 1 1 −9 | 2.1355 | 42.29 | 2 | 85.2 | 0.2 | 57.1 | 5.4 |
| 1 2 −7 | 2.1353 | 42.29 | 2 | 73.7 | 0.2 | 55.1 | 5.0 |
| −2 2 2 | 2.1294 | 42.41 | 2 | 322.2 | 3.1 | 83.8 | 11.5 |
| 2 2 6 | 2.1248 | 42.51 | 2 | 330.6 | 3.2 | 85.4 | 11.9 |
| −1 3 1 | 2.1013 | 43.01 | 2 | 365.7 | 3.8 | 129.5 | 26.9 |
| 1 2 9 | 2.0979 | 43.08 | 2 | 364.2 | 3.8 | 130.5 | 27.2 |
| 0 3 6 | 2.0468 | 44.21 | 2 | 346.3 | 3.2 | 78.9 | 9.5 |
| 2 −1 8 | 2.0230 | 44.76 | 2 | 491.5 | 6.3 | 106.1 | 16.8 |
| 1 −3 3 | 2.0161 | 44.92 | 2 | 394.4 | 4.0 | 153.8 | 35.1 |
| 1 1 11 | 2.0133 | 44.99 | 2 | 389.2 | 3.9 | 152.7 | 34.5 |
| −1 3 5 | 1.9351 | 46.92 | 2 | 501.2 | 5.9 | 91.1 | 11.4 |
| 1 3 7 | 1.9324 | 46.98 | 2 | 504.7 | 6.0 | 91.0 | 11.4 |
| 0 3 −6 | 1.9234 | 47.22 | 2 | 299.7 | 2.1 | 65.0 | 5.8 |
| 0 0 12 | 1.9226 | 47.24 | 2 | 297.0 | 2.0 | 65.6 | 5.9 |
| 2 −2 6 | 1.9224 | 47.24 | 2 | 559.9 | 7.2 | 86.7 | 10.2 |
| 2 0 10 | 1.9204 | 47.30 | 2 | 551.7 | 7.0 | 85.8 | 10.0 |
| 1 0 −11 | 1.9164 | 47.40 | 2 | 729.7 | 12.2 | 156.4 | 33.1 |
| 1 3 −5 | 1.9160 | 47.41 | 2 | 727.3 | 12.1 | 155.9 | 32.9 |
| 1 −2 9 | 1.9145 | 47.45 | 2 | 5.5 | 0.0 | 46.0 | 2.9 |
| 1 −1 11 | 1.9138 | 47.47 | 2 | 5.2 | 0.0 | 46.2 | 2.9 |
| −2 1 8 | 1.8947 | 47.98 | 2 | 470.7 | 4.9 | 90.9 | 11.0 |
| 2 1 −8 | 1.8945 | 47.98 | 2 | 477.5 | 5.1 | 88.5 | 10.4 |
| 2 2 −6 | 1.8940 | 48.00 | 2 | 467.7 | 4.9 | 87.1 | 10.0 |
| 2 3 0 | 1.8921 | 48.05 | 2 | 459.8 | 4.7 | 89.7 | 10.6 |
| 3 1 5 | 1.8716 | 48.61 | 2 | 57.9 | 0.1 | 37.5 | 1.8 |
| 3 1 −3 | 1.8299 | 49.79 | 2 | 530.0 | 5.8 | 30.9 | 1.2 |
| −3 1 3 | 1.7835 | 51.18 | 2 | 731.4 | 10.3 | 174.1 | 36.1 |
| 3 2 3 | 1.7807 | 51.26 | 2 | 738.7 | 10.5 | 175.7 | 36.7 |
| 3 0 −5 | 1.7545 | 52.08 | 2 | 709.7 | 9.3 | 112.4 | 14.6 |
| 3 2 −1 | 1.7528 | 52.14 | 2 | 727.2 | 9.8 | 115.3 | 15.4 |
| 1 −3 7 | 1.7523 | 52.16 | 2 | 654.7 | 7.9 | 95.0 | 10.4 |
| 1 0 13 | 1.7507 | 52.21 | 2 | 660.5 | 8.0 | 95.2 | 10.4 |
| 0 4 0 | 1.7350 | 52.72 | 2 | 999.4 | 18.0 | 165.0 | 30.9 |
| 0 2 12 | 1.7342 | 52.74 | 2 | 1004.7 | 18.2 | 165.9 | 31.2 |
| 0 4 4 | 1.6946 | 54.07 | 2 | 653.2 | 7.2 | 116.8 | 14.8 |
| 0 3 10 | 1.6942 | 54.09 | 2 | 649.2 | 7.2 | 114.9 | 14.4 |
| 2 −3 4 | 1.6907 | 54.21 | 2 | 442.0 | 3.3 | 89.3 | 8.6 |
| 2 1 12 | 1.6879 | 54.31 | 2 | 439.5 | 3.2 | 89.5 | 8.7 |
| −2 3 4 | 1.6834 | 54.46 | 2 | 293.7 | 1.4 | 46.3 | 2.3 |
| 2 3 8 | 1.6799 | 54.59 | 2 | 300.1 | 1.5 | 47.3 | 2.4 |
| −3 2 1 | 1.6576 | 55.38 | 2 | 1033.1 | 17.2 | 255.2 | 68.2 |
| 3 2 7 | 1.6543 | 55.50 | 2 | 1021.4 | 16.7 | 252.8 | 66.7 |
| 3 −2 3 | 1.6486 | 55.71 | 2 | 644.2 | 6.6 | 88.3 | 8.1 |
| 3 1 9 | 1.6460 | 55.81 | 2 | 647.9 | 6.6 | 88.3 | 8.1 |
| 0 2 −12 | 1.6337 | 56.26 | 2 | 1085.5 | 18.3 | 198.2 | 40.1 |
| −1 1 13 | 1.6258 | 56.56 | 2 | 330.2 | 1.7 | 120.2 | 14.6 |
| 1 −4 1 | 1.6255 | 56.57 | 2 | 268.1 | 1.1 | 93.6 | 8.9 |
| 1 4 −3 | 1.6253 | 56.58 | 2 | 324.0 | 1.6 | 117.6 | 14.0 |
| 1 2 13 | 1.6233 | 56.66 | 2 | 269.5 | 1.1 | 94.2 | 9.0 |
| 2 −2 10 | 1.6100 | 57.17 | 2 | 484.6 | 3.5 | 141.3 | 19.9 |
| 2 −1 12 | 1.6094 | 57.19 | 2 | 475.0 | 3.4 | 140.7 | 19.7 |
| 1 1 −13 | 1.5928 | 57.84 | 2 | 49.0 | 0.0 | 42.1 | 1.7 |
| 1 3 −9 | 1.5927 | 57.85 | 2 | 59.9 | 0.1 | 44.5 | 1.9 |
| 3 −1 9 | 1.5696 | 58.78 | 2 | 493.8 | 3.4 | 31.6 | 1.0 |
| −2 2 10 | 1.5599 | 59.18 | 2 | 946.6 | 12.4 | 171.6 | 27.8 |
| 2 4 2 | 1.5577 | 59.27 | 2 | 948.3 | 12.4 | 171.9 | 27.9 |
| 2 2 −10 | 1.5465 | 59.75 | 2 | 980.6 | 13.0 | 95.0 | 8.4 |
| −3 2 5 | 1.5428 | 59.90 | 2 | 316.8 | 1.4 | 126.5 | 14.8 |
| 3 3 5 | 1.5397 | 60.04 | 2 | 296.9 | 1.2 | 124.4 | 14.3 |
| 0 4 8 | 1.5351 | 60.24 | 2 | 862.3 | 9.9 | 250.9 | 57.9 |
| 3 −2 7 | 1.5215 | 60.83 | 2 | 632.6 | 5.2 | 74.0 | 5.0 |
| 3 0 11 | 1.5200 | 60.90 | 2 | 648.9 | 5.5 | 77.2 | 5.4 |
| −2 1 12 | 1.5120 | 61.25 | 2 | 151.7 | 0.3 | 43.8 | 1.7 |
| 2 4 −2 | 1.5106 | 61.32 | 2 | 168.9 | 0.4 | 45.9 | 1.9 |
| 2 −3 8 | 1.5101 | 61.34 | 2 | 263.5 | 0.9 | 74.1 | 4.9 |
| 1 −2 13 | 1.5090 | 61.39 | 2 | 155.4 | 0.3 | 76.0 | 5.2 |
| 2 0 14 | 1.5085 | 61.41 | 2 | 262.6 | 0.9 | 73.4 | 4.8 |
| −2 3 8 | 1.4997 | 61.81 | 2 | 604.5 | 4.6 | 103.6 | 9.5 |
| 2 4 6 | 1.4972 | 61.93 | 2 | 602.6 | 4.5 | 101.8 | 9.1 |
| 3 0 −9 | 1.4938 | 62.08 | 2 | 547.5 | 3.7 | 14.4 | 0.2 |
| 3 3 −3 | 1.4923 | 62.15 | 2 | 549.0 | 3.7 | 14.5 | 0.2 |
| −1 4 7 | 1.4864 | 62.43 | 2 | 361.9 | 1.6 | 69.2 | 4.2 |
| 1 4 9 | 1.4849 | 62.50 | 2 | 366.5 | 1.6 | 68.8 | 4.1 |
| 4 0 4 | 1.4749 | 62.97 | 2 | 1034.4 | 12.9 | 197.4 | 33.5 |
| 1 0 −15 | 1.4529 | 64.03 | 2 | 922.7 | 9.9 | 224.3 | 42.3 |
| 1 4 −7 | 1.4528 | 64.04 | 2 | 910.9 | 9.7 | 222.8 | 41.7 |
| −2 4 2 | 1.4431 | 64.52 | 2 | 537.2 | 3.3 | 13.0 | 0.1 |
| 2 3 12 | 1.4403 | 64.66 | 2 | 531.4 | 3.2 | 13.1 | 0.1 |
| 2 −4 2 | 1.4401 | 64.67 | 2 | 874.9 | 8.7 | 132.6 | 14.6 |
| 2 2 14 | 1.4375 | 64.80 | 2 | 886.1 | 8.9 | 134.6 | 15.0 |
| 4 0 −4 | 1.4031 | 66.60 | 2 | 455.4 | 2.2 | 46.3 | 1.7 |
| 4 2 0 | 1.4019 | 66.66 | 2 | 432.6 | 2.0 | 42.8 | 1.5 |
| 3 −3 5 | 1.3987 | 66.83 | 2 | 202.7 | 0.4 | 69.1 | 3.8 |
| 3 1 13 | 1.3965 | 66.95 | 2 | 191.6 | 0.4 | 71.5 | 4.0 |
| 0 5 2 | 1.3897 | 67.32 | 2 | 85.3 | 0.1 | 49.2 | 1.9 |
| 0 3 14 | 1.3892 | 67.35 | 2 | 82.8 | 0.1 | 51.3 | 2.1 |
| 2 0 −14 | 1.3816 | 67.77 | 2 | 286.5 | 0.8 | 129.2 | 12.9 |
| 2 4 −6 | 1.3808 | 67.82 | 2 | 289.1 | 0.9 | 129.1 | 12.9 |
| 4 −1 6 | 1.3798 | 67.87 | 2 | 451.5 | 2.1 | 149.6 | 17.3 |
| 4 0 8 | 1.3791 | 67.91 | 2 | 436.6 | 2.0 | 147.7 | 16.9 |
| −1 3 13 | 1.3755 | 68.12 | 2 | 272.8 | 0.8 | 60.1 | 2.8 |
| 1 5 3 | 1.3747 | 68.16 | 2 | 261.1 | 0.7 | 57.0 | 2.5 |
| 0 5 −2 | 1.3667 | 68.61 | 2 | 491.6 | 2.4 | 10.7 | 0.1 |
| 0 2 16 | 1.3660 | 68.65 | 2 | 500.5 | 2.5 | 12.4 | 0.1 |
| −1 2 15 | 1.3641 | 68.76 | 2 | 210.2 | 0.4 | 55.5 | 2.3 |
| 1 5 −1 | 1.3637 | 68.78 | 2 | 212.1 | 0.4 | 55.9 | 2.4 |
| −2 4 6 | 1.3630 | 68.83 | 2 | 680.5 | 4.6 | 42.7 | 1.4 |
| 2 4 10 | 1.3605 | 68.97 | 2 | 669.4 | 4.5 | 39.3 | 1.2 |
| 1 −4 9 | 1.3548 | 69.30 | 2 | 769.5 | 5.8 | 38.6 | 1.1 |
| 1 0 17 | 1.3537 | 69.36 | 2 | 774.5 | 5.9 | 38.6 | 1.1 |
| −3 1 11 | 1.3436 | 69.96 | 2 | 201.0 | 0.4 | 56.3 | 2.4 |

### Limits

As a test, six supercells were drawn from the harmonic phonons' own distribution of displacements, with zero-point motion. This is the rms force that the harmonic constants miss in them, as a share of the whole, at the first of 100, 300 and 600 K where it passes 40%. The test's supercell is smaller than the phonons', and has harmonic constants of its own. A large share need not shift an element's mean frequency much.

| T (K) | All atoms of ordering F3-20 | O | K | Ag | Au | Pb |
| --- | --- | --- | --- | --- | --- | --- |
| 600 | 42% | 43% | 47% | 33% | 29% | 45% |

| T (K) | All atoms of ordering F3-1 | O | K | Ag | Au | Pb |
| --- | --- | --- | --- | --- | --- | --- |
| 600 | 42% | 42% | 42% | 31% | 30% | 47% |

| T (K) | All atoms of ordering F3-38 | Pb | K | Ag | O | Au |
| --- | --- | --- | --- | --- | --- | --- |
| 600 | 46% | 52% | 44% | 28% | 47% | 30% |

Texture, absorption, anomalous scattering and diffuse scattering are left out. Each ordering is periodic, so lines that come only from its order would be weaker, broader or absent in a disordered sample. With the force constants interpolated between the supercell's own wave vectors, ordering F3-20 has imaginary modes down to 0.27i THz, which are left out of any sum that meets them. At q = (0, 1/6, −1/6) in the conventional cell's reciprocal axes, interpolation gives 0.27i THz, and a supercell that holds that wave vector gives 0.41 THz. So that mode is an artefact of the interpolation. With the force constants interpolated between the supercell's own wave vectors, ordering F3-1 has imaginary modes down to 0.09i THz, which are left out of any sum that meets them. At q = (−1/26, −1/26, 1/26) in the primitive cell's reciprocal axes, interpolation gives 0.09i THz, and a supercell that holds that wave vector gives 0.26 THz. So that mode is an artefact of the interpolation. With the force constants interpolated between the supercell's own wave vectors, ordering F3-38 has imaginary modes down to 0.27i THz, which are left out of any sum that meets them. At q = (0, 1/6, −1/6) in the conventional cell's reciprocal axes, interpolation gives 0.27i THz, and a supercell that holds that wave vector gives 0.41 THz. So that mode is an artefact of the interpolation. In ordering F3-20 42% of the rms force at 600 K isn't harmonic, so its values at that temperature and above are rough. In ordering F3-1 42% of the rms force at 600 K isn't harmonic, so its values at that temperature and above are rough. In ordering F3-38 46% of the rms force at 600 K isn't harmonic, so its values at that temperature and above are rough. No separate long-range electric term is added to the phonons, so the splitting of longitudinal from transverse optical modes is missing at Γ and rough near it.
